# Simulated properties of KEr3Te3Br18Cl4, polymorph F1 (part 2 of 5)

The nominal charges in KEr3Te3Br18Cl4 are K +1, Er +3, Te +4, Br -1 and Cl -1. A structure search gave the polymorphs and their orderings their names. Our DFT code, like VASP, is a plane-wave DFT code. These logs supplement a report on the compound, whose other calculations supply the inputs that aren't derived here.

F1-117, an ordering of polymorph F1, as relaxed in r²SCAN+rVV10 with no U, in fractional coordinates:
P1; a 6.845, b 17.045, c 17.491, α 87.7, β 78.8, γ 78.6
K 0.249 0.520 0.147
K 0.020 0.990 0.640
Er 0.998 0.167 0.167
Er 0.420 0.346 0.666
Er 0.916 0.604 0.430
Er 0.754 0.899 0.930
Er 0.170 0.995 0.005
Er 0.421 0.516 0.507
Te 0.406 0.255 0.267
Te 0.916 0.254 0.764
Te 0.513 0.711 0.246
Te 0.480 0.786 0.740
Te 0.628 0.946 0.488
Te 0.823 0.554 0.989
Br 0.494 0.928 0.075
Br 0.072 0.846 0.006
Br 0.140 0.115 0.768
Br 0.808 0.772 0.188
Br 0.837 0.724 0.685
Br 0.491 0.394 0.273
Br 0.025 0.883 0.792
Br 0.313 0.100 0.239
Br 0.671 0.410 0.740
Br 0.925 0.017 0.153
Br 0.355 0.782 0.614
Br 0.375 0.715 0.121
Br 0.708 0.247 0.899
Br 0.192 0.258 0.402
Br 0.747 0.952 0.342
Br 0.270 0.034 0.472
Br 0.549 0.467 0.979
Br 0.936 0.550 0.843
Br 0.737 0.552 0.170
Br 0.537 0.949 0.668
Br 0.749 0.181 0.317
Br 0.187 0.327 0.816
Br 0.725 0.077 0.513
Br 0.052 0.424 0.014
Br 0.105 0.637 0.002
Br 0.987 0.863 0.504
Br 0.649 0.740 0.405
Br 0.630 0.762 0.905
Br 0.666 0.242 0.110
Br 0.158 0.273 0.608
Br 0.655 0.193 0.690
Br 0.082 0.318 0.194
Br 0.359 0.659 0.786
Br 0.266 0.838 0.291
Br 0.224 0.152 0.018
Br 0.634 0.358 0.518
Cl 0.143 0.464 0.452
Cl 0.850 0.040 0.945
Cl 0.438 0.980 0.876
Cl 0.674 0.526 0.377
Cl 0.677 0.579 0.565
Cl 0.173 0.652 0.503
Cl 0.155 0.616 0.300
Cl 0.229 0.490 0.649
K has 7 or 9 Br/Cl at 3.09–3.84 Å (uncounted ones from 3.82); Er has 6 Br/Cl at 2.56–2.84 Å; Te has 3 to 6 Br at 2.48–2.96 Å.
By those neighbours, the K polyhedra share corners with one another and form chains; the Er polyhedra share edges with one another and form chains; no two Te share an anion. All the bonds between cations and anions together form isolated groups and sheets.

F1-1, one ordering of polymorph F1, as relaxed in r²SCAN+rVV10 with no U, in fractional coordinates:
P1; a 6.824, b 16.909, c 17.570, α 87.8, β 79.4, γ 78.4
K 0.256 0.518 0.142
K 0.021 0.986 0.641
Er 0.011 0.163 0.166
Er 0.421 0.341 0.666
Er 0.903 0.608 0.434
Er 0.758 0.897 0.934
Er 0.178 0.990 0.005
Er 0.415 0.515 0.505
Te 0.420 0.253 0.266
Te 0.919 0.251 0.766
Te 0.512 0.720 0.242
Te 0.479 0.785 0.742
Te 0.626 0.946 0.488
Te 0.820 0.559 0.988
Br 0.138 0.110 0.772
Br 0.808 0.782 0.187
Br 0.837 0.723 0.687
Br 0.501 0.394 0.272
Br 0.025 0.881 0.796
Br 0.329 0.097 0.238
Br 0.673 0.408 0.738
Br 0.153 0.624 0.296
Br 0.943 0.011 0.154
Br 0.200 0.494 0.654
Br 0.346 0.780 0.617
Br 0.376 0.724 0.117
Br 0.711 0.248 0.900
Br 0.210 0.257 0.400
Br 0.740 0.954 0.343
Br 0.264 0.034 0.473
Br 0.542 0.472 0.973
Br 0.943 0.550 0.844
Br 0.734 0.558 0.168
Br 0.538 0.947 0.668
Br 0.766 0.180 0.316
Br 0.195 0.323 0.816
Br 0.720 0.077 0.515
Br 0.043 0.427 0.015
Br 0.099 0.643 0.003
Br 0.989 0.862 0.503
Br 0.635 0.745 0.409
Br 0.628 0.760 0.909
Br 0.675 0.239 0.109
Br 0.160 0.266 0.610
Br 0.656 0.188 0.692
Br 0.093 0.317 0.193
Br 0.366 0.656 0.787
Br 0.269 0.849 0.287
Br 0.232 0.149 0.018
Br 0.627 0.356 0.519
Cl 0.137 0.465 0.449
Cl 0.850 0.040 0.949
Cl 0.497 0.926 0.065
Cl 0.443 0.976 0.877
Cl 0.666 0.529 0.377
Cl 0.671 0.578 0.565
Cl 0.167 0.653 0.505
Cl 0.068 0.851 0.004
K has 9 Br at 3.19–3.83 Å; Er has 6 Br/Cl at 2.59–2.84 Å; Te has 3 to 6 Br at 2.49–2.96 Å (uncounted ones from 3.05).
By those neighbours, the K polyhedra share corners with one another and form chains; the Er polyhedra share edges with one another and form chains; no two Te share an anion. All the bonds between cations and anions together form sheets.

A calculation below may use another cell or other axes, or relax the structure again.

## Isotope shifts of the vibrations: polymorph F1 of KEr3Te3Br18Cl4

### Ordering F1-117 (P1)

It stands for 59% of the polymorph at 300 K. Its modes are its own, so what follows isn't averaged with other orderings.

The modes are from r²SCAN+rVV10, in our DFT code. The log of the vibrations tells of the 4f electrons.

Changing an isotope changes the masses and leaves the force constants alone, so the shifts show which atoms each line belongs to. The dynamical matrix was built again from the force constants that were calculated for the vibrations at Γ, with each of the elements below in turn given another mass, and modes were paired by the overlap of their eigenvectors. A star marks a pair whose squared overlap is under 0.7, where the new mass mixes neighbouring modes and the shift means little. The masses are physical constants.

| Element | Usual mass (amu) | Substituted mass (amu) |
| --- | --- | --- |
| Cl | 35.450 | 36.966 |
| K | 39.098 | 40.962 |
| Br | 79.904 | 80.916 |
| Te | 127.600 | 129.906 |

| cm⁻¹ | Symmetry | Cl's share (%), and shift with ³⁷Cl (cm⁻¹) | K's share (%), and shift with ⁴¹K (cm⁻¹) | Br's share (%), and shift with ⁸¹Br (cm⁻¹) | Te's share (%), and shift with ¹³⁰Te (cm⁻¹) |
| --- | --- | --- | --- | --- | --- |
| 10.8 | A | 1, 0.00 | 1, 0.00 | 66, -0.04 | 16, -0.02 |
| 11.2 | A | 1, 0.00 | 1, 0.00 | 66, -0.05 | 17, -0.02 |
| 16.7 | A | 3, -0.01 | 4, -0.02 | 64, -0.07 | 18, -0.03 |
| 17.6 | A | 2, -0.01 | 3, -0.01 | 66, -0.07 | 10, -0.02 |
| 18.6 | A | 5, -0.02 | 3, -0.01 | 66, -0.08 | 15, -0.02 |
| 19.7 | A | 9, -0.04 | 2, -0.01 | 61, -0.08 | 12, -0.02 |
| 21.0 | A | 6, -0.03 | 2, -0.01 | 58, -0.08 | 10, -0.02 |
| 21.3 | A | 5, -0.02 | 2, -0.01 | 63, -0.09 | 14, -0.03 |
| 21.9 | A | 7, -0.03 | 2, -0.01 | 62, -0.09 | 14, -0.03 |
| 23.8 | A | 4, -0.02 | 6, -0.03 | 75, -0.11 | 8, -0.02 |
| 24.8 | A | 12, -0.06 | 0, 0.00 | 46, -0.07 | 7, -0.02 |
| 26.0 | A | 4, -0.02 | 0, 0.00 | 65, -0.11 | 13, -0.03 |
| 27.6 | A | 3, -0.01 | 2, -0.01 | 68, -0.12 | 17, -0.04 |
| 29.8 | A | 3, -0.02 | 1, 0.00 | 75, -0.14 | 12, -0.03 |
| 30.2 | A | 2, -0.01 | 2, -0.02 | 76, -0.14 | 11, -0.03 |
| 31.4 | A | 3, -0.02 | 2, -0.02 | 76, -0.15 | 10, -0.03 |
| 32.7 | A | 3, -0.02 | 1, -0.01 | 76, -0.16 | 7, -0.02 |
| 33.8 | A | 5, -0.04 | 0, 0.00 | 74, -0.16 | 10, -0.03 |
| 34.4 | A | 3, -0.02 | 1, -0.01 | 72, -0.16 | 19, -0.06 |
| 35.7 | A | 4, -0.03 | 0, 0.00 | 67, -0.15 | 10, -0.03 |
| 37.3 | A | 4, -0.03 | 1, 0.00 | 80, -0.19 | 5, -0.02 |
| 38.1 | A | 3, -0.02 | 1, -0.01 | 79, -0.19 | 7, -0.02 |
| 39.0 | A | 6, -0.05 | 0, 0.00 | 68, -0.17 | 10, -0.03 |
| 39.3 | A | 2, -0.02 | 1, -0.01 | 84, -0.21 | 5, -0.02 |
| 40.8 | A | 4, -0.03 | 1, -0.01 | 80, -0.21 | 4, -0.02 |
| 41.8 | A | 2, -0.01 | 4, -0.04 | 77, -0.20 | 8, -0.03 |
| 43.2 | A | 4, -0.04 | 1, -0.01 | 63, -0.17 | 5, -0.02 |
| 43.6 | A | 4, -0.03 | 2, -0.02 | 75, -0.21 | 8, -0.03 |
| 44.3 | A | 6, -0.06 | 1, -0.01 | 57, -0.16 | 5, -0.02 |
| 44.5 | A | 4, -0.04 | 2, -0.02 | 77, -0.22 | 10, -0.04 |
| 44.7 | A | 4, -0.04 | 4, -0.04 | 81, -0.23 | 6, -0.02 |
| 46.1 | A | 3, -0.03 | 1, -0.01 | 82, -0.24 | 5, -0.02 |
| 47.3 | A | 2, -0.02 | 3, -0.03 | 85, -0.25 | 5, -0.02 |
| 47.6 | A | 3, -0.03 | 4, -0.05 | 80, -0.24 | 4, -0.02 |
| 48.1 | A | 2, -0.02 | 3, -0.03 | 84, -0.25 | 3, -0.01 |
| 48.6 | A | 3, -0.03 | 2, -0.03 | 79, -0.24 | 9, -0.04 |
| 49.5 | A | 4, -0.04 | 2, -0.02 | 80, -0.25 | 7, -0.03 |
| 50.6 | A | 8, -0.08 | 2, -0.02 | 65, -0.21 | 6, -0.03 |
| 51.4 | A | 2, -0.02 | 3, -0.03 | 77, -0.25 | 9, -0.04 |
| 52.1 | A | 4, -0.04 | 2, -0.02 | 77, -0.25 | 4, -0.02 |
| 52.7 | A | 3, -0.03 | 7, -0.09 | 76, -0.25 | 6, -0.03 |
| 54.1 | A | 3, -0.03 | 3, -0.04 | 78, -0.27 | 3, -0.01 |
| 55.1 | A | 3, -0.04 | 1, -0.02 | 85, -0.29 | 8, -0.04 |
| 55.3 | A | 4, -0.05 | 2, -0.03 | 73, -0.25 | 7, -0.04 |
| 56.0 | A | 3, -0.03 | 9, -0.12 | 77, -0.27 | 6, -0.03 |
| 56.6 | A | 4, -0.05 | 1, -0.02 | 79, -0.28 | 4, -0.02 |
| 57.7 | A | 6, -0.07 | 3, -0.04 | 76, -0.28 | 9, -0.04 |
| 59.2 | A | 9, -0.12 | 3, -0.05 | 74, -0.28 | 5, -0.03 |
| 59.4 | A | 3, -0.04 | 3, -0.04 | 83, -0.31 | 3, -0.01 |
| 61.4 | A | 5, -0.08 | 3, -0.05 | 79, -0.31 | 6, -0.04 |
| 61.9 | A | 15, -0.20 | 3, -0.05 | 64, -0.25 | 6, -0.03 |
| 63.9 | A | 12, -0.17 | 6, -0.10 | 66, -0.27 | 7, -0.04 |
| 64.4 | A | 6, -0.08 | 3, -0.05 | 74, -0.30 | 7, -0.04 |
| 65.2 | A | 13, -0.18 | 2, -0.04 | 72, -0.29 | 5, -0.03 |
| 66.5 | A | 4, -0.06 | 5, -0.08 | 69, -0.29 | 7, -0.04 |
| 67.2 | A | 2, -0.03 | 4, -0.07 | 71, -0.30 | 10, -0.06 |
| 67.5 | A | 4, -0.05 | 3, -0.04 | 81, -0.34 | 6, -0.03 |
| 69.3 | A | 3, -0.04 | 4, -0.07 | 71, -0.31 | 6, -0.04 |
| 69.8 | A | 9, -0.15 | 3, -0.05 | 70, -0.31 | 8, -0.05 |
| 70.1 | A | 5, -0.07 | 10, -0.16 | 62, -0.27 | 10, -0.06 |
| 71.5 | A | 12, -0.19 | 6, -0.10 | 60, -0.27 | 12, -0.07 |
| 72.3 | A | 6, -0.10 | 5, -0.08 | 77, -0.35 | 7, -0.05 |
| 73.2 | A | 2, -0.03 | 1, -0.02 | 82, -0.38 | 5, -0.03 |
| 74.9 | A | 5, -0.11 | 2, -0.03 | 81, -0.38 | 5, -0.04 |
| 75.3 | A | 20, -0.34 | 3, -0.05 | 63, -0.30 | 6, -0.04 |
| 75.8 | A | 8, -0.10 | 8, -0.15 | 66, -0.31 | 11, -0.08 |
| 77.5 | A | 1, -0.02 | 5, -0.10 | 80, -0.39 | 8, -0.06 |
| 78.0 | A | 3, -0.11* | 2, -0.03 | 75, -0.37 | 17, -0.12 |
| 78.2 | A | 15, -0.16* | 1, -0.02 | 67, -0.32 | 7, -0.05 |
| 79.1 | A | 4, -0.07 | 2, -0.04 | 76, -0.38 | 13, -0.09 |
| 79.9 | A | 2, -0.04 | 4, -0.08 | 81, -0.40 | 9, -0.07 |
| 82.7 | A | 26, -0.46 | 3, -0.06 | 52, -0.27 | 7, -0.05 |
| 83.7 | A | 11, -0.19 | 13, -0.28 | 61, -0.32 | 4, -0.03 |
| 85.2 | A | 13, -0.24 | 18, -0.36 | 58, -0.31 | 6, -0.04 |
| 85.6 | A | 8, -0.15 | 13, -0.28 | 61, -0.33 | 13, -0.10 |
| 86.9 | A | 7, -0.18 | 10, -0.20 | 63, -0.36 | 6, -0.05 |
| 87.0 | A | 7, -0.13 | 8, -0.16 | 69, -0.37 | 7, -0.06 |
| 87.7 | A | 11, -0.19 | 15, -0.34 | 60, -0.33 | 7, -0.06 |
| 87.9 | A | 10, -0.21 | 7, -0.11 | 66, -0.36 | 12, -0.09 |
| 89.1 | A | 7, -0.14 | 9, -0.17 | 69, -0.38 | 10, -0.08 |
| 89.5 | A | 3, -0.06 | 5, -0.09 | 71, -0.40 | 11, -0.09 |
| 90.3 | A | 7, -0.12 | 4, -0.09 | 73, -0.41 | 6, -0.05 |
| 91.1 | A | 2, -0.05 | 2, -0.04 | 82, -0.47 | 10, -0.08 |
| 91.9 | A | 7, -0.14 | 2, -0.04 | 73, -0.42 | 16, -0.13 |
| 92.4 | A | 24, -0.45 | 1, -0.02 | 58, -0.33 | 12, -0.10 |
| 92.6 | A | 8, -0.16 | 4, -0.09 | 68, -0.39 | 15, -0.12 |
| 94.3 | A | 21, -0.40 | 4, -0.08 | 53, -0.31 | 10, -0.08 |
| 95.5 | A | 9, -0.20 | 9, -0.21 | 64, -0.38 | 12, -0.10 |
| 97.2 | A | 27, -0.32* | 4, -0.08 | 35, -0.22 | 4, -0.04 |
| 97.4 | A | 37, -0.91* | 4, -0.07 | 40, -0.24 | 7, -0.06 |
| 98.7 | A | 45, -0.91 | 5, -0.13 | 36, -0.22 | 4, -0.03 |
| 100.7 | A | 24, -0.55 | 2, -0.04 | 53, -0.34 | 13, -0.12 |
| 101.5 | A | 5, -0.11 | 8, -0.19 | 64, -0.42 | 8, -0.07 |
| 102.6 | A | 17, -0.34 | 6, -0.15 | 44, -0.28 | 8, -0.07 |
| 104.0 | A | 16, -0.34 | 24, -0.62 | 47, -0.30 | 7, -0.06 |
| 104.4 | A | 23, -0.57 | 17, -0.40 | 52, -0.34 | 5, -0.04 |
| 105.9 | A | 14, -0.30 | 21, -0.47 | 57, -0.38 | 5, -0.05 |
| 107.5 | A | 28, -0.56 | 17, -0.37 | 45, -0.30 | 5, -0.05 |
| 109.7 | A | 23, -0.67 | 2, -0.04 | 58, -0.40 | 14, -0.14 |
| 111.2 | A | 20, -0.61* | 3, -0.06 | 57, -0.41 | 14, -0.14 |
| 111.8 | A | 36, -0.60* | 2, -0.06 | 44, -0.31 | 5, -0.05 |
| 113.1 | A | 5, -0.10 | 2, -0.05 | 79, -0.56 | 9, -0.09 |
| 113.5 | A | 9, -0.25* | 3, -0.07 | 62, -0.51 | 9, -0.09 |
| 113.6 | A | 9, -0.12* | 1, -0.02 | 64, -0.41 | 8, -0.08 |
| 114.4 | A | 7, -0.14 | 4, -0.10 | 70, -0.47 | 9, -0.09 |
| 117.2 | A | 1, -0.01 | 5, -0.13 | 85, -0.63 | 8, -0.08 |
| 117.8 | A | 2, -0.06 | 0, -0.01 | 77, -0.57 | 19, -0.20 |
| 118.2 | A | 8, -0.20 | 5, -0.14 | 77, -0.57 | 6, -0.06 |
| 119.9 | A | 12, -0.28 | 1, -0.03 | 71, -0.53 | 11, -0.11 |
| 121.6 | A | 15, -0.53 | 1, -0.02 | 64, -0.50 | 11, -0.12 |
| 124.5 | A | 3, -0.06 | 2, -0.05 | 84, -0.66 | 9, -0.10 |
| 124.9 | A | 67, -1.71 | 0, -0.01 | 26, -0.23 | 2, -0.02 |
| 126.2 | A | 16, -0.26 | 1, -0.03 | 70, -0.52 | 8, -0.09 |
| 132.4 | A | 1, -0.04 | 2, -0.07 | 89, -0.74 | 0, 0.00 |
| 136.6 | A | 2, -0.06 | 1, -0.05 | 85, -0.73 | 1, -0.01 |
| 141.2 | A | 9, -0.28 | 10, -0.74 | 64, -0.58 | 0, 0.00 |
| 143.0 | A | 14, -0.41 | 38, -0.95 | 38, -0.34 | 2, -0.02 |
| 144.7 | A | 3, -0.07 | 30, -1.26 | 57, -0.54 | 3, -0.04 |
| 145.5 | A | 1, -0.03 | 11, -0.24 | 78, -0.70 | 6, -0.07 |
| 146.4 | A | 1, -0.03 | 11, -0.21 | 78, -0.70 | 5, -0.06 |
| 149.2 | A | 1, -0.04 | 3, -0.09 | 84, -0.78 | 3, -0.03 |
| 151.1 | A | 1, -0.03 | 0, 0.00 | 93, -0.88 | 4, -0.05 |
| 152.3 | A | 2, -0.06 | 1, -0.05 | 82, -0.78 | 2, -0.03 |
| 155.4 | A | 2, -0.06 | 6, -0.20 | 79, -0.76 | 1, -0.02 |
| 158.8 | A | 2, -0.06 | 5, -0.18 | 82, -0.82 | 1, -0.01 |
| 159.7 | A | 2, -0.06 | 3, -0.08 | 83, -0.83 | 1, -0.02 |
| 161.4 | A | 1, -0.05 | 1, -0.02 | 75, -0.76 | 4, -0.06 |
| 162.8 | A | 3, -0.10 | 2, -0.07 | 80, -0.81 | 1, -0.01 |
| 165.4 | A | 3, -0.12 | 0, -0.02 | 84, -0.88 | 2, -0.03 |
| 166.6 | A | 2, -0.09 | 0, -0.01 | 85, -0.89 | 2, -0.03 |
| 167.4 | A | 2, -0.08 | 0, 0.00 | 78, -0.82 | 3, -0.05 |
| 168.4 | A | 3, -0.10 | 0, -0.01 | 71, -0.74 | 5, -0.07 |
| 169.3 | A | 2, -0.07 | 0, 0.00 | 67, -0.71 | 3, -0.04 |
| 171.2 | A | 1, -0.06 | 0, 0.00 | 68, -0.73 | 1, -0.02 |
| 172.0 | A | 2, -0.09 | 0, -0.01 | 64, -0.69 | 4, -0.07 |
| 175.4 | A | 2, -0.08 | 1, -0.05 | 69, -0.76 | 1, -0.01 |
| 179.7 | A | 2, -0.07 | 1, -0.04 | 62, -0.70 | 5, -0.08 |
| 183.1 | A | 2, -0.07 | 1, -0.04 | 66, -0.75 | 5, -0.08 |
| 191.5 | A | 3, -0.15 | 0, -0.01 | 47, -0.56 | 35, -0.59 |
| 192.3 | A | 1, -0.06 | 1, -0.04 | 43, -0.52 | 51, -0.86 |
| 194.9 | A | 3, -0.34 | 1, -0.04 | 44, -0.54 | 44, -0.77 |
| 197.2 | A | 4, -0.24 | 1, -0.04 | 46, -0.57 | 39, -0.68 |
| 199.0 | A | 83, -3.19 | 0, 0.00 | 3, -0.03 | 1, -0.02 |
| 204.8 | A | 88, -3.72 | 0, 0.00 | 3, -0.04 | 2, -0.03 |
| 207.2 | A | 84, -3.60 | 0, 0.00 | 4, -0.05 | 1, -0.02 |
| 211.8 | A | 6, -0.20 | 0, -0.01 | 63, -0.86 | 29, -0.56 |
| 212.5 | A | 83, -3.90 | 0, 0.00 | 6, -0.06 | 3, -0.05 |
| 215.6 | A | 55, -2.72 | 0, -0.01 | 26, -0.36 | 14, -0.29 |
| 219.7 | A | 21, -1.33 | 0, -0.01 | 48, -0.67 | 30, -0.60 |
| 221.4 | A | 9, -0.39 | 0, -0.01 | 54, -0.74 | 34, -0.68 |
| 222.0 | A | 12, -0.61* | 0, 0.00 | 54, -0.76 | 33, -0.65 |
| 222.9 | A | 14, -0.07* | 0, 0.00 | 52, -0.72 | 32, -0.64 |
| 223.9 | A | 39, -1.82* | 0, 0.00 | 36, -0.48 | 22, -0.43 |
| 228.1 | A | 4, -0.21 | 0, 0.00 | 54, -0.77 | 39, -0.79 |
| 230.6 | A | 19, -1.24 | 0, -0.01 | 48, -0.73 | 30, -0.64 |
| 230.8 | A | 6, -0.24 | 0, 0.00 | 54, -0.77 | 38, -0.75 |
| 232.9 | A | 14, -0.72 | 0, 0.00 | 49, -0.73 | 33, -0.67 |
| 233.4 | A | 17, -0.89 | 0, -0.01 | 49, -0.70 | 31, -0.66 |
| 236.4 | A | 22, -1.40 | 0, -0.01 | 42, -0.63 | 30, -0.65 |
| 238.5 | A | 29, -1.29 | 0, 0.00 | 40, -0.60 | 26, -0.55 |
| 239.0 | A | 48, -2.61 | 0, -0.01 | 28, -0.42 | 16, -0.35 |
| 242.8 | A | 56, -2.65 | 0, 0.00 | 21, -0.32 | 15, -0.32 |
| 244.5 | A | 37, -2.63* | 0, -0.01 | 35, -0.56 | 22, -0.49 |
| 245.7 | A | 58, -2.15* | 0, -0.01 | 18, -0.25 | 12, -0.23 |
| 247.0 | A | 50, -2.18 | 0, 0.00 | 23, -0.34 | 16, -0.33 |
| 250.8 | A | 43, -2.25 | 0, 0.00 | 30, -0.45 | 19, -0.42 |
| 254.5 | A | 76, -3.58 | 0, -0.01 | 7, -0.11 | 5, -0.10 |
| 255.2 | A | 76, -3.86 | 0, 0.00 | 7, -0.10 | 5, -0.10 |
| 260.3 | A | 70, -3.66 | 0, 0.00 | 8, -0.12 | 6, -0.13 |
| 265.8 | A | 91, -5.02 | 0, 0.00 | 1, -0.02 | 1, -0.01 |
| 267.7 | A | 89, -4.83 | 0, -0.01 | 3, -0.05 | 2, -0.05 |

For a small change of mass, or a mode that the element dominates, and unless the mode mixes with a near one of its own symmetry, a shift is close to ω[√(1 − s(1 − m/m′)) − 1], where m and m′ are the two masses and s is the element's share of the kinetic energy. That is exact for a diatomic molecule, and for any mode to first order in the change of mass. For the mode at 266 cm⁻¹ (A) with ³⁷Cl that is 265.8 × [√(1 − 0.915 × 0.0410) − 1] = -5.03 cm⁻¹, against -5.02 from the whole matrix. The shifts are harmonic, and leave out the change of volume and the disorder of a mixture of isotopes.

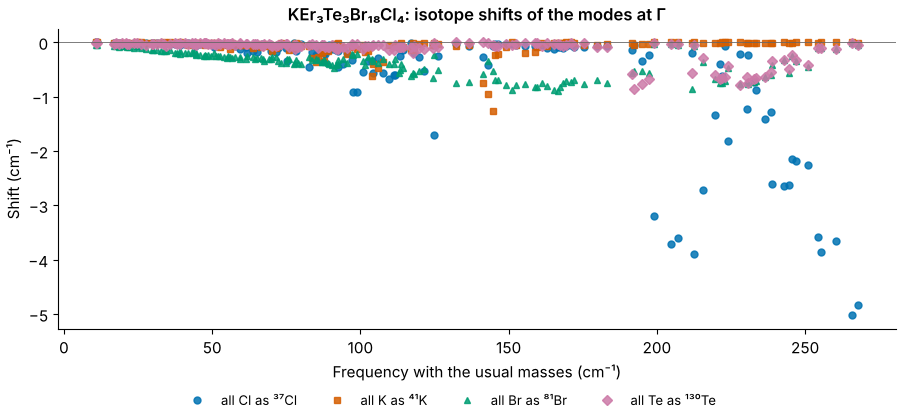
How far each real mode at Γ of ordering F1-117 (P1) moves when all atoms of one element are given another isotope's mass.

### Ordering F1-1 (Cc)

It stands for 34% of the polymorph at 300 K. Its modes are its own, so what follows isn't averaged with other orderings.

The modes are from r²SCAN+rVV10, in our DFT code. The log of the vibrations tells of the 4f electrons.

Changing an isotope changes the masses and leaves the force constants alone, so the shifts show which atoms each line belongs to. The dynamical matrix was built again from the force constants that were calculated for the vibrations at Γ, with each of the elements below in turn given another mass, and modes were paired by the overlap of their eigenvectors. A star marks a pair whose squared overlap is under 0.7, where the new mass mixes neighbouring modes and the shift means little. The masses are physical constants.

| Element | Usual mass (amu) | Substituted mass (amu) |
| --- | --- | --- |
| Cl | 35.450 | 36.966 |
| K | 39.098 | 40.962 |
| Br | 79.904 | 80.916 |
| Te | 127.600 | 129.906 |

| cm⁻¹ | Symmetry | Cl's share (%), and shift with ³⁷Cl (cm⁻¹) | K's share (%), and shift with ⁴¹K (cm⁻¹) | Br's share (%), and shift with ⁸¹Br (cm⁻¹) | Te's share (%), and shift with ¹³⁰Te (cm⁻¹) |
| --- | --- | --- | --- | --- | --- |
| 11.1 | A″ | 1, 0.00 | 1, 0.00 | 65, -0.05 | 15, -0.02 |
| 12.3 | A′ | 1, 0.00 | 1, 0.00 | 67, -0.05 | 18, -0.02 |
| 17.5 | A′ | 4, -0.02 | 4, -0.02 | 62, -0.07 | 10, -0.02 |
| 18.0 | A″ | 3, -0.01 | 5, -0.02 | 66, -0.07 | 18, -0.03 |
| 18.4 | A″ | 4, -0.01 | 4, -0.02 | 70, -0.08 | 15, -0.02 |
| 20.4 | A′ | 8, -0.03 | 1, 0.00 | 65, -0.08 | 12, -0.02 |
| 20.9 | A″ | 5, -0.02 | 3, -0.01 | 61, -0.08 | 13, -0.02 |
| 21.8 | A″ | 5, -0.03 | 2, -0.01 | 62, -0.09 | 7, -0.01 |
| 22.0 | A′ | 5, -0.02 | 1, -0.01 | 61, -0.08 | 15, -0.03 |
| 24.1 | A′ | 3, -0.01 | 6, -0.03 | 77, -0.12 | 9, -0.02 |
| 25.2 | A″ | 12, -0.06 | 0, 0.00 | 48, -0.08 | 6, -0.01 |
| 26.2 | A′ | 5, -0.03 | 0, 0.00 | 65, -0.11 | 15, -0.04 |
| 27.5 | A′ | 3, -0.02 | 2, -0.01 | 66, -0.11 | 17, -0.04 |
| 29.8 | A″ | 5, -0.03 | 0, 0.00 | 68, -0.13 | 13, -0.03 |
| 30.6 | A′ | 5, -0.03 | 2, -0.02 | 65, -0.13 | 15, -0.04 |
| 31.1 | A″ | 1, -0.01 | 3, -0.02 | 85, -0.17 | 7, -0.02 |
| 32.9 | A′ | 5, -0.03 | 1, -0.01 | 72, -0.15 | 6, -0.02 |
| 33.9 | A″ | 5, -0.04 | 0, 0.00 | 71, -0.15 | 15, -0.05 |
| 34.7 | A″ | 3, -0.02 | 1, -0.01 | 73, -0.16 | 13, -0.04 |
| 36.2 | A′ | 5, -0.04 | 1, -0.01 | 64, -0.15 | 8, -0.03 |
| 37.9 | A′ | 2, -0.02 | 1, -0.01 | 87, -0.21 | 5, -0.02 |
| 38.3 | A″ | 6, -0.05 | 2, -0.01 | 72, -0.17 | 5, -0.02 |
| 39.4 | A″ | 5, -0.04 | 0, 0.00 | 66, -0.16 | 13, -0.05 |
| 40.1 | A″ | 2, -0.02 | 1, -0.01 | 84, -0.21 | 4, -0.01 |
| 40.3 | A′ | 3, -0.03 | 0, 0.00 | 82, -0.21 | 3, -0.01 |
| 43.2 | A′ | 2, -0.02 | 6, -0.06 | 85, -0.23 | 1, 0.00 |
| 43.2 | A″ | 3, -0.03 | 3, -0.04 | 67, -0.18 | 12, -0.05 |
| 44.1 | A″ | 6, -0.06 | 1, -0.01 | 55, -0.15 | 6, -0.02 |
| 44.3 | A′ | 3, -0.03 | 0, 0.00 | 81, -0.23 | 7, -0.03 |
| 44.5 | A″ | 3, -0.02 | 3, -0.03 | 82, -0.23 | 5, -0.02 |
| 44.7 | A′ | 6, -0.06 | 1, -0.01 | 60, -0.17 | 5, -0.02 |
| 46.6 | A″ | 1, -0.01 | 1, -0.01 | 85, -0.25 | 5, -0.02 |
| 46.7 | A′ | 2, -0.02 | 3, -0.04 | 77, -0.22 | 10, -0.04 |
| 48.2 | A′ | 4, -0.04 | 3, -0.03 | 81, -0.25 | 5, -0.02 |
| 48.4 | A″ | 2, -0.03 | 1, -0.02 | 90, -0.27 | 2, -0.01 |
| 48.5 | A′ | 2, -0.02 | 4, -0.05 | 82, -0.25 | 5, -0.02 |
| 50.1 | A″ | 5, -0.05 | 3, -0.03 | 78, -0.25 | 9, -0.04 |
| 50.8 | A″ | 3, -0.03 | 2, -0.03 | 78, -0.25 | 7, -0.03 |
| 51.8 | A′ | 5, -0.06 | 1, -0.02 | 75, -0.24 | 8, -0.04 |
| 52.0 | A′ | 5, -0.05 | 1, -0.02 | 71, -0.23 | 7, -0.03 |
| 53.0 | A″ | 3, -0.03 | 7, -0.09 | 77, -0.26 | 8, -0.04 |
| 53.1 | A″ | 5, -0.06 | 3, -0.03 | 78, -0.26 | 3, -0.02 |
| 54.7 | A″ | 3, -0.04 | 3, -0.04 | 78, -0.27 | 3, -0.01 |
| 54.7 | A′ | 2, -0.02 | 1, -0.02 | 83, -0.29 | 8, -0.04 |
| 55.0 | A′ | 4, -0.04 | 2, -0.02 | 83, -0.28 | 5, -0.02 |
| 55.5 | A′ | 3, -0.04 | 2, -0.02 | 83, -0.29 | 5, -0.02 |
| 57.5 | A″ | 4, -0.05 | 1, -0.02 | 82, -0.30 | 5, -0.02 |
| 57.9 | A′ | 3, -0.04 | 13, -0.18 | 68, -0.25 | 9, -0.04 |
| 58.4 | A″ | 2, -0.03 | 2, -0.03 | 84, -0.31 | 7, -0.03 |
| 59.8 | A″ | 2, -0.03 | 7, -0.11 | 81, -0.30 | 3, -0.02 |
| 61.5 | A′ | 2, -0.03 | 5, -0.07 | 86, -0.33 | 5, -0.03 |
| 63.0 | A′ | 5, -0.07 | 1, -0.02 | 73, -0.29 | 10, -0.06 |
| 64.2 | A″ | 8, -0.11 | 6, -0.09 | 72, -0.29 | 7, -0.04 |
| 65.9 | A″ | 4, -0.06 | 8, -0.13 | 63, -0.26 | 7, -0.04 |
| 66.3 | A′ | 4, -0.06 | 0, -0.01 | 76, -0.32 | 7, -0.04 |
| 66.8 | A″ | 4, -0.05 | 2, -0.04 | 80, -0.33 | 8, -0.05 |
| 67.2 | A′ | 2, -0.02 | 4, -0.07 | 70, -0.30 | 8, -0.05 |
| 69.1 | A″ | 8, -0.12 | 3, -0.05 | 77, -0.33 | 4, -0.03 |
| 70.2 | A′ | 1, -0.01 | 6, -0.10 | 83, -0.37 | 4, -0.03 |
| 70.4 | A″ | 2, -0.03 | 6, -0.09 | 67, -0.30 | 14, -0.09 |
| 71.1 | A′ | 2, -0.03 | 4, -0.06 | 68, -0.30 | 11, -0.07 |
| 71.7 | A′ | 10, -0.15 | 2, -0.03 | 67, -0.30 | 3, -0.02 |
| 72.5 | A″ | 11, -0.17 | 2, -0.04 | 61, -0.28 | 6, -0.04 |
| 74.1 | A′ | 5, -0.07 | 4, -0.07 | 71, -0.33 | 14, -0.09 |
| 74.8 | A″ | 2, -0.03 | 1, -0.02 | 77, -0.36 | 12, -0.08 |
| 76.4 | A′ | 3, -0.05 | 4, -0.08 | 72, -0.35 | 7, -0.05 |
| 77.0 | A′ | 5, -0.08 | 7, -0.13 | 70, -0.34 | 12, -0.08 |
| 77.4 | A″ | 2, -0.03 | 6, -0.12 | 70, -0.34 | 20, -0.14 |
| 77.7 | A″ | 2, -0.03 | 2, -0.03 | 86, -0.42 | 4, -0.03 |
| 78.6 | A′ | 3, -0.05 | 1, -0.03 | 84, -0.41 | 10, -0.07 |
| 79.6 | A″ | 2, -0.03 | 3, -0.07 | 83, -0.41 | 7, -0.05 |
| 83.7 | A′ | 16, -0.37 | 19, -0.39 | 50, -0.27 | 7, -0.05 |
| 84.2 | A″ | 4, -0.10 | 14, -0.31 | 68, -0.36 | 3, -0.03 |
| 85.2 | A′ | 28, -0.44 | 4, -0.12 | 56, -0.30 | 4, -0.03 |
| 85.5 | A″ | 22, -0.40 | 16, -0.32 | 54, -0.29 | 4, -0.03 |
| 86.1 | A′ | 3, -0.07 | 14, -0.33 | 70, -0.39 | 9, -0.07 |
| 86.5 | A′ | 7, -0.11 | 12, -0.14 | 62, -0.33 | 5, -0.04 |
| 86.7 | A″ | 6, -0.12 | 12, -0.24 | 69, -0.38 | 6, -0.05 |
| 87.5 | A′ | 3, -0.07 | 3, -0.04 | 76, -0.42 | 17, -0.13 |
| 88.6 | A″ | 3, -0.07 | 5, -0.10 | 69, -0.39 | 15, -0.12 |
| 89.8 | A″ | 1, -0.03 | 3, -0.06 | 79, -0.45 | 10, -0.08 |
| 89.8 | A′ | 1, -0.02 | 5, -0.10 | 81, -0.46 | 9, -0.07 |
| 90.8 | A″ | 22, -0.45 | 3, -0.06 | 45, -0.26 | 7, -0.06 |
| 91.7 | A′ | 4, -0.10 | 4, -0.08 | 61, -0.35 | 13, -0.11 |
| 92.0 | A″ | 12, -0.18 | 4, -0.08 | 67, -0.38 | 12, -0.10 |
| 92.7 | A′ | 20, -0.33 | 2, -0.04 | 60, -0.35 | 10, -0.08 |
| 93.3 | A″ | 2, -0.03 | 7, -0.15 | 66, -0.38 | 16, -0.13 |
| 94.9 | A′ | 6, -0.15 | 7, -0.13 | 69, -0.41 | 15, -0.12 |
| 96.0 | A″ | 12, -0.22 | 8, -0.18 | 68, -0.41 | 10, -0.09 |
| 98.2 | A′ | 67, -1.31 | 3, -0.07 | 20, -0.13 | 1, -0.01 |
| 99.5 | A″ | 64, -1.33 | 2, -0.06 | 23, -0.14 | 4, -0.04 |
| 101.4 | A″ | 46, -1.06 | 9, -0.25 | 32, -0.21 | 4, -0.03 |
| 101.5 | A′ | 25, -0.85 | 6, -0.19 | 56, -0.37 | 12, -0.11 |
| 102.4 | A′ | 27, -0.39 | 18, -0.42 | 47, -0.30 | 2, -0.02 |
| 102.8 | A″ | 5, -0.08 | 14, -0.32 | 68, -0.44 | 11, -0.10 |
| 104.3 | A′ | 21, -0.30 | 13, -0.24 | 57, -0.36 | 4, -0.04 |
| 104.8 | A″ | 20, -0.33 | 13, -0.25 | 57, -0.36 | 6, -0.06 |
| 108.3 | A″ | 9, -0.20 | 2, -0.06 | 51, -0.36 | 11, -0.11 |
| 108.7 | A′ | 7, -0.15 | 4, -0.10 | 59, -0.41 | 14, -0.14 |
| 110.1 | A″ | 9, -0.22 | 5, -0.13 | 60, -0.41 | 13, -0.12 |
| 112.2 | A′ | 10, -0.23 | 2, -0.05 | 44, -0.32 | 8, -0.08 |
| 112.9 | A′ | 1, -0.03 | 4, -0.11 | 81, -0.57 | 8, -0.09 |
| 113.1 | A″ | 1, -0.03 | 1, -0.04 | 84, -0.60 | 8, -0.08 |
| 113.9 | A′ | 1, -0.03 | 4, -0.09 | 79, -0.56 | 9, -0.09 |
| 115.4 | A″ | 7, -0.20 | 3, -0.07 | 68, -0.49 | 7, -0.07 |
| 117.1 | A′ | 1, -0.07 | 0, -0.01 | 75, -0.55 | 21, -0.22 |
| 118.0 | A″ | 1, -0.04 | 3, -0.09 | 85, -0.63 | 8, -0.09 |
| 118.1 | A′ | 1, -0.05 | 4, -0.10 | 86, -0.64 | 6, -0.06 |
| 119.4 | A″ | 1, -0.04 | 1, -0.02 | 77, -0.57 | 15, -0.16 |
| 120.4 | A′ | 70, -1.76 | 1, -0.03 | 19, -0.15 | 2, -0.02 |
| 121.5 | A″ | 66, -1.64 | 0, -0.01 | 25, -0.19 | 3, -0.03 |
| 124.1 | A′ | 8, -0.14 | 1, -0.04 | 80, -0.61 | 9, -0.10 |
| 124.8 | A″ | 6, -0.10 | 1, -0.02 | 83, -0.65 | 8, -0.08 |
| 138.3 | A′ | 5, -0.14 | 6, -0.40 | 74, -0.65 | 0, 0.00 |
| 138.4 | A″ | 5, -0.13 | 3, -0.15 | 76, -0.66 | 0, 0.00 |
| 141.0 | A′ | 1, -0.04 | 50, -1.45 | 39, -0.35 | 1, -0.02 |
| 142.3 | A″ | 3, -0.09 | 51, -1.69 | 37, -0.34 | 2, -0.02 |
| 144.6 | A′ | 1, -0.02 | 5, -0.12 | 82, -0.74 | 8, -0.11 |
| 145.4 | A″ | 1, -0.01 | 5, -0.12 | 87, -0.79 | 5, -0.07 |
| 148.4 | A′ | 1, -0.04 | 1, -0.04 | 91, -0.85 | 3, -0.03 |
| 149.4 | A″ | 1, -0.03 | 2, -0.04 | 89, -0.83 | 5, -0.06 |
| 153.0 | A′ | 2, -0.07 | 0, -0.01 | 81, -0.77 | 1, -0.02 |
| 153.1 | A″ | 2, -0.08 | 0, -0.01 | 81, -0.77 | 0, 0.00 |
| 160.0 | A′ | 4, -0.15 | 3, -0.10 | 75, -0.75 | 3, -0.04 |
| 160.3 | A″ | 5, -0.16 | 2, -0.08 | 75, -0.76 | 3, -0.05 |
| 161.9 | A′ | 3, -0.10 | 1, -0.02 | 80, -0.81 | 1, -0.02 |
| 162.1 | A″ | 4, -0.13 | 1, -0.04 | 77, -0.79 | 1, -0.02 |
| 164.1 | A″ | 2, -0.07 | 1, -0.03 | 77, -0.79 | 6, -0.09 |
| 164.4 | A′ | 3, -0.11 | 0, -0.02 | 70, -0.72 | 6, -0.09 |
| 166.2 | A′ | 0, -0.01 | 0, 0.00 | 96, -1.00 | 2, -0.04 |
| 166.4 | A″ | 0, -0.01 | 0, -0.02 | 94, -0.98 | 2, -0.03 |
| 170.1 | A″ | 1, -0.03 | 0, 0.00 | 64, -0.68 | 2, -0.03 |
| 171.5 | A′ | 0, -0.02 | 0, 0.00 | 63, -0.68 | 3, -0.05 |
| 173.8 | A′ | 4, -0.15 | 2, -0.06 | 69, -0.75 | 0, -0.01 |
| 174.2 | A″ | 4, -0.14 | 1, -0.04 | 69, -0.75 | 0, 0.00 |
| 175.7 | A′ | 2, -0.09 | 1, -0.05 | 69, -0.76 | 1, -0.02 |
| 179.9 | A″ | 3, -0.11 | 2, -0.06 | 66, -0.74 | 2, -0.03 |
| 191.4 | A″ | 1, -0.06 | 1, -0.04 | 44, -0.52 | 51, -0.86 |
| 192.0 | A′ | 3, -0.18 | 0, -0.01 | 44, -0.53 | 36, -0.61 |
| 193.6 | A′ | 3, -0.18 | 1, -0.06 | 42, -0.52 | 51, -0.87 |
| 194.8 | A″ | 3, -0.22 | 0, -0.02 | 45, -0.55 | 37, -0.64 |
| 199.9 | A″ | 82, -3.30 | 0, 0.00 | 2, -0.03 | 1, -0.02 |
| 200.1 | A′ | 81, -3.24 | 0, 0.00 | 3, -0.04 | 2, -0.02 |
| 207.3 | A′ | 86, -3.75 | 0, 0.00 | 4, -0.05 | 2, -0.04 |
| 207.9 | A″ | 89, -3.84 | 0, 0.00 | 2, -0.03 | 1, -0.02 |
| 213.2 | A′ | 16, 0.34* | 0, -0.01 | 55, -0.79 | 26, -0.52 |
| 213.9 | A″ | 83, -3.73 | 0, 0.00 | 5, -0.07 | 3, -0.05 |
| 214.7 | A′ | 71, -4.22* | 0, 0.00 | 15, -0.15 | 7, -0.11 |
| 220.9 | A′ | 21, -1.21 | 0, -0.01 | 45, -0.62 | 30, -0.58 |
| 222.0 | A″ | 2, -0.09 | 0, -0.01 | 58, -0.81 | 38, -0.75 |
| 222.7 | A″ | 17, -1.64* | 0, 0.00 | 50, -0.71 | 31, -0.62 |
| 224.4 | A′ | 3, -0.14 | 0, 0.00 | 61, -0.85 | 36, -0.72 |
| 224.4 | A″ | 37, -1.22* | 0, 0.00 | 37, -0.52 | 22, -0.44 |
| 226.9 | A′ | 33, -1.97 | 0, 0.00 | 38, -0.56 | 24, -0.51 |
| 230.2 | A′ | 30, -0.96 | 0, 0.00 | 38, -0.43* | 26, -0.58* |
| 230.5 | A′ | 5, -0.16 | 0, -0.01 | 56, -0.90* | 37, -0.69* |
| 230.8 | A″ | 1, -0.07 | 0, 0.00 | 58, -0.84 | 40, -0.83 |
| 232.4 | A″ | 32, -1.54 | 0, 0.00 | 37, -0.55 | 25, -0.52 |
| 234.3 | A″ | 17, -0.63 | 0, -0.01 | 50, -0.72 | 30, -0.62 |
| 235.7 | A′ | 4, -0.22 | 0, 0.00 | 58, -0.86 | 37, -0.77 |
| 241.2 | A″ | 13, -0.63 | 0, 0.00 | 45, -0.68 | 38, -0.80 |
| 241.3 | A′ | 31, -1.61 | 0, 0.00 | 40, -0.61 | 24, -0.51 |
| 243.8 | A″ | 3, -0.15 | 0, 0.00 | 61, -0.93 | 36, -0.77 |
| 253.3 | A″ | 59, -2.83* | 0, 0.00 | 12, -0.19 | 9, -0.20 |
| 253.8 | A′ | 52, -2.50 | 0, -0.01 | 18, -0.27 | 12, -0.27 |
| 254.7 | A′ | 88, -4.69 | 0, 0.00 | 3, -0.05 | 2, -0.04 |
| 255.0 | A″ | 89, -4.80* | 0, 0.00 | 2, -0.03 | 1, -0.03 |
| 259.6 | A′ | 85, -4.43 | 0, 0.00 | 4, -0.06 | 2, -0.04 |
| 260.6 | A″ | 83, -4.37 | 0, 0.00 | 4, -0.06 | 3, -0.07 |
| 265.9 | A″ | 89, -4.89 | 0, 0.00 | 2, -0.03 | 1, -0.02 |
| 265.9 | A′ | 90, -4.94 | 0, 0.00 | 1, -0.02 | 0, -0.01 |

For a small change of mass, or a mode that the element dominates, and unless the mode mixes with a near one of its own symmetry, a shift is close to ω[√(1 − s(1 − m/m′)) − 1], where m and m′ are the two masses and s is the element's share of the kinetic energy. That is exact for a diatomic molecule, and for any mode to first order in the change of mass. For the mode at 266 cm⁻¹ (A′) with ³⁷Cl that is 265.9 × [√(1 − 0.901 × 0.0410) − 1] = -4.96 cm⁻¹, against -4.94 from the whole matrix. The shifts are harmonic, and leave out the change of volume and the disorder of a mixture of isotopes.

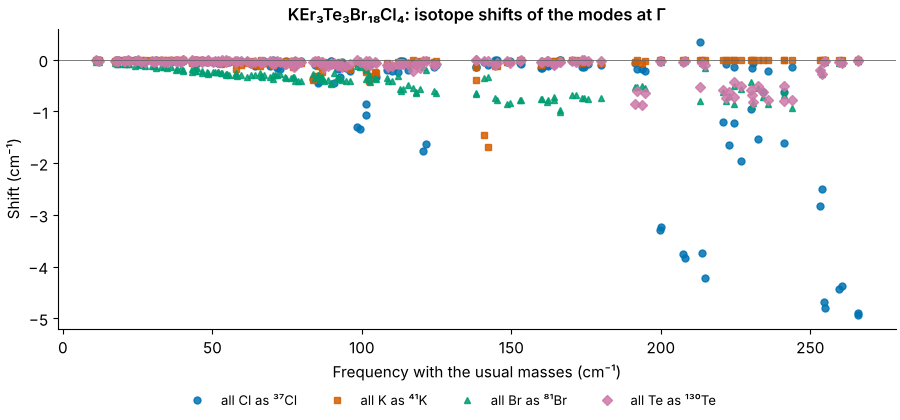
How far each real mode at Γ of ordering F1-1 (Cc) moves when all atoms of one element are given another isotope's mass.

## The vibrations under pressure: polymorph F1 of KEr3Te3Br18Cl4

### Ordering F1-117 (P1)

It stands for 59% of the polymorph at 300 K. Its modes are its own, so what follows isn't averaged with other orderings.

The modes are from r²SCAN+rVV10, in our DFT code. The log of the vibrations tells of the 4f electrons.

Pressure shortens bonds and usually raises their frequencies, and a mode that falls instead may point to a coming distortion. The elastic constants and the atoms' shifts under strain, from strained cells, gave the cell and the atoms for a small pressure of each sign. Each of those cells then had its force constants calculated as the relaxed one had, by displacements of 0.015 Å in r²SCAN+rVV10, in our DFT code.

### The squeezed cell

Its vectors, as rows in Å, are:

```
 6.8147  -0.0017   0.0197
 3.3542  16.5611   0.0093
 3.4453   0.0234  17.1284
```

It returned this stress in GPa, positive in tension:

```
-0.1275   0.0003  -0.0009
 0.0003  -0.1286   0.0000
-0.0009   0.0000  -0.1306
```

So its pressure is +0.1283 GPa from the relaxed cell's 0.0006, at a volume -1.20% from it. The largest force left on an atom is 2.9 meV/Å. Its displaced cells returned these forces in eV/Å, with the shifts in Å:

```
at rest
Cl1 -0.00023 -0.00011 0.00089
Cl2 -0.00037 -0.00086 0.00086
Cl3 -0.00057 -0.00046 0.00068
Cl4 -0.00017 0.00079 0.00151
Cl5 0.00070 0.00073 0.00053
Cl6 0.00070 -0.00179 -0.00095
Cl7 -0.00128 -0.00094 0.00134
Cl8 -0.00006 -0.00023 -0.00016
K1 0.00049 0.00047 -0.00042
K2 0.00045 -0.00059 -0.00025
Br1 0.00061 -0.00009 -0.00044
Br2 -0.00047 0.00227 -0.00076
Br3 -0.00071 0.00134 0.00008
Br4 -0.00016 -0.00060 0.00023
Br5 -0.00057 0.00095 -0.00003
Br6 -0.00052 -0.00195 -0.00002
Br7 -0.00028 0.00028 0.00159
Br8 0.00046 0.00044 0.00016
Br9 0.00076 -0.00083 0.00016
Br10 -0.00035 0.00006 -0.00016
Br11 -0.00010 0.00065 0.00007
Br12 -0.00007 -0.00036 0.00034
Br13 0.00066 -0.00048 -0.00158
Br14 0.00050 -0.00029 -0.00183
Br15 -0.00053 -0.00003 0.00154
Br16 0.00039 0.00020 0.00041
Br17 -0.00071 0.00038 0.00019
Br18 -0.00039 0.00006 0.00092
Br19 -0.00054 0.00103 0.00008
Br20 -0.00033 -0.00134 0.00057
Br21 0.00090 0.00052 -0.00079
Br22 0.00091 -0.00093 -0.00107
Br23 -0.00108 -0.00024 0.00083
Br24 0.00038 0.00067 0.00079
Br25 -0.00055 -0.00103 -0.00009
Br26 -0.00087 0.00018 -0.00031
Br27 -0.00081 0.00070 -0.00202
Br28 -0.00109 -0.00087 -0.00129
Br29 0.00040 0.00024 0.00014
Br30 -0.00028 0.00005 -0.00019
Br31 -0.00020 0.00148 0.00089
Br32 -0.00010 -0.00115 0.00062
Br33 -0.00003 -0.00027 -0.00020
Br34 -0.00009 0.00014 0.00019
Br35 -0.00023 -0.00021 0.00006
Br36 -0.00047 0.00092 0.00002
Te1 -0.00085 0.00135 0.00060
Te2 -0.00185 -0.00038 0.00052
Te3 0.00163 -0.00110 -0.00033
Te4 0.00246 0.00096 0.00066
Te5 0.00175 -0.00035 -0.00226
Te6 0.00150 0.00040 -0.00033
Er1 -0.00029 0.00049 0.00076
Er2 -0.00079 -0.00115 0.00176
Er3 0.00096 -0.00072 -0.00127
Er4 0.00025 0.00143 -0.00024
Er5 0.00139 0.00025 -0.00106
Er6 -0.00025 -0.00006 -0.00192

Cl1 moved by 0.01500 0.00000 0.00004
Cl1 -0.08530 -0.00724 -0.02806
Cl2 -0.00032 -0.00095 0.00097
Cl3 -0.00056 -0.00051 0.00082
Cl4 0.01285 0.00060 -0.00044
Cl5 0.01874 0.00341 -0.00151
Cl6 -0.00230 0.00488 -0.00086
Cl7 -0.00335 -0.00181 0.00280
Cl8 0.00016 -0.00111 0.00432
K1 0.00052 0.00025 -0.00089
K2 0.00045 -0.00046 -0.00011
Br1 0.00062 -0.00013 -0.00027
Br2 -0.00042 0.00216 -0.00062
Br3 -0.00060 0.00103 0.00011
Br4 -0.00032 -0.00071 0.00039
Br5 -0.00080 0.00110 0.00010
Br6 -0.00015 -0.00318 -0.00274
Br7 -0.00040 0.00031 0.00175
Br8 0.00053 0.00048 0.00028
Br9 0.00118 -0.00108 0.00054
Br10 -0.00037 0.00004 -0.00008
Br11 -0.00024 0.00054 0.00007
Br12 0.00004 -0.00041 0.00082
Br13 0.00053 -0.00053 -0.00128
Br14 -0.00004 0.00122 -0.00090
Br15 -0.00054 -0.00010 0.00118
Br16 0.00041 0.00018 0.00033
Br17 -0.00062 0.00050 0.00030
Br18 -0.00040 0.00005 0.00146
Br19 -0.00060 0.00132 0.00065
Br20 -0.00031 -0.00128 0.00027
Br21 0.00080 0.00058 -0.00079
Br22 0.00074 -0.00110 -0.00074
Br23 -0.00126 -0.00040 0.00076
Br24 0.00039 0.00072 0.00088
Br25 -0.00034 -0.00090 0.00004
Br26 -0.00108 0.00022 -0.00040
Br27 0.00384 -0.00393 -0.00079
Br28 -0.00103 -0.00086 -0.00111
Br29 0.00040 0.00015 0.00024
Br30 -0.00056 -0.00020 -0.00015
Br31 0.00000 0.00106 0.00112
Br32 -0.00012 -0.00108 0.00060
Br33 0.00002 -0.00013 -0.00031
Br34 0.00002 0.00009 0.00044
Br35 -0.00027 -0.00025 0.00019
Br36 0.00408 -0.00296 0.00258
Te1 -0.00008 0.00143 -0.00026
Te2 -0.00198 0.00038 -0.00017
Te3 0.00179 -0.00120 -0.00204
Te4 0.00281 0.00058 0.00056
Te5 0.00213 0.00026 -0.00129
Te6 0.00128 0.00012 -0.00158
Er1 -0.00043 0.00048 0.00052
Er2 -0.00055 0.00095 -0.00027
Er3 0.00546 -0.01032 0.00376
Er4 0.00023 0.00150 -0.00066
Er5 0.00134 0.00047 -0.00140
Er6 0.04396 0.01579 0.02090

Cl1 moved by -0.01500 0.00000 -0.00004
Cl1 0.08167 0.00479 0.02812
Cl2 -0.00043 -0.00076 0.00076
Cl3 -0.00058 -0.00040 0.00054
Cl4 -0.01331 0.00109 0.00335
Cl5 -0.01720 -0.00179 0.00266
Cl6 0.00362 -0.00850 -0.00105
Cl7 0.00080 -0.00012 -0.00009
Cl8 -0.00032 0.00065 -0.00462
K1 0.00047 0.00068 0.00005
K2 0.00045 -0.00072 -0.00038
Br1 0.00059 -0.00005 -0.00061
Br2 -0.00053 0.00239 -0.00089
Br3 -0.00082 0.00165 0.00005
Br4 0.00001 -0.00049 0.00007
Br5 -0.00035 0.00079 -0.00016
Br6 -0.00090 -0.00071 0.00269
Br7 -0.00017 0.00026 0.00144
Br8 0.00040 0.00040 0.00005
Br9 0.00034 -0.00058 -0.00022
Br10 -0.00034 0.00009 -0.00024
Br11 0.00004 0.00077 0.00007
Br12 -0.00018 -0.00030 -0.00015
Br13 0.00079 -0.00044 -0.00189
Br14 0.00106 -0.00178 -0.00274
Br15 -0.00052 0.00004 0.00189
Br16 0.00037 0.00022 0.00049
Br17 -0.00079 0.00026 0.00007
Br18 -0.00038 0.00006 0.00038
Br19 -0.00049 0.00075 -0.00050
Br20 -0.00034 -0.00138 0.00086
Br21 0.00101 0.00046 -0.00079
Br22 0.00108 -0.00077 -0.00140
Br23 -0.00089 -0.00008 0.00090
Br24 0.00037 0.00061 0.00070
Br25 -0.00076 -0.00116 -0.00022
Br26 -0.00067 0.00014 -0.00022
Br27 -0.00546 0.00529 -0.00326
Br28 -0.00115 -0.00088 -0.00146
Br29 0.00040 0.00034 0.00004
Br30 0.00000 0.00030 -0.00024
Br31 -0.00039 0.00188 0.00067
Br32 -0.00009 -0.00122 0.00064
Br33 -0.00009 -0.00040 -0.00009
Br34 -0.00021 0.00019 -0.00005
Br35 -0.00020 -0.00018 -0.00007
Br36 -0.00494 0.00469 -0.00245
Te1 -0.00163 0.00123 0.00145
Te2 -0.00173 -0.00113 0.00120
Te3 0.00148 -0.00101 0.00139
Te4 0.00211 0.00133 0.00075
Te5 0.00137 -0.00096 -0.00322
Te6 0.00172 0.00068 0.00091
Er1 -0.00015 0.00049 0.00099
Er2 -0.00100 -0.00325 0.00375
Er3 -0.00380 0.00954 -0.00636
Er4 0.00027 0.00136 0.00017
Er5 0.00143 0.00002 -0.00073
Er6 -0.04104 -0.01439 -0.02304

Cl1 moved by 0.00298 0.01470 0.00001
Cl1 -0.02249 -0.10471 -0.01402
Cl2 -0.00028 -0.00046 0.00091
Cl3 -0.00075 -0.00020 0.00077
Cl4 -0.00007 -0.00158 0.00051
Cl5 0.00114 0.00210 0.00277
Cl6 0.00662 0.01172 0.00379
Cl7 -0.00056 0.00137 -0.00407
Cl8 -0.00048 -0.00233 0.00048
K1 0.00044 0.00138 -0.00034
K2 0.00040 -0.00106 -0.00041
Br1 0.00043 0.00015 -0.00039
Br2 -0.00040 0.00263 -0.00078
Br3 -0.00076 0.00170 -0.00006
Br4 -0.00001 -0.00052 -0.00004
Br5 -0.00086 0.00115 -0.00010
Br6 -0.00111 -0.00062 0.00238
Br7 -0.00058 0.00056 0.00188
Br8 0.00089 0.00121 0.00070
Br9 0.00054 -0.00098 -0.00014
Br10 -0.00020 0.00067 0.00007
Br11 0.00017 0.00037 0.00051
Br12 -0.00020 -0.00033 -0.00043
Br13 0.00087 -0.00039 -0.00218
Br14 0.00078 0.00633 0.00211
Br15 -0.00051 0.00017 0.00158
Br16 -0.00031 0.00092 0.00031
Br17 -0.00099 0.00004 0.00015
Br18 -0.00041 0.00000 0.00079
Br19 -0.00044 0.00028 -0.00051
Br20 -0.00027 -0.00092 0.00064
Br21 0.00055 0.00064 -0.00054
Br22 0.00094 -0.00093 -0.00136
Br23 -0.00085 0.00044 0.00091
Br24 0.00056 0.00026 0.00070
Br25 -0.00092 -0.00134 -0.00016
Br26 -0.00185 0.00089 -0.00039
Br27 -0.00524 0.00671 -0.00400
Br28 -0.00085 -0.00071 -0.00098
Br29 -0.00013 0.00067 0.00090
Br30 -0.00012 0.00051 -0.00159
Br31 -0.00027 0.00164 0.00078
Br32 0.00018 -0.00099 0.00080
Br33 -0.00008 -0.00032 -0.00007
Br34 -0.00019 -0.00001 -0.00010
Br35 -0.00024 0.00026 0.00038
Br36 -0.00205 0.00024 -0.00208
Te1 -0.00022 -0.00061 -0.00312
Te2 -0.00232 -0.00083 0.00218
Te3 0.00156 -0.00043 0.00269
Te4 0.00259 0.00060 -0.00050
Te5 0.00299 -0.00282 -0.00244
Te6 0.00190 0.00143 0.00022
Er1 -0.00027 -0.00058 0.00000
Er2 -0.00058 -0.00048 0.00435
Er3 -0.01371 0.05148 -0.00527
Er4 0.00027 0.00060 -0.00057
Er5 0.00147 -0.00087 -0.00138
Er6 0.03626 0.02590 0.01372

Cl1 moved by -0.00298 -0.01470 -0.00001
Cl1 0.02239 0.10189 0.01577
Cl2 -0.00047 -0.00126 0.00081
Cl3 -0.00039 -0.00071 0.00058
Cl4 -0.00028 0.00314 0.00254
Cl5 0.00021 -0.00068 -0.00174
Cl6 -0.00504 -0.01486 -0.00552
Cl7 -0.00202 -0.00322 0.00670
Cl8 0.00034 0.00190 -0.00088
K1 0.00055 -0.00046 -0.00050
K2 0.00049 -0.00013 -0.00008
Br1 0.00079 -0.00033 -0.00050
Br2 -0.00054 0.00191 -0.00073
Br3 -0.00067 0.00099 0.00022
Br4 -0.00031 -0.00068 0.00050
Br5 -0.00028 0.00073 0.00004
Br6 0.00007 -0.00324 -0.00241
Br7 0.00002 0.00001 0.00130
Br8 0.00003 -0.00034 -0.00039
Br9 0.00097 -0.00066 0.00045
Br10 -0.00050 -0.00055 -0.00040
Br11 -0.00037 0.00092 -0.00037
Br12 0.00006 -0.00038 0.00110
Br13 0.00045 -0.00057 -0.00099
Br14 0.00018 -0.00722 -0.00592
Br15 -0.00055 -0.00023 0.00150
Br16 0.00109 -0.00052 0.00052
Br17 -0.00042 0.00072 0.00023
Br18 -0.00037 0.00011 0.00104
Br19 -0.00064 0.00178 0.00066
Br20 -0.00039 -0.00175 0.00050
Br21 0.00126 0.00040 -0.00104
Br22 0.00090 -0.00093 -0.00078
Br23 -0.00130 -0.00092 0.00075
Br24 0.00020 0.00107 0.00088
Br25 -0.00018 -0.00072 -0.00002
Br26 0.00010 -0.00054 -0.00023
Br27 0.00359 -0.00523 -0.00006
Br28 -0.00134 -0.00103 -0.00160
Br29 0.00094 -0.00018 -0.00063
Br30 -0.00043 -0.00042 0.00125
Br31 -0.00013 0.00132 0.00100
Br32 -0.00039 -0.00131 0.00043
Br33 0.00001 -0.00022 -0.00032
Br34 0.00000 0.00028 0.00049
Br35 -0.00022 -0.00069 -0.00027
Br36 0.00112 0.00161 0.00215
Te1 -0.00151 0.00328 0.00440
Te2 -0.00137 0.00006 -0.00116
Te3 0.00171 -0.00175 -0.00335
Te4 0.00233 0.00133 0.00182
Te5 0.00050 0.00212 -0.00209
Te6 0.00110 -0.00064 -0.00088
Er1 -0.00030 0.00157 0.00152
Er2 -0.00099 -0.00188 -0.00084
Er3 0.01404 -0.05045 0.00222
Er4 0.00022 0.00227 0.00009
Er5 0.00130 0.00137 -0.00074
Er6 -0.03554 -0.02608 -0.01701

Cl1 moved by 0.00296 0.00002 0.01471
Cl1 -0.04480 -0.01095 -0.03827
Cl2 -0.00027 -0.00093 0.00105
Cl3 -0.00059 -0.00049 0.00092
Cl4 0.00580 -0.00021 -0.00102
Cl5 0.00534 0.00541 0.00145
Cl6 0.00037 0.00476 -0.00337
Cl7 -0.00235 -0.00653 0.00585
Cl8 0.00369 -0.00127 0.00750
K1 0.00044 0.00026 -0.00128
K2 0.00047 -0.00048 -0.00008
Br1 0.00060 -0.00010 -0.00016
Br2 -0.00037 0.00217 -0.00056
Br3 -0.00056 0.00085 0.00016
Br4 -0.00036 -0.00082 0.00038
Br5 -0.00084 0.00107 0.00014
Br6 -0.00230 0.00138 0.00445
Br7 -0.00050 0.00037 0.00190
Br8 0.00078 0.00082 0.00036
Br9 0.00136 -0.00136 0.00047
Br10 -0.00034 0.00018 0.00001
Br11 -0.00016 0.00063 0.00020
Br12 -0.00013 -0.00045 0.00069
Br13 0.00042 -0.00054 -0.00109
Br14 0.00079 0.00193 -0.00177
Br15 -0.00049 -0.00005 0.00102
Br16 0.00034 0.00025 0.00028
Br17 -0.00065 0.00048 0.00038
Br18 -0.00042 0.00005 0.00178
Br19 -0.00056 0.00124 0.00085
Br20 -0.00028 -0.00121 0.00017
Br21 0.00069 0.00068 -0.00080
Br22 0.00072 -0.00114 -0.00075
Br23 -0.00123 -0.00035 0.00075
Br24 0.00044 0.00066 0.00092
Br25 -0.00033 -0.00092 0.00011
Br26 -0.00115 0.00026 -0.00044
Br27 0.00159 -0.00201 -0.00108
Br28 -0.00095 -0.00083 -0.00095
Br29 0.00034 0.00049 0.00048
Br30 -0.00068 -0.00062 0.00029
Br31 0.00002 0.00101 0.00106
Br32 -0.00008 -0.00101 0.00055
Br33 0.00009 -0.00001 -0.00033
Br34 -0.00006 -0.00004 0.00035
Br35 -0.00030 -0.00016 0.00033
Br36 0.00208 -0.00148 0.00077
Te1 -0.00160 -0.00094 0.00071
Te2 -0.00183 0.00077 -0.00063
Te3 0.00277 -0.00040 -0.00144
Te4 0.00267 0.00027 0.00020
Te5 0.00215 -0.00006 -0.00102
Te6 0.00128 0.00021 -0.00231
Er1 -0.00036 0.00020 0.00027
Er2 -0.00140 0.00224 0.00040
Er3 0.00244 -0.00513 0.00681
Er4 0.00023 0.00139 -0.00097
Er5 0.00133 0.00036 -0.00169
Er6 0.02673 0.01013 0.01598

Cl1 moved by -0.00296 -0.00002 -0.01471
Cl1 0.04296 0.01036 0.03992
Cl2 -0.00048 -0.00079 0.00068
Cl3 -0.00055 -0.00042 0.00043
Cl4 -0.00621 0.00182 0.00405
Cl5 -0.00393 -0.00394 -0.00038
Cl6 0.00101 -0.00835 0.00142
Cl7 -0.00018 0.00478 -0.00326
Cl8 -0.00367 0.00083 -0.00758
K1 0.00055 0.00067 0.00045
K2 0.00043 -0.00071 -0.00041
Br1 0.00061 -0.00007 -0.00072
Br2 -0.00057 0.00238 -0.00095
Br3 -0.00086 0.00183 0.00000
Br4 0.00005 -0.00039 0.00008
Br5 -0.00030 0.00082 -0.00019
Br6 0.00134 -0.00537 -0.00463
Br7 -0.00007 0.00020 0.00129
Br8 0.00015 0.00005 -0.00004
Br9 0.00016 -0.00029 -0.00016
Br10 -0.00036 -0.00006 -0.00033
Br11 -0.00004 0.00067 -0.00006
Br12 -0.00001 -0.00026 -0.00001
Br13 0.00090 -0.00042 -0.00207
Br14 0.00021 -0.00251 -0.00187
Br15 -0.00057 -0.00001 0.00206
Br16 0.00045 0.00015 0.00055
Br17 -0.00076 0.00028 -0.00001
Br18 -0.00035 0.00007 0.00006
Br19 -0.00053 0.00082 -0.00070
Br20 -0.00038 -0.00147 0.00096
Br21 0.00112 0.00036 -0.00078
Br22 0.00110 -0.00073 -0.00140
Br23 -0.00092 -0.00013 0.00091
Br24 0.00033 0.00067 0.00066
Br25 -0.00078 -0.00113 -0.00028
Br26 -0.00060 0.00009 -0.00018
Br27 -0.00318 0.00336 -0.00296
Br28 -0.00124 -0.00090 -0.00163
Br29 0.00046 -0.00001 -0.00021
Br30 0.00013 0.00071 -0.00066
Br31 -0.00041 0.00195 0.00072
Br32 -0.00012 -0.00130 0.00068
Br33 -0.00015 -0.00052 -0.00007
Br34 -0.00013 0.00032 0.00004
Br35 -0.00016 -0.00027 -0.00022
Br36 -0.00299 0.00330 -0.00073
Te1 -0.00009 0.00366 0.00050
Te2 -0.00187 -0.00152 0.00167
Te3 0.00047 -0.00181 0.00076
Te4 0.00225 0.00165 0.00113
Te5 0.00134 -0.00063 -0.00351
Te6 0.00172 0.00058 0.00164
Er1 -0.00021 0.00079 0.00125
Er2 -0.00018 -0.00452 0.00313
Er3 -0.00054 0.00361 -0.00927
Er4 0.00027 0.00147 0.00049
Er5 0.00145 0.00014 -0.00043
Er6 -0.02606 -0.00985 -0.01980

Cl2 moved by 0.01500 0.00000 0.00004
Cl1 -0.00017 -0.00002 0.00099
Cl2 -0.08765 0.00453 -0.03067
Cl3 0.01360 -0.00037 -0.00130
Cl4 -0.00016 0.00084 0.00166
Cl5 0.00071 0.00078 0.00073
Cl6 0.00076 -0.00168 -0.00080
Cl7 -0.00139 -0.00095 0.00151
Cl8 -0.00007 -0.00020 -0.00005
K1 0.00049 0.00035 -0.00029
K2 0.00048 -0.00040 -0.00072
Br1 0.01587 -0.00262 -0.00232
Br2 -0.00267 -0.00337 -0.00045
Br3 -0.00021 0.00253 -0.00252
Br4 -0.00038 -0.00078 0.00036
Br5 -0.00081 0.00112 0.00018
Br6 -0.00042 -0.00163 0.00002
Br7 -0.00232 0.00117 0.00271
Br8 0.00083 0.00068 0.00051
Br9 0.00083 -0.00087 0.00027
Br10 -0.00042 0.00063 0.00372
Br11 -0.00001 0.00072 0.00060
Br12 -0.00016 -0.00024 0.00037
Br13 -0.00001 -0.00185 -0.00068
Br14 0.00036 -0.00026 -0.00152
Br15 -0.00056 0.00002 0.00205
Br16 0.00048 0.00007 0.00054
Br17 -0.00068 0.00039 0.00010
Br18 -0.00040 0.00012 0.00051
Br19 -0.00053 0.00098 -0.00021
Br20 -0.00038 -0.00163 0.00122
Br21 0.00073 0.00069 -0.00047
Br22 0.00079 -0.00099 -0.00106
Br23 -0.00106 -0.00029 0.00093
Br24 0.00019 0.00080 0.00072
Br25 -0.00080 -0.00111 -0.00019
Br26 -0.00065 0.00004 -0.00017
Br27 -0.00075 0.00070 -0.00181
Br28 0.00345 0.00418 0.00010
Br29 0.00013 0.00051 0.00020
Br30 -0.00030 0.00013 -0.00006
Br31 -0.00020 0.00140 0.00088
Br32 0.00007 -0.00077 0.00083
Br33 0.00006 -0.00019 0.00005
Br34 -0.00006 0.00007 0.00010
Br35 0.00325 0.00341 0.00251
Br36 -0.00051 0.00094 0.00017
Te1 -0.00093 0.00059 -0.00009
Te2 -0.00107 -0.00047 -0.00037
Te3 0.00198 -0.00083 -0.00052
Te4 0.00285 0.00093 -0.00111
Te5 0.00152 -0.00007 -0.00364
Te6 0.00193 -0.00018 0.00068
Er1 -0.00001 -0.00125 -0.00107
Er2 -0.00092 -0.00113 0.00150
Er3 0.00095 -0.00080 -0.00173
Er4 0.00443 0.01003 0.00370
Er5 0.05023 -0.01414 0.02574
Er6 -0.00030 -0.00028 -0.00231

Cl2 moved by -0.01500 0.00000 -0.00004
Cl1 -0.00028 -0.00020 0.00079
Cl2 0.08365 -0.00412 0.03042
Cl3 -0.01489 -0.00067 0.00254
Cl4 -0.00018 0.00074 0.00137
Cl5 0.00068 0.00067 0.00033
Cl6 0.00064 -0.00190 -0.00109
Cl7 -0.00117 -0.00092 0.00117
Cl8 -0.00004 -0.00026 -0.00027
K1 0.00050 0.00058 -0.00054
K2 0.00041 -0.00079 0.00022
Br1 -0.01453 0.00229 0.00154
Br2 0.00167 0.00795 -0.00108
Br3 -0.00121 0.00014 0.00267
Br4 0.00006 -0.00042 0.00010
Br5 -0.00033 0.00077 -0.00024
Br6 -0.00063 -0.00227 -0.00006
Br7 0.00176 -0.00054 0.00052
Br8 0.00010 0.00019 -0.00018
Br9 0.00069 -0.00079 0.00005
Br10 -0.00033 -0.00049 -0.00404
Br11 -0.00020 0.00058 -0.00046
Br12 0.00002 -0.00048 0.00031
Br13 0.00134 0.00085 -0.00247
Br14 0.00064 -0.00032 -0.00213
Br15 -0.00050 -0.00008 0.00103
Br16 0.00029 0.00032 0.00029
Br17 -0.00073 0.00037 0.00027
Br18 -0.00037 0.00000 0.00132
Br19 -0.00056 0.00108 0.00036
Br20 -0.00028 -0.00104 -0.00009
Br21 0.00107 0.00035 -0.00110
Br22 0.00103 -0.00087 -0.00108
Br23 -0.00109 -0.00019 0.00073
Br24 0.00057 0.00054 0.00086
Br25 -0.00030 -0.00095 0.00001
Br26 -0.00110 0.00031 -0.00044
Br27 -0.00088 0.00070 -0.00224
Br28 -0.00564 -0.00588 -0.00268
Br29 0.00067 -0.00002 0.00007
Br30 -0.00026 -0.00003 -0.00031
Br31 -0.00020 0.00155 0.00091
Br32 -0.00027 -0.00153 0.00041
Br33 -0.00012 -0.00034 -0.00044
Br34 -0.00012 0.00020 0.00029
Br35 -0.00366 -0.00375 -0.00233
Br36 -0.00043 0.00089 -0.00012
Te1 -0.00077 0.00210 0.00129
Te2 -0.00264 -0.00026 0.00138
Te3 0.00128 -0.00136 -0.00015
Te4 0.00210 0.00099 0.00243
Te5 0.00197 -0.00063 -0.00089
Te6 0.00107 0.00097 -0.00133
Er1 -0.00054 0.00221 0.00256
Er2 -0.00065 -0.00117 0.00201
Er3 0.00097 -0.00065 -0.00081
Er4 -0.00419 -0.00784 -0.00422
Er5 -0.04391 0.01325 -0.02590
Er6 -0.00020 0.00016 -0.00154

Cl2 moved by 0.00298 0.01470 0.00001
Cl1 -0.00031 0.00033 0.00086
Cl2 -0.01212 -0.09338 0.00809
Cl3 0.00503 -0.00273 0.00089
Cl4 0.00001 0.00106 0.00144
Cl5 0.00090 0.00105 0.00057
Cl6 0.00063 -0.00137 -0.00087
Cl7 -0.00107 -0.00066 0.00111
Cl8 -0.00020 0.00047 -0.00041
K1 0.00053 -0.00002 -0.00022
K2 0.00051 0.00040 -0.00042
Br1 0.00671 0.00004 -0.00332
Br2 -0.00620 0.01051 -0.00518
Br3 0.00008 0.00313 -0.00311
Br4 -0.00004 -0.00053 0.00046
Br5 -0.00085 0.00117 0.00035
Br6 -0.00044 -0.00152 0.00011
Br7 -0.00193 0.00358 0.00736
Br8 0.00083 0.00037 0.00058
Br9 0.00035 -0.00003 -0.00036
Br10 0.00002 -0.00144 0.00118
Br11 0.00002 0.00073 0.00105
Br12 -0.00037 -0.00060 -0.00012
Br13 0.00036 0.00652 -0.00545
Br14 0.00030 -0.00021 -0.00127
Br15 -0.00050 -0.00005 0.00181
Br16 0.00070 -0.00018 0.00051
Br17 0.00002 0.00113 0.00024
Br18 -0.00042 0.00027 0.00079
Br19 -0.00061 0.00143 -0.00007
Br20 -0.00044 -0.00219 0.00138
Br21 0.00081 0.00057 -0.00041
Br22 0.00125 -0.00082 -0.00132
Br23 -0.00125 -0.00066 0.00096
Br24 0.00010 0.00139 0.00069
Br25 0.00041 -0.00033 -0.00004
Br26 -0.00043 -0.00020 -0.00019
Br27 -0.00106 0.00087 -0.00224
Br28 0.00462 0.00700 0.00135
Br29 0.00019 0.00045 0.00112
Br30 0.00027 0.00052 -0.00094
Br31 -0.00048 0.00161 0.00070
Br32 0.00003 -0.00085 0.00080
Br33 0.00010 -0.00031 0.00014
Br34 -0.00006 0.00008 0.00005
Br35 0.00264 0.00060 0.00313
Br36 -0.00046 0.00140 -0.00028
Te1 -0.00055 0.00067 -0.00096
Te2 -0.00230 -0.00238 0.00405
Te3 0.00177 -0.00129 0.00061
Te4 0.00287 0.00137 -0.00276
Te5 0.00126 0.00080 -0.00335
Te6 0.00034 -0.00224 0.00021
Er1 -0.00024 0.00031 -0.00237
Er2 -0.00088 -0.00228 0.00245
Er3 0.00098 -0.00164 -0.00113
Er4 0.01535 0.05147 0.00211
Er5 -0.01642 0.01795 -0.00863
Er6 -0.00036 -0.00134 -0.00171

Cl2 moved by -0.00298 -0.01470 -0.00001
Cl1 -0.00015 -0.00055 0.00092
Cl2 0.01358 0.09513 -0.00569
Cl3 -0.00626 0.00187 0.00049
Cl4 -0.00034 0.00052 0.00158
Cl5 0.00050 0.00041 0.00048
Cl6 0.00077 -0.00220 -0.00103
Cl7 -0.00149 -0.00121 0.00156
Cl8 0.00009 -0.00093 0.00009
K1 0.00046 0.00095 -0.00062
K2 0.00039 -0.00159 -0.00008
Br1 -0.00566 -0.00015 0.00246
Br2 0.00540 -0.00618 0.00378
Br3 -0.00149 -0.00048 0.00324
Br4 -0.00026 -0.00067 -0.00001
Br5 -0.00030 0.00072 -0.00041
Br6 -0.00061 -0.00239 -0.00015
Br7 0.00137 -0.00305 -0.00426
Br8 0.00009 0.00050 -0.00026
Br9 0.00116 -0.00162 0.00066
Br10 -0.00075 0.00153 -0.00158
Br11 -0.00022 0.00058 -0.00092
Br12 0.00023 -0.00011 0.00079
Br13 0.00091 -0.00720 0.00217
Br14 0.00070 -0.00037 -0.00239
Br15 -0.00057 -0.00001 0.00126
Br16 0.00008 0.00057 0.00032
Br17 -0.00143 -0.00038 0.00013
Br18 -0.00036 -0.00016 0.00105
Br19 -0.00048 0.00064 0.00023
Br20 -0.00021 -0.00047 -0.00025
Br21 0.00101 0.00046 -0.00117
Br22 0.00058 -0.00105 -0.00082
Br23 -0.00090 0.00018 0.00070
Br24 0.00067 -0.00007 0.00090
Br25 -0.00151 -0.00173 -0.00014
Br26 -0.00133 0.00055 -0.00042
Br27 -0.00057 0.00054 -0.00181
Br28 -0.00691 -0.00890 -0.00397
Br29 0.00061 0.00004 -0.00083
Br30 -0.00082 -0.00042 0.00055
Br31 0.00009 0.00134 0.00108
Br32 -0.00023 -0.00146 0.00043
Br33 -0.00016 -0.00022 -0.00054
Br34 -0.00013 0.00020 0.00034
Br35 -0.00303 -0.00102 -0.00296
Br36 -0.00047 0.00044 0.00033
Te1 -0.00114 0.00205 0.00216
Te2 -0.00142 0.00166 -0.00297
Te3 0.00148 -0.00093 -0.00127
Te4 0.00206 0.00053 0.00411
Te5 0.00223 -0.00150 -0.00116
Te6 0.00266 0.00304 -0.00089
Er1 -0.00032 0.00072 0.00387
Er2 -0.00069 -0.00002 0.00107
Er3 0.00093 0.00019 -0.00140
Er4 -0.01679 -0.05231 -0.00308
Er5 0.01910 -0.01722 0.00644
Er6 -0.00014 0.00122 -0.00213

Cl2 moved by 0.00296 0.00002 0.01471
Cl1 -0.00012 -0.00006 0.00107
Cl2 -0.04790 0.01301 -0.04115
Cl3 0.00580 0.00057 -0.00204
Cl4 -0.00019 0.00081 0.00177
Cl5 0.00068 0.00076 0.00085
Cl6 0.00080 -0.00170 -0.00072
Cl7 -0.00149 -0.00101 0.00168
Cl8 -0.00006 -0.00034 0.00007
K1 0.00051 0.00038 -0.00027
K2 0.00040 -0.00039 -0.00111
Br1 0.00424 -0.00464 0.00123
Br2 -0.00060 -0.00354 -0.00223
Br3 -0.00239 -0.00170 0.00388
Br4 -0.00038 -0.00073 0.00039
Br5 -0.00087 0.00129 0.00022
Br6 -0.00036 -0.00145 0.00005
Br7 -0.00190 0.00617 0.00619
Br8 0.00103 0.00101 0.00046
Br9 0.00106 -0.00120 0.00036
Br10 0.00265 0.00083 0.00761
Br11 -0.00022 0.00076 0.00048
Br12 -0.00009 -0.00033 0.00051
Br13 0.00078 -0.00265 -0.00147
Br14 0.00027 -0.00025 -0.00138
Br15 -0.00055 0.00007 0.00236
Br16 0.00046 0.00009 0.00063
Br17 -0.00078 0.00029 0.00005
Br18 -0.00035 0.00005 0.00032
Br19 -0.00049 0.00089 -0.00032
Br20 -0.00034 -0.00158 0.00152
Br21 0.00069 0.00075 -0.00048
Br22 0.00068 -0.00109 -0.00106
Br23 -0.00101 -0.00022 0.00098
Br24 0.00022 0.00073 0.00071
Br25 -0.00091 -0.00118 -0.00023
Br26 -0.00061 0.00005 -0.00009
Br27 -0.00063 0.00067 -0.00163
Br28 0.00087 0.00161 -0.00046
Br29 0.00002 0.00065 0.00027
Br30 -0.00036 -0.00020 0.00017
Br31 -0.00016 0.00134 0.00084
Br32 0.00009 -0.00069 0.00078
Br33 -0.00005 -0.00004 -0.00006
Br34 0.00001 -0.00010 0.00009
Br35 0.00197 0.00211 0.00079
Br36 -0.00054 0.00085 0.00032
Te1 -0.00086 0.00014 -0.00040
Te2 -0.00242 0.00183 0.00039
Te3 0.00172 -0.00046 -0.00091
Te4 0.00410 0.00011 -0.00042
Te5 0.00148 -0.00017 -0.00449
Te6 0.00200 0.00022 0.00097
Er1 -0.00082 -0.00263 -0.00027
Er2 -0.00085 -0.00085 0.00123
Er3 0.00094 -0.00066 -0.00207
Er4 0.00099 0.00247 0.00651
Er5 0.03418 -0.01052 0.02013
Er6 -0.00031 -0.00015 -0.00263

Cl2 moved by -0.00296 -0.00002 -0.01471
Cl1 -0.00034 -0.00016 0.00071
Cl2 0.04546 -0.01433 0.04261
Cl3 -0.00702 -0.00152 0.00341
Cl4 -0.00015 0.00077 0.00125
Cl5 0.00072 0.00069 0.00021
Cl6 0.00060 -0.00188 -0.00117
Cl7 -0.00107 -0.00086 0.00099
Cl8 -0.00006 -0.00011 -0.00039
K1 0.00048 0.00055 -0.00056
K2 0.00050 -0.00080 0.00062
Br1 -0.00302 0.00445 -0.00208
Br2 -0.00035 0.00809 0.00067
Br3 0.00105 0.00446 -0.00383
Br4 0.00007 -0.00047 0.00007
Br5 -0.00027 0.00060 -0.00028
Br6 -0.00068 -0.00245 -0.00009
Br7 0.00137 -0.00573 -0.00308
Br8 -0.00010 -0.00014 -0.00014
Br9 0.00045 -0.00045 -0.00005
Br10 -0.00325 -0.00072 -0.00768
Br11 0.00003 0.00054 -0.00034
Br12 -0.00005 -0.00038 0.00016
Br13 0.00054 0.00168 -0.00168
Br14 0.00073 -0.00033 -0.00228
Br15 -0.00051 -0.00012 0.00071
Br16 0.00032 0.00030 0.00020
Br17 -0.00063 0.00046 0.00033
Br18 -0.00043 0.00006 0.00152
Br19 -0.00060 0.00118 0.00047
Br20 -0.00031 -0.00110 -0.00038
Br21 0.00112 0.00029 -0.00109
Br22 0.00115 -0.00077 -0.00108
Br23 -0.00114 -0.00026 0.00068
Br24 0.00054 0.00060 0.00088
Br25 -0.00018 -0.00087 0.00005
Br26 -0.00113 0.00030 -0.00053
Br27 -0.00100 0.00073 -0.00242
Br28 -0.00301 -0.00328 -0.00211
Br29 0.00079 -0.00016 0.00000
Br30 -0.00019 0.00030 -0.00055
Br31 -0.00023 0.00161 0.00095
Br32 -0.00030 -0.00162 0.00045
Br33 -0.00001 -0.00050 -0.00033
Br34 -0.00020 0.00038 0.00030
Br35 -0.00241 -0.00252 -0.00067
Br36 -0.00039 0.00098 -0.00028
Te1 -0.00083 0.00256 0.00161
Te2 -0.00127 -0.00260 0.00065
Te3 0.00153 -0.00174 0.00026
Te4 0.00080 0.00183 0.00172
Te5 0.00201 -0.00053 -0.00004
Te6 0.00100 0.00056 -0.00164
Er1 0.00025 0.00359 0.00180
Er2 -0.00072 -0.00147 0.00229
Er3 0.00098 -0.00079 -0.00046
Er4 -0.00048 0.00053 -0.00696
Er5 -0.02993 0.01055 -0.02210
Er6 -0.00020 0.00002 -0.00122

Cl3 moved by 0.01500 0.00000 0.00004
Cl1 -0.00022 -0.00030 0.00087
Cl2 0.01392 0.00206 0.00460
Cl3 -0.07192 0.03145 0.00458
Cl4 -0.00024 0.00067 0.00149
Cl5 0.00062 0.00059 0.00045
Cl6 0.00071 -0.00199 -0.00104
Cl7 -0.00130 -0.00103 0.00136
Cl8 0.00002 -0.00050 -0.00008
K1 0.00049 0.00068 -0.00053
K2 0.00037 -0.00100 0.00009
Br1 -0.00170 0.00030 0.00401
Br2 0.01073 0.00491 0.00229
Br3 0.00146 -0.00187 0.00108
Br4 -0.00004 -0.00064 0.00020
Br5 -0.00009 0.00067 -0.00033
Br6 -0.00060 -0.00223 -0.00005
Br7 0.00551 -0.00079 -0.00090
Br8 0.00018 0.00031 -0.00008
Br9 0.00119 -0.00142 0.00032
Br10 0.00211 -0.00162 -0.00630
Br11 -0.00017 0.00062 -0.00043
Br12 0.00012 -0.00029 0.00054
Br13 0.00066 -0.00042 -0.00165
Br14 0.00059 -0.00032 -0.00205
Br15 -0.00051 -0.00012 0.00113
Br16 0.00026 0.00036 0.00032
Br17 -0.00093 0.00014 0.00020
Br18 -0.00037 -0.00005 0.00110
Br19 -0.00051 0.00089 0.00023
Br20 -0.00057 -0.00082 0.00005
Br21 0.00112 0.00025 -0.00114
Br22 0.00078 -0.00093 -0.00102
Br23 -0.00102 -0.00008 0.00074
Br24 0.00055 0.00039 0.00084
Br25 -0.00068 -0.00116 -0.00006
Br26 -0.00115 0.00038 -0.00039
Br27 -0.00074 0.00065 -0.00201
Br28 -0.00267 -0.00428 -0.00161
Br29 0.00067 0.00001 0.00003
Br30 -0.00038 -0.00008 -0.00009
Br31 -0.00007 0.00139 0.00098
Br32 -0.00023 -0.00150 0.00047
Br33 -0.00008 -0.00032 -0.00032
Br34 -0.00011 0.00015 0.00030
Br35 -0.00042 -0.00181 -0.00127
Br36 -0.00045 0.00074 0.00009
Te1 -0.00096 0.00201 0.00110
Te2 -0.00238 0.00097 0.00103
Te3 0.00142 -0.00108 -0.00071
Te4 0.00204 0.00124 0.00262
Te5 0.00193 -0.00080 -0.00111
Te6 0.00162 0.00147 -0.00087
Er1 0.00001 0.00220 0.00200
Er2 -0.00082 -0.00087 0.00153
Er3 0.00097 -0.00036 -0.00115
Er4 0.02704 -0.02215 0.01172
Er5 0.01445 -0.00513 -0.02123
Er6 -0.00020 0.00049 -0.00189

Cl3 moved by -0.01500 0.00000 -0.00004
Cl1 -0.00024 0.00008 0.00091
Cl2 -0.01454 -0.00369 -0.00273
Cl3 0.06910 -0.03094 -0.00547
Cl4 -0.00010 0.00091 0.00154
Cl5 0.00078 0.00087 0.00061
Cl6 0.00069 -0.00159 -0.00086
Cl7 -0.00126 -0.00085 0.00132
Cl8 -0.00013 0.00004 -0.00024
K1 0.00050 0.00025 -0.00031
K2 0.00053 -0.00019 -0.00058
Br1 0.00288 -0.00045 -0.00494
Br2 -0.01159 -0.00037 -0.00374
Br3 -0.00291 0.00460 -0.00095
Br4 -0.00027 -0.00056 0.00026
Br5 -0.00105 0.00122 0.00027
Br6 -0.00045 -0.00167 0.00001
Br7 -0.00604 0.00130 0.00401
Br8 0.00074 0.00056 0.00039
Br9 0.00033 -0.00024 -0.00001
Br10 -0.00284 0.00175 0.00599
Br11 -0.00002 0.00068 0.00056
Br12 -0.00026 -0.00042 0.00013
Br13 0.00066 -0.00054 -0.00152
Br14 0.00041 -0.00026 -0.00160
Br15 -0.00055 0.00006 0.00195
Br16 0.00052 0.00003 0.00051
Br17 -0.00048 0.00061 0.00017
Br18 -0.00041 0.00016 0.00074
Br19 -0.00057 0.00117 -0.00008
Br20 -0.00008 -0.00184 0.00112
Br21 0.00069 0.00079 -0.00043
Br22 0.00105 -0.00093 -0.00112
Br23 -0.00113 -0.00039 0.00092
Br24 0.00021 0.00094 0.00074
Br25 -0.00043 -0.00090 -0.00012
Br26 -0.00061 -0.00002 -0.00022
Br27 -0.00089 0.00075 -0.00204
Br28 0.00044 0.00257 -0.00099
Br29 0.00013 0.00048 0.00024
Br30 -0.00018 0.00018 -0.00028
Br31 -0.00032 0.00156 0.00081
Br32 0.00002 -0.00080 0.00076
Br33 0.00002 -0.00021 -0.00007
Br34 -0.00008 0.00013 0.00008
Br35 -0.00002 0.00137 0.00134
Br36 -0.00049 0.00109 -0.00004
Te1 -0.00074 0.00070 0.00011
Te2 -0.00132 -0.00171 0.00000
Te3 0.00184 -0.00113 0.00005
Te4 0.00286 0.00067 -0.00129
Te5 0.00156 0.00010 -0.00344
Te6 0.00139 -0.00068 0.00021
Er1 -0.00060 -0.00123 -0.00047
Er2 -0.00075 -0.00143 0.00199
Er3 0.00095 -0.00109 -0.00138
Er4 -0.02456 0.02338 -0.01110
Er5 -0.01210 0.00574 0.02023
Er6 -0.00030 -0.00061 -0.00196

Cl3 moved by 0.00298 0.01470 0.00001
Cl1 -0.00028 0.00012 0.00086
Cl2 0.00263 -0.00263 0.00262
Cl3 0.01567 -0.03205 0.01474
Cl4 -0.00007 0.00094 0.00145
Cl5 0.00081 0.00089 0.00053
Cl6 0.00066 -0.00157 -0.00091
Cl7 -0.00115 -0.00079 0.00119
Cl8 -0.00015 0.00018 -0.00032
K1 0.00051 0.00020 -0.00027
K2 0.00043 -0.00011 -0.00015
Br1 0.00068 -0.00221 -0.00285
Br2 -0.00229 0.00245 -0.00386
Br3 -0.00313 0.00438 -0.00120
Br4 -0.00002 -0.00056 0.00032
Br5 -0.00067 0.00100 0.00017
Br6 -0.00047 -0.00174 0.00002
Br7 -0.00050 0.00025 0.00276
Br8 0.00071 0.00035 0.00042
Br9 0.00033 -0.00014 -0.00005
Br10 -0.00051 0.00026 0.00034
Br11 0.00006 0.00066 0.00067
Br12 -0.00026 -0.00050 0.00014
Br13 0.00066 -0.00071 -0.00180
Br14 0.00043 -0.00025 -0.00161
Br15 -0.00050 -0.00004 0.00153
Br16 0.00055 0.00001 0.00045
Br17 -0.00034 0.00076 0.00021
Br18 -0.00047 0.00035 0.00088
Br19 -0.00057 0.00121 -0.00009
Br20 -0.00041 -0.00206 0.00155
Br21 0.00071 0.00067 -0.00037
Br22 0.00121 -0.00085 -0.00115
Br23 -0.00119 -0.00048 0.00090
Br24 0.00015 0.00111 0.00073
Br25 -0.00029 -0.00073 -0.00013
Br26 -0.00063 -0.00004 -0.00029
Br27 -0.00096 0.00078 -0.00217
Br28 -0.00282 0.00701 -0.00200
Br29 0.00012 0.00034 0.00044
Br30 -0.00010 0.00022 -0.00040
Br31 -0.00039 0.00170 0.00089
Br32 0.00001 -0.00089 0.00083
Br33 0.00000 -0.00043 0.00001
Br34 -0.00007 0.00007 0.00012
Br35 -0.00162 0.00234 0.00482
Br36 -0.00047 0.00119 -0.00016
Te1 -0.00081 0.00097 0.00002
Te2 -0.00173 -0.00243 0.00062
Te3 0.00165 -0.00114 0.00021
Te4 0.00192 0.00166 -0.00219
Te5 0.00149 0.00023 -0.00250
Te6 0.00114 -0.00147 0.00028
Er1 0.00037 0.00044 -0.00163
Er2 -0.00072 -0.00183 0.00222
Er3 0.00097 -0.00121 -0.00114
Er4 -0.01314 0.01860 -0.00742
Er5 0.00317 0.00622 -0.00651
Er6 -0.00030 -0.00074 -0.00176

Cl3 moved by -0.00298 -0.01470 -0.00001
Cl1 -0.00018 -0.00034 0.00092
Cl2 -0.00332 0.00089 -0.00087
Cl3 -0.01737 0.03117 -0.01308
Cl4 -0.00026 0.00065 0.00157
Cl5 0.00059 0.00056 0.00053
Cl6 0.00074 -0.00200 -0.00098
Cl7 -0.00141 -0.00108 0.00149
Cl8 0.00004 -0.00063 -0.00001
K1 0.00048 0.00073 -0.00057
K2 0.00046 -0.00108 -0.00034
Br1 0.00052 0.00206 0.00192
Br2 0.00131 0.00207 0.00237
Br3 0.00166 -0.00166 0.00133
Br4 -0.00029 -0.00064 0.00014
Br5 -0.00048 0.00089 -0.00022
Br6 -0.00058 -0.00217 -0.00006
Br7 -0.00009 0.00032 0.00043
Br8 0.00022 0.00051 -0.00010
Br9 0.00118 -0.00150 0.00035
Br10 -0.00017 -0.00017 -0.00073
Br11 -0.00026 0.00064 -0.00053
Br12 0.00012 -0.00021 0.00053
Br13 0.00066 -0.00026 -0.00136
Br14 0.00057 -0.00033 -0.00205
Br15 -0.00056 -0.00002 0.00154
Br16 0.00023 0.00039 0.00038
Br17 -0.00107 -0.00001 0.00016
Br18 -0.00031 -0.00024 0.00096
Br19 -0.00052 0.00086 0.00025
Br20 -0.00025 -0.00061 -0.00040
Br21 0.00110 0.00037 -0.00120
Br22 0.00063 -0.00101 -0.00099
Br23 -0.00096 0.00000 0.00076
Br24 0.00062 0.00022 0.00085
Br25 -0.00081 -0.00133 -0.00005
Br26 -0.00112 0.00039 -0.00033
Br27 -0.00067 0.00062 -0.00188
Br28 0.00071 -0.00898 -0.00052
Br29 0.00069 0.00014 -0.00016
Br30 -0.00045 -0.00012 0.00003
Br31 0.00000 0.00126 0.00090
Br32 -0.00022 -0.00142 0.00040
Br33 -0.00006 -0.00011 -0.00041
Br34 -0.00011 0.00021 0.00027
Br35 0.00112 -0.00272 -0.00460
Br36 -0.00046 0.00065 0.00020
Te1 -0.00089 0.00174 0.00118
Te2 -0.00197 0.00164 0.00041
Te3 0.00160 -0.00108 -0.00087
Te4 0.00300 0.00023 0.00349
Te5 0.00200 -0.00093 -0.00201
Te6 0.00186 0.00227 -0.00096
Er1 -0.00093 0.00057 0.00313
Er2 -0.00085 -0.00048 0.00131
Er3 0.00095 -0.00024 -0.00139
Er4 0.01398 -0.01564 0.00700
Er5 -0.00018 -0.00566 0.00398
Er6 -0.00020 0.00062 -0.00208

Cl3 moved by 0.00296 0.00002 0.01471
Cl1 -0.00009 -0.00008 0.00111
Cl2 0.00054 0.00029 -0.00078
Cl3 -0.00874 0.01871 -0.09693
Cl4 -0.00021 0.00081 0.00183
Cl5 0.00064 0.00072 0.00087
Cl6 0.00083 -0.00168 -0.00070
Cl7 -0.00159 -0.00107 0.00183
Cl8 -0.00001 -0.00046 0.00014
K1 0.00051 0.00045 -0.00031
K2 0.00056 -0.00057 -0.00084
Br1 0.00433 -0.00406 0.01015
Br2 -0.00009 0.00069 0.00012
Br3 0.00160 -0.00266 0.00045
Br4 -0.00053 -0.00084 0.00044
Br5 -0.00091 0.00131 0.00009
Br6 -0.00037 -0.00150 0.00006
Br7 0.00008 0.00157 0.00025
Br8 0.00092 0.00097 0.00045
Br9 0.00145 -0.00171 0.00041
Br10 -0.00173 0.00222 0.00563
Br11 -0.00009 0.00079 -0.00003
Br12 0.00002 -0.00032 0.00067
Br13 0.00087 -0.00044 -0.00219
Br14 0.00024 -0.00023 -0.00126
Br15 -0.00094 -0.00013 0.00376
Br16 0.00059 -0.00004 0.00059
Br17 -0.00081 0.00025 0.00004
Br18 -0.00030 0.00000 0.00027
Br19 -0.00048 0.00083 -0.00029
Br20 0.00016 -0.00038 0.00895
Br21 0.00072 0.00082 -0.00029
Br22 0.00052 -0.00110 -0.00112
Br23 -0.00110 -0.00032 0.00107
Br24 0.00023 0.00066 0.00071
Br25 -0.00095 -0.00120 -0.00025
Br26 -0.00094 0.00026 -0.00008
Br27 -0.00054 0.00081 -0.00142
Br28 -0.00204 -0.00126 -0.00358
Br29 -0.00009 0.00064 0.00033
Br30 -0.00024 -0.00004 -0.00007
Br31 -0.00016 0.00106 0.00078
Br32 0.00016 -0.00070 0.00087
Br33 0.00007 0.00031 -0.00023
Br34 0.00003 -0.00014 0.00021
Br35 -0.00049 0.00329 0.00208
Br36 -0.00052 0.00079 0.00039
Te1 -0.00097 0.00025 -0.00065
Te2 -0.00231 0.00262 0.00219
Te3 0.00174 -0.00029 -0.00156
Te4 0.00273 -0.00250 0.00025
Te5 0.00206 0.00013 -0.00745
Te6 0.00205 0.00049 0.00098
Er1 -0.00052 -0.00221 -0.00087
Er2 -0.00111 -0.00070 0.00103
Er3 0.00097 -0.00065 -0.00223
Er4 0.02756 -0.01712 0.02467
Er5 -0.02301 0.00273 0.05219
Er6 -0.00029 -0.00005 -0.00274

Cl3 moved by -0.00296 -0.00002 -0.01471
Cl1 -0.00036 -0.00014 0.00068
Cl2 -0.00131 -0.00200 0.00247
Cl3 0.00853 -0.01929 0.09601
Cl4 -0.00013 0.00077 0.00119
Cl5 0.00075 0.00073 0.00019
Cl6 0.00057 -0.00189 -0.00120
Cl7 -0.00096 -0.00080 0.00084
Cl8 -0.00010 0.00000 -0.00046
K1 0.00048 0.00048 -0.00053
K2 0.00033 -0.00061 0.00035
Br1 -0.00303 0.00377 -0.01072
Br2 -0.00089 0.00387 -0.00167
Br3 -0.00306 0.00542 -0.00028
Br4 0.00022 -0.00036 0.00002
Br5 -0.00023 0.00058 -0.00015
Br6 -0.00068 -0.00240 -0.00010
Br7 -0.00068 -0.00101 0.00297
Br8 0.00000 -0.00009 -0.00014
Br9 0.00005 0.00007 -0.00011
Br10 0.00103 -0.00209 -0.00593
Br11 -0.00011 0.00051 0.00017
Br12 -0.00016 -0.00039 0.00000
Br13 0.00044 -0.00053 -0.00096
Br14 0.00077 -0.00035 -0.00241
Br15 -0.00011 0.00008 -0.00073
Br16 0.00018 0.00044 0.00024
Br17 -0.00060 0.00051 0.00033
Br18 -0.00048 0.00012 0.00157
Br19 -0.00061 0.00123 0.00044
Br20 -0.00082 -0.00234 -0.00811
Br21 0.00109 0.00022 -0.00129
Br22 0.00131 -0.00076 -0.00102
Br23 -0.00105 -0.00015 0.00059
Br24 0.00053 0.00067 0.00087
Br25 -0.00014 -0.00086 0.00007
Br26 -0.00080 0.00009 -0.00053
Br27 -0.00109 0.00059 -0.00264
Br28 -0.00014 -0.00039 0.00101
Br29 0.00090 -0.00015 -0.00006
Br30 -0.00031 0.00014 -0.00030
Br31 -0.00024 0.00189 0.00101
Br32 -0.00037 -0.00161 0.00035
Br33 -0.00014 -0.00085 -0.00017
Br34 -0.00022 0.00041 0.00018
Br35 0.00002 -0.00370 -0.00198
Br36 -0.00041 0.00105 -0.00034
Te1 -0.00072 0.00246 0.00187
Te2 -0.00139 -0.00340 -0.00120
Te3 0.00152 -0.00190 0.00092
Te4 0.00218 0.00446 0.00102
Te5 0.00142 -0.00085 0.00301
Te6 0.00095 0.00029 -0.00163
Er1 -0.00006 0.00319 0.00241
Er2 -0.00045 -0.00161 0.00249
Er3 0.00095 -0.00079 -0.00030
Er4 -0.02607 0.01928 -0.02513
Er5 0.02393 -0.00190 -0.05208
Er6 -0.00021 -0.00008 -0.00110

Cl4 moved by 0.01500 0.00000 0.00004
Cl1 0.01290 -0.00269 0.00445
Cl2 -0.00036 -0.00068 0.00084
Cl3 -0.00064 -0.00034 0.00065
Cl4 -0.06797 -0.02911 0.00519
Cl5 -0.00252 0.00052 0.00575
Cl6 0.01296 -0.00459 0.00276
Cl7 0.00514 0.00045 -0.00176
Cl8 0.00222 0.00225 -0.00690
K1 0.00038 0.00089 0.00004
K2 0.00044 -0.00081 -0.00037
Br1 0.00053 0.00002 -0.00049
Br2 -0.00046 0.00246 -0.00083
Br3 -0.00079 0.00162 0.00005
Br4 0.00012 -0.00048 0.00003
Br5 -0.00051 0.00100 -0.00005
Br6 0.00180 0.00136 0.00089
Br7 -0.00032 0.00036 0.00162
Br8 0.00095 0.00106 0.00035
Br9 0.00043 -0.00069 -0.00009
Br10 -0.00027 0.00029 -0.00008
Br11 0.00010 0.00061 0.00027
Br12 -0.00012 -0.00035 -0.00005
Br13 0.00075 -0.00044 -0.00182
Br14 0.00050 -0.00035 -0.00191
Br15 -0.00052 0.00008 0.00170
Br16 0.00017 0.00042 0.00042
Br17 -0.00082 0.00022 0.00009
Br18 -0.00040 0.00009 0.00051
Br19 -0.00089 0.00053 -0.00021
Br20 -0.00031 -0.00121 0.00074
Br21 0.00077 0.00050 -0.00074
Br22 0.00112 -0.00068 -0.00142
Br23 -0.00091 0.00006 0.00088
Br24 0.00043 0.00052 0.00072
Br25 -0.00079 -0.00120 -0.00016
Br26 -0.00102 0.00033 -0.00028
Br27 -0.00276 0.00427 -0.00226
Br28 -0.00103 -0.00083 -0.00125
Br29 0.00031 0.00036 0.00024
Br30 0.00000 0.00029 -0.00028
Br31 -0.00034 0.00185 0.00073
Br32 0.00004 -0.00109 0.00070
Br33 -0.00007 -0.00034 -0.00007
Br34 -0.00013 0.00011 0.00004
Br35 -0.00021 -0.00004 0.00012
Br36 -0.00073 0.00260 -0.00138
Te1 -0.00140 -0.00002 0.00114
Te2 -0.00191 -0.00102 0.00103
Te3 0.00149 -0.00107 0.00151
Te4 0.00232 0.00098 0.00021
Te5 0.00188 -0.00146 -0.00278
Te6 0.00166 0.00081 0.00065
Er1 -0.00034 0.00028 0.00051
Er2 -0.00049 -0.00315 0.00308
Er3 0.02525 0.02105 0.00914
Er4 0.00028 0.00111 -0.00017
Er5 0.00143 -0.00025 -0.00105
Er6 0.01272 0.00355 -0.02063

Cl4 moved by -0.01500 0.00000 -0.00004
Cl1 -0.01324 0.00240 -0.00253
Cl2 -0.00038 -0.00103 0.00088
Cl3 -0.00050 -0.00057 0.00070
Cl4 0.06596 0.02929 -0.00431
Cl5 0.00387 0.00091 -0.00476
Cl6 -0.01146 0.00101 -0.00458
Cl7 -0.00763 -0.00226 0.00436
Cl8 -0.00236 -0.00272 0.00660
K1 0.00061 0.00004 -0.00088
K2 0.00046 -0.00038 -0.00013
Br1 0.00068 -0.00019 -0.00039
Br2 -0.00048 0.00209 -0.00068
Br3 -0.00063 0.00106 0.00011
Br4 -0.00042 -0.00072 0.00042
Br5 -0.00063 0.00089 0.00000
Br6 -0.00289 -0.00532 -0.00096
Br7 -0.00024 0.00021 0.00156
Br8 -0.00003 -0.00019 -0.00003
Br9 0.00108 -0.00096 0.00040
Br10 -0.00043 -0.00016 -0.00024
Br11 -0.00030 0.00069 -0.00013
Br12 -0.00002 -0.00036 0.00072
Br13 0.00057 -0.00052 -0.00135
Br14 0.00050 -0.00022 -0.00175
Br15 -0.00055 -0.00014 0.00138
Br16 0.00060 -0.00003 0.00041
Br17 -0.00059 0.00053 0.00028
Br18 -0.00038 0.00003 0.00134
Br19 -0.00019 0.00153 0.00040
Br20 -0.00035 -0.00145 0.00040
Br21 0.00104 0.00054 -0.00084
Br22 0.00071 -0.00118 -0.00073
Br23 -0.00124 -0.00053 0.00078
Br24 0.00033 0.00081 0.00087
Br25 -0.00031 -0.00086 -0.00002
Br26 -0.00074 0.00002 -0.00033
Br27 0.00107 -0.00290 -0.00181
Br28 -0.00115 -0.00091 -0.00132
Br29 0.00050 0.00013 0.00004
Br30 -0.00055 -0.00019 -0.00009
Br31 -0.00005 0.00110 0.00106
Br32 -0.00024 -0.00122 0.00053
Br33 0.00001 -0.00020 -0.00032
Br34 -0.00006 0.00016 0.00034
Br35 -0.00025 -0.00038 -0.00001
Br36 -0.00018 -0.00074 0.00138
Te1 -0.00029 0.00271 0.00006
Te2 -0.00179 0.00026 0.00001
Te3 0.00174 -0.00111 -0.00217
Te4 0.00261 0.00094 0.00110
Te5 0.00162 0.00076 -0.00175
Te6 0.00134 -0.00002 -0.00134
Er1 -0.00023 0.00070 0.00100
Er2 -0.00110 0.00085 0.00045
Er3 -0.02136 -0.02094 -0.01062
Er4 0.00022 0.00175 -0.00031
Er5 0.00134 0.00074 -0.00107
Er6 -0.01362 -0.00372 0.01786

Cl4 moved by 0.00298 0.01470 0.00001
Cl1 0.00211 -0.00293 0.00063
Cl2 -0.00033 -0.00056 0.00087
Cl3 -0.00070 -0.00027 0.00071
Cl4 -0.04285 -0.04429 -0.01230
Cl5 -0.00038 -0.00160 0.00571
Cl6 0.00769 -0.00313 0.00349
Cl7 0.00166 -0.00077 -0.00098
Cl8 0.00082 0.00074 -0.00273
K1 0.00049 0.00114 -0.00036
K2 0.00043 -0.00095 -0.00046
Br1 0.00048 0.00008 -0.00045
Br2 -0.00044 0.00257 -0.00083
Br3 -0.00080 0.00168 0.00004
Br4 0.00008 -0.00051 -0.00007
Br5 -0.00067 0.00103 -0.00007
Br6 0.00273 0.00226 0.00144
Br7 -0.00043 0.00045 0.00174
Br8 0.00110 0.00138 0.00045
Br9 0.00036 -0.00084 -0.00022
Br10 -0.00021 0.00054 0.00000
Br11 0.00020 0.00051 0.00035
Br12 -0.00028 -0.00033 -0.00049
Br13 0.00078 -0.00042 -0.00194
Br14 0.00050 -0.00054 -0.00164
Br15 -0.00044 0.00035 0.00169
Br16 -0.00006 0.00067 0.00038
Br17 -0.00092 0.00012 0.00012
Br18 -0.00043 0.00005 0.00077
Br19 -0.00058 0.00004 -0.00094
Br20 -0.00031 -0.00113 0.00086
Br21 0.00054 0.00059 -0.00069
Br22 0.00118 -0.00069 -0.00163
Br23 -0.00076 0.00035 0.00092
Br24 0.00051 0.00037 0.00069
Br25 -0.00092 -0.00132 -0.00015
Br26 -0.00115 0.00057 -0.00024
Br27 0.00047 0.01158 -0.00126
Br28 -0.00094 -0.00078 -0.00113
Br29 0.00018 0.00045 0.00040
Br30 0.00014 0.00026 -0.00055
Br31 -0.00040 0.00193 0.00056
Br32 0.00015 -0.00087 0.00066
Br33 -0.00008 -0.00039 -0.00005
Br34 -0.00016 -0.00002 -0.00012
Br35 -0.00021 0.00014 0.00026
Br36 0.00097 0.00466 -0.00609
Te1 -0.00112 -0.00126 0.00063
Te2 -0.00187 -0.00105 0.00139
Te3 0.00218 0.00024 0.00332
Te4 0.00239 0.00095 -0.00013
Te5 0.00211 -0.00281 -0.00322
Te6 0.00184 0.00115 0.00022
Er1 -0.00041 -0.00030 0.00018
Er2 -0.00144 -0.00185 0.00483
Er3 0.02336 0.02465 0.00987
Er4 0.00029 0.00086 -0.00034
Er5 0.00145 -0.00061 -0.00120
Er6 0.00213 0.00785 -0.00293

Cl4 moved by -0.00298 -0.01470 -0.00001
Cl1 -0.00260 0.00271 0.00116
Cl2 -0.00042 -0.00116 0.00085
Cl3 -0.00044 -0.00065 0.00064
Cl4 0.04091 0.04507 0.01485
Cl5 0.00176 0.00300 -0.00469
Cl6 -0.00620 -0.00043 -0.00534
Cl7 -0.00419 -0.00110 0.00365
Cl8 -0.00092 -0.00116 0.00232
K1 0.00050 -0.00021 -0.00048
K2 0.00047 -0.00024 -0.00004
Br1 0.00074 -0.00026 -0.00043
Br2 -0.00050 0.00197 -0.00069
Br3 -0.00062 0.00100 0.00012
Br4 -0.00039 -0.00069 0.00053
Br5 -0.00047 0.00086 0.00001
Br6 -0.00387 -0.00625 -0.00154
Br7 -0.00013 0.00012 0.00144
Br8 -0.00018 -0.00052 -0.00013
Br9 0.00115 -0.00081 0.00053
Br10 -0.00050 -0.00042 -0.00033
Br11 -0.00040 0.00078 -0.00021
Br12 0.00014 -0.00038 0.00116
Br13 0.00054 -0.00054 -0.00123
Br14 0.00050 -0.00003 -0.00202
Br15 -0.00062 -0.00040 0.00139
Br16 0.00084 -0.00027 0.00045
Br17 -0.00049 0.00064 0.00025
Br18 -0.00035 0.00007 0.00106
Br19 -0.00050 0.00202 0.00112
Br20 -0.00035 -0.00154 0.00029
Br21 0.00127 0.00045 -0.00089
Br22 0.00065 -0.00118 -0.00051
Br23 -0.00139 -0.00083 0.00074
Br24 0.00025 0.00097 0.00090
Br25 -0.00018 -0.00074 -0.00003
Br26 -0.00060 -0.00022 -0.00038
Br27 -0.00204 -0.00985 -0.00273
Br28 -0.00124 -0.00096 -0.00145
Br29 0.00062 0.00003 -0.00013
Br30 -0.00069 -0.00016 0.00017
Br31 0.00001 0.00102 0.00123
Br32 -0.00036 -0.00144 0.00057
Br33 0.00002 -0.00015 -0.00034
Br34 -0.00003 0.00029 0.00051
Br35 -0.00025 -0.00057 -0.00015
Br36 -0.00193 -0.00290 0.00627
Te1 -0.00057 0.00399 0.00056
Te2 -0.00183 0.00028 -0.00035
Te3 0.00107 -0.00238 -0.00400
Te4 0.00253 0.00098 0.00145
Te5 0.00137 0.00209 -0.00133
Te6 0.00116 -0.00036 -0.00088
Er1 -0.00016 0.00128 0.00134
Er2 -0.00012 -0.00049 -0.00133
Er3 -0.01995 -0.02551 -0.01176
Er4 0.00021 0.00201 -0.00014
Er5 0.00132 0.00111 -0.00092
Er6 -0.00254 -0.00795 -0.00109

Cl4 moved by 0.00296 0.00002 0.01471
Cl1 0.00049 -0.00125 -0.00060
Cl2 -0.00023 -0.00092 0.00109
Cl3 -0.00061 -0.00049 0.00099
Cl4 -0.00801 -0.01975 -0.09811
Cl5 0.00513 0.00581 0.01309
Cl6 0.00123 -0.00004 -0.00032
Cl7 -0.00123 -0.00225 -0.00077
Cl8 -0.00124 -0.00325 0.00645
K1 0.00065 0.00045 -0.00099
K2 0.00047 -0.00055 -0.00013
Br1 0.00057 -0.00007 -0.00012
Br2 -0.00034 0.00214 -0.00051
Br3 -0.00056 0.00091 0.00016
Br4 -0.00050 -0.00094 0.00028
Br5 -0.00103 0.00121 0.00022
Br6 0.00172 0.00188 0.00028
Br7 -0.00064 0.00044 0.00209
Br8 0.00115 0.00131 0.00042
Br9 0.00129 -0.00132 0.00051
Br10 -0.00029 0.00029 0.00006
Br11 0.00000 0.00063 0.00043
Br12 -0.00006 -0.00056 0.00027
Br13 0.00038 -0.00057 -0.00096
Br14 0.00073 -0.00029 -0.00249
Br15 -0.00042 0.00003 0.00094
Br16 0.00028 0.00032 0.00026
Br17 -0.00049 0.00063 0.00035
Br18 -0.00076 0.00027 0.00335
Br19 0.00010 0.00005 0.00915
Br20 -0.00026 -0.00115 0.00021
Br21 0.00051 0.00069 -0.00087
Br22 0.00074 -0.00120 -0.00054
Br23 -0.00122 -0.00026 0.00075
Br24 0.00034 0.00078 0.00102
Br25 -0.00065 -0.00111 0.00011
Br26 -0.00126 0.00032 -0.00047
Br27 -0.00174 0.00158 -0.00445
Br28 -0.00085 -0.00097 -0.00069
Br29 0.00045 0.00032 0.00022
Br30 -0.00083 -0.00037 0.00009
Br31 0.00012 0.00098 0.00121
Br32 -0.00009 -0.00072 0.00049
Br33 0.00009 -0.00005 -0.00021
Br34 0.00005 -0.00057 0.00015
Br35 -0.00028 -0.00010 0.00040
Br36 -0.00089 -0.00341 0.00290
Te1 -0.00123 -0.00162 0.00232
Te2 -0.00200 0.00067 -0.00088
Te3 0.00168 0.00262 -0.00044
Te4 0.00272 0.00010 -0.00066
Te5 0.00227 -0.00046 -0.00099
Te6 0.00182 -0.00016 -0.00556
Er1 -0.00065 0.00003 0.00007
Er2 -0.00099 0.00189 -0.00037
Er3 0.02597 0.01610 0.02375
Er4 0.00026 0.00139 -0.00121
Er5 0.00134 0.00029 -0.00182
Er6 -0.02317 0.00025 0.05008

Cl4 moved by -0.00296 -0.00002 -0.01471
Cl1 -0.00096 0.00103 0.00235
Cl2 -0.00052 -0.00080 0.00063
Cl3 -0.00053 -0.00042 0.00036
Cl4 0.00857 0.02089 0.09874
Cl5 -0.00363 -0.00421 -0.01165
Cl6 0.00013 -0.00354 -0.00161
Cl7 -0.00135 0.00038 0.00348
Cl8 0.00114 0.00279 -0.00674
K1 0.00034 0.00048 0.00015
K2 0.00043 -0.00063 -0.00036
Br1 0.00064 -0.00010 -0.00077
Br2 -0.00061 0.00241 -0.00101
Br3 -0.00086 0.00177 0.00001
Br4 0.00019 -0.00026 0.00018
Br5 -0.00012 0.00068 -0.00027
Br6 -0.00280 -0.00585 -0.00031
Br7 0.00008 0.00012 0.00109
Br8 -0.00024 -0.00045 -0.00010
Br9 0.00022 -0.00034 -0.00020
Br10 -0.00041 -0.00016 -0.00038
Br11 -0.00020 0.00067 -0.00030
Br12 -0.00008 -0.00015 0.00040
Br13 0.00094 -0.00040 -0.00222
Br14 0.00027 -0.00029 -0.00115
Br15 -0.00064 -0.00009 0.00214
Br16 0.00051 0.00007 0.00057
Br17 -0.00092 0.00012 0.00002
Br18 -0.00001 -0.00016 -0.00157
Br19 -0.00120 0.00206 -0.00933
Br20 -0.00039 -0.00152 0.00092
Br21 0.00131 0.00034 -0.00071
Br22 0.00109 -0.00067 -0.00161
Br23 -0.00093 -0.00022 0.00091
Br24 0.00043 0.00054 0.00056
Br25 -0.00044 -0.00094 -0.00029
Br26 -0.00049 0.00003 -0.00015
Br27 0.00012 -0.00027 0.00041
Br28 -0.00134 -0.00076 -0.00190
Br29 0.00035 0.00017 0.00006
Br30 0.00028 0.00047 -0.00047
Br31 -0.00052 0.00197 0.00057
Br32 -0.00012 -0.00159 0.00075
Br33 -0.00015 -0.00048 -0.00018
Br34 -0.00024 0.00085 0.00024
Br35 -0.00018 -0.00033 -0.00029
Br36 -0.00005 0.00522 -0.00286
Te1 -0.00047 0.00435 -0.00115
Te2 -0.00170 -0.00143 0.00194
Te3 0.00157 -0.00487 -0.00027
Te4 0.00221 0.00181 0.00200
Te5 0.00122 -0.00022 -0.00353
Te6 0.00116 0.00097 0.00499
Er1 0.00008 0.00095 0.00144
Er2 -0.00060 -0.00419 0.00392
Er3 -0.02306 -0.01687 -0.02624
Er4 0.00024 0.00147 0.00073
Er5 0.00143 0.00020 -0.00030
Er6 0.02084 -0.00058 -0.05162

Cl5 moved by 0.01500 0.00000 0.00004
Cl1 0.01768 -0.00330 0.00196
Cl2 -0.00036 -0.00065 0.00084
Cl3 -0.00065 -0.00033 0.00064
Cl4 -0.00333 0.00037 0.00669
Cl5 -0.07556 -0.02680 -0.00570
Cl6 0.01308 -0.00475 0.00043
Cl7 0.00367 -0.00069 -0.00497
Cl8 0.00432 0.00334 -0.00400
K1 0.00056 0.00088 -0.00011
K2 0.00043 -0.00086 -0.00031
Br1 0.00053 0.00002 -0.00049
Br2 -0.00046 0.00244 -0.00081
Br3 -0.00081 0.00168 0.00004
Br4 0.00005 -0.00046 0.00002
Br5 -0.00035 0.00295 0.00164
Br6 -0.00058 -0.00209 -0.00018
Br7 -0.00039 0.00046 0.00170
Br8 0.00049 0.00055 0.00020
Br9 0.00036 -0.00072 -0.00016
Br10 -0.00031 0.00024 -0.00012
Br11 0.00025 -0.00073 -0.00039
Br12 -0.00003 -0.00027 -0.00005
Br13 0.00081 -0.00044 -0.00194
Br14 0.00037 -0.00032 -0.00148
Br15 -0.00055 0.00001 0.00168
Br16 0.00022 0.00039 0.00042
Br17 -0.00082 0.00022 0.00010
Br18 -0.00048 0.00012 0.00066
Br19 -0.00044 0.00067 -0.00021
Br20 -0.00039 -0.00115 0.00057
Br21 0.00087 0.00051 -0.00070
Br22 0.00110 -0.00073 -0.00145
Br23 -0.00091 0.00000 0.00086
Br24 0.00042 0.00052 0.00074
Br25 -0.00080 -0.00120 -0.00017
Br26 -0.00102 0.00034 -0.00031
Br27 -0.00245 0.00152 -0.00279
Br28 -0.00104 -0.00081 -0.00117
Br29 0.00029 0.00029 0.00022
Br30 0.00012 0.00044 -0.00042
Br31 -0.00039 0.00188 0.00069
Br32 -0.00004 -0.00112 0.00067
Br33 -0.00008 -0.00052 -0.00018
Br34 -0.00013 0.00014 0.00010
Br35 -0.00020 -0.00005 0.00007
Br36 -0.00060 0.00394 -0.00054
Te1 -0.00067 0.00132 -0.00002
Te2 -0.00192 -0.00112 0.00136
Te3 0.00093 -0.00118 0.00083
Te4 0.00385 0.00029 -0.00004
Te5 0.00191 -0.00121 -0.00251
Te6 0.00180 0.00083 0.00028
Er1 -0.00025 0.00019 0.00066
Er2 -0.00047 -0.00348 0.00379
Er3 0.00666 0.00556 -0.01067
Er4 0.00028 0.00104 -0.00028
Er5 0.00144 -0.00023 -0.00100
Er6 0.03400 0.02203 0.01530

Cl5 moved by -0.01500 0.00000 -0.00004
Cl1 -0.01824 0.00301 -0.00029
Cl2 -0.00039 -0.00106 0.00088
Cl3 -0.00049 -0.00058 0.00071
Cl4 0.00306 0.00123 -0.00360
Cl5 0.07952 0.02989 0.00908
Cl6 -0.01167 0.00126 -0.00242
Cl7 -0.00620 -0.00118 0.00766
Cl8 -0.00453 -0.00389 0.00376
K1 0.00043 0.00005 -0.00073
K2 0.00047 -0.00032 -0.00019
Br1 0.00068 -0.00020 -0.00040
Br2 -0.00048 0.00211 -0.00070
Br3 -0.00061 0.00100 0.00012
Br4 -0.00036 -0.00075 0.00044
Br5 -0.00079 -0.00103 -0.00167
Br6 -0.00048 -0.00182 0.00014
Br7 -0.00018 0.00010 0.00148
Br8 0.00043 0.00032 0.00012
Br9 0.00115 -0.00093 0.00048
Br10 -0.00039 -0.00012 -0.00020
Br11 -0.00045 0.00202 0.00051
Br12 -0.00011 -0.00044 0.00073
Br13 0.00051 -0.00053 -0.00123
Br14 0.00063 -0.00026 -0.00218
Br15 -0.00051 -0.00007 0.00140
Br16 0.00056 0.00000 0.00041
Br17 -0.00059 0.00053 0.00027
Br18 -0.00030 0.00000 0.00117
Br19 -0.00065 0.00139 0.00036
Br20 -0.00027 -0.00153 0.00057
Br21 0.00094 0.00053 -0.00088
Br22 0.00073 -0.00113 -0.00069
Br23 -0.00124 -0.00048 0.00080
Br24 0.00034 0.00082 0.00084
Br25 -0.00030 -0.00086 -0.00001
Br26 -0.00073 0.00001 -0.00030
Br27 0.00082 -0.00014 -0.00121
Br28 -0.00115 -0.00092 -0.00141
Br29 0.00052 0.00019 0.00005
Br30 -0.00068 -0.00034 0.00005
Br31 0.00000 0.00107 0.00109
Br32 -0.00017 -0.00119 0.00056
Br33 0.00001 -0.00002 -0.00021
Br34 -0.00005 0.00013 0.00029
Br35 -0.00026 -0.00038 0.00004
Br36 -0.00030 -0.00212 0.00061
Te1 -0.00102 0.00139 0.00124
Te2 -0.00177 0.00035 -0.00034
Te3 0.00231 -0.00103 -0.00150
Te4 0.00111 0.00165 0.00138
Te5 0.00159 0.00051 -0.00202
Te6 0.00120 -0.00004 -0.00094
Er1 -0.00032 0.00079 0.00085
Er2 -0.00112 0.00120 -0.00030
Er3 -0.00446 -0.00691 0.00739
Er4 0.00021 0.00183 -0.00020
Er5 0.00134 0.00073 -0.00112
Er6 -0.03729 -0.02384 -0.02074

Cl5 moved by 0.00298 0.01470 0.00001
Cl1 0.00585 0.00013 0.00527
Cl2 -0.00032 -0.00051 0.00088
Cl3 -0.00072 -0.00024 0.00069
Cl4 -0.00100 -0.00153 0.00759
Cl5 -0.04173 -0.03826 -0.01207
Cl6 0.00481 -0.00476 -0.00151
Cl7 0.00144 -0.00052 -0.00255
Cl8 0.00309 0.00139 -0.00289
K1 0.00052 0.00093 -0.00032
K2 0.00047 -0.00117 -0.00036
Br1 0.00047 0.00009 -0.00042
Br2 -0.00042 0.00252 -0.00077
Br3 -0.00090 0.00195 0.00001
Br4 -0.00008 -0.00058 -0.00015
Br5 0.00048 0.00308 0.00192
Br6 -0.00045 -0.00171 -0.00002
Br7 -0.00058 0.00060 0.00200
Br8 0.00060 0.00075 0.00027
Br9 0.00027 -0.00002 -0.00065
Br10 -0.00027 0.00040 -0.00007
Br11 -0.00120 0.00442 0.00162
Br12 -0.00021 -0.00031 -0.00034
Br13 0.00085 -0.00037 -0.00214
Br14 0.00033 -0.00034 -0.00130
Br15 -0.00052 0.00013 0.00162
Br16 0.00005 0.00059 0.00038
Br17 -0.00092 0.00013 0.00012
Br18 -0.00046 0.00012 0.00080
Br19 -0.00041 0.00046 -0.00015
Br20 -0.00021 -0.00091 0.00057
Br21 0.00078 0.00055 -0.00064
Br22 0.00114 -0.00073 -0.00153
Br23 -0.00080 0.00023 0.00087
Br24 0.00046 0.00042 0.00075
Br25 -0.00092 -0.00132 -0.00016
Br26 -0.00123 0.00048 -0.00031
Br27 -0.00210 0.00345 -0.00711
Br28 -0.00088 -0.00081 -0.00092
Br29 0.00018 0.00039 0.00034
Br30 0.00027 0.00039 -0.00067
Br31 -0.00040 0.00195 0.00066
Br32 0.00002 -0.00105 0.00072
Br33 -0.00020 -0.00046 0.00014
Br34 -0.00019 -0.00002 0.00002
Br35 -0.00020 0.00009 0.00014
Br36 0.00147 0.00561 -0.00052
Te1 -0.00079 0.00067 -0.00049
Te2 -0.00173 -0.00176 0.00177
Te3 0.00215 0.00002 0.00203
Te4 0.00276 0.00038 -0.00155
Te5 0.00212 -0.00204 -0.00238
Te6 0.00195 0.00116 0.00009
Er1 -0.00023 -0.00011 0.00050
Er2 -0.00125 -0.00297 0.00490
Er3 0.00294 0.00842 -0.00432
Er4 0.00031 0.00074 -0.00058
Er5 0.00146 -0.00053 -0.00112
Er6 0.02408 0.02043 0.01134

Cl5 moved by -0.00298 -0.01470 -0.00001
Cl1 -0.00636 -0.00037 -0.00350
Cl2 -0.00043 -0.00121 0.00085
Cl3 -0.00042 -0.00067 0.00066
Cl4 0.00068 0.00316 -0.00455
Cl5 0.04454 0.03989 0.01367
Cl6 -0.00336 0.00118 -0.00040
Cl7 -0.00402 -0.00134 0.00528
Cl8 -0.00325 -0.00185 0.00259
K1 0.00046 0.00000 -0.00052
K2 0.00042 -0.00002 -0.00013
Br1 0.00074 -0.00026 -0.00047
Br2 -0.00053 0.00203 -0.00074
Br3 -0.00053 0.00074 0.00015
Br4 -0.00024 -0.00063 0.00061
Br5 -0.00158 -0.00114 -0.00192
Br6 -0.00060 -0.00219 -0.00002
Br7 0.00002 -0.00003 0.00119
Br8 0.00033 0.00013 0.00005
Br9 0.00124 -0.00164 0.00098
Br10 -0.00043 -0.00028 -0.00025
Br11 0.00093 -0.00299 -0.00143
Br12 0.00006 -0.00040 0.00101
Br13 0.00047 -0.00060 -0.00103
Br14 0.00067 -0.00023 -0.00236
Br15 -0.00055 -0.00019 0.00145
Br16 0.00073 -0.00019 0.00045
Br17 -0.00049 0.00063 0.00026
Br18 -0.00031 0.00000 0.00103
Br19 -0.00068 0.00161 0.00030
Br20 -0.00044 -0.00176 0.00057
Br21 0.00103 0.00049 -0.00094
Br22 0.00068 -0.00113 -0.00061
Br23 -0.00136 -0.00070 0.00079
Br24 0.00030 0.00092 0.00084
Br25 -0.00019 -0.00074 -0.00002
Br26 -0.00052 -0.00013 -0.00030
Br27 0.00046 -0.00201 0.00296
Br28 -0.00130 -0.00093 -0.00165
Br29 0.00062 0.00010 -0.00007
Br30 -0.00082 -0.00029 0.00030
Br31 0.00001 0.00100 0.00112
Br32 -0.00023 -0.00125 0.00052
Br33 0.00013 -0.00007 -0.00054
Br34 0.00000 0.00030 0.00037
Br35 -0.00027 -0.00051 -0.00003
Br36 -0.00247 -0.00391 0.00054
Te1 -0.00090 0.00203 0.00170
Te2 -0.00197 0.00099 -0.00074
Te3 0.00112 -0.00221 -0.00268
Te4 0.00217 0.00155 0.00286
Te5 0.00138 0.00134 -0.00215
Te6 0.00105 -0.00036 -0.00076
Er1 -0.00034 0.00109 0.00102
Er2 -0.00033 0.00065 -0.00140
Er3 -0.00100 -0.00996 0.00178
Er4 0.00019 0.00213 0.00010
Er5 0.00131 0.00103 -0.00100
Er6 -0.02587 -0.02074 -0.01578

Cl5 moved by 0.00296 0.00002 0.01471
Cl1 0.00128 0.00194 0.00245
Cl2 -0.00018 -0.00081 0.00114
Cl3 -0.00067 -0.00041 0.00103
Cl4 0.00426 0.00479 0.01367
Cl5 -0.02164 -0.01616 -0.09180
Cl6 0.00131 -0.00306 -0.00299
Cl7 -0.00517 -0.00154 0.00819
Cl8 -0.00153 -0.00225 -0.00154
K1 0.00046 0.00011 -0.00130
K2 0.00053 -0.00080 0.00007
Br1 0.00055 -0.00005 0.00001
Br2 -0.00029 0.00215 -0.00042
Br3 -0.00049 0.00077 0.00012
Br4 -0.00046 -0.00087 0.00052
Br5 -0.00005 0.00337 0.00205
Br6 -0.00029 -0.00118 -0.00023
Br7 -0.00081 0.00067 0.00231
Br8 0.00078 0.00082 0.00033
Br9 0.00092 -0.00252 0.00054
Br10 -0.00035 0.00023 0.00009
Br11 -0.00045 0.00216 0.00063
Br12 -0.00001 -0.00052 0.00092
Br13 0.00057 -0.00060 -0.00130
Br14 0.00053 -0.00023 -0.00176
Br15 -0.00047 -0.00010 0.00073
Br16 0.00037 0.00025 0.00024
Br17 -0.00064 0.00049 0.00043
Br18 -0.00067 0.00020 0.00220
Br19 -0.00055 0.00124 0.00161
Br20 -0.00013 -0.00069 -0.00037
Br21 0.00072 0.00064 -0.00072
Br22 0.00089 -0.00100 -0.00111
Br23 -0.00114 -0.00035 0.00064
Br24 0.00045 0.00061 0.00102
Br25 -0.00039 -0.00099 0.00021
Br26 -0.00101 0.00018 -0.00052
Br27 0.00013 -0.00356 0.00042
Br28 -0.00073 -0.00078 -0.00052
Br29 0.00034 0.00033 0.00039
Br30 -0.00042 -0.00018 -0.00048
Br31 -0.00023 0.00126 0.00079
Br32 -0.00003 -0.00093 0.00065
Br33 0.00014 0.00087 0.00034
Br34 -0.00002 -0.00007 0.00036
Br35 -0.00029 -0.00009 0.00039
Br36 -0.00071 0.00181 -0.00169
Te1 -0.00114 -0.00023 0.00045
Te2 -0.00255 0.00132 0.00024
Te3 0.00216 0.00018 -0.00246
Te4 0.00293 -0.00215 -0.00126
Te5 0.00182 -0.00001 -0.00003
Te6 0.00146 0.00026 -0.00342
Er1 -0.00042 0.00015 0.00013
Er2 -0.00061 0.00102 0.00295
Er3 -0.01329 -0.00482 0.04185
Er4 0.00025 0.00100 -0.00163
Er5 0.00132 0.00021 -0.00194
Er6 0.03366 0.01794 0.02740

Cl5 moved by -0.00296 -0.00002 -0.01471
Cl1 -0.00172 -0.00215 -0.00065
Cl2 -0.00057 -0.00090 0.00059
Cl3 -0.00047 -0.00050 0.00033
Cl4 -0.00471 -0.00335 -0.01103
Cl5 0.02292 0.01790 0.09535
Cl6 0.00012 -0.00053 0.00111
Cl7 0.00262 -0.00034 -0.00557
Cl8 0.00142 0.00178 0.00119
K1 0.00053 0.00082 0.00046
K2 0.00037 -0.00039 -0.00056
Br1 0.00066 -0.00013 -0.00089
Br2 -0.00065 0.00239 -0.00109
Br3 -0.00093 0.00191 0.00004
Br4 0.00015 -0.00033 -0.00006
Br5 -0.00107 -0.00141 -0.00207
Br6 -0.00076 -0.00272 0.00019
Br7 0.00024 -0.00010 0.00088
Br8 0.00015 0.00006 -0.00001
Br9 0.00059 0.00083 -0.00021
Br10 -0.00035 -0.00010 -0.00040
Br11 0.00025 -0.00087 -0.00051
Br12 -0.00013 -0.00019 -0.00024
Br13 0.00076 -0.00037 -0.00187
Br14 0.00046 -0.00035 -0.00189
Br15 -0.00059 0.00004 0.00234
Br16 0.00041 0.00015 0.00059
Br17 -0.00077 0.00026 -0.00006
Br18 -0.00011 -0.00009 -0.00036
Br19 -0.00054 0.00083 -0.00146
Br20 -0.00052 -0.00197 0.00149
Br21 0.00109 0.00040 -0.00086
Br22 0.00094 -0.00087 -0.00104
Br23 -0.00101 -0.00013 0.00101
Br24 0.00031 0.00072 0.00056
Br25 -0.00071 -0.00107 -0.00039
Br26 -0.00073 0.00017 -0.00010
Br27 -0.00174 0.00500 -0.00448
Br28 -0.00145 -0.00095 -0.00205
Br29 0.00046 0.00016 -0.00011
Br30 -0.00013 0.00028 0.00010
Br31 -0.00017 0.00169 0.00099
Br32 -0.00017 -0.00138 0.00059
Br33 -0.00021 -0.00137 -0.00071
Br34 -0.00017 0.00035 0.00003
Br35 -0.00018 -0.00033 -0.00027
Br36 -0.00021 0.00007 0.00172
Te1 -0.00055 0.00293 0.00074
Te2 -0.00116 -0.00206 0.00081
Te3 0.00108 -0.00240 0.00178
Te4 0.00201 0.00403 0.00259
Te5 0.00166 -0.00069 -0.00449
Te6 0.00154 0.00054 0.00275
Er1 -0.00015 0.00082 0.00138
Er2 -0.00097 -0.00333 0.00061
Er3 0.01670 0.00387 -0.04642
Er4 0.00024 0.00186 0.00114
Er5 0.00145 0.00028 -0.00019
Er6 -0.03554 -0.01880 -0.03134

Cl6 moved by 0.01500 0.00000 0.00004
Cl1 -0.00315 0.00646 0.00115
Cl2 -0.00032 -0.00094 0.00096
Cl3 -0.00056 -0.00050 0.00081
Cl4 0.01199 0.00537 -0.00039
Cl5 0.01309 0.00232 -0.00133
Cl6 -0.07433 0.00116 -0.03033
Cl7 -0.00308 -0.00078 0.00555
Cl8 -0.00055 -0.00170 0.00162
K1 0.00046 0.00015 -0.00087
K2 0.00049 -0.00047 -0.00007
Br1 0.00063 -0.00013 -0.00028
Br2 -0.00042 0.00215 -0.00063
Br3 -0.00063 0.00110 0.00011
Br4 -0.00040 -0.00077 0.00039
Br5 0.00082 0.00012 -0.00159
Br6 -0.00037 -0.00157 -0.00005
Br7 -0.00029 0.00025 0.00169
Br8 0.00058 0.00053 0.00022
Br9 0.00107 -0.00095 0.00043
Br10 -0.00037 0.00002 -0.00010
Br11 0.00176 0.00140 0.00267
Br12 -0.00002 -0.00041 0.00072
Br13 0.00053 -0.00052 -0.00128
Br14 0.00053 -0.00015 -0.00195
Br15 -0.00049 -0.00005 0.00125
Br16 0.00044 0.00011 0.00035
Br17 -0.00063 0.00049 0.00030
Br18 -0.00041 0.00007 0.00140
Br19 -0.00059 0.00131 0.00063
Br20 -0.00012 -0.00107 0.00030
Br21 0.00086 0.00058 -0.00083
Br22 0.00078 -0.00106 -0.00075
Br23 -0.00121 -0.00065 0.00073
Br24 0.00038 0.00073 0.00088
Br25 -0.00036 -0.00093 0.00004
Br26 -0.00068 -0.00163 -0.00046
Br27 0.00490 -0.00084 -0.00214
Br28 -0.00086 -0.00092 -0.00096
Br29 0.00045 0.00024 0.00016
Br30 -0.00058 -0.00018 -0.00003
Br31 0.00002 0.00109 0.00118
Br32 -0.00012 -0.00109 0.00059
Br33 0.00001 -0.00013 -0.00036
Br34 -0.00002 0.00008 0.00039
Br35 -0.00027 -0.00026 0.00015
Br36 0.00138 -0.00526 0.00147
Te1 -0.00099 0.00078 0.00091
Te2 -0.00194 0.00014 -0.00021
Te3 0.00220 -0.00095 -0.00151
Te4 0.00159 0.00154 -0.00033
Te5 0.00127 0.00047 -0.00144
Te6 0.00133 0.00016 -0.00149
Er1 -0.00037 0.00056 0.00061
Er2 -0.00048 0.00009 -0.00024
Er3 0.03351 0.01056 0.02155
Er4 0.00017 0.00144 -0.00062
Er5 0.00135 0.00048 -0.00138
Er6 0.01200 -0.01802 0.00240

Cl6 moved by -0.01500 0.00000 -0.00004
Cl1 0.00276 -0.00665 0.00065
Cl2 -0.00043 -0.00077 0.00077
Cl3 -0.00058 -0.00041 0.00055
Cl4 -0.01246 -0.00389 0.00340
Cl5 -0.01168 -0.00099 0.00246
Cl6 0.07790 -0.00265 0.03013
Cl7 0.00059 -0.00107 -0.00288
Cl8 0.00041 0.00129 -0.00196
K1 0.00052 0.00078 0.00004
K2 0.00041 -0.00071 -0.00042
Br1 0.00059 -0.00005 -0.00061
Br2 -0.00052 0.00239 -0.00089
Br3 -0.00079 0.00158 0.00005
Br4 0.00009 -0.00043 0.00007
Br5 -0.00194 0.00178 0.00157
Br6 -0.00068 -0.00234 0.00001
Br7 -0.00027 0.00031 0.00149
Br8 0.00035 0.00034 0.00010
Br9 0.00044 -0.00071 -0.00011
Br10 -0.00033 0.00010 -0.00022
Br11 -0.00193 -0.00006 -0.00249
Br12 -0.00012 -0.00030 -0.00006
Br13 0.00079 -0.00045 -0.00189
Br14 0.00047 -0.00043 -0.00171
Br15 -0.00057 0.00000 0.00184
Br16 0.00034 0.00028 0.00048
Br17 -0.00078 0.00027 0.00007
Br18 -0.00036 0.00005 0.00042
Br19 -0.00050 0.00076 -0.00048
Br20 -0.00053 -0.00160 0.00084
Br21 0.00096 0.00046 -0.00074
Br22 0.00105 -0.00080 -0.00139
Br23 -0.00094 0.00017 0.00093
Br24 0.00038 0.00060 0.00070
Br25 -0.00074 -0.00113 -0.00022
Br26 -0.00104 0.00196 -0.00016
Br27 -0.00650 0.00233 -0.00197
Br28 -0.00132 -0.00082 -0.00162
Br29 0.00035 0.00024 0.00011
Br30 0.00003 0.00028 -0.00034
Br31 -0.00042 0.00186 0.00061
Br32 -0.00008 -0.00122 0.00064
Br33 -0.00007 -0.00040 -0.00003
Br34 -0.00017 0.00020 0.00000
Br35 -0.00020 -0.00016 -0.00004
Br36 -0.00229 0.00709 -0.00142
Te1 -0.00070 0.00193 0.00029
Te2 -0.00176 -0.00090 0.00125
Te3 0.00106 -0.00127 0.00087
Te4 0.00331 0.00040 0.00166
Te5 0.00219 -0.00116 -0.00310
Te6 0.00167 0.00063 0.00084
Er1 -0.00020 0.00042 0.00091
Er2 -0.00108 -0.00241 0.00375
Er3 -0.03419 -0.01314 -0.02587
Er4 0.00033 0.00143 0.00015
Er5 0.00142 0.00002 -0.00074
Er6 -0.01220 0.01696 -0.00625

Cl6 moved by 0.00298 0.01470 0.00001
Cl1 0.00565 0.01294 0.00608
Cl2 -0.00025 -0.00048 0.00095
Cl3 -0.00076 -0.00021 0.00085
Cl4 -0.00046 0.00094 0.00344
Cl5 0.00022 -0.00130 -0.00052
Cl6 -0.01295 -0.10483 -0.02395
Cl7 -0.00212 -0.00290 0.00256
Cl8 -0.00018 0.00250 -0.00402
K1 0.00048 0.00073 -0.00067
K2 0.00035 -0.00121 -0.00065
Br1 0.00046 0.00009 -0.00027
Br2 -0.00035 0.00244 -0.00064
Br3 -0.00090 0.00202 0.00000
Br4 -0.00020 -0.00076 0.00020
Br5 -0.00188 0.00152 -0.00003
Br6 -0.00029 -0.00132 0.00001
Br7 -0.00090 0.00068 0.00216
Br8 0.00072 0.00099 0.00036
Br9 0.00016 -0.00047 -0.00032
Br10 -0.00023 0.00050 -0.00005
Br11 0.00227 0.00103 0.00341
Br12 -0.00018 -0.00047 0.00001
Br13 0.00084 -0.00038 -0.00207
Br14 0.00027 -0.00013 -0.00101
Br15 -0.00058 0.00007 0.00111
Br16 -0.00056 0.00123 0.00024
Br17 -0.00092 0.00015 0.00018
Br18 -0.00048 0.00013 0.00105
Br19 -0.00042 0.00050 0.00000
Br20 -0.00020 -0.00078 0.00073
Br21 0.00062 0.00063 -0.00065
Br22 0.00123 -0.00066 -0.00156
Br23 -0.00102 0.00118 0.00091
Br24 0.00048 0.00040 0.00079
Br25 -0.00085 -0.00131 -0.00008
Br26 -0.00529 0.00798 -0.00053
Br27 0.00156 -0.00118 -0.00353
Br28 -0.00060 -0.00082 -0.00039
Br29 0.00010 0.00047 0.00045
Br30 0.00023 0.00041 -0.00070
Br31 -0.00043 0.00218 0.00058
Br32 0.00002 -0.00093 0.00071
Br33 -0.00030 -0.00081 -0.00003
Br34 0.00009 -0.00051 0.00013
Br35 -0.00020 0.00015 0.00022
Br36 -0.00135 0.00689 -0.00212
Te1 -0.00070 -0.00018 -0.00084
Te2 -0.00189 -0.00184 0.00174
Te3 0.00169 0.00085 0.00151
Te4 0.00338 0.00188 -0.00139
Te5 0.00540 -0.00327 -0.00115
Te6 0.00191 0.00118 -0.00047
Er1 -0.00027 -0.00034 0.00039
Er2 -0.00099 -0.00320 0.00508
Er3 0.02995 0.02361 0.01520
Er4 0.00019 0.00054 -0.00108
Er5 0.00146 -0.00055 -0.00136
Er6 -0.02101 0.05400 -0.00093

Cl6 moved by -0.00298 -0.01470 -0.00001
Cl1 -0.00627 -0.01358 -0.00446
Cl2 -0.00049 -0.00123 0.00078
Cl3 -0.00038 -0.00070 0.00051
Cl4 0.00018 0.00069 -0.00041
Cl5 0.00120 0.00279 0.00157
Cl6 0.01343 0.10386 0.02250
Cl7 -0.00044 0.00103 0.00021
Cl8 0.00007 -0.00296 0.00373
K1 0.00051 0.00019 -0.00018
K2 0.00055 0.00002 0.00015
Br1 0.00075 -0.00027 -0.00061
Br2 -0.00059 0.00210 -0.00087
Br3 -0.00052 0.00066 0.00016
Br4 -0.00012 -0.00045 0.00027
Br5 0.00076 0.00036 -0.00004
Br6 -0.00076 -0.00258 -0.00006
Br7 0.00033 -0.00012 0.00104
Br8 0.00020 -0.00012 -0.00004
Br9 0.00135 -0.00117 0.00063
Br10 -0.00047 -0.00037 -0.00027
Br11 -0.00241 0.00027 -0.00318
Br12 0.00004 -0.00025 0.00066
Br13 0.00048 -0.00058 -0.00110
Br14 0.00073 -0.00046 -0.00265
Br15 -0.00049 -0.00013 0.00195
Br16 0.00132 -0.00082 0.00058
Br17 -0.00049 0.00061 0.00019
Br18 -0.00029 -0.00002 0.00079
Br19 -0.00067 0.00157 0.00015
Br20 -0.00045 -0.00189 0.00041
Br21 0.00119 0.00041 -0.00093
Br22 0.00061 -0.00120 -0.00058
Br23 -0.00114 -0.00162 0.00075
Br24 0.00028 0.00094 0.00080
Br25 -0.00025 -0.00075 -0.00010
Br26 0.00341 -0.00736 -0.00009
Br27 -0.00313 0.00254 -0.00054
Br28 -0.00158 -0.00092 -0.00217
Br29 0.00071 0.00002 -0.00017
Br30 -0.00078 -0.00030 0.00033
Br31 0.00003 0.00078 0.00121
Br32 -0.00022 -0.00138 0.00052
Br33 0.00023 0.00027 -0.00037
Br34 -0.00028 0.00078 0.00025
Br35 -0.00026 -0.00058 -0.00010
Br36 0.00041 -0.00509 0.00218
Te1 -0.00100 0.00287 0.00206
Te2 -0.00181 0.00106 -0.00070
Te3 0.00158 -0.00302 -0.00217
Te4 0.00153 0.00009 0.00269
Te5 -0.00184 0.00255 -0.00336
Te6 0.00109 -0.00039 -0.00021
Er1 -0.00031 0.00131 0.00112
Er2 -0.00057 0.00086 -0.00157
Er3 -0.02899 -0.02496 -0.01832
Er4 0.00030 0.00232 0.00059
Er5 0.00131 0.00104 -0.00076
Er6 0.02240 -0.05673 -0.00276

Cl6 moved by 0.00296 0.00002 0.01471
Cl1 -0.00069 0.00585 -0.00144
Cl2 -0.00022 -0.00082 0.00108
Cl3 -0.00066 -0.00041 0.00097
Cl4 0.00580 0.00537 0.00105
Cl5 0.00456 0.00020 -0.00218
Cl6 -0.04294 -0.01862 -0.04159
Cl7 0.00041 0.00044 0.01029
Cl8 0.00093 -0.00553 0.00234
K1 0.00050 -0.00002 -0.00131
K2 0.00048 -0.00069 -0.00002
Br1 0.00057 -0.00007 -0.00006
Br2 -0.00032 0.00214 -0.00048
Br3 -0.00065 0.00118 0.00010
Br4 -0.00052 -0.00091 0.00041
Br5 -0.00295 0.00183 0.00145
Br6 -0.00025 -0.00136 -0.00015
Br7 -0.00099 0.00065 0.00219
Br8 0.00068 0.00070 0.00028
Br9 0.00105 -0.00106 0.00031
Br10 -0.00036 0.00015 0.00001
Br11 0.00242 0.00189 0.00274
Br12 -0.00005 -0.00045 0.00073
Br13 0.00054 -0.00051 -0.00134
Br14 0.00052 -0.00020 -0.00181
Br15 -0.00049 -0.00005 0.00086
Br16 0.00030 0.00029 0.00027
Br17 -0.00068 0.00046 0.00039
Br18 -0.00048 0.00012 0.00184
Br19 -0.00052 0.00130 0.00106
Br20 -0.00007 -0.00077 -0.00003
Br21 0.00077 0.00062 -0.00077
Br22 0.00081 -0.00109 -0.00085
Br23 -0.00117 -0.00035 0.00070
Br24 0.00042 0.00065 0.00097
Br25 -0.00036 -0.00098 0.00015
Br26 -0.00120 -0.00025 -0.00088
Br27 0.00043 -0.00161 -0.00179
Br28 -0.00071 -0.00085 -0.00047
Br29 0.00038 0.00030 0.00028
Br30 -0.00055 -0.00021 -0.00027
Br31 0.00004 0.00105 0.00109
Br32 -0.00008 -0.00099 0.00062
Br33 -0.00003 -0.00030 -0.00039
Br34 -0.00005 0.00002 0.00028
Br35 -0.00027 -0.00015 0.00028
Br36 0.00022 -0.00114 0.00052
Te1 -0.00107 0.00024 0.00064
Te2 -0.00191 0.00007 0.00003
Te3 0.00303 0.00018 -0.00238
Te4 0.00339 0.00106 -0.00016
Te5 0.00196 -0.00007 -0.00052
Te6 0.00140 0.00031 -0.00254
Er1 -0.00039 0.00030 0.00036
Er2 -0.00128 0.00117 0.00122
Er3 0.02650 0.00977 0.02276
Er4 0.00020 0.00108 -0.00144
Er5 0.00135 0.00029 -0.00175
Er6 0.00224 -0.00024 0.00634

Cl6 moved by -0.00296 -0.00002 -0.01471
Cl1 0.00026 -0.00604 0.00329
Cl2 -0.00053 -0.00089 0.00065
Cl3 -0.00048 -0.00050 0.00038
Cl4 -0.00620 -0.00383 0.00196
Cl5 -0.00312 0.00123 0.00323
Cl6 0.04610 0.01538 0.04022
Cl7 -0.00305 -0.00238 -0.00787
Cl8 -0.00103 0.00497 -0.00263
K1 0.00049 0.00095 0.00048
K2 0.00042 -0.00050 -0.00047
Br1 0.00064 -0.00011 -0.00082
Br2 -0.00062 0.00240 -0.00104
Br3 -0.00077 0.00150 0.00006
Br4 0.00020 -0.00030 0.00005
Br5 0.00175 0.00008 -0.00146
Br6 -0.00080 -0.00254 0.00011
Br7 0.00041 -0.00007 0.00100
Br8 0.00024 0.00017 0.00004
Br9 0.00046 -0.00060 0.00000
Br10 -0.00035 -0.00003 -0.00032
Br11 -0.00254 -0.00054 -0.00255
Br12 -0.00009 -0.00026 -0.00005
Br13 0.00078 -0.00046 -0.00183
Br14 0.00048 -0.00038 -0.00184
Br15 -0.00057 -0.00001 0.00221
Br16 0.00047 0.00011 0.00056
Br17 -0.00073 0.00029 -0.00002
Br18 -0.00029 -0.00001 -0.00001
Br19 -0.00057 0.00076 -0.00091
Br20 -0.00058 -0.00189 0.00116
Br21 0.00104 0.00042 -0.00081
Br22 0.00102 -0.00077 -0.00130
Br23 -0.00098 -0.00012 0.00096
Br24 0.00034 0.00068 0.00061
Br25 -0.00074 -0.00108 -0.00033
Br26 -0.00054 0.00057 0.00027
Br27 -0.00207 0.00302 -0.00225
Br28 -0.00147 -0.00089 -0.00210
Br29 0.00042 0.00019 0.00000
Br30 0.00000 0.00031 -0.00011
Br31 -0.00043 0.00191 0.00069
Br32 -0.00012 -0.00132 0.00061
Br33 -0.00004 -0.00024 -0.00001
Br34 -0.00014 0.00026 0.00011
Br35 -0.00019 -0.00028 -0.00017
Br36 -0.00116 0.00306 -0.00049
Te1 -0.00062 0.00246 0.00055
Te2 -0.00179 -0.00083 0.00102
Te3 0.00022 -0.00239 0.00170
Te4 0.00154 0.00089 0.00149
Te5 0.00152 -0.00064 -0.00400
Te6 0.00160 0.00048 0.00187
Er1 -0.00018 0.00068 0.00115
Er2 -0.00031 -0.00347 0.00233
Er3 -0.02615 -0.01176 -0.02576
Er4 0.00030 0.00178 0.00094
Er5 0.00142 0.00020 -0.00038
Er6 -0.00285 0.00037 -0.01020

Cl7 moved by 0.01500 0.00000 0.00004
Cl1 -0.00230 0.00106 0.00018
Cl2 -0.00048 -0.00062 0.00067
Cl3 -0.00059 -0.00032 0.00036
Cl4 0.00620 0.00245 0.00032
Cl5 0.00563 0.00251 -0.00444
Cl6 -0.00114 -0.00227 0.00120
Cl7 -0.03375 -0.00577 0.03524
Cl8 0.00024 0.00051 -0.00123
K1 0.00063 0.00181 0.00019
K2 0.00044 -0.00064 -0.00022
Br1 0.00055 0.00008 -0.00083
Br2 -0.00049 0.00291 -0.00143
Br3 -0.00081 0.00163 0.00004
Br4 0.00626 0.00278 -0.00225
Br5 -0.00033 0.00080 -0.00019
Br6 -0.00073 -0.00201 -0.00006
Br7 0.00002 0.00018 0.00102
Br8 0.00054 0.00064 0.00025
Br9 0.00050 -0.00055 -0.00005
Br10 -0.00026 0.00044 -0.00007
Br11 -0.00040 0.00068 -0.00032
Br12 0.00113 0.00019 -0.00077
Br13 0.00081 -0.00043 -0.00197
Br14 0.00030 -0.00028 -0.00133
Br15 -0.00075 -0.00021 0.00221
Br16 0.00042 0.00017 0.00054
Br17 -0.00096 0.00011 0.00011
Br18 -0.00038 -0.00001 0.00040
Br19 0.00097 -0.00026 -0.00058
Br20 -0.00037 -0.00139 0.00067
Br21 0.00082 0.00053 -0.00065
Br22 0.00098 -0.00085 -0.00132
Br23 -0.00102 -0.00023 0.00093
Br24 0.00044 0.00041 0.00058
Br25 -0.00103 -0.00136 -0.00038
Br26 -0.00075 0.00011 -0.00017
Br27 0.00535 -0.00472 -0.00155
Br28 -0.00137 -0.00088 -0.00196
Br29 0.00022 0.00039 0.00032
Br30 -0.00004 0.00024 -0.00045
Br31 -0.00034 0.00169 0.00075
Br32 -0.00001 -0.00096 0.00068
Br33 -0.00009 -0.00035 -0.00025
Br34 -0.00014 0.00149 0.00061
Br35 -0.00019 0.00011 0.00012
Br36 -0.00052 0.00168 -0.00053
Te1 -0.00046 0.00074 -0.00030
Te2 -0.00175 -0.00104 0.00138
Te3 -0.00276 -0.00396 -0.00157
Te4 0.00258 0.00141 0.00199
Te5 0.00175 0.00023 -0.00315
Te6 0.00222 0.00125 0.00110
Er1 -0.00030 -0.00023 0.00045
Er2 -0.00081 -0.00221 0.00288
Er3 0.01662 0.00264 -0.02633
Er4 0.00051 0.00127 0.00101
Er5 0.00141 -0.00084 -0.00061
Er6 -0.00218 -0.00075 -0.00123

Cl7 moved by -0.01500 0.00000 -0.00004
Cl1 0.00183 -0.00124 0.00153
Cl2 -0.00027 -0.00109 0.00106
Cl3 -0.00055 -0.00059 0.00099
Cl4 -0.00656 -0.00092 0.00278
Cl5 -0.00424 -0.00105 0.00546
Cl6 0.00252 -0.00130 -0.00312
Cl7 0.03116 0.00370 -0.03364
Cl8 -0.00035 -0.00096 0.00090
K1 0.00038 -0.00085 -0.00101
K2 0.00046 -0.00055 -0.00028
Br1 0.00066 -0.00025 -0.00006
Br2 -0.00045 0.00164 -0.00009
Br3 -0.00061 0.00105 0.00012
Br4 -0.00641 -0.00382 0.00259
Br5 -0.00082 0.00109 0.00014
Br6 -0.00031 -0.00187 0.00002
Br7 -0.00059 0.00039 0.00217
Br8 0.00040 0.00024 0.00007
Br9 0.00101 -0.00110 0.00036
Br10 -0.00044 -0.00031 -0.00025
Br11 0.00021 0.00062 0.00045
Br12 -0.00129 -0.00090 0.00142
Br13 0.00051 -0.00054 -0.00120
Br14 0.00069 -0.00030 -0.00233
Br15 -0.00032 0.00015 0.00087
Br16 0.00035 0.00023 0.00029
Br17 -0.00046 0.00064 0.00027
Br18 -0.00040 0.00012 0.00143
Br19 -0.00204 0.00230 0.00069
Br20 -0.00029 -0.00128 0.00047
Br21 0.00099 0.00051 -0.00092
Br22 0.00085 -0.00101 -0.00083
Br23 -0.00113 -0.00024 0.00073
Br24 0.00033 0.00092 0.00100
Br25 -0.00007 -0.00070 0.00020
Br26 -0.00100 0.00024 -0.00044
Br27 -0.00699 0.00615 -0.00242
Br28 -0.00081 -0.00086 -0.00062
Br29 0.00058 0.00010 -0.00004
Br30 -0.00051 -0.00014 0.00007
Br31 -0.00005 0.00127 0.00103
Br32 -0.00019 -0.00134 0.00055
Br33 0.00003 -0.00019 -0.00015
Br34 -0.00007 -0.00119 -0.00021
Br35 -0.00027 -0.00053 0.00000
Br36 -0.00041 0.00016 0.00058
Te1 -0.00124 0.00193 0.00149
Te2 -0.00195 0.00027 -0.00033
Te3 0.00621 0.00180 0.00090
Te4 0.00234 0.00051 -0.00066
Te5 0.00174 -0.00093 -0.00139
Te6 0.00080 -0.00044 -0.00175
Er1 -0.00028 0.00119 0.00105
Er2 -0.00076 -0.00011 0.00065
Er3 -0.01500 -0.00413 0.02500
Er4 -0.00001 0.00159 -0.00147
Er5 0.00136 0.00131 -0.00151
Er6 0.00173 0.00062 -0.00262

Cl7 moved by 0.00298 0.01470 0.00001
Cl1 -0.00145 0.00256 -0.00469
Cl2 -0.00041 -0.00053 0.00075
Cl3 -0.00066 -0.00026 0.00049
Cl4 0.00242 0.00102 -0.00030
Cl5 0.00195 0.00145 -0.00114
Cl6 0.00047 -0.00388 0.00085
Cl7 -0.01254 -0.02251 0.00973
Cl8 0.00003 0.00004 -0.00109
K1 0.00125 0.00499 0.00528
K2 0.00042 -0.00078 -0.00034
Br1 0.00044 0.00016 -0.00077
Br2 -0.00045 0.00285 -0.00122
Br3 -0.00081 0.00167 0.00004
Br4 0.00183 0.00254 -0.00212
Br5 -0.00041 0.00085 -0.00015
Br6 0.00023 0.00089 -0.00016
Br7 -0.00014 0.00028 0.00129
Br8 0.00101 0.00136 0.00045
Br9 0.00053 -0.00062 -0.00003
Br10 -0.00017 0.00073 0.00006
Br11 -0.00006 0.00063 -0.00005
Br12 0.00120 0.00006 -0.00238
Br13 0.00074 -0.00043 -0.00186
Br14 0.00042 -0.00028 -0.00161
Br15 -0.00063 -0.00015 0.00214
Br16 0.00014 0.00047 0.00048
Br17 -0.00118 0.00003 0.00033
Br18 -0.00046 0.00000 0.00085
Br19 -0.00008 -0.00097 -0.00035
Br20 -0.00036 -0.00132 0.00083
Br21 0.00057 0.00087 -0.00065
Br22 0.00102 -0.00084 -0.00126
Br23 -0.00090 0.00010 0.00097
Br24 0.00057 0.00028 0.00067
Br25 -0.00109 -0.00157 -0.00012
Br26 -0.00106 0.00036 -0.00025
Br27 -0.00156 -0.00059 0.00110
Br28 -0.00119 -0.00089 -0.00165
Br29 0.00015 0.00053 0.00045
Br30 -0.00010 0.00021 -0.00050
Br31 -0.00026 0.00170 0.00082
Br32 0.00009 -0.00076 0.00071
Br33 -0.00011 -0.00046 -0.00014
Br34 0.00163 0.00191 -0.00022
Br35 -0.00021 0.00029 0.00031
Br36 -0.00050 0.00131 -0.00054
Te1 -0.00204 -0.00176 -0.00006
Te2 -0.00186 -0.00108 0.00115
Te3 0.00002 0.00220 0.00164
Te4 0.00239 0.00142 0.00106
Te5 0.00210 -0.00119 -0.00333
Te6 0.00226 0.00167 0.00012
Er1 -0.00044 -0.00082 -0.00001
Er2 -0.00072 -0.00188 0.00285
Er3 0.00564 0.00658 -0.00890
Er4 0.00041 0.00108 0.00062
Er5 0.00151 -0.00109 -0.00089
Er6 0.00044 0.00160 0.00077

Cl7 moved by -0.00298 -0.01470 -0.00001
Cl1 0.00100 -0.00282 0.00657
Cl2 -0.00034 -0.00118 0.00097
Cl3 -0.00048 -0.00065 0.00086
Cl4 -0.00277 0.00056 0.00335
Cl5 -0.00049 0.00002 0.00212
Cl6 0.00092 0.00030 -0.00277
Cl7 0.00964 0.02051 -0.00656
Cl8 -0.00014 -0.00049 0.00076
K1 -0.00026 -0.00411 -0.00634
K2 0.00048 -0.00041 -0.00015
Br1 0.00077 -0.00033 -0.00012
Br2 -0.00049 0.00170 -0.00030
Br3 -0.00062 0.00101 0.00012
Br4 -0.00209 -0.00368 0.00253
Br5 -0.00073 0.00104 0.00009
Br6 -0.00126 -0.00485 0.00012
Br7 -0.00042 0.00028 0.00189
Br8 -0.00009 -0.00048 -0.00013
Br9 0.00098 -0.00103 0.00034
Br10 -0.00054 -0.00060 -0.00038
Br11 -0.00015 0.00067 0.00018
Br12 -0.00132 -0.00077 0.00301
Br13 0.00058 -0.00053 -0.00131
Br14 0.00058 -0.00030 -0.00204
Br15 -0.00043 0.00009 0.00094
Br16 0.00065 -0.00008 0.00035
Br17 -0.00023 0.00072 0.00004
Br18 -0.00031 0.00012 0.00098
Br19 -0.00101 0.00301 0.00049
Br20 -0.00029 -0.00135 0.00031
Br21 0.00124 0.00016 -0.00092
Br22 0.00081 -0.00102 -0.00088
Br23 -0.00125 -0.00057 0.00069
Br24 0.00019 0.00105 0.00091
Br25 -0.00002 -0.00049 -0.00006
Br26 -0.00069 -0.00001 -0.00036
Br27 -0.00005 0.00195 -0.00512
Br28 -0.00099 -0.00084 -0.00093
Br29 0.00065 -0.00004 -0.00017
Br30 -0.00044 -0.00010 0.00012
Br31 -0.00013 0.00125 0.00096
Br32 -0.00030 -0.00154 0.00052
Br33 0.00004 -0.00008 -0.00025
Br34 -0.00175 -0.00152 0.00060
Br35 -0.00026 -0.00072 -0.00020
Br36 -0.00043 0.00053 0.00058
Te1 0.00036 0.00447 0.00126
Te2 -0.00183 0.00032 -0.00010
Te3 0.00326 -0.00437 -0.00233
Te4 0.00253 0.00050 0.00027
Te5 0.00138 0.00050 -0.00121
Te6 0.00074 -0.00087 -0.00077
Er1 -0.00014 0.00179 0.00153
Er2 -0.00085 -0.00044 0.00068
Er3 -0.00361 -0.00789 0.00619
Er4 0.00009 0.00179 -0.00108
Er5 0.00126 0.00157 -0.00122
Er6 -0.00096 -0.00177 -0.00461

Cl7 moved by 0.00296 0.00002 0.01471
Cl1 0.00076 -0.00560 0.00505
Cl2 -0.00023 -0.00107 0.00114
Cl3 -0.00056 -0.00058 0.00111
Cl4 -0.00191 -0.00059 -0.00028
Cl5 -0.00456 -0.00160 0.00772
Cl6 0.00448 -0.00153 0.00785
Cl7 0.02738 -0.00024 -0.08836
Cl8 -0.00023 -0.00160 0.00139
K1 0.00113 0.00569 0.00841
K2 0.00045 -0.00062 -0.00032
Br1 0.00070 -0.00033 0.00010
Br2 -0.00036 0.00183 -0.00034
Br3 -0.00060 0.00102 0.00016
Br4 -0.00001 -0.00277 0.00107
Br5 -0.00119 0.00119 0.00006
Br6 -0.00023 -0.00115 0.00009
Br7 -0.00084 0.00049 0.00241
Br8 0.00048 0.00051 0.00008
Br9 0.00116 -0.00119 0.00050
Br10 -0.00036 -0.00009 -0.00021
Br11 0.00025 0.00046 0.00081
Br12 -0.00383 -0.00282 0.00267
Br13 0.00038 -0.00058 -0.00087
Br14 0.00091 -0.00023 -0.00280
Br15 -0.00031 0.00020 0.00075
Br16 0.00021 0.00039 0.00024
Br17 -0.00080 0.00063 0.00085
Br18 -0.00059 0.00016 0.00245
Br19 -0.00041 0.00120 0.00150
Br20 -0.00027 -0.00119 0.00047
Br21 0.00076 0.00074 -0.00101
Br22 0.00089 -0.00102 -0.00064
Br23 -0.00117 -0.00011 0.00073
Br24 0.00043 0.00082 0.00113
Br25 -0.00009 -0.00099 0.00042
Br26 -0.00143 0.00039 -0.00053
Br27 -0.00632 0.00475 -0.00528
Br28 -0.00065 -0.00107 -0.00015
Br29 0.00060 0.00018 -0.00014
Br30 -0.00065 -0.00026 0.00029
Br31 0.00010 0.00119 0.00117
Br32 -0.00032 -0.00094 0.00042
Br33 0.00000 -0.00032 -0.00011
Br34 0.00014 -0.00105 -0.00070
Br35 -0.00026 -0.00039 0.00011
Br36 -0.00027 -0.00045 0.00075
Te1 -0.00139 0.00052 0.00228
Te2 -0.00200 0.00034 -0.00108
Te3 0.00925 0.00544 0.00630
Te4 0.00265 0.00051 -0.00173
Te5 0.00239 -0.00129 -0.00108
Te6 0.00130 -0.00011 -0.00402
Er1 -0.00041 0.00057 0.00085
Er2 -0.00087 0.00059 -0.00006
Er3 -0.02353 -0.00527 0.05460
Er4 0.00020 0.00162 -0.00188
Er5 0.00122 0.00111 -0.00173
Er6 -0.00155 0.00448 -0.00266

Cl7 moved by -0.00296 -0.00002 -0.01471
Cl1 -0.00122 0.00528 -0.00322
Cl2 -0.00052 -0.00064 0.00059
Cl3 -0.00058 -0.00033 0.00025
Cl4 0.00156 0.00216 0.00325
Cl5 0.00591 0.00302 -0.00658
Cl6 -0.00301 -0.00201 -0.00950
Cl7 -0.02787 -0.00094 0.08876
Cl8 0.00012 0.00113 -0.00171
K1 -0.00016 -0.00519 -0.00983
K2 0.00045 -0.00057 -0.00017
Br1 0.00051 0.00016 -0.00098
Br2 -0.00058 0.00271 -0.00116
Br3 -0.00083 0.00166 0.00000
Br4 -0.00036 0.00158 -0.00061
Br5 0.00004 0.00070 -0.00012
Br6 -0.00081 -0.00273 -0.00013
Br7 0.00027 0.00008 0.00078
Br8 0.00045 0.00036 0.00024
Br9 0.00035 -0.00047 -0.00019
Br10 -0.00034 0.00021 -0.00011
Br11 -0.00045 0.00084 -0.00068
Br12 0.00378 0.00220 -0.00212
Br13 0.00094 -0.00039 -0.00230
Br14 0.00009 -0.00035 -0.00086
Br15 -0.00075 -0.00026 0.00231
Br16 0.00057 0.00001 0.00059
Br17 -0.00060 0.00013 -0.00048
Br18 -0.00018 -0.00005 -0.00061
Br19 -0.00068 0.00088 -0.00134
Br20 -0.00038 -0.00148 0.00065
Br21 0.00105 0.00030 -0.00056
Br22 0.00093 -0.00085 -0.00150
Br23 -0.00099 -0.00037 0.00092
Br24 0.00034 0.00051 0.00045
Br25 -0.00101 -0.00107 -0.00059
Br26 -0.00032 -0.00004 -0.00009
Br27 0.00470 -0.00334 0.00118
Br28 -0.00154 -0.00066 -0.00242
Br29 0.00020 0.00031 0.00041
Br30 0.00010 0.00036 -0.00067
Br31 -0.00049 0.00176 0.00062
Br32 0.00012 -0.00137 0.00081
Br33 -0.00006 -0.00021 -0.00029
Br34 -0.00035 0.00132 0.00109
Br35 -0.00021 -0.00004 0.00001
Br36 -0.00066 0.00228 -0.00071
Te1 -0.00031 0.00217 -0.00107
Te2 -0.00170 -0.00109 0.00212
Te3 -0.00602 -0.00767 -0.00709
Te4 0.00228 0.00140 0.00304
Te5 0.00111 0.00059 -0.00342
Te6 0.00170 0.00089 0.00334
Er1 -0.00017 0.00041 0.00065
Er2 -0.00070 -0.00289 0.00357
Er3 0.02340 0.00354 -0.05439
Er4 0.00029 0.00124 0.00139
Er5 0.00155 -0.00062 -0.00040
Er6 0.00106 -0.00457 -0.00112

Cl8 moved by 0.01500 0.00000 0.00004
Cl1 0.00002 -0.00058 0.00460
Cl2 -0.00039 -0.00100 0.00087
Cl3 -0.00050 -0.00057 0.00071
Cl4 0.00209 0.00121 -0.00012
Cl5 0.00515 0.00309 -0.00191
Cl6 0.00023 -0.00184 0.00016
Cl7 -0.00099 -0.00091 0.00111
Cl8 -0.03888 0.02981 0.02150
K1 0.00051 0.00042 -0.00028
K2 0.00043 -0.00039 -0.00018
Br1 0.00064 -0.00014 -0.00046
Br2 -0.00049 0.00218 -0.00077
Br3 -0.00032 0.00042 0.00008
Br4 -0.00015 -0.00059 0.00020
Br5 -0.00022 0.00102 -0.00019
Br6 -0.00055 -0.00190 0.00003
Br7 -0.00014 0.00012 0.00152
Br8 0.00045 0.00041 0.00014
Br9 0.00698 -0.00473 0.00359
Br10 -0.00036 0.00000 -0.00019
Br11 -0.00006 0.00056 0.00019
Br12 -0.00009 -0.00034 0.00022
Br13 0.00066 -0.00053 -0.00153
Br14 0.00049 -0.00026 -0.00208
Br15 -0.00053 -0.00004 0.00155
Br16 0.00042 0.00017 0.00043
Br17 -0.00054 0.00053 0.00018
Br18 -0.00047 0.00033 -0.00040
Br19 -0.00056 0.00094 -0.00074
Br20 -0.00034 -0.00167 0.00073
Br21 0.00088 0.00056 -0.00089
Br22 0.00120 0.00002 -0.00113
Br23 -0.00118 -0.00034 0.00086
Br24 0.00029 0.00082 0.00073
Br25 -0.00067 -0.00108 -0.00015
Br26 -0.00078 0.00010 -0.00029
Br27 -0.00091 0.00087 -0.00215
Br28 -0.00117 -0.00106 -0.00134
Br29 0.00044 0.00024 0.00006
Br30 -0.00025 0.00268 -0.00040
Br31 0.00161 -0.00006 0.00146
Br32 -0.00019 -0.00112 0.00055
Br33 0.00005 -0.00039 0.00015
Br34 -0.00006 0.00004 0.00015
Br35 -0.00023 -0.00026 0.00003
Br36 0.00098 -0.00304 -0.00362
Te1 -0.00074 0.00127 0.00098
Te2 -0.00425 0.00095 0.00052
Te3 0.00163 -0.00094 0.00011
Te4 0.00215 0.00179 0.00047
Te5 0.00173 -0.00012 -0.00240
Te6 0.00163 -0.00007 0.00127
Er1 -0.00032 0.00055 0.00087
Er2 0.01317 -0.02890 0.00153
Er3 -0.00107 -0.00062 -0.00083
Er4 0.00026 0.00180 -0.00012
Er5 0.00136 0.00045 -0.00108
Er6 0.01193 0.00012 -0.02428

Cl8 moved by -0.01500 0.00000 -0.00004
Cl1 -0.00047 0.00035 -0.00285
Cl2 -0.00036 -0.00071 0.00086
Cl3 -0.00064 -0.00034 0.00065
Cl4 -0.00246 0.00037 0.00319
Cl5 -0.00369 -0.00158 0.00289
Cl6 0.00118 -0.00175 -0.00205
Cl7 -0.00157 -0.00096 0.00157
Cl8 0.03902 -0.02990 -0.02148
K1 0.00048 0.00051 -0.00056
K2 0.00047 -0.00080 -0.00031
Br1 0.00057 -0.00003 -0.00042
Br2 -0.00045 0.00236 -0.00075
Br3 -0.00110 0.00225 0.00008
Br4 -0.00016 -0.00061 0.00026
Br5 -0.00094 0.00087 0.00014
Br6 -0.00050 -0.00201 -0.00008
Br7 -0.00043 0.00045 0.00167
Br8 0.00048 0.00046 0.00018
Br9 -0.00537 0.00296 -0.00319
Br10 -0.00035 0.00012 -0.00013
Br11 -0.00014 0.00074 -0.00005
Br12 -0.00005 -0.00037 0.00046
Br13 0.00066 -0.00044 -0.00164
Br14 0.00051 -0.00032 -0.00157
Br15 -0.00054 -0.00002 0.00153
Br16 0.00036 0.00023 0.00040
Br17 -0.00088 0.00022 0.00019
Br18 -0.00030 -0.00023 0.00223
Br19 -0.00053 0.00113 0.00091
Br20 -0.00031 -0.00100 0.00041
Br21 0.00093 0.00048 -0.00068
Br22 0.00063 -0.00189 -0.00102
Br23 -0.00098 -0.00014 0.00080
Br24 0.00048 0.00051 0.00086
Br25 -0.00043 -0.00097 -0.00003
Br26 -0.00097 0.00025 -0.00033
Br27 -0.00072 0.00053 -0.00190
Br28 -0.00102 -0.00068 -0.00124
Br29 0.00036 0.00025 0.00021
Br30 -0.00029 -0.00259 0.00002
Br31 -0.00204 0.00306 0.00031
Br32 -0.00002 -0.00118 0.00068
Br33 -0.00012 -0.00014 -0.00054
Br34 -0.00012 0.00024 0.00024
Br35 -0.00024 -0.00017 0.00008
Br36 -0.00193 0.00483 0.00363
Te1 -0.00095 0.00143 0.00022
Te2 0.00056 -0.00168 0.00053
Te3 0.00163 -0.00126 -0.00078
Te4 0.00279 0.00013 0.00084
Te5 0.00176 -0.00058 -0.00212
Te6 0.00138 0.00086 -0.00195
Er1 -0.00025 0.00042 0.00064
Er2 -0.01499 0.02620 0.00207
Er3 0.00299 -0.00082 -0.00170
Er4 0.00024 0.00106 -0.00036
Er5 0.00141 0.00004 -0.00104
Er6 -0.01258 -0.00015 0.02004

Cl8 moved by 0.00298 0.01470 0.00001
Cl1 -0.00102 -0.00216 0.00079
Cl2 -0.00034 -0.00019 0.00074
Cl3 -0.00082 -0.00002 0.00051
Cl4 0.00270 0.00133 -0.00230
Cl5 0.00514 0.00209 -0.00270
Cl6 -0.00085 0.00126 -0.00575
Cl7 -0.00050 -0.00082 -0.00022
Cl8 0.02055 -0.08320 0.01262
K1 0.00048 0.00083 -0.00005
K2 0.00050 -0.00188 -0.00066
Br1 0.00043 0.00018 -0.00053
Br2 -0.00042 0.00267 -0.00084
Br3 -0.00103 0.00208 -0.00020
Br4 0.00002 -0.00047 0.00006
Br5 -0.00138 0.00110 0.00029
Br6 -0.00067 -0.00255 0.00003
Br7 -0.00085 0.00092 0.00195
Br8 0.00027 0.00034 0.00004
Br9 -0.00229 -0.00189 -0.00155
Br10 -0.00028 0.00028 -0.00027
Br11 0.00001 0.00058 0.00030
Br12 -0.00014 -0.00029 -0.00002
Br13 0.00133 -0.00036 -0.00298
Br14 0.00027 -0.00042 -0.00170
Br15 -0.00059 0.00016 0.00180
Br16 -0.00013 0.00083 0.00047
Br17 -0.00123 -0.00017 0.00007
Br18 -0.00023 0.00004 0.00128
Br19 -0.00053 0.00075 -0.00022
Br20 -0.00017 -0.00010 0.00031
Br21 0.00098 0.00044 -0.00079
Br22 0.00169 0.00080 -0.00398
Br23 -0.00065 0.00069 0.00072
Br24 0.00059 0.00011 0.00082
Br25 -0.00088 -0.00132 -0.00017
Br26 -0.00170 0.00086 -0.00033
Br27 -0.00137 0.00161 -0.00262
Br28 -0.00066 -0.00044 -0.00084
Br29 0.00026 0.00027 -0.00003
Br30 0.00333 0.00526 0.00028
Br31 -0.00471 0.00868 -0.00096
Br32 -0.00005 -0.00132 0.00069
Br33 0.00071 0.00123 -0.00036
Br34 -0.00013 0.00023 0.00010
Br35 -0.00007 0.00009 -0.00025
Br36 -0.00388 -0.00033 0.00657
Te1 -0.00054 0.00241 0.00016
Te2 -0.00197 -0.00109 0.00468
Te3 0.00150 -0.00161 0.00118
Te4 0.00291 -0.00177 0.00007
Te5 0.00264 -0.00273 -0.00235
Te6 0.00181 0.00185 -0.00033
Er1 -0.00013 0.00029 0.00130
Er2 -0.01882 0.05624 -0.00362
Er3 0.00134 -0.00118 0.00266
Er4 0.00024 -0.00002 -0.00052
Er5 0.00152 -0.00092 -0.00058
Er6 -0.00218 0.01077 -0.00277

Cl8 moved by -0.00298 -0.01470 -0.00001
Cl1 0.00060 0.00191 0.00106
Cl2 -0.00041 -0.00152 0.00099
Cl3 -0.00032 -0.00090 0.00085
Cl4 -0.00309 0.00025 0.00538
Cl5 -0.00371 -0.00064 0.00371
Cl6 0.00223 -0.00478 0.00374
Cl7 -0.00207 -0.00106 0.00290
Cl8 -0.02244 0.08654 -0.01349
K1 0.00051 0.00010 -0.00079
K2 0.00040 0.00070 0.00017
Br1 0.00078 -0.00035 -0.00036
Br2 -0.00052 0.00187 -0.00067
Br3 -0.00039 0.00061 0.00037
Br4 -0.00034 -0.00073 0.00040
Br5 0.00023 0.00080 -0.00034
Br6 -0.00038 -0.00135 -0.00007
Br7 0.00028 -0.00035 0.00124
Br8 0.00066 0.00054 0.00028
Br9 0.00379 0.00031 0.00185
Br10 -0.00042 -0.00015 -0.00005
Br11 -0.00022 0.00072 -0.00016
Br12 0.00000 -0.00042 0.00069
Br13 -0.00002 -0.00060 -0.00018
Br14 0.00073 -0.00016 -0.00195
Br15 -0.00047 -0.00022 0.00127
Br16 0.00091 -0.00043 0.00035
Br17 -0.00018 0.00093 0.00031
Br18 -0.00055 0.00008 0.00055
Br19 -0.00056 0.00131 0.00037
Br20 -0.00049 -0.00257 0.00082
Br21 0.00083 0.00060 -0.00078
Br22 0.00014 -0.00269 0.00188
Br23 -0.00150 -0.00117 0.00094
Br24 0.00017 0.00122 0.00076
Br25 -0.00022 -0.00074 -0.00001
Br26 -0.00005 -0.00051 -0.00029
Br27 -0.00025 -0.00022 -0.00142
Br28 -0.00152 -0.00130 -0.00173
Br29 0.00054 0.00022 0.00031
Br30 -0.00395 -0.00529 -0.00068
Br31 0.00438 -0.00584 0.00278
Br32 -0.00015 -0.00098 0.00055
Br33 -0.00076 -0.00174 -0.00002
Br34 -0.00006 0.00004 0.00029
Br35 -0.00039 -0.00052 0.00037
Br36 0.00297 0.00222 -0.00657
Te1 -0.00115 0.00028 0.00103
Te2 -0.00174 0.00028 -0.00369
Te3 0.00175 -0.00058 -0.00185
Te4 0.00201 0.00370 0.00125
Te5 0.00085 0.00204 -0.00217
Te6 0.00119 -0.00107 -0.00033
Er1 -0.00045 0.00068 0.00020
Er2 0.01898 -0.06220 0.00772
Er3 0.00059 -0.00019 -0.00519
Er4 0.00025 0.00289 0.00003
Er5 0.00125 0.00142 -0.00155
Er6 0.00171 -0.01094 -0.00107

Cl8 moved by 0.00296 0.00002 0.01471
Cl1 0.00412 -0.00042 0.00817
Cl2 -0.00027 -0.00115 0.00108
Cl3 -0.00048 -0.00065 0.00097
Cl4 -0.00630 -0.00031 0.00904
Cl5 -0.00222 -0.00078 -0.00052
Cl6 0.00234 -0.00598 0.00139
Cl7 -0.00227 -0.00164 0.00305
Cl8 0.01293 0.01392 -0.07389
K1 0.00048 0.00033 -0.00131
K2 0.00050 -0.00002 0.00029
Br1 0.00065 -0.00017 -0.00016
Br2 -0.00039 0.00212 -0.00057
Br3 -0.00010 -0.00062 0.00005
Br4 -0.00036 -0.00078 0.00044
Br5 -0.00035 0.00071 0.00008
Br6 -0.00026 -0.00115 -0.00008
Br7 -0.00017 0.00007 0.00156
Br8 0.00083 0.00079 0.00043
Br9 0.00649 -0.00546 0.00214
Br10 -0.00039 0.00018 0.00017
Br11 -0.00033 0.00079 -0.00043
Br12 0.00004 -0.00045 0.00092
Br13 0.00039 -0.00053 -0.00131
Br14 0.00041 -0.00031 -0.00112
Br15 -0.00047 -0.00011 0.00110
Br16 0.00056 -0.00001 0.00031
Br17 -0.00056 0.00059 0.00042
Br18 -0.00083 0.00005 0.00537
Br19 -0.00051 0.00142 0.00232
Br20 -0.00029 -0.00152 -0.00010
Br21 0.00077 0.00058 -0.00051
Br22 -0.00031 -0.00371 0.00044
Br23 -0.00120 -0.00069 0.00082
Br24 0.00046 0.00075 0.00088
Br25 0.00000 -0.00070 0.00014
Br26 -0.00048 -0.00016 -0.00040
Br27 0.00002 -0.00071 -0.00144
Br28 -0.00117 -0.00079 -0.00140
Br29 0.00024 0.00035 0.00074
Br30 -0.00089 0.00017 -0.00195
Br31 0.00057 -0.00108 0.00136
Br32 0.00013 -0.00098 0.00078
Br33 0.00045 0.00047 -0.00055
Br34 -0.00015 0.00026 0.00040
Br35 -0.00040 -0.00022 0.00059
Br36 -0.00389 0.00766 -0.00096
Te1 -0.00115 -0.00018 -0.00080
Te2 -0.00146 0.00471 0.00094
Te3 0.00195 -0.00080 -0.00268
Te4 0.00214 0.00059 0.00221
Te5 0.00127 0.00073 -0.00122
Te6 0.00052 0.00008 -0.00415
Er1 -0.00036 0.00016 -0.00036
Er2 -0.00074 -0.00576 0.01178
Er3 0.00047 0.00373 -0.00252
Er4 0.00020 0.00184 -0.00065
Er5 0.00130 0.00063 -0.00195
Er6 -0.01143 -0.00585 0.04067

Cl8 moved by -0.00296 -0.00002 -0.01471
Cl1 -0.00469 0.00018 -0.00662
Cl2 -0.00048 -0.00056 0.00065
Cl3 -0.00066 -0.00026 0.00039
Cl4 0.00606 0.00190 -0.00615
Cl5 0.00362 0.00223 0.00163
Cl6 -0.00096 0.00248 -0.00331
Cl7 -0.00029 -0.00023 -0.00038
Cl8 -0.01439 -0.01517 0.07664
K1 0.00051 0.00061 0.00048
K2 0.00040 -0.00117 -0.00079
Br1 0.00056 0.00000 -0.00072
Br2 -0.00055 0.00243 -0.00095
Br3 -0.00132 0.00330 0.00011
Br4 0.00005 -0.00043 0.00002
Br5 -0.00080 0.00119 -0.00014
Br6 -0.00079 -0.00276 0.00004
Br7 -0.00039 0.00050 0.00163
Br8 0.00010 0.00008 -0.00011
Br9 -0.00491 0.00375 -0.00184
Br10 -0.00032 -0.00006 -0.00049
Br11 0.00014 0.00051 0.00057
Br12 -0.00018 -0.00026 -0.00025
Br13 0.00094 -0.00043 -0.00188
Br14 0.00058 -0.00027 -0.00254
Br15 -0.00059 0.00005 0.00198
Br16 0.00021 0.00041 0.00052
Br17 -0.00086 0.00016 -0.00005
Br18 0.00003 0.00007 -0.00343
Br19 -0.00058 0.00064 -0.00216
Br20 -0.00037 -0.00115 0.00123
Br21 0.00104 0.00046 -0.00107
Br22 0.00212 0.00178 -0.00256
Br23 -0.00094 0.00022 0.00084
Br24 0.00030 0.00058 0.00070
Br25 -0.00110 -0.00136 -0.00032
Br26 -0.00127 0.00051 -0.00022
Br27 -0.00165 0.00212 -0.00260
Br28 -0.00101 -0.00094 -0.00118
Br29 0.00056 0.00013 -0.00047
Br30 0.00037 -0.00002 0.00157
Br31 -0.00102 0.00410 0.00041
Br32 -0.00033 -0.00133 0.00046
Br33 -0.00050 -0.00099 0.00016
Br34 -0.00004 0.00003 -0.00001
Br35 -0.00006 -0.00020 -0.00048
Br36 0.00299 -0.00587 0.00105
Te1 -0.00054 0.00291 0.00199
Te2 -0.00221 -0.00545 0.00016
Te3 0.00130 -0.00142 0.00203
Te4 0.00278 0.00133 -0.00088
Te5 0.00223 -0.00145 -0.00332
Te6 0.00246 0.00073 0.00350
Er1 -0.00021 0.00082 0.00188
Er2 -0.00088 0.00358 -0.00832
Er3 0.00144 -0.00521 -0.00006
Er4 0.00030 0.00102 0.00017
Er5 0.00148 -0.00014 -0.00017
Er6 0.01231 0.00634 -0.04735

K1 moved by 0.01500 0.00000 0.00004
Cl1 -0.00020 -0.00017 0.00083
Cl2 -0.00037 -0.00082 0.00088
Cl3 -0.00057 -0.00044 0.00070
Cl4 -0.00029 0.00081 0.00169
Cl5 0.00077 0.00074 0.00047
Cl6 0.00067 -0.00179 -0.00094
Cl7 -0.00116 -0.00019 0.00197
Cl8 -0.00004 -0.00025 -0.00018
K1 -0.01755 0.00244 -0.00257
K2 0.00045 -0.00060 -0.00022
Br1 0.00060 -0.00012 -0.00036
Br2 -0.00045 0.00234 -0.00074
Br3 -0.00073 0.00135 0.00008
Br4 -0.00055 -0.00074 0.00032
Br5 -0.00057 0.00096 -0.00003
Br6 0.00207 -0.00251 0.00270
Br7 -0.00030 0.00031 0.00161
Br8 0.00095 0.00080 0.00035
Br9 0.00077 -0.00081 0.00017
Br10 -0.00038 0.00001 -0.00011
Br11 -0.00012 0.00067 0.00002
Br12 -0.00052 0.00083 -0.00062
Br13 0.00062 -0.00048 -0.00156
Br14 0.00073 -0.00019 -0.00197
Br15 -0.00054 -0.00002 0.00152
Br16 0.00036 0.00022 0.00040
Br17 -0.00057 -0.00198 -0.00387
Br18 -0.00063 0.00011 0.00059
Br19 0.00766 0.00052 -0.00032
Br20 -0.00032 -0.00129 0.00051
Br21 0.00106 0.00051 -0.00062
Br22 0.00083 -0.00097 -0.00114
Br23 -0.00108 -0.00023 0.00083
Br24 0.00084 0.00294 0.00235
Br25 -0.00097 -0.00288 0.00166
Br26 -0.00090 0.00019 -0.00032
Br27 -0.00085 0.00066 -0.00213
Br28 -0.00111 -0.00079 -0.00131
Br29 0.00018 0.00048 0.00008
Br30 -0.00030 0.00004 -0.00022
Br31 -0.00023 0.00146 0.00087
Br32 0.00075 -0.00149 0.00075
Br33 -0.00001 -0.00016 -0.00021
Br34 -0.00033 0.00041 0.00012
Br35 -0.00027 -0.00026 0.00007
Br36 -0.00045 0.00089 -0.00003
Te1 -0.00366 -0.00073 -0.00016
Te2 -0.00164 -0.00033 0.00052
Te3 0.00365 -0.00112 0.00069
Te4 0.00245 0.00077 0.00077
Te5 0.00179 -0.00038 -0.00219
Te6 0.00885 0.00076 0.00035
Er1 0.00020 0.00106 0.00080
Er2 -0.00085 -0.00115 0.00189
Er3 0.00075 -0.00092 -0.00132
Er4 0.00029 0.00129 -0.00033
Er5 0.00135 0.00022 -0.00117
Er6 -0.00013 0.00004 -0.00193

K1 moved by -0.01500 0.00000 -0.00004
Cl1 -0.00025 -0.00005 0.00095
Cl2 -0.00037 -0.00089 0.00085
Cl3 -0.00057 -0.00047 0.00066
Cl4 -0.00005 0.00077 0.00133
Cl5 0.00063 0.00071 0.00058
Cl6 0.00073 -0.00178 -0.00095
Cl7 -0.00142 -0.00171 0.00066
Cl8 -0.00007 -0.00021 -0.00014
K1 0.01890 -0.00153 0.00187
K2 0.00045 -0.00058 -0.00027
Br1 0.00061 -0.00006 -0.00053
Br2 -0.00049 0.00220 -0.00077
Br3 -0.00070 0.00134 0.00008
Br4 0.00024 -0.00047 0.00014
Br5 -0.00058 0.00093 -0.00003
Br6 -0.00311 -0.00146 -0.00267
Br7 -0.00027 0.00026 0.00158
Br8 -0.00003 0.00008 -0.00003
Br9 0.00075 -0.00085 0.00014
Br10 -0.00033 0.00011 -0.00021
Br11 -0.00008 0.00063 0.00012
Br12 0.00039 -0.00151 0.00130
Br13 0.00070 -0.00048 -0.00161
Br14 0.00027 -0.00039 -0.00168
Br15 -0.00052 -0.00003 0.00155
Br16 0.00042 0.00017 0.00043
Br17 -0.00083 0.00272 0.00417
Br18 -0.00015 0.00001 0.00126
Br19 -0.00904 0.00165 0.00057
Br20 -0.00033 -0.00138 0.00063
Br21 0.00075 0.00053 -0.00095
Br22 0.00100 -0.00089 -0.00100
Br23 -0.00107 -0.00025 0.00083
Br24 -0.00012 -0.00166 -0.00084
Br25 -0.00013 0.00083 -0.00186
Br26 -0.00085 0.00017 -0.00029
Br27 -0.00079 0.00075 -0.00192
Br28 -0.00108 -0.00095 -0.00127
Br29 0.00062 0.00001 0.00019
Br30 -0.00025 0.00006 -0.00015
Br31 -0.00016 0.00149 0.00092
Br32 -0.00096 -0.00083 0.00048
Br33 -0.00006 -0.00038 -0.00018
Br34 0.00015 -0.00016 0.00026
Br35 -0.00020 -0.00017 0.00004
Br36 -0.00049 0.00094 0.00008
Te1 0.00198 0.00345 0.00136
Te2 -0.00206 -0.00043 0.00052
Te3 -0.00044 -0.00101 -0.00133
Te4 0.00247 0.00115 0.00055
Te5 0.00170 -0.00033 -0.00234
Te6 -0.00586 0.00003 -0.00112
Er1 -0.00077 -0.00008 0.00071
Er2 -0.00072 -0.00116 0.00162
Er3 0.00118 -0.00052 -0.00124
Er4 0.00020 0.00158 -0.00015
Er5 0.00142 0.00028 -0.00096
Er6 -0.00037 -0.00017 -0.00191

K1 moved by 0.00298 0.01470 0.00001
Cl1 -0.00043 0.00084 0.00071
Cl2 -0.00049 -0.00131 0.00081
Cl3 -0.00036 -0.00076 0.00063
Cl4 0.00022 0.00138 0.00145
Cl5 0.00112 0.00111 0.00008
Cl6 0.00039 -0.00145 -0.00137
Cl7 0.00004 0.00353 0.00675
Cl8 -0.00009 0.00014 -0.00030
K1 -0.00121 -0.01530 -0.00527
K2 0.00046 -0.00040 -0.00024
Br1 0.00087 -0.00051 -0.00030
Br2 -0.00054 0.00172 -0.00066
Br3 -0.00070 0.00124 0.00006
Br4 -0.00033 -0.00048 -0.00017
Br5 -0.00057 0.00093 0.00001
Br6 -0.00267 -0.00167 -0.00208
Br7 -0.00024 0.00015 0.00164
Br8 0.00030 -0.00056 0.00007
Br9 0.00076 -0.00074 0.00015
Br10 -0.00059 -0.00115 -0.00061
Br11 -0.00015 0.00065 0.00012
Br12 -0.00056 0.00277 -0.00246
Br13 0.00078 -0.00045 -0.00170
Br14 0.00018 -0.00039 -0.00105
Br15 -0.00048 -0.00006 0.00140
Br16 0.00073 -0.00017 0.00046
Br17 -0.00001 0.00301 0.00284
Br18 -0.00011 0.00066 0.00114
Br19 0.00040 0.00267 0.00130
Br20 -0.00035 -0.00156 0.00063
Br21 0.00174 -0.00018 -0.00054
Br22 0.00088 -0.00094 -0.00112
Br23 -0.00121 -0.00062 0.00077
Br24 0.00115 0.00473 0.00277
Br25 0.00074 0.00360 -0.00338
Br26 -0.00053 -0.00017 -0.00034
Br27 -0.00117 0.00057 -0.00297
Br28 -0.00106 -0.00109 -0.00106
Br29 0.00071 -0.00033 0.00031
Br30 -0.00016 0.00012 -0.00017
Br31 -0.00028 0.00146 0.00082
Br32 0.00079 -0.00270 0.00076
Br33 -0.00007 -0.00038 -0.00022
Br34 -0.00010 -0.00015 -0.00028
Br35 -0.00022 -0.00108 -0.00060
Br36 -0.00058 0.00131 0.00006
Te1 -0.00194 0.00568 -0.00202
Te2 -0.00183 -0.00025 0.00088
Te3 0.00460 -0.00077 0.00396
Te4 0.00245 0.00128 0.00046
Te5 0.00122 0.00084 -0.00210
Te6 -0.00160 -0.00725 -0.00278
Er1 0.00009 0.00368 0.00204
Er2 -0.00085 -0.00159 0.00174
Er3 -0.00022 -0.00255 0.00169
Er4 0.00017 0.00231 -0.00050
Er5 0.00124 0.00208 -0.00054
Er6 -0.00033 -0.00148 -0.00167

K1 moved by -0.00298 -0.01470 -0.00001
Cl1 -0.00003 -0.00106 0.00107
Cl2 -0.00026 -0.00040 0.00092
Cl3 -0.00078 -0.00015 0.00073
Cl4 -0.00056 0.00019 0.00158
Cl5 0.00028 0.00034 0.00098
Cl6 0.00102 -0.00212 -0.00052
Cl7 -0.00259 -0.00534 -0.00385
Cl8 -0.00002 -0.00060 -0.00002
K1 0.00212 0.01602 0.00430
K2 0.00044 -0.00079 -0.00025
Br1 0.00034 0.00034 -0.00058
Br2 -0.00040 0.00283 -0.00085
Br3 -0.00073 0.00144 0.00010
Br4 0.00003 -0.00072 0.00063
Br5 -0.00058 0.00096 -0.00007
Br6 0.00166 -0.00229 0.00211
Br7 -0.00033 0.00042 0.00155
Br8 0.00062 0.00143 0.00024
Br9 0.00075 -0.00092 0.00016
Br10 -0.00012 0.00128 0.00029
Br11 -0.00005 0.00065 0.00002
Br12 0.00050 -0.00327 0.00308
Br13 0.00054 -0.00051 -0.00147
Br14 0.00082 -0.00019 -0.00261
Br15 -0.00059 0.00000 0.00167
Br16 0.00005 0.00057 0.00037
Br17 -0.00139 -0.00222 -0.00245
Br18 -0.00066 -0.00055 0.00069
Br19 -0.00144 -0.00059 -0.00115
Br20 -0.00030 -0.00111 0.00050
Br21 0.00007 0.00122 -0.00104
Br22 0.00095 -0.00093 -0.00102
Br23 -0.00094 0.00014 0.00089
Br24 -0.00045 -0.00344 -0.00127
Br25 -0.00189 -0.00559 0.00309
Br26 -0.00122 0.00052 -0.00027
Br27 -0.00046 0.00084 -0.00108
Br28 -0.00112 -0.00064 -0.00151
Br29 0.00009 0.00082 -0.00004
Br30 -0.00039 -0.00002 -0.00021
Br31 -0.00012 0.00149 0.00097
Br32 -0.00103 0.00035 0.00048
Br33 0.00001 -0.00015 -0.00018
Br34 -0.00010 0.00044 0.00066
Br35 -0.00025 0.00066 0.00072
Br36 -0.00035 0.00052 -0.00002
Te1 0.00029 -0.00298 0.00327
Te2 -0.00187 -0.00050 0.00016
Te3 -0.00132 -0.00147 -0.00458
Te4 0.00248 0.00064 0.00085
Te5 0.00228 -0.00155 -0.00242
Te6 0.00459 0.00803 0.00214
Er1 -0.00067 -0.00272 -0.00053
Er2 -0.00072 -0.00072 0.00178
Er3 0.00215 0.00110 -0.00424
Er4 0.00032 0.00055 0.00001
Er5 0.00153 -0.00159 -0.00159
Er6 -0.00017 0.00136 -0.00217

K1 moved by 0.00296 0.00002 0.01471
Cl1 -0.00068 0.00005 0.00010
Cl2 -0.00025 -0.00068 0.00099
Cl3 -0.00068 -0.00028 0.00081
Cl4 0.00026 0.00076 0.00088
Cl5 0.00102 0.00077 -0.00043
Cl6 0.00025 -0.00195 -0.00175
Cl7 -0.00067 0.00511 0.01076
Cl8 0.00009 0.00011 -0.00109
K1 -0.00525 -0.00365 -0.03379
K2 0.00047 -0.00059 0.00001
Br1 0.00056 -0.00001 -0.00012
Br2 -0.00036 0.00262 -0.00060
Br3 -0.00065 0.00116 0.00000
Br4 -0.00047 -0.00107 0.00062
Br5 -0.00043 0.00098 -0.00006
Br6 0.00375 -0.00221 0.00358
Br7 -0.00025 0.00037 0.00151
Br8 0.00136 0.00145 0.00062
Br9 0.00055 -0.00103 -0.00010
Br10 -0.00028 0.00045 0.00031
Br11 -0.00032 0.00079 -0.00048
Br12 -0.00008 -0.00125 0.00175
Br13 0.00085 -0.00037 -0.00224
Br14 0.00064 -0.00013 -0.00176
Br15 -0.00049 -0.00001 0.00116
Br16 0.00032 0.00028 0.00031
Br17 -0.00319 0.00445 0.00851
Br18 -0.00034 0.00048 0.00066
Br19 0.00023 0.00188 0.00356
Br20 -0.00026 -0.00103 -0.00005
Br21 0.00062 0.00092 -0.00052
Br22 0.00067 -0.00100 -0.00147
Br23 -0.00110 -0.00028 0.00075
Br24 0.00217 0.00313 0.00295
Br25 0.00108 -0.00504 0.00502
Br26 -0.00093 0.00020 -0.00040
Br27 0.00001 -0.00011 -0.00191
Br28 -0.00120 -0.00013 -0.00172
Br29 0.00034 0.00035 0.00100
Br30 -0.00017 0.00008 -0.00070
Br31 -0.00052 0.00142 0.00059
Br32 0.00039 -0.00084 0.00095
Br33 0.00017 0.00041 -0.00029
Br34 -0.00036 0.00048 0.00065
Br35 -0.00036 -0.00003 0.00062
Br36 -0.00038 0.00129 -0.00074
Te1 -0.00322 -0.00376 -0.00057
Te2 -0.00166 0.00016 0.00192
Te3 0.00378 0.00074 -0.00350
Te4 0.00239 -0.00024 0.00215
Te5 0.00181 -0.00029 -0.00126
Te6 0.00190 -0.00315 -0.00130
Er1 -0.00079 -0.00003 -0.00077
Er2 -0.00073 -0.00152 0.00335
Er3 -0.00120 0.00006 0.00355
Er4 0.00026 0.00052 -0.00057
Er5 0.00126 -0.00029 -0.00183
Er6 0.00010 -0.00054 0.00038

K1 moved by -0.00296 -0.00002 -0.01471
Cl1 0.00022 -0.00028 0.00168
Cl2 -0.00050 -0.00104 0.00074
Cl3 -0.00046 -0.00063 0.00054
Cl4 -0.00060 0.00081 0.00214
Cl5 0.00038 0.00068 0.00148
Cl6 0.00115 -0.00163 -0.00014
Cl7 -0.00186 -0.00657 -0.00751
Cl8 -0.00020 -0.00057 0.00077
K1 0.00609 0.00430 0.03299
K2 0.00043 -0.00060 -0.00051
Br1 0.00065 -0.00017 -0.00077
Br2 -0.00059 0.00192 -0.00091
Br3 -0.00077 0.00152 0.00016
Br4 0.00015 -0.00014 -0.00016
Br5 -0.00072 0.00091 0.00001
Br6 -0.00468 -0.00185 -0.00350
Br7 -0.00032 0.00020 0.00168
Br8 -0.00043 -0.00057 -0.00030
Br9 0.00096 -0.00063 0.00041
Br10 -0.00042 -0.00033 -0.00063
Br11 0.00012 0.00051 0.00062
Br12 -0.00007 0.00053 -0.00107
Br13 0.00047 -0.00060 -0.00093
Br14 0.00036 -0.00046 -0.00189
Br15 -0.00057 -0.00005 0.00192
Br16 0.00046 0.00012 0.00052
Br17 0.00199 -0.00385 -0.00851
Br18 -0.00043 -0.00037 0.00117
Br19 -0.00127 0.00019 -0.00342
Br20 -0.00040 -0.00165 0.00119
Br21 0.00119 0.00011 -0.00106
Br22 0.00116 -0.00086 -0.00067
Br23 -0.00105 -0.00020 0.00091
Br24 -0.00151 -0.00189 -0.00148
Br25 -0.00230 0.00322 -0.00546
Br26 -0.00082 0.00015 -0.00022
Br27 -0.00163 0.00151 -0.00214
Br28 -0.00098 -0.00161 -0.00086
Br29 0.00046 0.00014 -0.00073
Br30 -0.00038 0.00002 0.00033
Br31 0.00013 0.00153 0.00120
Br32 -0.00059 -0.00147 0.00028
Br33 -0.00023 -0.00094 -0.00011
Br34 0.00017 -0.00020 -0.00026
Br35 -0.00011 -0.00039 -0.00051
Br36 -0.00055 0.00055 0.00078
Te1 0.00151 0.00646 0.00177
Te2 -0.00204 -0.00092 -0.00089
Te3 -0.00051 -0.00295 0.00280
Te4 0.00254 0.00217 -0.00083
Te5 0.00168 -0.00041 -0.00327
Te6 0.00107 0.00396 0.00065
Er1 0.00022 0.00102 0.00229
Er2 -0.00084 -0.00079 0.00017
Er3 0.00311 -0.00149 -0.00606
Er4 0.00024 0.00235 0.00009
Er5 0.00151 0.00078 -0.00029
Er6 -0.00059 0.00042 -0.00422

K2 moved by 0.01500 0.00000 0.00004
Cl1 -0.00023 -0.00016 0.00091
Cl2 -0.00034 -0.00080 0.00080
Cl3 -0.00065 -0.00045 0.00081
Cl4 -0.00018 0.00077 0.00153
Cl5 0.00068 0.00076 0.00062
Cl6 0.00074 -0.00190 -0.00092
Cl7 -0.00129 -0.00096 0.00134
Cl8 -0.00008 -0.00017 -0.00010
K1 0.00049 0.00048 -0.00039
K2 -0.01625 -0.00265 -0.00285
Br1 0.00066 -0.00010 -0.00051
Br2 -0.00050 0.00228 -0.00074
Br3 0.00189 0.00175 0.00271
Br4 -0.00015 -0.00062 0.00023
Br5 -0.00080 0.00104 0.00001
Br6 -0.00054 -0.00196 -0.00002
Br7 -0.00075 -0.00061 0.00233
Br8 0.00047 0.00041 0.00017
Br9 0.00126 -0.00121 0.00034
Br10 -0.00033 0.00008 -0.00019
Br11 -0.00070 0.00034 -0.00066
Br12 -0.00009 -0.00037 0.00028
Br13 0.00088 -0.00058 -0.00174
Br14 0.00046 -0.00029 -0.00181
Br15 -0.00080 -0.00012 0.00120
Br16 0.00083 0.00264 -0.00478
Br17 -0.00074 0.00035 0.00017
Br18 -0.00039 0.00005 0.00089
Br19 -0.00053 0.00098 0.00001
Br20 0.00568 -0.00090 0.00026
Br21 0.00081 0.00056 -0.00085
Br22 0.00107 -0.00092 -0.00091
Br23 0.00066 -0.00359 0.00389
Br24 0.00038 0.00066 0.00079
Br25 -0.00058 -0.00105 -0.00011
Br26 -0.00136 0.00220 0.00134
Br27 -0.00084 0.00061 -0.00207
Br28 -0.00108 -0.00082 -0.00138
Br29 0.00038 0.00025 0.00010
Br30 -0.00049 -0.00019 -0.00025
Br31 0.00066 0.00184 0.00109
Br32 -0.00014 -0.00114 0.00059
Br33 -0.00021 -0.00051 -0.00025
Br34 -0.00007 0.00003 0.00018
Br35 -0.00021 -0.00019 -0.00001
Br36 -0.00050 0.00095 0.00005
Te1 -0.00062 0.00131 0.00060
Te2 -0.00468 0.00178 -0.00021
Te3 0.00162 -0.00091 -0.00019
Te4 0.00376 0.00122 0.00150
Te5 0.00955 -0.00057 -0.00159
Te6 0.00155 0.00043 -0.00024
Er1 -0.00036 0.00049 0.00090
Er2 -0.00032 -0.00171 0.00178
Er3 0.00101 -0.00054 -0.00135
Er4 0.00012 0.00160 -0.00024
Er5 0.00147 0.00014 -0.00101
Er6 -0.00029 -0.00001 -0.00204

K2 moved by -0.01500 0.00000 -0.00004
Cl1 -0.00023 -0.00006 0.00087
Cl2 -0.00041 -0.00091 0.00093
Cl3 -0.00049 -0.00046 0.00054
Cl4 -0.00016 0.00081 0.00149
Cl5 0.00072 0.00070 0.00044
Cl6 0.00066 -0.00167 -0.00097
Cl7 -0.00127 -0.00091 0.00133
Cl8 -0.00004 -0.00028 -0.00022
K1 0.00049 0.00045 -0.00044
K2 0.01744 0.00143 0.00259
Br1 0.00055 -0.00008 -0.00038
Br2 -0.00044 0.00226 -0.00077
Br3 -0.00330 0.00100 -0.00248
Br4 -0.00016 -0.00058 0.00023
Br5 -0.00034 0.00086 -0.00007
Br6 -0.00051 -0.00194 -0.00002
Br7 0.00017 0.00122 0.00079
Br8 0.00045 0.00046 0.00015
Br9 0.00026 -0.00045 -0.00003
Br10 -0.00038 0.00004 -0.00013
Br11 0.00051 0.00095 0.00080
Br12 -0.00005 -0.00034 0.00040
Br13 0.00044 -0.00038 -0.00143
Br14 0.00054 -0.00029 -0.00185
Br15 -0.00026 0.00005 0.00189
Br16 -0.00004 -0.00222 0.00551
Br17 -0.00067 0.00041 0.00020
Br18 -0.00039 0.00006 0.00095
Br19 -0.00055 0.00108 0.00014
Br20 -0.00652 -0.00187 0.00097
Br21 0.00100 0.00048 -0.00072
Br22 0.00075 -0.00094 -0.00124
Br23 -0.00290 0.00319 -0.00236
Br24 0.00038 0.00067 0.00080
Br25 -0.00052 -0.00101 -0.00007
Br26 -0.00040 -0.00186 -0.00197
Br27 -0.00079 0.00080 -0.00198
Br28 -0.00111 -0.00092 -0.00120
Br29 0.00042 0.00023 0.00017
Br30 -0.00006 0.00029 -0.00013
Br31 -0.00106 0.00113 0.00069
Br32 -0.00006 -0.00117 0.00064
Br33 0.00015 0.00000 -0.00015
Br34 -0.00011 0.00025 0.00021
Br35 -0.00026 -0.00023 0.00012
Br36 -0.00043 0.00088 0.00000
Te1 -0.00108 0.00139 0.00060
Te2 0.00099 -0.00255 0.00125
Te3 0.00163 -0.00129 -0.00047
Te4 0.00112 0.00064 -0.00016
Te5 -0.00607 -0.00014 -0.00305
Te6 0.00145 0.00036 -0.00042
Er1 -0.00022 0.00049 0.00061
Er2 -0.00125 -0.00060 0.00173
Er3 0.00091 -0.00091 -0.00118
Er4 0.00039 0.00127 -0.00025
Er5 0.00130 0.00036 -0.00111
Er6 -0.00021 -0.00012 -0.00180

K2 moved by 0.00298 0.01470 0.00001
Cl1 -0.00010 -0.00061 0.00099
Cl2 -0.00018 0.00011 0.00101
Cl3 -0.00099 0.00011 0.00081
Cl4 -0.00038 0.00047 0.00160
Cl5 0.00043 0.00021 0.00040
Cl6 0.00083 -0.00245 -0.00105
Cl7 -0.00133 -0.00112 0.00132
Cl8 0.00014 -0.00155 0.00039
K1 0.00049 0.00066 -0.00041
K2 -0.00491 -0.01696 0.00681
Br1 0.00029 0.00024 -0.00005
Br2 -0.00021 0.00255 -0.00037
Br3 0.00241 0.00174 0.00308
Br4 -0.00015 -0.00063 0.00017
Br5 -0.00032 0.00095 0.00018
Br6 -0.00054 -0.00203 0.00000
Br7 -0.00161 0.00564 -0.00595
Br8 0.00048 0.00055 0.00017
Br9 0.00108 -0.00194 0.00028
Br10 -0.00029 0.00043 -0.00009
Br11 0.00087 0.00123 0.00186
Br12 -0.00006 -0.00037 0.00022
Br13 0.00108 -0.00059 -0.00244
Br14 0.00034 -0.00025 -0.00167
Br15 -0.00088 0.00056 0.00114
Br16 -0.00012 0.00341 -0.00418
Br17 -0.00105 0.00000 0.00014
Br18 -0.00042 0.00003 0.00096
Br19 -0.00050 0.00077 -0.00006
Br20 0.00136 0.00053 -0.00081
Br21 0.00088 0.00054 -0.00076
Br22 0.00014 -0.00162 -0.00128
Br23 -0.00238 0.00332 -0.00125
Br24 0.00050 0.00029 0.00083
Br25 -0.00092 -0.00135 -0.00008
Br26 -0.00220 0.00611 0.00360
Br27 -0.00087 0.00039 -0.00229
Br28 -0.00084 -0.00098 -0.00047
Br29 0.00026 0.00033 0.00010
Br30 -0.00064 -0.00058 -0.00042
Br31 -0.00080 0.00009 0.00068
Br32 -0.00004 -0.00115 0.00068
Br33 -0.00019 -0.00077 0.00021
Br34 -0.00002 -0.00009 0.00021
Br35 -0.00011 0.00019 -0.00002
Br36 -0.00049 0.00009 0.00069
Te1 -0.00075 0.00138 0.00018
Te2 -0.00175 0.00463 0.00303
Te3 0.00165 -0.00057 0.00003
Te4 0.00055 0.00192 -0.00252
Te5 0.00781 -0.00825 0.00104
Te6 0.00204 0.00155 -0.00037
Er1 -0.00026 0.00001 0.00083
Er2 -0.00092 0.00184 0.00053
Er3 0.00099 0.00038 -0.00106
Er4 0.00123 -0.00017 -0.00285
Er5 0.00151 -0.00114 -0.00121
Er6 -0.00014 0.00189 -0.00250

K2 moved by -0.00298 -0.01470 -0.00001
Cl1 -0.00035 0.00039 0.00080
Cl2 -0.00057 -0.00182 0.00071
Cl3 -0.00016 -0.00102 0.00055
Cl4 0.00004 0.00111 0.00143
Cl5 0.00096 0.00125 0.00066
Cl6 0.00058 -0.00113 -0.00084
Cl7 -0.00123 -0.00076 0.00136
Cl8 -0.00025 0.00109 -0.00071
K1 0.00050 0.00027 -0.00043
K2 0.00582 0.01593 -0.00746
Br1 0.00092 -0.00042 -0.00083
Br2 -0.00073 0.00199 -0.00114
Br3 -0.00374 0.00104 -0.00277
Br4 -0.00016 -0.00057 0.00029
Br5 -0.00082 0.00094 -0.00025
Br6 -0.00051 -0.00187 -0.00004
Br7 0.00108 -0.00515 0.00940
Br8 0.00045 0.00032 0.00015
Br9 0.00043 0.00029 0.00003
Br10 -0.00042 -0.00031 -0.00023
Br11 -0.00106 0.00001 -0.00174
Br12 -0.00008 -0.00034 0.00045
Br13 0.00024 -0.00038 -0.00073
Br14 0.00066 -0.00033 -0.00199
Br15 -0.00018 -0.00062 0.00193
Br16 0.00092 -0.00305 0.00498
Br17 -0.00036 0.00075 0.00023
Br18 -0.00036 0.00008 0.00088
Br19 -0.00058 0.00130 0.00021
Br20 -0.00207 -0.00321 0.00196
Br21 0.00092 0.00050 -0.00082
Br22 0.00169 -0.00025 -0.00086
Br23 0.00021 -0.00380 0.00289
Br24 0.00026 0.00104 0.00075
Br25 -0.00018 -0.00071 -0.00010
Br26 0.00037 -0.00592 -0.00444
Br27 -0.00076 0.00101 -0.00176
Br28 -0.00134 -0.00076 -0.00211
Br29 0.00054 0.00015 0.00017
Br30 0.00009 0.00067 0.00004
Br31 0.00038 0.00289 0.00111
Br32 -0.00017 -0.00116 0.00055
Br33 0.00012 0.00023 -0.00061
Br34 -0.00016 0.00036 0.00018
Br35 -0.00035 -0.00062 0.00013
Br36 -0.00044 0.00174 -0.00064
Te1 -0.00094 0.00132 0.00102
Te2 -0.00193 -0.00538 -0.00196
Te3 0.00160 -0.00163 -0.00069
Te4 0.00437 0.00004 0.00386
Te5 -0.00435 0.00758 -0.00554
Te6 0.00097 -0.00076 -0.00029
Er1 -0.00031 0.00097 0.00069
Er2 -0.00064 -0.00413 0.00299
Er3 0.00092 -0.00182 -0.00148
Er4 -0.00073 0.00303 0.00236
Er5 0.00127 0.00163 -0.00091
Er6 -0.00036 -0.00201 -0.00135

K2 moved by 0.00296 0.00002 0.01471
Cl1 -0.00010 -0.00031 0.00103
Cl2 -0.00083 -0.00092 0.00008
Cl3 -0.00025 -0.00043 0.00004
Cl4 -0.00029 0.00060 0.00166
Cl5 0.00063 0.00063 0.00087
Cl6 0.00088 -0.00225 -0.00075
Cl7 -0.00125 -0.00105 0.00126
Cl8 0.00000 -0.00065 0.00038
K1 0.00052 0.00047 -0.00016
K2 -0.00549 0.00680 -0.03792
Br1 0.00081 -0.00014 -0.00128
Br2 -0.00084 0.00243 -0.00145
Br3 0.00349 0.00144 0.00356
Br4 -0.00002 -0.00065 0.00022
Br5 -0.00113 0.00157 0.00052
Br6 -0.00047 -0.00176 -0.00009
Br7 -0.00011 -0.00805 0.01325
Br8 0.00027 0.00064 -0.00007
Br9 0.00163 -0.00183 0.00059
Br10 -0.00015 -0.00018 -0.00098
Br11 -0.00006 0.00126 0.00149
Br12 -0.00028 -0.00050 -0.00021
Br13 0.00081 -0.00063 -0.00157
Br14 0.00068 -0.00040 -0.00246
Br15 -0.00049 -0.00057 0.00139
Br16 -0.00276 -0.00413 0.01073
Br17 -0.00077 0.00030 0.00008
Br18 -0.00034 0.00002 0.00046
Br19 -0.00046 0.00070 -0.00058
Br20 0.00015 -0.00217 0.00425
Br21 0.00065 0.00059 -0.00117
Br22 0.00063 -0.00134 -0.00082
Br23 0.00229 -0.00399 0.00459
Br24 0.00035 0.00071 0.00070
Br25 -0.00062 -0.00106 -0.00019
Br26 0.00087 0.00404 0.00418
Br27 -0.00096 -0.00004 -0.00247
Br28 -0.00040 -0.00017 -0.00125
Br29 0.00048 0.00024 -0.00036
Br30 -0.00033 -0.00007 0.00061
Br31 0.00028 0.00117 0.00122
Br32 -0.00042 -0.00109 0.00033
Br33 -0.00030 -0.00052 0.00021
Br34 0.00010 -0.00053 0.00011
Br35 -0.00013 -0.00053 -0.00068
Br36 -0.00059 0.00072 0.00060
Te1 -0.00064 0.00077 0.00193
Te2 -0.00417 0.00471 -0.00045
Te3 0.00155 0.00018 0.00119
Te4 0.00476 -0.00086 -0.00251
Te5 0.00183 0.00403 -0.00363
Te6 0.00157 0.00035 0.00075
Er1 -0.00023 0.00075 0.00222
Er2 -0.00126 -0.00057 0.00025
Er3 0.00096 0.00027 -0.00164
Er4 -0.00134 0.00081 0.00359
Er5 0.00166 0.00064 0.00113
Er6 -0.00038 0.00054 -0.00278

K2 moved by -0.00296 -0.00002 -0.01471
Cl1 -0.00036 0.00009 0.00075
Cl2 0.00008 -0.00079 0.00165
Cl3 -0.00089 -0.00048 0.00131
Cl4 -0.00005 0.00098 0.00137
Cl5 0.00076 0.00083 0.00018
Cl6 0.00052 -0.00132 -0.00114
Cl7 -0.00131 -0.00083 0.00142
Cl8 -0.00012 0.00019 -0.00070
K1 0.00047 0.00046 -0.00068
K2 0.00627 -0.00770 0.03757
Br1 0.00040 -0.00003 0.00040
Br2 -0.00010 0.00212 -0.00006
Br3 -0.00479 0.00138 -0.00327
Br4 -0.00030 -0.00056 0.00024
Br5 -0.00001 0.00032 -0.00057
Br6 -0.00058 -0.00214 0.00005
Br7 -0.00045 0.00816 -0.00950
Br8 0.00066 0.00023 0.00039
Br9 -0.00011 0.00017 -0.00028
Br10 -0.00055 0.00030 0.00066
Br11 -0.00014 0.00004 -0.00134
Br12 0.00014 -0.00021 0.00089
Br13 0.00051 -0.00033 -0.00160
Br14 0.00032 -0.00018 -0.00120
Br15 -0.00056 0.00052 0.00167
Br16 0.00379 0.00468 -0.01035
Br17 -0.00064 0.00045 0.00029
Br18 -0.00044 0.00009 0.00137
Br19 -0.00063 0.00136 0.00073
Br20 -0.00077 -0.00051 -0.00312
Br21 0.00116 0.00045 -0.00040
Br22 0.00120 -0.00052 -0.00132
Br23 -0.00462 0.00364 -0.00310
Br24 0.00041 0.00062 0.00088
Br25 -0.00049 -0.00100 0.00001
Br26 -0.00273 -0.00391 -0.00500
Br27 -0.00067 0.00144 -0.00157
Br28 -0.00178 -0.00156 -0.00132
Br29 0.00032 0.00025 0.00063
Br30 -0.00022 0.00017 -0.00099
Br31 -0.00067 0.00179 0.00056
Br32 0.00021 -0.00122 0.00090
Br33 0.00024 -0.00002 -0.00060
Br34 -0.00029 0.00081 0.00028
Br35 -0.00033 0.00010 0.00079
Br36 -0.00035 0.00112 -0.00056
Te1 -0.00106 0.00193 -0.00072
Te2 0.00045 -0.00546 0.00147
Te3 0.00171 -0.00239 -0.00185
Te4 0.00018 0.00278 0.00380
Te5 0.00163 -0.00476 -0.00088
Te6 0.00143 0.00044 -0.00141
Er1 -0.00034 0.00023 -0.00071
Er2 -0.00031 -0.00174 0.00326
Er3 0.00095 -0.00172 -0.00089
Er4 0.00184 0.00203 -0.00407
Er5 0.00112 -0.00015 -0.00324
Er6 -0.00012 -0.00066 -0.00106

Br1 moved by 0.01500 0.00000 0.00004
Cl1 -0.00021 -0.00030 0.00088
Cl2 0.01478 0.00239 0.00147
Cl3 -0.00284 0.00008 0.00494
Cl4 -0.00024 0.00067 0.00149
Cl5 0.00062 0.00060 0.00049
Cl6 0.00072 -0.00194 -0.00099
Cl7 -0.00133 -0.00110 0.00144
Cl8 -0.00002 -0.00041 -0.00012
K1 0.00049 0.00073 -0.00046
K2 0.00050 -0.00092 -0.00005
Br1 -0.06871 0.02329 -0.00762
Br2 0.01368 0.00456 0.00056
Br3 -0.00073 0.00143 -0.00006
Br4 0.00061 -0.00265 0.00172
Br5 -0.00033 0.00076 -0.00025
Br6 -0.00061 -0.00225 -0.00007
Br7 0.00341 -0.00014 -0.00233
Br8 0.00022 0.00029 -0.00012
Br9 0.00079 -0.00094 0.00019
Br10 0.00597 -0.00233 -0.00311
Br11 -0.00006 0.00056 -0.00031
Br12 0.00038 0.00070 0.00018
Br13 0.00055 -0.00047 -0.00128
Br14 0.00062 -0.00033 -0.00213
Br15 -0.00059 -0.00011 0.00134
Br16 0.00028 0.00034 0.00034
Br17 -0.00087 0.00019 0.00019
Br18 -0.00039 0.00001 0.00102
Br19 -0.00054 0.00079 0.00003
Br20 -0.00022 -0.00101 0.00027
Br21 0.00107 0.00033 -0.00111
Br22 0.00088 -0.00093 -0.00100
Br23 -0.00104 -0.00011 0.00078
Br24 0.00055 0.00046 0.00081
Br25 -0.00067 -0.00113 -0.00011
Br26 -0.00111 0.00035 -0.00038
Br27 -0.00072 0.00066 -0.00188
Br28 -0.00207 -0.00160 -0.00191
Br29 0.00072 -0.00012 -0.00007
Br30 -0.00038 0.00000 -0.00011
Br31 -0.00014 0.00145 0.00094
Br32 -0.00023 -0.00147 0.00046
Br33 -0.00006 -0.00028 -0.00026
Br34 -0.00002 0.00029 0.00001
Br35 -0.00016 -0.00290 -0.00044
Br36 -0.00044 0.00077 0.00004
Te1 -0.00094 0.00203 0.00133
Te2 -0.00172 -0.00029 -0.00003
Te3 0.00225 -0.00039 -0.00108
Te4 0.00182 0.00117 0.00167
Te5 0.00201 -0.00077 -0.00166
Te6 0.00158 0.00117 -0.00049
Er1 -0.00002 0.00209 0.00243
Er2 -0.00075 -0.00087 0.00167
Er3 0.00096 -0.00033 -0.00131
Er4 0.00429 -0.00394 -0.00988
Er5 0.02861 -0.01855 0.01579
Er6 -0.00020 0.00039 -0.00188

Br1 moved by -0.01500 0.00000 -0.00004
Cl1 -0.00025 0.00008 0.00090
Cl2 -0.01560 -0.00406 0.00016
Cl3 0.00174 -0.00100 -0.00355
Cl4 -0.00009 0.00091 0.00153
Cl5 0.00077 0.00085 0.00057
Cl6 0.00068 -0.00163 -0.00091
Cl7 -0.00122 -0.00077 0.00123
Cl8 -0.00009 -0.00004 -0.00020
K1 0.00050 0.00019 -0.00037
K2 0.00040 -0.00026 -0.00045
Br1 0.07182 -0.02467 0.00859
Br2 -0.01462 -0.00013 -0.00221
Br3 -0.00070 0.00125 0.00022
Br4 -0.00091 0.00140 -0.00123
Br5 -0.00082 0.00113 0.00019
Br6 -0.00044 -0.00165 0.00003
Br7 -0.00398 0.00071 0.00555
Br8 0.00070 0.00057 0.00044
Br9 0.00072 -0.00071 0.00012
Br10 -0.00674 0.00258 0.00288
Br11 -0.00014 0.00074 0.00045
Br12 -0.00052 -0.00140 0.00048
Br13 0.00077 -0.00050 -0.00189
Br14 0.00038 -0.00025 -0.00153
Br15 -0.00047 0.00006 0.00173
Br16 0.00050 0.00006 0.00049
Br17 -0.00054 0.00056 0.00018
Br18 -0.00038 0.00010 0.00081
Br19 -0.00055 0.00128 0.00012
Br20 -0.00043 -0.00167 0.00087
Br21 0.00074 0.00071 -0.00046
Br22 0.00095 -0.00094 -0.00115
Br23 -0.00111 -0.00037 0.00088
Br24 0.00022 0.00088 0.00077
Br25 -0.00044 -0.00093 -0.00007
Br26 -0.00064 0.00000 -0.00023
Br27 -0.00091 0.00074 -0.00217
Br28 -0.00011 -0.00012 -0.00063
Br29 0.00008 0.00061 0.00035
Br30 -0.00017 0.00010 -0.00026
Br31 -0.00026 0.00151 0.00084
Br32 0.00002 -0.00084 0.00077
Br33 0.00000 -0.00025 -0.00013
Br34 -0.00017 0.00000 0.00038
Br35 -0.00028 0.00249 0.00056
Br36 -0.00049 0.00107 0.00000
Te1 -0.00074 0.00067 -0.00013
Te2 -0.00198 -0.00048 0.00107
Te3 0.00103 -0.00182 0.00043
Te4 0.00309 0.00076 -0.00036
Te5 0.00148 0.00007 -0.00287
Te6 0.00142 -0.00038 -0.00018
Er1 -0.00057 -0.00113 -0.00094
Er2 -0.00083 -0.00144 0.00185
Er3 0.00096 -0.00113 -0.00122
Er4 -0.00366 0.00674 0.00892
Er5 -0.02782 0.02032 -0.01928
Er6 -0.00030 -0.00052 -0.00196

Br1 moved by 0.00298 0.01470 0.00001
Cl1 -0.00026 0.00010 0.00088
Cl2 0.00030 0.00038 -0.00309
Cl3 -0.00064 -0.00257 -0.00245
Cl4 -0.00008 0.00092 0.00150
Cl5 0.00079 0.00086 0.00054
Cl6 0.00067 -0.00163 -0.00093
Cl7 -0.00113 -0.00076 0.00109
Cl8 -0.00010 0.00001 -0.00022
K1 0.00047 0.00010 -0.00034
K2 0.00045 -0.00032 -0.00026
Br1 0.01019 -0.02607 0.00653
Br2 0.00126 0.00135 0.00103
Br3 -0.00077 0.00155 0.00002
Br4 -0.00139 0.00080 -0.00087
Br5 -0.00063 0.00097 0.00023
Br6 -0.00041 -0.00158 0.00003
Br7 -0.00116 0.00067 0.00295
Br8 0.00071 0.00159 0.00128
Br9 0.00067 -0.00062 0.00009
Br10 -0.00101 0.00052 0.00115
Br11 0.00003 0.00069 0.00058
Br12 0.00112 0.00333 -0.00090
Br13 0.00076 -0.00052 -0.00193
Br14 0.00040 -0.00021 -0.00150
Br15 -0.00050 0.00001 0.00157
Br16 0.00053 0.00004 0.00046
Br17 -0.00048 0.00064 0.00020
Br18 -0.00040 0.00016 0.00085
Br19 -0.00064 0.00125 0.00004
Br20 -0.00040 -0.00171 0.00074
Br21 0.00078 0.00060 -0.00055
Br22 0.00099 -0.00091 -0.00116
Br23 -0.00113 -0.00040 0.00086
Br24 0.00019 0.00097 0.00075
Br25 -0.00031 -0.00087 -0.00011
Br26 -0.00065 -0.00001 -0.00026
Br27 -0.00094 0.00073 -0.00219
Br28 -0.00047 0.00103 0.00259
Br29 0.00008 0.00035 0.00044
Br30 -0.00013 0.00015 -0.00033
Br31 -0.00028 0.00153 0.00083
Br32 0.00000 -0.00092 0.00074
Br33 0.00004 -0.00036 -0.00008
Br34 0.00010 0.00011 -0.00029
Br35 -0.00228 0.00328 0.00019
Br36 -0.00048 0.00110 -0.00004
Te1 -0.00099 0.00054 -0.00009
Te2 -0.00186 -0.00088 0.00124
Te3 0.00189 -0.00112 0.00091
Te4 0.00193 0.00167 -0.00105
Te5 0.00148 0.00014 -0.00255
Te6 0.00123 -0.00073 -0.00017
Er1 0.00019 -0.00008 -0.00122
Er2 -0.00084 -0.00154 0.00192
Er3 0.00093 -0.00115 -0.00111
Er4 -0.00038 0.00739 0.00047
Er5 -0.00711 0.01000 -0.00710
Er6 -0.00030 -0.00057 -0.00189

Br1 moved by -0.00298 -0.01470 -0.00001
Cl1 -0.00020 -0.00032 0.00090
Cl2 -0.00094 -0.00206 0.00477
Cl3 -0.00049 0.00163 0.00384
Cl4 -0.00026 0.00066 0.00152
Cl5 0.00061 0.00060 0.00052
Cl6 0.00074 -0.00195 -0.00096
Cl7 -0.00143 -0.00112 0.00160
Cl8 -0.00001 -0.00047 -0.00009
K1 0.00052 0.00083 -0.00050
K2 0.00045 -0.00086 -0.00023
Br1 -0.00884 0.02617 -0.00779
Br2 -0.00226 0.00320 -0.00257
Br3 -0.00065 0.00113 0.00014
Br4 0.00110 -0.00202 0.00136
Br5 -0.00052 0.00092 -0.00028
Br6 -0.00064 -0.00232 -0.00007
Br7 0.00056 -0.00010 0.00029
Br8 0.00021 -0.00069 -0.00093
Br9 0.00084 -0.00103 0.00022
Br10 0.00033 -0.00040 -0.00147
Br11 -0.00023 0.00061 -0.00044
Br12 -0.00133 -0.00422 0.00163
Br13 0.00055 -0.00045 -0.00124
Br14 0.00060 -0.00037 -0.00215
Br15 -0.00056 -0.00007 0.00152
Br16 0.00025 0.00036 0.00037
Br17 -0.00093 0.00011 0.00017
Br18 -0.00038 -0.00005 0.00099
Br19 -0.00045 0.00081 0.00011
Br20 -0.00026 -0.00096 0.00040
Br21 0.00103 0.00044 -0.00103
Br22 0.00083 -0.00096 -0.00098
Br23 -0.00102 -0.00008 0.00080
Br24 0.00057 0.00036 0.00083
Br25 -0.00079 -0.00119 -0.00007
Br26 -0.00109 0.00036 -0.00035
Br27 -0.00069 0.00067 -0.00186
Br28 -0.00171 -0.00280 -0.00525
Br29 0.00073 0.00014 -0.00017
Br30 -0.00042 -0.00005 -0.00004
Br31 -0.00012 0.00142 0.00096
Br32 -0.00020 -0.00139 0.00049
Br33 -0.00011 -0.00017 -0.00031
Br34 -0.00029 0.00016 0.00069
Br35 0.00176 -0.00361 -0.00011
Br36 -0.00045 0.00074 0.00009
Te1 -0.00071 0.00217 0.00129
Te2 -0.00184 0.00013 -0.00020
Te3 0.00136 -0.00109 -0.00157
Te4 0.00302 0.00023 0.00237
Te5 0.00202 -0.00084 -0.00198
Te6 0.00177 0.00152 -0.00049
Er1 -0.00076 0.00106 0.00273
Er2 -0.00073 -0.00076 0.00159
Er3 0.00098 -0.00030 -0.00144
Er4 0.00080 -0.00448 -0.00068
Er5 0.00989 -0.00971 0.00506
Er6 -0.00020 0.00045 -0.00196

Br1 moved by 0.00296 0.00002 0.01471
Cl1 -0.00006 -0.00013 0.00114
Cl2 0.00073 -0.00273 0.00303
Cl3 0.00329 -0.00357 0.01090
Cl4 -0.00023 0.00077 0.00184
Cl5 0.00064 0.00074 0.00098
Cl6 0.00087 -0.00168 -0.00061
Cl7 -0.00167 -0.00122 0.00198
Cl8 -0.00007 -0.00035 0.00014
K1 0.00058 0.00064 -0.00012
K2 0.00040 -0.00025 -0.00103
Br1 -0.02087 0.01323 -0.09109
Br2 0.00143 0.00384 -0.00218
Br3 -0.00048 0.00062 -0.00010
Br4 0.00074 -0.00298 0.00214
Br5 -0.00099 0.00132 0.00033
Br6 -0.00026 -0.00126 0.00005
Br7 -0.00409 0.00111 0.00724
Br8 0.00072 0.00275 0.00102
Br9 0.00105 -0.00116 0.00032
Br10 -0.00081 0.00247 -0.00113
Br11 -0.00008 0.00084 0.00068
Br12 -0.00034 -0.00161 0.00083
Br13 0.00068 -0.00052 -0.00149
Br14 0.00040 -0.00016 -0.00150
Br15 -0.00080 -0.00014 0.00258
Br16 0.00049 0.00006 0.00066
Br17 -0.00068 0.00037 0.00002
Br18 -0.00033 0.00009 0.00012
Br19 -0.00036 0.00050 -0.00078
Br20 -0.00037 -0.00155 0.00203
Br21 0.00089 0.00059 -0.00081
Br22 0.00075 -0.00104 -0.00100
Br23 -0.00101 -0.00021 0.00105
Br24 0.00031 0.00081 0.00063
Br25 -0.00063 -0.00101 -0.00029
Br26 -0.00069 0.00013 -0.00002
Br27 -0.00046 0.00069 -0.00131
Br28 -0.00009 0.00268 0.00060
Br29 0.00024 0.00051 -0.00017
Br30 -0.00034 -0.00003 0.00006
Br31 -0.00013 0.00128 0.00092
Br32 -0.00010 -0.00090 0.00053
Br33 0.00003 -0.00005 -0.00006
Br34 -0.00010 -0.00122 0.00128
Br35 -0.00031 -0.00131 -0.00162
Br36 -0.00053 0.00082 0.00035
Te1 -0.00166 -0.00051 0.00026
Te2 -0.00212 0.00106 0.00035
Te3 0.00162 0.00149 -0.00199
Te4 0.00335 -0.00042 -0.00129
Te5 0.00165 -0.00014 -0.00520
Te6 0.00152 0.00001 0.00170
Er1 -0.00024 -0.00169 0.00200
Er2 -0.00090 -0.00088 0.00114
Er3 0.00097 -0.00040 -0.00256
Er4 -0.01173 0.00562 0.04258
Er5 0.03051 -0.01579 0.02771
Er6 -0.00031 -0.00007 -0.00283

Br1 moved by -0.00296 -0.00002 -0.01471
Cl1 -0.00040 -0.00009 0.00065
Cl2 -0.00146 0.00101 -0.00130
Cl3 -0.00452 0.00277 -0.00987
Cl4 -0.00010 0.00081 0.00118
Cl5 0.00076 0.00072 0.00008
Cl6 0.00054 -0.00189 -0.00128
Cl7 -0.00089 -0.00066 0.00070
Cl8 -0.00004 -0.00011 -0.00045
K1 0.00041 0.00029 -0.00072
K2 0.00050 -0.00094 0.00054
Br1 0.02209 -0.01366 0.09276
Br2 -0.00237 0.00072 0.00069
Br3 -0.00094 0.00205 0.00027
Br4 -0.00103 0.00172 -0.00164
Br5 -0.00015 0.00057 -0.00039
Br6 -0.00078 -0.00263 -0.00009
Br7 0.00353 -0.00054 -0.00409
Br8 0.00020 -0.00182 -0.00068
Br9 0.00047 -0.00049 -0.00001
Br10 0.00014 -0.00233 0.00078
Br11 -0.00012 0.00047 -0.00053
Br12 0.00019 0.00091 -0.00018
Br13 0.00064 -0.00044 -0.00167
Br14 0.00060 -0.00042 -0.00215
Br15 -0.00026 0.00008 0.00050
Br16 0.00029 0.00034 0.00017
Br17 -0.00073 0.00038 0.00035
Br18 -0.00045 0.00003 0.00171
Br19 -0.00073 0.00156 0.00092
Br20 -0.00028 -0.00112 -0.00089
Br21 0.00093 0.00045 -0.00077
Br22 0.00108 -0.00083 -0.00114
Br23 -0.00114 -0.00026 0.00061
Br24 0.00045 0.00053 0.00096
Br25 -0.00047 -0.00105 0.00011
Br26 -0.00106 0.00022 -0.00059
Br27 -0.00117 0.00072 -0.00274
Br28 -0.00208 -0.00443 -0.00318
Br29 0.00056 -0.00002 0.00043
Br30 -0.00022 0.00013 -0.00043
Br31 -0.00026 0.00167 0.00086
Br32 -0.00010 -0.00141 0.00070
Br33 -0.00009 -0.00048 -0.00033
Br34 -0.00010 0.00145 -0.00084
Br35 -0.00014 0.00084 0.00172
Br36 -0.00041 0.00102 -0.00030
Te1 -0.00005 0.00319 0.00095
Te2 -0.00158 -0.00182 0.00067
Te3 0.00165 -0.00365 0.00134
Te4 0.00156 0.00235 0.00258
Te5 0.00184 -0.00056 0.00066
Te6 0.00148 0.00077 -0.00235
Er1 -0.00033 0.00266 -0.00045
Er2 -0.00067 -0.00142 0.00237
Er3 0.00095 -0.00104 0.00001
Er4 0.01350 -0.00326 -0.04510
Er5 -0.02903 0.01701 -0.03007
Er6 -0.00019 -0.00005 -0.00103

Br2 moved by 0.01500 0.00000 0.00004
Cl1 -0.00017 -0.00005 0.00098
Cl2 -0.00252 -0.00636 0.00118
Cl3 0.01055 -0.00452 -0.00116
Cl4 -0.00016 0.00082 0.00165
Cl5 0.00071 0.00078 0.00071
Cl6 0.00075 -0.00168 -0.00081
Cl7 -0.00130 -0.00092 0.00145
Cl8 -0.00008 -0.00018 -0.00008
K1 0.00051 0.00039 -0.00030
K2 0.00042 -0.00032 -0.00062
Br1 0.01479 -0.00107 -0.00130
Br2 -0.07321 0.00380 -0.02805
Br3 -0.00057 0.00101 0.00005
Br4 0.00115 0.00028 -0.00169
Br5 -0.00087 0.00118 0.00018
Br6 -0.00046 -0.00177 0.00001
Br7 -0.00164 0.00014 0.00519
Br8 0.00069 0.00052 0.00037
Br9 0.00086 -0.00092 0.00021
Br10 -0.00061 0.00104 0.00091
Br11 -0.00003 0.00072 0.00049
Br12 0.00188 -0.00133 0.00318
Br13 0.00068 -0.00059 -0.00167
Br14 0.00038 -0.00027 -0.00157
Br15 -0.00058 -0.00002 0.00198
Br16 0.00046 0.00010 0.00053
Br17 -0.00072 0.00038 0.00012
Br18 -0.00037 0.00007 0.00058
Br19 -0.00038 0.00076 -0.00016
Br20 -0.00038 -0.00160 0.00114
Br21 0.00080 0.00064 -0.00051
Br22 0.00086 -0.00098 -0.00110
Br23 -0.00107 -0.00029 0.00093
Br24 0.00023 0.00103 0.00070
Br25 -0.00085 0.00089 -0.00020
Br26 -0.00069 0.00008 -0.00017
Br27 -0.00055 0.00078 -0.00164
Br28 0.00533 0.00013 -0.00186
Br29 0.00016 0.00044 0.00026
Br30 -0.00024 0.00004 -0.00015
Br31 -0.00021 0.00141 0.00087
Br32 0.00007 -0.00085 0.00085
Br33 0.00006 -0.00016 -0.00002
Br34 -0.00013 0.00008 0.00002
Br35 0.00138 0.00466 0.00141
Br36 -0.00050 0.00095 0.00012
Te1 -0.00088 0.00095 -0.00001
Te2 -0.00196 0.00013 0.00075
Te3 0.00138 -0.00172 -0.00119
Te4 0.00298 0.00062 -0.00068
Te5 0.00160 -0.00014 -0.00345
Te6 0.00148 -0.00017 0.00052
Er1 -0.00009 -0.00045 -0.00081
Er2 -0.00086 -0.00121 0.00161
Er3 0.00088 -0.00071 -0.00169
Er4 0.03211 -0.01072 0.02231
Er5 0.00918 0.01443 0.00193
Er6 -0.00028 -0.00027 -0.00226

Br2 moved by -0.01500 0.00000 -0.00004
Cl1 -0.00028 -0.00017 0.00080
Cl2 0.00182 0.00462 0.00055
Cl3 -0.01180 0.00370 0.00250
Cl4 -0.00018 0.00076 0.00137
Cl5 0.00069 0.00067 0.00034
Cl6 0.00065 -0.00190 -0.00109
Cl7 -0.00126 -0.00095 0.00122
Cl8 -0.00004 -0.00028 -0.00024
K1 0.00048 0.00054 -0.00053
K2 0.00047 -0.00087 0.00013
Br1 -0.01353 0.00106 0.00053
Br2 0.07417 -0.00090 0.02802
Br3 -0.00086 0.00168 0.00012
Br4 -0.00145 -0.00150 0.00219
Br5 -0.00027 0.00071 -0.00024
Br6 -0.00059 -0.00214 -0.00005
Br7 0.00113 0.00042 -0.00199
Br8 0.00024 0.00035 -0.00005
Br9 0.00065 -0.00074 0.00010
Br10 -0.00011 -0.00096 -0.00126
Br11 -0.00017 0.00058 -0.00036
Br12 -0.00199 0.00059 -0.00245
Br13 0.00064 -0.00038 -0.00150
Br14 0.00062 -0.00031 -0.00209
Br15 -0.00048 -0.00003 0.00109
Br16 0.00032 0.00030 0.00030
Br17 -0.00069 0.00038 0.00026
Br18 -0.00041 0.00004 0.00126
Br19 -0.00071 0.00130 0.00031
Br20 -0.00028 -0.00107 -0.00001
Br21 0.00102 0.00039 -0.00106
Br22 0.00097 -0.00088 -0.00104
Br23 -0.00108 -0.00019 0.00073
Br24 0.00053 0.00030 0.00089
Br25 -0.00022 -0.00292 0.00003
Br26 -0.00106 0.00027 -0.00044
Br27 -0.00108 0.00063 -0.00241
Br28 -0.00746 -0.00196 -0.00080
Br29 0.00065 0.00005 0.00001
Br30 -0.00031 0.00006 -0.00022
Br31 -0.00018 0.00154 0.00091
Br32 -0.00028 -0.00146 0.00038
Br33 -0.00012 -0.00038 -0.00038
Br34 -0.00006 0.00019 0.00037
Br35 -0.00184 -0.00511 -0.00130
Br36 -0.00044 0.00088 -0.00008
Te1 -0.00081 0.00175 0.00122
Te2 -0.00174 -0.00090 0.00028
Te3 0.00186 -0.00051 0.00055
Te4 0.00194 0.00131 0.00201
Te5 0.00189 -0.00056 -0.00106
Te6 0.00151 0.00096 -0.00120
Er1 -0.00048 0.00144 0.00233
Er2 -0.00071 -0.00110 0.00191
Er3 0.00104 -0.00074 -0.00084
Er4 -0.03379 0.01464 -0.02435
Er5 -0.00631 -0.01339 -0.00408
Er6 -0.00022 0.00015 -0.00158

Br2 moved by 0.00298 0.01470 0.00001
Cl1 -0.00033 0.00029 0.00083
Cl2 -0.00641 0.00762 -0.00384
Cl3 0.00430 -0.00164 -0.00181
Cl4 0.00002 0.00106 0.00137
Cl5 0.00086 0.00095 0.00041
Cl6 0.00059 -0.00157 -0.00102
Cl7 -0.00066 -0.00048 0.00080
Cl8 -0.00015 0.00020 -0.00028
K1 0.00057 -0.00012 -0.00006
K2 0.00045 -0.00026 -0.00018
Br1 0.00577 -0.00172 0.00047
Br2 -0.01387 -0.10077 0.01148
Br3 -0.00085 0.00176 0.00005
Br4 0.00186 0.00009 -0.00029
Br5 -0.00061 0.00087 0.00004
Br6 -0.00032 -0.00122 0.00008
Br7 -0.00020 -0.00143 0.00183
Br8 0.00111 0.00080 0.00067
Br9 0.00058 -0.00037 0.00001
Br10 -0.00041 0.00449 0.00479
Br11 0.00003 0.00059 0.00050
Br12 -0.00217 -0.00017 -0.00215
Br13 0.00089 -0.00038 -0.00235
Br14 0.00031 -0.00020 -0.00132
Br15 -0.00045 0.00008 0.00152
Br16 0.00061 -0.00006 0.00047
Br17 0.00017 0.00133 0.00027
Br18 -0.00034 0.00017 0.00128
Br19 -0.00067 0.00152 -0.00006
Br20 -0.00044 -0.00190 0.00085
Br21 0.00052 0.00090 -0.00018
Br22 0.00115 -0.00084 -0.00120
Br23 -0.00117 -0.00051 0.00086
Br24 0.00025 0.00243 0.00063
Br25 0.00405 0.00989 0.00027
Br26 -0.00052 -0.00015 -0.00027
Br27 -0.00129 0.00075 -0.00289
Br28 -0.00138 -0.00193 0.00051
Br29 -0.00016 0.00065 0.00059
Br30 0.00001 0.00025 -0.00044
Br31 -0.00030 0.00165 0.00081
Br32 0.00016 -0.00033 0.00102
Br33 -0.00009 -0.00076 -0.00012
Br34 0.00011 -0.00039 0.00005
Br35 0.00136 0.00759 0.00293
Br36 -0.00050 0.00126 -0.00010
Te1 -0.00079 -0.00024 -0.00066
Te2 -0.00206 -0.00154 0.00187
Te3 0.00065 -0.00010 0.00052
Te4 0.00243 0.00240 -0.00133
Te5 0.00130 0.00051 -0.00259
Te6 -0.00178 -0.00240 -0.00091
Er1 -0.00004 -0.00189 -0.00288
Er2 -0.00086 -0.00191 0.00201
Er3 0.00103 -0.00166 -0.00056
Er4 -0.01468 0.01868 -0.00767
Er5 0.02272 0.05909 -0.00296
Er6 -0.00035 -0.00094 -0.00169

Br2 moved by -0.00298 -0.01470 -0.00001
Cl1 -0.00012 -0.00051 0.00096
Cl2 0.00552 -0.00913 0.00546
Cl3 -0.00531 0.00065 0.00314
Cl4 -0.00035 0.00052 0.00166
Cl5 0.00053 0.00051 0.00065
Cl6 0.00081 -0.00200 -0.00087
Cl7 -0.00190 -0.00139 0.00188
Cl8 0.00003 -0.00066 -0.00004
K1 0.00042 0.00105 -0.00078
K2 0.00044 -0.00092 -0.00033
Br1 -0.00444 0.00149 -0.00136
Br2 0.01099 0.10181 -0.01314
Br3 -0.00057 0.00092 0.00011
Br4 -0.00218 -0.00130 0.00075
Br5 -0.00054 0.00103 -0.00009
Br6 -0.00073 -0.00269 -0.00012
Br7 -0.00036 0.00199 0.00146
Br8 -0.00018 0.00006 -0.00035
Br9 0.00094 -0.00129 0.00030
Br10 -0.00030 -0.00432 -0.00504
Br11 -0.00023 0.00071 -0.00036
Br12 0.00205 -0.00052 0.00284
Br13 0.00043 -0.00059 -0.00083
Br14 0.00069 -0.00038 -0.00233
Br15 -0.00061 -0.00014 0.00156
Br16 0.00017 0.00045 0.00036
Br17 -0.00159 -0.00059 0.00011
Br18 -0.00044 -0.00005 0.00054
Br19 -0.00041 0.00055 0.00021
Br20 -0.00022 -0.00078 0.00029
Br21 0.00129 0.00014 -0.00139
Br22 0.00067 -0.00102 -0.00094
Br23 -0.00098 0.00003 0.00080
Br24 0.00051 -0.00114 0.00096
Br25 -0.00528 -0.01238 -0.00047
Br26 -0.00122 0.00050 -0.00034
Br27 -0.00033 0.00066 -0.00115
Br28 -0.00082 0.00024 -0.00310
Br29 0.00096 -0.00017 -0.00031
Br30 -0.00056 -0.00015 0.00006
Br31 -0.00009 0.00130 0.00097
Br32 -0.00036 -0.00198 0.00022
Br33 0.00003 0.00023 -0.00028
Br34 -0.00030 0.00067 0.00034
Br35 -0.00180 -0.00789 -0.00278
Br36 -0.00043 0.00057 0.00014
Te1 -0.00090 0.00295 0.00186
Te2 -0.00164 0.00080 -0.00082
Te3 0.00261 -0.00213 -0.00117
Te4 0.00251 -0.00051 0.00263
Te5 0.00219 -0.00120 -0.00195
Te6 0.00483 0.00319 0.00026
Er1 -0.00052 0.00288 0.00435
Er2 -0.00072 -0.00040 0.00151
Er3 0.00088 0.00021 -0.00199
Er4 0.01514 -0.01599 0.00722
Er5 -0.01804 -0.05473 0.00087
Er6 -0.00015 0.00081 -0.00216

Br2 moved by 0.00296 0.00002 0.01471
Cl1 -0.00009 -0.00015 0.00108
Cl2 -0.00049 -0.00647 -0.00056
Cl3 0.00456 -0.00496 0.00061
Cl4 -0.00024 0.00074 0.00180
Cl5 0.00065 0.00073 0.00091
Cl6 0.00084 -0.00168 -0.00066
Cl7 -0.00195 -0.00126 0.00191
Cl8 -0.00007 -0.00030 0.00005
K1 0.00051 0.00055 -0.00024
K2 0.00046 -0.00015 -0.00102
Br1 0.00480 0.00124 -0.00234
Br2 -0.04159 0.02029 -0.04224
Br3 -0.00046 0.00079 -0.00004
Br4 -0.00272 -0.00136 0.00183
Br5 -0.00105 0.00138 0.00024
Br6 -0.00048 -0.00181 0.00000
Br7 0.00136 -0.00109 0.01099
Br8 0.00070 0.00061 0.00027
Br9 0.00097 -0.00108 0.00027
Br10 0.00048 0.00601 0.00278
Br11 -0.00008 0.00075 0.00041
Br12 0.00300 -0.00193 0.00314
Br13 0.00066 -0.00058 -0.00151
Br14 0.00038 -0.00028 -0.00160
Br15 -0.00064 -0.00004 0.00233
Br16 0.00042 0.00011 0.00062
Br17 -0.00083 0.00023 0.00005
Br18 -0.00036 0.00005 0.00024
Br19 -0.00030 0.00056 -0.00044
Br20 -0.00028 -0.00155 0.00153
Br21 0.00079 0.00076 -0.00053
Br22 0.00078 -0.00103 -0.00104
Br23 -0.00103 -0.00023 0.00100
Br24 0.00029 0.00074 0.00069
Br25 -0.00102 -0.00041 -0.00088
Br26 -0.00068 0.00013 -0.00007
Br27 -0.00040 0.00074 -0.00116
Br28 -0.00024 0.00152 -0.00099
Br29 0.00015 0.00050 0.00003
Br30 -0.00031 -0.00001 -0.00004
Br31 -0.00017 0.00132 0.00090
Br32 0.00011 -0.00074 0.00082
Br33 0.00007 -0.00007 -0.00021
Br34 -0.00011 0.00031 -0.00005
Br35 0.00024 0.00090 0.00040
Br36 -0.00051 0.00084 0.00026
Te1 -0.00081 0.00094 0.00016
Te2 -0.00203 0.00067 0.00047
Te3 0.00220 -0.00207 -0.00018
Te4 0.00389 -0.00060 -0.00096
Te5 0.00165 -0.00027 -0.00440
Te6 0.00193 0.00028 0.00123
Er1 -0.00096 -0.00154 0.00054
Er2 -0.00087 -0.00096 0.00135
Er3 0.00090 -0.00041 -0.00242
Er4 0.02516 -0.00983 0.02160
Er5 0.00307 -0.00075 0.00572
Er6 -0.00027 -0.00008 -0.00264

Br2 moved by -0.00296 -0.00002 -0.01471
Cl1 -0.00037 -0.00007 0.00070
Cl2 -0.00024 0.00475 0.00234
Cl3 -0.00576 0.00409 0.00073
Cl4 -0.00010 0.00084 0.00122
Cl5 0.00075 0.00072 0.00015
Cl6 0.00056 -0.00190 -0.00123
Cl7 -0.00063 -0.00062 0.00078
Cl8 -0.00004 -0.00016 -0.00036
K1 0.00048 0.00039 -0.00059
K2 0.00044 -0.00104 0.00052
Br1 -0.00351 -0.00139 0.00144
Br2 0.04217 -0.01608 0.04115
Br3 -0.00097 0.00189 0.00020
Br4 0.00234 0.00013 -0.00132
Br5 -0.00009 0.00051 -0.00030
Br6 -0.00057 -0.00210 -0.00004
Br7 -0.00201 0.00173 -0.00807
Br8 0.00022 0.00026 0.00005
Br9 0.00055 -0.00057 0.00004
Br10 -0.00118 -0.00578 -0.00306
Br11 -0.00012 0.00055 -0.00026
Br12 -0.00305 0.00116 -0.00241
Br13 0.00066 -0.00039 -0.00166
Br14 0.00062 -0.00030 -0.00206
Br15 -0.00042 -0.00001 0.00075
Br16 0.00035 0.00029 0.00021
Br17 -0.00058 0.00052 0.00032
Br18 -0.00041 0.00006 0.00159
Br19 -0.00078 0.00149 0.00059
Br20 -0.00038 -0.00112 -0.00039
Br21 0.00102 0.00028 -0.00105
Br22 0.00105 -0.00084 -0.00110
Br23 -0.00112 -0.00025 0.00066
Br24 0.00047 0.00059 0.00089
Br25 -0.00008 -0.00160 0.00070
Br26 -0.00108 0.00022 -0.00054
Br27 -0.00122 0.00066 -0.00287
Br28 -0.00196 -0.00326 -0.00158
Br29 0.00065 -0.00002 0.00024
Br30 -0.00024 0.00011 -0.00033
Br31 -0.00022 0.00163 0.00089
Br32 -0.00031 -0.00157 0.00041
Br33 -0.00014 -0.00047 -0.00018
Br34 -0.00008 -0.00002 0.00043
Br35 -0.00072 -0.00141 -0.00031
Br36 -0.00042 0.00099 -0.00021
Te1 -0.00088 0.00177 0.00106
Te2 -0.00167 -0.00142 0.00055
Te3 0.00106 -0.00018 -0.00045
Te4 0.00103 0.00253 0.00225
Te5 0.00184 -0.00044 -0.00013
Te6 0.00107 0.00052 -0.00187
Er1 0.00037 0.00253 0.00101
Er2 -0.00070 -0.00134 0.00216
Er3 0.00102 -0.00103 -0.00014
Er4 -0.02604 0.01321 -0.02246
Er5 -0.00039 0.00100 -0.00783
Er6 -0.00023 -0.00003 -0.00121

Br3 moved by 0.01500 0.00000 0.00004
Cl1 -0.00012 -0.00018 0.00102
Cl2 0.00012 -0.00016 -0.00097
Cl3 0.00164 -0.00339 0.00265
Cl4 -0.00025 0.00071 0.00168
Cl5 0.00059 0.00056 0.00077
Cl6 0.00078 -0.00200 -0.00090
Cl7 -0.00138 -0.00101 0.00147
Cl8 0.00033 -0.00063 0.00039
K1 0.00048 0.00048 -0.00036
K2 0.00304 0.00199 0.00342
Br1 0.00059 -0.00015 -0.00020
Br2 -0.00033 0.00210 -0.00052
Br3 -0.04232 0.04525 -0.00405
Br4 -0.00022 -0.00064 0.00023
Br5 -0.00040 0.00075 -0.00014
Br6 -0.00048 -0.00181 -0.00001
Br7 -0.00032 -0.00041 0.00185
Br8 0.00056 0.00056 0.00025
Br9 0.00491 -0.00477 0.00149
Br10 -0.00039 0.00019 0.00007
Br11 -0.00008 0.00061 -0.00001
Br12 -0.00004 -0.00034 0.00036
Br13 0.00257 -0.00310 -0.00476
Br14 0.00046 -0.00028 -0.00172
Br15 -0.00051 -0.00002 0.00150
Br16 0.00046 0.00014 0.00030
Br17 -0.00106 -0.00005 0.00002
Br18 -0.00041 0.00018 0.00082
Br19 -0.00053 0.00093 -0.00007
Br20 0.00081 -0.00310 0.00002
Br21 0.00082 0.00057 -0.00070
Br22 -0.00114 0.00298 -0.00215
Br23 -0.00108 -0.00022 0.00081
Br24 0.00031 0.00062 0.00084
Br25 -0.00083 -0.00121 -0.00014
Br26 -0.00086 0.00015 -0.00035
Br27 -0.00074 0.00054 -0.00197
Br28 -0.00134 -0.00131 -0.00128
Br29 0.00027 0.00034 0.00019
Br30 -0.00089 0.00161 0.00024
Br31 0.00545 -0.00191 0.00203
Br32 -0.00007 -0.00104 0.00066
Br33 -0.00024 -0.00072 -0.00008
Br34 -0.00006 0.00003 0.00019
Br35 -0.00027 -0.00002 0.00046
Br36 -0.00046 0.00081 0.00044
Te1 -0.00088 0.00101 0.00038
Te2 0.02695 -0.03710 0.00413
Te3 0.00163 -0.00080 -0.00041
Te4 0.00223 0.00214 0.00090
Te5 0.00162 -0.00028 -0.00209
Te6 0.00214 0.00090 -0.00007
Er1 -0.00009 0.00011 0.00025
Er2 -0.00342 -0.00262 0.00101
Er3 0.00104 -0.00035 -0.00164
Er4 0.00065 0.00215 -0.00108
Er5 0.00103 0.00077 -0.00247
Er6 -0.00034 0.00043 -0.00271

Br3 moved by -0.01500 0.00000 -0.00004
Cl1 -0.00034 -0.00004 0.00076
Cl2 -0.00087 -0.00155 0.00272
Cl3 -0.00273 0.00240 -0.00124
Cl4 -0.00009 0.00087 0.00134
Cl5 0.00080 0.00090 0.00029
Cl6 0.00062 -0.00158 -0.00099
Cl7 -0.00118 -0.00086 0.00120
Cl8 -0.00044 0.00018 -0.00070
K1 0.00051 0.00045 -0.00048
K2 -0.00214 -0.00324 -0.00399
Br1 0.00062 -0.00003 -0.00068
Br2 -0.00061 0.00245 -0.00099
Br3 0.04089 -0.04363 0.00434
Br4 -0.00009 -0.00057 0.00023
Br5 -0.00075 0.00114 0.00009
Br6 -0.00057 -0.00209 -0.00003
Br7 -0.00024 0.00100 0.00133
Br8 0.00037 0.00031 0.00007
Br9 -0.00336 0.00311 -0.00117
Br10 -0.00032 -0.00007 -0.00040
Br11 -0.00012 0.00069 0.00015
Br12 -0.00010 -0.00037 0.00031
Br13 -0.00127 0.00222 0.00162
Br14 0.00053 -0.00030 -0.00194
Br15 -0.00055 -0.00004 0.00157
Br16 0.00032 0.00025 0.00053
Br17 -0.00036 0.00080 0.00035
Br18 -0.00037 -0.00006 0.00102
Br19 -0.00056 0.00114 0.00022
Br20 -0.00143 0.00039 0.00109
Br21 0.00099 0.00047 -0.00088
Br22 0.00302 -0.00480 0.00002
Br23 -0.00107 -0.00026 0.00085
Br24 0.00045 0.00071 0.00075
Br25 -0.00027 -0.00084 -0.00004
Br26 -0.00089 0.00020 -0.00027
Br27 -0.00089 0.00086 -0.00208
Br28 -0.00084 -0.00043 -0.00129
Br29 0.00053 0.00015 0.00008
Br30 0.00033 -0.00153 -0.00060
Br31 -0.00590 0.00509 -0.00034
Br32 -0.00014 -0.00127 0.00057
Br33 0.00017 0.00018 -0.00032
Br34 -0.00013 0.00024 0.00020
Br35 -0.00020 -0.00040 -0.00035
Br36 -0.00048 0.00103 -0.00040
Te1 -0.00081 0.00169 0.00082
Te2 -0.03071 0.03728 -0.00316
Te3 0.00163 -0.00140 -0.00025
Te4 0.00271 -0.00020 0.00041
Te5 0.00188 -0.00042 -0.00243
Te6 0.00086 -0.00012 -0.00059
Er1 -0.00049 0.00087 0.00126
Er2 0.00182 0.00026 0.00251
Er3 0.00088 -0.00110 -0.00090
Er4 -0.00019 0.00071 0.00060
Er5 0.00176 -0.00027 0.00034
Er6 -0.00017 -0.00055 -0.00114

Br3 moved by 0.00298 0.01470 0.00001
Cl1 -0.00051 0.00029 0.00049
Cl2 0.00090 0.00085 -0.00280
Cl3 -0.00326 0.00261 -0.00231
Cl4 0.00009 0.00106 0.00106
Cl5 0.00101 0.00123 -0.00006
Cl6 0.00048 -0.00110 -0.00105
Cl7 -0.00101 -0.00068 0.00099
Cl8 -0.00087 0.00061 -0.00184
K1 0.00050 0.00037 -0.00059
K2 0.00129 0.00015 0.00038
Br1 0.00069 0.00010 -0.00113
Br2 -0.00077 0.00273 -0.00119
Br3 0.03573 -0.10626 0.00843
Br4 0.00001 -0.00048 0.00022
Br5 -0.00105 0.00140 0.00015
Br6 -0.00065 -0.00232 -0.00005
Br7 -0.00049 0.00253 0.00110
Br8 0.00026 0.00001 0.00001
Br9 -0.00964 0.00823 -0.00338
Br10 -0.00039 -0.00047 -0.00075
Br11 -0.00002 0.00094 0.00003
Br12 -0.00013 -0.00036 0.00036
Br13 -0.00179 -0.00162 0.00379
Br14 0.00067 -0.00024 -0.00203
Br15 -0.00072 -0.00009 0.00221
Br16 0.00016 0.00031 0.00085
Br17 -0.00017 0.00095 0.00045
Br18 -0.00055 0.00027 0.00180
Br19 -0.00063 0.00145 0.00068
Br20 -0.00165 0.00247 0.00167
Br21 0.00119 0.00036 -0.00091
Br22 0.00200 0.00401 -0.00086
Br23 -0.00117 -0.00033 0.00088
Br24 0.00046 0.00091 0.00089
Br25 0.00013 -0.00054 0.00007
Br26 -0.00087 0.00046 0.00006
Br27 -0.00101 0.00131 -0.00208
Br28 -0.00069 0.00027 -0.00139
Br29 0.00074 -0.00002 0.00016
Br30 -0.00044 0.00171 -0.00415
Br31 -0.00166 -0.00344 -0.00146
Br32 -0.00013 -0.00146 0.00055
Br33 0.00063 0.00125 -0.00061
Br34 -0.00023 0.00058 0.00024
Br35 -0.00025 -0.00087 -0.00055
Br36 -0.00042 0.00105 -0.00108
Te1 -0.00095 0.00233 0.00107
Te2 -0.02765 0.08309 -0.00368
Te3 0.00163 -0.00228 -0.00039
Te4 0.00243 -0.00296 0.00128
Te5 0.00226 -0.00052 -0.00408
Te6 0.00045 -0.00107 -0.00188
Er1 -0.00057 0.00166 0.00146
Er2 0.00416 0.00417 0.00612
Er3 0.00085 -0.00208 -0.00032
Er4 0.00012 -0.00103 0.00112
Er5 0.00180 0.00011 0.00182
Er6 -0.00029 -0.00164 0.00024

Br3 moved by -0.00298 -0.01470 -0.00001
Cl1 0.00006 -0.00052 0.00129
Cl2 -0.00166 -0.00255 0.00457
Cl3 0.00219 -0.00356 0.00373
Cl4 -0.00043 0.00052 0.00196
Cl5 0.00038 0.00022 0.00112
Cl6 0.00092 -0.00247 -0.00084
Cl7 -0.00154 -0.00120 0.00169
Cl8 0.00075 -0.00107 0.00151
K1 0.00049 0.00056 -0.00025
K2 -0.00048 -0.00145 -0.00100
Br1 0.00052 -0.00027 0.00024
Br2 -0.00017 0.00182 -0.00032
Br3 -0.03480 0.10487 -0.00806
Br4 -0.00032 -0.00072 0.00024
Br5 -0.00009 0.00049 -0.00021
Br6 -0.00040 -0.00159 0.00001
Br7 -0.00009 -0.00203 0.00211
Br8 0.00066 0.00086 0.00031
Br9 0.01099 -0.00967 0.00362
Br10 -0.00031 0.00059 0.00043
Br11 -0.00018 0.00036 0.00011
Br12 -0.00002 -0.00035 0.00031
Br13 0.00308 0.00064 -0.00691
Br14 0.00033 -0.00034 -0.00163
Br15 -0.00034 0.00003 0.00086
Br16 0.00061 0.00009 -0.00002
Br17 -0.00125 -0.00020 -0.00008
Br18 -0.00023 -0.00016 0.00004
Br19 -0.00046 0.00062 -0.00052
Br20 0.00104 -0.00520 -0.00057
Br21 0.00062 0.00068 -0.00067
Br22 -0.00016 -0.00561 -0.00126
Br23 -0.00098 -0.00014 0.00077
Br24 0.00030 0.00042 0.00070
Br25 -0.00123 -0.00152 -0.00025
Br26 -0.00089 -0.00011 -0.00068
Br27 -0.00062 0.00010 -0.00197
Br28 -0.00149 -0.00201 -0.00119
Br29 0.00007 0.00051 0.00011
Br30 -0.00014 -0.00156 0.00369
Br31 0.00125 0.00630 0.00322
Br32 -0.00007 -0.00085 0.00068
Br33 -0.00069 -0.00179 0.00021
Br34 0.00005 -0.00031 0.00015
Br35 -0.00021 0.00045 0.00066
Br36 -0.00052 0.00077 0.00112
Te1 -0.00074 0.00038 0.00014
Te2 0.02177 -0.08001 0.00466
Te3 0.00163 0.00007 -0.00027
Te4 0.00249 0.00488 0.00004
Te5 0.00123 -0.00020 -0.00044
Te6 0.00255 0.00187 0.00121
Er1 -0.00001 -0.00068 0.00007
Er2 -0.00567 -0.00637 -0.00258
Er3 0.00107 0.00063 -0.00221
Er4 0.00037 0.00388 -0.00161
Er5 0.00098 0.00036 -0.00394
Er6 -0.00021 0.00152 -0.00408

Br3 moved by 0.00296 0.00002 0.01471
Cl1 -0.00018 -0.00027 0.00099
Cl2 -0.00288 -0.00342 0.00493
Cl3 0.00087 -0.00251 0.00123
Cl4 -0.00021 0.00074 0.00163
Cl5 0.00063 0.00063 0.00063
Cl6 0.00074 -0.00192 -0.00092
Cl7 -0.00134 -0.00098 0.00146
Cl8 0.00003 -0.00059 -0.00008
K1 0.00049 0.00045 -0.00049
K2 0.00343 0.00225 0.00334
Br1 0.00047 -0.00013 -0.00055
Br2 -0.00048 0.00221 -0.00082
Br3 -0.01284 0.01924 -0.02345
Br4 -0.00017 -0.00061 0.00024
Br5 -0.00054 0.00089 -0.00001
Br6 -0.00050 -0.00190 0.00000
Br7 -0.00034 0.00031 0.00172
Br8 0.00054 0.00048 0.00025
Br9 0.00251 -0.00304 0.00043
Br10 -0.00032 0.00005 -0.00019
Br11 -0.00017 0.00057 0.00007
Br12 -0.00007 -0.00037 0.00037
Br13 -0.00258 0.00508 -0.00206
Br14 0.00038 -0.00030 -0.00168
Br15 -0.00050 0.00003 0.00132
Br16 0.00019 0.00034 0.00037
Br17 -0.00056 0.00052 0.00019
Br18 -0.00043 0.00018 0.00090
Br19 -0.00055 0.00106 0.00013
Br20 -0.00025 -0.00165 0.00003
Br21 0.00087 0.00053 -0.00070
Br22 -0.00021 0.00199 -0.00263
Br23 -0.00101 -0.00016 0.00071
Br24 0.00037 0.00070 0.00077
Br25 -0.00046 -0.00097 -0.00009
Br26 -0.00079 0.00022 -0.00035
Br27 -0.00075 0.00060 -0.00197
Br28 -0.00113 -0.00084 -0.00128
Br29 0.00031 0.00027 0.00021
Br30 0.00020 -0.00468 0.00113
Br31 0.00104 -0.00188 0.00084
Br32 -0.00005 -0.00112 0.00067
Br33 -0.00020 -0.00055 -0.00011
Br34 -0.00010 0.00014 0.00020
Br35 -0.00033 -0.00033 0.00025
Br36 -0.00048 0.00085 0.00012
Te1 -0.00077 0.00122 0.00012
Te2 0.00889 -0.01500 0.01472
Te3 0.00164 -0.00107 -0.00047
Te4 0.00284 0.00177 0.00019
Te5 0.00192 -0.00081 -0.00138
Te6 0.00135 0.00019 -0.00029
Er1 -0.00020 0.00039 0.00035
Er2 -0.00090 -0.00113 0.00276
Er3 0.00093 -0.00043 -0.00151
Er4 0.00115 0.00160 0.00024
Er5 0.00069 0.00083 -0.00016
Er6 -0.00019 0.00033 -0.00229

Br3 moved by -0.00296 -0.00002 -0.01471
Cl1 -0.00027 0.00004 0.00080
Cl2 0.00203 0.00162 -0.00307
Cl3 -0.00198 0.00155 0.00014
Cl4 -0.00013 0.00084 0.00140
Cl5 0.00076 0.00082 0.00043
Cl6 0.00066 -0.00166 -0.00097
Cl7 -0.00122 -0.00090 0.00122
Cl8 -0.00013 0.00013 -0.00023
K1 0.00050 0.00048 -0.00035
K2 -0.00265 -0.00360 -0.00393
Br1 0.00074 -0.00004 -0.00033
Br2 -0.00046 0.00233 -0.00069
Br3 0.01153 -0.01610 0.02345
Br4 -0.00015 -0.00060 0.00022
Br5 -0.00060 0.00100 -0.00005
Br6 -0.00055 -0.00200 -0.00004
Br7 -0.00023 0.00025 0.00147
Br8 0.00039 0.00040 0.00008
Br9 -0.00091 0.00132 -0.00009
Br10 -0.00039 0.00008 -0.00013
Br11 -0.00003 0.00073 0.00007
Br12 -0.00007 -0.00034 0.00030
Br13 0.00383 -0.00599 -0.00109
Br14 0.00062 -0.00028 -0.00198
Br15 -0.00056 -0.00009 0.00175
Br16 0.00058 0.00006 0.00047
Br17 -0.00085 0.00023 0.00018
Br18 -0.00035 -0.00007 0.00093
Br19 -0.00053 0.00101 0.00002
Br20 -0.00042 -0.00102 0.00108
Br21 0.00093 0.00051 -0.00087
Br22 0.00205 -0.00384 0.00047
Br23 -0.00114 -0.00031 0.00095
Br24 0.00039 0.00063 0.00081
Br25 -0.00064 -0.00109 -0.00009
Br26 -0.00096 0.00013 -0.00027
Br27 -0.00088 0.00080 -0.00208
Br28 -0.00106 -0.00090 -0.00130
Br29 0.00049 0.00022 0.00006
Br30 -0.00073 0.00493 -0.00157
Br31 -0.00150 0.00490 0.00096
Br32 -0.00016 -0.00118 0.00056
Br33 0.00013 0.00001 -0.00028
Br34 -0.00009 0.00014 0.00019
Br35 -0.00013 -0.00010 -0.00011
Br36 -0.00045 0.00098 -0.00006
Te1 -0.00092 0.00147 0.00108
Te2 -0.01243 0.01389 -0.01352
Te3 0.00162 -0.00113 -0.00019
Te4 0.00207 0.00017 0.00113
Te5 0.00157 0.00010 -0.00313
Te6 0.00166 0.00061 -0.00037
Er1 -0.00037 0.00058 0.00116
Er2 -0.00072 -0.00123 0.00072
Er3 0.00099 -0.00101 -0.00104
Er4 -0.00063 0.00128 -0.00073
Er5 0.00207 -0.00033 -0.00196
Er6 -0.00031 -0.00045 -0.00157

Br4 moved by 0.01500 0.00000 0.00004
Cl1 -0.00039 0.00007 0.00072
Cl2 -0.00059 -0.00070 0.00068
Cl3 -0.00045 -0.00034 0.00027
Cl4 0.00010 0.00097 0.00111
Cl5 0.00090 0.00077 0.00018
Cl6 0.00046 -0.00178 -0.00126
Cl7 0.00502 -0.00027 0.00028
Cl8 -0.00005 -0.00005 -0.00037
K1 0.00010 0.00037 -0.00065
K2 0.00046 -0.00059 -0.00010
Br1 0.00138 -0.00151 0.00032
Br2 0.00083 0.00409 -0.00363
Br3 -0.00077 0.00152 0.00008
Br4 -0.12197 -0.04818 0.04816
Br5 -0.00043 0.00085 -0.00011
Br6 -0.00038 -0.00151 -0.00001
Br7 -0.00007 0.00018 0.00106
Br8 0.00072 0.00072 0.00030
Br9 0.00067 -0.00070 0.00010
Br10 -0.00011 0.00065 -0.00006
Br11 -0.00013 0.00062 -0.00012
Br12 0.01278 0.00330 0.00350
Br13 0.00070 -0.00047 -0.00170
Br14 0.00046 -0.00025 -0.00170
Br15 -0.00053 -0.00084 0.00204
Br16 0.00041 0.00012 0.00038
Br17 -0.00067 0.00041 0.00030
Br18 -0.00049 0.00010 0.00127
Br19 -0.00159 0.00316 0.00171
Br20 -0.00029 -0.00137 0.00056
Br21 0.00074 0.00066 -0.00066
Br22 0.00099 -0.00088 -0.00112
Br23 -0.00100 -0.00016 0.00105
Br24 0.00026 0.00063 0.00105
Br25 -0.00019 -0.00155 -0.00069
Br26 -0.00048 -0.00020 -0.00054
Br27 -0.00185 0.00008 -0.00261
Br28 -0.00135 -0.00133 -0.00157
Br29 0.00022 0.00043 0.00024
Br30 -0.00020 0.00011 -0.00027
Br31 -0.00022 0.00157 0.00088
Br32 -0.00001 -0.00084 0.00067
Br33 -0.00004 -0.00032 -0.00023
Br34 0.00747 -0.00475 -0.00422
Br35 -0.00012 0.00029 0.00015
Br36 -0.00048 0.00111 -0.00013
Te1 -0.00089 0.00043 0.00029
Te2 -0.00186 -0.00079 0.00076
Te3 0.09600 0.04653 -0.04590
Te4 0.00231 0.00129 0.00131
Te5 0.00152 0.00041 -0.00303
Te6 0.00249 0.00079 -0.00152
Er1 -0.00053 -0.00063 0.00014
Er2 -0.00078 -0.00144 0.00202
Er3 0.00012 -0.00061 0.00088
Er4 0.00087 0.00143 0.00160
Er5 0.00123 -0.00118 -0.00056
Er6 -0.00027 -0.00043 -0.00128

Br4 moved by -0.01500 0.00000 -0.00004
Cl1 -0.00006 -0.00030 0.00107
Cl2 -0.00016 -0.00101 0.00105
Cl3 -0.00068 -0.00057 0.00109
Cl4 -0.00044 0.00061 0.00192
Cl5 0.00049 0.00069 0.00088
Cl6 0.00094 -0.00179 -0.00063
Cl7 -0.00764 -0.00169 0.00246
Cl8 -0.00006 -0.00041 0.00005
K1 0.00089 0.00057 -0.00018
K2 0.00044 -0.00059 -0.00039
Br1 -0.00015 0.00135 -0.00119
Br2 -0.00177 0.00050 0.00205
Br3 -0.00065 0.00116 0.00008
Br4 0.12739 0.05024 -0.05078
Br5 -0.00072 0.00104 0.00006
Br6 -0.00067 -0.00239 -0.00003
Br7 -0.00050 0.00039 0.00213
Br8 0.00020 0.00015 0.00002
Br9 0.00085 -0.00096 0.00022
Br10 -0.00058 -0.00052 -0.00026
Br11 -0.00007 0.00068 0.00027
Br12 -0.01317 -0.00417 -0.00295
Br13 0.00062 -0.00049 -0.00147
Br14 0.00054 -0.00033 -0.00196
Br15 -0.00054 0.00078 0.00103
Br16 0.00037 0.00028 0.00045
Br17 -0.00075 0.00034 0.00007
Br18 -0.00029 0.00001 0.00057
Br19 0.00051 -0.00108 -0.00156
Br20 -0.00036 -0.00131 0.00058
Br21 0.00107 0.00038 -0.00092
Br22 0.00083 -0.00098 -0.00102
Br23 -0.00115 -0.00032 0.00061
Br24 0.00050 0.00070 0.00053
Br25 -0.00094 -0.00051 0.00051
Br26 -0.00127 0.00055 -0.00007
Br27 0.00023 0.00134 -0.00149
Br28 -0.00083 -0.00041 -0.00100
Br29 0.00058 0.00006 0.00003
Br30 -0.00035 -0.00001 -0.00010
Br31 -0.00018 0.00138 0.00091
Br32 -0.00019 -0.00147 0.00056
Br33 -0.00002 -0.00021 -0.00017
Br34 -0.00782 0.00507 0.00476
Br35 -0.00035 -0.00072 -0.00004
Br36 -0.00046 0.00072 0.00018
Te1 -0.00079 0.00228 0.00092
Te2 -0.00184 0.00004 0.00027
Te3 -0.09801 -0.05187 0.04838
Te4 0.00261 0.00063 0.00000
Te5 0.00197 -0.00111 -0.00150
Te6 0.00052 0.00000 0.00084
Er1 -0.00005 0.00161 0.00137
Er2 -0.00079 -0.00086 0.00149
Er3 0.00182 -0.00084 -0.00344
Er4 -0.00033 0.00144 -0.00211
Er5 0.00149 0.00167 -0.00157
Er6 -0.00023 0.00031 -0.00258

Br4 moved by 0.00298 0.01470 0.00001
Cl1 -0.00037 0.00003 0.00066
Cl2 -0.00060 -0.00072 0.00073
Cl3 -0.00059 -0.00038 0.00036
Cl4 0.00001 0.00089 0.00107
Cl5 0.00088 0.00073 0.00016
Cl6 0.00049 -0.00191 -0.00128
Cl7 0.00321 0.00164 -0.00171
Cl8 -0.00005 -0.00006 -0.00038
K1 0.00029 0.00057 -0.00091
K2 0.00043 -0.00062 -0.00026
Br1 -0.00124 0.00145 -0.00227
Br2 0.00067 0.00316 -0.00227
Br3 -0.00076 0.00151 0.00008
Br4 -0.07185 -0.05302 0.03314
Br5 -0.00046 0.00087 -0.00007
Br6 -0.00033 -0.00140 0.00004
Br7 -0.00012 0.00019 0.00135
Br8 0.00069 0.00071 0.00026
Br9 0.00067 -0.00071 0.00010
Br10 -0.00040 0.00031 0.00006
Br11 -0.00015 0.00064 -0.00007
Br12 0.00639 -0.00060 0.00481
Br13 0.00068 -0.00047 -0.00166
Br14 0.00053 -0.00024 -0.00182
Br15 -0.00084 0.00007 0.00329
Br16 0.00027 0.00024 0.00046
Br17 -0.00080 0.00024 0.00031
Br18 -0.00055 0.00008 0.00137
Br19 0.00190 0.00589 0.00136
Br20 -0.00034 -0.00141 0.00078
Br21 0.00072 0.00063 -0.00075
Br22 0.00100 -0.00088 -0.00111
Br23 -0.00095 -0.00001 0.00115
Br24 0.00033 0.00047 0.00094
Br25 -0.00127 -0.00086 0.00080
Br26 -0.00076 0.00005 -0.00024
Br27 -0.00089 -0.00038 -0.00278
Br28 -0.00130 -0.00113 -0.00147
Br29 0.00029 0.00035 0.00023
Br30 -0.00021 0.00011 -0.00026
Br31 -0.00019 0.00159 0.00090
Br32 -0.00009 -0.00095 0.00062
Br33 -0.00007 -0.00039 -0.00019
Br34 -0.00304 -0.00639 0.00214
Br35 -0.00024 0.00017 0.00023
Br36 -0.00047 0.00110 -0.00015
Te1 -0.00097 0.00024 0.00045
Te2 -0.00188 -0.00078 0.00066
Te3 0.06461 0.04739 -0.03656
Te4 0.00245 0.00135 0.00098
Te5 0.00194 0.00017 -0.00363
Te6 0.00258 0.00123 -0.00193
Er1 -0.00028 -0.00004 0.00035
Er2 -0.00078 -0.00145 0.00204
Er3 -0.00008 -0.00015 0.00116
Er4 0.00002 0.00169 0.00095
Er5 0.00214 -0.00054 -0.00109
Er6 -0.00027 -0.00030 -0.00113

Br4 moved by -0.00298 -0.01470 -0.00001
Cl1 -0.00009 -0.00025 0.00112
Cl2 -0.00016 -0.00099 0.00099
Cl3 -0.00055 -0.00053 0.00099
Cl4 -0.00034 0.00069 0.00195
Cl5 0.00052 0.00073 0.00089
Cl6 0.00091 -0.00167 -0.00061
Cl7 -0.00579 -0.00354 0.00439
Cl8 -0.00007 -0.00039 0.00006
K1 0.00071 0.00033 0.00007
K2 0.00046 -0.00057 -0.00023
Br1 0.00241 -0.00160 0.00134
Br2 -0.00160 0.00141 0.00071
Br3 -0.00066 0.00118 0.00008
Br4 0.07423 0.05244 -0.03391
Br5 -0.00068 0.00102 0.00001
Br6 -0.00071 -0.00249 -0.00008
Br7 -0.00045 0.00037 0.00183
Br8 0.00024 0.00016 0.00006
Br9 0.00084 -0.00094 0.00021
Br10 -0.00030 -0.00017 -0.00038
Br11 -0.00005 0.00066 0.00021
Br12 -0.00658 -0.00009 -0.00414
Br13 0.00064 -0.00049 -0.00151
Br14 0.00047 -0.00034 -0.00183
Br15 -0.00022 -0.00012 -0.00016
Br16 0.00050 0.00016 0.00037
Br17 -0.00061 0.00052 0.00007
Br18 -0.00022 0.00004 0.00047
Br19 -0.00309 -0.00405 -0.00123
Br20 -0.00032 -0.00127 0.00037
Br21 0.00109 0.00041 -0.00082
Br22 0.00083 -0.00098 -0.00103
Br23 -0.00120 -0.00046 0.00051
Br24 0.00044 0.00087 0.00064
Br25 0.00019 -0.00117 -0.00096
Br26 -0.00098 0.00030 -0.00038
Br27 -0.00074 0.00179 -0.00130
Br28 -0.00089 -0.00061 -0.00111
Br29 0.00051 0.00014 0.00004
Br30 -0.00034 -0.00001 -0.00012
Br31 -0.00020 0.00136 0.00089
Br32 -0.00012 -0.00135 0.00062
Br33 0.00001 -0.00015 -0.00020
Br34 0.00292 0.00670 -0.00178
Br35 -0.00023 -0.00059 -0.00012
Br36 -0.00046 0.00074 0.00020
Te1 -0.00072 0.00245 0.00076
Te2 -0.00182 0.00001 0.00038
Te3 -0.06393 -0.05010 0.03720
Te4 0.00247 0.00059 0.00034
Te5 0.00155 -0.00085 -0.00092
Te6 0.00038 -0.00047 0.00127
Er1 -0.00029 0.00102 0.00116
Er2 -0.00080 -0.00086 0.00148
Er3 0.00199 -0.00131 -0.00367
Er4 0.00049 0.00119 -0.00141
Er5 0.00064 0.00101 -0.00104
Er6 -0.00023 0.00017 -0.00270

Br4 moved by 0.00296 0.00002 0.01471
Cl1 -0.00011 -0.00037 0.00097
Cl2 -0.00029 -0.00062 0.00096
Cl3 -0.00058 -0.00034 0.00081
Cl4 -0.00030 0.00057 0.00152
Cl5 0.00053 0.00039 0.00079
Cl6 0.00081 -0.00185 -0.00086
Cl7 -0.00239 -0.00265 0.00244
Cl8 -0.00009 -0.00035 0.00001
K1 0.00051 0.00003 -0.00010
K2 0.00045 -0.00066 -0.00022
Br1 0.00217 -0.00175 0.00129
Br2 -0.00210 0.00248 0.00063
Br3 -0.00072 0.00137 0.00009
Br4 0.02381 0.01334 -0.03489
Br5 -0.00060 0.00094 -0.00004
Br6 -0.00057 -0.00197 0.00002
Br7 -0.00040 0.00036 0.00145
Br8 0.00042 0.00040 0.00014
Br9 0.00079 -0.00083 0.00019
Br10 -0.00045 0.00001 0.00005
Br11 0.00012 0.00060 0.00028
Br12 0.00599 0.00374 -0.00230
Br13 0.00062 -0.00049 -0.00149
Br14 0.00055 -0.00028 -0.00195
Br15 -0.00046 0.00093 0.00195
Br16 0.00035 0.00025 0.00036
Br17 -0.00056 0.00056 0.00025
Br18 -0.00033 0.00010 0.00125
Br19 0.00031 0.00213 -0.00072
Br20 -0.00032 -0.00129 0.00045
Br21 0.00089 0.00053 -0.00082
Br22 0.00094 -0.00093 -0.00102
Br23 -0.00107 -0.00018 0.00080
Br24 0.00035 0.00071 0.00074
Br25 -0.00054 0.00052 0.00178
Br26 -0.00100 0.00025 -0.00040
Br27 -0.00175 -0.00139 0.00506
Br28 -0.00104 -0.00100 -0.00129
Br29 0.00044 0.00021 0.00009
Br30 -0.00031 0.00003 -0.00014
Br31 -0.00016 0.00147 0.00093
Br32 -0.00016 -0.00116 0.00058
Br33 -0.00004 -0.00038 -0.00019
Br34 -0.00331 0.00259 0.00082
Br35 -0.00020 -0.00016 0.00015
Br36 -0.00046 0.00077 0.00012
Te1 -0.00078 0.00143 0.00082
Te2 -0.00186 -0.00043 0.00031
Te3 -0.02348 -0.01810 0.02412
Te4 0.00222 0.00111 0.00035
Te5 0.00183 -0.00076 -0.00166
Te6 0.00098 -0.00040 -0.00095
Er1 -0.00023 0.00065 0.00082
Er2 -0.00078 -0.00101 0.00155
Er3 0.00045 0.00042 -0.00166
Er4 0.00164 0.00087 -0.00033
Er5 0.00037 -0.00085 -0.00176
Er6 -0.00011 0.00045 -0.00218

Br4 moved by -0.00296 -0.00002 -0.01471
Cl1 -0.00035 0.00015 0.00081
Cl2 -0.00046 -0.00110 0.00076
Cl3 -0.00056 -0.00058 0.00054
Cl4 -0.00003 0.00101 0.00150
Cl5 0.00086 0.00106 0.00027
Cl6 0.00059 -0.00172 -0.00103
Cl7 -0.00014 0.00075 0.00024
Cl8 -0.00002 -0.00010 -0.00033
K1 0.00048 0.00091 -0.00074
K2 0.00045 -0.00053 -0.00027
Br1 -0.00101 0.00163 -0.00221
Br2 0.00120 0.00204 -0.00216
Br3 -0.00070 0.00131 0.00007
Br4 -0.02405 -0.01454 0.03556
Br5 -0.00055 0.00095 -0.00002
Br6 -0.00048 -0.00193 -0.00006
Br7 -0.00017 0.00021 0.00175
Br8 0.00050 0.00047 0.00018
Br9 0.00073 -0.00083 0.00012
Br10 -0.00025 0.00011 -0.00037
Br11 -0.00031 0.00070 -0.00013
Br12 -0.00617 -0.00447 0.00299
Br13 0.00070 -0.00048 -0.00167
Br14 0.00045 -0.00030 -0.00170
Br15 -0.00059 -0.00097 0.00113
Br16 0.00043 0.00015 0.00047
Br17 -0.00085 0.00020 0.00012
Br18 -0.00045 0.00002 0.00058
Br19 -0.00139 -0.00005 0.00088
Br20 -0.00033 -0.00138 0.00068
Br21 0.00092 0.00051 -0.00075
Br22 0.00089 -0.00094 -0.00113
Br23 -0.00108 -0.00030 0.00086
Br24 0.00041 0.00062 0.00084
Br25 -0.00054 -0.00263 -0.00201
Br26 -0.00075 0.00010 -0.00022
Br27 0.00010 0.00273 -0.00882
Br28 -0.00114 -0.00073 -0.00129
Br29 0.00036 0.00028 0.00018
Br30 -0.00024 0.00007 -0.00024
Br31 -0.00024 0.00148 0.00085
Br32 -0.00004 -0.00114 0.00065
Br33 -0.00002 -0.00015 -0.00021
Br34 0.00311 -0.00232 -0.00045
Br35 -0.00027 -0.00027 -0.00004
Br36 -0.00047 0.00107 -0.00007
Te1 -0.00092 0.00127 0.00038
Te2 -0.00184 -0.00032 0.00072
Te3 0.02671 0.01592 -0.02526
Te4 0.00270 0.00081 0.00096
Te5 0.00165 0.00006 -0.00286
Te6 0.00202 0.00121 0.00029
Er1 -0.00034 0.00032 0.00069
Er2 -0.00079 -0.00130 0.00197
Er3 0.00145 -0.00185 -0.00085
Er4 -0.00118 0.00201 -0.00015
Er5 0.00243 0.00138 -0.00034
Er6 -0.00039 -0.00057 -0.00166

Br5 moved by 0.01500 0.00000 0.00004
Cl1 -0.00046 -0.00036 0.00066
Cl2 -0.00061 -0.00109 0.00061
Cl3 -0.00009 -0.00065 0.00024
Cl4 -0.00010 0.00067 0.00104
Cl5 0.00093 0.00173 0.00101
Cl6 0.00208 -0.00343 -0.00365
Cl7 -0.00103 -0.00082 0.00066
Cl8 0.00031 -0.00113 0.00000
K1 0.00050 0.00047 -0.00027
K2 0.00022 -0.00029 -0.00077
Br1 0.00085 -0.00019 -0.00092
Br2 -0.00077 0.00230 -0.00118
Br3 -0.00054 0.00082 0.00008
Br4 -0.00001 -0.00052 0.00018
Br5 -0.11910 0.04647 0.04322
Br6 -0.00061 -0.00219 -0.00003
Br7 0.00829 -0.00074 0.00014
Br8 0.00035 0.00025 0.00008
Br9 0.00105 -0.00119 0.00031
Br10 -0.00034 -0.00018 -0.00040
Br11 0.01186 -0.00293 0.00372
Br12 -0.00013 -0.00034 0.00013
Br13 0.00061 -0.00053 -0.00142
Br14 0.00054 -0.00030 -0.00197
Br15 -0.00069 -0.00006 0.00189
Br16 0.00043 0.00017 0.00055
Br17 -0.00070 0.00045 0.00019
Br18 -0.00043 0.00103 0.00157
Br19 -0.00052 0.00109 0.00016
Br20 -0.00121 -0.00305 0.00242
Br21 0.00101 0.00046 -0.00085
Br22 0.00072 -0.00109 -0.00094
Br23 -0.00121 -0.00017 0.00112
Br24 0.00049 0.00057 0.00106
Br25 -0.00012 -0.00067 -0.00028
Br26 -0.00073 0.00091 -0.00100
Br27 -0.00117 0.00124 -0.00235
Br28 -0.00182 0.00004 -0.00206
Br29 0.00050 0.00016 0.00004
Br30 -0.00048 -0.00015 -0.00005
Br31 -0.00010 0.00113 0.00094
Br32 -0.00012 -0.00129 0.00060
Br33 0.00814 0.00440 -0.00470
Br34 -0.00012 0.00022 0.00016
Br35 -0.00025 -0.00047 -0.00013
Br36 -0.00036 0.00035 0.00014
Te1 -0.00085 0.00190 0.00090
Te2 -0.00194 0.00075 0.00015
Te3 0.00153 -0.00151 0.00039
Te4 0.09146 -0.04504 -0.04090
Te5 0.00299 -0.00084 -0.00365
Te6 0.00123 -0.00051 -0.00141
Er1 -0.00027 0.00089 0.00108
Er2 -0.00102 0.00018 0.00107
Er3 0.00175 -0.00067 0.00121
Er4 -0.00079 0.00137 0.00285
Er5 0.00135 0.00073 -0.00031
Er6 -0.00047 0.00164 -0.00128

Br5 moved by -0.01500 0.00000 -0.00004
Cl1 0.00000 0.00014 0.00112
Cl2 -0.00013 -0.00062 0.00112
Cl3 -0.00105 -0.00026 0.00112
Cl4 -0.00023 0.00091 0.00199
Cl5 0.00049 -0.00029 0.00006
Cl6 -0.00069 -0.00018 0.00169
Cl7 -0.00153 -0.00105 0.00202
Cl8 -0.00041 0.00066 -0.00032
K1 0.00049 0.00046 -0.00057
K2 0.00067 -0.00090 0.00028
Br1 0.00036 0.00002 0.00004
Br2 -0.00017 0.00225 -0.00033
Br3 -0.00089 0.00186 0.00009
Br4 -0.00030 -0.00068 0.00029
Br5 0.12359 -0.04787 -0.04612
Br6 -0.00044 -0.00171 -0.00001
Br7 -0.00893 0.00141 0.00313
Br8 0.00058 0.00062 0.00024
Br9 0.00047 -0.00046 0.00000
Br10 -0.00037 0.00030 0.00008
Br11 -0.01231 0.00440 -0.00371
Br12 -0.00001 -0.00037 0.00054
Br13 0.00071 -0.00043 -0.00175
Br14 0.00045 -0.00028 -0.00169
Br15 -0.00038 0.00000 0.00119
Br16 0.00035 0.00023 0.00028
Br17 -0.00071 0.00030 0.00019
Br18 -0.00034 -0.00091 0.00026
Br19 -0.00057 0.00097 0.00000
Br20 0.00057 0.00037 -0.00128
Br21 0.00080 0.00058 -0.00072
Br22 0.00111 -0.00077 -0.00121
Br23 -0.00094 -0.00030 0.00054
Br24 0.00028 0.00076 0.00053
Br25 -0.00098 -0.00139 0.00010
Br26 -0.00105 -0.00055 0.00040
Br27 -0.00046 0.00016 -0.00168
Br28 -0.00036 -0.00179 -0.00055
Br29 0.00030 0.00033 0.00024
Br30 -0.00007 0.00025 -0.00032
Br31 -0.00029 0.00182 0.00085
Br32 -0.00008 -0.00102 0.00063
Br33 -0.00838 -0.00498 0.00446
Br34 -0.00007 0.00006 0.00023
Br35 -0.00022 0.00004 0.00024
Br36 -0.00057 0.00148 -0.00010
Te1 -0.00084 0.00081 0.00030
Te2 -0.00175 -0.00152 0.00089
Te3 0.00172 -0.00070 -0.00106
Te4 -0.09166 0.05008 0.04510
Te5 0.00051 0.00014 -0.00089
Te6 0.00177 0.00130 0.00074
Er1 -0.00031 0.00009 0.00043
Er2 -0.00056 -0.00248 0.00245
Er3 0.00021 -0.00077 -0.00378
Er4 0.00131 0.00151 -0.00335
Er5 0.00142 -0.00024 -0.00182
Er6 -0.00008 -0.00176 -0.00257

Br5 moved by 0.00298 0.01470 0.00001
Cl1 -0.00012 0.00001 0.00094
Cl2 -0.00025 -0.00071 0.00112
Cl3 -0.00074 -0.00038 0.00101
Cl4 -0.00011 0.00084 0.00167
Cl5 0.00265 0.00261 0.00258
Cl6 0.00016 -0.00138 -0.00045
Cl7 -0.00137 -0.00098 0.00147
Cl8 0.00009 -0.00028 -0.00038
K1 0.00051 0.00044 -0.00036
K2 0.00049 -0.00054 0.00025
Br1 0.00048 -0.00005 -0.00013
Br2 -0.00031 0.00215 -0.00046
Br3 -0.00087 0.00173 0.00006
Br4 -0.00022 -0.00064 0.00023
Br5 0.02166 -0.03144 -0.01365
Br6 -0.00049 -0.00183 -0.00001
Br7 -0.00234 0.00420 0.00541
Br8 0.00053 0.00053 0.00020
Br9 0.00062 -0.00068 0.00012
Br10 -0.00037 0.00019 0.00000
Br11 -0.00166 -0.00104 -0.00307
Br12 -0.00002 -0.00034 0.00042
Br13 0.00063 -0.00046 -0.00157
Br14 0.00049 -0.00028 -0.00179
Br15 -0.00041 -0.00003 0.00125
Br16 0.00053 0.00004 0.00036
Br17 -0.00058 0.00044 0.00012
Br18 -0.00005 0.00035 -0.00076
Br19 -0.00052 0.00096 -0.00017
Br20 -0.00252 0.00131 0.00010
Br21 0.00084 0.00056 -0.00076
Br22 0.00103 -0.00087 -0.00107
Br23 -0.00107 -0.00042 0.00078
Br24 0.00026 0.00086 0.00052
Br25 -0.00057 -0.00105 -0.00024
Br26 0.00009 0.00073 -0.00176
Br27 -0.00067 0.00059 -0.00192
Br28 -0.00136 -0.00157 -0.00079
Br29 0.00035 0.00029 0.00018
Br30 -0.00022 0.00009 -0.00025
Br31 -0.00019 0.00157 0.00091
Br32 -0.00011 -0.00106 0.00061
Br33 0.00575 -0.00514 -0.00368
Br34 -0.00005 0.00003 0.00018
Br35 -0.00023 -0.00007 0.00019
Br36 -0.00044 0.00111 -0.00012
Te1 -0.00082 0.00106 0.00052
Te2 -0.00172 -0.00118 0.00058
Te3 0.00157 -0.00081 -0.00049
Te4 -0.02225 0.02972 0.01769
Te5 0.00101 0.00036 -0.00125
Te6 0.00128 0.00075 0.00083
Er1 -0.00030 0.00024 0.00054
Er2 -0.00086 -0.00127 0.00193
Er3 0.00125 -0.00065 -0.00192
Er4 0.00113 0.00187 -0.00235
Er5 0.00139 0.00005 -0.00170
Er6 -0.00096 -0.00059 -0.00167

Br5 moved by -0.00298 -0.01470 -0.00001
Cl1 -0.00034 -0.00024 0.00084
Cl2 -0.00050 -0.00100 0.00060
Cl3 -0.00039 -0.00053 0.00034
Cl4 -0.00023 0.00073 0.00135
Cl5 -0.00133 -0.00122 -0.00160
Cl6 0.00124 -0.00222 -0.00147
Cl7 -0.00118 -0.00089 0.00119
Cl8 -0.00020 -0.00019 0.00006
K1 0.00048 0.00049 -0.00047
K2 0.00041 -0.00063 -0.00075
Br1 0.00074 -0.00013 -0.00076
Br2 -0.00064 0.00240 -0.00106
Br3 -0.00055 0.00095 0.00010
Br4 -0.00009 -0.00056 0.00023
Br5 -0.02269 0.03363 0.01361
Br6 -0.00056 -0.00208 -0.00002
Br7 0.00188 -0.00359 -0.00219
Br8 0.00040 0.00034 0.00011
Br9 0.00090 -0.00097 0.00019
Br10 -0.00034 -0.00007 -0.00033
Br11 0.00149 0.00231 0.00322
Br12 -0.00012 -0.00037 0.00025
Br13 0.00069 -0.00051 -0.00160
Br14 0.00051 -0.00030 -0.00187
Br15 -0.00065 -0.00003 0.00183
Br16 0.00026 0.00035 0.00047
Br17 -0.00083 0.00031 0.00026
Br18 -0.00072 -0.00024 0.00264
Br19 -0.00057 0.00110 0.00033
Br20 0.00179 -0.00386 0.00103
Br21 0.00097 0.00048 -0.00082
Br22 0.00079 -0.00100 -0.00108
Br23 -0.00108 -0.00006 0.00088
Br24 0.00050 0.00047 0.00107
Br25 -0.00053 -0.00101 0.00006
Br26 -0.00181 -0.00037 0.00112
Br27 -0.00096 0.00082 -0.00213
Br28 -0.00082 -0.00016 -0.00181
Br29 0.00045 0.00019 0.00010
Br30 -0.00033 0.00001 -0.00013
Br31 -0.00021 0.00138 0.00088
Br32 -0.00009 -0.00125 0.00062
Br33 -0.00586 0.00461 0.00333
Br34 -0.00013 0.00025 0.00020
Br35 -0.00024 -0.00036 -0.00008
Br36 -0.00050 0.00072 0.00017
Te1 -0.00087 0.00165 0.00068
Te2 -0.00198 0.00043 0.00045
Te3 0.00168 -0.00140 -0.00017
Te4 0.02707 -0.02819 -0.01638
Te5 0.00247 -0.00104 -0.00328
Te6 0.00172 0.00002 -0.00152
Er1 -0.00027 0.00075 0.00098
Er2 -0.00071 -0.00103 0.00158
Er3 0.00069 -0.00081 -0.00059
Er4 -0.00065 0.00100 0.00191
Er5 0.00138 0.00046 -0.00041
Er6 0.00047 0.00050 -0.00218

Br5 moved by 0.00296 0.00002 0.01471
Cl1 -0.00015 -0.00025 0.00098
Cl2 -0.00022 -0.00057 0.00102
Cl3 -0.00077 -0.00024 0.00077
Cl4 -0.00018 0.00074 0.00167
Cl5 0.00234 0.00248 0.00233
Cl6 -0.00056 -0.00179 0.00028
Cl7 -0.00139 -0.00100 0.00133
Cl8 -0.00015 -0.00006 0.00002
K1 0.00050 0.00050 -0.00043
K2 0.00044 -0.00033 0.00018
Br1 0.00044 0.00019 -0.00014
Br2 -0.00033 0.00230 -0.00061
Br3 -0.00079 0.00144 0.00012
Br4 -0.00021 -0.00061 0.00023
Br5 0.01940 -0.01227 -0.03247
Br6 -0.00052 -0.00194 -0.00001
Br7 -0.00157 0.00318 0.00363
Br8 0.00051 0.00047 0.00021
Br9 0.00069 -0.00074 0.00012
Br10 -0.00040 0.00019 0.00004
Br11 0.00631 -0.00339 -0.00231
Br12 0.00010 -0.00031 0.00052
Br13 0.00071 -0.00048 -0.00171
Br14 0.00046 -0.00029 -0.00172
Br15 -0.00043 -0.00005 0.00179
Br16 0.00058 -0.00002 0.00048
Br17 -0.00074 0.00034 0.00015
Br18 -0.00035 -0.00099 0.00160
Br19 -0.00054 0.00101 0.00001
Br20 0.00041 -0.00195 -0.00025
Br21 0.00091 0.00053 -0.00072
Br22 0.00093 -0.00091 -0.00112
Br23 -0.00111 -0.00035 0.00074
Br24 0.00039 0.00061 0.00080
Br25 -0.00067 -0.00109 -0.00017
Br26 -0.00078 -0.00179 0.00174
Br27 -0.00072 0.00076 -0.00203
Br28 -0.00198 0.00111 0.00406
Br29 0.00036 0.00027 0.00020
Br30 -0.00022 0.00010 -0.00025
Br31 -0.00026 0.00151 0.00085
Br32 -0.00006 -0.00113 0.00066
Br33 -0.00332 -0.00263 0.00039
Br34 -0.00010 0.00023 0.00019
Br35 -0.00023 -0.00004 0.00018
Br36 -0.00045 0.00093 0.00006
Te1 -0.00087 0.00132 0.00037
Te2 -0.00176 -0.00063 0.00075
Te3 0.00147 -0.00120 -0.00073
Te4 -0.01915 0.01635 0.02298
Te5 0.00103 0.00059 -0.00261
Te6 0.00164 0.00066 0.00015
Er1 -0.00028 0.00031 0.00051
Er2 -0.00073 -0.00144 0.00189
Er3 0.00209 -0.00037 -0.00154
Er4 0.00001 0.00041 -0.00122
Er5 0.00149 -0.00024 -0.00144
Er6 -0.00121 0.00057 -0.00252

Br5 moved by -0.00296 -0.00002 -0.01471
Cl1 -0.00031 0.00003 0.00079
Cl2 -0.00053 -0.00115 0.00070
Cl3 -0.00036 -0.00067 0.00058
Cl4 -0.00016 0.00085 0.00135
Cl5 -0.00100 -0.00110 -0.00132
Cl6 0.00200 -0.00179 -0.00221
Cl7 -0.00116 -0.00087 0.00135
Cl8 0.00004 -0.00041 -0.00034
K1 0.00049 0.00043 -0.00041
K2 0.00045 -0.00086 -0.00068
Br1 0.00077 -0.00036 -0.00075
Br2 -0.00061 0.00224 -0.00090
Br3 -0.00063 0.00124 0.00004
Br4 -0.00010 -0.00059 0.00023
Br5 -0.02059 0.01422 0.03272
Br6 -0.00053 -0.00196 -0.00003
Br7 0.00106 -0.00259 -0.00044
Br8 0.00041 0.00041 0.00011
Br9 0.00083 -0.00092 0.00019
Br10 -0.00031 -0.00007 -0.00036
Br11 -0.00657 0.00472 0.00246
Br12 -0.00024 -0.00040 0.00015
Br13 0.00061 -0.00049 -0.00146
Br14 0.00054 -0.00029 -0.00194
Br15 -0.00063 -0.00001 0.00129
Br16 0.00019 0.00042 0.00035
Br17 -0.00067 0.00041 0.00023
Br18 -0.00042 0.00107 0.00025
Br19 -0.00055 0.00106 0.00014
Br20 -0.00106 -0.00073 0.00141
Br21 0.00090 0.00051 -0.00085
Br22 0.00090 -0.00095 -0.00102
Br23 -0.00104 -0.00012 0.00092
Br24 0.00038 0.00073 0.00078
Br25 -0.00043 -0.00097 -0.00001
Br26 -0.00094 0.00220 -0.00241
Br27 -0.00091 0.00064 -0.00202
Br28 -0.00022 -0.00279 -0.00640
Br29 0.00045 0.00021 0.00007
Br30 -0.00033 0.00000 -0.00013
Br31 -0.00013 0.00144 0.00093
Br32 -0.00015 -0.00118 0.00057
Br33 0.00324 0.00210 -0.00080
Br34 -0.00009 0.00005 0.00019
Br35 -0.00024 -0.00038 -0.00007
Br36 -0.00048 0.00090 -0.00002
Te1 -0.00082 0.00138 0.00084
Te2 -0.00195 -0.00013 0.00028
Te3 0.00179 -0.00100 0.00007
Te4 0.02414 -0.01452 -0.02213
Te5 0.00247 -0.00130 -0.00192
Te6 0.00136 0.00013 -0.00079
Er1 -0.00029 0.00067 0.00100
Er2 -0.00084 -0.00085 0.00162
Er3 -0.00020 -0.00108 -0.00099
Er4 0.00046 0.00245 0.00078
Er5 0.00129 0.00074 -0.00068
Er6 0.00073 -0.00071 -0.00130

Br6 moved by 0.01500 0.00000 0.00004
Cl1 0.00015 -0.00078 -0.00102
Cl2 -0.00027 -0.00079 0.00101
Cl3 -0.00065 -0.00039 0.00085
Cl4 0.00221 0.00373 0.00337
Cl5 0.00065 0.00081 0.00078
Cl6 0.00086 -0.00158 -0.00069
Cl7 -0.00149 -0.00015 0.00167
Cl8 -0.00008 -0.00037 0.00011
K1 0.00308 -0.00224 0.00334
K2 0.00043 -0.00060 -0.00018
Br1 0.00052 0.00005 -0.00016
Br2 -0.00041 0.00247 -0.00072
Br3 -0.00066 0.00120 0.00009
Br4 -0.00001 -0.00043 0.00016
Br5 -0.00065 0.00099 -0.00001
Br6 -0.04303 -0.04680 -0.00485
Br7 -0.00040 0.00036 0.00174
Br8 0.00465 0.00435 0.00151
Br9 0.00086 -0.00095 0.00026
Br10 0.00005 0.00040 0.00030
Br11 -0.00006 0.00064 0.00010
Br12 -0.00005 -0.00031 0.00026
Br13 0.00062 -0.00050 -0.00146
Br14 0.00248 0.00251 -0.00503
Br15 -0.00057 -0.00014 0.00148
Br16 0.00003 0.00060 0.00026
Br17 -0.00063 0.00042 0.00007
Br18 -0.00037 0.00004 0.00088
Br19 0.00084 0.00309 -0.00077
Br20 -0.00031 -0.00124 0.00043
Br21 -0.00113 -0.00352 -0.00191
Br22 0.00083 -0.00098 -0.00097
Br23 -0.00114 -0.00019 0.00088
Br24 0.00040 0.00063 0.00076
Br25 -0.00053 -0.00100 -0.00015
Br26 -0.00114 0.00037 -0.00035
Br27 -0.00109 0.00115 -0.00203
Br28 -0.00101 -0.00070 -0.00121
Br29 -0.00020 -0.00131 0.00044
Br30 -0.00040 -0.00005 -0.00011
Br31 -0.00016 0.00136 0.00094
Br32 0.00573 0.00215 0.00179
Br33 0.00001 -0.00016 -0.00021
Br34 -0.00026 0.00050 0.00029
Br35 -0.00022 -0.00012 0.00046
Br36 -0.00049 0.00074 0.00045
Te1 0.02828 0.03885 0.00529
Te2 -0.00188 -0.00004 0.00026
Te3 0.00142 -0.00219 -0.00008
Te4 0.00249 0.00066 0.00053
Te5 0.00238 -0.00087 -0.00203
Te6 0.00137 0.00036 -0.00012
Er1 -0.00296 0.00203 0.00009
Er2 -0.00059 -0.00076 0.00118
Er3 0.00165 -0.00160 -0.00223
Er4 0.00036 0.00108 -0.00065
Er5 0.00129 -0.00016 -0.00183
Er6 -0.00078 -0.00062 -0.00327

Br6 moved by -0.01500 0.00000 -0.00004
Cl1 -0.00060 0.00056 0.00281
Cl2 -0.00048 -0.00092 0.00072
Cl3 -0.00049 -0.00052 0.00050
Cl4 -0.00248 -0.00206 -0.00029
Cl5 0.00075 0.00064 0.00028
Cl6 0.00054 -0.00199 -0.00120
Cl7 -0.00107 -0.00175 0.00100
Cl8 -0.00003 -0.00009 -0.00043
K1 -0.00209 0.00324 -0.00425
K2 0.00047 -0.00059 -0.00031
Br1 0.00069 -0.00022 -0.00073
Br2 -0.00053 0.00207 -0.00079
Br3 -0.00076 0.00148 0.00007
Br4 -0.00030 -0.00077 0.00031
Br5 -0.00049 0.00090 -0.00005
Br6 0.04197 0.04399 0.00497
Br7 -0.00017 0.00021 0.00145
Br8 -0.00369 -0.00349 -0.00119
Br9 0.00066 -0.00071 0.00006
Br10 -0.00076 -0.00028 -0.00062
Br11 -0.00014 0.00066 0.00004
Br12 -0.00010 -0.00040 0.00042
Br13 0.00070 -0.00047 -0.00171
Br14 -0.00150 -0.00317 0.00140
Br15 -0.00050 0.00008 0.00159
Br16 0.00075 -0.00020 0.00057
Br17 -0.00078 0.00033 0.00030
Br18 -0.00041 0.00007 0.00095
Br19 -0.00190 -0.00098 0.00089
Br20 -0.00034 -0.00143 0.00070
Br21 0.00299 0.00451 0.00035
Br22 0.00100 -0.00088 -0.00117
Br23 -0.00102 -0.00028 0.00078
Br24 0.00037 0.00070 0.00082
Br25 -0.00057 -0.00105 -0.00003
Br26 -0.00061 -0.00001 -0.00026
Br27 -0.00054 0.00025 -0.00202
Br28 -0.00117 -0.00104 -0.00136
Br29 0.00099 0.00181 -0.00015
Br30 -0.00015 0.00015 -0.00027
Br31 -0.00024 0.00159 0.00084
Br32 -0.00599 -0.00468 -0.00067
Br33 -0.00007 -0.00037 -0.00019
Br34 0.00007 -0.00022 0.00010
Br35 -0.00025 -0.00031 -0.00035
Br36 -0.00044 0.00110 -0.00040
Te1 -0.03003 -0.03712 -0.00418
Te2 -0.00182 -0.00072 0.00077
Te3 0.00185 -0.00003 -0.00059
Te4 0.00244 0.00126 0.00078
Te5 0.00111 0.00017 -0.00249
Te6 0.00163 0.00043 -0.00054
Er1 0.00236 -0.00100 0.00143
Er2 -0.00098 -0.00155 0.00233
Er3 0.00024 0.00016 -0.00030
Er4 0.00014 0.00178 0.00017
Er5 0.00148 0.00066 -0.00030
Er6 0.00030 0.00050 -0.00059

Br6 moved by 0.00298 0.01470 0.00001
Cl1 -0.00138 0.00129 0.00412
Cl2 -0.00004 -0.00047 0.00133
Cl3 -0.00086 -0.00017 0.00121
Cl4 0.00363 0.00501 0.00513
Cl5 0.00055 0.00101 0.00137
Cl6 0.00111 -0.00120 -0.00038
Cl7 -0.00141 0.00213 0.00221
Cl8 -0.00001 -0.00087 0.00069
K1 0.00046 0.00038 0.00022
K2 0.00044 -0.00067 -0.00004
Br1 0.00029 0.00036 0.00035
Br2 -0.00028 0.00301 -0.00064
Br3 -0.00057 0.00092 0.00011
Br4 0.00030 -0.00011 0.00011
Br5 -0.00082 0.00112 0.00003
Br6 -0.05187 -0.12412 -0.01184
Br7 -0.00064 0.00057 0.00200
Br8 0.01235 0.01072 0.00422
Br9 0.00101 -0.00129 0.00036
Br10 0.00065 0.00091 0.00153
Br11 -0.00001 0.00065 0.00007
Br12 -0.00010 -0.00005 0.00036
Br13 0.00047 -0.00046 -0.00131
Br14 0.00381 -0.00001 -0.00832
Br15 -0.00046 0.00014 0.00085
Br16 -0.00033 0.00095 0.00008
Br17 -0.00047 0.00045 -0.00028
Br18 -0.00019 -0.00003 0.00012
Br19 0.00169 0.00582 -0.00183
Br20 -0.00025 -0.00090 -0.00005
Br21 -0.00101 0.00400 -0.00136
Br22 0.00061 -0.00111 -0.00091
Br23 -0.00116 0.00004 0.00077
Br24 0.00053 0.00051 0.00075
Br25 -0.00053 -0.00076 -0.00053
Br26 -0.00163 0.00076 -0.00046
Br27 -0.00134 0.00207 -0.00192
Br28 -0.00086 -0.00019 -0.00115
Br29 0.00034 0.00114 0.00428
Br30 -0.00068 -0.00026 -0.00013
Br31 -0.00014 0.00112 0.00099
Br32 0.00344 -0.00470 0.00324
Br33 0.00012 0.00021 -0.00025
Br34 -0.00071 0.00161 0.00057
Br35 -0.00027 -0.00001 0.00129
Br36 -0.00045 0.00018 0.00083
Te1 0.03448 0.09562 0.00821
Te2 -0.00174 0.00073 -0.00011
Te3 0.00165 -0.00526 -0.00089
Te4 0.00255 -0.00034 0.00055
Te5 0.00306 -0.00212 -0.00078
Te6 0.00094 0.00039 0.00177
Er1 -0.00623 0.00652 -0.00373
Er2 -0.00042 0.00020 0.00070
Er3 0.00150 -0.00367 -0.00318
Er4 0.00050 0.00003 -0.00144
Er5 0.00137 -0.00132 -0.00350
Er6 -0.00098 -0.00046 -0.00537

Br6 moved by -0.00298 -0.01470 -0.00001
Cl1 0.00092 -0.00156 -0.00236
Cl2 -0.00071 -0.00125 0.00039
Cl3 -0.00028 -0.00074 0.00014
Cl4 -0.00384 -0.00333 -0.00200
Cl5 0.00084 0.00044 -0.00032
Cl6 0.00030 -0.00239 -0.00151
Cl7 -0.00119 -0.00394 0.00048
Cl8 -0.00010 0.00041 -0.00101
K1 0.00047 0.00063 -0.00114
K2 0.00046 -0.00052 -0.00045
Br1 0.00092 -0.00054 -0.00124
Br2 -0.00067 0.00153 -0.00087
Br3 -0.00086 0.00177 0.00005
Br4 -0.00062 -0.00109 0.00035
Br5 -0.00032 0.00076 -0.00009
Br6 0.05406 0.12657 0.01218
Br7 0.00008 0.00000 0.00118
Br8 -0.01172 -0.01020 -0.00403
Br9 0.00050 -0.00036 -0.00005
Br10 -0.00137 -0.00079 -0.00187
Br11 -0.00019 0.00065 0.00007
Br12 -0.00004 -0.00067 0.00031
Br13 0.00086 -0.00051 -0.00187
Br14 -0.00290 -0.00061 0.00478
Br15 -0.00061 -0.00020 0.00224
Br16 0.00111 -0.00055 0.00075
Br17 -0.00094 0.00030 0.00066
Br18 -0.00058 0.00015 0.00172
Br19 -0.00270 -0.00367 0.00191
Br20 -0.00040 -0.00177 0.00119
Br21 0.00285 -0.00313 -0.00020
Br22 0.00123 -0.00075 -0.00124
Br23 -0.00099 -0.00051 0.00089
Br24 0.00023 0.00082 0.00083
Br25 -0.00058 -0.00130 0.00035
Br26 -0.00011 -0.00041 -0.00015
Br27 -0.00029 -0.00067 -0.00212
Br28 -0.00132 -0.00155 -0.00143
Br29 0.00044 -0.00067 -0.00408
Br30 0.00013 0.00036 -0.00024
Br31 -0.00026 0.00184 0.00080
Br32 -0.00374 0.00247 -0.00204
Br33 -0.00019 -0.00075 -0.00015
Br34 0.00054 -0.00135 -0.00019
Br35 -0.00020 -0.00041 -0.00119
Br36 -0.00048 0.00165 -0.00080
Te1 -0.03917 -0.09897 -0.00727
Te2 -0.00196 -0.00150 0.00115
Te3 0.00159 0.00310 0.00024
Te4 0.00238 0.00228 0.00077
Te5 0.00042 0.00142 -0.00377
Te6 0.00207 0.00042 -0.00244
Er1 0.00577 -0.00569 0.00530
Er2 -0.00116 -0.00252 0.00283
Er3 0.00041 0.00227 0.00064
Er4 -0.00001 0.00285 0.00097
Er5 0.00141 0.00182 0.00140
Er6 0.00050 0.00037 0.00154

Br6 moved by 0.00296 0.00002 0.01471
Cl1 -0.00289 0.00274 0.00567
Cl2 -0.00032 -0.00072 0.00096
Cl3 -0.00062 -0.00040 0.00080
Cl4 0.00122 0.00270 0.00199
Cl5 0.00053 0.00078 0.00040
Cl6 0.00071 -0.00170 -0.00102
Cl7 -0.00136 -0.00090 0.00153
Cl8 -0.00001 -0.00022 -0.00017
K1 0.00357 -0.00262 0.00329
K2 0.00044 -0.00058 -0.00031
Br1 0.00054 0.00000 -0.00030
Br2 -0.00043 0.00241 -0.00073
Br3 -0.00069 0.00128 0.00010
Br4 -0.00011 -0.00051 0.00025
Br5 -0.00060 0.00096 -0.00001
Br6 -0.01365 -0.02231 -0.02511
Br7 -0.00036 0.00033 0.00171
Br8 0.00259 0.00296 0.00059
Br9 0.00083 -0.00088 0.00024
Br10 -0.00022 0.00042 -0.00009
Br11 -0.00010 0.00066 0.00010
Br12 -0.00015 -0.00028 0.00034
Br13 0.00054 -0.00047 -0.00143
Br14 -0.00279 -0.00592 -0.00240
Br15 -0.00057 -0.00014 0.00152
Br16 0.00050 0.00011 0.00040
Br17 -0.00090 0.00023 0.00011
Br18 -0.00035 -0.00001 0.00064
Br19 -0.00057 0.00115 -0.00050
Br20 -0.00034 -0.00134 0.00059
Br21 -0.00024 -0.00242 -0.00241
Br22 0.00088 -0.00095 -0.00099
Br23 -0.00109 -0.00028 0.00081
Br24 0.00044 0.00058 0.00067
Br25 -0.00046 -0.00105 -0.00014
Br26 -0.00081 0.00013 -0.00031
Br27 -0.00085 0.00068 -0.00200
Br28 -0.00103 -0.00075 -0.00123
Br29 0.00082 0.00511 0.00193
Br30 -0.00039 0.00001 -0.00013
Br31 -0.00014 0.00144 0.00094
Br32 0.00120 0.00205 0.00073
Br33 -0.00003 -0.00025 -0.00020
Br34 -0.00026 0.00045 0.00029
Br35 -0.00026 -0.00013 0.00019
Br36 -0.00055 0.00103 0.00021
Te1 0.01093 0.01819 0.01490
Te2 -0.00176 -0.00022 0.00003
Te3 0.00199 -0.00203 -0.00087
Te4 0.00249 0.00088 0.00053
Te5 0.00165 -0.00018 -0.00219
Te6 0.00167 0.00085 0.00067
Er1 -0.00059 0.00063 0.00167
Er2 -0.00070 -0.00102 0.00136
Er3 0.00187 -0.00092 -0.00075
Er4 0.00026 0.00113 -0.00051
Er5 0.00141 -0.00016 -0.00147
Er6 -0.00091 -0.00052 -0.00089

Br6 moved by -0.00296 -0.00002 -0.01471
Cl1 0.00232 -0.00286 -0.00373
Cl2 -0.00043 -0.00099 0.00077
Cl3 -0.00052 -0.00051 0.00056
Cl4 -0.00153 -0.00107 0.00104
Cl5 0.00086 0.00068 0.00066
Cl6 0.00070 -0.00187 -0.00087
Cl7 -0.00121 -0.00096 0.00116
Cl8 -0.00010 -0.00024 -0.00014
K1 -0.00269 0.00372 -0.00423
K2 0.00045 -0.00061 -0.00019
Br1 0.00067 -0.00017 -0.00057
Br2 -0.00051 0.00214 -0.00078
Br3 -0.00073 0.00140 0.00007
Br4 -0.00020 -0.00069 0.00020
Br5 -0.00055 0.00093 -0.00005
Br6 0.01273 0.01797 0.02486
Br7 -0.00021 0.00024 0.00148
Br8 -0.00158 -0.00203 -0.00024
Br9 0.00068 -0.00078 0.00007
Br10 -0.00048 -0.00029 -0.00022
Br11 -0.00010 0.00064 0.00004
Br12 0.00001 -0.00043 0.00033
Br13 0.00078 -0.00050 -0.00174
Br14 0.00372 0.00529 -0.00125
Br15 -0.00049 0.00009 0.00155
Br16 0.00028 0.00030 0.00042
Br17 -0.00051 0.00052 0.00026
Br18 -0.00043 0.00013 0.00119
Br19 -0.00053 0.00091 0.00063
Br20 -0.00032 -0.00132 0.00054
Br21 0.00206 0.00344 0.00081
Br22 0.00095 -0.00092 -0.00115
Br23 -0.00106 -0.00020 0.00085
Br24 0.00032 0.00074 0.00091
Br25 -0.00064 -0.00101 -0.00004
Br26 -0.00094 0.00022 -0.00031
Br27 -0.00078 0.00073 -0.00205
Br28 -0.00115 -0.00098 -0.00134
Br29 0.00000 -0.00478 -0.00174
Br30 -0.00017 0.00009 -0.00025
Br31 -0.00025 0.00151 0.00084
Br32 -0.00147 -0.00442 0.00052
Br33 -0.00003 -0.00028 -0.00020
Br34 0.00007 -0.00017 0.00010
Br35 -0.00021 -0.00030 -0.00007
Br36 -0.00038 0.00081 -0.00015
Te1 -0.01248 -0.01517 -0.01350
Te2 -0.00194 -0.00053 0.00100
Te3 0.00126 -0.00019 0.00021
Te4 0.00244 0.00103 0.00078
Te5 0.00184 -0.00053 -0.00232
Te6 0.00133 -0.00005 -0.00132
Er1 -0.00004 0.00039 -0.00019
Er2 -0.00087 -0.00128 0.00215
Er3 0.00006 -0.00054 -0.00180
Er4 0.00024 0.00173 0.00002
Er5 0.00136 0.00065 -0.00067
Er6 0.00041 0.00040 -0.00294

Br7 moved by 0.01500 0.00000 0.00004
Cl1 -0.00034 -0.00040 0.00069
Cl2 -0.00241 -0.00214 -0.00042
Cl3 0.00520 -0.00180 -0.00006
Cl4 -0.00021 0.00064 0.00115
Cl5 0.00059 0.00044 0.00001
Cl6 0.00069 -0.00242 -0.00166
Cl7 -0.00097 -0.00086 0.00071
Cl8 0.00009 -0.00084 -0.00007
K1 0.00048 0.00051 -0.00038
K2 0.00000 -0.00192 0.00008
Br1 0.00430 -0.00171 -0.00506
Br2 -0.00186 0.00263 0.00126
Br3 -0.00075 0.00113 0.00003
Br4 0.00006 -0.00048 0.00007
Br5 0.00814 -0.00303 -0.00316
Br6 -0.00064 -0.00230 -0.00007
Br7 -0.03383 0.00723 0.03142
Br8 0.00019 0.00009 -0.00006
Br9 0.00090 -0.00116 0.00028
Br10 -0.00001 -0.00059 -0.00116
Br11 0.00115 -0.00013 -0.00185
Br12 -0.00035 -0.00040 -0.00010
Br13 0.00046 -0.00051 -0.00106
Br14 0.00065 -0.00034 -0.00223
Br15 -0.00054 0.00001 0.00105
Br16 0.00005 0.00054 0.00033
Br17 -0.00069 0.00040 0.00032
Br18 -0.00060 0.00030 0.00174
Br19 -0.00058 0.00108 0.00021
Br20 0.00213 0.00020 -0.00021
Br21 0.00098 0.00042 -0.00104
Br22 0.00079 -0.00098 -0.00093
Br23 -0.00100 0.00009 0.00058
Br24 0.00047 0.00064 0.00092
Br25 -0.00038 -0.00093 0.00006
Br26 -0.00149 0.00062 -0.00065
Br27 -0.00116 0.00067 -0.00281
Br28 0.00510 0.00501 -0.00125
Br29 0.00064 0.00005 -0.00011
Br30 -0.00049 -0.00013 0.00002
Br31 -0.00008 0.00125 0.00097
Br32 -0.00024 -0.00139 0.00048
Br33 -0.00020 -0.00193 0.00032
Br34 -0.00017 0.00026 0.00014
Br35 -0.00028 -0.00097 -0.00048
Br36 -0.00042 0.00055 0.00009
Te1 -0.00072 0.00213 0.00148
Te2 -0.00167 0.00064 -0.00043
Te3 0.00189 -0.00151 0.00110
Te4 0.00039 0.00256 -0.00049
Te5 0.00269 -0.00145 -0.00068
Te6 0.00144 -0.00017 -0.00144
Er1 -0.00030 0.00157 0.00180
Er2 -0.00080 -0.00021 0.00138
Er3 0.00120 -0.00046 0.00022
Er4 0.01266 -0.00274 -0.01973
Er5 0.00011 0.00101 0.00000
Er6 -0.00024 0.00123 -0.00129

Br7 moved by -0.01500 0.00000 -0.00004
Cl1 -0.00012 0.00017 0.00109
Cl2 0.00166 0.00038 0.00207
Cl3 -0.00634 0.00094 0.00149
Cl4 -0.00013 0.00094 0.00187
Cl5 0.00080 0.00101 0.00104
Cl6 0.00071 -0.00117 -0.00025
Cl7 -0.00158 -0.00101 0.00196
Cl8 -0.00020 0.00037 -0.00024
K1 0.00051 0.00042 -0.00046
K2 0.00092 0.00068 -0.00053
Br1 -0.00310 0.00153 0.00416
Br2 0.00090 0.00191 -0.00280
Br3 -0.00067 0.00153 0.00013
Br4 -0.00037 -0.00073 0.00039
Br5 -0.00910 0.00474 0.00296
Br6 -0.00041 -0.00161 0.00003
Br7 0.03305 -0.00631 -0.02902
Br8 0.00073 0.00078 0.00037
Br9 0.00062 -0.00050 0.00004
Br10 -0.00070 0.00071 0.00084
Br11 -0.00137 0.00143 0.00195
Br12 0.00021 -0.00031 0.00077
Br13 0.00086 -0.00046 -0.00210
Br14 0.00035 -0.00024 -0.00143
Br15 -0.00052 -0.00007 0.00202
Br16 0.00072 -0.00013 0.00050
Br17 -0.00072 0.00035 0.00006
Br18 -0.00018 -0.00018 0.00010
Br19 -0.00051 0.00098 -0.00006
Br20 -0.00277 -0.00283 0.00128
Br21 0.00083 0.00062 -0.00054
Br22 0.00103 -0.00088 -0.00122
Br23 -0.00114 -0.00056 0.00107
Br24 0.00030 0.00069 0.00067
Br25 -0.00071 -0.00113 -0.00023
Br26 -0.00027 -0.00026 0.00003
Br27 -0.00048 0.00073 -0.00124
Br28 -0.00731 -0.00679 -0.00124
Br29 0.00017 0.00044 0.00038
Br30 -0.00006 0.00022 -0.00039
Br31 -0.00031 0.00169 0.00082
Br32 0.00004 -0.00092 0.00075
Br33 0.00010 0.00139 -0.00070
Br34 -0.00002 0.00002 0.00025
Br35 -0.00019 0.00054 0.00059
Br36 -0.00052 0.00128 -0.00004
Te1 -0.00097 0.00059 -0.00027
Te2 -0.00204 -0.00136 0.00146
Te3 0.00137 -0.00070 -0.00175
Te4 0.00487 -0.00080 0.00174
Te5 0.00081 0.00074 -0.00383
Te6 0.00156 0.00096 0.00077
Er1 -0.00027 -0.00058 -0.00028
Er2 -0.00077 -0.00208 0.00213
Er3 0.00072 -0.00098 -0.00274
Er4 -0.01244 0.00567 0.02023
Er5 0.00271 -0.00051 -0.00211
Er6 -0.00026 -0.00133 -0.00255

Br7 moved by 0.00298 0.01470 0.00001
Cl1 -0.00022 0.00010 0.00093
Cl2 0.00004 0.00207 0.00645
Cl3 -0.00044 -0.00056 0.00203
Cl4 -0.00010 0.00091 0.00158
Cl5 0.00086 0.00095 0.00077
Cl6 0.00067 -0.00151 -0.00072
Cl7 -0.00132 -0.00090 0.00144
Cl8 -0.00019 0.00032 -0.00032
K1 0.00051 0.00033 -0.00033
K2 -0.00054 0.00475 -0.00824
Br1 0.00094 0.00005 -0.00047
Br2 -0.00089 0.00067 -0.00175
Br3 -0.00141 0.00376 0.00023
Br4 -0.00021 -0.00065 0.00029
Br5 0.00004 0.00424 0.00243
Br6 -0.00047 -0.00175 0.00000
Br7 -0.00035 -0.02176 0.00693
Br8 0.00057 0.00054 0.00025
Br9 0.00031 -0.00007 -0.00005
Br10 -0.00037 0.00003 0.00025
Br11 -0.00105 0.00100 0.00266
Br12 -0.00018 -0.00037 0.00033
Br13 0.00068 -0.00049 -0.00164
Br14 0.00048 -0.00027 -0.00174
Br15 -0.00044 -0.00006 0.00140
Br16 0.00075 -0.00003 0.00025
Br17 -0.00048 0.00061 0.00016
Br18 -0.00038 -0.00003 0.00059
Br19 -0.00053 0.00105 -0.00013
Br20 0.00011 -0.00267 0.00034
Br21 0.00083 0.00057 -0.00072
Br22 0.00118 -0.00063 -0.00114
Br23 -0.00125 -0.00050 0.00085
Br24 0.00024 0.00094 0.00070
Br25 -0.00039 -0.00092 -0.00008
Br26 -0.00056 -0.00023 -0.00041
Br27 -0.00080 0.00068 -0.00186
Br28 0.00217 0.00002 -0.00442
Br29 0.00033 0.00031 0.00028
Br30 -0.00012 0.00025 -0.00038
Br31 -0.00033 0.00174 0.00085
Br32 -0.00010 -0.00103 0.00062
Br33 -0.00191 0.00171 0.00029
Br34 -0.00005 0.00000 0.00014
Br35 -0.00022 -0.00011 0.00035
Br36 -0.00048 0.00125 -0.00017
Te1 -0.00081 0.00093 0.00039
Te2 -0.00074 -0.00276 0.00076
Te3 0.00168 -0.00085 -0.00031
Te4 0.00183 0.00468 -0.00177
Te5 0.00130 0.00056 -0.00213
Te6 0.00125 -0.00046 0.00038
Er1 -0.00032 0.00021 0.00024
Er2 -0.00069 -0.00212 0.00230
Er3 0.00093 -0.00100 -0.00174
Er4 0.00071 0.00562 -0.00176
Er5 0.00027 0.00179 -0.00316
Er6 -0.00036 -0.00094 -0.00202

Br7 moved by -0.00298 -0.01470 -0.00001
Cl1 -0.00024 -0.00033 0.00085
Cl2 -0.00079 -0.00372 -0.00461
Cl3 -0.00067 -0.00036 -0.00066
Cl4 -0.00024 0.00067 0.00144
Cl5 0.00054 0.00050 0.00028
Cl6 0.00073 -0.00207 -0.00117
Cl7 -0.00124 -0.00097 0.00123
Cl8 0.00008 -0.00078 0.00000
K1 0.00048 0.00059 -0.00051
K2 0.00140 -0.00588 0.00751
Br1 0.00031 -0.00025 -0.00046
Br2 -0.00007 0.00389 0.00021
Br3 -0.00001 -0.00100 -0.00007
Br4 -0.00010 -0.00056 0.00017
Br5 -0.00126 -0.00243 -0.00255
Br6 -0.00058 -0.00215 -0.00004
Br7 -0.00033 0.02227 -0.00315
Br8 0.00035 0.00033 0.00007
Br9 0.00120 -0.00158 0.00036
Br10 -0.00033 0.00009 -0.00058
Br11 0.00086 0.00031 -0.00254
Br12 0.00003 -0.00034 0.00034
Br13 0.00064 -0.00047 -0.00153
Br14 0.00052 -0.00031 -0.00192
Br15 -0.00062 0.00000 0.00167
Br16 0.00003 0.00043 0.00058
Br17 -0.00093 0.00014 0.00021
Br18 -0.00039 0.00015 0.00125
Br19 -0.00056 0.00102 0.00028
Br20 -0.00075 0.00000 0.00078
Br21 0.00098 0.00047 -0.00086
Br22 0.00065 -0.00123 -0.00100
Br23 -0.00090 0.00003 0.00081
Br24 0.00052 0.00039 0.00088
Br25 -0.00071 -0.00113 -0.00010
Br26 -0.00119 0.00058 -0.00021
Br27 -0.00083 0.00072 -0.00219
Br28 -0.00441 -0.00177 0.00190
Br29 0.00047 0.00018 -0.00001
Br30 -0.00044 -0.00015 0.00000
Br31 -0.00007 0.00121 0.00094
Br32 -0.00010 -0.00128 0.00061
Br33 0.00191 -0.00234 -0.00070
Br34 -0.00014 0.00028 0.00025
Br35 -0.00025 -0.00032 -0.00024
Br36 -0.00045 0.00058 0.00021
Te1 -0.00088 0.00178 0.00082
Te2 -0.00294 0.00199 0.00027
Te3 0.00158 -0.00136 -0.00034
Te4 0.00303 -0.00271 0.00307
Te5 0.00219 -0.00126 -0.00238
Te6 0.00174 0.00124 -0.00105
Er1 -0.00025 0.00078 0.00127
Er2 -0.00088 -0.00019 0.00123
Er3 0.00099 -0.00045 -0.00079
Er4 -0.00003 -0.00276 0.00094
Er5 0.00249 -0.00127 0.00104
Er6 -0.00014 0.00082 -0.00182

Br7 moved by 0.00296 0.00002 0.01471
Cl1 -0.00010 0.00009 0.00113
Cl2 0.00028 0.00454 0.00507
Cl3 -0.00184 0.00093 -0.00036
Cl4 -0.00015 0.00091 0.00193
Cl5 0.00079 0.00105 0.00112
Cl6 0.00079 -0.00137 -0.00051
Cl7 -0.00179 -0.00111 0.00215
Cl8 -0.00010 0.00002 -0.00017
K1 0.00050 0.00051 -0.00050
K2 0.00107 -0.00843 0.01076
Br1 -0.00255 0.00171 0.00512
Br2 0.00278 0.00179 0.00861
Br3 -0.00046 0.00074 0.00014
Br4 -0.00064 -0.00071 0.00015
Br5 -0.00038 0.00427 0.00170
Br6 -0.00041 -0.00164 0.00006
Br7 0.02379 0.00025 -0.07955
Br8 0.00082 0.00082 0.00046
Br9 0.00077 -0.00087 0.00009
Br10 -0.00057 0.00114 0.00108
Br11 -0.00417 0.00357 0.00350
Br12 0.00026 -0.00013 0.00105
Br13 0.00102 -0.00050 -0.00246
Br14 0.00025 -0.00022 -0.00121
Br15 -0.00074 -0.00006 0.00288
Br16 0.00034 -0.00002 0.00104
Br17 -0.00086 0.00020 0.00004
Br18 -0.00020 -0.00019 0.00011
Br19 -0.00049 0.00089 -0.00003
Br20 -0.00047 -0.00174 0.00246
Br21 0.00088 0.00062 -0.00040
Br22 0.00079 -0.00112 -0.00127
Br23 -0.00100 -0.00038 0.00119
Br24 0.00029 0.00054 0.00070
Br25 -0.00109 -0.00121 -0.00030
Br26 -0.00044 0.00013 0.00009
Br27 -0.00032 0.00094 -0.00084
Br28 -0.00633 -0.00473 -0.00387
Br29 0.00007 0.00051 0.00051
Br30 -0.00009 0.00012 -0.00043
Br31 -0.00039 0.00130 0.00071
Br32 0.00016 -0.00089 0.00085
Br33 0.00031 0.00077 -0.00104
Br34 -0.00006 0.00018 0.00029
Br35 -0.00009 0.00093 0.00066
Br36 -0.00050 0.00109 0.00008
Te1 -0.00102 0.00065 -0.00078
Te2 -0.00229 0.00026 0.00202
Te3 0.00158 -0.00087 -0.00255
Te4 0.00981 -0.00548 0.00572
Te5 0.00150 0.00013 -0.00588
Te6 0.00212 0.00125 0.00083
Er1 -0.00036 -0.00101 -0.00066
Er2 -0.00089 -0.00134 0.00185
Er3 0.00095 -0.00096 -0.00292
Er4 -0.02121 0.00648 0.04382
Er5 0.00049 -0.00340 -0.00155
Er6 -0.00040 -0.00095 -0.00266

Br7 moved by -0.00296 -0.00002 -0.01471
Cl1 -0.00035 -0.00031 0.00065
Cl2 -0.00104 -0.00616 -0.00328
Cl3 0.00069 -0.00183 0.00169
Cl4 -0.00019 0.00067 0.00109
Cl5 0.00061 0.00040 -0.00006
Cl6 0.00061 -0.00220 -0.00138
Cl7 -0.00077 -0.00077 0.00053
Cl8 -0.00002 -0.00048 -0.00015
K1 0.00049 0.00042 -0.00034
K2 -0.00019 0.00772 -0.01181
Br1 0.00375 -0.00187 -0.00595
Br2 -0.00365 0.00271 -0.00984
Br3 -0.00095 0.00193 0.00002
Br4 0.00033 -0.00049 0.00030
Br5 -0.00084 -0.00240 -0.00175
Br6 -0.00064 -0.00226 -0.00010
Br7 -0.02277 -0.00043 0.08118
Br8 0.00010 0.00006 -0.00014
Br9 0.00075 -0.00079 0.00022
Br10 -0.00013 -0.00101 -0.00140
Br11 0.00408 -0.00238 -0.00350
Br12 -0.00040 -0.00057 -0.00038
Br13 0.00030 -0.00047 -0.00071
Br14 0.00075 -0.00036 -0.00245
Br15 -0.00032 0.00001 0.00020
Br16 0.00044 0.00042 -0.00021
Br17 -0.00055 0.00056 0.00033
Br18 -0.00057 0.00030 0.00172
Br19 -0.00060 0.00117 0.00017
Br20 -0.00018 -0.00093 -0.00132
Br21 0.00093 0.00042 -0.00117
Br22 0.00104 -0.00075 -0.00087
Br23 -0.00115 -0.00010 0.00047
Br24 0.00047 0.00080 0.00088
Br25 -0.00002 -0.00085 0.00012
Br26 -0.00130 0.00022 -0.00070
Br27 -0.00130 0.00046 -0.00321
Br28 0.00414 0.00298 0.00126
Br29 0.00073 -0.00002 -0.00023
Br30 -0.00046 -0.00002 0.00005
Br31 0.00000 0.00165 0.00107
Br32 -0.00036 -0.00142 0.00038
Br33 -0.00040 -0.00129 0.00065
Br34 -0.00013 0.00010 0.00010
Br35 -0.00037 -0.00135 -0.00055
Br36 -0.00044 0.00075 -0.00003
Te1 -0.00067 0.00205 0.00198
Te2 -0.00142 -0.00101 -0.00099
Te3 0.00168 -0.00133 0.00189
Te4 -0.00492 0.00744 -0.00450
Te5 0.00198 -0.00082 0.00134
Te6 0.00088 -0.00047 -0.00148
Er1 -0.00022 0.00198 0.00217
Er2 -0.00068 -0.00097 0.00166
Er3 0.00096 -0.00048 0.00037
Er4 0.02013 -0.00331 -0.04230
Er5 0.00229 0.00388 -0.00053
Er6 -0.00010 0.00082 -0.00119

Br8 moved by 0.01500 0.00000 0.00004
Cl1 -0.00016 0.00031 0.00120
Cl2 -0.00001 -0.00055 0.00136
Cl3 -0.00085 -0.00015 0.00120
Cl4 0.00032 0.00135 0.00212
Cl5 0.00073 0.00086 0.00085
Cl6 0.00082 -0.00154 -0.00074
Cl7 -0.00121 -0.00039 0.00134
Cl8 -0.00007 -0.00043 0.00022
K1 0.00098 0.00020 0.00040
K2 0.00046 -0.00058 -0.00045
Br1 0.00037 0.00022 -0.00012
Br2 -0.00024 0.00288 -0.00056
Br3 -0.00062 0.00112 0.00014
Br4 0.00010 -0.00043 0.00014
Br5 -0.00069 0.00103 0.00005
Br6 0.00365 0.00950 0.00125
Br7 -0.00056 0.00045 0.00202
Br8 -0.05929 0.01293 -0.02621
Br9 0.00094 -0.00101 0.00032
Br10 0.00634 0.00392 0.00330
Br11 -0.00005 0.00067 0.00023
Br12 -0.00013 -0.00029 0.00019
Br13 0.00049 -0.00051 -0.00110
Br14 -0.00042 -0.00101 -0.00115
Br15 -0.00020 -0.00053 0.00193
Br16 0.00067 -0.00010 0.00075
Br17 -0.00075 0.00029 0.00010
Br18 -0.00032 0.00000 0.00060
Br19 -0.00021 0.00175 -0.00071
Br20 -0.00032 -0.00132 0.00065
Br21 0.01073 -0.00267 -0.00223
Br22 0.00083 -0.00097 -0.00085
Br23 -0.00107 -0.00021 0.00084
Br24 0.00050 0.00055 0.00076
Br25 -0.00049 -0.00097 -0.00022
Br26 -0.00080 0.00014 -0.00026
Br27 -0.00103 0.00111 -0.00211
Br28 -0.00088 -0.00048 -0.00107
Br29 0.01154 -0.00421 0.00035
Br30 -0.00047 -0.00005 0.00019
Br31 -0.00006 0.00136 0.00103
Br32 -0.00252 -0.00571 -0.00013
Br33 -0.00001 -0.00020 -0.00017
Br34 -0.00018 0.00050 0.00028
Br35 -0.00038 0.00018 0.00296
Br36 -0.00053 0.00074 0.00046
Te1 0.00013 0.00095 0.00117
Te2 -0.00176 0.00018 -0.00066
Te3 0.00154 -0.00238 -0.00002
Te4 0.00255 0.00062 0.00009
Te5 0.00138 -0.00016 -0.00226
Te6 0.00137 0.00066 0.00066
Er1 0.02814 -0.01355 0.02030
Er2 -0.00073 -0.00071 0.00094
Er3 0.00091 -0.00177 -0.00174
Er4 0.00025 0.00045 -0.00115
Er5 0.00168 -0.00171 -0.00324
Er6 -0.00038 -0.00030 -0.00324

Br8 moved by -0.01500 0.00000 -0.00004
Cl1 -0.00030 -0.00054 0.00059
Cl2 -0.00074 -0.00116 0.00036
Cl3 -0.00029 -0.00076 0.00015
Cl4 -0.00065 0.00023 0.00090
Cl5 0.00067 0.00060 0.00021
Cl6 0.00059 -0.00203 -0.00115
Cl7 -0.00135 -0.00149 0.00134
Cl8 -0.00004 -0.00003 -0.00054
K1 0.00001 0.00073 -0.00124
K2 0.00044 -0.00061 -0.00005
Br1 0.00085 -0.00039 -0.00075
Br2 -0.00070 0.00166 -0.00096
Br3 -0.00081 0.00157 0.00002
Br4 -0.00042 -0.00078 0.00032
Br5 -0.00046 0.00086 -0.00010
Br6 -0.00469 -0.01339 -0.00130
Br7 -0.00001 0.00012 0.00117
Br8 0.06215 -0.01363 0.02797
Br9 0.00058 -0.00064 -0.00001
Br10 -0.00715 -0.00391 -0.00375
Br11 -0.00015 0.00063 -0.00009
Br12 -0.00001 -0.00042 0.00048
Br13 0.00083 -0.00046 -0.00207
Br14 0.00139 0.00041 -0.00249
Br15 -0.00084 0.00046 0.00115
Br16 0.00010 0.00050 0.00008
Br17 -0.00066 0.00046 0.00027
Br18 -0.00046 0.00012 0.00123
Br19 -0.00089 0.00032 0.00087
Br20 -0.00033 -0.00135 0.00049
Br21 -0.00900 0.00389 0.00069
Br22 0.00100 -0.00090 -0.00129
Br23 -0.00108 -0.00026 0.00082
Br24 0.00027 0.00079 0.00082
Br25 -0.00061 -0.00109 0.00004
Br26 -0.00095 0.00021 -0.00035
Br27 -0.00059 0.00030 -0.00194
Br28 -0.00131 -0.00126 -0.00151
Br29 -0.01083 0.00478 -0.00008
Br30 -0.00008 0.00016 -0.00057
Br31 -0.00034 0.00159 0.00076
Br32 0.00227 0.00341 0.00133
Br33 -0.00005 -0.00034 -0.00023
Br34 -0.00001 -0.00023 0.00011
Br35 -0.00005 -0.00062 -0.00285
Br36 -0.00040 0.00110 -0.00042
Te1 -0.00156 0.00192 0.00009
Te2 -0.00194 -0.00094 0.00171
Te3 0.00172 0.00017 -0.00064
Te4 0.00237 0.00130 0.00123
Te5 0.00212 -0.00055 -0.00226
Te6 0.00163 0.00013 -0.00133
Er1 -0.03059 0.01582 -0.02020
Er2 -0.00084 -0.00160 0.00257
Er3 0.00101 0.00033 -0.00079
Er4 0.00026 0.00242 0.00066
Er5 0.00107 0.00221 0.00113
Er6 -0.00012 0.00018 -0.00060

Br8 moved by 0.00298 0.01470 0.00001
Cl1 -0.00018 0.00074 0.00133
Cl2 -0.00006 -0.00090 0.00149
Cl3 -0.00076 -0.00045 0.00134
Cl4 0.00054 0.00172 0.00240
Cl5 0.00081 0.00104 0.00095
Cl6 0.00081 -0.00120 -0.00066
Cl7 -0.00107 0.00006 0.00138
Cl8 -0.00009 -0.00036 0.00028
K1 0.00095 -0.00065 0.00069
K2 0.00042 -0.00047 -0.00008
Br1 0.00041 0.00113 0.00191
Br2 -0.00034 0.00275 -0.00056
Br3 -0.00057 0.00084 0.00011
Br4 0.00018 -0.00035 0.00012
Br5 -0.00078 0.00109 0.00005
Br6 0.00421 0.01018 0.00195
Br7 -0.00068 0.00050 0.00213
Br8 0.00094 -0.06761 0.00441
Br9 0.00099 -0.00108 0.00033
Br10 0.00427 0.00056 0.00396
Br11 -0.00005 0.00066 0.00010
Br12 -0.00016 -0.00010 0.00037
Br13 0.00066 -0.00051 -0.00129
Br14 -0.00061 0.00024 0.00207
Br15 -0.00080 -0.00001 0.00047
Br16 -0.00013 0.00063 -0.00031
Br17 -0.00049 0.00059 0.00003
Br18 -0.00026 0.00007 0.00031
Br19 -0.00033 0.00278 -0.00046
Br20 -0.00032 -0.00113 -0.00001
Br21 0.00366 -0.00293 -0.00014
Br22 0.00073 -0.00104 -0.00090
Br23 -0.00139 -0.00046 0.00072
Br24 0.00023 0.00106 0.00083
Br25 -0.00016 -0.00067 -0.00024
Br26 -0.00134 0.00047 -0.00051
Br27 -0.00117 0.00164 -0.00207
Br28 -0.00084 -0.00021 -0.00100
Br29 0.00209 -0.00039 -0.00150
Br30 -0.00040 -0.00007 0.00012
Br31 -0.00018 0.00120 0.00091
Br32 -0.00047 -0.00042 0.00008
Br33 0.00010 0.00012 -0.00024
Br34 -0.00083 0.00125 0.00068
Br35 -0.00014 -0.00171 0.00018
Br36 -0.00056 0.00079 0.00059
Te1 0.00714 0.03813 -0.00011
Te2 -0.00182 0.00068 -0.00003
Te3 0.00202 -0.00472 -0.00096
Te4 0.00252 -0.00005 0.00044
Te5 0.00277 -0.00095 -0.00026
Te6 0.00105 -0.00047 0.00094
Er1 -0.02233 0.02158 -0.01080
Er2 -0.00079 -0.00066 0.00080
Er3 0.00095 -0.00291 -0.00189
Er4 0.00079 0.00046 -0.00214
Er5 0.00132 0.00043 -0.00458
Er6 -0.00045 -0.00092 -0.00373

Br8 moved by -0.00298 -0.01470 -0.00001
Cl1 -0.00028 -0.00096 0.00046
Cl2 -0.00068 -0.00080 0.00023
Cl3 -0.00039 -0.00046 0.00002
Cl4 -0.00087 -0.00014 0.00064
Cl5 0.00058 0.00041 0.00011
Cl6 0.00059 -0.00237 -0.00123
Cl7 -0.00149 -0.00192 0.00130
Cl8 -0.00003 -0.00010 -0.00059
K1 0.00005 0.00158 -0.00151
K2 0.00047 -0.00072 -0.00042
Br1 0.00080 -0.00133 -0.00284
Br2 -0.00059 0.00180 -0.00095
Br3 -0.00085 0.00184 0.00006
Br4 -0.00049 -0.00085 0.00034
Br5 -0.00037 0.00080 -0.00011
Br6 -0.00513 -0.01373 -0.00197
Br7 0.00011 0.00008 0.00106
Br8 -0.00086 0.06647 -0.00435
Br9 0.00053 -0.00058 -0.00002
Br10 -0.00506 -0.00042 -0.00434
Br11 -0.00015 0.00064 0.00004
Br12 0.00002 -0.00061 0.00030
Br13 0.00065 -0.00045 -0.00187
Br14 0.00159 -0.00082 -0.00566
Br15 -0.00026 -0.00005 0.00262
Br16 0.00091 -0.00023 0.00114
Br17 -0.00092 0.00016 0.00035
Br18 -0.00051 0.00004 0.00152
Br19 -0.00075 -0.00071 0.00059
Br20 -0.00034 -0.00154 0.00115
Br21 -0.00174 0.00386 -0.00144
Br22 0.00110 -0.00082 -0.00124
Br23 -0.00076 -0.00001 0.00094
Br24 0.00053 0.00027 0.00075
Br25 -0.00094 -0.00139 0.00006
Br26 -0.00041 -0.00012 -0.00011
Br27 -0.00045 -0.00023 -0.00198
Br28 -0.00134 -0.00153 -0.00157
Br29 -0.00116 0.00082 0.00177
Br30 -0.00015 0.00017 -0.00049
Br31 -0.00021 0.00175 0.00088
Br32 0.00025 -0.00177 0.00113
Br33 -0.00016 -0.00065 -0.00015
Br34 0.00065 -0.00098 -0.00030
Br35 -0.00031 0.00130 0.00000
Br36 -0.00037 0.00103 -0.00054
Te1 -0.00800 -0.03352 0.00163
Te2 -0.00187 -0.00143 0.00105
Te3 0.00122 0.00251 0.00031
Te4 0.00240 0.00196 0.00087
Te5 0.00073 0.00024 -0.00429
Te6 0.00195 0.00128 -0.00158
Er1 0.02150 -0.02076 0.01222
Er2 -0.00078 -0.00164 0.00271
Er3 0.00096 0.00145 -0.00067
Er4 -0.00030 0.00239 0.00166
Er5 0.00145 0.00000 0.00245
Er6 -0.00005 0.00081 -0.00014

Br8 moved by 0.00296 0.00002 0.01471
Cl1 -0.00010 0.00050 0.00113
Cl2 0.00003 -0.00044 0.00120
Cl3 -0.00085 -0.00009 0.00112
Cl4 0.00011 0.00115 0.00185
Cl5 0.00074 0.00085 0.00076
Cl6 0.00078 -0.00155 -0.00080
Cl7 -0.00118 -0.00056 0.00124
Cl8 -0.00008 -0.00038 0.00019
K1 0.00077 0.00029 0.00016
K2 0.00046 -0.00058 -0.00052
Br1 0.00028 0.00112 0.00052
Br2 -0.00022 0.00286 -0.00065
Br3 -0.00060 0.00113 0.00016
Br4 0.00003 -0.00050 0.00016
Br5 -0.00067 0.00102 0.00005
Br6 0.00162 0.00414 0.00037
Br7 -0.00055 0.00045 0.00202
Br8 -0.03729 0.01240 -0.03395
Br9 0.00095 -0.00100 0.00034
Br10 0.00378 0.00306 0.00165
Br11 -0.00005 0.00068 0.00027
Br12 -0.00013 -0.00032 0.00017
Br13 0.00045 -0.00049 -0.00095
Br14 0.00196 0.00381 -0.00037
Br15 -0.00024 -0.00035 0.00187
Br16 0.00105 -0.00050 0.00188
Br17 -0.00079 0.00026 0.00014
Br18 -0.00036 0.00002 0.00072
Br19 -0.00034 0.00145 -0.00047
Br20 -0.00032 -0.00141 0.00080
Br21 0.00194 0.00126 -0.00299
Br22 0.00086 -0.00094 -0.00079
Br23 -0.00103 -0.00028 0.00071
Br24 0.00046 0.00065 0.00077
Br25 -0.00053 -0.00101 -0.00018
Br26 -0.00065 0.00006 -0.00025
Br27 -0.00102 0.00098 -0.00216
Br28 -0.00087 -0.00050 -0.00104
Br29 0.00774 -0.00503 0.00000
Br30 -0.00051 -0.00006 0.00032
Br31 -0.00001 0.00139 0.00106
Br32 -0.00289 -0.00409 -0.00155
Br33 -0.00004 -0.00027 -0.00015
Br34 -0.00016 0.00040 0.00028
Br35 0.00176 -0.00001 0.00504
Br36 -0.00055 0.00081 0.00047
Te1 -0.00194 -0.00428 0.01008
Te2 -0.00174 0.00016 -0.00105
Te3 0.00157 -0.00187 0.00010
Te4 0.00256 0.00079 -0.00001
Te5 0.00114 0.00019 -0.00239
Te6 0.00148 0.00062 0.00029
Er1 0.02199 -0.01096 0.01939
Er2 -0.00076 -0.00079 0.00081
Er3 0.00104 -0.00162 -0.00145
Er4 0.00024 0.00042 -0.00104
Er5 0.00116 -0.00263 -0.00245
Er6 -0.00049 -0.00040 -0.00288

Br8 moved by -0.00296 -0.00002 -0.01471
Cl1 -0.00035 -0.00072 0.00065
Cl2 -0.00079 -0.00127 0.00053
Cl3 -0.00028 -0.00083 0.00023
Cl4 -0.00045 0.00042 0.00117
Cl5 0.00066 0.00060 0.00030
Cl6 0.00062 -0.00202 -0.00110
Cl7 -0.00138 -0.00132 0.00143
Cl8 -0.00003 -0.00007 -0.00051
K1 0.00021 0.00064 -0.00101
K2 0.00044 -0.00061 0.00003
Br1 0.00094 -0.00132 -0.00142
Br2 -0.00072 0.00168 -0.00086
Br3 -0.00082 0.00156 0.00000
Br4 -0.00035 -0.00071 0.00030
Br5 -0.00047 0.00087 -0.00010
Br6 -0.00269 -0.00811 -0.00042
Br7 -0.00002 0.00012 0.00117
Br8 0.03952 -0.01216 0.03461
Br9 0.00057 -0.00066 -0.00003
Br10 -0.00457 -0.00297 -0.00199
Br11 -0.00015 0.00062 -0.00013
Br12 -0.00001 -0.00039 0.00050
Br13 0.00087 -0.00047 -0.00222
Br14 -0.00093 -0.00423 -0.00321
Br15 -0.00081 0.00028 0.00121
Br16 -0.00026 0.00087 -0.00098
Br17 -0.00062 0.00049 0.00023
Br18 -0.00042 0.00009 0.00112
Br19 -0.00076 0.00061 0.00063
Br20 -0.00033 -0.00127 0.00034
Br21 -0.00008 -0.00018 0.00142
Br22 0.00097 -0.00092 -0.00136
Br23 -0.00112 -0.00020 0.00094
Br24 0.00030 0.00068 0.00081
Br25 -0.00057 -0.00105 0.00000
Br26 -0.00109 0.00029 -0.00036
Br27 -0.00061 0.00042 -0.00189
Br28 -0.00132 -0.00124 -0.00154
Br29 -0.00696 0.00555 0.00023
Br30 -0.00004 0.00016 -0.00070
Br31 -0.00039 0.00156 0.00073
Br32 0.00268 0.00180 0.00279
Br33 -0.00003 -0.00026 -0.00025
Br34 -0.00002 -0.00013 0.00011
Br35 -0.00229 -0.00039 -0.00507
Br36 -0.00038 0.00102 -0.00042
Te1 0.00024 0.00686 -0.00883
Te2 -0.00196 -0.00093 0.00210
Te3 0.00168 -0.00032 -0.00076
Te4 0.00236 0.00114 0.00133
Te5 0.00235 -0.00089 -0.00214
Te6 0.00153 0.00017 -0.00097
Er1 -0.02375 0.01258 -0.01820
Er2 -0.00081 -0.00152 0.00271
Er3 0.00088 0.00018 -0.00108
Er4 0.00026 0.00246 0.00055
Er5 0.00161 0.00315 0.00033
Er6 -0.00001 0.00028 -0.00095

Br9 moved by 0.01500 0.00000 0.00004
Cl1 0.00019 -0.00042 0.00142
Cl2 -0.00030 -0.00129 0.00116
Cl3 -0.00014 -0.00098 0.00131
Cl4 -0.00050 0.00045 0.00212
Cl5 0.00030 0.00031 0.00079
Cl6 0.00101 -0.00246 -0.00070
Cl7 -0.00154 -0.00112 0.00180
Cl8 0.00605 -0.00453 0.00436
K1 0.00050 0.00047 -0.00063
K2 0.00095 -0.00036 0.00054
Br1 0.00064 -0.00018 -0.00015
Br2 -0.00037 0.00207 -0.00057
Br3 0.00343 -0.01003 0.00101
Br4 -0.00025 -0.00067 0.00028
Br5 -0.00028 0.00074 -0.00016
Br6 -0.00042 -0.00171 0.00003
Br7 -0.00014 -0.00020 0.00157
Br8 0.00064 0.00064 0.00032
Br9 -0.06001 -0.01323 -0.02763
Br10 -0.00037 0.00025 0.00015
Br11 -0.00018 0.00058 -0.00008
Br12 -0.00002 -0.00038 0.00049
Br13 -0.00028 0.00027 -0.00099
Br14 0.00031 -0.00029 -0.00136
Br15 -0.00046 0.00003 0.00125
Br16 0.00035 0.00027 0.00033
Br17 -0.00049 0.00062 0.00040
Br18 0.00047 0.00102 0.00181
Br19 -0.00053 0.00101 0.00022
Br20 -0.00002 -0.00214 -0.00016
Br21 0.00081 0.00055 -0.00057
Br22 0.01078 0.00226 -0.00245
Br23 -0.00097 -0.00011 0.00080
Br24 0.00039 0.00061 0.00081
Br25 -0.00047 -0.00099 0.00001
Br26 -0.00083 0.00012 -0.00044
Br27 -0.00057 0.00029 -0.00182
Br28 -0.00129 -0.00124 -0.00137
Br29 0.00020 0.00034 0.00052
Br30 0.01104 0.00438 -0.00008
Br31 -0.00253 0.00606 0.00027
Br32 0.00004 -0.00104 0.00075
Br33 -0.00015 -0.00073 -0.00006
Br34 -0.00007 0.00007 0.00023
Br35 -0.00029 -0.00003 0.00047
Br36 -0.00069 0.00060 0.00298
Te1 -0.00076 0.00079 -0.00057
Te2 -0.00092 0.00040 0.00110
Te3 0.00166 -0.00078 -0.00089
Te4 0.00235 0.00233 0.00091
Te5 0.00161 -0.00060 -0.00128
Te6 0.00129 0.00036 -0.00045
Er1 -0.00024 0.00005 0.00000
Er2 0.02853 0.01228 0.02199
Er3 0.00090 0.00037 -0.00217
Er4 0.00014 0.00238 -0.00067
Er5 0.00131 0.00044 -0.00234
Er6 0.00016 0.00211 -0.00458

Br9 moved by -0.01500 0.00000 -0.00004
Cl1 -0.00065 0.00020 0.00036
Cl2 -0.00045 -0.00043 0.00057
Cl3 -0.00100 0.00007 0.00005
Cl4 0.00016 0.00113 0.00090
Cl5 0.00110 0.00114 0.00028
Cl6 0.00039 -0.00111 -0.00119
Cl7 -0.00102 -0.00076 0.00087
Cl8 -0.00630 0.00419 -0.00481
K1 0.00048 0.00046 -0.00020
K2 -0.00005 -0.00082 -0.00103
Br1 0.00057 0.00000 -0.00073
Br2 -0.00058 0.00248 -0.00095
Br3 -0.00484 0.01271 -0.00085
Br4 -0.00007 -0.00054 0.00018
Br5 -0.00086 0.00115 0.00010
Br6 -0.00063 -0.00219 -0.00007
Br7 -0.00043 0.00076 0.00161
Br8 0.00028 0.00024 0.00000
Br9 0.06352 0.01310 0.02945
Br10 -0.00033 -0.00013 -0.00047
Br11 -0.00002 0.00072 0.00022
Br12 -0.00012 -0.00033 0.00018
Br13 0.00157 -0.00121 -0.00216
Br14 0.00069 -0.00029 -0.00230
Br15 -0.00061 -0.00009 0.00183
Br16 0.00043 0.00012 0.00050
Br17 -0.00092 0.00013 -0.00003
Br18 -0.00121 -0.00087 0.00006
Br19 -0.00056 0.00105 -0.00007
Br20 -0.00064 -0.00053 0.00130
Br21 0.00100 0.00049 -0.00101
Br22 -0.00903 -0.00431 0.00034
Br23 -0.00119 -0.00037 0.00086
Br24 0.00037 0.00072 0.00078
Br25 -0.00063 -0.00107 -0.00018
Br26 -0.00092 0.00024 -0.00018
Br27 -0.00106 0.00111 -0.00223
Br28 -0.00089 -0.00050 -0.00120
Br29 0.00060 0.00014 -0.00025
Br30 -0.01168 -0.00436 -0.00031
Br31 0.00209 -0.00312 0.00148
Br32 -0.00024 -0.00127 0.00049
Br33 0.00008 0.00019 -0.00033
Br34 -0.00011 0.00021 0.00016
Br35 -0.00017 -0.00040 -0.00036
Br36 -0.00022 0.00125 -0.00294
Te1 -0.00094 0.00192 0.00178
Te2 -0.00252 -0.00132 -0.00002
Te3 0.00159 -0.00142 0.00023
Te4 0.00257 -0.00040 0.00040
Te5 0.00188 -0.00009 -0.00325
Te6 0.00172 0.00044 -0.00020
Er1 -0.00034 0.00093 0.00151
Er2 -0.03204 -0.01585 -0.01994
Er3 0.00102 -0.00182 -0.00037
Er4 0.00036 0.00049 0.00019
Er5 0.00147 0.00006 0.00022
Er6 -0.00069 -0.00225 0.00076

Br9 moved by 0.00298 0.01470 0.00001
Cl1 -0.00039 -0.00029 0.00051
Cl2 -0.00040 -0.00014 0.00055
Cl3 -0.00106 0.00024 0.00003
Cl4 -0.00010 0.00067 0.00112
Cl5 0.00073 0.00144 -0.00114
Cl6 0.00064 -0.00155 -0.00111
Cl7 -0.00106 -0.00082 0.00102
Cl8 -0.00258 -0.00145 -0.00310
K1 0.00052 0.00056 -0.00067
K2 0.00018 -0.00159 -0.00101
Br1 0.00050 0.00012 -0.00069
Br2 -0.00054 0.00271 -0.00096
Br3 -0.00372 0.00875 -0.00115
Br4 -0.00004 -0.00052 0.00021
Br5 -0.00087 0.00112 0.00011
Br6 -0.00062 -0.00235 -0.00004
Br7 -0.00058 0.00101 0.00161
Br8 0.00032 0.00026 0.00006
Br9 -0.02422 -0.07095 -0.01668
Br10 -0.00033 0.00001 -0.00038
Br11 -0.00003 0.00089 -0.00005
Br12 -0.00009 -0.00037 0.00039
Br13 0.00141 0.00040 -0.00512
Br14 0.00041 -0.00032 -0.00188
Br15 -0.00063 0.00002 0.00196
Br16 0.00019 0.00043 0.00053
Br17 -0.00025 0.00077 0.00087
Br18 0.00055 0.00072 0.00305
Br19 -0.00056 0.00125 0.00078
Br20 -0.00042 0.00023 0.00071
Br21 0.00105 0.00043 -0.00085
Br22 0.00206 -0.00297 -0.00217
Br23 -0.00086 0.00021 0.00078
Br24 0.00071 0.00041 0.00092
Br25 -0.00004 -0.00073 0.00021
Br26 -0.00120 0.00051 -0.00021
Br27 -0.00094 0.00114 -0.00215
Br28 -0.00082 -0.00011 -0.00125
Br29 0.00045 0.00017 0.00002
Br30 0.00226 0.00105 0.00146
Br31 -0.00069 0.00389 0.00119
Br32 -0.00005 -0.00138 0.00066
Br33 0.00078 0.00101 -0.00071
Br34 -0.00021 0.00049 0.00025
Br35 -0.00017 -0.00025 -0.00032
Br36 -0.00068 -0.00070 0.00098
Te1 -0.00083 0.00216 0.00061
Te2 -0.00841 0.03456 0.00212
Te3 0.00166 -0.00194 -0.00046
Te4 0.00205 -0.00233 0.00148
Te5 0.00207 -0.00130 -0.00301
Te6 0.00059 -0.00002 -0.00276
Er1 -0.00028 0.00081 0.00132
Er2 0.03227 0.02494 0.02116
Er3 0.00052 -0.00129 0.00012
Er4 0.00030 -0.00026 0.00008
Er5 0.00150 -0.00050 0.00017
Er6 -0.00006 0.00073 0.00084

Br9 moved by -0.00298 -0.01470 -0.00001
Cl1 -0.00007 0.00006 0.00127
Cl2 -0.00035 -0.00157 0.00117
Cl3 -0.00008 -0.00115 0.00133
Cl4 -0.00024 0.00090 0.00191
Cl5 0.00067 0.00002 0.00216
Cl6 0.00076 -0.00203 -0.00079
Cl7 -0.00150 -0.00105 0.00166
Cl8 0.00248 0.00095 0.00277
K1 0.00047 0.00038 -0.00017
K2 0.00072 0.00040 0.00053
Br1 0.00071 -0.00030 -0.00019
Br2 -0.00040 0.00184 -0.00055
Br3 0.00235 -0.00621 0.00131
Br4 -0.00027 -0.00068 0.00025
Br5 -0.00028 0.00077 -0.00016
Br6 -0.00043 -0.00156 0.00000
Br7 0.00001 -0.00044 0.00158
Br8 0.00061 0.00061 0.00026
Br9 0.02604 0.07101 0.01745
Br10 -0.00038 0.00012 0.00006
Br11 -0.00017 0.00041 0.00019
Br12 -0.00005 -0.00034 0.00028
Br13 -0.00008 -0.00139 0.00200
Br14 0.00059 -0.00026 -0.00177
Br15 -0.00043 -0.00008 0.00111
Br16 0.00059 -0.00003 0.00030
Br17 -0.00116 -0.00002 -0.00049
Br18 -0.00130 -0.00058 -0.00116
Br19 -0.00053 0.00081 -0.00062
Br20 -0.00024 -0.00289 0.00041
Br21 0.00076 0.00061 -0.00072
Br22 -0.00022 0.00117 0.00005
Br23 -0.00129 -0.00068 0.00088
Br24 0.00006 0.00091 0.00067
Br25 -0.00106 -0.00133 -0.00038
Br26 -0.00056 -0.00016 -0.00041
Br27 -0.00068 0.00026 -0.00190
Br28 -0.00136 -0.00162 -0.00132
Br29 0.00035 0.00032 0.00025
Br30 -0.00278 -0.00093 -0.00183
Br31 0.00030 -0.00112 0.00057
Br32 -0.00016 -0.00092 0.00057
Br33 -0.00084 -0.00152 0.00031
Br34 0.00002 -0.00021 0.00014
Br35 -0.00030 -0.00017 0.00043
Br36 -0.00024 0.00252 -0.00089
Te1 -0.00087 0.00055 0.00059
Te2 0.00539 -0.03667 -0.00090
Te3 0.00160 -0.00027 -0.00020
Te4 0.00286 0.00423 -0.00015
Te5 0.00143 0.00059 -0.00150
Te6 0.00242 0.00083 0.00206
Er1 -0.00029 0.00017 0.00019
Er2 -0.03501 -0.02737 -0.01838
Er3 0.00139 -0.00014 -0.00264
Er4 0.00019 0.00311 -0.00057
Er5 0.00127 0.00098 -0.00231
Er6 -0.00044 -0.00081 -0.00467

Br9 moved by 0.00296 0.00002 0.01471
Cl1 0.00022 -0.00054 0.00124
Cl2 -0.00025 -0.00147 0.00110
Cl3 -0.00033 -0.00079 0.00103
Cl4 -0.00048 0.00040 0.00204
Cl5 0.00031 -0.00010 0.00101
Cl6 0.00102 -0.00245 -0.00080
Cl7 -0.00153 -0.00112 0.00181
Cl8 0.00443 -0.00344 0.00205
K1 0.00051 0.00046 -0.00071
K2 0.00073 -0.00046 0.00030
Br1 0.00065 -0.00018 -0.00023
Br2 -0.00040 0.00208 -0.00061
Br3 0.00139 -0.00461 0.00026
Br4 -0.00023 -0.00066 0.00029
Br5 -0.00036 0.00084 -0.00012
Br6 -0.00041 -0.00173 0.00005
Br7 -0.00014 -0.00003 0.00150
Br8 0.00066 0.00062 0.00034
Br9 -0.03863 -0.01461 -0.03449
Br10 -0.00038 0.00021 0.00014
Br11 -0.00017 0.00062 -0.00010
Br12 -0.00002 -0.00038 0.00052
Br13 0.00210 -0.00447 -0.00034
Br14 0.00028 -0.00032 -0.00122
Br15 -0.00050 0.00001 0.00136
Br16 0.00031 0.00030 0.00036
Br17 -0.00018 0.00092 0.00136
Br18 0.00044 0.00081 0.00163
Br19 -0.00053 0.00110 0.00038
Br20 -0.00014 -0.00177 0.00006
Br21 0.00084 0.00053 -0.00051
Br22 0.00201 -0.00162 -0.00333
Br23 -0.00100 -0.00020 0.00081
Br24 0.00044 0.00068 0.00069
Br25 -0.00033 -0.00092 0.00000
Br26 -0.00087 0.00016 -0.00039
Br27 -0.00056 0.00031 -0.00179
Br28 -0.00127 -0.00111 -0.00141
Br29 0.00016 0.00034 0.00063
Br30 0.00698 0.00559 -0.00021
Br31 -0.00293 0.00454 -0.00121
Br32 0.00009 -0.00107 0.00078
Br33 -0.00011 -0.00056 -0.00008
Br34 -0.00010 0.00015 0.00025
Br35 -0.00031 -0.00011 0.00049
Br36 0.00148 0.00089 0.00493
Te1 -0.00074 0.00082 -0.00095
Te2 -0.00324 0.00584 0.01029
Te3 0.00167 -0.00096 -0.00101
Te4 0.00238 0.00174 0.00107
Te5 0.00172 -0.00058 -0.00165
Te6 0.00099 -0.00006 -0.00064
Er1 -0.00026 0.00013 -0.00015
Er2 0.02267 0.01004 0.02133
Er3 0.00090 0.00044 -0.00209
Er4 0.00029 0.00223 -0.00041
Er5 0.00118 0.00054 -0.00200
Er6 -0.00043 0.00296 -0.00363

Br9 moved by -0.00296 -0.00002 -0.01471
Cl1 -0.00069 0.00032 0.00054
Cl2 -0.00050 -0.00024 0.00062
Cl3 -0.00082 -0.00012 0.00032
Cl4 0.00014 0.00118 0.00099
Cl5 0.00109 0.00157 0.00004
Cl6 0.00037 -0.00112 -0.00110
Cl7 -0.00102 -0.00076 0.00086
Cl8 -0.00463 0.00302 -0.00240
K1 0.00048 0.00047 -0.00012
K2 0.00017 -0.00073 -0.00080
Br1 0.00057 0.00000 -0.00066
Br2 -0.00054 0.00246 -0.00090
Br3 -0.00284 0.00737 -0.00011
Br4 -0.00008 -0.00055 0.00017
Br5 -0.00078 0.00106 0.00006
Br6 -0.00064 -0.00218 -0.00009
Br7 -0.00043 0.00060 0.00169
Br8 0.00027 0.00025 -0.00002
Br9 0.04152 0.01357 0.03517
Br10 -0.00033 -0.00009 -0.00046
Br11 -0.00003 0.00069 0.00024
Br12 -0.00012 -0.00033 0.00015
Br13 -0.00074 0.00336 -0.00277
Br14 0.00072 -0.00026 -0.00244
Br15 -0.00057 -0.00006 0.00172
Br16 0.00046 0.00009 0.00047
Br17 -0.00123 -0.00015 -0.00093
Br18 -0.00119 -0.00068 0.00022
Br19 -0.00056 0.00096 -0.00023
Br20 -0.00052 -0.00089 0.00108
Br21 0.00097 0.00051 -0.00107
Br22 -0.00013 -0.00028 0.00119
Br23 -0.00115 -0.00027 0.00085
Br24 0.00032 0.00065 0.00089
Br25 -0.00077 -0.00114 -0.00018
Br26 -0.00088 0.00019 -0.00022
Br27 -0.00107 0.00109 -0.00226
Br28 -0.00091 -0.00062 -0.00116
Br29 0.00064 0.00014 -0.00036
Br30 -0.00756 -0.00553 -0.00021
Br31 0.00253 -0.00161 0.00300
Br32 -0.00029 -0.00124 0.00045
Br33 0.00005 0.00003 -0.00032
Br34 -0.00009 0.00013 0.00014
Br35 -0.00015 -0.00032 -0.00038
Br36 -0.00247 0.00092 -0.00502
Te1 -0.00095 0.00189 0.00216
Te2 -0.00047 -0.00646 -0.00919
Te3 0.00158 -0.00125 0.00035
Te4 0.00254 0.00016 0.00025
Te5 0.00177 -0.00012 -0.00289
Te6 0.00201 0.00085 -0.00002
Er1 -0.00032 0.00086 0.00167
Er2 -0.02549 -0.01298 -0.01816
Er3 0.00102 -0.00189 -0.00045
Er4 0.00021 0.00063 -0.00007
Er5 0.00159 -0.00005 -0.00011
Er6 -0.00007 -0.00311 -0.00022

Br10 moved by 0.01500 0.00000 0.00004
Cl1 -0.00024 0.00005 0.00090
Cl2 -0.00041 -0.00045 0.00390
Cl3 0.00189 -0.00112 -0.00119
Cl4 -0.00009 0.00092 0.00156
Cl5 0.00074 0.00080 0.00052
Cl6 0.00068 -0.00166 -0.00095
Cl7 -0.00119 -0.00077 0.00131
Cl8 -0.00006 -0.00016 -0.00019
K1 0.00047 0.00023 -0.00034
K2 0.00047 -0.00053 -0.00005
Br1 0.00697 -0.00210 -0.00226
Br2 -0.00071 0.00229 0.00016
Br3 -0.00075 0.00131 0.00012
Br4 0.00008 -0.00070 0.00008
Br5 -0.00056 0.00093 -0.00008
Br6 -0.00012 -0.00099 0.00003
Br7 0.00006 0.00019 0.00130
Br8 0.00724 0.00390 0.00311
Br9 0.00074 -0.00080 0.00013
Br10 -0.04184 -0.03006 0.02271
Br11 -0.00012 0.00064 -0.00011
Br12 -0.00004 -0.00027 0.00048
Br13 0.00067 -0.00050 -0.00185
Br14 0.00046 -0.00025 -0.00170
Br15 -0.00077 -0.00045 0.00012
Br16 0.00058 0.00002 0.00045
Br17 -0.00067 0.00040 0.00020
Br18 -0.00038 0.00007 0.00090
Br19 -0.00058 0.00139 0.00025
Br20 -0.00035 -0.00119 -0.00064
Br21 0.00119 -0.00059 -0.00097
Br22 0.00088 -0.00097 -0.00118
Br23 -0.00118 -0.00042 0.00075
Br24 0.00026 0.00078 0.00082
Br25 -0.00045 -0.00096 -0.00008
Br26 -0.00104 0.00027 -0.00042
Br27 -0.00089 0.00094 -0.00203
Br28 -0.00123 -0.00107 -0.00145
Br29 0.00028 -0.00241 0.00005
Br30 -0.00023 0.00006 -0.00027
Br31 -0.00030 0.00143 0.00081
Br32 0.00191 0.00065 0.00138
Br33 0.00003 -0.00010 -0.00026
Br34 -0.00015 0.00046 0.00045
Br35 0.00130 0.00318 -0.00311
Br36 -0.00046 0.00097 0.00000
Te1 -0.00327 0.00014 0.00023
Te2 -0.00173 -0.00032 0.00095
Te3 0.00151 -0.00198 -0.00067
Te4 0.00238 0.00067 0.00125
Te5 0.00181 0.00028 -0.00060
Te6 0.00150 0.00014 -0.00042
Er1 0.01385 0.02767 -0.00029
Er2 -0.00083 -0.00122 0.00187
Er3 0.00099 -0.00117 -0.00120
Er4 -0.00146 0.00180 0.00045
Er5 0.01344 0.00094 -0.02295
Er6 -0.00028 -0.00032 -0.00196

Br10 moved by -0.01500 0.00000 -0.00004
Cl1 -0.00021 -0.00027 0.00088
Cl2 -0.00033 -0.00125 -0.00218
Cl3 -0.00305 0.00022 0.00259
Cl4 -0.00025 0.00066 0.00146
Cl5 0.00066 0.00065 0.00054
Cl6 0.00072 -0.00192 -0.00094
Cl7 -0.00137 -0.00111 0.00136
Cl8 -0.00005 -0.00030 -0.00013
K1 0.00052 0.00070 -0.00050
K2 0.00043 -0.00066 -0.00044
Br1 -0.00573 0.00183 0.00126
Br2 -0.00022 0.00227 -0.00166
Br3 -0.00068 0.00138 0.00004
Br4 -0.00040 -0.00050 0.00039
Br5 -0.00059 0.00097 0.00002
Br6 -0.00093 -0.00290 -0.00007
Br7 -0.00063 0.00037 0.00189
Br8 -0.00625 -0.00291 -0.00270
Br9 0.00077 -0.00086 0.00018
Br10 0.04125 0.02971 -0.02254
Br11 -0.00008 0.00066 0.00025
Br12 -0.00011 -0.00044 0.00020
Br13 0.00065 -0.00047 -0.00132
Br14 0.00054 -0.00033 -0.00196
Br15 -0.00029 0.00042 0.00292
Br16 0.00019 0.00038 0.00038
Br17 -0.00074 0.00035 0.00017
Br18 -0.00040 0.00004 0.00094
Br19 -0.00051 0.00067 -0.00010
Br20 -0.00031 -0.00148 0.00179
Br21 0.00063 0.00162 -0.00062
Br22 0.00095 -0.00089 -0.00097
Br23 -0.00097 -0.00005 0.00092
Br24 0.00050 0.00055 0.00076
Br25 -0.00065 -0.00110 -0.00010
Br26 -0.00070 0.00008 -0.00019
Br27 -0.00074 0.00046 -0.00202
Br28 -0.00095 -0.00066 -0.00113
Br29 0.00053 0.00290 0.00021
Br30 -0.00032 0.00004 -0.00010
Br31 -0.00010 0.00152 0.00097
Br32 -0.00213 -0.00300 -0.00016
Br33 -0.00009 -0.00044 -0.00013
Br34 -0.00004 -0.00018 -0.00006
Br35 -0.00177 -0.00357 0.00319
Br36 -0.00047 0.00087 0.00005
Te1 0.00159 0.00254 0.00099
Te2 -0.00197 -0.00044 0.00008
Te3 0.00176 -0.00023 0.00001
Te4 0.00255 0.00126 0.00006
Te5 0.00168 -0.00099 -0.00394
Te6 0.00150 0.00066 -0.00024
Er1 -0.01458 -0.02618 0.00188
Er2 -0.00074 -0.00109 0.00165
Er3 0.00093 -0.00028 -0.00133
Er4 0.00196 0.00106 -0.00092
Er5 -0.01073 -0.00054 0.02032
Er6 -0.00022 0.00020 -0.00188

Br10 moved by 0.00298 0.01470 0.00001
Cl1 -0.00025 0.00053 0.00102
Cl2 0.00018 -0.00236 0.00217
Cl3 -0.00178 -0.00003 0.00283
Cl4 0.00007 0.00125 0.00170
Cl5 0.00088 0.00104 0.00066
Cl6 0.00065 -0.00132 -0.00085
Cl7 -0.00089 -0.00031 0.00111
Cl8 -0.00012 0.00001 -0.00003
K1 0.00044 -0.00079 0.00000
K2 0.00047 -0.00021 -0.00045
Br1 -0.00058 0.00049 0.00209
Br2 0.00044 0.00643 0.00504
Br3 -0.00059 0.00077 0.00005
Br4 0.00046 -0.00050 0.00004
Br5 -0.00081 0.00112 0.00014
Br6 -0.00011 -0.00099 0.00027
Br7 -0.00087 0.00037 0.00274
Br8 0.00566 0.00081 0.00299
Br9 0.00094 -0.00092 0.00026
Br10 -0.03887 -0.09041 -0.00325
Br11 -0.00005 0.00072 0.00031
Br12 -0.00013 -0.00042 0.00022
Br13 0.00084 -0.00058 -0.00177
Br14 -0.00015 -0.00023 -0.00048
Br15 -0.00060 -0.00027 -0.00036
Br16 0.00099 -0.00042 0.00058
Br17 -0.00015 0.00104 0.00010
Br18 -0.00032 0.00022 0.00059
Br19 -0.00072 0.00224 0.00031
Br20 -0.00037 -0.00148 -0.00002
Br21 0.00040 0.00241 0.00260
Br22 0.00081 -0.00103 -0.00110
Br23 -0.00133 -0.00083 0.00076
Br24 -0.00004 0.00159 0.00088
Br25 0.00035 -0.00035 -0.00008
Br26 -0.00071 -0.00001 -0.00029
Br27 -0.00120 0.00121 -0.00233
Br28 -0.00071 -0.00013 -0.00084
Br29 -0.00305 0.00516 -0.00039
Br30 -0.00014 0.00007 -0.00007
Br31 -0.00029 0.00128 0.00080
Br32 0.00471 0.00605 0.00294
Br33 0.00005 -0.00003 -0.00017
Br34 -0.00056 0.00123 0.00054
Br35 0.00357 -0.00006 -0.00691
Br36 -0.00062 0.00120 0.00031
Te1 -0.00156 0.00057 -0.00341
Te2 -0.00204 0.00063 0.00108
Te3 0.00145 -0.00361 -0.00009
Te4 0.00266 0.00012 -0.00036
Te5 0.00161 0.00132 -0.00148
Te6 0.00050 -0.00199 -0.00005
Er1 0.02552 0.06377 0.00341
Er2 -0.00096 -0.00133 0.00125
Er3 0.00103 -0.00228 -0.00117
Er4 -0.00077 0.00124 -0.00335
Er5 0.00699 0.00924 -0.00802
Er6 -0.00039 -0.00127 -0.00243

Br10 moved by -0.00298 -0.01470 -0.00001
Cl1 -0.00020 -0.00075 0.00077
Cl2 -0.00089 0.00067 -0.00037
Cl3 0.00056 -0.00087 -0.00139
Cl4 -0.00040 0.00033 0.00132
Cl5 0.00052 0.00041 0.00040
Cl6 0.00075 -0.00225 -0.00104
Cl7 -0.00167 -0.00156 0.00157
Cl8 0.00000 -0.00047 -0.00028
K1 0.00055 0.00171 -0.00084
K2 0.00042 -0.00097 -0.00005
Br1 0.00172 -0.00063 -0.00297
Br2 -0.00139 -0.00198 -0.00671
Br3 -0.00083 0.00190 0.00011
Br4 -0.00079 -0.00071 0.00043
Br5 -0.00034 0.00077 -0.00019
Br6 -0.00094 -0.00292 -0.00031
Br7 0.00029 0.00021 0.00046
Br8 -0.00469 0.00003 -0.00266
Br9 0.00058 -0.00074 0.00005
Br10 0.03626 0.08615 0.00232
Br11 -0.00015 0.00058 -0.00017
Br12 -0.00001 -0.00029 0.00045
Br13 0.00047 -0.00038 -0.00139
Br14 0.00115 -0.00035 -0.00317
Br15 -0.00046 0.00022 0.00343
Br16 -0.00021 0.00081 0.00025
Br17 -0.00126 -0.00028 0.00028
Br18 -0.00046 -0.00010 0.00124
Br19 -0.00037 -0.00018 -0.00016
Br20 -0.00029 -0.00119 0.00117
Br21 0.00141 -0.00135 -0.00412
Br22 0.00101 -0.00084 -0.00104
Br23 -0.00082 0.00036 0.00091
Br24 0.00080 -0.00026 0.00071
Br25 -0.00145 -0.00171 -0.00010
Br26 -0.00104 0.00036 -0.00032
Br27 -0.00043 0.00020 -0.00172
Br28 -0.00146 -0.00159 -0.00173
Br29 0.00380 -0.00457 0.00064
Br30 -0.00041 0.00003 -0.00030
Br31 -0.00011 0.00167 0.00099
Br32 -0.00482 -0.00822 -0.00166
Br33 -0.00012 -0.00051 -0.00023
Br34 0.00038 -0.00096 -0.00015
Br35 -0.00398 -0.00038 0.00693
Br36 -0.00032 0.00064 -0.00026
Te1 -0.00017 0.00219 0.00459
Te2 -0.00167 -0.00137 -0.00006
Te3 0.00181 0.00139 -0.00057
Te4 0.00226 0.00180 0.00167
Te5 0.00188 -0.00201 -0.00306
Te6 0.00250 0.00277 -0.00061
Er1 -0.02418 -0.05853 -0.00138
Er2 -0.00061 -0.00098 0.00226
Er3 0.00088 0.00082 -0.00137
Er4 0.00129 0.00154 0.00285
Er5 -0.00424 -0.00878 0.00603
Er6 -0.00012 0.00114 -0.00142

Br10 moved by 0.00296 0.00002 0.01471
Cl1 -0.00016 0.00014 0.00105
Cl2 0.00336 -0.00017 0.00822
Cl3 -0.00609 0.00116 0.00725
Cl4 -0.00008 0.00097 0.00173
Cl5 0.00074 0.00083 0.00076
Cl6 0.00076 -0.00166 -0.00080
Cl7 -0.00117 -0.00070 0.00126
Cl8 -0.00009 -0.00032 0.00017
K1 0.00054 -0.00003 0.00005
K2 0.00042 -0.00050 -0.00102
Br1 -0.00109 0.00143 -0.00113
Br2 0.00054 0.00694 0.00211
Br3 -0.00049 0.00070 0.00002
Br4 -0.00001 -0.00042 0.00039
Br5 -0.00080 0.00115 0.00021
Br6 0.00001 -0.00015 -0.00004
Br7 -0.00120 0.00088 0.00297
Br8 0.00527 0.00458 0.00185
Br9 0.00106 -0.00110 0.00039
Br10 0.01325 -0.01291 -0.06908
Br11 -0.00001 0.00071 0.00067
Br12 -0.00024 -0.00046 -0.00006
Br13 0.00054 -0.00047 -0.00091
Br14 0.00026 -0.00029 -0.00165
Br15 -0.00143 -0.00060 0.00835
Br16 0.00052 0.00004 0.00051
Br17 -0.00051 0.00060 0.00010
Br18 -0.00035 0.00012 0.00057
Br19 -0.00052 0.00127 -0.00044
Br20 -0.00028 -0.00176 0.00315
Br21 -0.00025 0.00412 0.00147
Br22 0.00082 -0.00097 -0.00081
Br23 -0.00102 -0.00037 0.00079
Br24 0.00029 0.00110 0.00079
Br25 -0.00012 -0.00070 -0.00016
Br26 -0.00032 -0.00017 -0.00013
Br27 -0.00095 0.00067 -0.00220
Br28 -0.00044 0.00028 -0.00074
Br29 0.00008 -0.00036 -0.00146
Br30 -0.00042 -0.00005 0.00034
Br31 0.00002 0.00135 0.00105
Br32 0.00028 0.00074 0.00109
Br33 -0.00013 -0.00047 -0.00001
Br34 0.00016 -0.00018 -0.00007
Br35 -0.00332 -0.00589 -0.00078
Br36 -0.00062 0.00093 0.00049
Te1 -0.00021 -0.00325 0.00115
Te2 -0.00208 0.00085 -0.00078
Te3 0.00148 -0.00104 0.00082
Te4 0.00298 0.00092 -0.00153
Te5 0.00053 -0.00050 -0.00486
Te6 0.00096 -0.00058 0.00047
Er1 0.00032 0.00532 0.00870
Er2 -0.00083 -0.00089 0.00076
Er3 0.00095 -0.00115 -0.00154
Er4 0.00001 -0.00237 -0.00091
Er5 -0.01058 0.00310 0.03408
Er6 -0.00034 -0.00041 -0.00267

Br10 moved by -0.00296 -0.00002 -0.01471
Cl1 -0.00030 -0.00037 0.00073
Cl2 -0.00420 -0.00154 -0.00674
Cl3 0.00503 -0.00209 -0.00599
Cl4 -0.00026 0.00061 0.00129
Cl5 0.00065 0.00062 0.00029
Cl6 0.00064 -0.00191 -0.00110
Cl7 -0.00139 -0.00117 0.00141
Cl8 -0.00002 -0.00014 -0.00049
K1 0.00045 0.00097 -0.00089
K2 0.00047 -0.00069 0.00053
Br1 0.00228 -0.00160 0.00029
Br2 -0.00148 -0.00247 -0.00366
Br3 -0.00094 0.00199 0.00015
Br4 -0.00030 -0.00078 0.00007
Br5 -0.00034 0.00074 -0.00027
Br6 -0.00106 -0.00375 0.00000
Br7 0.00064 -0.00031 0.00022
Br8 -0.00430 -0.00366 -0.00154
Br9 0.00046 -0.00055 -0.00008
Br10 -0.01506 0.01365 0.07097
Br11 -0.00019 0.00059 -0.00053
Br12 0.00010 -0.00025 0.00073
Br13 0.00078 -0.00050 -0.00225
Br14 0.00074 -0.00029 -0.00202
Br15 0.00032 0.00050 -0.00507
Br16 0.00025 0.00036 0.00031
Br17 -0.00090 0.00015 0.00028
Br18 -0.00043 -0.00001 0.00127
Br19 -0.00057 0.00080 0.00059
Br20 -0.00038 -0.00091 -0.00198
Br21 0.00205 -0.00300 -0.00300
Br22 0.00101 -0.00089 -0.00133
Br23 -0.00113 -0.00011 0.00086
Br24 0.00048 0.00023 0.00079
Br25 -0.00099 -0.00136 -0.00002
Br26 -0.00143 0.00052 -0.00049
Br27 -0.00068 0.00073 -0.00185
Br28 -0.00174 -0.00203 -0.00183
Br29 0.00075 0.00080 0.00173
Br30 -0.00013 0.00015 -0.00072
Br31 -0.00041 0.00160 0.00074
Br32 -0.00053 -0.00312 0.00013
Br33 0.00007 -0.00008 -0.00038
Br34 -0.00034 0.00045 0.00046
Br35 0.00289 0.00550 0.00092
Br36 -0.00031 0.00090 -0.00045
Te1 -0.00146 0.00594 0.00011
Te2 -0.00161 -0.00162 0.00180
Te3 0.00177 -0.00116 -0.00147
Te4 0.00194 0.00103 0.00284
Te5 0.00293 -0.00024 0.00038
Te6 0.00204 0.00139 -0.00115
Er1 -0.00097 -0.00448 -0.00724
Er2 -0.00075 -0.00142 0.00276
Er3 0.00096 -0.00029 -0.00099
Er4 0.00047 0.00526 0.00037
Er5 0.01458 -0.00298 -0.03833
Er6 -0.00016 0.00029 -0.00117

Br11 moved by 0.01500 0.00000 0.00004
Cl1 -0.00037 0.00019 0.00086
Cl2 -0.00028 -0.00075 0.00072
Cl3 -0.00065 -0.00027 0.00071
Cl4 0.00003 0.00106 0.00157
Cl5 0.00105 -0.00043 0.00010
Cl6 0.00252 0.00020 0.00118
Cl7 -0.00159 -0.00083 0.00175
Cl8 -0.00001 -0.00012 -0.00041
K1 0.00047 0.00042 -0.00064
K2 -0.00016 0.00052 -0.00008
Br1 0.00065 0.00004 -0.00042
Br2 -0.00040 0.00239 -0.00075
Br3 -0.00069 0.00142 0.00000
Br4 -0.00019 -0.00065 0.00046
Br5 0.01163 -0.00316 0.00424
Br6 -0.00048 -0.00187 -0.00002
Br7 0.00098 -0.00093 -0.00285
Br8 0.00052 0.00048 0.00020
Br9 0.00068 -0.00074 0.00010
Br10 -0.00038 0.00012 -0.00006
Br11 -0.05629 -0.00838 -0.05682
Br12 0.00027 -0.00039 0.00104
Br13 0.00067 -0.00046 -0.00165
Br14 0.00048 -0.00028 -0.00175
Br15 -0.00047 -0.00003 0.00141
Br16 0.00046 0.00020 0.00050
Br17 -0.00081 0.00027 0.00021
Br18 -0.00041 0.00013 0.00122
Br19 -0.00059 0.00122 0.00052
Br20 0.00357 0.00663 0.00310
Br21 0.00090 0.00052 -0.00074
Br22 0.00094 -0.00092 -0.00113
Br23 -0.00126 -0.00025 0.00082
Br24 0.00045 0.00052 0.00089
Br25 -0.00046 -0.00119 0.00011
Br26 0.00131 -0.00077 0.00199
Br27 -0.00104 0.00159 -0.00100
Br28 0.00147 -0.00052 0.00177
Br29 0.00038 0.00026 0.00021
Br30 -0.00023 0.00008 -0.00027
Br31 -0.00021 0.00153 0.00087
Br32 -0.00006 -0.00114 0.00066
Br33 -0.00198 -0.00038 -0.00198
Br34 -0.00007 0.00022 0.00033
Br35 -0.00025 -0.00013 0.00015
Br36 -0.00046 0.00110 -0.00013
Te1 -0.00091 0.00120 0.00042
Te2 -0.00188 -0.00057 0.00069
Te3 0.00075 -0.00141 -0.00235
Te4 0.03703 0.00735 0.04848
Te5 0.00373 0.00069 -0.00164
Te6 0.00164 0.00111 -0.00118
Er1 -0.00029 0.00043 0.00058
Er2 -0.00077 -0.00138 0.00207
Er3 0.00184 -0.00202 -0.00142
Er4 -0.00174 -0.00090 0.00040
Er5 0.00159 -0.00005 -0.00128
Er6 -0.00062 -0.00098 -0.00176

Br11 moved by -0.01500 0.00000 -0.00004
Cl1 -0.00009 -0.00042 0.00092
Cl2 -0.00047 -0.00096 0.00101
Cl3 -0.00049 -0.00063 0.00066
Cl4 -0.00037 0.00052 0.00145
Cl5 0.00035 0.00188 0.00095
Cl6 -0.00118 -0.00384 -0.00314
Cl7 -0.00097 -0.00104 0.00092
Cl8 -0.00010 -0.00034 0.00009
K1 0.00051 0.00051 -0.00019
K2 0.00105 -0.00171 -0.00040
Br1 0.00057 -0.00021 -0.00046
Br2 -0.00054 0.00216 -0.00076
Br3 -0.00073 0.00126 0.00016
Br4 -0.00012 -0.00056 0.00000
Br5 -0.01253 0.00497 -0.00405
Br6 -0.00056 -0.00204 -0.00002
Br7 -0.00155 0.00151 0.00605
Br8 0.00041 0.00039 0.00012
Br9 0.00083 -0.00091 0.00021
Br10 -0.00033 0.00001 -0.00025
Br11 0.05546 0.00960 0.05501
Br12 -0.00041 -0.00032 -0.00036
Br13 0.00065 -0.00051 -0.00152
Br14 0.00052 -0.00030 -0.00190
Br15 -0.00059 -0.00003 0.00167
Br16 0.00032 0.00019 0.00033
Br17 -0.00060 0.00048 0.00016
Br18 -0.00037 -0.00002 0.00062
Br19 -0.00049 0.00085 -0.00036
Br20 -0.00418 -0.00912 -0.00194
Br21 0.00091 0.00051 -0.00083
Br22 0.00089 -0.00094 -0.00101
Br23 -0.00090 -0.00024 0.00083
Br24 0.00032 0.00081 0.00069
Br25 -0.00064 -0.00086 -0.00028
Br26 -0.00311 0.00114 -0.00268
Br27 -0.00058 -0.00016 -0.00301
Br28 -0.00363 -0.00122 -0.00431
Br29 0.00043 0.00023 0.00007
Br30 -0.00032 0.00002 -0.00011
Br31 -0.00018 0.00142 0.00092
Br32 -0.00015 -0.00116 0.00058
Br33 0.00190 -0.00014 0.00155
Br34 -0.00011 0.00006 0.00006
Br35 -0.00022 -0.00029 -0.00003
Br36 -0.00047 0.00073 0.00018
Te1 -0.00078 0.00151 0.00078
Te2 -0.00182 -0.00019 0.00034
Te3 0.00249 -0.00081 0.00167
Te4 -0.03162 -0.00547 -0.04539
Te5 -0.00026 -0.00134 -0.00291
Te6 0.00136 -0.00032 0.00050
Er1 -0.00028 0.00055 0.00092
Er2 -0.00080 -0.00093 0.00144
Er3 0.00010 0.00056 -0.00112
Er4 0.00224 0.00376 -0.00090
Er5 0.00118 0.00054 -0.00085
Er6 0.00011 0.00087 -0.00208

Br11 moved by 0.00298 0.01470 0.00001
Cl1 -0.00036 -0.00030 0.00089
Cl2 -0.00029 -0.00078 0.00093
Cl3 -0.00061 -0.00040 0.00083
Cl4 -0.00017 0.00071 0.00151
Cl5 -0.00055 0.00440 0.00220
Cl6 0.00177 -0.00115 0.00054
Cl7 -0.00131 -0.00094 0.00123
Cl8 -0.00014 -0.00026 -0.00005
K1 0.00051 0.00046 -0.00032
K2 0.00001 0.00033 0.00046
Br1 0.00053 -0.00001 -0.00024
Br2 -0.00039 0.00222 -0.00067
Br3 -0.00075 0.00165 0.00000
Br4 -0.00019 -0.00061 0.00023
Br5 -0.00179 -0.00078 -0.00254
Br6 -0.00053 -0.00193 -0.00001
Br7 -0.00081 0.00053 0.00385
Br8 0.00050 0.00045 0.00019
Br9 0.00067 -0.00055 0.00012
Br10 -0.00036 0.00014 -0.00008
Br11 -0.02007 -0.03252 -0.01911
Br12 0.00002 -0.00033 0.00045
Br13 0.00063 -0.00046 -0.00156
Br14 0.00048 -0.00030 -0.00178
Br15 -0.00029 0.00002 0.00123
Br16 0.00096 -0.00062 0.00059
Br17 -0.00068 0.00042 0.00010
Br18 -0.00034 -0.00004 0.00064
Br19 -0.00051 0.00100 -0.00011
Br20 0.00943 0.00964 0.00532
Br21 0.00088 0.00054 -0.00077
Br22 0.00105 -0.00086 -0.00105
Br23 -0.00100 -0.00015 0.00075
Br24 0.00034 0.00073 0.00073
Br25 -0.00025 -0.00096 -0.00033
Br26 0.00017 -0.00137 -0.00086
Br27 -0.00084 0.00101 -0.00160
Br28 0.00006 -0.00139 0.00039
Br29 0.00037 0.00027 0.00016
Br30 -0.00024 0.00010 -0.00022
Br31 -0.00014 0.00166 0.00095
Br32 -0.00010 -0.00111 0.00062
Br33 -0.00282 0.00322 -0.01160
Br34 -0.00009 0.00014 0.00017
Br35 -0.00024 -0.00012 0.00015
Br36 -0.00042 0.00093 0.00002
Te1 -0.00080 0.00128 0.00053
Te2 -0.00187 -0.00118 0.00048
Te3 0.00146 -0.00106 -0.00041
Te4 0.01611 0.01555 0.02044
Te5 0.00058 0.00181 -0.00071
Te6 0.00131 0.00049 0.00021
Er1 -0.00030 0.00036 0.00061
Er2 -0.00078 -0.00153 0.00182
Er3 0.00211 -0.00037 -0.00117
Er4 -0.00025 0.00101 -0.00047
Er5 0.00153 0.00012 -0.00141
Er6 -0.00122 0.00088 -0.00227

Br11 moved by -0.00298 -0.01470 -0.00001
Cl1 -0.00009 0.00008 0.00089
Cl2 -0.00046 -0.00094 0.00079
Cl3 -0.00052 -0.00051 0.00052
Cl4 -0.00017 0.00086 0.00151
Cl5 0.00201 -0.00310 -0.00120
Cl6 -0.00039 -0.00242 -0.00247
Cl7 -0.00124 -0.00093 0.00145
Cl8 0.00002 -0.00019 -0.00026
K1 0.00048 0.00047 -0.00051
K2 0.00085 -0.00145 -0.00094
Br1 0.00069 -0.00017 -0.00065
Br2 -0.00056 0.00232 -0.00085
Br3 -0.00067 0.00103 0.00017
Br4 -0.00012 -0.00059 0.00023
Br5 0.00058 0.00273 0.00248
Br6 -0.00052 -0.00197 -0.00003
Br7 0.00023 0.00002 -0.00064
Br8 0.00043 0.00042 0.00013
Br9 0.00085 -0.00110 0.00019
Br10 -0.00034 -0.00002 -0.00024
Br11 0.01970 0.03377 0.01932
Br12 -0.00017 -0.00038 0.00021
Br13 0.00069 -0.00051 -0.00161
Br14 0.00052 -0.00028 -0.00188
Br15 -0.00078 -0.00008 0.00184
Br16 -0.00019 0.00102 0.00024
Br17 -0.00073 0.00034 0.00027
Br18 -0.00043 0.00016 0.00119
Br19 -0.00058 0.00106 0.00025
Br20 -0.00976 -0.01196 -0.00402
Br21 0.00093 0.00050 -0.00081
Br22 0.00078 -0.00101 -0.00109
Br23 -0.00115 -0.00031 0.00091
Br24 0.00042 0.00061 0.00085
Br25 -0.00085 -0.00109 0.00015
Br26 -0.00192 0.00173 0.00027
Br27 -0.00078 0.00037 -0.00246
Br28 -0.00228 -0.00035 -0.00300
Br29 0.00043 0.00022 0.00011
Br30 -0.00031 0.00000 -0.00016
Br31 -0.00025 0.00129 0.00083
Br32 -0.00011 -0.00119 0.00061
Br33 0.00276 -0.00381 0.01137
Br34 -0.00010 0.00013 0.00022
Br35 -0.00023 -0.00031 -0.00004
Br36 -0.00052 0.00091 0.00002
Te1 -0.00089 0.00142 0.00068
Te2 -0.00184 0.00041 0.00055
Te3 0.00181 -0.00113 -0.00022
Te4 -0.01134 -0.01386 -0.01939
Te5 0.00298 -0.00251 -0.00384
Te6 0.00169 0.00029 -0.00085
Er1 -0.00027 0.00063 0.00091
Er2 -0.00079 -0.00078 0.00169
Er3 -0.00022 -0.00107 -0.00138
Er4 0.00076 0.00190 -0.00001
Er5 0.00124 0.00039 -0.00071
Er6 0.00074 -0.00104 -0.00158

Br11 moved by 0.00296 0.00002 0.01471
Cl1 -0.00026 0.00039 0.00102
Cl2 0.00016 0.00005 0.00114
Cl3 -0.00107 0.00028 0.00068
Cl4 0.00007 0.00108 0.00185
Cl5 0.00032 0.00214 0.00112
Cl6 0.00355 0.00134 0.00159
Cl7 -0.00172 -0.00095 0.00225
Cl8 0.00007 0.00000 -0.00073
K1 0.00044 0.00052 -0.00101
K2 -0.00040 0.00159 0.00134
Br1 0.00024 0.00053 0.00024
Br2 -0.00004 0.00264 -0.00050
Br3 -0.00079 0.00133 0.00008
Br4 -0.00036 -0.00071 0.00052
Br5 0.00553 -0.00379 -0.00238
Br6 -0.00048 -0.00194 0.00001
Br7 -0.00193 0.00306 0.00464
Br8 0.00064 0.00044 0.00033
Br9 0.00060 -0.00090 0.00000
Br10 -0.00053 0.00035 0.00049
Br11 -0.06765 -0.00932 -0.12726
Br12 0.00067 -0.00034 0.00187
Br13 0.00081 -0.00045 -0.00203
Br14 0.00033 -0.00025 -0.00133
Br15 -0.00029 -0.00017 0.00233
Br16 0.00153 -0.00063 0.00073
Br17 -0.00102 -0.00001 0.00027
Br18 -0.00031 0.00003 0.00139
Br19 -0.00068 0.00139 0.00116
Br20 0.00180 0.00301 -0.00096
Br21 0.00103 0.00049 -0.00053
Br22 0.00078 -0.00101 -0.00132
Br23 -0.00174 -0.00128 0.00073
Br24 0.00059 0.00018 0.00098
Br25 -0.00075 -0.00159 0.00045
Br26 0.00384 -0.00208 0.00163
Br27 -0.00034 0.00213 0.00298
Br28 0.00460 -0.00059 0.00568
Br29 0.00029 0.00029 0.00047
Br30 -0.00019 0.00007 -0.00053
Br31 -0.00047 0.00135 0.00065
Br32 0.00015 -0.00120 0.00084
Br33 0.00089 -0.00645 0.00790
Br34 -0.00018 0.00067 0.00039
Br35 -0.00026 0.00022 0.00049
Br36 -0.00041 0.00127 -0.00031
Te1 -0.00106 0.00143 -0.00047
Te2 -0.00163 -0.00024 0.00151
Te3 0.00051 -0.00203 -0.00415
Te4 0.05281 0.01075 0.10470
Te5 0.00163 0.00370 -0.00361
Te6 0.00208 0.00268 -0.00212
Er1 -0.00029 0.00021 -0.00014
Er2 -0.00073 -0.00122 0.00261
Er3 0.00099 -0.00145 -0.00281
Er4 -0.00238 -0.00387 -0.00094
Er5 0.00163 -0.00118 -0.00212
Er6 -0.00060 -0.00197 -0.00182

Br11 moved by -0.00296 -0.00002 -0.01471
Cl1 -0.00020 -0.00061 0.00077
Cl2 -0.00091 -0.00175 0.00058
Cl3 -0.00007 -0.00118 0.00068
Cl4 -0.00040 0.00050 0.00118
Cl5 0.00107 -0.00065 -0.00003
Cl6 -0.00223 -0.00502 -0.00354
Cl7 -0.00084 -0.00092 0.00044
Cl8 -0.00019 -0.00045 0.00041
K1 0.00055 0.00041 0.00016
K2 0.00128 -0.00273 -0.00184
Br1 0.00097 -0.00070 -0.00112
Br2 -0.00090 0.00191 -0.00101
Br3 -0.00064 0.00135 0.00008
Br4 0.00004 -0.00050 -0.00006
Br5 -0.00652 0.00558 0.00222
Br6 -0.00056 -0.00196 -0.00005
Br7 0.00131 -0.00241 -0.00135
Br8 0.00029 0.00043 -0.00001
Br9 0.00092 -0.00075 0.00031
Br10 -0.00017 -0.00022 -0.00081
Br11 0.06341 0.01056 0.12083
Br12 -0.00081 -0.00037 -0.00120
Br13 0.00051 -0.00051 -0.00114
Br14 0.00066 -0.00033 -0.00232
Br15 -0.00078 0.00011 0.00073
Br16 -0.00077 0.00104 0.00010
Br17 -0.00039 0.00076 0.00011
Br18 -0.00046 0.00008 0.00045
Br19 -0.00041 0.00068 -0.00101
Br20 -0.00247 -0.00568 0.00207
Br21 0.00078 0.00055 -0.00105
Br22 0.00105 -0.00086 -0.00083
Br23 -0.00039 0.00083 0.00093
Br24 0.00018 0.00114 0.00061
Br25 -0.00035 -0.00047 -0.00062
Br26 -0.00566 0.00247 -0.00226
Br27 -0.00126 -0.00075 -0.00715
Br28 -0.00665 -0.00116 -0.00806
Br29 0.00051 0.00020 -0.00019
Br30 -0.00036 0.00003 0.00016
Br31 0.00007 0.00160 0.00114
Br32 -0.00036 -0.00111 0.00039
Br33 -0.00092 0.00568 -0.00800
Br34 -0.00001 -0.00038 0.00001
Br35 -0.00021 -0.00064 -0.00037
Br36 -0.00052 0.00057 0.00035
Te1 -0.00063 0.00127 0.00166
Te2 -0.00208 -0.00052 -0.00046
Te3 0.00276 -0.00018 0.00347
Te4 -0.04386 -0.00849 -0.09705
Te5 0.00185 -0.00442 -0.00094
Te6 0.00092 -0.00187 0.00145
Er1 -0.00028 0.00076 0.00165
Er2 -0.00084 -0.00109 0.00091
Er3 0.00095 -0.00001 0.00024
Er4 0.00283 0.00669 0.00047
Er5 0.00115 0.00166 -0.00001
Er6 0.00007 0.00183 -0.00204

Br12 moved by 0.01500 0.00000 0.00004
Cl1 -0.00011 -0.00027 0.00081
Cl2 -0.00047 -0.00114 0.00086
Cl3 -0.00038 -0.00069 0.00073
Cl4 -0.00022 0.00058 0.00153
Cl5 0.00074 0.00058 0.00058
Cl6 0.00075 -0.00191 -0.00093
Cl7 -0.00006 0.00009 -0.00277
Cl8 -0.00008 -0.00029 -0.00003
K1 0.00003 0.00000 -0.00032
K2 0.00042 -0.00058 -0.00046
Br1 0.00105 0.00107 -0.00080
Br2 0.00143 -0.00024 0.00192
Br3 -0.00068 0.00128 0.00008
Br4 0.01294 0.00344 0.00393
Br5 -0.00064 0.00101 0.00016
Br6 -0.00050 -0.00199 -0.00011
Br7 -0.00057 0.00023 0.00199
Br8 0.00040 0.00036 0.00011
Br9 0.00081 -0.00086 0.00020
Br10 -0.00032 -0.00001 -0.00035
Br11 0.00024 0.00068 0.00076
Br12 -0.05920 0.00942 -0.05647
Br13 0.00063 -0.00049 -0.00149
Br14 0.00052 -0.00031 -0.00191
Br15 -0.00054 -0.00008 0.00174
Br16 0.00028 0.00032 0.00041
Br17 -0.00067 0.00041 0.00032
Br18 -0.00038 0.00004 0.00085
Br19 0.00425 -0.00762 0.00286
Br20 -0.00037 -0.00148 0.00096
Br21 0.00094 0.00051 -0.00084
Br22 0.00091 -0.00093 -0.00102
Br23 -0.00102 -0.00010 0.00091
Br24 0.00021 0.00066 0.00081
Br25 0.00127 -0.00022 0.00214
Br26 -0.00081 0.00043 -0.00009
Br27 0.00181 0.00054 0.00087
Br28 -0.00118 -0.00163 -0.00029
Br29 0.00044 0.00022 0.00005
Br30 -0.00031 0.00003 -0.00012
Br31 -0.00015 0.00147 0.00094
Br32 -0.00010 -0.00120 0.00060
Br33 -0.00002 -0.00035 -0.00007
Br34 -0.00199 0.00013 -0.00138
Br35 -0.00022 -0.00037 -0.00007
Br36 -0.00048 0.00082 0.00013
Te1 -0.00091 0.00148 0.00078
Te2 -0.00190 -0.00027 0.00031
Te3 0.03717 -0.00725 0.04668
Te4 0.00178 0.00115 -0.00117
Te5 0.00196 -0.00117 -0.00296
Te6 0.00343 -0.00041 0.00005
Er1 -0.00027 0.00068 0.00102
Er2 -0.00079 -0.00109 0.00157
Er3 -0.00112 0.00149 -0.00050
Er4 0.00089 0.00254 -0.00043
Er5 0.00118 0.00102 -0.00089
Er6 -0.00003 0.00029 -0.00219

Br12 moved by -0.01500 0.00000 -0.00004
Cl1 -0.00034 0.00005 0.00098
Cl2 -0.00028 -0.00057 0.00087
Cl3 -0.00076 -0.00022 0.00062
Cl4 -0.00012 0.00099 0.00150
Cl5 0.00066 0.00088 0.00048
Cl6 0.00065 -0.00166 -0.00096
Cl7 -0.00251 -0.00198 0.00547
Cl8 -0.00003 -0.00017 -0.00028
K1 0.00095 0.00092 -0.00051
K2 0.00047 -0.00061 -0.00004
Br1 0.00016 -0.00125 -0.00008
Br2 -0.00243 0.00486 -0.00351
Br3 -0.00074 0.00140 0.00008
Br4 -0.01301 -0.00457 -0.00323
Br5 -0.00051 0.00088 -0.00021
Br6 -0.00055 -0.00192 0.00007
Br7 0.00000 0.00033 0.00119
Br8 0.00052 0.00051 0.00021
Br9 0.00071 -0.00080 0.00011
Br10 -0.00039 0.00013 0.00002
Br11 -0.00044 0.00062 -0.00061
Br12 0.05832 -0.01002 0.05509
Br13 0.00069 -0.00047 -0.00168
Br14 0.00048 -0.00027 -0.00175
Br15 -0.00053 0.00002 0.00134
Br16 0.00050 0.00008 0.00042
Br17 -0.00075 0.00035 0.00006
Br18 -0.00039 0.00008 0.00099
Br19 -0.00528 0.00948 -0.00268
Br20 -0.00028 -0.00119 0.00018
Br21 0.00087 0.00053 -0.00073
Br22 0.00091 -0.00093 -0.00112
Br23 -0.00113 -0.00038 0.00075
Br24 0.00055 0.00069 0.00077
Br25 -0.00243 -0.00185 -0.00237
Br26 -0.00094 -0.00008 -0.00053
Br27 -0.00342 0.00087 -0.00487
Br28 -0.00100 -0.00013 -0.00225
Br29 0.00037 0.00027 0.00022
Br30 -0.00025 0.00007 -0.00026
Br31 -0.00025 0.00148 0.00085
Br32 -0.00010 -0.00110 0.00063
Br33 -0.00004 -0.00019 -0.00032
Br34 0.00178 0.00013 0.00173
Br35 -0.00024 -0.00006 0.00018
Br36 -0.00046 0.00101 -0.00008
Te1 -0.00078 0.00122 0.00042
Te2 -0.00180 -0.00049 0.00072
Te3 -0.03333 0.00509 -0.04547
Te4 0.00314 0.00078 0.00246
Te5 0.00153 0.00047 -0.00159
Te6 -0.00044 0.00115 -0.00073
Er1 -0.00030 0.00030 0.00049
Er2 -0.00079 -0.00122 0.00194
Er3 0.00304 -0.00293 -0.00205
Er4 -0.00037 0.00034 -0.00005
Er5 0.00158 -0.00053 -0.00123
Er6 -0.00047 -0.00041 -0.00167

Br12 moved by 0.00298 0.01470 0.00001
Cl1 -0.00026 -0.00011 0.00079
Cl2 -0.00027 -0.00118 0.00087
Cl3 -0.00047 -0.00066 0.00071
Cl4 -0.00017 0.00078 0.00131
Cl5 0.00079 0.00072 0.00035
Cl6 0.00065 -0.00191 -0.00103
Cl7 -0.00051 -0.00042 -0.00207
Cl8 -0.00005 -0.00018 -0.00023
K1 0.00151 0.00306 -0.00150
K2 0.00043 -0.00060 -0.00043
Br1 0.00176 0.00380 -0.00202
Br2 -0.00101 0.00211 -0.00158
Br3 -0.00069 0.00132 0.00007
Br4 0.00610 -0.00083 0.00432
Br5 -0.00057 0.00097 0.00005
Br6 -0.00048 -0.00166 0.00003
Br7 -0.00038 0.00027 0.00190
Br8 0.00052 0.00066 0.00017
Br9 0.00074 -0.00084 0.00014
Br10 -0.00026 -0.00004 -0.00032
Br11 -0.00007 0.00069 0.00022
Br12 -0.00226 -0.03105 -0.00332
Br13 0.00067 -0.00049 -0.00160
Br14 0.00054 -0.00027 -0.00190
Br15 -0.00058 -0.00016 0.00189
Br16 0.00032 0.00030 0.00051
Br17 -0.00132 -0.00045 0.00011
Br18 -0.00065 0.00006 0.00118
Br19 -0.00907 0.00850 -0.00335
Br20 -0.00038 -0.00141 0.00090
Br21 0.00077 0.00059 -0.00083
Br22 0.00093 -0.00092 -0.00108
Br23 -0.00101 -0.00012 0.00093
Br24 0.00031 0.00062 0.00088
Br25 -0.00140 -0.00242 0.00113
Br26 -0.00119 0.00035 0.00002
Br27 -0.00100 0.00001 -0.00251
Br28 -0.00106 -0.00077 -0.00123
Br29 0.00038 0.00028 0.00015
Br30 -0.00026 0.00006 -0.00019
Br31 -0.00018 0.00151 0.00090
Br32 -0.00017 -0.00096 0.00055
Br33 -0.00003 -0.00027 -0.00013
Br34 0.00212 0.00406 0.01141
Br35 -0.00030 -0.00026 0.00001
Br36 -0.00046 0.00097 -0.00004
Te1 -0.00083 0.00063 0.00073
Te2 -0.00191 -0.00037 0.00052
Te3 0.00173 0.01097 -0.00155
Te4 0.00237 0.00103 0.00003
Te5 0.00203 -0.00056 -0.00304
Te6 0.00373 0.00229 -0.00190
Er1 -0.00030 0.00022 0.00075
Er2 -0.00078 -0.00124 0.00186
Er3 0.00069 -0.00018 -0.00072
Er4 -0.00077 0.00220 -0.00055
Er5 0.00234 0.00138 -0.00065
Er6 -0.00033 -0.00004 -0.00162

Br12 moved by -0.00298 -0.01470 -0.00001
Cl1 -0.00019 -0.00011 0.00099
Cl2 -0.00047 -0.00053 0.00086
Cl3 -0.00067 -0.00026 0.00065
Cl4 -0.00016 0.00081 0.00171
Cl5 0.00061 0.00073 0.00070
Cl6 0.00075 -0.00166 -0.00087
Cl7 -0.00207 -0.00145 0.00481
Cl8 -0.00006 -0.00028 -0.00009
K1 -0.00061 -0.00234 0.00071
K2 0.00047 -0.00059 -0.00006
Br1 -0.00049 -0.00379 0.00107
Br2 0.00009 0.00240 0.00007
Br3 -0.00073 0.00136 0.00009
Br4 -0.00634 -0.00043 -0.00384
Br5 -0.00058 0.00092 -0.00011
Br6 -0.00057 -0.00225 -0.00007
Br7 -0.00018 0.00030 0.00129
Br8 0.00041 0.00021 0.00015
Br9 0.00077 -0.00081 0.00017
Br10 -0.00045 0.00015 0.00000
Br11 -0.00014 0.00061 -0.00009
Br12 0.00207 0.03047 0.00408
Br13 0.00065 -0.00048 -0.00157
Br14 0.00046 -0.00031 -0.00176
Br15 -0.00048 0.00010 0.00119
Br16 0.00046 0.00010 0.00032
Br17 -0.00009 0.00121 0.00026
Br18 -0.00012 0.00006 0.00066
Br19 0.00818 -0.00657 0.00356
Br20 -0.00027 -0.00126 0.00023
Br21 0.00104 0.00044 -0.00074
Br22 0.00089 -0.00095 -0.00107
Br23 -0.00114 -0.00036 0.00073
Br24 0.00046 0.00071 0.00070
Br25 0.00033 0.00039 -0.00130
Br26 -0.00056 0.00000 -0.00063
Br27 -0.00066 0.00139 -0.00157
Br28 -0.00112 -0.00095 -0.00135
Br29 0.00042 0.00021 0.00012
Br30 -0.00029 0.00004 -0.00018
Br31 -0.00021 0.00144 0.00088
Br32 -0.00003 -0.00135 0.00068
Br33 -0.00003 -0.00026 -0.00027
Br34 -0.00232 -0.00371 -0.01081
Br35 -0.00017 -0.00016 0.00010
Br36 -0.00047 0.00087 0.00009
Te1 -0.00087 0.00208 0.00047
Te2 -0.00179 -0.00039 0.00052
Te3 0.00132 -0.01315 0.00049
Te4 0.00256 0.00089 0.00130
Te5 0.00146 -0.00013 -0.00148
Te6 -0.00074 -0.00151 0.00126
Er1 -0.00027 0.00077 0.00076
Er2 -0.00080 -0.00107 0.00166
Er3 0.00125 -0.00129 -0.00182
Er4 0.00125 0.00067 0.00006
Er5 0.00044 -0.00086 -0.00148
Er6 -0.00018 -0.00009 -0.00222

Br12 moved by 0.00296 0.00002 0.01471
Cl1 0.00027 -0.00101 0.00113
Cl2 -0.00037 -0.00137 0.00103
Cl3 -0.00033 -0.00074 0.00099
Cl4 -0.00056 0.00000 0.00153
Cl5 0.00032 0.00010 0.00119
Cl6 0.00109 -0.00222 -0.00063
Cl7 -0.00214 -0.00324 0.00317
Cl8 -0.00018 -0.00057 0.00048
K1 -0.00055 -0.00222 0.00119
K2 0.00039 -0.00069 -0.00083
Br1 0.00055 -0.00111 0.00003
Br2 0.00261 -0.00123 0.00197
Br3 -0.00068 0.00135 0.00011
Br4 0.00566 0.00407 -0.00240
Br5 -0.00079 0.00108 0.00024
Br6 -0.00060 -0.00192 -0.00002
Br7 -0.00077 0.00035 0.00248
Br8 0.00031 0.00048 0.00001
Br9 0.00092 -0.00081 0.00032
Br10 -0.00021 -0.00009 -0.00062
Br11 0.00065 0.00063 0.00160
Br12 -0.06803 0.00887 -0.12114
Br13 0.00050 -0.00053 -0.00110
Br14 0.00066 -0.00030 -0.00228
Br15 -0.00045 -0.00001 0.00190
Br16 0.00007 0.00060 0.00046
Br17 0.00011 0.00099 0.00045
Br18 -0.00020 0.00026 0.00176
Br19 0.00167 -0.00301 -0.00142
Br20 -0.00045 -0.00164 0.00160
Br21 0.00078 0.00059 -0.00103
Br22 0.00104 -0.00089 -0.00083
Br23 -0.00087 0.00025 0.00101
Br24 -0.00019 0.00152 0.00075
Br25 0.00380 0.00098 0.00228
Br26 -0.00108 0.00090 0.00026
Br27 0.00516 0.00087 0.00476
Br28 -0.00063 -0.00201 0.00246
Br29 0.00048 0.00023 -0.00020
Br30 -0.00039 0.00000 0.00013
Br31 0.00006 0.00153 0.00112
Br32 -0.00035 -0.00103 0.00039
Br33 -0.00013 -0.00080 0.00002
Br34 0.00126 0.00650 0.00869
Br35 -0.00016 -0.00055 -0.00024
Br36 -0.00047 0.00048 0.00045
Te1 -0.00064 0.00121 0.00158
Te2 -0.00204 -0.00048 -0.00053
Te3 0.05075 -0.01093 0.09927
Te4 0.00156 0.00173 -0.00300
Te5 0.00240 -0.00280 -0.00388
Te6 0.00175 -0.00304 -0.00173
Er1 -0.00025 0.00053 0.00152
Er2 -0.00079 -0.00084 0.00085
Er3 -0.00191 0.00451 -0.00173
Er4 0.00027 0.00210 -0.00162
Er5 0.00109 0.00191 -0.00095
Er6 0.00002 0.00146 -0.00302

Br12 moved by -0.00296 -0.00002 -0.01471
Cl1 -0.00073 0.00078 0.00066
Cl2 -0.00039 -0.00034 0.00070
Cl3 -0.00081 -0.00017 0.00037
Cl4 0.00022 0.00157 0.00150
Cl5 0.00107 0.00135 -0.00013
Cl6 0.00031 -0.00136 -0.00127
Cl7 -0.00046 0.00130 -0.00043
Cl8 0.00007 0.00011 -0.00079
K1 0.00153 0.00311 -0.00204
K2 0.00051 -0.00050 0.00033
Br1 0.00066 0.00090 -0.00089
Br2 -0.00365 0.00588 -0.00355
Br3 -0.00074 0.00133 0.00005
Br4 -0.00581 -0.00517 0.00275
Br5 -0.00036 0.00081 -0.00029
Br6 -0.00045 -0.00198 -0.00002
Br7 0.00020 0.00021 0.00072
Br8 0.00062 0.00039 0.00031
Br9 0.00060 -0.00085 -0.00001
Br10 -0.00050 0.00021 0.00030
Br11 -0.00085 0.00067 -0.00147
Br12 0.06387 -0.00960 0.11570
Br13 0.00082 -0.00043 -0.00206
Br14 0.00035 -0.00028 -0.00138
Br15 -0.00062 -0.00005 0.00117
Br16 0.00070 -0.00020 0.00037
Br17 -0.00154 -0.00024 -0.00008
Br18 -0.00058 -0.00015 0.00007
Br19 -0.00278 0.00507 0.00153
Br20 -0.00020 -0.00103 -0.00045
Br21 0.00103 0.00045 -0.00055
Br22 0.00079 -0.00097 -0.00132
Br23 -0.00128 -0.00072 0.00065
Br24 0.00097 -0.00021 0.00083
Br25 -0.00498 -0.00308 -0.00249
Br26 -0.00066 -0.00055 -0.00088
Br27 -0.00665 0.00056 -0.00860
Br28 -0.00154 0.00029 -0.00512
Br29 0.00032 0.00025 0.00047
Br30 -0.00016 0.00010 -0.00051
Br31 -0.00045 0.00143 0.00067
Br32 0.00014 -0.00127 0.00084
Br33 0.00007 0.00026 -0.00041
Br34 -0.00140 -0.00598 -0.00800
Br35 -0.00031 0.00012 0.00036
Br36 -0.00046 0.00135 -0.00040
Te1 -0.00106 0.00149 -0.00037
Te2 -0.00166 -0.00027 0.00156
Te3 -0.04353 0.00840 -0.09402
Te4 0.00338 0.00019 0.00430
Te5 0.00109 0.00207 -0.00066
Te6 0.00123 0.00384 0.00104
Er1 -0.00032 0.00046 -0.00001
Er2 -0.00078 -0.00146 0.00266
Er3 0.00377 -0.00590 -0.00078
Er4 0.00024 0.00077 0.00110
Er5 0.00166 -0.00140 -0.00120
Er6 -0.00052 -0.00157 -0.00083

Br13 moved by 0.01500 0.00000 0.00004
Cl1 -0.00036 0.00013 0.00068
Cl2 -0.00105 -0.00100 0.00112
Cl3 -0.00058 -0.00045 0.00089
Cl4 -0.00008 0.00089 0.00121
Cl5 0.00084 0.00089 0.00040
Cl6 0.00057 -0.00158 -0.00104
Cl7 -0.00113 -0.00088 0.00102
Cl8 -0.00005 0.00045 -0.00044
K1 0.00046 0.00059 -0.00022
K2 0.00067 -0.00022 -0.00014
Br1 0.00050 0.00004 -0.00040
Br2 -0.00045 0.00250 -0.00076
Br3 0.00122 -0.00153 -0.00363
Br4 -0.00012 -0.00059 0.00018
Br5 -0.00062 0.00093 0.00003
Br6 -0.00056 -0.00214 -0.00014
Br7 -0.00048 0.00035 0.00200
Br8 0.00029 0.00048 -0.00001
Br9 -0.00016 0.00010 0.00180
Br10 -0.00034 0.00024 -0.00028
Br11 -0.00009 0.00062 0.00022
Br12 -0.00010 -0.00034 0.00018
Br13 -0.03297 -0.00080 0.04699
Br14 0.00138 -0.00033 -0.00339
Br15 -0.00047 -0.00003 0.00127
Br16 0.00050 0.00006 0.00031
Br17 -0.00173 -0.00019 0.00024
Br18 -0.00046 0.00002 0.00137
Br19 -0.00053 0.00090 -0.00005
Br20 -0.00021 -0.00184 0.00043
Br21 0.00089 0.00056 -0.00110
Br22 0.00583 0.00059 -0.00552
Br23 -0.00111 -0.00029 0.00078
Br24 0.00025 0.00059 0.00088
Br25 -0.00099 -0.00131 -0.00010
Br26 -0.00083 0.00010 -0.00038
Br27 -0.00097 0.00080 -0.00224
Br28 -0.00093 -0.00075 -0.00103
Br29 0.00055 0.00036 -0.00185
Br30 0.00425 0.00139 -0.00499
Br31 -0.00266 0.00036 0.00380
Br32 -0.00025 -0.00119 0.00047
Br33 -0.00004 -0.00039 -0.00020
Br34 -0.00008 0.00005 0.00016
Br35 0.00022 -0.00007 -0.00020
Br36 -0.00007 0.00149 -0.00054
Te1 -0.00230 0.00177 0.00384
Te2 0.02591 0.00164 -0.03762
Te3 0.00161 -0.00097 0.00023
Te4 0.00258 0.00127 0.00004
Te5 0.00162 -0.00008 -0.00164
Te6 0.00264 0.00118 -0.00088
Er1 0.00062 -0.00001 0.00143
Er2 -0.00327 -0.00239 0.00063
Er3 0.00104 -0.00118 -0.00071
Er4 -0.00010 0.00055 -0.00085
Er5 0.00202 -0.00033 -0.00106
Er6 -0.00033 -0.00101 -0.00120

Br13 moved by -0.01500 0.00000 -0.00004
Cl1 -0.00010 -0.00035 0.00111
Cl2 0.00029 -0.00068 0.00060
Cl3 -0.00057 -0.00046 0.00046
Cl4 -0.00026 0.00068 0.00182
Cl5 0.00055 0.00056 0.00065
Cl6 0.00083 -0.00199 -0.00085
Cl7 -0.00143 -0.00099 0.00166
Cl8 -0.00006 -0.00091 0.00012
K1 0.00053 0.00034 -0.00062
K2 0.00022 -0.00097 -0.00035
Br1 0.00072 -0.00022 -0.00048
Br2 -0.00049 0.00204 -0.00076
Br3 -0.00263 0.00419 0.00369
Br4 -0.00020 -0.00061 0.00028
Br5 -0.00052 0.00096 -0.00009
Br6 -0.00048 -0.00176 0.00010
Br7 -0.00008 0.00022 0.00119
Br8 0.00064 0.00040 0.00034
Br9 0.00170 -0.00177 -0.00148
Br10 -0.00036 -0.00013 -0.00004
Br11 -0.00011 0.00068 -0.00008
Br12 -0.00004 -0.00037 0.00050
Br13 0.03419 -0.00024 -0.04903
Br14 -0.00039 -0.00025 -0.00024
Br15 -0.00060 -0.00002 0.00181
Br16 0.00028 0.00033 0.00052
Br17 0.00033 0.00093 0.00012
Br18 -0.00031 0.00009 0.00047
Br19 -0.00056 0.00117 0.00020
Br20 -0.00045 -0.00083 0.00070
Br21 0.00092 0.00048 -0.00047
Br22 -0.00392 -0.00239 0.00315
Br23 -0.00104 -0.00019 0.00088
Br24 0.00052 0.00075 0.00070
Br25 -0.00010 -0.00074 -0.00008
Br26 -0.00092 0.00025 -0.00024
Br27 -0.00066 0.00060 -0.00181
Br28 -0.00126 -0.00099 -0.00155
Br29 0.00027 0.00012 0.00213
Br30 -0.00486 -0.00131 0.00464
Br31 0.00223 0.00257 -0.00204
Br32 0.00004 -0.00112 0.00076
Br33 -0.00002 -0.00015 -0.00020
Br34 -0.00011 0.00023 0.00023
Br35 -0.00070 -0.00037 0.00034
Br36 -0.00087 0.00034 0.00059
Te1 0.00063 0.00094 -0.00267
Te2 -0.02956 -0.00233 0.03777
Te3 0.00164 -0.00123 -0.00090
Te4 0.00235 0.00065 0.00128
Te5 0.00187 -0.00063 -0.00289
Te6 0.00034 -0.00039 0.00022
Er1 -0.00121 0.00100 0.00008
Er2 0.00174 0.00010 0.00294
Er3 0.00088 -0.00026 -0.00183
Er4 0.00060 0.00232 0.00037
Er5 0.00075 0.00082 -0.00106
Er6 -0.00017 0.00090 -0.00265

Br13 moved by 0.00298 0.01470 0.00001
Cl1 -0.00030 0.00003 0.00080
Cl2 -0.00179 0.00608 -0.00095
Cl3 -0.00051 -0.00069 0.00075
Cl4 -0.00011 0.00086 0.00136
Cl5 0.00077 0.00086 0.00038
Cl6 0.00064 -0.00164 -0.00098
Cl7 -0.00120 -0.00089 0.00117
Cl8 -0.00010 0.00003 -0.00025
K1 0.00049 0.00052 -0.00026
K2 0.00040 -0.00060 -0.00036
Br1 0.00060 -0.00010 -0.00048
Br2 -0.00057 0.00244 -0.00083
Br3 -0.00292 0.00016 0.00539
Br4 -0.00014 -0.00059 0.00022
Br5 -0.00063 0.00098 0.00000
Br6 -0.00055 -0.00196 -0.00003
Br7 -0.00035 0.00029 0.00166
Br8 0.00041 0.00042 0.00012
Br9 0.00130 0.00013 -0.00365
Br10 -0.00037 0.00000 -0.00016
Br11 -0.00007 0.00066 0.00012
Br12 -0.00008 -0.00036 0.00026
Br13 -0.00626 -0.02349 0.01594
Br14 0.00076 -0.00028 -0.00224
Br15 -0.00053 -0.00003 0.00158
Br16 0.00044 0.00013 0.00042
Br17 -0.00110 0.00330 0.00166
Br18 -0.00048 -0.00004 0.00112
Br19 -0.00052 0.00097 -0.00006
Br20 -0.00041 -0.00108 0.00068
Br21 0.00090 0.00053 -0.00086
Br22 0.00250 -0.00076 -0.00446
Br23 -0.00107 -0.00023 0.00081
Br24 0.00028 0.00033 0.00088
Br25 -0.00071 -0.00113 -0.00008
Br26 -0.00087 0.00017 -0.00029
Br27 -0.00090 0.00081 -0.00212
Br28 -0.00102 -0.00079 -0.00122
Br29 0.00038 0.00023 -0.00019
Br30 0.00162 0.00032 -0.00254
Br31 -0.00171 0.00002 0.00290
Br32 -0.00015 -0.00111 0.00055
Br33 0.00001 -0.00021 -0.00022
Br34 -0.00008 0.00010 0.00017
Br35 -0.00010 -0.00018 0.00002
Br36 -0.00036 0.00105 -0.00032
Te1 -0.00118 0.00149 0.00143
Te2 0.00648 0.01292 -0.01409
Te3 0.00161 -0.00106 -0.00007
Te4 0.00243 0.00073 0.00056
Te5 0.00170 -0.00025 -0.00239
Te6 0.00198 0.00109 -0.00049
Er1 -0.00004 0.00041 0.00063
Er2 -0.00104 -0.00078 0.00168
Er3 0.00096 -0.00106 -0.00094
Er4 -0.00008 0.00120 -0.00039
Er5 0.00185 0.00061 -0.00082
Er6 -0.00022 -0.00057 -0.00151

Br13 moved by -0.00298 -0.01470 -0.00001
Cl1 -0.00016 -0.00026 0.00099
Cl2 0.00111 -0.00810 0.00276
Cl3 -0.00063 -0.00022 0.00060
Cl4 -0.00023 0.00072 0.00167
Cl5 0.00062 0.00059 0.00068
Cl6 0.00076 -0.00194 -0.00091
Cl7 -0.00136 -0.00099 0.00151
Cl8 -0.00001 -0.00050 -0.00006
K1 0.00050 0.00041 -0.00057
K2 0.00050 -0.00059 -0.00014
Br1 0.00061 -0.00008 -0.00041
Br2 -0.00037 0.00209 -0.00068
Br3 0.00157 0.00250 -0.00528
Br4 -0.00017 -0.00061 0.00025
Br5 -0.00051 0.00091 -0.00005
Br6 -0.00050 -0.00194 -0.00001
Br7 -0.00022 0.00028 0.00152
Br8 0.00052 0.00045 0.00020
Br9 0.00020 -0.00174 0.00383
Br10 -0.00034 0.00012 -0.00015
Br11 -0.00013 0.00064 0.00002
Br12 -0.00006 -0.00035 0.00042
Br13 0.00768 0.02289 -0.01960
Br14 0.00022 -0.00030 -0.00138
Br15 -0.00053 -0.00003 0.00150
Br16 0.00034 0.00026 0.00041
Br17 -0.00034 -0.00244 -0.00123
Br18 -0.00030 0.00015 0.00071
Br19 -0.00057 0.00109 0.00021
Br20 -0.00024 -0.00159 0.00046
Br21 0.00091 0.00050 -0.00071
Br22 -0.00062 -0.00112 0.00225
Br23 -0.00108 -0.00025 0.00085
Br24 0.00048 0.00100 0.00070
Br25 -0.00040 -0.00093 -0.00009
Br26 -0.00088 0.00018 -0.00033
Br27 -0.00073 0.00060 -0.00193
Br28 -0.00116 -0.00095 -0.00136
Br29 0.00042 0.00025 0.00050
Br30 -0.00225 -0.00025 0.00223
Br31 0.00131 0.00295 -0.00114
Br32 -0.00006 -0.00119 0.00068
Br33 -0.00008 -0.00032 -0.00017
Br34 -0.00011 0.00018 0.00022
Br35 -0.00038 -0.00026 0.00010
Br36 -0.00058 0.00078 0.00037
Te1 -0.00048 0.00120 -0.00029
Te2 -0.01040 -0.01388 0.01560
Te3 0.00164 -0.00114 -0.00059
Te4 0.00250 0.00119 0.00076
Te5 0.00180 -0.00045 -0.00214
Te6 0.00105 -0.00028 -0.00016
Er1 -0.00055 0.00058 0.00087
Er2 -0.00047 -0.00149 0.00188
Er3 0.00096 -0.00038 -0.00160
Er4 0.00058 0.00168 -0.00008
Er5 0.00092 -0.00010 -0.00130
Er6 -0.00028 0.00046 -0.00234

Br13 moved by 0.00296 0.00002 0.01471
Cl1 0.00004 -0.00072 0.00128
Cl2 0.00036 -0.00486 0.00083
Cl3 -0.00063 -0.00066 0.00012
Cl4 -0.00038 0.00050 0.00213
Cl5 0.00038 0.00028 0.00085
Cl6 0.00098 -0.00229 -0.00078
Cl7 -0.00163 -0.00112 0.00206
Cl8 0.00000 -0.00150 0.00006
K1 0.00051 0.00037 -0.00104
K2 0.00034 -0.00135 -0.00018
Br1 0.00088 -0.00047 -0.00041
Br2 -0.00055 0.00158 -0.00066
Br3 -0.00345 0.00674 -0.00049
Br4 -0.00026 -0.00065 0.00033
Br5 -0.00042 0.00092 -0.00018
Br6 -0.00041 -0.00173 0.00009
Br7 0.00019 0.00014 0.00070
Br8 0.00090 0.00064 0.00066
Br9 0.00116 -0.00429 0.00155
Br10 -0.00061 -0.00004 0.00054
Br11 -0.00016 0.00068 -0.00033
Br12 0.00002 -0.00038 0.00076
Br13 0.04007 0.00750 -0.11641
Br14 -0.00086 -0.00029 0.00061
Br15 -0.00060 0.00010 0.00201
Br16 0.00014 0.00054 0.00054
Br17 0.00090 0.00330 0.00087
Br18 -0.00023 0.00013 0.00012
Br19 -0.00061 0.00129 0.00055
Br20 -0.00034 -0.00077 0.00043
Br21 0.00075 0.00053 -0.00009
Br22 -0.00247 -0.00348 -0.00490
Br23 -0.00067 0.00041 0.00082
Br24 0.00042 0.00075 0.00035
Br25 0.00036 -0.00041 -0.00004
Br26 -0.00107 0.00043 -0.00026
Br27 -0.00043 0.00045 -0.00152
Br28 -0.00153 -0.00125 -0.00188
Br29 -0.00091 0.00066 0.00513
Br30 -0.01008 -0.00275 0.00873
Br31 0.00084 0.00206 0.00436
Br32 0.00034 -0.00101 0.00105
Br33 -0.00004 -0.00006 -0.00021
Br34 -0.00014 0.00037 0.00031
Br35 -0.00119 -0.00111 0.00206
Br36 -0.00116 -0.00057 0.00076
Te1 0.00062 0.00062 -0.00386
Te2 -0.03066 -0.00665 0.09679
Te3 0.00167 -0.00137 -0.00175
Te4 0.00230 0.00060 0.00208
Te5 0.00184 -0.00155 -0.00284
Te6 -0.00095 -0.00154 0.00058
Er1 0.00040 -0.00029 -0.00230
Er2 0.00400 0.00292 0.00603
Er3 0.00083 0.00046 -0.00250
Er4 0.00109 0.00344 0.00112
Er5 0.00039 0.00258 -0.00142
Er6 -0.00026 0.00217 -0.00321

Br13 moved by -0.00296 -0.00002 -0.01471
Cl1 -0.00050 0.00050 0.00050
Cl2 -0.00112 0.00316 0.00087
Cl3 -0.00051 -0.00025 0.00123
Cl4 0.00005 0.00108 0.00089
Cl5 0.00102 0.00118 0.00020
Cl6 0.00042 -0.00128 -0.00111
Cl7 -0.00092 -0.00075 0.00061
Cl8 -0.00011 0.00105 -0.00037
K1 0.00047 0.00056 0.00021
K2 0.00055 0.00016 -0.00031
Br1 0.00033 0.00030 -0.00048
Br2 -0.00040 0.00297 -0.00085
Br3 0.00205 -0.00410 0.00067
Br4 -0.00005 -0.00056 0.00013
Br5 -0.00073 0.00097 0.00012
Br6 -0.00064 -0.00217 -0.00013
Br7 -0.00076 0.00043 0.00249
Br8 0.00002 0.00023 -0.00035
Br9 0.00038 0.00269 -0.00129
Br10 -0.00009 0.00016 -0.00086
Br11 -0.00004 0.00062 0.00047
Br12 -0.00016 -0.00033 -0.00009
Br13 -0.04156 -0.00881 0.11858
Br14 0.00186 -0.00029 -0.00425
Br15 -0.00046 -0.00016 0.00106
Br16 0.00064 -0.00014 0.00029
Br17 -0.00231 -0.00254 -0.00051
Br18 -0.00055 -0.00002 0.00171
Br19 -0.00048 0.00077 -0.00040
Br20 -0.00032 -0.00190 0.00071
Br21 0.00106 0.00051 -0.00149
Br22 0.00432 0.00164 0.00286
Br23 -0.00148 -0.00090 0.00083
Br24 0.00035 0.00058 0.00123
Br25 -0.00146 -0.00165 -0.00014
Br26 -0.00067 -0.00008 -0.00035
Br27 -0.00120 0.00095 -0.00253
Br28 -0.00065 -0.00049 -0.00070
Br29 0.00168 -0.00016 -0.00474
Br30 0.00971 0.00291 -0.00936
Br31 -0.00122 0.00088 -0.00275
Br32 -0.00054 -0.00130 0.00018
Br33 -0.00003 -0.00048 -0.00019
Br34 -0.00004 -0.00009 0.00008
Br35 0.00071 0.00067 -0.00193
Br36 0.00024 0.00241 -0.00071
Te1 -0.00231 0.00208 0.00507
Te2 0.02958 0.00616 -0.10076
Te3 0.00158 -0.00083 0.00109
Te4 0.00262 0.00132 -0.00077
Te5 0.00165 0.00086 -0.00169
Te6 0.00395 0.00234 -0.00124
Er1 -0.00094 0.00125 0.00382
Er2 -0.00564 -0.00525 -0.00262
Er3 0.00108 -0.00191 -0.00004
Er4 -0.00060 -0.00059 -0.00160
Er5 0.00240 -0.00208 -0.00069
Er6 -0.00024 -0.00230 -0.00063

Br14 moved by 0.01500 0.00000 0.00004
Cl1 -0.00078 0.00030 0.00129
Cl2 -0.00051 -0.00103 0.00066
Cl3 -0.00048 -0.00055 0.00039
Cl4 -0.00017 0.00079 0.00174
Cl5 0.00057 0.00058 0.00059
Cl6 0.00073 -0.00203 -0.00093
Cl7 -0.00147 -0.00098 0.00179
Cl8 -0.00007 -0.00046 -0.00024
K1 0.00072 0.00009 -0.00032
K2 0.00041 -0.00074 -0.00006
Br1 0.00073 -0.00021 -0.00057
Br2 -0.00058 0.00210 -0.00086
Br3 -0.00075 0.00152 -0.00003
Br4 -0.00020 -0.00056 0.00029
Br5 -0.00053 0.00093 -0.00008
Br6 0.00148 0.00107 -0.00379
Br7 -0.00014 0.00024 0.00132
Br8 -0.00044 -0.00048 0.00183
Br9 0.00058 -0.00088 -0.00003
Br10 -0.00039 -0.00059 -0.00040
Br11 -0.00012 0.00064 -0.00009
Br12 -0.00006 -0.00032 0.00049
Br13 0.00155 -0.00039 -0.00314
Br14 -0.03377 -0.00053 0.04748
Br15 -0.00061 0.00002 0.00193
Br16 -0.00057 0.00060 0.00050
Br17 -0.00057 0.00053 0.00007
Br18 -0.00031 0.00004 0.00059
Br19 -0.00040 0.00157 -0.00008
Br20 -0.00031 -0.00120 0.00046
Br21 0.00604 -0.00102 -0.00534
Br22 0.00089 -0.00097 -0.00142
Br23 -0.00121 -0.00013 0.00094
Br24 0.00038 0.00068 0.00076
Br25 -0.00050 -0.00096 -0.00016
Br26 -0.00131 0.00047 -0.00032
Br27 -0.00063 0.00059 -0.00176
Br28 -0.00122 -0.00095 -0.00150
Br29 0.00490 -0.00094 -0.00466
Br30 -0.00028 -0.00007 -0.00203
Br31 -0.00034 0.00151 0.00076
Br32 -0.00239 -0.00016 0.00374
Br33 -0.00002 -0.00018 -0.00023
Br34 -0.00012 0.00029 0.00020
Br35 0.00013 -0.00081 -0.00051
Br36 0.00016 0.00053 -0.00054
Te1 0.02698 -0.00003 -0.03841
Te2 -0.00338 -0.00091 0.00384
Te3 0.00172 -0.00149 -0.00101
Te4 0.00242 0.00084 0.00119
Te5 0.00286 -0.00117 -0.00275
Te6 0.00132 0.00013 0.00036
Er1 -0.00279 0.00173 -0.00027
Er2 0.00024 -0.00059 0.00236
Er3 0.00063 0.00013 -0.00193
Er4 0.00029 0.00179 0.00029
Er5 0.00134 0.00110 -0.00034
Er6 0.00035 0.00049 -0.00205

Br14 moved by -0.01500 0.00000 -0.00004
Cl1 0.00032 -0.00055 0.00049
Cl2 -0.00024 -0.00069 0.00107
Cl3 -0.00066 -0.00036 0.00097
Cl4 -0.00017 0.00079 0.00128
Cl5 0.00083 0.00087 0.00047
Cl6 0.00067 -0.00155 -0.00096
Cl7 -0.00108 -0.00090 0.00089
Cl8 -0.00004 0.00000 -0.00008
K1 0.00027 0.00084 -0.00052
K2 0.00049 -0.00044 -0.00043
Br1 0.00048 0.00004 -0.00031
Br2 -0.00036 0.00244 -0.00066
Br3 -0.00068 0.00116 0.00020
Br4 -0.00012 -0.00064 0.00017
Br5 -0.00062 0.00096 0.00002
Br6 -0.00251 -0.00495 0.00365
Br7 -0.00043 0.00033 0.00188
Br8 0.00138 0.00137 -0.00149
Br9 0.00094 -0.00077 0.00034
Br10 -0.00032 0.00071 0.00008
Br11 -0.00008 0.00066 0.00023
Br12 -0.00009 -0.00039 0.00018
Br13 -0.00023 -0.00058 -0.00001
Br14 0.03467 0.00000 -0.04997
Br15 -0.00045 -0.00008 0.00115
Br16 0.00135 -0.00019 0.00032
Br17 -0.00085 0.00022 0.00030
Br18 -0.00046 0.00007 0.00125
Br19 -0.00068 0.00050 0.00023
Br20 -0.00035 -0.00148 0.00068
Br21 -0.00415 0.00200 0.00353
Br22 0.00094 -0.00089 -0.00072
Br23 -0.00094 -0.00035 0.00071
Br24 0.00039 0.00065 0.00083
Br25 -0.00060 -0.00110 -0.00002
Br26 -0.00043 -0.00012 -0.00030
Br27 -0.00100 0.00081 -0.00229
Br28 -0.00096 -0.00079 -0.00108
Br29 -0.00416 0.00144 0.00495
Br30 -0.00026 0.00017 0.00165
Br31 -0.00005 0.00144 0.00103
Br32 0.00216 -0.00213 -0.00253
Br33 -0.00005 -0.00036 -0.00017
Br34 -0.00007 -0.00001 0.00018
Br35 -0.00060 0.00039 0.00062
Br36 -0.00111 0.00133 0.00062
Te1 -0.02861 0.00268 0.03871
Te2 -0.00031 0.00015 -0.00283
Te3 0.00153 -0.00071 0.00036
Te4 0.00251 0.00108 0.00012
Te5 0.00061 0.00048 -0.00178
Te6 0.00168 0.00066 -0.00102
Er1 0.00225 -0.00077 0.00184
Er2 -0.00183 -0.00173 0.00115
Er3 0.00129 -0.00158 -0.00060
Er4 0.00020 0.00107 -0.00078
Er5 0.00143 -0.00061 -0.00179
Er6 -0.00084 -0.00061 -0.00179

Br14 moved by 0.00298 0.01470 0.00001
Cl1 0.00115 0.00660 0.00294
Cl2 -0.00037 -0.00082 0.00086
Cl3 -0.00058 -0.00043 0.00069
Cl4 -0.00023 0.00055 0.00157
Cl5 0.00065 0.00065 0.00060
Cl6 0.00084 -0.00169 -0.00088
Cl7 -0.00131 -0.00094 0.00148
Cl8 -0.00003 -0.00041 -0.00020
K1 0.00064 0.00027 -0.00025
K2 0.00044 -0.00058 -0.00031
Br1 0.00059 -0.00002 -0.00033
Br2 -0.00047 0.00233 -0.00077
Br3 -0.00071 0.00143 0.00004
Br4 -0.00012 -0.00055 0.00024
Br5 -0.00057 0.00095 -0.00003
Br6 0.00274 -0.00158 -0.00700
Br7 -0.00030 0.00031 0.00162
Br8 -0.00043 0.00089 0.00458
Br9 0.00072 -0.00086 0.00010
Br10 -0.00032 -0.00001 -0.00021
Br11 -0.00010 0.00064 0.00008
Br12 -0.00009 -0.00033 0.00036
Br13 0.00079 -0.00045 -0.00187
Br14 -0.00648 -0.02279 0.00070
Br15 -0.00048 -0.00010 0.00155
Br16 0.00011 0.00301 -0.00065
Br17 -0.00071 0.00037 0.00013
Br18 -0.00036 0.00005 0.00071
Br19 -0.00038 0.00154 -0.00014
Br20 -0.00034 -0.00134 0.00064
Br21 0.00134 0.00002 0.00090
Br22 0.00092 -0.00093 -0.00116
Br23 -0.00105 -0.00057 0.00078
Br24 0.00034 0.00072 0.00078
Br25 -0.00053 -0.00100 -0.00014
Br26 -0.00098 0.00024 -0.00032
Br27 -0.00080 0.00072 -0.00196
Br28 -0.00108 -0.00080 -0.00129
Br29 0.00051 -0.00008 0.00034
Br30 -0.00021 -0.00006 -0.00056
Br31 -0.00023 0.00155 0.00090
Br32 0.00038 -0.00221 -0.00044
Br33 -0.00004 -0.00026 -0.00019
Br34 -0.00014 0.00026 0.00022
Br35 -0.00016 -0.00033 0.00014
Br36 -0.00056 0.00081 -0.00006
Te1 0.00206 0.01397 -0.00071
Te2 -0.00218 -0.00048 0.00116
Te3 0.00172 -0.00150 -0.00056
Te4 0.00247 0.00094 0.00066
Te5 0.00192 -0.00001 -0.00237
Te6 0.00151 0.00036 0.00012
Er1 -0.00110 0.00151 0.00037
Er2 -0.00064 -0.00101 0.00228
Er3 0.00114 -0.00060 -0.00143
Er4 0.00029 0.00131 -0.00032
Er5 0.00131 0.00017 -0.00112
Er6 -0.00050 0.00058 -0.00225

Br14 moved by -0.00298 -0.01470 -0.00001
Cl1 -0.00156 -0.00652 -0.00106
Cl2 -0.00038 -0.00090 0.00087
Cl3 -0.00056 -0.00048 0.00067
Cl4 -0.00010 0.00103 0.00145
Cl5 0.00075 0.00081 0.00045
Cl6 0.00056 -0.00187 -0.00102
Cl7 -0.00125 -0.00093 0.00119
Cl8 -0.00008 -0.00004 -0.00012
K1 0.00035 0.00066 -0.00058
K2 0.00046 -0.00060 -0.00018
Br1 0.00062 -0.00015 -0.00055
Br2 -0.00047 0.00222 -0.00074
Br3 -0.00071 0.00125 0.00012
Br4 -0.00019 -0.00065 0.00022
Br5 -0.00057 0.00094 -0.00002
Br6 -0.00366 -0.00225 0.00680
Br7 -0.00027 0.00026 0.00158
Br8 0.00135 -0.00008 -0.00441
Br9 0.00080 -0.00079 0.00022
Br10 -0.00038 0.00014 -0.00011
Br11 -0.00010 0.00066 0.00007
Br12 -0.00005 -0.00038 0.00032
Br13 0.00051 -0.00052 -0.00127
Br14 0.00761 0.02199 -0.00494
Br15 -0.00059 0.00004 0.00152
Br16 0.00068 -0.00273 0.00153
Br17 -0.00071 0.00038 0.00024
Br18 -0.00042 0.00006 0.00113
Br19 -0.00071 0.00053 0.00028
Br20 -0.00032 -0.00133 0.00049
Br21 0.00044 0.00105 -0.00249
Br22 0.00091 -0.00093 -0.00097
Br23 -0.00111 0.00010 0.00088
Br24 0.00042 0.00061 0.00080
Br25 -0.00057 -0.00106 -0.00004
Br26 -0.00077 0.00011 -0.00030
Br27 -0.00083 0.00069 -0.00209
Br28 -0.00110 -0.00093 -0.00128
Br29 0.00020 0.00060 0.00002
Br30 -0.00034 0.00017 0.00021
Br31 -0.00016 0.00140 0.00089
Br32 -0.00058 -0.00011 0.00167
Br33 -0.00002 -0.00027 -0.00021
Br34 -0.00005 0.00002 0.00017
Br35 -0.00031 -0.00008 -0.00002
Br36 -0.00038 0.00104 0.00011
Te1 -0.00400 -0.01127 0.00252
Te2 -0.00149 -0.00027 -0.00019
Te3 0.00154 -0.00071 -0.00009
Te4 0.00245 0.00098 0.00065
Te5 0.00157 -0.00070 -0.00214
Te6 0.00150 0.00044 -0.00079
Er1 0.00059 -0.00058 0.00118
Er2 -0.00095 -0.00132 0.00122
Er3 0.00078 -0.00085 -0.00109
Er4 0.00020 0.00155 -0.00017
Er5 0.00146 0.00031 -0.00101
Er6 0.00001 -0.00072 -0.00158

Br14 moved by 0.00296 0.00002 0.01471
Cl1 0.00056 0.00381 0.00083
Cl2 -0.00010 -0.00039 0.00121
Cl3 -0.00078 -0.00021 0.00124
Cl4 -0.00024 0.00099 0.00090
Cl5 0.00101 0.00116 0.00053
Cl6 0.00059 -0.00099 -0.00090
Cl7 -0.00082 -0.00083 0.00036
Cl8 -0.00031 -0.00010 0.00058
K1 0.00040 0.00120 -0.00031
K2 0.00046 -0.00047 -0.00084
Br1 0.00034 0.00027 -0.00008
Br2 -0.00024 0.00269 -0.00060
Br3 -0.00061 0.00116 0.00019
Br4 -0.00003 -0.00061 0.00009
Br5 -0.00070 0.00101 0.00010
Br6 -0.00327 -0.00725 -0.00068
Br7 -0.00065 0.00044 0.00224
Br8 0.00095 0.00396 0.00175
Br9 0.00118 -0.00099 0.00063
Br10 -0.00023 0.00125 -0.00004
Br11 -0.00003 0.00068 0.00051
Br12 -0.00014 -0.00040 -0.00007
Br13 -0.00071 -0.00058 0.00086
Br14 0.04047 -0.00712 -0.11864
Br15 -0.00038 -0.00014 0.00087
Br16 0.00205 -0.00237 0.00094
Br17 -0.00100 0.00000 0.00032
Br18 -0.00046 -0.00004 0.00147
Br19 -0.00054 0.00044 -0.00013
Br20 -0.00040 -0.00161 0.00101
Br21 -0.00236 0.00309 -0.00454
Br22 0.00078 -0.00095 -0.00034
Br23 -0.00106 -0.00036 0.00035
Br24 0.00078 -0.00002 0.00081
Br25 -0.00079 -0.00129 -0.00005
Br26 0.00006 -0.00049 -0.00025
Br27 -0.00130 0.00105 -0.00261
Br28 -0.00077 -0.00066 -0.00078
Br29 -0.00926 0.00273 0.00893
Br30 -0.00145 -0.00025 0.00562
Br31 0.00024 0.00135 0.00130
Br32 0.00098 -0.00180 0.00431
Br33 -0.00009 -0.00051 -0.00010
Br34 -0.00007 -0.00013 0.00016
Br35 -0.00083 0.00125 0.00081
Br36 -0.00178 0.00187 0.00201
Te1 -0.03043 0.00617 0.09792
Te2 -0.00032 0.00042 -0.00398
Te3 0.00153 -0.00056 0.00121
Te4 0.00258 0.00122 -0.00071
Te5 -0.00065 0.00162 -0.00150
Te6 0.00166 0.00166 -0.00094
Er1 0.00424 -0.00363 0.00491
Er2 -0.00016 -0.00039 -0.00129
Er3 0.00182 -0.00270 0.00022
Er4 0.00022 0.00048 -0.00143
Er5 0.00128 -0.00174 -0.00230
Er6 -0.00122 -0.00238 -0.00207

Br14 moved by -0.00296 -0.00002 -0.01471
Cl1 -0.00103 -0.00404 0.00093
Cl2 -0.00065 -0.00133 0.00052
Cl3 -0.00036 -0.00071 0.00011
Cl4 -0.00009 0.00058 0.00212
Cl5 0.00038 0.00029 0.00052
Cl6 0.00081 -0.00258 -0.00099
Cl7 -0.00173 -0.00105 0.00232
Cl8 0.00020 -0.00035 -0.00090
K1 0.00059 -0.00027 -0.00053
K2 0.00043 -0.00072 0.00035
Br1 0.00088 -0.00045 -0.00080
Br2 -0.00070 0.00185 -0.00091
Br3 -0.00081 0.00153 -0.00003
Br4 -0.00028 -0.00059 0.00037
Br5 -0.00045 0.00088 -0.00015
Br6 0.00224 0.00339 0.00067
Br7 0.00008 0.00012 0.00095
Br8 0.00000 -0.00315 -0.00149
Br9 0.00033 -0.00067 -0.00032
Br10 -0.00047 -0.00113 -0.00027
Br11 -0.00017 0.00062 -0.00038
Br12 0.00000 -0.00031 0.00074
Br13 0.00204 -0.00038 -0.00401
Br14 -0.04231 0.00675 0.12036
Br15 -0.00068 0.00008 0.00220
Br16 -0.00127 0.00277 -0.00012
Br17 -0.00041 0.00076 0.00005
Br18 -0.00032 0.00016 0.00036
Br19 -0.00054 0.00163 0.00028
Br20 -0.00025 -0.00106 0.00013
Br21 0.00419 -0.00208 0.00307
Br22 0.00105 -0.00092 -0.00180
Br23 -0.00109 -0.00011 0.00131
Br24 -0.00002 0.00136 0.00077
Br25 -0.00031 -0.00077 -0.00013
Br26 -0.00180 0.00084 -0.00037
Br27 -0.00033 0.00035 -0.00144
Br28 -0.00141 -0.00107 -0.00180
Br29 0.01023 -0.00229 -0.00891
Br30 0.00088 0.00034 -0.00585
Br31 -0.00064 0.00161 0.00048
Br32 -0.00118 -0.00049 -0.00327
Br33 0.00003 -0.00002 -0.00030
Br34 -0.00012 0.00040 0.00023
Br35 0.00037 -0.00169 -0.00069
Br36 0.00083 -0.00002 -0.00195
Te1 0.03140 -0.00364 -0.10177
Te2 -0.00337 -0.00118 0.00503
Te3 0.00172 -0.00164 -0.00188
Te4 0.00234 0.00070 0.00204
Te5 0.00414 -0.00232 -0.00302
Te6 0.00134 -0.00088 0.00027
Er1 -0.00488 0.00464 -0.00350
Er2 -0.00139 -0.00190 0.00481
Er3 0.00010 0.00127 -0.00276
Er4 0.00027 0.00239 0.00095
Er5 0.00149 0.00224 0.00017
Er6 0.00073 0.00225 -0.00176

Br15 moved by 0.01500 0.00000 0.00004
Cl1 -0.00024 -0.00009 0.00093
Cl2 -0.00040 -0.00082 0.00085
Cl3 -0.00055 -0.00043 0.00024
Cl4 -0.00015 0.00088 0.00162
Cl5 0.00068 0.00075 0.00060
Cl6 0.00074 -0.00184 -0.00091
Cl7 -0.00150 -0.00099 0.00160
Cl8 -0.00005 -0.00029 -0.00010
K1 0.00049 0.00052 -0.00038
K2 0.00018 -0.00090 -0.00016
Br1 0.00054 -0.00005 -0.00070
Br2 -0.00052 0.00236 -0.00086
Br3 -0.00069 0.00114 0.00011
Br4 -0.00015 -0.00092 0.00030
Br5 -0.00073 0.00110 0.00011
Br6 -0.00056 -0.00187 -0.00005
Br7 -0.00029 0.00037 0.00138
Br8 0.00078 0.00010 0.00038
Br9 0.00083 -0.00094 0.00018
Br10 -0.00058 0.00004 -0.00100
Br11 -0.00004 0.00089 0.00031
Br12 -0.00008 -0.00040 0.00043
Br13 0.00073 -0.00049 -0.00167
Br14 0.00042 -0.00022 -0.00166
Br15 -0.02243 0.00466 0.01625
Br16 0.00520 -0.00244 -0.00765
Br17 -0.00074 0.00034 0.00013
Br18 -0.00034 0.00003 0.00062
Br19 -0.00043 0.00045 -0.00057
Br20 -0.00068 -0.00091 -0.00273
Br21 0.00051 0.00114 -0.00104
Br22 0.00088 -0.00096 -0.00108
Br23 -0.00227 0.00030 0.00488
Br24 0.00040 0.00064 0.00069
Br25 -0.00059 -0.00106 -0.00016
Br26 -0.00031 -0.00169 0.00765
Br27 -0.00076 0.00274 -0.00224
Br28 -0.00113 -0.00079 -0.00144
Br29 0.00041 0.00020 0.00010
Br30 -0.00032 0.00000 -0.00024
Br31 -0.00010 0.00151 0.00098
Br32 -0.00019 -0.00117 0.00056
Br33 0.00012 0.00021 -0.00024
Br34 0.00150 -0.00138 -0.00001
Br35 -0.00025 -0.00026 -0.00007
Br36 -0.00047 0.00086 0.00009
Te1 -0.00042 0.00118 0.00049
Te2 -0.00207 0.00004 0.00067
Te3 0.00263 -0.00046 -0.00077
Te4 0.00236 -0.00082 0.00093
Te5 0.01703 -0.00109 -0.01648
Te6 0.00155 0.00040 0.00040
Er1 -0.00005 0.00081 0.00118
Er2 -0.00075 -0.00105 0.00170
Er3 0.00132 -0.00081 -0.00155
Er4 0.00028 0.00130 0.00034
Er5 0.00160 0.00013 -0.00081
Er6 -0.00031 0.00002 -0.00212

Br15 moved by -0.01500 0.00000 -0.00004
Cl1 -0.00022 -0.00013 0.00085
Cl2 -0.00035 -0.00090 0.00087
Cl3 -0.00058 -0.00049 0.00109
Cl4 -0.00018 0.00070 0.00141
Cl5 0.00072 0.00071 0.00047
Cl6 0.00066 -0.00173 -0.00098
Cl7 -0.00107 -0.00088 0.00108
Cl8 -0.00006 -0.00017 -0.00022
K1 0.00050 0.00041 -0.00046
K2 0.00072 -0.00028 -0.00034
Br1 0.00067 -0.00013 -0.00019
Br2 -0.00043 0.00218 -0.00066
Br3 -0.00073 0.00154 0.00005
Br4 -0.00016 -0.00029 0.00017
Br5 -0.00042 0.00079 -0.00016
Br6 -0.00049 -0.00203 0.00001
Br7 -0.00027 0.00019 0.00180
Br8 0.00014 0.00079 -0.00007
Br9 0.00068 -0.00072 0.00014
Br10 -0.00010 0.00010 0.00065
Br11 -0.00016 0.00042 -0.00017
Br12 -0.00006 -0.00031 0.00025
Br13 0.00060 -0.00047 -0.00151
Br14 0.00058 -0.00036 -0.00199
Br15 0.02121 -0.00472 -0.01293
Br16 -0.00453 0.00293 0.00870
Br17 -0.00067 0.00042 0.00024
Br18 -0.00043 0.00008 0.00120
Br19 -0.00065 0.00160 0.00070
Br20 0.00002 -0.00175 0.00376
Br21 0.00129 -0.00011 -0.00053
Br22 0.00095 -0.00091 -0.00106
Br23 0.00009 -0.00078 -0.00324
Br24 0.00037 0.00069 0.00089
Br25 -0.00051 -0.00100 -0.00002
Br26 -0.00141 0.00198 -0.00815
Br27 -0.00086 -0.00134 -0.00179
Br28 -0.00106 -0.00095 -0.00114
Br29 0.00039 0.00029 0.00018
Br30 -0.00023 0.00010 -0.00013
Br31 -0.00030 0.00144 0.00080
Br32 -0.00002 -0.00114 0.00067
Br33 -0.00017 -0.00073 -0.00016
Br34 -0.00167 0.00158 0.00037
Br35 -0.00021 -0.00016 0.00017
Br36 -0.00046 0.00097 -0.00004
Te1 -0.00126 0.00153 0.00070
Te2 -0.00163 -0.00078 0.00038
Te3 0.00066 -0.00174 0.00009
Te4 0.00256 0.00268 0.00042
Te5 -0.01331 0.00046 0.01156
Te6 0.00145 0.00039 -0.00104
Er1 -0.00054 0.00013 0.00032
Er2 -0.00083 -0.00126 0.00181
Er3 0.00060 -0.00063 -0.00101
Er4 0.00022 0.00157 -0.00079
Er5 0.00116 0.00038 -0.00127
Er6 -0.00019 -0.00014 -0.00174

Br15 moved by 0.00298 0.01470 0.00001
Cl1 -0.00029 0.00011 0.00089
Cl2 -0.00033 -0.00088 0.00094
Cl3 -0.00066 -0.00045 0.00050
Cl4 -0.00005 0.00116 0.00157
Cl5 0.00074 0.00088 0.00047
Cl6 0.00069 -0.00169 -0.00096
Cl7 -0.00150 -0.00103 0.00165
Cl8 -0.00007 -0.00005 -0.00022
K1 0.00050 0.00044 -0.00039
K2 0.00031 -0.00004 -0.00076
Br1 0.00051 -0.00002 -0.00059
Br2 -0.00048 0.00239 -0.00080
Br3 -0.00070 0.00124 0.00015
Br4 -0.00095 -0.00041 0.00134
Br5 -0.00063 0.00098 -0.00002
Br6 -0.00064 -0.00174 -0.00012
Br7 -0.00024 0.00027 0.00150
Br8 0.00004 0.00049 -0.00002
Br9 0.00083 -0.00081 0.00018
Br10 -0.00082 -0.00009 -0.00080
Br11 -0.00009 0.00075 -0.00003
Br12 -0.00012 -0.00048 0.00039
Br13 0.00067 -0.00049 -0.00147
Br14 0.00053 -0.00035 -0.00191
Br15 -0.00035 -0.02325 0.00715
Br16 -0.00160 -0.00036 0.00465
Br17 -0.00068 0.00040 0.00016
Br18 -0.00036 0.00005 0.00077
Br19 -0.00057 0.00092 -0.00004
Br20 -0.00057 -0.00142 -0.00236
Br21 0.00099 0.00440 -0.00188
Br22 0.00104 -0.00085 -0.00102
Br23 -0.00095 0.00064 0.00976
Br24 0.00036 0.00073 0.00076
Br25 -0.00054 -0.00102 -0.00014
Br26 -0.00205 0.00033 -0.00268
Br27 0.00037 0.00634 -0.00316
Br28 -0.00116 -0.00080 -0.00145
Br29 0.00046 0.00015 0.00001
Br30 -0.00026 0.00009 -0.00010
Br31 0.00012 0.00186 0.00121
Br32 -0.00027 -0.00115 0.00045
Br33 0.00009 0.00004 -0.00025
Br34 -0.00095 0.00122 0.00063
Br35 -0.00032 -0.00045 -0.00001
Br36 -0.00050 0.00108 -0.00002
Te1 -0.00002 0.00125 0.00115
Te2 -0.00235 -0.00031 0.00014
Te3 0.00182 -0.00047 -0.00135
Te4 0.00226 0.00002 0.00115
Te5 0.00452 0.01047 -0.01356
Te6 0.00148 0.00027 -0.00002
Er1 0.00002 0.00180 0.00137
Er2 -0.00078 -0.00158 0.00180
Er3 0.00176 -0.00152 -0.00146
Er4 0.00032 0.00136 0.00009
Er5 0.00177 0.00015 -0.00148
Er6 -0.00037 -0.00055 -0.00181

Br15 moved by -0.00298 -0.01470 -0.00001
Cl1 -0.00016 -0.00033 0.00090
Cl2 -0.00042 -0.00084 0.00078
Cl3 -0.00048 -0.00047 0.00084
Cl4 -0.00028 0.00041 0.00145
Cl5 0.00066 0.00057 0.00059
Cl6 0.00072 -0.00188 -0.00093
Cl7 -0.00106 -0.00084 0.00102
Cl8 -0.00005 -0.00040 -0.00009
K1 0.00049 0.00049 -0.00045
K2 0.00058 -0.00114 0.00026
Br1 0.00070 -0.00015 -0.00031
Br2 -0.00047 0.00215 -0.00072
Br3 -0.00073 0.00144 0.00002
Br4 0.00065 -0.00080 -0.00090
Br5 -0.00051 0.00091 -0.00004
Br6 -0.00041 -0.00215 0.00008
Br7 -0.00032 0.00030 0.00167
Br8 0.00088 0.00039 0.00033
Br9 0.00069 -0.00085 0.00013
Br10 0.00013 0.00024 0.00045
Br11 -0.00011 0.00056 0.00016
Br12 -0.00002 -0.00023 0.00029
Br13 0.00065 -0.00048 -0.00170
Br14 0.00046 -0.00023 -0.00174
Br15 -0.00084 0.02297 -0.00356
Br16 0.00238 0.00071 -0.00382
Br17 -0.00073 0.00035 0.00021
Br18 -0.00041 0.00006 0.00106
Br19 -0.00051 0.00114 0.00019
Br20 -0.00009 -0.00124 0.00341
Br21 0.00083 -0.00316 0.00027
Br22 0.00078 -0.00101 -0.00113
Br23 -0.00115 -0.00104 -0.00795
Br24 0.00040 0.00061 0.00082
Br25 -0.00056 -0.00104 -0.00004
Br26 0.00030 0.00005 0.00208
Br27 -0.00206 -0.00516 -0.00083
Br28 -0.00103 -0.00094 -0.00113
Br29 0.00034 0.00034 0.00026
Br30 -0.00029 0.00001 -0.00027
Br31 -0.00051 0.00109 0.00058
Br32 0.00007 -0.00115 0.00079
Br33 -0.00015 -0.00056 -0.00015
Br34 0.00077 -0.00095 -0.00026
Br35 -0.00015 0.00003 0.00012
Br36 -0.00044 0.00075 0.00007
Te1 -0.00166 0.00145 0.00005
Te2 -0.00136 -0.00044 0.00089
Te3 0.00142 -0.00174 0.00071
Te4 0.00265 0.00185 0.00019
Te5 -0.00091 -0.01101 0.00844
Te6 0.00152 0.00052 -0.00064
Er1 -0.00060 -0.00084 0.00014
Er2 -0.00079 -0.00072 0.00171
Er3 0.00014 0.00008 -0.00109
Er4 0.00018 0.00152 -0.00055
Er5 0.00099 0.00036 -0.00060
Er6 -0.00013 0.00043 -0.00204

Br15 moved by 0.00296 0.00002 0.01471
Cl1 -0.00058 0.00000 0.00045
Cl2 0.00012 -0.00067 0.00159
Cl3 -0.00098 -0.00037 0.00292
Cl4 0.00000 0.00093 0.00090
Cl5 0.00084 0.00079 -0.00030
Cl6 0.00042 -0.00216 -0.00156
Cl7 -0.00066 -0.00048 0.00048
Cl8 -0.00005 0.00002 -0.00059
K1 0.00048 0.00034 -0.00079
K2 0.00006 -0.00098 -0.00030
Br1 0.00040 -0.00002 0.00059
Br2 -0.00005 0.00218 -0.00007
Br3 -0.00074 0.00198 -0.00012
Br4 0.00032 0.00094 0.00055
Br5 -0.00026 0.00062 0.00018
Br6 -0.00059 -0.00262 -0.00003
Br7 -0.00076 0.00026 0.00299
Br8 0.00090 -0.00078 0.00046
Br9 0.00049 -0.00036 0.00003
Br10 -0.00177 -0.00152 0.00655
Br11 -0.00021 0.00042 0.00095
Br12 0.00012 -0.00005 0.00068
Br13 0.00041 -0.00039 -0.00107
Br14 0.00087 -0.00034 -0.00254
Br15 0.01051 0.00341 -0.14506
Br16 -0.00436 0.00358 -0.00031
Br17 -0.00062 0.00048 0.00046
Br18 -0.00062 0.00018 0.00235
Br19 -0.00082 0.00246 0.00196
Br20 0.00016 -0.00276 0.01188
Br21 0.00162 -0.00036 -0.00002
Br22 0.00138 -0.00062 -0.00098
Br23 0.00177 0.00649 0.00896
Br24 0.00045 0.00060 0.00112
Br25 -0.00033 -0.00093 0.00027
Br26 0.00396 -0.00383 0.00490
Br27 -0.00180 0.00023 -0.00316
Br28 -0.00052 -0.00098 -0.00001
Br29 0.00076 0.00000 0.00042
Br30 -0.00027 0.00015 -0.00025
Br31 0.00029 0.00231 0.00146
Br32 0.00015 -0.00152 0.00087
Br33 -0.00086 -0.00244 0.00022
Br34 0.00099 0.00257 0.00125
Br35 -0.00044 -0.00001 0.00098
Br36 -0.00041 0.00117 -0.00048
Te1 -0.00197 0.00358 0.00123
Te2 -0.00232 -0.00218 -0.00045
Te3 0.00108 -0.00651 -0.00171
Te4 0.00364 0.00702 -0.00297
Te5 -0.01334 -0.00869 0.11452
Te6 0.00128 0.00047 -0.00349
Er1 -0.00055 0.00130 -0.00137
Er2 -0.00055 -0.00203 0.00255
Er3 0.00145 -0.00165 0.00110
Er4 -0.00012 0.00101 -0.00360
Er5 0.00192 -0.00021 -0.00422
Er6 -0.00028 -0.00006 -0.00036

Br15 moved by -0.00296 -0.00002 -0.01471
Cl1 0.00012 -0.00023 0.00133
Cl2 -0.00086 -0.00104 0.00014
Cl3 -0.00017 -0.00054 -0.00155
Cl4 -0.00033 0.00066 0.00212
Cl5 0.00056 0.00066 0.00134
Cl6 0.00098 -0.00142 -0.00034
Cl7 -0.00190 -0.00139 0.00220
Cl8 -0.00007 -0.00048 0.00027
K1 0.00051 0.00059 -0.00005
K2 0.00084 -0.00021 -0.00019
Br1 0.00082 -0.00016 -0.00146
Br2 -0.00089 0.00236 -0.00144
Br3 -0.00068 0.00070 0.00028
Br4 -0.00067 -0.00219 -0.00010
Br5 -0.00088 0.00127 -0.00024
Br6 -0.00046 -0.00128 -0.00001
Br7 0.00019 0.00031 0.00021
Br8 0.00001 0.00166 -0.00014
Br9 0.00103 -0.00129 0.00028
Br10 0.00111 0.00172 -0.00709
Br11 0.00001 0.00088 -0.00080
Br12 -0.00027 -0.00065 0.00000
Br13 0.00091 -0.00057 -0.00209
Br14 0.00013 -0.00024 -0.00112
Br15 -0.01036 -0.00329 0.14019
Br16 0.00508 -0.00315 0.00111
Br17 -0.00079 0.00027 -0.00009
Br18 -0.00015 -0.00007 -0.00050
Br19 -0.00027 -0.00039 -0.00180
Br20 -0.00082 0.00006 -0.01043
Br21 0.00020 0.00137 -0.00154
Br22 0.00045 -0.00124 -0.00116
Br23 -0.00386 -0.00678 -0.00707
Br24 0.00031 0.00073 0.00046
Br25 -0.00077 -0.00112 -0.00044
Br26 -0.00559 0.00405 -0.00530
Br27 0.00018 0.00121 -0.00091
Br28 -0.00166 -0.00076 -0.00256
Br29 0.00004 0.00048 -0.00014
Br30 -0.00028 -0.00005 -0.00013
Br31 -0.00068 0.00065 0.00034
Br32 -0.00035 -0.00079 0.00037
Br33 0.00078 0.00188 -0.00061
Br34 -0.00121 -0.00224 -0.00087
Br35 -0.00003 -0.00042 -0.00086
Br36 -0.00053 0.00067 0.00052
Te1 0.00025 -0.00086 -0.00004
Te2 -0.00139 0.00140 0.00147
Te3 0.00221 0.00424 0.00101
Te4 0.00130 -0.00503 0.00425
Te5 0.01546 0.00763 -0.11152
Te6 0.00172 0.00032 0.00280
Er1 -0.00002 -0.00031 0.00286
Er2 -0.00102 -0.00029 0.00098
Er3 0.00049 0.00018 -0.00361
Er4 0.00061 0.00185 0.00309
Er5 0.00086 0.00069 0.00205
Er6 -0.00023 -0.00007 -0.00347

Br16 moved by 0.01500 0.00000 0.00004
Cl1 -0.00021 -0.00083 0.00083
Cl2 -0.00028 -0.00056 0.00091
Cl3 -0.00070 -0.00026 0.00091
Cl4 -0.00038 0.00037 0.00144
Cl5 0.00053 0.00041 0.00054
Cl6 0.00075 -0.00276 -0.00104
Cl7 -0.00124 -0.00121 0.00115
Cl8 -0.00002 -0.00077 0.00001
K1 0.00046 0.00082 -0.00049
K2 0.00086 -0.00124 -0.00359
Br1 0.00049 0.00008 -0.00031
Br2 -0.00040 0.00249 -0.00073
Br3 -0.00064 0.00110 -0.00013
Br4 -0.00013 -0.00072 0.00019
Br5 -0.00053 0.00108 0.00016
Br6 -0.00089 -0.00262 0.00017
Br7 -0.00062 0.00072 0.00161
Br8 0.00075 -0.00016 0.00078
Br9 0.00072 -0.00103 0.00009
Br10 -0.00016 0.00064 -0.00006
Br11 -0.00004 0.00123 0.00123
Br12 -0.00018 -0.00040 0.00004
Br13 0.00077 -0.00045 -0.00186
Br14 -0.00047 -0.00041 0.00007
Br15 0.00438 -0.00308 -0.00432
Br16 -0.08442 0.03682 -0.00244
Br17 -0.00089 0.00017 0.00020
Br18 -0.00042 0.00004 0.00103
Br19 -0.00051 0.00060 -0.00008
Br20 -0.00064 -0.00065 0.00262
Br21 0.00062 0.00059 -0.00056
Br22 0.00082 -0.00100 -0.00117
Br23 0.02462 0.00198 0.00408
Br24 0.00052 0.00039 0.00078
Br25 -0.00075 -0.00123 -0.00008
Br26 0.01884 -0.00172 0.00042
Br27 -0.00079 -0.00020 -0.00257
Br28 -0.00070 -0.00074 -0.00076
Br29 0.00010 0.00031 0.00067
Br30 -0.00054 -0.00023 -0.00077
Br31 -0.00018 0.00144 0.00096
Br32 0.00017 -0.00123 0.00090
Br33 -0.00015 -0.00057 0.00008
Br34 -0.00036 -0.00040 -0.00001
Br35 -0.00019 0.00017 0.00042
Br36 -0.00039 0.00042 0.00008
Te1 0.00060 0.00231 -0.00204
Te2 -0.00229 -0.00006 0.00140
Te3 0.00204 -0.00018 0.00076
Te4 0.00253 0.00072 -0.00135
Te5 0.03685 -0.03365 0.00360
Te6 0.00173 0.00108 -0.00040
Er1 -0.00094 -0.00008 -0.00022
Er2 -0.00029 -0.00033 0.00198
Er3 0.00106 0.00099 -0.00105
Er4 0.00007 0.00073 -0.00063
Er5 0.00141 -0.00056 -0.00138
Er6 -0.00035 0.00164 -0.00203

Br16 moved by -0.01500 0.00000 -0.00004
Cl1 -0.00025 0.00060 0.00095
Cl2 -0.00047 -0.00115 0.00081
Cl3 -0.00044 -0.00065 0.00044
Cl4 0.00005 0.00120 0.00159
Cl5 0.00087 0.00104 0.00052
Cl6 0.00065 -0.00082 -0.00085
Cl7 -0.00131 -0.00067 0.00152
Cl8 -0.00009 0.00031 -0.00033
K1 0.00052 0.00011 -0.00035
K2 0.00001 0.00002 0.00319
Br1 0.00072 -0.00026 -0.00057
Br2 -0.00054 0.00206 -0.00078
Br3 -0.00078 0.00158 0.00029
Br4 -0.00018 -0.00048 0.00027
Br5 -0.00061 0.00082 -0.00022
Br6 -0.00016 -0.00129 -0.00021
Br7 0.00005 -0.00015 0.00158
Br8 0.00018 0.00103 -0.00045
Br9 0.00079 -0.00063 0.00022
Br10 -0.00055 -0.00051 -0.00026
Br11 -0.00017 0.00008 -0.00109
Br12 0.00004 -0.00031 0.00063
Br13 0.00055 -0.00051 -0.00131
Br14 0.00147 -0.00020 -0.00371
Br15 -0.00533 0.00291 0.00727
Br16 0.08226 -0.03422 0.00270
Br17 -0.00053 0.00058 0.00018
Br18 -0.00036 0.00008 0.00080
Br19 -0.00058 0.00146 0.00023
Br20 -0.00002 -0.00201 -0.00148
Br21 0.00120 0.00045 -0.00100
Br22 0.00101 -0.00086 -0.00098
Br23 -0.02643 -0.00230 -0.00221
Br24 0.00025 0.00094 0.00081
Br25 -0.00035 -0.00083 -0.00010
Br26 -0.02038 0.00191 -0.00099
Br27 -0.00084 0.00159 -0.00149
Br28 -0.00147 -0.00100 -0.00181
Br29 0.00070 0.00018 -0.00039
Br30 -0.00001 0.00032 0.00039
Br31 -0.00021 0.00152 0.00083
Br32 -0.00037 -0.00108 0.00033
Br33 0.00009 0.00004 -0.00048
Br34 0.00017 0.00067 0.00040
Br35 -0.00028 -0.00059 -0.00030
Br36 -0.00054 0.00141 -0.00003
Te1 -0.00228 0.00041 0.00322
Te2 -0.00142 -0.00070 -0.00036
Te3 0.00122 -0.00201 -0.00141
Te4 0.00239 0.00119 0.00266
Te5 -0.03106 0.03091 -0.00778
Te6 0.00128 -0.00028 -0.00026
Er1 0.00036 0.00105 0.00172
Er2 -0.00127 -0.00197 0.00154
Er3 0.00086 -0.00242 -0.00149
Er4 0.00042 0.00212 0.00015
Er5 0.00136 0.00104 -0.00074
Er6 -0.00015 -0.00174 -0.00181

Br16 moved by 0.00298 0.01470 0.00001
Cl1 -0.00024 0.00047 0.00093
Cl2 -0.00048 -0.00115 0.00079
Cl3 -0.00043 -0.00064 0.00045
Cl4 0.00001 0.00114 0.00158
Cl5 0.00086 0.00102 0.00054
Cl6 0.00062 -0.00093 -0.00086
Cl7 -0.00130 -0.00071 0.00149
Cl8 -0.00008 0.00031 -0.00033
K1 0.00051 0.00016 -0.00036
K2 0.00293 0.00206 -0.00579
Br1 0.00072 -0.00024 -0.00059
Br2 -0.00056 0.00208 -0.00082
Br3 -0.00075 0.00141 0.00019
Br4 -0.00023 -0.00057 0.00029
Br5 -0.00059 0.00082 -0.00021
Br6 -0.00020 -0.00141 -0.00016
Br7 -0.00002 0.00007 0.00131
Br8 0.00022 0.00081 -0.00034
Br9 0.00082 -0.00065 0.00023
Br10 -0.00050 -0.00041 -0.00027
Br11 -0.00008 -0.00006 -0.00054
Br12 0.00002 -0.00029 0.00066
Br13 0.00055 -0.00052 -0.00127
Br14 0.00069 0.00254 -0.00414
Br15 -0.00222 -0.00062 0.00429
Br16 0.01837 -0.03401 0.00961
Br17 -0.00054 0.00056 0.00018
Br18 -0.00036 0.00007 0.00082
Br19 -0.00059 0.00141 0.00022
Br20 0.00000 -0.00209 -0.00079
Br21 0.00083 0.00040 -0.00082
Br22 0.00106 -0.00085 -0.00095
Br23 0.00406 -0.00737 0.00281
Br24 0.00026 0.00092 0.00080
Br25 -0.00036 -0.00085 -0.00010
Br26 -0.00617 0.00754 -0.00144
Br27 -0.00063 0.00111 -0.00158
Br28 -0.00140 -0.00096 -0.00175
Br29 0.00057 0.00019 -0.00023
Br30 0.00002 0.00043 0.00043
Br31 -0.00013 0.00160 0.00083
Br32 -0.00044 -0.00108 0.00026
Br33 0.00005 -0.00005 -0.00044
Br34 -0.00019 0.00054 0.00016
Br35 -0.00026 -0.00054 -0.00026
Br36 -0.00053 0.00136 -0.00007
Te1 -0.00167 0.00060 0.00264
Te2 -0.00171 -0.00055 -0.00053
Te3 0.00157 -0.00194 -0.00134
Te4 0.00250 0.00118 0.00242
Te5 -0.01695 0.02967 -0.00715
Te6 0.00129 -0.00024 -0.00027
Er1 0.00007 0.00104 0.00165
Er2 -0.00129 -0.00208 0.00157
Er3 0.00081 -0.00217 -0.00153
Er4 0.00030 0.00208 0.00030
Er5 0.00133 0.00099 -0.00070
Er6 -0.00016 -0.00161 -0.00180

Br16 moved by -0.00298 -0.01470 -0.00001
Cl1 -0.00021 -0.00069 0.00085
Cl2 -0.00027 -0.00057 0.00093
Cl3 -0.00071 -0.00027 0.00090
Cl4 -0.00035 0.00045 0.00144
Cl5 0.00054 0.00044 0.00052
Cl6 0.00078 -0.00264 -0.00104
Cl7 -0.00126 -0.00116 0.00118
Cl8 -0.00003 -0.00076 0.00001
K1 0.00048 0.00077 -0.00048
K2 -0.00204 -0.00319 0.00534
Br1 0.00049 0.00006 -0.00030
Br2 -0.00039 0.00246 -0.00069
Br3 -0.00067 0.00127 -0.00003
Br4 -0.00008 -0.00063 0.00018
Br5 -0.00055 0.00107 0.00015
Br6 -0.00084 -0.00249 0.00012
Br7 -0.00055 0.00050 0.00187
Br8 0.00070 0.00006 0.00066
Br9 0.00069 -0.00100 0.00008
Br10 -0.00021 0.00052 -0.00006
Br11 -0.00013 0.00136 0.00066
Br12 -0.00016 -0.00042 0.00002
Br13 0.00077 -0.00045 -0.00189
Br14 0.00029 -0.00300 0.00042
Br15 0.00114 0.00058 -0.00120
Br16 -0.01807 0.03431 -0.00891
Br17 -0.00087 0.00019 0.00019
Br18 -0.00042 0.00004 0.00101
Br19 -0.00050 0.00066 -0.00006
Br20 -0.00066 -0.00059 0.00193
Br21 0.00098 0.00064 -0.00076
Br22 0.00077 -0.00101 -0.00119
Br23 -0.00613 0.00689 -0.00113
Br24 0.00050 0.00041 0.00078
Br25 -0.00074 -0.00121 -0.00008
Br26 0.00432 -0.00736 0.00086
Br27 -0.00100 0.00031 -0.00247
Br28 -0.00079 -0.00078 -0.00082
Br29 0.00024 0.00029 0.00050
Br30 -0.00057 -0.00032 -0.00079
Br31 -0.00026 0.00135 0.00095
Br32 0.00023 -0.00123 0.00096
Br33 -0.00012 -0.00048 0.00004
Br34 0.00000 -0.00025 0.00023
Br35 -0.00021 0.00011 0.00037
Br36 -0.00040 0.00048 0.00012
Te1 -0.00003 0.00210 -0.00141
Te2 -0.00199 -0.00021 0.00155
Te3 0.00169 -0.00029 0.00067
Te4 0.00243 0.00075 -0.00108
Te5 0.02099 -0.03031 0.00271
Te6 0.00171 0.00102 -0.00039
Er1 -0.00064 -0.00005 -0.00013
Er2 -0.00029 -0.00024 0.00195
Er3 0.00111 0.00071 -0.00101
Er4 0.00019 0.00079 -0.00078
Er5 0.00144 -0.00049 -0.00142
Er6 -0.00034 0.00148 -0.00204

Br16 moved by 0.00296 0.00002 0.01471
Cl1 -0.00030 -0.00034 0.00077
Cl2 -0.00023 -0.00073 0.00106
Cl3 -0.00069 -0.00037 0.00092
Cl4 -0.00021 0.00067 0.00134
Cl5 0.00067 0.00063 0.00035
Cl6 0.00065 -0.00213 -0.00110
Cl7 -0.00115 -0.00095 0.00111
Cl8 -0.00003 -0.00028 -0.00024
K1 0.00048 0.00058 -0.00053
K2 -0.00468 -0.00435 0.01086
Br1 0.00051 0.00000 -0.00016
Br2 -0.00034 0.00234 -0.00057
Br3 -0.00081 0.00175 0.00001
Br4 -0.00019 -0.00058 0.00017
Br5 -0.00043 0.00089 0.00004
Br6 -0.00075 -0.00239 0.00004
Br7 -0.00043 0.00022 0.00224
Br8 0.00083 -0.00045 0.00161
Br9 0.00066 -0.00073 0.00011
Br10 -0.00028 0.00033 -0.00005
Br11 -0.00001 0.00092 0.00059
Br12 -0.00009 -0.00027 0.00033
Br13 0.00057 -0.00045 -0.00149
Br14 0.00040 -0.00141 -0.00095
Br15 -0.00753 0.00522 0.00126
Br16 -0.01840 0.01702 -0.02488
Br17 -0.00074 0.00034 0.00025
Br18 -0.00045 0.00008 0.00126
Br19 -0.00060 0.00117 0.00044
Br20 0.00039 -0.00235 -0.00018
Br21 0.00095 0.00069 -0.00069
Br22 0.00099 -0.00086 -0.00108
Br23 0.00671 0.00110 -0.00004
Br24 0.00044 0.00056 0.00085
Br25 -0.00057 -0.00108 -0.00002
Br26 0.00485 -0.00143 -0.00067
Br27 -0.00096 0.00043 -0.00249
Br28 -0.00090 -0.00086 -0.00089
Br29 0.00039 0.00019 0.00043
Br30 -0.00025 0.00018 -0.00020
Br31 -0.00018 0.00155 0.00085
Br32 0.00007 -0.00126 0.00078
Br33 -0.00014 -0.00064 -0.00004
Br34 -0.00027 0.00037 0.00023
Br35 -0.00024 -0.00002 0.00045
Br36 -0.00040 0.00082 -0.00013
Te1 -0.00026 0.00240 -0.00039
Te2 -0.00169 -0.00109 0.00036
Te3 0.00198 -0.00184 -0.00025
Te4 0.00240 0.00162 -0.00060
Te5 0.01776 -0.01618 0.01334
Te6 0.00153 0.00064 -0.00102
Er1 -0.00080 0.00046 -0.00011
Er2 -0.00075 -0.00121 0.00203
Er3 0.00106 -0.00030 -0.00072
Er4 0.00037 0.00106 -0.00121
Er5 0.00136 -0.00015 -0.00182
Er6 -0.00027 0.00045 -0.00156

Br16 moved by -0.00296 -0.00002 -0.01471
Cl1 -0.00015 0.00012 0.00102
Cl2 -0.00052 -0.00098 0.00066
Cl3 -0.00045 -0.00055 0.00043
Cl4 -0.00013 0.00091 0.00168
Cl5 0.00072 0.00083 0.00071
Cl6 0.00075 -0.00143 -0.00079
Cl7 -0.00141 -0.00092 0.00157
Cl8 -0.00008 -0.00018 -0.00008
K1 0.00051 0.00034 -0.00031
K2 0.00530 0.00301 -0.01091
Br1 0.00070 -0.00018 -0.00073
Br2 -0.00060 0.00220 -0.00095
Br3 -0.00061 0.00093 0.00015
Br4 -0.00013 -0.00063 0.00029
Br5 -0.00071 0.00100 -0.00010
Br6 -0.00029 -0.00151 -0.00008
Br7 -0.00013 0.00035 0.00095
Br8 0.00008 0.00136 -0.00137
Br9 0.00085 -0.00093 0.00020
Br10 -0.00043 -0.00022 -0.00027
Br11 -0.00019 0.00038 -0.00046
Br12 -0.00005 -0.00044 0.00035
Br13 0.00075 -0.00052 -0.00168
Br14 0.00060 0.00084 -0.00272
Br15 0.00657 -0.00531 0.00176
Br16 0.01923 -0.01638 0.02561
Br17 -0.00067 0.00042 0.00012
Br18 -0.00033 0.00004 0.00058
Br19 -0.00049 0.00090 -0.00029
Br20 -0.00100 -0.00037 0.00133
Br21 0.00086 0.00034 -0.00089
Br22 0.00084 -0.00100 -0.00106
Br23 -0.00885 -0.00162 0.00165
Br24 0.00032 0.00078 0.00073
Br25 -0.00053 -0.00098 -0.00016
Br26 -0.00669 0.00184 0.00006
Br27 -0.00066 0.00098 -0.00155
Br28 -0.00129 -0.00087 -0.00170
Br29 0.00042 0.00030 -0.00017
Br30 -0.00030 -0.00007 -0.00017
Br31 -0.00022 0.00140 0.00093
Br32 -0.00028 -0.00104 0.00045
Br33 0.00008 0.00011 -0.00036
Br34 0.00008 -0.00009 0.00016
Br35 -0.00023 -0.00041 -0.00034
Br36 -0.00053 0.00102 0.00017
Te1 -0.00145 0.00028 0.00161
Te2 -0.00201 0.00033 0.00068
Te3 0.00127 -0.00036 -0.00042
Te4 0.00253 0.00031 0.00194
Te5 -0.01412 0.01542 -0.01802
Te6 0.00147 0.00015 0.00037
Er1 0.00024 0.00052 0.00163
Er2 -0.00082 -0.00110 0.00148
Er3 0.00085 -0.00116 -0.00182
Er4 0.00012 0.00182 0.00074
Er5 0.00141 0.00066 -0.00030
Er6 -0.00023 -0.00059 -0.00229

Br17 moved by 0.01500 0.00000 0.00004
Cl1 -0.00014 -0.00043 0.00093
Cl2 -0.00035 -0.00012 0.00078
Cl3 -0.00079 -0.00004 0.00062
Cl4 -0.00029 0.00059 0.00176
Cl5 0.00058 0.00053 0.00062
Cl6 0.00077 -0.00202 -0.00094
Cl7 -0.00153 -0.00137 0.00129
Cl8 0.00011 -0.00080 -0.00004
K1 0.00061 0.00117 -0.00302
K2 0.00042 -0.00094 -0.00030
Br1 0.00044 0.00018 -0.00039
Br2 -0.00048 0.00317 -0.00088
Br3 -0.00106 0.00197 0.00030
Br4 -0.00011 -0.00071 0.00037
Br5 -0.00057 0.00107 -0.00006
Br6 -0.00045 -0.00173 -0.00024
Br7 -0.00026 0.00051 0.00143
Br8 0.00042 0.00067 0.00008
Br9 0.00097 -0.00040 0.00065
Br10 -0.00032 0.00063 0.00003
Br11 -0.00020 0.00070 -0.00023
Br12 -0.00004 -0.00100 0.00117
Br13 -0.00038 -0.00064 0.00028
Br14 0.00064 -0.00032 -0.00216
Br15 -0.00057 0.00000 0.00163
Br16 0.00021 0.00041 0.00041
Br17 -0.08797 -0.03736 -0.00166
Br18 0.00372 0.00258 -0.00478
Br19 -0.00069 0.00054 0.00223
Br20 -0.00030 -0.00090 0.00039
Br21 0.00080 0.00060 -0.00089
Br22 0.00058 -0.00104 -0.00090
Br23 -0.00094 0.00004 0.00081
Br24 0.02712 -0.00124 0.00366
Br25 0.01998 0.00043 0.00061
Br26 -0.00108 0.00039 -0.00030
Br27 -0.00041 0.00058 -0.00153
Br28 -0.00102 0.00004 -0.00179
Br29 0.00002 0.00060 -0.00061
Br30 -0.00061 -0.00003 0.00032
Br31 0.00005 0.00154 0.00116
Br32 -0.00009 -0.00111 0.00070
Br33 -0.00023 0.00028 -0.00039
Br34 -0.00019 0.00045 0.00046
Br35 -0.00017 0.00035 0.00016
Br36 -0.00043 0.00056 0.00034
Te1 -0.00139 0.00102 0.00168
Te2 -0.00046 -0.00107 -0.00214
Te3 0.00158 -0.00095 -0.00206
Te4 0.00282 0.00006 0.00167
Te5 0.00197 -0.00105 -0.00226
Te6 0.03848 0.03552 0.00416
Er1 0.00034 -0.00046 0.00097
Er2 -0.00129 -0.00057 0.00093
Er3 0.00072 0.00002 -0.00156
Er4 0.00039 -0.00021 -0.00007
Er5 0.00128 -0.00146 -0.00122
Er6 -0.00018 0.00079 -0.00221

Br17 moved by -0.01500 0.00000 -0.00004
Cl1 -0.00032 0.00020 0.00085
Cl2 -0.00040 -0.00159 0.00095
Cl3 -0.00035 -0.00087 0.00074
Cl4 -0.00005 0.00099 0.00127
Cl5 0.00082 0.00093 0.00044
Cl6 0.00063 -0.00156 -0.00096
Cl7 -0.00103 -0.00050 0.00139
Cl8 -0.00023 0.00034 -0.00028
K1 0.00035 -0.00020 0.00226
K2 0.00048 -0.00025 -0.00019
Br1 0.00077 -0.00035 -0.00050
Br2 -0.00046 0.00137 -0.00063
Br3 -0.00036 0.00072 -0.00014
Br4 -0.00020 -0.00050 0.00009
Br5 -0.00058 0.00082 0.00001
Br6 -0.00060 -0.00217 0.00020
Br7 -0.00030 0.00006 0.00176
Br8 0.00051 0.00021 0.00024
Br9 0.00055 -0.00125 -0.00033
Br10 -0.00039 -0.00050 -0.00035
Br11 0.00000 0.00060 0.00037
Br12 -0.00011 0.00028 -0.00050
Br13 0.00169 -0.00030 -0.00342
Br14 0.00036 -0.00026 -0.00150
Br15 -0.00050 -0.00006 0.00145
Br16 0.00057 -0.00001 0.00042
Br17 0.08355 0.03582 0.00161
Br18 -0.00440 -0.00238 0.00650
Br19 -0.00040 0.00152 -0.00208
Br20 -0.00036 -0.00176 0.00074
Br21 0.00101 0.00044 -0.00069
Br22 0.00125 -0.00083 -0.00123
Br23 -0.00121 -0.00051 0.00085
Br24 -0.02602 0.00240 -0.00189
Br25 -0.02086 -0.00231 -0.00075
Br26 -0.00067 -0.00003 -0.00032
Br27 -0.00121 0.00082 -0.00251
Br28 -0.00116 -0.00176 -0.00080
Br29 0.00078 -0.00011 0.00087
Br30 0.00006 0.00013 -0.00070
Br31 -0.00044 0.00141 0.00063
Br32 -0.00012 -0.00120 0.00053
Br33 0.00017 -0.00081 -0.00001
Br34 0.00000 -0.00017 -0.00007
Br35 -0.00030 -0.00077 -0.00005
Br36 -0.00050 0.00127 -0.00029
Te1 -0.00031 0.00168 -0.00047
Te2 -0.00323 0.00029 0.00315
Te3 0.00167 -0.00124 0.00140
Te4 0.00211 0.00185 -0.00034
Te5 0.00152 0.00034 -0.00227
Te6 -0.03308 -0.03259 -0.00460
Er1 -0.00090 0.00143 0.00054
Er2 -0.00029 -0.00173 0.00258
Er3 0.00120 -0.00146 -0.00098
Er4 0.00011 0.00306 -0.00042
Er5 0.00150 0.00194 -0.00090
Er6 -0.00032 -0.00090 -0.00164

Br17 moved by 0.00298 0.01470 0.00001
Cl1 -0.00009 -0.00054 0.00098
Cl2 -0.00036 0.00004 0.00076
Cl3 -0.00084 0.00006 0.00058
Cl4 -0.00034 0.00052 0.00185
Cl5 0.00052 0.00047 0.00069
Cl6 0.00082 -0.00208 -0.00088
Cl7 -0.00159 -0.00132 0.00162
Cl8 0.00013 -0.00092 0.00005
K1 -0.00181 0.00366 0.00367
K2 0.00041 -0.00103 -0.00033
Br1 0.00039 0.00026 -0.00040
Br2 -0.00048 0.00341 -0.00092
Br3 -0.00120 0.00212 0.00035
Br4 -0.00012 -0.00077 0.00043
Br5 -0.00050 0.00102 -0.00009
Br6 -0.00046 -0.00184 -0.00021
Br7 -0.00026 0.00056 0.00138
Br8 0.00037 0.00072 0.00005
Br9 0.00103 -0.00039 0.00074
Br10 -0.00032 0.00083 0.00009
Br11 -0.00022 0.00072 -0.00035
Br12 -0.00004 -0.00132 0.00111
Br13 -0.00009 0.00240 0.00177
Br14 0.00068 -0.00033 -0.00231
Br15 -0.00058 0.00001 0.00167
Br16 0.00015 0.00047 0.00041
Br17 -0.05471 -0.05134 -0.00858
Br18 0.00264 0.00034 -0.00414
Br19 -0.00087 0.00018 0.00224
Br20 -0.00029 -0.00081 0.00037
Br21 0.00072 0.00064 -0.00095
Br22 0.00084 -0.00112 -0.00104
Br23 -0.00090 0.00013 0.00081
Br24 0.00583 -0.00737 0.00020
Br25 0.01283 0.00758 0.00113
Br26 -0.00114 0.00045 -0.00029
Br27 -0.00033 0.00058 -0.00137
Br28 -0.00121 -0.00008 -0.00189
Br29 -0.00015 0.00118 -0.00112
Br30 -0.00059 -0.00004 0.00037
Br31 0.00021 0.00156 0.00134
Br32 -0.00015 -0.00101 0.00075
Br33 -0.00004 0.00030 -0.00022
Br34 -0.00020 0.00047 0.00054
Br35 -0.00015 0.00048 0.00023
Br36 -0.00043 0.00047 0.00044
Te1 -0.00127 0.00112 0.00219
Te2 -0.00040 -0.00117 -0.00264
Te3 0.00142 -0.00085 -0.00265
Te4 0.00267 -0.00012 0.00199
Te5 0.00204 -0.00127 -0.00229
Te6 0.03677 0.04552 0.00570
Er1 0.00058 -0.00090 0.00104
Er2 -0.00128 -0.00037 0.00064
Er3 0.00077 0.00025 -0.00189
Er4 0.00048 -0.00058 0.00008
Er5 0.00125 -0.00198 -0.00127
Er6 -0.00015 0.00105 -0.00240

Br17 moved by -0.00298 -0.01470 -0.00001
Cl1 -0.00036 0.00031 0.00080
Cl2 -0.00039 -0.00175 0.00097
Cl3 -0.00030 -0.00097 0.00077
Cl4 0.00001 0.00106 0.00118
Cl5 0.00087 0.00099 0.00037
Cl6 0.00058 -0.00149 -0.00101
Cl7 -0.00097 -0.00056 0.00104
Cl8 -0.00024 0.00047 -0.00037
K1 0.00278 -0.00277 -0.00449
K2 0.00048 -0.00015 -0.00017
Br1 0.00082 -0.00044 -0.00048
Br2 -0.00047 0.00113 -0.00059
Br3 -0.00022 0.00055 -0.00019
Br4 -0.00019 -0.00044 0.00003
Br5 -0.00065 0.00087 0.00003
Br6 -0.00058 -0.00206 0.00017
Br7 -0.00031 0.00001 0.00181
Br8 0.00056 0.00016 0.00028
Br9 0.00048 -0.00125 -0.00043
Br10 -0.00039 -0.00071 -0.00042
Br11 0.00002 0.00058 0.00049
Br12 -0.00011 0.00060 -0.00045
Br13 0.00143 -0.00349 -0.00503
Br14 0.00032 -0.00024 -0.00135
Br15 -0.00048 -0.00007 0.00141
Br16 0.00063 -0.00007 0.00042
Br17 0.05102 0.05116 0.00878
Br18 -0.00338 -0.00023 0.00592
Br19 -0.00023 0.00189 -0.00208
Br20 -0.00037 -0.00187 0.00077
Br21 0.00109 0.00040 -0.00062
Br22 0.00099 -0.00074 -0.00110
Br23 -0.00125 -0.00061 0.00085
Br24 -0.00519 0.00868 0.00139
Br25 -0.01367 -0.00945 -0.00127
Br26 -0.00061 -0.00010 -0.00032
Br27 -0.00130 0.00083 -0.00267
Br28 -0.00097 -0.00167 -0.00068
Br29 0.00096 -0.00072 0.00142
Br30 0.00005 0.00014 -0.00075
Br31 -0.00061 0.00139 0.00044
Br32 -0.00005 -0.00130 0.00049
Br33 -0.00003 -0.00084 -0.00017
Br34 0.00001 -0.00020 -0.00016
Br35 -0.00032 -0.00091 -0.00012
Br36 -0.00050 0.00137 -0.00040
Te1 -0.00042 0.00157 -0.00100
Te2 -0.00332 0.00038 0.00371
Te3 0.00184 -0.00134 0.00200
Te4 0.00226 0.00207 -0.00069
Te5 0.00145 0.00057 -0.00224
Te6 -0.03164 -0.04375 -0.00613
Er1 -0.00116 0.00188 0.00047
Er2 -0.00030 -0.00195 0.00288
Er3 0.00114 -0.00170 -0.00064
Er4 0.00002 0.00346 -0.00055
Er5 0.00152 0.00248 -0.00085
Er6 -0.00035 -0.00118 -0.00145

Br17 moved by 0.00296 0.00002 0.01471
Cl1 -0.00010 -0.00023 0.00107
Cl2 -0.00045 -0.00064 0.00073
Cl3 -0.00060 -0.00035 0.00052
Cl4 -0.00029 0.00070 0.00174
Cl5 0.00059 0.00063 0.00081
Cl6 0.00083 -0.00186 -0.00076
Cl7 -0.00141 -0.00086 0.00201
Cl8 -0.00003 -0.00046 0.00010
K1 -0.00356 0.00412 0.00854
K2 0.00043 -0.00071 -0.00036
Br1 0.00058 -0.00002 -0.00060
Br2 -0.00054 0.00254 -0.00090
Br3 -0.00094 0.00176 0.00016
Br4 -0.00004 -0.00052 0.00030
Br5 -0.00057 0.00090 -0.00007
Br6 -0.00062 -0.00235 -0.00011
Br7 -0.00015 0.00028 0.00139
Br8 0.00037 0.00034 0.00011
Br9 0.00100 -0.00012 0.00132
Br10 -0.00033 0.00008 -0.00022
Br11 -0.00010 0.00057 0.00009
Br12 0.00006 -0.00058 0.00074
Br13 0.00052 0.00091 -0.00054
Br14 0.00041 -0.00033 -0.00174
Br15 -0.00059 -0.00004 0.00184
Br16 0.00037 0.00023 0.00048
Br17 -0.01915 -0.01534 -0.02171
Br18 -0.00710 -0.00523 0.00066
Br19 0.00043 0.00231 -0.00047
Br20 -0.00037 -0.00146 0.00090
Br21 0.00098 0.00045 -0.00079
Br22 0.00094 -0.00113 -0.00104
Br23 -0.00102 -0.00014 0.00089
Br24 0.00760 -0.00039 -0.00057
Br25 0.00482 0.00015 -0.00058
Br26 -0.00089 0.00022 -0.00024
Br27 -0.00062 0.00072 -0.00165
Br28 -0.00120 -0.00065 -0.00168
Br29 0.00046 -0.00014 0.00026
Br30 -0.00030 0.00009 0.00009
Br31 -0.00004 0.00157 0.00105
Br32 -0.00008 -0.00120 0.00055
Br33 -0.00020 -0.00053 -0.00019
Br34 -0.00019 0.00051 0.00034
Br35 -0.00017 -0.00011 -0.00008
Br36 -0.00048 0.00075 0.00040
Te1 -0.00067 0.00204 0.00045
Te2 -0.00122 -0.00127 -0.00051
Te3 0.00156 -0.00188 -0.00153
Te4 0.00267 0.00173 0.00067
Te5 0.00176 -0.00057 -0.00291
Te6 0.01663 0.01526 0.01443
Er1 -0.00029 0.00055 0.00101
Er2 -0.00125 -0.00116 0.00096
Er3 0.00107 -0.00039 -0.00220
Er4 0.00035 0.00110 0.00027
Er5 0.00138 -0.00021 -0.00072
Er6 -0.00026 0.00034 -0.00269

Br17 moved by -0.00296 -0.00002 -0.01471
Cl1 -0.00036 0.00001 0.00071
Cl2 -0.00029 -0.00108 0.00100
Cl3 -0.00054 -0.00056 0.00084
Cl4 -0.00005 0.00088 0.00128
Cl5 0.00080 0.00082 0.00025
Cl6 0.00057 -0.00171 -0.00113
Cl7 -0.00114 -0.00101 0.00066
Cl8 -0.00008 0.00001 -0.00042
K1 0.00433 -0.00305 -0.00902
K2 0.00047 -0.00048 -0.00013
Br1 0.00063 -0.00016 -0.00028
Br2 -0.00040 0.00200 -0.00061
Br3 -0.00048 0.00091 0.00000
Br4 -0.00027 -0.00068 0.00016
Br5 -0.00057 0.00099 0.00002
Br6 -0.00042 -0.00155 0.00007
Br7 -0.00042 0.00029 0.00180
Br8 0.00055 0.00053 0.00020
Br9 0.00050 -0.00156 -0.00108
Br10 -0.00037 0.00004 -0.00011
Br11 -0.00010 0.00073 0.00006
Br12 -0.00021 -0.00013 -0.00008
Br13 0.00081 -0.00189 -0.00263
Br14 0.00059 -0.00025 -0.00192
Br15 -0.00047 -0.00002 0.00123
Br16 0.00041 0.00017 0.00035
Br17 0.01784 0.01592 0.02206
Br18 0.00643 0.00539 0.00110
Br19 -0.00147 -0.00019 0.00064
Br20 -0.00028 -0.00121 0.00023
Br21 0.00083 0.00059 -0.00078
Br22 0.00089 -0.00073 -0.00111
Br23 -0.00114 -0.00034 0.00077
Br24 -0.00686 0.00178 0.00209
Br25 -0.00603 -0.00227 0.00040
Br26 -0.00086 0.00013 -0.00038
Br27 -0.00101 0.00069 -0.00240
Br28 -0.00098 -0.00109 -0.00089
Br29 0.00034 0.00062 0.00001
Br30 -0.00025 0.00001 -0.00047
Br31 -0.00036 0.00138 0.00073
Br32 -0.00012 -0.00110 0.00068
Br33 0.00013 -0.00001 -0.00020
Br34 0.00001 -0.00024 0.00004
Br35 -0.00029 -0.00032 0.00020
Br36 -0.00046 0.00109 -0.00036
Te1 -0.00102 0.00066 0.00076
Te2 -0.00249 0.00053 0.00156
Te3 0.00170 -0.00034 0.00089
Te4 0.00225 0.00019 0.00063
Te5 0.00173 -0.00013 -0.00161
Te6 -0.01355 -0.01448 -0.01526
Er1 -0.00029 0.00043 0.00050
Er2 -0.00031 -0.00115 0.00257
Er3 0.00085 -0.00107 -0.00032
Er4 0.00015 0.00178 -0.00076
Er5 0.00140 0.00071 -0.00141
Er6 -0.00024 -0.00047 -0.00115

Br18 moved by 0.01500 0.00000 0.00004
Cl1 -0.00024 -0.00013 0.00086
Cl2 -0.00039 -0.00089 0.00091
Cl3 -0.00055 -0.00054 0.00077
Cl4 -0.00018 0.00075 0.00113
Cl5 0.00061 0.00067 0.00026
Cl6 0.00068 -0.00188 -0.00104
Cl7 -0.00127 -0.00102 0.00112
Cl8 -0.00014 -0.00005 -0.00058
K1 0.00025 0.00079 -0.00033
K2 0.00045 -0.00063 -0.00019
Br1 0.00060 -0.00010 -0.00038
Br2 -0.00045 0.00232 -0.00074
Br3 -0.00073 0.00118 0.00005
Br4 -0.00026 -0.00075 0.00032
Br5 -0.00062 0.00130 0.00002
Br6 -0.00051 -0.00176 0.00002
Br7 -0.00050 0.00033 0.00183
Br8 0.00053 0.00055 0.00018
Br9 0.00159 -0.00006 0.00080
Br10 -0.00034 0.00013 -0.00012
Br11 -0.00012 0.00070 0.00015
Br12 -0.00007 -0.00063 0.00053
Br13 0.00059 -0.00056 -0.00141
Br14 0.00057 -0.00028 -0.00191
Br15 -0.00048 -0.00001 0.00129
Br16 0.00036 0.00023 0.00036
Br17 0.00332 0.00257 -0.00743
Br18 -0.02141 -0.00416 0.01109
Br19 -0.00084 0.00059 -0.00298
Br20 -0.00025 -0.00085 0.00004
Br21 0.00087 0.00055 -0.00080
Br22 0.00053 -0.00204 -0.00141
Br23 -0.00107 -0.00022 0.00075
Br24 -0.00069 0.00026 0.00480
Br25 0.00034 0.00090 0.00803
Br26 -0.00092 0.00020 -0.00038
Br27 -0.00085 0.00062 -0.00215
Br28 -0.00106 -0.00285 -0.00150
Br29 0.00034 0.00031 0.00006
Br30 -0.00026 0.00008 -0.00023
Br31 -0.00031 0.00149 0.00082
Br32 0.00000 -0.00121 0.00074
Br33 0.00164 0.00098 -0.00024
Br34 0.00004 -0.00030 0.00017
Br35 -0.00024 -0.00015 0.00012
Br36 -0.00050 0.00101 -0.00009
Te1 -0.00109 0.00096 0.00077
Te2 -0.00141 -0.00005 0.00043
Te3 0.00148 0.00054 -0.00003
Te4 0.00352 0.00031 0.00013
Te5 0.00180 -0.00036 -0.00161
Te6 0.01557 0.00110 -0.01179
Er1 -0.00023 0.00037 0.00070
Er2 -0.00051 -0.00158 0.00233
Er3 0.00098 -0.00058 -0.00073
Er4 0.00060 0.00157 -0.00049
Er5 0.00132 0.00016 -0.00124
Er6 -0.00007 0.00008 -0.00176

Br18 moved by -0.01500 0.00000 -0.00004
Cl1 -0.00022 -0.00009 0.00092
Cl2 -0.00036 -0.00083 0.00082
Cl3 -0.00059 -0.00037 0.00059
Cl4 -0.00015 0.00083 0.00188
Cl5 0.00079 0.00078 0.00079
Cl6 0.00072 -0.00169 -0.00086
Cl7 -0.00129 -0.00086 0.00154
Cl8 0.00004 -0.00042 0.00023
K1 0.00074 0.00013 -0.00051
K2 0.00045 -0.00056 -0.00030
Br1 0.00061 -0.00008 -0.00050
Br2 -0.00049 0.00222 -0.00077
Br3 -0.00069 0.00150 0.00012
Br4 -0.00005 -0.00046 0.00014
Br5 -0.00054 0.00060 -0.00007
Br6 -0.00054 -0.00214 -0.00006
Br7 -0.00008 0.00024 0.00137
Br8 0.00039 0.00033 0.00014
Br9 -0.00010 -0.00162 -0.00052
Br10 -0.00036 -0.00001 -0.00020
Br11 -0.00008 0.00060 -0.00001
Br12 -0.00008 -0.00009 0.00014
Br13 0.00073 -0.00041 -0.00176
Br14 0.00043 -0.00030 -0.00175
Br15 -0.00058 -0.00004 0.00178
Br16 0.00042 0.00016 0.00046
Br17 -0.00481 -0.00190 0.00800
Br18 0.02052 0.00427 -0.00892
Br19 -0.00025 0.00146 0.00303
Br20 -0.00040 -0.00180 0.00108
Br21 0.00094 0.00049 -0.00078
Br22 0.00128 0.00018 -0.00073
Br23 -0.00109 -0.00025 0.00091
Br24 0.00142 0.00107 -0.00323
Br25 -0.00140 -0.00289 -0.00809
Br26 -0.00083 0.00015 -0.00024
Br27 -0.00078 0.00079 -0.00190
Br28 -0.00111 0.00111 -0.00107
Br29 0.00046 0.00017 0.00022
Br30 -0.00029 0.00002 -0.00014
Br31 -0.00009 0.00146 0.00097
Br32 -0.00021 -0.00109 0.00049
Br33 -0.00169 -0.00145 -0.00018
Br34 -0.00022 0.00056 0.00022
Br35 -0.00023 -0.00028 -0.00001
Br36 -0.00043 0.00082 0.00013
Te1 -0.00060 0.00173 0.00044
Te2 -0.00227 -0.00071 0.00060
Te3 0.00177 -0.00269 -0.00060
Te4 0.00145 0.00161 0.00116
Te5 0.00169 -0.00034 -0.00289
Te6 -0.01238 -0.00038 0.01066
Er1 -0.00035 0.00061 0.00080
Er2 -0.00107 -0.00070 0.00118
Er3 0.00094 -0.00087 -0.00178
Er4 -0.00011 0.00129 -0.00001
Er5 0.00146 0.00033 -0.00089
Er6 -0.00044 -0.00021 -0.00204

Br18 moved by 0.00298 0.01470 0.00001
Cl1 -0.00024 -0.00017 0.00087
Cl2 -0.00032 -0.00066 0.00086
Cl3 -0.00067 -0.00016 0.00065
Cl4 -0.00014 0.00077 0.00163
Cl5 0.00074 0.00076 0.00060
Cl6 0.00070 -0.00173 -0.00090
Cl7 -0.00134 -0.00100 0.00141
Cl8 0.00021 -0.00028 -0.00032
K1 0.00049 0.00113 0.00002
K2 0.00044 -0.00062 -0.00027
Br1 0.00056 0.00002 -0.00039
Br2 -0.00045 0.00239 -0.00076
Br3 -0.00060 0.00150 0.00017
Br4 -0.00014 -0.00062 0.00028
Br5 0.00038 0.00111 -0.00125
Br6 -0.00053 -0.00200 -0.00008
Br7 -0.00009 0.00015 0.00135
Br8 0.00042 0.00049 0.00014
Br9 0.00183 -0.00022 0.00084
Br10 -0.00034 0.00023 -0.00009
Br11 -0.00003 0.00054 0.00005
Br12 -0.00009 -0.00041 0.00058
Br13 0.00061 -0.00058 -0.00146
Br14 0.00050 -0.00029 -0.00195
Br15 -0.00055 -0.00002 0.00162
Br16 0.00036 0.00023 0.00043
Br17 0.00251 0.00062 -0.00709
Br18 -0.00873 -0.02472 0.00059
Br19 -0.00045 0.00088 0.00198
Br20 -0.00027 -0.00128 0.00051
Br21 0.00079 0.00060 -0.00083
Br22 0.00031 0.00310 -0.00002
Br23 -0.00105 -0.00018 0.00083
Br24 -0.00020 0.00096 -0.00580
Br25 0.00122 -0.00009 0.00540
Br26 -0.00088 0.00018 -0.00027
Br27 -0.00072 0.00073 -0.00186
Br28 -0.00229 0.00407 -0.00030
Br29 0.00036 0.00031 0.00003
Br30 -0.00030 -0.00001 -0.00011
Br31 -0.00012 0.00151 0.00102
Br32 -0.00035 -0.00078 0.00032
Br33 0.00132 0.00118 -0.00072
Br34 -0.00017 0.00031 0.00025
Br35 -0.00021 -0.00003 0.00012
Br36 -0.00043 0.00076 0.00006
Te1 -0.00046 0.00128 0.00097
Te2 -0.00250 -0.00030 0.00001
Te3 0.00177 -0.00146 -0.00087
Te4 0.00226 0.00149 0.00158
Te5 0.00175 -0.00045 -0.00240
Te6 0.00470 0.01119 0.00480
Er1 -0.00027 0.00003 0.00070
Er2 -0.00091 -0.00020 0.00154
Er3 0.00087 -0.00068 -0.00149
Er4 -0.00038 0.00069 -0.00008
Er5 0.00146 -0.00024 -0.00120
Er6 -0.00036 -0.00005 -0.00170

Br18 moved by -0.00298 -0.01470 -0.00001
Cl1 -0.00022 -0.00005 0.00090
Cl2 -0.00043 -0.00106 0.00087
Cl3 -0.00047 -0.00075 0.00070
Cl4 -0.00019 0.00081 0.00137
Cl5 0.00066 0.00069 0.00044
Cl6 0.00069 -0.00184 -0.00099
Cl7 -0.00122 -0.00087 0.00126
Cl8 -0.00030 -0.00020 -0.00003
K1 0.00050 -0.00020 -0.00086
K2 0.00045 -0.00056 -0.00022
Br1 0.00065 -0.00020 -0.00049
Br2 -0.00049 0.00215 -0.00075
Br3 -0.00083 0.00118 -0.00001
Br4 -0.00018 -0.00058 0.00018
Br5 -0.00151 0.00078 0.00117
Br6 -0.00052 -0.00190 0.00004
Br7 -0.00048 0.00042 0.00184
Br8 0.00051 0.00038 0.00018
Br9 -0.00035 -0.00146 -0.00055
Br10 -0.00037 -0.00011 -0.00023
Br11 -0.00017 0.00076 0.00009
Br12 -0.00005 -0.00031 0.00009
Br13 0.00071 -0.00038 -0.00170
Br14 0.00050 -0.00029 -0.00171
Br15 -0.00051 -0.00003 0.00145
Br16 0.00042 0.00017 0.00040
Br17 -0.00400 0.00015 0.00757
Br18 0.00785 0.02497 0.00174
Br19 -0.00064 0.00118 -0.00192
Br20 -0.00038 -0.00139 0.00062
Br21 0.00102 0.00044 -0.00074
Br22 0.00156 -0.00514 -0.00217
Br23 -0.00111 -0.00030 0.00083
Br24 0.00100 0.00036 0.00747
Br25 -0.00228 -0.00197 -0.00548
Br26 -0.00087 0.00017 -0.00035
Br27 -0.00091 0.00067 -0.00220
Br28 0.00005 -0.00565 -0.00223
Br29 0.00044 0.00018 0.00024
Br30 -0.00026 0.00011 -0.00027
Br31 -0.00027 0.00143 0.00077
Br32 0.00015 -0.00152 0.00090
Br33 -0.00133 -0.00168 0.00029
Br34 -0.00001 -0.00005 0.00013
Br35 -0.00026 -0.00039 -0.00001
Br36 -0.00050 0.00107 -0.00002
Te1 -0.00123 0.00141 0.00024
Te2 -0.00119 -0.00045 0.00101
Te3 0.00148 -0.00070 0.00023
Te4 0.00267 0.00042 -0.00025
Te5 0.00174 -0.00025 -0.00212
Te6 -0.00160 -0.01049 -0.00607
Er1 -0.00030 0.00094 0.00081
Er2 -0.00067 -0.00209 0.00197
Er3 0.00105 -0.00077 -0.00102
Er4 0.00086 0.00217 -0.00041
Er5 0.00131 0.00073 -0.00093
Er6 -0.00016 -0.00009 -0.00209

Br18 moved by 0.00296 0.00002 0.01471
Cl1 0.00029 -0.00035 0.00164
Cl2 -0.00078 -0.00092 0.00035
Cl3 -0.00039 -0.00055 0.00000
Cl4 -0.00058 0.00072 0.00398
Cl5 0.00043 0.00065 0.00181
Cl6 0.00117 -0.00177 -0.00013
Cl7 -0.00178 -0.00092 0.00293
Cl8 -0.00135 0.00041 0.00435
K1 0.00012 0.00082 -0.00059
K2 0.00042 -0.00055 -0.00069
Br1 0.00071 -0.00018 -0.00125
Br2 -0.00080 0.00272 -0.00136
Br3 -0.00081 0.00221 0.00008
Br4 0.00017 -0.00025 0.00051
Br5 0.00004 -0.00079 0.00052
Br6 -0.00056 -0.00271 -0.00029
Br7 0.00048 -0.00020 0.00068
Br8 0.00017 -0.00009 0.00003
Br9 0.00177 0.00125 0.00081
Br10 -0.00037 -0.00025 -0.00050
Br11 0.00019 0.00032 0.00050
Br12 -0.00014 -0.00014 0.00124
Br13 0.00109 -0.00038 -0.00243
Br14 0.00019 -0.00043 -0.00123
Br15 -0.00081 -0.00011 0.00298
Br16 0.00049 0.00009 0.00072
Br17 -0.00545 -0.00311 -0.00045
Br18 0.00620 -0.00345 -0.14496
Br19 -0.00009 0.00265 0.01221
Br20 -0.00057 -0.00274 0.00249
Br21 0.00142 0.00018 -0.00068
Br22 0.00168 0.00042 -0.00041
Br23 -0.00098 -0.00014 0.00117
Br24 0.00354 -0.00576 0.00799
Br25 0.00507 0.00307 0.00488
Br26 -0.00064 0.00010 0.00007
Br27 -0.00010 0.00088 -0.00061
Br28 -0.00205 -0.00046 -0.00244
Br29 0.00041 0.00013 0.00010
Br30 0.00021 0.00040 0.00014
Br31 0.00009 0.00199 0.00120
Br32 0.00042 -0.00205 0.00124
Br33 0.00104 -0.00301 0.00084
Br34 -0.00093 0.00247 0.00064
Br35 -0.00017 -0.00047 -0.00047
Br36 -0.00071 0.00068 0.00115
Te1 -0.00132 0.00338 -0.00050
Te2 -0.00307 -0.00329 0.00125
Te3 0.00281 -0.00764 -0.00451
Te4 0.00157 0.00673 -0.00070
Te5 0.00151 -0.00047 -0.00559
Te6 -0.01138 0.00895 0.11862
Er1 -0.00002 0.00151 0.00155
Er2 -0.00099 -0.00246 -0.00081
Er3 0.00050 -0.00028 -0.00487
Er4 0.00076 0.00241 0.00224
Er5 0.00139 0.00015 0.00050
Er6 0.00049 0.00064 -0.00593

Br18 moved by -0.00296 -0.00002 -0.01471
Cl1 -0.00075 0.00013 0.00014
Cl2 0.00002 -0.00080 0.00137
Cl3 -0.00075 -0.00036 0.00135
Cl4 0.00025 0.00086 -0.00095
Cl5 0.00097 0.00080 -0.00075
Cl6 0.00023 -0.00180 -0.00176
Cl7 -0.00078 -0.00096 -0.00025
Cl8 0.00129 -0.00091 -0.00480
K1 0.00087 0.00011 -0.00024
K2 0.00048 -0.00063 0.00019
Br1 0.00050 0.00000 0.00036
Br2 -0.00015 0.00183 -0.00016
Br3 -0.00061 0.00047 0.00008
Br4 -0.00048 -0.00095 -0.00005
Br5 -0.00122 0.00273 -0.00060
Br6 -0.00049 -0.00120 0.00024
Br7 -0.00105 0.00077 0.00251
Br8 0.00076 0.00096 0.00029
Br9 -0.00028 -0.00293 -0.00051
Br10 -0.00034 0.00037 0.00017
Br11 -0.00039 0.00097 -0.00035
Br12 0.00000 -0.00057 -0.00055
Br13 0.00023 -0.00058 -0.00073
Br14 0.00081 -0.00015 -0.00243
Br15 -0.00025 0.00005 0.00011
Br16 0.00029 0.00031 0.00011
Br17 0.00399 0.00383 0.00081
Br18 -0.00598 0.00341 0.13855
Br19 -0.00100 -0.00056 -0.01177
Br20 -0.00009 0.00007 -0.00134
Br21 0.00040 0.00085 -0.00090
Br22 0.00016 -0.00225 -0.00171
Br23 -0.00117 -0.00034 0.00049
Br24 -0.00271 0.00693 -0.00620
Br25 -0.00605 -0.00501 -0.00486
Br26 -0.00111 0.00025 -0.00068
Br27 -0.00153 0.00053 -0.00343
Br28 -0.00013 -0.00133 -0.00014
Br29 0.00039 0.00036 0.00017
Br30 -0.00076 -0.00030 -0.00051
Br31 -0.00048 0.00096 0.00059
Br32 -0.00062 -0.00026 0.00000
Br33 -0.00114 0.00242 -0.00124
Br34 0.00073 -0.00217 -0.00024
Br35 -0.00029 0.00004 0.00058
Br36 -0.00022 0.00115 -0.00109
Te1 -0.00038 -0.00066 0.00170
Te2 -0.00066 0.00252 -0.00023
Te3 0.00046 0.00537 0.00383
Te4 0.00339 -0.00476 0.00197
Te5 0.00198 -0.00024 0.00105
Te6 0.01325 -0.00789 -0.11152
Er1 -0.00055 -0.00052 -0.00003
Er2 -0.00058 0.00017 0.00430
Er3 0.00141 -0.00117 0.00232
Er4 -0.00025 0.00049 -0.00270
Er5 0.00138 0.00035 -0.00261
Er6 -0.00100 -0.00076 0.00207

Br19 moved by 0.01500 0.00000 0.00004
Cl1 -0.00028 0.00000 0.00089
Cl2 -0.00036 -0.00093 0.00091
Cl3 -0.00054 -0.00049 0.00073
Cl4 -0.00052 0.00082 0.00228
Cl5 0.00080 0.00084 0.00051
Cl6 0.00066 -0.00165 -0.00091
Cl7 0.00022 -0.00075 0.00120
Cl8 -0.00007 -0.00021 -0.00011
K1 0.00899 -0.00034 -0.00137
K2 0.00046 -0.00055 -0.00016
Br1 0.00061 -0.00019 -0.00026
Br2 -0.00031 0.00210 -0.00054
Br3 -0.00069 0.00126 0.00007
Br4 -0.00121 0.00217 0.00130
Br5 -0.00055 0.00097 -0.00003
Br6 0.00084 -0.00002 -0.00031
Br7 -0.00032 0.00031 0.00166
Br8 0.00080 0.00057 0.00030
Br9 0.00077 -0.00085 0.00017
Br10 -0.00039 -0.00012 -0.00013
Br11 -0.00015 0.00070 -0.00006
Br12 0.00468 -0.01003 0.00163
Br13 0.00068 -0.00046 -0.00166
Br14 0.00064 -0.00015 -0.00186
Br15 -0.00042 -0.00008 0.00124
Br16 0.00043 0.00015 0.00035
Br17 -0.00084 0.00009 0.00116
Br18 -0.00070 0.00023 0.00152
Br19 -0.02931 0.01214 0.00267
Br20 -0.00030 -0.00126 0.00036
Br21 0.00114 0.00041 -0.00066
Br22 0.00079 -0.00100 -0.00117
Br23 -0.00113 -0.00032 0.00079
Br24 0.00083 -0.00152 -0.00298
Br25 0.00026 0.00003 -0.00408
Br26 -0.00086 0.00011 -0.00038
Br27 -0.00151 0.00080 -0.00286
Br28 -0.00109 -0.00072 -0.00129
Br29 0.00034 0.00014 0.00027
Br30 -0.00029 0.00003 -0.00025
Br31 -0.00028 0.00141 0.00083
Br32 0.00032 -0.00184 0.00080
Br33 0.00011 0.00003 -0.00029
Br34 0.00062 -0.00209 -0.00018
Br35 -0.00027 -0.00036 0.00006
Br36 -0.00046 0.00091 0.00001
Te1 -0.00185 0.00123 -0.00058
Te2 -0.00167 -0.00016 0.00070
Te3 0.00821 -0.00226 -0.00065
Te4 0.00237 0.00049 0.00091
Te5 0.00173 -0.00012 -0.00174
Te6 0.00777 0.00054 0.00406
Er1 -0.00024 0.00115 0.00069
Er2 -0.00082 -0.00118 0.00188
Er3 0.00096 -0.00166 -0.00152
Er4 0.00020 0.00130 -0.00053
Er5 0.00132 0.00060 -0.00122
Er6 -0.00011 -0.00022 -0.00216

Br19 moved by -0.01500 0.00000 -0.00004
Cl1 -0.00017 -0.00022 0.00090
Cl2 -0.00039 -0.00078 0.00081
Cl3 -0.00060 -0.00043 0.00062
Cl4 0.00018 0.00077 0.00075
Cl5 0.00059 0.00061 0.00056
Cl6 0.00075 -0.00192 -0.00098
Cl7 -0.00278 -0.00109 0.00152
Cl8 -0.00004 -0.00025 -0.00020
K1 -0.00772 0.00115 0.00044
K2 0.00044 -0.00063 -0.00033
Br1 0.00061 0.00001 -0.00063
Br2 -0.00063 0.00244 -0.00097
Br3 -0.00073 0.00143 0.00009
Br4 0.00090 -0.00335 -0.00085
Br5 -0.00060 0.00092 -0.00003
Br6 -0.00190 -0.00393 0.00029
Br7 -0.00025 0.00026 0.00153
Br8 0.00012 0.00029 0.00001
Br9 0.00074 -0.00081 0.00015
Br10 -0.00032 0.00023 -0.00019
Br11 -0.00005 0.00060 0.00020
Br12 -0.00487 0.00953 -0.00101
Br13 0.00064 -0.00050 -0.00151
Br14 0.00036 -0.00043 -0.00180
Br15 -0.00064 0.00002 0.00183
Br16 0.00035 0.00025 0.00048
Br17 -0.00055 0.00067 -0.00083
Br18 -0.00010 -0.00010 0.00039
Br19 0.02794 -0.01015 -0.00237
Br20 -0.00036 -0.00141 0.00078
Br21 0.00068 0.00063 -0.00091
Br22 0.00104 -0.00087 -0.00097
Br23 -0.00103 -0.00016 0.00087
Br24 -0.00008 0.00284 0.00453
Br25 -0.00135 -0.00205 0.00382
Br26 -0.00089 0.00024 -0.00024
Br27 -0.00013 0.00061 -0.00120
Br28 -0.00110 -0.00102 -0.00129
Br29 0.00046 0.00034 0.00000
Br30 -0.00026 0.00007 -0.00012
Br31 -0.00011 0.00154 0.00096
Br32 -0.00052 -0.00048 0.00043
Br33 -0.00017 -0.00056 -0.00011
Br34 -0.00079 0.00233 0.00057
Br35 -0.00020 -0.00007 0.00005
Br36 -0.00047 0.00092 0.00004
Te1 0.00016 0.00150 0.00179
Te2 -0.00203 -0.00060 0.00034
Te3 -0.00497 0.00012 0.00002
Te4 0.00255 0.00144 0.00040
Te5 0.00176 -0.00058 -0.00278
Te6 -0.00471 0.00017 -0.00470
Er1 -0.00033 -0.00015 0.00083
Er2 -0.00075 -0.00114 0.00162
Er3 0.00096 0.00020 -0.00104
Er4 0.00030 0.00157 0.00006
Er5 0.00145 -0.00010 -0.00090
Er6 -0.00038 0.00010 -0.00171

Br19 moved by 0.00298 0.01470 0.00001
Cl1 0.00004 -0.00090 0.00105
Cl2 -0.00042 -0.00047 0.00073
Cl3 -0.00070 -0.00026 0.00052
Cl4 -0.00073 -0.00009 0.00076
Cl5 0.00037 0.00025 0.00080
Cl6 0.00096 -0.00235 -0.00072
Cl7 -0.00224 -0.00265 0.00172
Cl8 -0.00016 -0.00048 0.00027
K1 0.00158 0.00206 0.00037
K2 0.00040 -0.00084 -0.00055
Br1 0.00037 0.00016 -0.00089
Br2 -0.00070 0.00277 -0.00113
Br3 -0.00081 0.00176 0.00012
Br4 0.00174 0.00460 0.00113
Br5 -0.00051 0.00086 -0.00006
Br6 0.00171 0.00273 -0.00034
Br7 -0.00024 0.00029 0.00145
Br8 0.00122 0.00207 0.00046
Br9 0.00074 -0.00060 0.00023
Br10 -0.00001 0.00117 0.00000
Br11 0.00007 0.00059 0.00037
Br12 -0.00759 0.00700 -0.00180
Br13 0.00053 -0.00051 -0.00131
Br14 0.00105 0.00013 -0.00253
Br15 -0.00108 -0.00004 0.00303
Br16 -0.00003 0.00065 0.00062
Br17 -0.00122 -0.00043 0.00171
Br18 -0.00089 0.00004 0.00277
Br19 0.00488 -0.03664 0.00213
Br20 -0.00040 -0.00144 0.00131
Br21 0.00006 0.00099 -0.00086
Br22 0.00129 -0.00076 -0.00079
Br23 -0.00081 0.00033 0.00110
Br24 -0.00214 0.00328 0.00775
Br25 -0.00164 -0.00202 -0.00269
Br26 -0.00114 0.00053 -0.00007
Br27 0.00096 -0.00007 -0.00008
Br28 -0.00114 -0.00136 -0.00125
Br29 0.00002 0.00052 0.00016
Br30 -0.00030 0.00008 -0.00001
Br31 0.00009 0.00171 0.00114
Br32 -0.00069 0.00017 0.00032
Br33 -0.00011 -0.00071 -0.00010
Br34 -0.00262 0.00785 0.00081
Br35 -0.00014 0.00057 0.00033
Br36 -0.00043 0.00060 0.00021
Te1 -0.00065 -0.00269 0.00042
Te2 -0.00222 -0.00143 -0.00022
Te3 0.00219 0.00376 0.00149
Te4 0.00236 0.00189 -0.00008
Te5 0.00225 -0.00165 -0.00468
Te6 0.00556 0.00838 -0.01149
Er1 -0.00062 -0.00186 0.00003
Er2 -0.00073 -0.00106 0.00122
Er3 0.00085 0.00230 -0.00252
Er4 0.00051 0.00131 0.00067
Er5 0.00156 -0.00146 -0.00074
Er6 -0.00029 0.00137 -0.00228

Br19 moved by -0.00298 -0.01470 -0.00001
Cl1 -0.00050 0.00067 0.00074
Cl2 -0.00033 -0.00125 0.00099
Cl3 -0.00044 -0.00065 0.00084
Cl4 0.00039 0.00167 0.00226
Cl5 0.00103 0.00121 0.00026
Cl6 0.00044 -0.00122 -0.00117
Cl7 -0.00033 0.00076 0.00095
Cl8 0.00004 0.00003 -0.00057
K1 -0.00063 -0.00114 -0.00118
K2 0.00049 -0.00034 0.00005
Br1 0.00085 -0.00034 0.00000
Br2 -0.00024 0.00177 -0.00039
Br3 -0.00061 0.00092 0.00004
Br4 -0.00199 -0.00559 -0.00063
Br5 -0.00063 0.00102 0.00001
Br6 -0.00283 -0.00672 0.00035
Br7 -0.00033 0.00027 0.00173
Br8 -0.00031 -0.00121 -0.00015
Br9 0.00078 -0.00104 0.00008
Br10 -0.00070 -0.00104 -0.00033
Br11 -0.00027 0.00071 -0.00022
Br12 0.00726 -0.00758 0.00241
Br13 0.00079 -0.00045 -0.00186
Br14 -0.00006 -0.00072 -0.00112
Br15 0.00001 -0.00002 0.00007
Br16 0.00081 -0.00025 0.00021
Br17 -0.00019 0.00121 -0.00138
Br18 0.00009 0.00010 -0.00083
Br19 -0.00558 0.03802 -0.00227
Br20 -0.00026 -0.00124 -0.00016
Br21 0.00175 0.00005 -0.00071
Br22 0.00054 -0.00110 -0.00135
Br23 -0.00134 -0.00080 0.00056
Br24 0.00297 -0.00198 -0.00629
Br25 0.00054 -0.00005 0.00248
Br26 -0.00061 -0.00018 -0.00055
Br27 -0.00257 0.00147 -0.00395
Br28 -0.00104 -0.00039 -0.00132
Br29 0.00079 -0.00003 0.00010
Br30 -0.00025 0.00002 -0.00036
Br31 -0.00049 0.00125 0.00065
Br32 0.00050 -0.00250 0.00091
Br33 0.00004 0.00016 -0.00029
Br34 0.00238 -0.00744 -0.00040
Br35 -0.00033 -0.00099 -0.00023
Br36 -0.00050 0.00123 -0.00016
Te1 -0.00106 0.00540 0.00082
Te2 -0.00148 0.00065 0.00125
Te3 0.00091 -0.00544 -0.00180
Te4 0.00256 0.00006 0.00137
Te5 0.00124 0.00095 0.00012
Te6 -0.00257 -0.00774 0.01074
Er1 0.00005 0.00283 0.00150
Er2 -0.00085 -0.00126 0.00228
Er3 0.00106 -0.00374 -0.00002
Er4 -0.00001 0.00157 -0.00114
Er5 0.00121 0.00196 -0.00136
Er6 -0.00021 -0.00149 -0.00159

Br19 moved by 0.00296 0.00002 0.01471
Cl1 0.00031 -0.00078 0.00155
Cl2 -0.00065 -0.00097 0.00054
Cl3 -0.00042 -0.00066 0.00030
Cl4 -0.00056 -0.00020 0.01114
Cl5 0.00044 0.00058 0.00211
Cl6 0.00123 -0.00194 -0.00007
Cl7 -0.00160 -0.00119 0.00284
Cl8 -0.00087 -0.00036 0.00224
K1 0.00167 0.00163 0.00297
K2 0.00039 -0.00071 -0.00087
Br1 0.00056 -0.00013 -0.00124
Br2 -0.00067 0.00215 -0.00118
Br3 -0.00085 0.00195 0.00016
Br4 0.00125 0.00090 -0.00069
Br5 -0.00049 0.00068 -0.00011
Br6 -0.00105 -0.00324 -0.00048
Br7 -0.00016 0.00006 0.00149
Br8 -0.00024 0.00010 -0.00020
Br9 0.00090 -0.00016 0.00043
Br10 -0.00019 0.00023 -0.00070
Br11 0.00032 0.00039 0.00104
Br12 0.00356 -0.00627 -0.00143
Br13 0.00054 -0.00059 -0.00110
Br14 0.00038 -0.00044 -0.00201
Br15 -0.00113 -0.00003 0.00348
Br16 0.00024 0.00036 0.00079
Br17 0.00136 0.00204 -0.00059
Br18 -0.00339 0.00261 0.01344
Br19 -0.00357 0.00479 -0.03742
Br20 -0.00051 -0.00207 0.00221
Br21 0.00079 0.00061 -0.00107
Br22 0.00158 -0.00063 -0.00042
Br23 -0.00084 0.00019 0.00118
Br24 -0.00262 0.00499 0.00531
Br25 -0.00530 -0.00355 -0.00031
Br26 -0.00088 0.00033 0.00007
Br27 0.00023 0.00061 -0.00054
Br28 -0.00120 -0.00251 -0.00091
Br29 0.00036 0.00042 -0.00060
Br30 -0.00023 0.00017 0.00044
Br31 0.00031 0.00182 0.00137
Br32 -0.00054 -0.00098 0.00036
Br33 -0.00021 -0.00174 0.00021
Br34 -0.00329 0.00923 0.00058
Br35 -0.00005 -0.00008 -0.00050
Br36 -0.00067 0.00032 0.00123
Te1 -0.00007 0.00238 0.00207
Te2 -0.00251 -0.00219 -0.00088
Te3 0.00387 -0.00940 0.00683
Te4 0.00221 0.00406 -0.00190
Te5 0.00186 -0.00117 -0.00599
Te6 0.00772 -0.00449 0.00342
Er1 0.00015 -0.00033 0.00205
Er2 -0.00069 -0.00162 -0.00051
Er3 -0.00003 0.00019 -0.00519
Er4 0.00058 0.00287 0.00115
Er5 0.00162 0.00016 0.00041
Er6 0.00105 0.00161 -0.00649

Br19 moved by -0.00296 -0.00002 -0.01471
Cl1 -0.00078 0.00056 0.00022
Cl2 -0.00010 -0.00075 0.00120
Cl3 -0.00073 -0.00025 0.00106
Cl4 0.00024 0.00174 -0.00776
Cl5 0.00096 0.00088 -0.00106
Cl6 0.00016 -0.00163 -0.00183
Cl7 -0.00093 -0.00067 -0.00018
Cl8 0.00077 -0.00011 -0.00258
K1 -0.00073 -0.00071 -0.00383
K2 0.00051 -0.00048 0.00038
Br1 0.00065 -0.00005 0.00037
Br2 -0.00027 0.00239 -0.00033
Br3 -0.00057 0.00072 0.00000
Br4 -0.00155 -0.00214 0.00113
Br5 -0.00066 0.00121 0.00006
Br6 0.00002 -0.00062 0.00044
Br7 -0.00041 0.00051 0.00171
Br8 0.00117 0.00077 0.00052
Br9 0.00062 -0.00150 -0.00012
Br10 -0.00052 -0.00010 0.00038
Br11 -0.00052 0.00091 -0.00091
Br12 -0.00374 0.00557 0.00209
Br13 0.00078 -0.00038 -0.00207
Br14 0.00062 -0.00014 -0.00165
Br15 0.00008 -0.00003 -0.00042
Br16 0.00054 0.00003 0.00003
Br17 -0.00281 -0.00131 0.00098
Br18 0.00269 -0.00255 -0.01195
Br19 0.00252 -0.00289 0.03847
Br20 -0.00015 -0.00059 -0.00109
Br21 0.00101 0.00044 -0.00051
Br22 0.00024 -0.00124 -0.00173
Br23 -0.00131 -0.00067 0.00048
Br24 0.00347 -0.00379 -0.00384
Br25 0.00427 0.00153 0.00017
Br26 -0.00087 0.00003 -0.00069
Br27 -0.00189 0.00079 -0.00355
Br28 -0.00098 0.00079 -0.00166
Br29 0.00045 0.00007 0.00087
Br30 -0.00032 -0.00008 -0.00083
Br31 -0.00071 0.00113 0.00041
Br32 0.00033 -0.00131 0.00087
Br33 0.00015 0.00122 -0.00061
Br34 0.00308 -0.00894 -0.00018
Br35 -0.00042 -0.00035 0.00062
Br36 -0.00026 0.00151 -0.00119
Te1 -0.00163 0.00027 -0.00087
Te2 -0.00118 0.00146 0.00191
Te3 -0.00065 0.00747 -0.00728
Te4 0.00272 -0.00218 0.00324
Te5 0.00164 0.00047 0.00151
Te6 -0.00483 0.00541 -0.00507
Er1 -0.00073 0.00130 -0.00055
Er2 -0.00089 -0.00067 0.00405
Er3 0.00193 -0.00167 0.00271
Er4 -0.00009 -0.00002 -0.00166
Er5 0.00115 0.00034 -0.00255
Er6 -0.00155 -0.00174 0.00269

Br20 moved by 0.01500 0.00000 0.00004
Cl1 -0.00021 -0.00006 0.00094
Cl2 -0.00042 -0.00096 0.00086
Cl3 -0.00082 -0.00049 0.00126
Cl4 -0.00015 0.00081 0.00157
Cl5 0.00064 0.00086 0.00073
Cl6 0.00090 -0.00170 -0.00072
Cl7 -0.00132 -0.00096 0.00140
Cl8 -0.00007 -0.00006 -0.00012
K1 0.00050 0.00044 -0.00035
K2 0.00664 -0.00002 -0.00104
Br1 0.00071 -0.00018 -0.00050
Br2 -0.00052 0.00217 -0.00069
Br3 0.00040 -0.00024 -0.00005
Br4 -0.00012 -0.00062 0.00022
Br5 -0.00146 -0.00109 0.00090
Br6 -0.00051 -0.00188 -0.00003
Br7 0.00216 0.00021 0.00099
Br8 0.00047 0.00044 0.00016
Br9 0.00106 -0.00097 0.00028
Br10 -0.00038 0.00002 -0.00009
Br11 0.00377 0.00958 0.00143
Br12 -0.00011 -0.00040 0.00022
Br13 0.00078 -0.00059 -0.00162
Br14 0.00052 -0.00031 -0.00191
Br15 -0.00091 -0.00022 0.00218
Br16 0.00009 0.00059 0.00117
Br17 -0.00068 0.00041 0.00013
Br18 -0.00032 0.00010 0.00066
Br19 -0.00052 0.00096 -0.00011
Br20 -0.02643 -0.01216 0.00387
Br21 0.00079 0.00057 -0.00087
Br22 0.00110 -0.00085 -0.00097
Br23 -0.00060 0.00202 -0.00303
Br24 0.00034 0.00073 0.00076
Br25 -0.00055 -0.00099 -0.00015
Br26 0.00007 -0.00111 -0.00472
Br27 -0.00082 0.00059 -0.00203
Br28 -0.00160 -0.00095 -0.00206
Br29 0.00039 0.00026 0.00007
Br30 -0.00032 0.00013 -0.00007
Br31 0.00011 0.00192 0.00104
Br32 -0.00018 -0.00110 0.00056
Br33 0.00058 0.00159 -0.00052
Br34 0.00005 -0.00015 0.00011
Br35 -0.00023 -0.00021 0.00004
Br36 -0.00050 0.00104 0.00004
Te1 -0.00067 0.00117 0.00078
Te2 -0.00271 -0.00028 -0.00046
Te3 0.00151 -0.00066 -0.00011
Te4 0.00858 0.00241 0.00052
Te5 0.00815 -0.00051 0.00194
Te6 0.00150 0.00020 0.00012
Er1 -0.00031 0.00054 0.00089
Er2 -0.00077 -0.00172 0.00166
Er3 0.00096 -0.00057 -0.00157
Er4 0.00024 0.00230 -0.00031
Er5 0.00151 0.00035 -0.00130
Er6 -0.00033 -0.00039 -0.00214

Br20 moved by -0.01500 0.00000 -0.00004
Cl1 -0.00024 -0.00017 0.00084
Cl2 -0.00032 -0.00075 0.00087
Cl3 -0.00033 -0.00043 0.00010
Cl4 -0.00019 0.00077 0.00145
Cl5 0.00076 0.00059 0.00032
Cl6 0.00050 -0.00187 -0.00117
Cl7 -0.00124 -0.00091 0.00127
Cl8 -0.00004 -0.00039 -0.00020
K1 0.00049 0.00049 -0.00049
K2 -0.00556 -0.00104 0.00045
Br1 0.00050 0.00001 -0.00038
Br2 -0.00042 0.00237 -0.00082
Br3 -0.00184 0.00296 0.00022
Br4 -0.00019 -0.00058 0.00024
Br5 0.00032 0.00296 -0.00096
Br6 -0.00054 -0.00202 -0.00001
Br7 -0.00274 0.00032 0.00226
Br8 0.00046 0.00043 0.00016
Br9 0.00045 -0.00067 0.00003
Br10 -0.00033 0.00010 -0.00022
Br11 -0.00399 -0.00845 -0.00133
Br12 -0.00003 -0.00031 0.00045
Br13 0.00054 -0.00037 -0.00155
Br14 0.00048 -0.00027 -0.00175
Br15 -0.00018 0.00014 0.00096
Br16 0.00071 -0.00021 -0.00037
Br17 -0.00073 0.00034 0.00024
Br18 -0.00046 0.00001 0.00117
Br19 -0.00057 0.00111 0.00026
Br20 0.02557 0.00955 -0.00262
Br21 0.00102 0.00047 -0.00070
Br22 0.00074 -0.00101 -0.00118
Br23 -0.00157 -0.00249 0.00465
Br24 0.00042 0.00060 0.00082
Br25 -0.00055 -0.00107 -0.00003
Br26 -0.00180 0.00143 0.00402
Br27 -0.00081 0.00082 -0.00202
Br28 -0.00060 -0.00080 -0.00052
Br29 0.00041 0.00023 0.00020
Br30 -0.00023 -0.00003 -0.00030
Br31 -0.00050 0.00104 0.00074
Br32 -0.00002 -0.00120 0.00068
Br33 -0.00063 -0.00208 0.00012
Br34 -0.00024 0.00043 0.00028
Br35 -0.00024 -0.00021 0.00007
Br36 -0.00043 0.00080 0.00000
Te1 -0.00102 0.00153 0.00042
Te2 -0.00099 -0.00050 0.00150
Te3 0.00174 -0.00155 -0.00056
Te4 -0.00367 -0.00054 0.00083
Te5 -0.00461 -0.00010 -0.00643
Te6 0.00150 0.00059 -0.00078
Er1 -0.00026 0.00045 0.00062
Er2 -0.00080 -0.00061 0.00186
Er3 0.00096 -0.00088 -0.00096
Er4 0.00026 0.00058 -0.00019
Er5 0.00127 0.00014 -0.00085
Er6 -0.00017 0.00026 -0.00170

Br20 moved by 0.00298 0.01470 0.00001
Cl1 -0.00018 0.00031 0.00102
Cl2 -0.00067 -0.00167 0.00069
Cl3 -0.00012 -0.00129 0.00167
Cl4 -0.00005 0.00098 0.00168
Cl5 0.00087 0.00115 0.00117
Cl6 0.00100 -0.00127 -0.00040
Cl7 -0.00134 -0.00092 0.00150
Cl8 -0.00038 0.00110 -0.00028
K1 0.00054 0.00023 -0.00011
K2 0.00216 0.00128 -0.00131
Br1 0.00095 -0.00055 -0.00073
Br2 -0.00074 0.00175 -0.00090
Br3 -0.00221 0.00522 0.00009
Br4 -0.00018 -0.00067 0.00028
Br5 -0.00240 0.00342 -0.00012
Br6 -0.00043 -0.00152 -0.00005
Br7 0.00167 -0.00135 0.00077
Br8 0.00048 0.00063 0.00009
Br9 0.00003 0.00086 -0.00010
Br10 -0.00022 -0.00013 -0.00059
Br11 0.00823 0.01150 0.00306
Br12 -0.00022 -0.00041 0.00004
Br13 0.00019 -0.00015 -0.00092
Br14 0.00064 -0.00032 -0.00215
Br15 -0.00020 -0.00025 0.00022
Br16 0.00101 -0.00062 -0.00056
Br17 -0.00028 0.00083 -0.00003
Br18 0.00009 0.00003 -0.00062
Br19 -0.00046 0.00091 -0.00071
Br20 -0.01592 -0.04062 -0.00092
Br21 0.00049 0.00068 -0.00108
Br22 0.00175 -0.00046 -0.00097
Br23 0.00184 0.00339 -0.00822
Br24 0.00010 0.00124 0.00053
Br25 -0.00029 -0.00071 -0.00034
Br26 0.00027 -0.00122 0.00088
Br27 -0.00077 0.00022 -0.00203
Br28 -0.00298 -0.00180 -0.00350
Br29 0.00042 0.00028 -0.00006
Br30 0.00007 0.00035 -0.00018
Br31 0.00029 0.00261 0.00119
Br32 -0.00042 -0.00091 0.00035
Br33 0.00305 0.00839 -0.00102
Br34 0.00001 -0.00034 0.00009
Br35 -0.00025 -0.00051 -0.00013
Br36 -0.00057 0.00170 -0.00023
Te1 -0.00040 0.00029 0.00140
Te2 -0.00214 -0.00455 0.00036
Te3 0.00162 -0.00013 0.00040
Te4 0.00364 0.00534 -0.00062
Te5 0.00019 0.00832 0.01027
Te6 0.00105 -0.00093 0.00218
Er1 -0.00036 0.00056 0.00129
Er2 -0.00049 -0.00372 0.00240
Er3 0.00077 -0.00088 -0.00237
Er4 0.00028 0.00467 0.00098
Er5 0.00146 0.00161 -0.00086
Er6 -0.00044 -0.00196 -0.00247

Br20 moved by -0.00298 -0.01470 -0.00001
Cl1 -0.00028 -0.00053 0.00076
Cl2 -0.00007 -0.00004 0.00105
Cl3 -0.00102 0.00037 -0.00031
Cl4 -0.00029 0.00060 0.00134
Cl5 0.00053 0.00031 -0.00012
Cl6 0.00040 -0.00231 -0.00150
Cl7 -0.00122 -0.00095 0.00117
Cl8 0.00027 -0.00156 -0.00005
K1 0.00045 0.00070 -0.00074
K2 -0.00122 -0.00247 0.00084
Br1 0.00026 0.00037 -0.00014
Br2 -0.00020 0.00280 -0.00061
Br3 0.00076 -0.00250 0.00010
Br4 -0.00013 -0.00053 0.00018
Br5 0.00130 -0.00162 0.00007
Br6 -0.00062 -0.00238 0.00001
Br7 -0.00226 0.00194 0.00242
Br8 0.00045 0.00023 0.00023
Br9 0.00149 -0.00251 0.00041
Br10 -0.00050 0.00024 0.00029
Br11 -0.00874 -0.01055 -0.00305
Br12 0.00008 -0.00030 0.00064
Br13 0.00113 -0.00081 -0.00224
Br14 0.00036 -0.00026 -0.00151
Br15 -0.00089 0.00017 0.00296
Br16 -0.00021 0.00099 0.00138
Br17 -0.00113 -0.00008 0.00041
Br18 -0.00087 0.00009 0.00248
Br19 -0.00063 0.00117 0.00088
Br20 0.01569 0.03895 0.00190
Br21 0.00133 0.00035 -0.00049
Br22 0.00008 -0.00141 -0.00118
Br23 -0.00390 -0.00378 0.00968
Br24 0.00066 0.00009 0.00106
Br25 -0.00081 -0.00135 0.00017
Br26 -0.00204 0.00159 -0.00149
Br27 -0.00086 0.00121 -0.00201
Br28 0.00082 0.00007 0.00095
Br29 0.00039 0.00020 0.00034
Br30 -0.00062 -0.00026 -0.00020
Br31 -0.00067 0.00036 0.00059
Br32 0.00022 -0.00140 0.00088
Br33 -0.00320 -0.00912 0.00066
Br34 -0.00020 0.00063 0.00030
Br35 -0.00022 0.00008 0.00025
Br36 -0.00036 0.00014 0.00027
Te1 -0.00129 0.00243 -0.00020
Te2 -0.00157 0.00380 0.00069
Te3 0.00163 -0.00211 -0.00109
Te4 0.00110 -0.00409 0.00235
Te5 0.00336 -0.00886 -0.01494
Te6 0.00195 0.00173 -0.00289
Er1 -0.00022 0.00043 0.00021
Er2 -0.00107 0.00142 0.00113
Er3 0.00116 -0.00059 -0.00015
Er4 0.00020 -0.00182 -0.00147
Er5 0.00132 -0.00113 -0.00130
Er6 -0.00006 0.00184 -0.00135

Br20 moved by 0.00296 0.00002 0.01471
Cl1 -0.00051 0.00003 0.00056
Cl2 0.00025 -0.00019 0.00168
Cl3 -0.00116 0.00065 0.00958
Cl4 0.00000 0.00104 0.00114
Cl5 0.00069 0.00076 -0.00035
Cl6 0.00048 -0.00156 -0.00144
Cl7 -0.00119 -0.00071 0.00124
Cl8 0.00010 -0.00048 -0.00084
K1 0.00044 0.00054 -0.00101
K2 0.00127 -0.00180 0.00335
Br1 0.00034 0.00012 0.00106
Br2 0.00008 0.00241 0.00009
Br3 -0.00101 0.00224 -0.00037
Br4 -0.00016 -0.00040 0.00012
Br5 0.00107 -0.00027 -0.00105
Br6 -0.00065 -0.00252 0.00003
Br7 -0.00052 0.00019 0.00350
Br8 0.00054 -0.00015 0.00038
Br9 0.00011 -0.00056 -0.00018
Br10 -0.00155 -0.00029 0.00265
Br11 0.00313 0.00660 -0.00168
Br12 0.00030 -0.00011 0.00126
Br13 0.00055 -0.00037 -0.00170
Br14 0.00040 -0.00020 -0.00138
Br15 -0.00377 -0.00228 0.01329
Br16 0.00233 -0.00148 -0.00058
Br17 -0.00087 0.00021 0.00055
Br18 -0.00089 0.00011 0.00287
Br19 -0.00075 0.00179 0.00172
Br20 -0.00218 -0.00550 -0.03764
Br21 0.00155 0.00029 -0.00020
Br22 0.00081 -0.00101 -0.00132
Br23 -0.00407 -0.00459 0.00546
Br24 0.00061 0.00025 0.00113
Br25 -0.00055 -0.00113 0.00029
Br26 -0.00571 0.00280 -0.00033
Br27 -0.00088 0.00235 -0.00162
Br28 -0.00023 -0.00064 0.00010
Br29 0.00049 0.00007 0.00071
Br30 -0.00032 -0.00010 -0.00083
Br31 -0.00062 0.00126 0.00065
Br32 0.00034 -0.00151 0.00103
Br33 -0.00337 -0.00923 0.00031
Br34 -0.00022 0.00152 0.00060
Br35 -0.00050 0.00027 0.00124
Br36 -0.00029 0.00084 -0.00056
Te1 -0.00151 0.00303 -0.00059
Te2 -0.00115 -0.00126 0.00171
Te3 0.00150 -0.00415 -0.00292
Te4 0.00461 0.00958 0.00782
Te5 0.00800 0.00471 0.00281
Te6 0.00159 0.00119 -0.00402
Er1 -0.00006 0.00130 -0.00110
Er2 -0.00036 -0.00035 0.00305
Er3 0.00130 -0.00219 0.00019
Er4 -0.00065 0.00043 -0.00441
Er5 0.00287 -0.00148 -0.00577
Er6 -0.00005 -0.00008 -0.00026

Br20 moved by -0.00296 -0.00002 -0.01471
Cl1 0.00006 -0.00025 0.00122
Cl2 -0.00101 -0.00153 0.00003
Cl3 0.00003 -0.00151 -0.00791
Cl4 -0.00034 0.00053 0.00189
Cl5 0.00071 0.00070 0.00142
Cl6 0.00093 -0.00202 -0.00045
Cl7 -0.00137 -0.00117 0.00144
Cl8 -0.00021 0.00002 0.00053
K1 0.00055 0.00039 0.00018
K2 -0.00042 0.00063 -0.00387
Br1 0.00089 -0.00030 -0.00195
Br2 -0.00103 0.00213 -0.00162
Br3 -0.00040 0.00041 0.00053
Br4 -0.00015 -0.00081 0.00035
Br5 -0.00221 0.00218 0.00097
Br6 -0.00039 -0.00137 -0.00007
Br7 -0.00001 0.00036 -0.00032
Br8 0.00038 0.00103 -0.00006
Br9 0.00141 -0.00110 0.00050
Br10 0.00086 0.00043 -0.00299
Br11 -0.00337 -0.00532 0.00180
Br12 -0.00044 -0.00060 -0.00059
Br13 0.00077 -0.00060 -0.00147
Br14 0.00060 -0.00039 -0.00227
Br15 0.00279 0.00228 -0.01054
Br16 -0.00158 0.00190 0.00143
Br17 -0.00054 0.00054 -0.00018
Br18 0.00012 0.00000 -0.00106
Br19 -0.00034 0.00027 -0.00159
Br20 0.00153 0.00300 0.03980
Br21 0.00025 0.00075 -0.00138
Br22 0.00101 -0.00086 -0.00082
Br23 0.00201 0.00424 -0.00392
Br24 0.00015 0.00108 0.00045
Br25 -0.00055 -0.00092 -0.00047
Br26 0.00403 -0.00248 -0.00025
Br27 -0.00074 -0.00096 -0.00242
Br28 -0.00198 -0.00110 -0.00271
Br29 0.00031 0.00043 -0.00044
Br30 -0.00023 0.00019 0.00046
Br31 0.00022 0.00169 0.00113
Br32 -0.00055 -0.00079 0.00020
Br33 0.00329 0.00869 -0.00071
Br34 0.00003 -0.00126 -0.00022
Br35 0.00004 -0.00069 -0.00114
Br36 -0.00064 0.00100 0.00061
Te1 -0.00018 -0.00035 0.00179
Te2 -0.00256 0.00055 -0.00067
Te3 0.00176 0.00198 0.00228
Te4 0.00027 -0.00791 -0.00631
Te5 -0.00461 -0.00556 -0.00840
Te6 0.00142 -0.00041 0.00339
Er1 -0.00052 -0.00035 0.00263
Er2 -0.00122 -0.00195 0.00045
Er3 0.00060 0.00075 -0.00275
Er4 0.00113 0.00247 0.00399
Er5 -0.00009 0.00198 0.00368
Er6 -0.00045 -0.00005 -0.00361

Br21 moved by 0.01500 0.00000 0.00004
Cl1 -0.00033 -0.00045 0.00070
Cl2 -0.00054 -0.00093 0.00068
Cl3 -0.00036 -0.00070 0.00044
Cl4 -0.00031 0.00045 0.00113
Cl5 0.00066 0.00061 0.00035
Cl6 0.00065 -0.00206 -0.00108
Cl7 -0.00136 -0.00126 0.00120
Cl8 -0.00008 -0.00015 -0.00029
K1 0.00065 0.00128 -0.00074
K2 0.00035 -0.00059 -0.00049
Br1 0.00077 -0.00025 -0.00050
Br2 -0.00058 0.00190 -0.00085
Br3 -0.00080 0.00165 0.00007
Br4 -0.00032 -0.00076 0.00025
Br5 -0.00047 0.00086 -0.00004
Br6 -0.00256 -0.00349 -0.00077
Br7 -0.00021 0.00019 0.00156
Br8 0.01038 0.00116 -0.00086
Br9 0.00067 -0.00066 0.00011
Br10 -0.00008 -0.00050 -0.00137
Br11 -0.00011 0.00062 0.00020
Br12 -0.00004 -0.00050 0.00020
Br13 0.00064 -0.00049 -0.00174
Br14 0.00554 -0.00081 -0.00616
Br15 -0.00092 0.00014 0.00233
Br16 0.00010 0.00018 0.00052
Br17 -0.00081 0.00021 0.00029
Br18 -0.00043 -0.00006 0.00144
Br19 -0.00031 0.00013 -0.00008
Br20 -0.00045 -0.00174 0.00125
Br21 -0.06161 0.02455 -0.00963
Br22 0.00108 -0.00085 -0.00112
Br23 -0.00172 -0.00128 0.00159
Br24 0.00083 -0.00033 0.00093
Br25 -0.00085 -0.00135 -0.00005
Br26 -0.00057 -0.00013 -0.00022
Br27 -0.00076 0.00015 -0.00217
Br28 -0.00112 -0.00119 -0.00120
Br29 -0.00192 0.00212 0.00083
Br30 -0.00023 0.00009 -0.00044
Br31 -0.00009 0.00169 0.00096
Br32 0.02092 0.00011 0.00554
Br33 -0.00016 -0.00065 -0.00013
Br34 0.00006 -0.00047 0.00007
Br35 0.00177 -0.00042 -0.00433
Br36 -0.00046 0.00100 -0.00018
Te1 0.02875 -0.01526 0.01622
Te2 -0.00207 -0.00110 0.00071
Te3 0.00161 0.00065 0.00037
Te4 0.00246 0.00188 0.00031
Te5 0.00215 0.00108 -0.00373
Te6 0.00142 0.00173 -0.00095
Er1 -0.00049 -0.00820 -0.00093
Er2 -0.00061 -0.00141 0.00198
Er3 0.00091 0.00024 -0.00089
Er4 0.00021 0.00193 -0.00007
Er5 0.00124 0.00125 0.00000
Er6 -0.00009 0.00019 -0.00122

Br21 moved by -0.01500 0.00000 -0.00004
Cl1 -0.00012 0.00023 0.00109
Cl2 -0.00021 -0.00079 0.00105
Cl3 -0.00079 -0.00021 0.00091
Cl4 -0.00003 0.00113 0.00190
Cl5 0.00074 0.00085 0.00071
Cl6 0.00075 -0.00151 -0.00082
Cl7 -0.00120 -0.00061 0.00147
Cl8 -0.00003 -0.00031 -0.00002
K1 0.00034 -0.00036 -0.00010
K2 0.00055 -0.00059 0.00000
Br1 0.00044 0.00007 -0.00039
Br2 -0.00036 0.00264 -0.00066
Br3 -0.00062 0.00103 0.00009
Br4 0.00001 -0.00045 0.00021
Br5 -0.00068 0.00103 -0.00002
Br6 0.00156 -0.00039 0.00075
Br7 -0.00036 0.00038 0.00163
Br8 -0.00934 -0.00036 0.00106
Br9 0.00085 -0.00100 0.00020
Br10 -0.00065 0.00063 0.00108
Br11 -0.00009 0.00068 -0.00006
Br12 -0.00010 -0.00021 0.00048
Br13 0.00068 -0.00048 -0.00143
Br14 -0.00464 0.00031 0.00259
Br15 -0.00013 -0.00017 0.00072
Br16 0.00068 0.00022 0.00031
Br17 -0.00060 0.00055 0.00009
Br18 -0.00035 0.00017 0.00039
Br19 -0.00078 0.00195 0.00024
Br20 -0.00021 -0.00093 -0.00012
Br21 0.06555 -0.02498 0.00949
Br22 0.00074 -0.00102 -0.00103
Br23 -0.00045 0.00082 0.00004
Br24 -0.00008 0.00167 0.00066
Br25 -0.00025 -0.00071 -0.00012
Br26 -0.00118 0.00049 -0.00040
Br27 -0.00087 0.00127 -0.00187
Br28 -0.00106 -0.00055 -0.00138
Br29 0.00272 -0.00165 -0.00055
Br30 -0.00032 0.00001 0.00006
Br31 -0.00030 0.00127 0.00083
Br32 -0.02142 -0.00228 -0.00455
Br33 0.00009 0.00012 -0.00027
Br34 -0.00025 0.00076 0.00031
Br35 -0.00222 -0.00001 0.00446
Br36 -0.00048 0.00083 0.00023
Te1 -0.03245 0.01916 -0.01588
Te2 -0.00163 0.00034 0.00034
Te3 0.00164 -0.00288 -0.00105
Te4 0.00246 0.00003 0.00102
Te5 0.00134 -0.00180 -0.00076
Te6 0.00158 -0.00095 0.00030
Er1 0.00002 0.00926 0.00210
Er2 -0.00096 -0.00089 0.00154
Er3 0.00101 -0.00169 -0.00165
Er4 0.00028 0.00093 -0.00041
Er5 0.00154 -0.00075 -0.00214
Er6 -0.00041 -0.00031 -0.00263

Br21 moved by 0.00298 0.01470 0.00001
Cl1 -0.00019 -0.00007 0.00100
Cl2 -0.00024 -0.00085 0.00103
Cl3 -0.00080 -0.00030 0.00098
Cl4 -0.00021 0.00079 0.00161
Cl5 0.00068 0.00073 0.00061
Cl6 0.00075 -0.00175 -0.00088
Cl7 -0.00128 -0.00065 0.00153
Cl8 -0.00003 -0.00030 -0.00013
K1 0.00052 -0.00006 -0.00007
K2 0.00046 -0.00058 -0.00024
Br1 0.00046 0.00000 -0.00035
Br2 -0.00037 0.00255 -0.00057
Br3 -0.00068 0.00124 0.00008
Br4 -0.00005 -0.00055 0.00021
Br5 -0.00061 0.00098 -0.00001
Br6 -0.00493 0.00221 -0.00236
Br7 -0.00036 0.00034 0.00171
Br8 -0.00082 -0.00215 0.00132
Br9 0.00077 -0.00089 0.00015
Br10 -0.00138 0.00203 0.00333
Br11 -0.00010 0.00066 0.00006
Br12 -0.00007 -0.00031 0.00038
Br13 0.00070 -0.00048 -0.00161
Br14 0.00002 -0.00061 0.00018
Br15 0.00000 0.00357 0.00071
Br16 0.00040 0.00005 0.00060
Br17 -0.00065 0.00045 0.00012
Br18 -0.00037 0.00011 0.00068
Br19 -0.00060 0.00134 0.00015
Br20 -0.00030 -0.00126 0.00047
Br21 0.01258 -0.02696 0.01289
Br22 0.00087 -0.00096 -0.00110
Br23 -0.00152 0.00029 -0.00111
Br24 0.00021 0.00103 0.00083
Br25 -0.00042 -0.00088 -0.00013
Br26 -0.00096 0.00021 -0.00033
Br27 -0.00084 0.00094 -0.00197
Br28 -0.00104 -0.00068 -0.00128
Br29 0.00030 -0.00094 -0.00042
Br30 -0.00026 0.00005 -0.00018
Br31 -0.00023 0.00143 0.00086
Br32 0.00016 0.00071 -0.00330
Br33 0.00000 -0.00016 -0.00021
Br34 -0.00015 0.00038 0.00025
Br35 -0.00040 0.00011 0.00076
Br36 -0.00037 0.00082 0.00000
Te1 -0.00843 0.01644 -0.00657
Te2 -0.00184 -0.00014 0.00061
Te3 0.00154 -0.00186 -0.00055
Te4 0.00249 0.00067 0.00065
Te5 0.00176 -0.00015 -0.00158
Te6 0.00146 -0.00017 -0.00004
Er1 0.00238 0.00447 -0.00383
Er2 -0.00087 -0.00108 0.00188
Er3 0.00108 -0.00101 -0.00160
Er4 0.00023 0.00112 -0.00052
Er5 0.00196 0.00002 -0.00245
Er6 -0.00036 0.00004 -0.00225

Br21 moved by -0.00298 -0.01470 -0.00001
Cl1 -0.00027 -0.00015 0.00078
Cl2 -0.00051 -0.00087 0.00070
Cl3 -0.00034 -0.00061 0.00037
Cl4 -0.00012 0.00078 0.00141
Cl5 0.00072 0.00072 0.00045
Cl6 0.00065 -0.00183 -0.00101
Cl7 -0.00127 -0.00122 0.00115
Cl8 -0.00009 -0.00016 -0.00018
K1 0.00048 0.00100 -0.00076
K2 0.00043 -0.00061 -0.00026
Br1 0.00076 -0.00017 -0.00054
Br2 -0.00057 0.00199 -0.00095
Br3 -0.00074 0.00145 0.00009
Br4 -0.00026 -0.00066 0.00025
Br5 -0.00053 0.00091 -0.00004
Br6 0.00374 -0.00590 0.00224
Br7 -0.00020 0.00023 0.00148
Br8 0.00171 0.00304 -0.00105
Br9 0.00074 -0.00076 0.00016
Br10 0.00070 -0.00195 -0.00374
Br11 -0.00010 0.00064 0.00008
Br12 -0.00007 -0.00040 0.00029
Br13 0.00062 -0.00049 -0.00156
Br14 0.00097 0.00003 -0.00385
Br15 -0.00108 -0.00380 0.00239
Br16 0.00037 0.00034 0.00023
Br17 -0.00077 0.00031 0.00025
Br18 -0.00041 0.00001 0.00115
Br19 -0.00048 0.00072 0.00000
Br20 -0.00036 -0.00141 0.00067
Br21 -0.01060 0.02821 -0.01468
Br22 0.00096 -0.00091 -0.00105
Br23 -0.00063 -0.00077 0.00279
Br24 0.00056 0.00030 0.00075
Br25 -0.00068 -0.00118 -0.00005
Br26 -0.00079 0.00014 -0.00028
Br27 -0.00079 0.00045 -0.00208
Br28 -0.00114 -0.00105 -0.00130
Br29 0.00051 0.00143 0.00068
Br30 -0.00029 0.00005 -0.00020
Br31 -0.00016 0.00152 0.00093
Br32 -0.00024 -0.00298 0.00447
Br33 -0.00006 -0.00038 -0.00019
Br34 -0.00003 -0.00011 0.00014
Br35 -0.00008 -0.00051 -0.00060
Br36 -0.00056 0.00102 0.00005
Te1 0.00677 -0.01390 0.00786
Te2 -0.00186 -0.00062 0.00042
Te3 0.00172 -0.00034 -0.00010
Te4 0.00244 0.00126 0.00066
Te5 0.00173 -0.00054 -0.00294
Te6 0.00154 0.00097 -0.00062
Er1 -0.00308 -0.00358 0.00565
Er2 -0.00070 -0.00123 0.00164
Er3 0.00084 -0.00043 -0.00093
Er4 0.00027 0.00174 0.00004
Er5 0.00080 0.00045 0.00034
Er6 -0.00014 -0.00015 -0.00159

Br21 moved by 0.00296 0.00002 0.01471
Cl1 -0.00025 0.00007 0.00084
Cl2 -0.00010 -0.00056 0.00107
Cl3 -0.00088 -0.00002 0.00120
Cl4 -0.00015 0.00081 0.00134
Cl5 0.00078 0.00084 0.00054
Cl6 0.00065 -0.00169 -0.00095
Cl7 -0.00116 -0.00089 0.00106
Cl8 -0.00017 -0.00019 0.00012
K1 0.00069 0.00085 -0.00025
K2 0.00037 -0.00055 -0.00067
Br1 0.00032 0.00019 -0.00041
Br2 -0.00022 0.00275 -0.00057
Br3 -0.00064 0.00126 0.00015
Br4 -0.00006 -0.00062 0.00017
Br5 -0.00061 0.00097 0.00005
Br6 -0.00203 -0.00262 -0.00156
Br7 -0.00052 0.00039 0.00202
Br8 0.00097 0.00153 -0.00194
Br9 0.00095 -0.00090 0.00038
Br10 -0.00047 0.00333 0.00186
Br11 -0.00006 0.00066 0.00035
Br12 -0.00012 -0.00042 0.00008
Br13 0.00035 -0.00050 -0.00085
Br14 -0.00283 0.00218 -0.00563
Br15 -0.00086 -0.00101 0.00250
Br16 0.00055 0.00012 0.00049
Br17 -0.00083 0.00020 0.00022
Br18 -0.00041 -0.00001 0.00114
Br19 -0.00037 0.00075 -0.00026
Br20 -0.00044 -0.00170 0.00131
Br21 -0.02080 0.02086 -0.08063
Br22 0.00091 -0.00090 -0.00073
Br23 -0.00070 -0.00290 0.00498
Br24 0.00065 0.00023 0.00080
Br25 -0.00067 -0.00116 -0.00011
Br26 -0.00052 -0.00014 -0.00021
Br27 -0.00097 0.00051 -0.00228
Br28 -0.00088 -0.00069 -0.00099
Br29 0.00446 -0.00163 0.00181
Br30 -0.00056 -0.00008 0.00015
Br31 0.00008 0.00147 0.00112
Br32 0.00282 -0.00405 0.00259
Br33 -0.00012 -0.00053 -0.00010
Br34 -0.00006 -0.00012 0.00014
Br35 -0.00151 0.00158 0.00540
Br36 -0.00084 0.00122 0.00070
Te1 0.03211 -0.01664 0.03321
Te2 -0.00182 -0.00016 -0.00118
Te3 0.00154 -0.00055 0.00061
Te4 0.00258 0.00138 -0.00026
Te5 0.00170 0.00100 -0.00383
Te6 0.00146 0.00115 -0.00040
Er1 -0.01305 -0.00101 0.04088
Er2 -0.00050 -0.00092 0.00046
Er3 0.00098 -0.00092 -0.00095
Er4 0.00023 0.00071 -0.00090
Er5 0.00120 -0.00212 -0.00209
Er6 -0.00018 -0.00080 -0.00199

Br21 moved by -0.00296 -0.00002 -0.01471
Cl1 -0.00021 -0.00030 0.00094
Cl2 -0.00065 -0.00116 0.00066
Cl3 -0.00026 -0.00089 0.00016
Cl4 -0.00019 0.00077 0.00167
Cl5 0.00062 0.00062 0.00051
Cl6 0.00075 -0.00188 -0.00095
Cl7 -0.00139 -0.00098 0.00161
Cl8 0.00005 -0.00026 -0.00043
K1 0.00030 0.00009 -0.00060
K2 0.00053 -0.00063 0.00017
Br1 0.00089 -0.00036 -0.00047
Br2 -0.00072 0.00180 -0.00094
Br3 -0.00078 0.00142 0.00002
Br4 -0.00025 -0.00058 0.00029
Br5 -0.00053 0.00092 -0.00010
Br6 0.00100 -0.00131 0.00152
Br7 -0.00005 0.00018 0.00117
Br8 -0.00006 -0.00063 0.00226
Br9 0.00056 -0.00075 -0.00007
Br10 -0.00022 -0.00324 -0.00220
Br11 -0.00014 0.00064 -0.00021
Br12 -0.00002 -0.00029 0.00059
Br13 0.00097 -0.00047 -0.00232
Br14 0.00384 -0.00275 0.00197
Br15 -0.00020 0.00097 0.00057
Br16 0.00023 0.00027 0.00034
Br17 -0.00059 0.00055 0.00015
Br18 -0.00037 0.00012 0.00070
Br19 -0.00071 0.00131 0.00041
Br20 -0.00022 -0.00098 -0.00017
Br21 0.02244 -0.02015 0.08113
Br22 0.00091 -0.00096 -0.00141
Br23 -0.00144 0.00231 -0.00317
Br24 0.00012 0.00110 0.00078
Br25 -0.00043 -0.00090 -0.00007
Br26 -0.00123 0.00049 -0.00040
Br27 -0.00066 0.00089 -0.00177
Br28 -0.00130 -0.00105 -0.00158
Br29 -0.00375 0.00220 -0.00171
Br30 0.00001 0.00018 -0.00053
Br31 -0.00047 0.00148 0.00066
Br32 -0.00300 0.00175 -0.00133
Br33 0.00005 -0.00001 -0.00029
Br34 -0.00013 0.00039 0.00025
Br35 0.00104 -0.00201 -0.00534
Br36 -0.00010 0.00063 -0.00064
Te1 -0.03474 0.01989 -0.03205
Te2 -0.00188 -0.00060 0.00221
Te3 0.00171 -0.00165 -0.00126
Te4 0.00234 0.00055 0.00157
Te5 0.00179 -0.00167 -0.00068
Te6 0.00154 -0.00035 -0.00028
Er1 0.01360 0.00178 -0.04133
Er2 -0.00107 -0.00139 0.00305
Er3 0.00094 -0.00052 -0.00158
Er4 0.00027 0.00216 0.00041
Er5 0.00158 0.00262 -0.00005
Er6 -0.00032 0.00067 -0.00185

Br22 moved by 0.01500 0.00000 0.00004
Cl1 -0.00040 -0.00006 0.00073
Cl2 -0.00049 -0.00050 0.00065
Cl3 -0.00070 -0.00013 0.00031
Cl4 0.00003 0.00102 0.00129
Cl5 0.00088 0.00092 0.00047
Cl6 0.00057 -0.00145 -0.00102
Cl7 -0.00121 -0.00085 0.00130
Cl8 0.00022 0.00050 -0.00144
K1 0.00041 0.00045 -0.00065
K2 0.00061 -0.00141 -0.00057
Br1 0.00057 0.00000 -0.00060
Br2 -0.00053 0.00253 -0.00089
Br3 -0.00277 0.00285 -0.00065
Br4 -0.00008 -0.00053 0.00024
Br5 -0.00076 0.00111 0.00003
Br6 -0.00061 -0.00225 -0.00004
Br7 -0.00040 0.00058 0.00149
Br8 0.00038 0.00027 0.00012
Br9 0.01071 -0.00163 -0.00081
Br10 -0.00039 -0.00003 -0.00025
Br11 -0.00007 0.00078 -0.00007
Br12 -0.00007 -0.00034 0.00046
Br13 0.00549 0.00008 -0.00600
Br14 0.00048 -0.00028 -0.00196
Br15 -0.00057 0.00011 0.00202
Br16 0.00029 0.00036 0.00051
Br17 -0.00104 0.00036 0.00028
Br18 -0.00076 -0.00052 0.00176
Br19 -0.00067 0.00144 0.00078
Br20 -0.00015 -0.00053 0.00043
Br21 0.00107 0.00044 -0.00082
Br22 -0.06090 -0.02386 -0.00949
Br23 -0.00058 0.00077 0.00092
Br24 -0.00034 0.00162 0.00143
Br25 -0.00022 -0.00073 0.00000
Br26 -0.00114 0.00049 -0.00028
Br27 -0.00083 0.00102 -0.00191
Br28 -0.00103 -0.00034 -0.00142
Br29 0.00045 0.00020 -0.00010
Br30 -0.00252 -0.00181 0.00051
Br31 0.02068 0.00023 0.00594
Br32 0.00001 -0.00136 0.00068
Br33 0.00013 0.00032 -0.00032
Br34 -0.00021 0.00052 0.00026
Br35 -0.00025 -0.00031 -0.00012
Br36 0.00162 0.00087 -0.00446
Te1 -0.00106 0.00204 0.00076
Te2 0.02709 0.01557 0.01607
Te3 0.00166 -0.00202 -0.00073
Te4 0.00251 -0.00072 0.00126
Te5 0.00161 -0.00169 -0.00278
Te6 0.00187 -0.00101 -0.00186
Er1 -0.00011 0.00076 0.00093
Er2 -0.00082 0.00788 -0.00012
Er3 0.00091 -0.00124 -0.00111
Er4 0.00021 0.00053 0.00010
Er5 0.00155 0.00004 -0.00038
Er6 -0.00033 -0.00105 -0.00086

Br22 moved by -0.01500 0.00000 -0.00004
Cl1 -0.00006 -0.00017 0.00105
Cl2 -0.00026 -0.00122 0.00108
Cl3 -0.00043 -0.00078 0.00105
Cl4 -0.00037 0.00056 0.00173
Cl5 0.00051 0.00053 0.00059
Cl6 0.00083 -0.00213 -0.00087
Cl7 -0.00134 -0.00103 0.00137
Cl8 -0.00035 -0.00095 0.00114
K1 0.00058 0.00048 -0.00018
K2 0.00029 0.00024 0.00008
Br1 0.00064 -0.00018 -0.00028
Br2 -0.00042 0.00202 -0.00063
Br3 0.00139 -0.00020 0.00083
Br4 -0.00024 -0.00067 0.00022
Br5 -0.00038 0.00078 -0.00008
Br6 -0.00044 -0.00165 0.00000
Br7 -0.00017 -0.00001 0.00170
Br8 0.00055 0.00061 0.00020
Br9 -0.00909 0.00005 0.00100
Br10 -0.00032 0.00016 -0.00007
Br11 -0.00013 0.00052 0.00021
Br12 -0.00007 -0.00037 0.00021
Br13 -0.00426 -0.00112 0.00291
Br14 0.00052 -0.00030 -0.00170
Br15 -0.00050 -0.00017 0.00105
Br16 0.00049 0.00003 0.00032
Br17 -0.00037 0.00039 0.00009
Br18 0.00000 0.00060 0.00004
Br19 -0.00041 0.00062 -0.00064
Br20 -0.00051 -0.00216 0.00071
Br21 0.00074 0.00060 -0.00076
Br22 0.06482 0.02341 0.00880
Br23 -0.00157 -0.00125 0.00074
Br24 0.00109 -0.00030 0.00012
Br25 -0.00089 -0.00134 -0.00018
Br26 -0.00061 -0.00014 -0.00034
Br27 -0.00080 0.00038 -0.00214
Br28 -0.00116 -0.00141 -0.00115
Br29 0.00036 0.00028 0.00037
Br30 0.00198 0.00192 -0.00087
Br31 -0.02136 0.00260 -0.00440
Br32 -0.00021 -0.00094 0.00055
Br33 -0.00019 -0.00086 -0.00007
Br34 0.00003 -0.00025 0.00012
Br35 -0.00022 -0.00011 0.00023
Br36 -0.00254 0.00097 0.00453
Te1 -0.00063 0.00066 0.00046
Te2 -0.03276 -0.01749 -0.01590
Te3 0.00160 -0.00017 0.00008
Te4 0.00241 0.00266 0.00004
Te5 0.00189 0.00101 -0.00174
Te6 0.00113 0.00181 0.00125
Er1 -0.00046 0.00022 0.00058
Er2 -0.00065 -0.01025 0.00328
Er3 0.00100 -0.00021 -0.00142
Er4 0.00029 0.00235 -0.00059
Er5 0.00122 0.00046 -0.00175
Er6 -0.00017 0.00093 -0.00299

Br22 moved by 0.00298 0.01470 0.00001
Cl1 -0.00042 -0.00007 0.00069
Cl2 -0.00045 -0.00065 0.00067
Cl3 -0.00060 -0.00031 0.00043
Cl4 0.00012 0.00103 0.00115
Cl5 0.00093 0.00092 0.00041
Cl6 0.00055 -0.00143 -0.00110
Cl7 -0.00119 -0.00085 0.00123
Cl8 0.00095 0.00149 -0.00339
K1 0.00044 0.00047 -0.00053
K2 0.00049 -0.00145 -0.00072
Br1 0.00060 -0.00004 -0.00058
Br2 -0.00053 0.00242 -0.00087
Br3 0.00260 0.00556 0.00202
Br4 -0.00009 -0.00055 0.00023
Br5 -0.00076 0.00107 0.00003
Br6 -0.00059 -0.00218 -0.00003
Br7 -0.00036 0.00065 0.00140
Br8 0.00041 0.00030 0.00015
Br9 0.00599 -0.00371 -0.00136
Br10 -0.00040 -0.00004 -0.00021
Br11 -0.00008 0.00075 -0.00003
Br12 -0.00007 -0.00034 0.00040
Br13 0.00306 -0.00048 -0.00532
Br14 0.00046 -0.00028 -0.00186
Br15 -0.00057 0.00009 0.00195
Br16 0.00030 0.00033 0.00052
Br17 -0.00088 0.00020 0.00003
Br18 -0.00158 0.00437 0.00266
Br19 -0.00063 0.00130 0.00053
Br20 -0.00021 -0.00071 0.00045
Br21 0.00102 0.00046 -0.00078
Br22 -0.03406 -0.03647 -0.01748
Br23 -0.00070 0.00052 0.00081
Br24 0.00053 0.00144 0.00309
Br25 -0.00031 -0.00088 -0.00002
Br26 -0.00108 0.00044 -0.00026
Br27 -0.00086 0.00101 -0.00197
Br28 -0.00104 -0.00037 -0.00140
Br29 0.00042 0.00022 0.00002
Br30 -0.00116 -0.00207 0.00058
Br31 0.00801 0.00276 0.00694
Br32 -0.00003 -0.00128 0.00067
Br33 0.00009 0.00021 -0.00031
Br34 -0.00018 0.00041 0.00023
Br35 -0.00033 -0.00033 -0.00002
Br36 0.00062 0.00131 -0.00284
Te1 -0.00095 0.00188 0.00060
Te2 0.01621 0.02055 0.01320
Te3 0.00164 -0.00179 -0.00054
Te4 0.00261 -0.00047 0.00111
Te5 0.00170 -0.00144 -0.00273
Te6 0.00160 0.00018 -0.00191
Er1 -0.00014 0.00068 0.00074
Er2 -0.00302 0.00624 0.00482
Er3 0.00093 -0.00125 -0.00097
Er4 0.00012 0.00077 0.00018
Er5 0.00156 0.00022 -0.00047
Er6 -0.00068 -0.00084 -0.00023

Br22 moved by -0.00298 -0.01470 -0.00001
Cl1 -0.00003 -0.00015 0.00109
Cl2 -0.00029 -0.00106 0.00105
Cl3 -0.00054 -0.00059 0.00092
Cl4 -0.00045 0.00055 0.00187
Cl5 0.00047 0.00053 0.00064
Cl6 0.00086 -0.00215 -0.00080
Cl7 -0.00137 -0.00103 0.00145
Cl8 -0.00105 -0.00191 0.00300
K1 0.00055 0.00047 -0.00031
K2 0.00041 0.00026 0.00023
Br1 0.00061 -0.00013 -0.00031
Br2 -0.00041 0.00212 -0.00064
Br3 -0.00419 -0.00312 -0.00197
Br4 -0.00022 -0.00066 0.00023
Br5 -0.00038 0.00082 -0.00009
Br6 -0.00046 -0.00172 -0.00001
Br7 -0.00021 -0.00009 0.00179
Br8 0.00052 0.00057 0.00017
Br9 -0.00439 0.00207 0.00163
Br10 -0.00031 0.00017 -0.00011
Br11 -0.00012 0.00055 0.00017
Br12 -0.00007 -0.00037 0.00027
Br13 -0.00181 -0.00049 0.00216
Br14 0.00054 -0.00030 -0.00179
Br15 -0.00050 -0.00014 0.00113
Br16 0.00048 0.00007 0.00031
Br17 -0.00054 0.00055 0.00034
Br18 0.00075 -0.00409 -0.00078
Br19 -0.00046 0.00077 -0.00038
Br20 -0.00044 -0.00196 0.00069
Br21 0.00079 0.00058 -0.00079
Br22 0.03714 0.03491 0.01569
Br23 -0.00145 -0.00099 0.00085
Br24 0.00024 -0.00011 -0.00147
Br25 -0.00079 -0.00118 -0.00016
Br26 -0.00067 -0.00009 -0.00036
Br27 -0.00076 0.00039 -0.00208
Br28 -0.00114 -0.00136 -0.00118
Br29 0.00039 0.00027 0.00025
Br30 0.00061 0.00218 -0.00096
Br31 -0.00850 0.00018 -0.00522
Br32 -0.00018 -0.00103 0.00056
Br33 -0.00015 -0.00074 -0.00009
Br34 -0.00001 -0.00014 0.00015
Br35 -0.00014 -0.00010 0.00013
Br36 -0.00157 0.00052 0.00293
Te1 -0.00075 0.00082 0.00060
Te2 -0.02081 -0.02157 -0.01249
Te3 0.00161 -0.00042 -0.00013
Te4 0.00231 0.00239 0.00021
Te5 0.00179 0.00073 -0.00180
Te6 0.00140 0.00061 0.00124
Er1 -0.00043 0.00030 0.00078
Er2 0.00141 -0.00857 -0.00116
Er3 0.00098 -0.00019 -0.00156
Er4 0.00038 0.00209 -0.00067
Er5 0.00121 0.00026 -0.00165
Er6 0.00017 0.00073 -0.00360

Br22 moved by 0.00296 0.00002 0.01471
Cl1 0.00006 -0.00046 0.00112
Cl2 -0.00039 -0.00104 0.00083
Cl3 -0.00055 -0.00048 0.00054
Cl4 -0.00047 0.00034 0.00208
Cl5 0.00036 0.00039 0.00056
Cl6 0.00099 -0.00227 -0.00080
Cl7 -0.00151 -0.00106 0.00181
Cl8 -0.00005 -0.00299 0.00109
K1 0.00041 0.00042 -0.00085
K2 0.00064 -0.00100 -0.00009
Br1 0.00067 -0.00018 -0.00042
Br2 -0.00051 0.00220 -0.00075
Br3 -0.00217 0.00207 -0.00140
Br4 -0.00019 -0.00062 0.00030
Br5 -0.00048 0.00096 -0.00009
Br6 -0.00044 -0.00186 0.00004
Br7 -0.00016 0.00025 0.00134
Br8 0.00066 0.00053 0.00039
Br9 0.00134 -0.00185 -0.00201
Br10 -0.00046 0.00003 0.00010
Br11 -0.00015 0.00071 -0.00019
Br12 -0.00003 -0.00037 0.00060
Br13 -0.00261 -0.00286 -0.00549
Br14 0.00015 -0.00031 -0.00106
Br15 -0.00055 0.00006 0.00173
Br16 0.00028 0.00037 0.00044
Br17 -0.00061 0.00037 0.00021
Br18 -0.00080 0.00109 0.00179
Br19 -0.00067 0.00142 0.00090
Br20 -0.00019 -0.00109 0.00027
Br21 0.00089 0.00049 -0.00045
Br22 -0.02030 -0.02026 -0.08221
Br23 -0.00080 0.00022 0.00082
Br24 0.00063 0.00337 0.00536
Br25 -0.00019 -0.00074 0.00000
Br26 -0.00099 0.00032 -0.00032
Br27 -0.00057 0.00050 -0.00173
Br28 -0.00122 -0.00067 -0.00153
Br29 0.00011 0.00036 0.00051
Br30 0.00408 0.00215 0.00196
Br31 0.00254 0.00442 0.00300
Br32 0.00018 -0.00114 0.00085
Br33 0.00001 -0.00003 -0.00024
Br34 -0.00018 0.00041 0.00029
Br35 -0.00061 -0.00051 0.00074
Br36 -0.00177 -0.00060 0.00546
Te1 -0.00079 0.00114 -0.00115
Te2 0.03093 0.01676 0.03350
Te3 0.00171 -0.00156 -0.00129
Te4 0.00237 0.00046 0.00153
Te5 0.00170 -0.00113 -0.00228
Te6 0.00154 -0.00092 -0.00199
Er1 0.00001 0.00025 -0.00053
Er2 -0.01400 -0.00116 0.04271
Er3 0.00093 0.00012 -0.00195
Er4 0.00024 0.00160 0.00004
Er5 0.00147 0.00097 -0.00117
Er6 -0.00048 0.00241 -0.00294

Br22 moved by -0.00296 -0.00002 -0.01471
Cl1 -0.00051 0.00024 0.00066
Cl2 -0.00037 -0.00068 0.00090
Cl3 -0.00059 -0.00043 0.00081
Cl4 0.00013 0.00124 0.00095
Cl5 0.00103 0.00107 0.00050
Cl6 0.00041 -0.00130 -0.00109
Cl7 -0.00105 -0.00081 0.00087
Cl8 -0.00005 0.00255 -0.00142
K1 0.00058 0.00051 0.00001
K2 0.00025 -0.00019 -0.00041
Br1 0.00054 0.00000 -0.00047
Br2 -0.00043 0.00234 -0.00077
Br3 0.00076 0.00063 0.00157
Br4 -0.00013 -0.00058 0.00017
Br5 -0.00067 0.00094 0.00004
Br6 -0.00060 -0.00204 -0.00008
Br7 -0.00040 0.00033 0.00184
Br8 0.00026 0.00035 -0.00007
Br9 0.00016 0.00016 0.00232
Br10 -0.00024 0.00009 -0.00042
Br11 -0.00005 0.00059 0.00033
Br12 -0.00012 -0.00034 0.00008
Br13 0.00394 0.00188 0.00232
Br14 0.00085 -0.00027 -0.00260
Br15 -0.00051 -0.00011 0.00135
Br16 0.00050 0.00003 0.00039
Br17 -0.00080 0.00038 0.00017
Br18 0.00003 -0.00099 0.00002
Br19 -0.00042 0.00066 -0.00074
Br20 -0.00047 -0.00158 0.00087
Br21 0.00092 0.00055 -0.00113
Br22 0.02198 0.01867 0.08216
Br23 -0.00135 -0.00069 0.00084
Br24 0.00014 -0.00193 -0.00360
Br25 -0.00091 -0.00131 -0.00018
Br26 -0.00076 0.00003 -0.00029
Br27 -0.00106 0.00090 -0.00232
Br28 -0.00097 -0.00107 -0.00105
Br29 0.00069 0.00013 -0.00024
Br30 -0.00473 -0.00213 -0.00254
Br31 -0.00291 -0.00147 -0.00120
Br32 -0.00038 -0.00116 0.00039
Br33 -0.00007 -0.00050 -0.00015
Br34 -0.00001 -0.00013 0.00010
Br35 0.00014 0.00006 -0.00062
Br36 0.00083 0.00243 -0.00546
Te1 -0.00091 0.00156 0.00235
Te2 -0.03559 -0.01806 -0.03253
Te3 0.00155 -0.00066 0.00062
Te4 0.00256 0.00145 -0.00021
Te5 0.00179 0.00042 -0.00225
Te6 0.00147 0.00168 0.00134
Er1 -0.00058 0.00073 0.00203
Er2 0.01357 -0.00085 -0.04117
Er3 0.00099 -0.00157 -0.00059
Er4 0.00025 0.00126 -0.00051
Er5 0.00130 -0.00046 -0.00094
Er6 -0.00002 -0.00254 -0.00092

Br23 moved by 0.01500 0.00000 0.00004
Cl1 -0.00041 0.00016 0.00077
Cl2 -0.00036 -0.00104 0.00093
Cl3 -0.00052 -0.00058 0.00065
Cl4 0.00000 0.00108 0.00133
Cl5 0.00087 0.00098 0.00043
Cl6 0.00057 -0.00170 -0.00101
Cl7 -0.00122 -0.00077 0.00123
Cl8 -0.00016 0.00023 -0.00027
K1 0.00049 0.00033 -0.00044
K2 0.00227 -0.00232 0.00299
Br1 0.00064 -0.00015 -0.00038
Br2 -0.00047 0.00218 -0.00071
Br3 -0.00072 0.00124 0.00015
Br4 -0.00008 -0.00049 0.00022
Br5 -0.00070 0.00098 -0.00004
Br6 -0.00058 -0.00203 -0.00002
Br7 -0.00021 0.00009 0.00166
Br8 0.00047 0.00011 0.00021
Br9 0.00087 -0.00063 0.00021
Br10 -0.00046 -0.00017 -0.00008
Br11 -0.00028 0.00077 -0.00058
Br12 -0.00001 -0.00030 0.00054
Br13 0.00062 -0.00047 -0.00116
Br14 0.00036 -0.00024 -0.00179
Br15 -0.00169 0.00034 0.00467
Br16 0.02575 0.00010 0.00313
Br17 -0.00057 0.00053 0.00022
Br18 -0.00038 0.00008 0.00101
Br19 -0.00060 0.00132 0.00033
Br20 0.00017 0.00146 -0.00262
Br21 0.00027 0.00018 -0.00025
Br22 0.00141 -0.00065 -0.00089
Br23 -0.06098 -0.04471 -0.01251
Br24 0.00033 0.00082 0.00082
Br25 -0.00038 -0.00089 -0.00006
Br26 -0.00207 -0.00538 -0.00109
Br27 -0.00102 0.00155 -0.00175
Br28 -0.00123 -0.00092 -0.00142
Br29 0.00043 0.00019 0.00013
Br30 -0.00050 0.00005 -0.00008
Br31 0.00088 0.00289 0.00230
Br32 -0.00038 -0.00114 0.00047
Br33 0.00012 0.00026 -0.00041
Br34 -0.00018 0.00042 0.00023
Br35 -0.00028 -0.00039 0.00009
Br36 -0.00063 0.00156 -0.00002
Te1 -0.00002 0.00136 0.00081
Te2 -0.00345 -0.00077 -0.00051
Te3 0.00147 -0.00190 -0.00087
Te4 0.00254 0.00030 0.00126
Te5 0.03684 0.04785 0.00418
Te6 0.00130 -0.00004 -0.00062
Er1 -0.00055 0.00109 0.00088
Er2 -0.00047 -0.00241 0.00161
Er3 0.00136 -0.00164 -0.00078
Er4 0.00035 0.00175 -0.00029
Er5 0.00134 0.00060 -0.00129
Er6 -0.00017 -0.00110 -0.00150

Br23 moved by -0.01500 0.00000 -0.00004
Cl1 -0.00005 -0.00038 0.00102
Cl2 -0.00039 -0.00068 0.00080
Cl3 -0.00062 -0.00033 0.00071
Cl4 -0.00034 0.00050 0.00169
Cl5 0.00053 0.00048 0.00063
Cl6 0.00083 -0.00187 -0.00088
Cl7 -0.00134 -0.00110 0.00144
Cl8 0.00004 -0.00068 -0.00005
K1 0.00050 0.00060 -0.00039
K2 -0.00129 0.00106 -0.00337
Br1 0.00057 -0.00003 -0.00050
Br2 -0.00048 0.00237 -0.00080
Br3 -0.00070 0.00144 0.00001
Br4 -0.00023 -0.00072 0.00024
Br5 -0.00044 0.00091 -0.00002
Br6 -0.00046 -0.00187 -0.00002
Br7 -0.00035 0.00048 0.00153
Br8 0.00046 0.00076 0.00011
Br9 0.00065 -0.00102 0.00010
Br10 -0.00024 0.00030 -0.00024
Br11 0.00008 0.00054 0.00072
Br12 -0.00013 -0.00041 0.00014
Br13 0.00070 -0.00050 -0.00201
Br14 0.00063 -0.00035 -0.00186
Br15 0.00066 -0.00039 -0.00158
Br16 -0.02530 0.00003 -0.00247
Br17 -0.00084 0.00023 0.00015
Br18 -0.00040 0.00003 0.00083
Br19 -0.00049 0.00075 -0.00018
Br20 -0.00080 -0.00414 0.00376
Br21 0.00154 0.00085 -0.00129
Br22 0.00042 -0.00121 -0.00125
Br23 0.05946 0.04620 0.01446
Br24 0.00044 0.00051 0.00077
Br25 -0.00072 -0.00117 -0.00012
Br26 0.00035 0.00573 0.00048
Br27 -0.00061 -0.00015 -0.00230
Br28 -0.00095 -0.00082 -0.00115
Br29 0.00037 0.00030 0.00015
Br30 -0.00005 0.00005 -0.00031
Br31 -0.00127 0.00009 -0.00049
Br32 0.00017 -0.00117 0.00077
Br33 -0.00018 -0.00080 0.00002
Br34 -0.00001 -0.00014 0.00016
Br35 -0.00019 -0.00003 0.00002
Br36 -0.00031 0.00029 0.00007
Te1 -0.00167 0.00135 0.00039
Te2 -0.00028 0.00000 0.00155
Te3 0.00178 -0.00031 0.00021
Te4 0.00238 0.00162 0.00006
Te5 -0.03382 -0.05016 -0.00904
Te6 0.00170 0.00083 -0.00005
Er1 -0.00003 -0.00011 0.00063
Er2 -0.00108 0.00009 0.00191
Er3 0.00055 0.00019 -0.00175
Er4 0.00015 0.00112 -0.00020
Er5 0.00143 -0.00010 -0.00084
Er6 -0.00033 0.00097 -0.00234

Br23 moved by 0.00298 0.01470 0.00001
Cl1 -0.00042 0.00066 0.00079
Cl2 -0.00042 -0.00131 0.00091
Cl3 -0.00041 -0.00075 0.00055
Cl4 0.00015 0.00138 0.00140
Cl5 0.00097 0.00120 0.00035
Cl6 0.00027 -0.00029 -0.00100
Cl7 -0.00126 -0.00057 0.00144
Cl8 -0.00017 0.00081 -0.00062
K1 0.00050 0.00006 -0.00046
K2 -0.00249 0.00331 -0.00273
Br1 0.00074 -0.00029 -0.00043
Br2 -0.00052 0.00199 -0.00073
Br3 -0.00069 0.00122 0.00017
Br4 -0.00006 -0.00037 0.00027
Br5 -0.00054 0.00076 -0.00016
Br6 -0.00049 -0.00170 -0.00007
Br7 0.00005 -0.00008 0.00140
Br8 0.00049 0.00014 0.00013
Br9 0.00091 -0.00037 0.00018
Br10 -0.00056 -0.00054 -0.00024
Br11 -0.00013 0.00075 -0.00111
Br12 0.00008 -0.00025 0.00083
Br13 0.00060 -0.00046 -0.00083
Br14 0.00058 -0.00064 -0.00197
Br15 -0.00027 0.00076 0.00862
Br16 0.00748 -0.00728 0.00193
Br17 -0.00041 0.00072 0.00024
Br18 -0.00037 0.00012 0.00103
Br19 -0.00064 0.00167 0.00057
Br20 0.00197 0.00233 -0.00486
Br21 -0.00025 0.00119 -0.00309
Br22 0.00201 -0.00032 -0.00077
Br23 -0.05553 -0.11642 -0.01122
Br24 0.00022 0.00106 0.00084
Br25 -0.00018 -0.00072 -0.00003
Br26 -0.00349 0.00717 -0.00087
Br27 -0.00102 0.00207 -0.00133
Br28 -0.00141 -0.00101 -0.00171
Br29 0.00046 0.00017 -0.00018
Br30 -0.00032 0.00027 0.00013
Br31 0.00203 0.00473 0.00418
Br32 -0.00075 -0.00098 0.00020
Br33 0.00016 0.00040 -0.00056
Br34 -0.00017 0.00074 0.00026
Br35 -0.00027 -0.00067 -0.00016
Br36 -0.00056 0.00160 -0.00042
Te1 0.00076 0.00056 0.00151
Te2 -0.00471 -0.00117 -0.00142
Te3 0.00129 -0.00268 -0.00182
Te4 0.00264 0.00053 0.00229
Te5 0.05181 0.10492 0.00871
Te6 0.00108 -0.00064 -0.00079
Er1 -0.00071 0.00179 0.00161
Er2 -0.00075 -0.00363 0.00242
Er3 0.00111 -0.00300 -0.00102
Er4 0.00034 0.00230 0.00003
Er5 0.00128 0.00126 -0.00117
Er6 -0.00004 -0.00249 -0.00119

Br23 moved by -0.00298 -0.01470 -0.00001
Cl1 -0.00004 -0.00088 0.00099
Cl2 -0.00033 -0.00041 0.00082
Cl3 -0.00073 -0.00016 0.00080
Cl4 -0.00049 0.00020 0.00162
Cl5 0.00043 0.00026 0.00071
Cl6 0.00113 -0.00328 -0.00090
Cl7 -0.00129 -0.00130 0.00123
Cl8 0.00006 -0.00126 0.00030
K1 0.00049 0.00087 -0.00037
K2 0.00343 -0.00449 0.00231
Br1 0.00047 0.00011 -0.00045
Br2 -0.00042 0.00255 -0.00079
Br3 -0.00073 0.00145 0.00000
Br4 -0.00025 -0.00083 0.00019
Br5 -0.00061 0.00113 0.00010
Br6 -0.00056 -0.00220 0.00003
Br7 -0.00061 0.00065 0.00178
Br8 0.00044 0.00073 0.00019
Br9 0.00061 -0.00129 0.00014
Br10 -0.00015 0.00066 -0.00009
Br11 -0.00007 0.00054 0.00126
Br12 -0.00022 -0.00046 -0.00016
Br13 0.00072 -0.00050 -0.00233
Br14 0.00042 0.00005 -0.00169
Br15 -0.00082 -0.00084 -0.00567
Br16 -0.00684 0.00781 -0.00108
Br17 -0.00100 0.00004 0.00014
Br18 -0.00041 0.00000 0.00080
Br19 -0.00045 0.00040 -0.00042
Br20 -0.00267 -0.00506 0.00613
Br21 0.00205 -0.00016 0.00150
Br22 -0.00017 -0.00154 -0.00137
Br23 0.05756 0.12299 0.01416
Br24 0.00054 0.00028 0.00074
Br25 -0.00092 -0.00134 -0.00014
Br26 0.00182 -0.00708 0.00024
Br27 -0.00061 -0.00070 -0.00274
Br28 -0.00077 -0.00073 -0.00087
Br29 0.00034 0.00031 0.00045
Br30 -0.00024 -0.00017 -0.00050
Br31 -0.00239 -0.00175 -0.00233
Br32 0.00054 -0.00133 0.00103
Br33 -0.00022 -0.00092 0.00016
Br34 -0.00002 -0.00045 0.00012
Br35 -0.00019 0.00024 0.00027
Br36 -0.00038 0.00024 0.00047
Te1 -0.00244 0.00215 -0.00030
Te2 0.00097 0.00042 0.00245
Te3 0.00198 0.00046 0.00117
Te4 0.00227 0.00137 -0.00096
Te5 -0.05241 -0.11244 -0.01464
Te6 0.00191 0.00143 0.00013
Er1 0.00013 -0.00080 -0.00010
Er2 -0.00083 0.00131 0.00109
Er3 0.00080 0.00155 -0.00151
Er4 0.00015 0.00057 -0.00050
Er5 0.00149 -0.00076 -0.00095
Er6 -0.00046 0.00235 -0.00265

Br23 moved by 0.00296 0.00002 0.01471
Cl1 -0.00033 0.00003 0.00080
Cl2 -0.00027 -0.00078 0.00101
Cl3 -0.00065 -0.00039 0.00093
Cl4 -0.00009 0.00093 0.00138
Cl5 0.00076 0.00081 0.00032
Cl6 0.00058 -0.00166 -0.00107
Cl7 -0.00117 -0.00079 0.00120
Cl8 -0.00005 -0.00025 -0.00020
K1 0.00049 0.00038 -0.00050
K2 0.00394 -0.00368 0.00369
Br1 0.00056 -0.00006 -0.00019
Br2 -0.00037 0.00227 -0.00059
Br3 -0.00074 0.00138 -0.00002
Br4 0.00007 -0.00030 0.00016
Br5 -0.00031 0.00084 -0.00017
Br6 -0.00049 -0.00203 -0.00005
Br7 -0.00051 0.00031 0.00201
Br8 0.00048 0.00026 0.00005
Br9 0.00075 -0.00083 0.00016
Br10 -0.00046 -0.00004 -0.00016
Br11 -0.00014 0.00060 -0.00016
Br12 0.00002 -0.00026 0.00054
Br13 0.00060 -0.00049 -0.00149
Br14 0.00059 -0.00035 -0.00232
Br15 0.00315 0.00797 0.00925
Br16 0.00848 0.00152 -0.00047
Br17 -0.00070 0.00039 0.00025
Br18 -0.00047 0.00008 0.00129
Br19 -0.00059 0.00136 0.00048
Br20 -0.00404 -0.00903 0.00544
Br21 0.00153 -0.00160 0.00316
Br22 0.00111 -0.00091 -0.00106
Br23 -0.02614 -0.01917 -0.03210
Br24 0.00039 0.00065 0.00087
Br25 -0.00049 -0.00100 0.00000
Br26 -0.00199 -0.00016 -0.00172
Br27 -0.00096 0.00105 -0.00207
Br28 -0.00091 -0.00083 -0.00095
Br29 0.00056 0.00017 0.00012
Br30 -0.00037 -0.00002 -0.00013
Br31 0.00061 0.00337 0.00344
Br32 -0.00017 -0.00123 0.00057
Br33 -0.00062 -0.00175 0.00000
Br34 -0.00007 0.00058 0.00026
Br35 -0.00027 -0.00025 0.00019
Br36 -0.00058 0.00110 0.00018
Te1 -0.00104 0.00148 0.00157
Te2 -0.00164 -0.00013 0.00067
Te3 0.00136 -0.00232 -0.00075
Te4 0.00292 0.00418 0.00027
Te5 0.01478 0.01844 0.00983
Te6 0.00146 0.00040 -0.00112
Er1 -0.00036 0.00084 0.00070
Er2 -0.00089 -0.00060 0.00154
Er3 0.00111 -0.00132 -0.00075
Er4 0.00028 0.00115 -0.00106
Er5 0.00144 0.00015 -0.00168
Er6 -0.00014 -0.00045 -0.00154

Br23 moved by -0.00296 -0.00002 -0.01471
Cl1 -0.00013 -0.00026 0.00098
Cl2 -0.00048 -0.00093 0.00072
Cl3 -0.00049 -0.00052 0.00043
Cl4 -0.00025 0.00065 0.00164
Cl5 0.00064 0.00065 0.00074
Cl6 0.00082 -0.00190 -0.00083
Cl7 -0.00139 -0.00109 0.00147
Cl8 -0.00006 -0.00020 -0.00012
K1 0.00050 0.00055 -0.00034
K2 -0.00285 0.00235 -0.00402
Br1 0.00065 -0.00012 -0.00069
Br2 -0.00057 0.00228 -0.00092
Br3 -0.00069 0.00130 0.00018
Br4 -0.00039 -0.00090 0.00030
Br5 -0.00083 0.00105 0.00012
Br6 -0.00056 -0.00187 0.00001
Br7 -0.00006 0.00026 0.00118
Br8 0.00045 0.00061 0.00027
Br9 0.00077 -0.00082 0.00016
Br10 -0.00025 0.00017 -0.00015
Br11 -0.00006 0.00070 0.00029
Br12 -0.00016 -0.00045 0.00014
Br13 0.00071 -0.00048 -0.00167
Br14 0.00041 -0.00023 -0.00134
Br15 -0.00431 -0.00828 -0.00641
Br16 -0.00776 -0.00116 0.00136
Br17 -0.00071 0.00036 0.00012
Br18 -0.00031 0.00003 0.00055
Br19 -0.00050 0.00070 -0.00033
Br20 0.00332 0.00622 -0.00420
Br21 0.00028 0.00274 -0.00488
Br22 0.00073 -0.00095 -0.00108
Br23 0.02398 0.01905 0.03356
Br24 0.00037 0.00068 0.00071
Br25 -0.00061 -0.00106 -0.00018
Br26 0.00022 0.00055 0.00109
Br27 -0.00066 0.00036 -0.00198
Br28 -0.00127 -0.00090 -0.00162
Br29 0.00025 0.00032 0.00016
Br30 -0.00018 0.00012 -0.00024
Br31 -0.00098 -0.00036 -0.00159
Br32 -0.00003 -0.00108 0.00066
Br33 0.00054 0.00119 -0.00040
Br34 -0.00012 -0.00030 0.00013
Br35 -0.00020 -0.00018 -0.00007
Br36 -0.00036 0.00075 -0.00013
Te1 -0.00067 0.00125 -0.00037
Te2 -0.00204 -0.00062 0.00037
Te3 0.00190 0.00012 0.00008
Te4 0.00201 -0.00221 0.00104
Te5 -0.01123 -0.01918 -0.01415
Te6 0.00154 0.00039 0.00045
Er1 -0.00021 0.00014 0.00080
Er2 -0.00069 -0.00169 0.00196
Er3 0.00080 -0.00014 -0.00179
Er4 0.00022 0.00171 0.00057
Er5 0.00133 0.00034 -0.00045
Er6 -0.00036 0.00031 -0.00229

Br24 moved by 0.01500 0.00000 0.00004
Cl1 -0.00022 0.00007 0.00094
Cl2 -0.00057 -0.00111 0.00074
Cl3 -0.00040 -0.00073 0.00049
Cl4 -0.00012 0.00091 0.00145
Cl5 0.00074 0.00080 0.00059
Cl6 0.00070 -0.00168 -0.00090
Cl7 -0.00123 -0.00076 0.00138
Cl8 -0.00015 0.00001 -0.00006
K1 0.00099 0.00121 0.00140
K2 0.00045 -0.00047 -0.00027
Br1 0.00077 -0.00032 -0.00055
Br2 -0.00062 0.00216 -0.00082
Br3 -0.00078 0.00144 0.00009
Br4 -0.00028 -0.00063 0.00022
Br5 -0.00047 0.00080 -0.00004
Br6 -0.00051 -0.00180 0.00004
Br7 -0.00019 0.00012 0.00148
Br8 0.00058 0.00026 0.00022
Br9 0.00077 -0.00050 0.00022
Br10 -0.00047 -0.00035 -0.00023
Br11 -0.00004 0.00059 0.00027
Br12 -0.00024 -0.00039 -0.00022
Br13 0.00052 -0.00055 -0.00152
Br14 0.00049 -0.00033 -0.00142
Br15 -0.00052 -0.00006 0.00161
Br16 0.00053 0.00005 0.00045
Br17 0.02570 0.00075 0.00214
Br18 -0.00143 -0.00037 0.00434
Br19 -0.00008 -0.00164 -0.00311
Br20 -0.00037 -0.00162 0.00082
Br21 0.00136 0.00025 -0.00060
Br22 0.00020 -0.00063 -0.00065
Br23 -0.00113 -0.00039 0.00085
Br24 -0.06037 0.04693 -0.01084
Br25 -0.00146 0.00480 -0.00091
Br26 -0.00071 0.00003 -0.00028
Br27 -0.00095 0.00075 -0.00215
Br28 -0.00128 -0.00168 -0.00105
Br29 0.00013 0.00032 0.00016
Br30 -0.00025 0.00010 -0.00020
Br31 -0.00046 0.00146 0.00075
Br32 0.00090 -0.00265 0.00222
Br33 -0.00010 -0.00057 -0.00016
Br34 0.00004 -0.00037 0.00001
Br35 -0.00044 -0.00101 0.00005
Br36 -0.00050 0.00109 0.00005
Te1 -0.00254 0.00175 -0.00035
Te2 -0.00101 -0.00042 0.00065
Te3 0.00169 -0.00040 0.00019
Te4 0.00226 0.00178 0.00019
Te5 0.00154 0.00009 -0.00256
Te6 0.03757 -0.04935 0.00638
Er1 0.00018 0.00180 0.00048
Er2 -0.00108 -0.00175 0.00183
Er3 0.00106 -0.00106 -0.00130
Er4 0.00059 0.00234 0.00026
Er5 0.00153 0.00134 -0.00065
Er6 -0.00031 -0.00042 -0.00213

Br24 moved by -0.01500 0.00000 -0.00004
Cl1 -0.00024 -0.00029 0.00084
Cl2 -0.00018 -0.00061 0.00099
Cl3 -0.00074 -0.00018 0.00086
Cl4 -0.00022 0.00067 0.00157
Cl5 0.00066 0.00065 0.00047
Cl6 0.00070 -0.00189 -0.00099
Cl7 -0.00133 -0.00112 0.00130
Cl8 0.00004 -0.00047 -0.00026
K1 0.00004 -0.00024 -0.00217
K2 0.00045 -0.00072 -0.00022
Br1 0.00044 0.00014 -0.00034
Br2 -0.00032 0.00237 -0.00070
Br3 -0.00064 0.00125 0.00007
Br4 -0.00004 -0.00057 0.00024
Br5 -0.00068 0.00109 -0.00001
Br6 -0.00054 -0.00210 -0.00008
Br7 -0.00037 0.00044 0.00171
Br8 0.00035 0.00061 0.00010
Br9 0.00075 -0.00115 0.00010
Br10 -0.00023 0.00047 -0.00009
Br11 -0.00016 0.00071 -0.00013
Br12 0.00010 -0.00032 0.00089
Br13 0.00080 -0.00041 -0.00164
Br14 0.00051 -0.00025 -0.00224
Br15 -0.00055 0.00000 0.00147
Br16 0.00025 0.00035 0.00038
Br17 -0.02745 0.00027 -0.00192
Br18 0.00068 0.00047 -0.00249
Br19 -0.00099 0.00371 0.00326
Br20 -0.00028 -0.00106 0.00032
Br21 0.00045 0.00079 -0.00097
Br22 0.00163 -0.00122 -0.00146
Br23 -0.00102 -0.00009 0.00081
Br24 0.06188 -0.04765 0.01278
Br25 0.00040 -0.00685 0.00073
Br26 -0.00104 0.00032 -0.00034
Br27 -0.00067 0.00066 -0.00190
Br28 -0.00090 -0.00005 -0.00153
Br29 0.00067 0.00017 0.00009
Br30 -0.00030 0.00000 -0.00018
Br31 0.00006 0.00149 0.00103
Br32 -0.00111 0.00032 -0.00098
Br33 0.00004 0.00003 -0.00024
Br34 -0.00022 0.00064 0.00038
Br35 -0.00004 0.00057 0.00007
Br36 -0.00043 0.00075 0.00000
Te1 0.00082 0.00097 0.00156
Te2 -0.00268 -0.00034 0.00037
Te3 0.00156 -0.00180 -0.00085
Te4 0.00266 0.00015 0.00112
Te5 0.00195 -0.00079 -0.00197
Te6 -0.03510 0.05186 -0.00739
Er1 -0.00073 -0.00081 0.00104
Er2 -0.00050 -0.00055 0.00168
Er3 0.00086 -0.00039 -0.00124
Er4 -0.00010 0.00053 -0.00074
Er5 0.00125 -0.00083 -0.00147
Er6 -0.00019 0.00030 -0.00172

Br24 moved by 0.00298 0.01470 0.00001
Cl1 -0.00018 -0.00049 0.00088
Cl2 -0.00028 -0.00020 0.00087
Cl3 -0.00081 -0.00001 0.00069
Cl4 -0.00030 0.00054 0.00165
Cl5 0.00056 0.00052 0.00052
Cl6 0.00076 -0.00205 -0.00096
Cl7 -0.00152 -0.00124 0.00155
Cl8 0.00008 -0.00076 -0.00008
K1 0.00288 0.00426 0.00205
K2 0.00044 -0.00094 -0.00020
Br1 0.00043 0.00021 -0.00028
Br2 -0.00014 0.00396 -0.00077
Br3 -0.00077 0.00162 0.00013
Br4 -0.00022 -0.00080 0.00028
Br5 -0.00064 0.00113 -0.00007
Br6 -0.00055 -0.00206 -0.00008
Br7 -0.00029 0.00053 0.00144
Br8 0.00037 0.00082 0.00018
Br9 0.00070 -0.00100 0.00019
Br10 -0.00027 0.00088 0.00024
Br11 -0.00022 0.00073 -0.00034
Br12 -0.00012 -0.00040 0.00109
Br13 0.00055 -0.00082 -0.00148
Br14 0.00051 -0.00024 -0.00244
Br15 -0.00055 0.00003 0.00149
Br16 0.00014 0.00048 0.00037
Br17 0.00279 -0.00730 -0.00012
Br18 -0.00099 0.00035 -0.00470
Br19 -0.00262 0.00357 0.00429
Br20 -0.00027 -0.00083 0.00019
Br21 0.00002 0.00103 -0.00099
Br22 0.00171 -0.00028 0.00146
Br23 -0.00094 0.00009 0.00079
Br24 0.03591 -0.10292 0.01060
Br25 0.00187 0.00920 -0.00008
Br26 -0.00116 0.00044 -0.00035
Br27 -0.00052 0.00058 -0.00167
Br28 -0.00098 0.00007 -0.00183
Br29 0.00042 0.00052 -0.00018
Br30 -0.00030 0.00001 0.00011
Br31 0.00029 0.00166 0.00123
Br32 -0.00195 0.00164 -0.00243
Br33 0.00000 0.00020 -0.00025
Br34 -0.00020 0.00056 0.00043
Br35 -0.00023 0.00033 0.00051
Br36 -0.00045 0.00056 0.00026
Te1 0.00144 0.00061 0.00210
Te2 -0.00311 -0.00119 -0.00028
Te3 0.00143 -0.00131 -0.00156
Te4 0.00273 -0.00019 0.00184
Te5 0.00207 -0.00122 -0.00190
Te6 -0.03916 0.09193 -0.01010
Er1 -0.00021 -0.00158 0.00000
Er2 -0.00041 -0.00012 0.00102
Er3 0.00086 0.00006 -0.00152
Er4 0.00038 -0.00024 -0.00026
Er5 0.00116 -0.00179 -0.00158
Er6 -0.00015 0.00085 -0.00193

Br24 moved by -0.00298 -0.01470 -0.00001
Cl1 -0.00028 0.00027 0.00090
Cl2 -0.00047 -0.00151 0.00085
Cl3 -0.00033 -0.00090 0.00066
Cl4 -0.00004 0.00104 0.00137
Cl5 0.00084 0.00093 0.00054
Cl6 0.00064 -0.00152 -0.00093
Cl7 -0.00104 -0.00064 0.00112
Cl8 -0.00019 0.00031 -0.00024
K1 -0.00181 -0.00329 -0.00276
K2 0.00046 -0.00025 -0.00029
Br1 0.00078 -0.00039 -0.00060
Br2 -0.00080 0.00058 -0.00074
Br3 -0.00065 0.00107 0.00003
Br4 -0.00010 -0.00041 0.00018
Br5 -0.00050 0.00076 0.00002
Br6 -0.00049 -0.00183 0.00004
Br7 -0.00027 0.00003 0.00174
Br8 0.00056 0.00005 0.00014
Br9 0.00081 -0.00065 0.00012
Br10 -0.00044 -0.00077 -0.00056
Br11 0.00002 0.00057 0.00048
Br12 -0.00002 -0.00030 -0.00042
Br13 0.00077 -0.00015 -0.00170
Br14 0.00049 -0.00034 -0.00121
Br15 -0.00051 -0.00009 0.00159
Br16 0.00064 -0.00008 0.00046
Br17 -0.00419 0.00793 0.00051
Br18 0.00018 -0.00024 0.00648
Br19 0.00149 -0.00149 -0.00408
Br20 -0.00039 -0.00184 0.00095
Br21 0.00180 0.00000 -0.00058
Br22 0.00012 -0.00158 -0.00363
Br23 -0.00122 -0.00057 0.00087
Br24 -0.03244 0.09996 -0.00833
Br25 -0.00289 -0.01083 -0.00013
Br26 -0.00058 -0.00009 -0.00027
Br27 -0.00111 0.00083 -0.00238
Br28 -0.00120 -0.00180 -0.00076
Br29 0.00038 -0.00004 0.00047
Br30 -0.00024 0.00009 -0.00049
Br31 -0.00069 0.00129 0.00055
Br32 0.00178 -0.00396 0.00372
Br33 -0.00007 -0.00075 -0.00014
Br34 0.00002 -0.00030 -0.00005
Br35 -0.00024 -0.00078 -0.00040
Br36 -0.00048 0.00128 -0.00021
Te1 -0.00318 0.00209 -0.00092
Te2 -0.00059 0.00043 0.00133
Te3 0.00182 -0.00088 0.00092
Te4 0.00220 0.00214 -0.00053
Te5 0.00141 0.00053 -0.00263
Te6 0.03936 -0.08722 0.00861
Er1 -0.00037 0.00258 0.00152
Er2 -0.00117 -0.00221 0.00250
Er3 0.00106 -0.00152 -0.00101
Er4 0.00011 0.00312 -0.00022
Er5 0.00161 0.00230 -0.00054
Er6 -0.00035 -0.00098 -0.00192

Br24 moved by 0.00296 0.00002 0.01471
Cl1 -0.00014 -0.00018 0.00101
Cl2 -0.00048 -0.00100 0.00077
Cl3 -0.00049 -0.00058 0.00055
Cl4 -0.00023 0.00072 0.00174
Cl5 0.00065 0.00071 0.00078
Cl6 0.00079 -0.00179 -0.00078
Cl7 -0.00148 -0.00098 0.00173
Cl8 -0.00014 -0.00014 -0.00004
K1 0.00221 0.00237 0.00189
K2 0.00044 -0.00053 -0.00034
Br1 0.00066 -0.00017 -0.00063
Br2 -0.00059 0.00211 -0.00085
Br3 -0.00068 0.00144 0.00006
Br4 0.00008 -0.00051 0.00013
Br5 -0.00029 0.00059 -0.00008
Br6 -0.00055 -0.00195 -0.00012
Br7 -0.00015 0.00014 0.00145
Br8 0.00046 0.00044 0.00016
Br9 0.00077 -0.00064 0.00007
Br10 -0.00035 0.00006 -0.00018
Br11 0.00001 0.00056 0.00028
Br12 -0.00008 -0.00027 0.00018
Br13 0.00072 -0.00042 -0.00203
Br14 0.00046 -0.00030 -0.00172
Br15 -0.00063 -0.00004 0.00190
Br16 0.00040 0.00018 0.00049
Br17 0.00723 -0.00072 -0.00126
Br18 0.00327 -0.00734 0.00779
Br19 -0.00419 0.00834 0.00481
Br20 -0.00037 -0.00165 0.00096
Br21 0.00113 0.00048 -0.00077
Br22 0.00140 0.00123 0.00328
Br23 -0.00106 -0.00022 0.00091
Br24 -0.02307 0.02150 -0.03019
Br25 -0.00159 -0.00081 -0.00164
Br26 -0.00081 0.00015 -0.00022
Br27 -0.00060 0.00068 -0.00168
Br28 -0.00123 -0.00119 -0.00135
Br29 0.00027 0.00031 0.00018
Br30 -0.00012 0.00012 -0.00019
Br31 -0.00026 0.00155 0.00086
Br32 0.00092 -0.00356 0.00406
Br33 -0.00001 -0.00072 -0.00013
Br34 -0.00064 0.00159 0.00038
Br35 -0.00037 -0.00047 0.00025
Br36 -0.00049 0.00093 0.00016
Te1 -0.00082 0.00109 0.00081
Te2 -0.00206 -0.00056 0.00140
Te3 0.00207 -0.00424 -0.00085
Te4 0.00211 0.00218 0.00029
Te5 0.00171 -0.00036 -0.00305
Te6 0.01481 -0.01885 0.01162
Er1 -0.00038 -0.00009 0.00055
Er2 -0.00087 -0.00145 0.00161
Er3 0.00097 -0.00046 -0.00204
Er4 0.00036 0.00199 0.00026
Er5 0.00154 0.00069 -0.00072
Er6 -0.00020 0.00003 -0.00252

Br24 moved by -0.00296 -0.00002 -0.01471
Cl1 -0.00032 -0.00004 0.00077
Cl2 -0.00027 -0.00072 0.00096
Cl3 -0.00065 -0.00033 0.00080
Cl4 -0.00010 0.00085 0.00128
Cl5 0.00074 0.00075 0.00027
Cl6 0.00061 -0.00178 -0.00111
Cl7 -0.00108 -0.00089 0.00095
Cl8 0.00002 -0.00032 -0.00027
K1 -0.00110 -0.00134 -0.00262
K2 0.00045 -0.00066 -0.00015
Br1 0.00056 0.00000 -0.00025
Br2 -0.00035 0.00243 -0.00066
Br3 -0.00074 0.00124 0.00011
Br4 -0.00039 -0.00069 0.00033
Br5 -0.00086 0.00130 0.00002
Br6 -0.00050 -0.00195 0.00008
Br7 -0.00042 0.00043 0.00173
Br8 0.00047 0.00043 0.00016
Br9 0.00074 -0.00101 0.00025
Br10 -0.00035 0.00006 -0.00014
Br11 -0.00021 0.00074 -0.00013
Br12 -0.00006 -0.00044 0.00049
Br13 0.00060 -0.00054 -0.00114
Br14 0.00053 -0.00028 -0.00194
Br15 -0.00044 -0.00002 0.00118
Br16 0.00038 0.00021 0.00034
Br17 -0.00869 0.00150 0.00170
Br18 -0.00415 0.00769 -0.00616
Br19 0.00303 -0.00614 -0.00456
Br20 -0.00029 -0.00102 0.00017
Br21 0.00069 0.00056 -0.00081
Br22 0.00043 -0.00320 -0.00558
Br23 -0.00109 -0.00025 0.00075
Br24 0.02387 -0.02042 0.03161
Br25 0.00047 -0.00129 0.00145
Br26 -0.00094 0.00021 -0.00040
Br27 -0.00103 0.00072 -0.00237
Br28 -0.00095 -0.00055 -0.00122
Br29 0.00053 0.00017 0.00010
Br30 -0.00043 -0.00001 -0.00019
Br31 -0.00013 0.00141 0.00093
Br32 -0.00109 0.00118 -0.00273
Br33 -0.00006 0.00018 -0.00026
Br34 0.00045 -0.00129 0.00001
Br35 -0.00010 0.00003 -0.00013
Br36 -0.00044 0.00090 -0.00011
Te1 -0.00086 0.00160 0.00040
Te2 -0.00165 -0.00022 -0.00038
Te3 0.00119 0.00199 0.00019
Te4 0.00282 -0.00026 0.00102
Te5 0.00179 -0.00035 -0.00148
Te6 -0.01175 0.01969 -0.01209
Er1 -0.00020 0.00105 0.00094
Er2 -0.00070 -0.00085 0.00189
Er3 0.00094 -0.00098 -0.00051
Er4 0.00014 0.00088 -0.00074
Er5 0.00124 -0.00018 -0.00140
Er6 -0.00030 -0.00015 -0.00133

Br25 moved by 0.01500 0.00000 0.00004
Cl1 -0.00002 -0.00053 0.00108
Cl2 -0.00062 0.00017 0.00054
Cl3 -0.00069 -0.00017 0.00029
Cl4 -0.00041 0.00046 0.00146
Cl5 0.00045 0.00040 0.00074
Cl6 0.00089 -0.00213 -0.00079
Cl7 -0.00176 -0.00138 0.00191
Cl8 -0.00018 -0.00054 0.00043
K1 0.00009 0.00186 0.00142
K2 0.00042 -0.00096 -0.00031
Br1 0.00049 0.00018 -0.00050
Br2 -0.00080 0.00707 -0.00119
Br3 -0.00099 0.00209 0.00023
Br4 0.00025 -0.00141 0.00015
Br5 -0.00014 0.00084 -0.00024
Br6 -0.00050 -0.00193 0.00007
Br7 -0.00012 0.00042 0.00102
Br8 0.00052 0.00082 0.00016
Br9 0.00084 -0.00032 0.00036
Br10 -0.00025 0.00096 0.00026
Br11 0.00000 0.00094 -0.00015
Br12 0.00178 -0.00163 0.00448
Br13 0.00022 -0.00055 -0.00057
Br14 0.00055 -0.00028 -0.00208
Br15 -0.00057 -0.00001 0.00177
Br16 0.00019 0.00043 0.00043
Br17 0.01959 0.00957 0.00157
Br18 0.00049 0.00166 0.00637
Br19 0.00027 -0.00025 -0.00496
Br20 -0.00032 -0.00108 0.00057
Br21 0.00061 0.00071 -0.00085
Br22 0.00125 -0.00076 -0.00077
Br23 -0.00091 0.00010 0.00086
Br24 -0.00050 0.00328 -0.00008
Br25 -0.07760 -0.03843 -0.00707
Br26 -0.00106 0.00040 -0.00023
Br27 0.00002 0.00051 -0.00086
Br28 -0.00020 -0.00230 -0.00041
Br29 0.00013 0.00055 -0.00030
Br30 -0.00036 0.00010 0.00022
Br31 0.00015 0.00175 0.00122
Br32 -0.00034 -0.00071 0.00043
Br33 0.00088 0.00086 -0.00106
Br34 0.00000 -0.00019 0.00077
Br35 0.00000 0.00094 0.00027
Br36 -0.00050 0.00064 0.00044
Te1 -0.00052 0.00073 0.00136
Te2 -0.00168 -0.00193 -0.00122
Te3 0.00125 0.00328 -0.00307
Te4 0.00119 -0.00010 0.00099
Te5 0.00197 -0.00121 -0.00264
Te6 0.05410 0.02028 0.00073
Er1 -0.00011 -0.00107 0.00068
Er2 -0.00090 -0.00109 0.00069
Er3 0.00096 0.00073 -0.00217
Er4 0.00236 0.00031 0.00137
Er5 0.00035 -0.00306 -0.00115
Er6 -0.00019 0.00100 -0.00266

Br25 moved by -0.01500 0.00000 -0.00004
Cl1 -0.00044 0.00031 0.00070
Cl2 -0.00012 -0.00189 0.00119
Cl3 -0.00045 -0.00075 0.00107
Cl4 0.00007 0.00112 0.00157
Cl5 0.00095 0.00105 0.00032
Cl6 0.00051 -0.00144 -0.00110
Cl7 -0.00079 -0.00049 0.00076
Cl8 0.00006 0.00009 -0.00075
K1 0.00093 -0.00098 -0.00222
K2 0.00048 -0.00022 -0.00019
Br1 0.00072 -0.00036 -0.00039
Br2 -0.00018 -0.00257 -0.00034
Br3 -0.00043 0.00059 -0.00007
Br4 -0.00050 0.00022 0.00029
Br5 -0.00100 0.00105 0.00018
Br6 -0.00055 -0.00197 -0.00010
Br7 -0.00045 0.00015 0.00218
Br8 0.00040 0.00005 0.00016
Br9 0.00068 -0.00133 -0.00005
Br10 -0.00045 -0.00084 -0.00059
Br11 -0.00019 0.00037 0.00029
Br12 -0.00191 0.00088 -0.00375
Br13 0.00111 -0.00041 -0.00260
Br14 0.00045 -0.00030 -0.00158
Br15 -0.00049 -0.00005 0.00131
Br16 0.00059 -0.00003 0.00040
Br17 -0.02125 -0.00920 -0.00125
Br18 -0.00127 -0.00158 -0.00463
Br19 -0.00135 0.00230 0.00513
Br20 -0.00033 -0.00160 0.00057
Br21 0.00120 0.00032 -0.00073
Br22 0.00058 -0.00111 -0.00137
Br23 -0.00125 -0.00058 0.00080
Br24 0.00137 -0.00194 0.00166
Br25 0.07978 0.03891 0.00720
Br26 -0.00069 -0.00005 -0.00038
Br27 -0.00163 0.00090 -0.00317
Br28 -0.00199 0.00060 -0.00219
Br29 0.00068 -0.00006 0.00058
Br30 -0.00019 0.00000 -0.00060
Br31 -0.00055 0.00121 0.00056
Br32 0.00013 -0.00160 0.00080
Br33 -0.00095 -0.00141 0.00067
Br34 -0.00019 0.00047 -0.00037
Br35 -0.00047 -0.00137 -0.00016
Br36 -0.00043 0.00120 -0.00040
Te1 -0.00117 0.00198 -0.00016
Te2 -0.00202 0.00117 0.00227
Te3 0.00196 -0.00546 0.00243
Te4 0.00373 0.00204 0.00031
Te5 0.00152 0.00051 -0.00190
Te6 -0.05425 -0.02162 -0.00167
Er1 -0.00047 0.00206 0.00084
Er2 -0.00067 -0.00122 0.00283
Er3 0.00095 -0.00216 -0.00037
Er4 -0.00187 0.00260 -0.00186
Er5 0.00242 0.00358 -0.00097
Er6 -0.00031 -0.00113 -0.00119

Br25 moved by 0.00298 0.01470 0.00001
Cl1 -0.00006 -0.00053 0.00101
Cl2 -0.00051 0.00007 0.00066
Cl3 -0.00072 -0.00008 0.00045
Cl4 -0.00038 0.00046 0.00145
Cl5 0.00048 0.00041 0.00064
Cl6 0.00084 -0.00216 -0.00088
Cl7 -0.00170 -0.00151 0.00155
Cl8 -0.00014 -0.00057 0.00030
K1 -0.00137 0.00568 -0.00375
K2 0.00043 -0.00098 -0.00029
Br1 0.00049 0.00014 -0.00041
Br2 0.00138 0.01422 -0.00063
Br3 -0.00095 0.00201 0.00021
Br4 -0.00059 -0.00050 0.00190
Br5 -0.00014 0.00083 -0.00020
Br6 -0.00049 -0.00168 -0.00003
Br7 -0.00015 0.00039 0.00128
Br8 0.00054 0.00087 0.00017
Br9 0.00081 -0.00044 0.00030
Br10 -0.00026 0.00091 0.00024
Br11 -0.00024 0.00080 -0.00050
Br12 0.00107 -0.00220 0.00302
Br13 0.00029 -0.00054 -0.00070
Br14 0.00058 -0.00027 -0.00215
Br15 -0.00057 -0.00001 0.00169
Br16 0.00016 0.00046 0.00041
Br17 0.00466 0.01042 0.00140
Br18 0.00162 0.00094 0.00565
Br19 0.00064 -0.00042 -0.00368
Br20 -0.00029 -0.00098 0.00046
Br21 0.00053 0.00077 -0.00087
Br22 0.00128 -0.00080 -0.00078
Br23 -0.00091 0.00011 0.00084
Br24 0.00581 0.00982 -0.00029
Br25 -0.05303 -0.06150 -0.00154
Br26 -0.00110 0.00043 -0.00026
Br27 -0.00004 0.00043 -0.00099
Br28 -0.00219 -0.00051 -0.00228
Br29 0.00019 0.00055 -0.00029
Br30 -0.00035 0.00008 0.00017
Br31 0.00015 0.00173 0.00122
Br32 -0.00045 -0.00063 0.00043
Br33 0.00068 0.00045 -0.00105
Br34 -0.00006 -0.00020 0.00065
Br35 0.00001 0.00104 0.00032
Br36 -0.00049 0.00064 0.00037
Te1 -0.00047 0.00042 0.00149
Te2 -0.00183 -0.00180 -0.00108
Te3 0.00212 0.00315 -0.00279
Te4 0.00192 0.00004 0.00215
Te5 0.00202 -0.00126 -0.00240
Te6 0.03907 0.02432 0.00090
Er1 -0.00016 -0.00118 0.00064
Er2 -0.00083 -0.00099 0.00080
Er3 0.00082 0.00069 -0.00177
Er4 0.00121 -0.00013 0.00065
Er5 0.00083 -0.00244 -0.00136
Er6 -0.00016 0.00100 -0.00243

Br25 moved by -0.00298 -0.01470 -0.00001
Cl1 -0.00039 0.00030 0.00077
Cl2 -0.00025 -0.00178 0.00107
Cl3 -0.00042 -0.00084 0.00090
Cl4 0.00004 0.00111 0.00157
Cl5 0.00091 0.00104 0.00042
Cl6 0.00057 -0.00142 -0.00101
Cl7 -0.00086 -0.00037 0.00111
Cl8 0.00002 0.00011 -0.00062
K1 0.00242 -0.00481 0.00307
K2 0.00047 -0.00021 -0.00021
Br1 0.00073 -0.00032 -0.00047
Br2 -0.00224 -0.00921 -0.00087
Br3 -0.00048 0.00067 -0.00004
Br4 0.00028 -0.00070 -0.00142
Br5 -0.00101 0.00106 0.00015
Br6 -0.00055 -0.00222 -0.00001
Br7 -0.00041 0.00017 0.00191
Br8 0.00039 0.00001 0.00015
Br9 0.00070 -0.00121 0.00001
Br10 -0.00044 -0.00078 -0.00056
Br11 0.00004 0.00049 0.00064
Br12 -0.00125 0.00143 -0.00235
Br13 0.00103 -0.00042 -0.00246
Br14 0.00042 -0.00031 -0.00150
Br15 -0.00050 -0.00005 0.00139
Br16 0.00062 -0.00006 0.00042
Br17 -0.00613 -0.00979 -0.00103
Br18 -0.00243 -0.00082 -0.00386
Br19 -0.00173 0.00247 0.00382
Br20 -0.00037 -0.00170 0.00068
Br21 0.00127 0.00027 -0.00071
Br22 0.00055 -0.00106 -0.00136
Br23 -0.00124 -0.00059 0.00082
Br24 -0.00525 -0.00894 0.00190
Br25 0.05401 0.06029 0.00134
Br26 -0.00064 -0.00008 -0.00035
Br27 -0.00157 0.00097 -0.00304
Br28 0.00000 -0.00123 -0.00031
Br29 0.00061 -0.00006 0.00056
Br30 -0.00020 0.00002 -0.00055
Br31 -0.00054 0.00123 0.00057
Br32 0.00025 -0.00167 0.00080
Br33 -0.00076 -0.00101 0.00065
Br34 -0.00013 0.00047 -0.00026
Br35 -0.00048 -0.00145 -0.00021
Br36 -0.00044 0.00119 -0.00032
Te1 -0.00122 0.00227 -0.00029
Te2 -0.00187 0.00103 0.00211
Te3 0.00114 -0.00531 0.00214
Te4 0.00301 0.00190 -0.00082
Te5 0.00147 0.00055 -0.00213
Te6 -0.03799 -0.02422 -0.00172
Er1 -0.00042 0.00215 0.00086
Er2 -0.00075 -0.00132 0.00271
Er3 0.00109 -0.00212 -0.00076
Er4 -0.00070 0.00301 -0.00113
Er5 0.00194 0.00293 -0.00076
Er6 -0.00034 -0.00112 -0.00142

Br25 moved by 0.00296 0.00002 0.01471
Cl1 -0.00006 -0.00029 0.00110
Cl2 -0.00052 -0.00058 0.00068
Cl3 -0.00056 -0.00044 0.00043
Cl4 -0.00029 0.00068 0.00172
Cl5 0.00057 0.00061 0.00089
Cl6 0.00087 -0.00187 -0.00070
Cl7 -0.00166 -0.00100 0.00201
Cl8 -0.00014 -0.00036 0.00020
K1 0.00218 -0.00295 0.00496
K2 0.00043 -0.00065 -0.00036
Br1 0.00057 -0.00005 -0.00065
Br2 -0.00065 0.00362 -0.00162
Br3 -0.00082 0.00166 0.00012
Br4 -0.00069 0.00026 0.00226
Br5 -0.00067 0.00081 -0.00011
Br6 -0.00058 -0.00238 -0.00004
Br7 -0.00011 0.00029 0.00124
Br8 0.00035 0.00039 0.00010
Br9 0.00087 -0.00045 0.00027
Br10 -0.00032 0.00025 -0.00015
Br11 0.00011 0.00043 0.00052
Br12 0.00254 0.00018 0.00312
Br13 0.00056 -0.00049 -0.00133
Br14 0.00044 -0.00033 -0.00183
Br15 -0.00061 -0.00006 0.00195
Br16 0.00036 0.00023 0.00049
Br17 0.00402 0.00336 -0.00016
Br18 0.00755 0.00413 0.00519
Br19 -0.00429 -0.00105 -0.00037
Br20 -0.00039 -0.00153 0.00096
Br21 0.00088 0.00051 -0.00083
Br22 0.00107 -0.00085 -0.00094
Br23 -0.00101 -0.00012 0.00092
Br24 -0.00058 0.00141 -0.00077
Br25 -0.02304 -0.00864 -0.02497
Br26 -0.00085 0.00021 -0.00020
Br27 -0.00042 0.00067 -0.00128
Br28 -0.00005 -0.00177 -0.00065
Br29 0.00033 0.00032 -0.00007
Br30 -0.00025 0.00010 0.00001
Br31 -0.00005 0.00161 0.00103
Br32 -0.00023 -0.00108 0.00050
Br33 -0.00106 -0.00145 0.00216
Br34 -0.00029 0.00038 0.00050
Br35 -0.00015 0.00006 -0.00002
Br36 -0.00051 0.00079 0.00033
Te1 -0.00052 0.00181 0.00086
Te2 -0.00181 -0.00119 0.00003
Te3 0.00280 -0.00011 -0.00213
Te4 0.00238 0.00230 0.00050
Te5 0.00178 -0.00058 -0.00317
Te6 0.01071 0.00323 0.01050
Er1 -0.00017 0.00014 0.00098
Er2 -0.00092 -0.00127 0.00106
Er3 0.00105 -0.00011 -0.00246
Er4 0.00096 0.00149 0.00074
Er5 0.00112 -0.00062 -0.00074
Er6 -0.00023 0.00034 -0.00281

Br25 moved by -0.00296 -0.00002 -0.01471
Cl1 -0.00039 0.00007 0.00068
Cl2 -0.00023 -0.00113 0.00105
Cl3 -0.00058 -0.00047 0.00092
Cl4 -0.00005 0.00090 0.00131
Cl5 0.00083 0.00084 0.00017
Cl6 0.00053 -0.00170 -0.00119
Cl7 -0.00090 -0.00087 0.00067
Cl8 0.00003 -0.00010 -0.00051
K1 -0.00107 0.00364 -0.00554
K2 0.00047 -0.00054 -0.00014
Br1 0.00065 -0.00013 -0.00024
Br2 -0.00031 0.00091 0.00009
Br3 -0.00061 0.00103 0.00004
Br4 0.00036 -0.00142 -0.00175
Br5 -0.00047 0.00108 0.00005
Br6 -0.00047 -0.00153 0.00000
Br7 -0.00046 0.00028 0.00195
Br8 0.00058 0.00048 0.00022
Br9 0.00065 -0.00121 0.00004
Br10 -0.00038 -0.00012 -0.00017
Br11 -0.00031 0.00088 -0.00038
Br12 -0.00260 -0.00086 -0.00239
Br13 0.00075 -0.00048 -0.00183
Br14 0.00056 -0.00025 -0.00183
Br15 -0.00045 0.00001 0.00113
Br16 0.00042 0.00017 0.00034
Br17 -0.00538 -0.00250 0.00054
Br18 -0.00858 -0.00419 -0.00355
Br19 0.00313 0.00307 0.00055
Br20 -0.00027 -0.00114 0.00018
Br21 0.00093 0.00053 -0.00075
Br22 0.00076 -0.00102 -0.00120
Br23 -0.00114 -0.00035 0.00074
Br24 0.00137 -0.00002 0.00235
Br25 0.02193 0.00680 0.02464
Br26 -0.00090 0.00015 -0.00041
Br27 -0.00120 0.00073 -0.00275
Br28 -0.00216 0.00004 -0.00194
Br29 0.00047 0.00017 0.00034
Br30 -0.00030 0.00000 -0.00038
Br31 -0.00034 0.00134 0.00075
Br32 0.00002 -0.00123 0.00073
Br33 0.00105 0.00094 -0.00266
Br34 0.00009 -0.00010 -0.00011
Br35 -0.00032 -0.00048 0.00013
Br36 -0.00043 0.00105 -0.00028
Te1 -0.00117 0.00090 0.00036
Te2 -0.00189 0.00042 0.00099
Te3 0.00048 -0.00207 0.00146
Te4 0.00254 -0.00037 0.00080
Te5 0.00171 -0.00012 -0.00137
Te6 -0.00768 -0.00248 -0.01108
Er1 -0.00040 0.00083 0.00054
Er2 -0.00066 -0.00104 0.00245
Er3 0.00087 -0.00132 -0.00009
Er4 -0.00046 0.00138 -0.00121
Er5 0.00165 0.00109 -0.00139
Er6 -0.00027 -0.00046 -0.00105

Br26 moved by 0.01500 0.00000 0.00004
Cl1 -0.00043 -0.00107 0.00065
Cl2 -0.00015 -0.00044 0.00108
Cl3 -0.00084 -0.00015 0.00067
Cl4 -0.00031 0.00054 0.00115
Cl5 0.00055 0.00039 0.00041
Cl6 0.00086 -0.00624 -0.00132
Cl7 -0.00115 -0.00115 0.00075
Cl8 0.00004 -0.00108 0.00022
K1 0.00047 0.00083 -0.00047
K2 -0.00002 -0.00177 0.00172
Br1 0.00037 0.00018 -0.00020
Br2 -0.00028 0.00259 -0.00059
Br3 -0.00069 0.00135 0.00016
Br4 0.00024 -0.00057 0.00003
Br5 -0.00038 0.00187 0.00002
Br6 -0.00079 -0.00267 0.00010
Br7 -0.00090 0.00073 0.00215
Br8 0.00054 -0.00005 0.00037
Br9 0.00080 -0.00116 0.00015
Br10 -0.00053 0.00026 0.00044
Br11 0.00211 0.00127 0.00452
Br12 0.00000 -0.00069 0.00011
Br13 0.00070 -0.00048 -0.00180
Br14 0.00006 -0.00031 -0.00079
Br15 0.00003 -0.00134 0.00627
Br16 0.01987 -0.00895 0.00234
Br17 -0.00091 0.00015 0.00021
Br18 -0.00043 0.00006 0.00117
Br19 -0.00053 0.00076 0.00007
Br20 0.00061 -0.00033 -0.00457
Br21 0.00121 0.00037 -0.00049
Br22 0.00065 -0.00109 -0.00114
Br23 -0.00224 -0.00270 -0.00006
Br24 0.00055 0.00034 0.00082
Br25 -0.00073 -0.00123 -0.00002
Br26 -0.07787 0.03763 -0.00847
Br27 0.00033 0.00226 -0.00088
Br28 -0.00037 -0.00064 -0.00018
Br29 0.00032 0.00019 0.00054
Br30 -0.00050 -0.00019 -0.00053
Br31 -0.00042 0.00109 0.00070
Br32 0.00023 -0.00141 0.00093
Br33 -0.00001 0.00005 0.00030
Br34 0.00092 -0.00119 -0.00077
Br35 -0.00028 0.00006 0.00048
Br36 -0.00027 -0.00003 0.00016
Te1 -0.00062 0.00288 -0.00110
Te2 -0.00152 0.00014 0.00116
Te3 0.00036 0.00028 -0.00007
Te4 0.00286 -0.00338 -0.00221
Te5 0.05428 -0.02107 -0.00017
Te6 0.00171 0.00120 -0.00074
Er1 -0.00042 0.00050 -0.00026
Er2 -0.00063 0.00020 0.00169
Er3 0.00298 0.00081 0.00030
Er4 0.00035 0.00006 -0.00123
Er5 0.00147 -0.00076 -0.00185
Er6 -0.00127 0.00312 -0.00197

Br26 moved by -0.01500 0.00000 -0.00004
Cl1 -0.00003 0.00085 0.00113
Cl2 -0.00060 -0.00127 0.00064
Cl3 -0.00030 -0.00076 0.00069
Cl4 -0.00003 0.00105 0.00188
Cl5 0.00084 0.00106 0.00064
Cl6 0.00050 0.00270 -0.00058
Cl7 -0.00140 -0.00072 0.00193
Cl8 -0.00015 0.00063 -0.00054
K1 0.00052 0.00010 -0.00037
K2 0.00094 0.00064 -0.00218
Br1 0.00085 -0.00036 -0.00068
Br2 -0.00066 0.00195 -0.00092
Br3 -0.00073 0.00134 0.00000
Br4 -0.00055 -0.00063 0.00044
Br5 -0.00069 0.00001 -0.00010
Br6 -0.00026 -0.00122 -0.00014
Br7 0.00033 -0.00016 0.00103
Br8 0.00039 0.00093 -0.00005
Br9 0.00071 -0.00049 0.00016
Br10 -0.00018 -0.00014 -0.00076
Br11 -0.00229 0.00004 -0.00429
Br12 -0.00014 -0.00002 0.00057
Br13 0.00062 -0.00048 -0.00137
Br14 0.00095 -0.00028 -0.00287
Br15 -0.00109 0.00130 -0.00328
Br16 -0.01935 0.00971 -0.00157
Br17 -0.00050 0.00060 0.00016
Br18 -0.00035 0.00005 0.00067
Br19 -0.00056 0.00131 0.00008
Br20 -0.00127 -0.00232 0.00574
Br21 0.00060 0.00067 -0.00109
Br22 0.00118 -0.00077 -0.00100
Br23 0.00018 0.00223 0.00172
Br24 0.00021 0.00099 0.00076
Br25 -0.00037 -0.00083 -0.00015
Br26 0.07929 -0.03976 0.00823
Br27 -0.00197 -0.00090 -0.00320
Br28 -0.00179 -0.00110 -0.00238
Br29 0.00048 0.00030 -0.00027
Br30 -0.00005 0.00030 0.00016
Br31 0.00003 0.00186 0.00108
Br32 -0.00044 -0.00090 0.00030
Br33 -0.00005 -0.00059 -0.00069
Br34 -0.00111 0.00148 0.00116
Br35 -0.00018 -0.00049 -0.00037
Br36 -0.00067 0.00187 -0.00011
Te1 -0.00108 -0.00018 0.00232
Te2 -0.00218 -0.00090 -0.00013
Te3 0.00289 -0.00250 -0.00062
Te4 0.00203 0.00528 0.00355
Te5 -0.05386 0.02250 -0.00472
Te6 0.00129 -0.00041 0.00007
Er1 -0.00015 0.00048 0.00177
Er2 -0.00095 -0.00252 0.00183
Er3 -0.00108 -0.00231 -0.00285
Er4 0.00014 0.00280 0.00075
Er5 0.00130 0.00126 -0.00027
Er6 0.00077 -0.00327 -0.00187

Br26 moved by 0.00298 0.01470 0.00001
Cl1 -0.00023 0.00040 0.00092
Cl2 -0.00046 -0.00112 0.00081
Cl3 -0.00043 -0.00065 0.00072
Cl4 -0.00004 0.00110 0.00155
Cl5 0.00084 0.00094 0.00048
Cl6 -0.00098 0.00520 -0.00108
Cl7 -0.00132 -0.00079 0.00145
Cl8 -0.00011 0.00030 -0.00040
K1 0.00050 0.00019 -0.00041
K2 0.00238 0.00485 0.00383
Br1 0.00073 -0.00026 -0.00048
Br2 -0.00052 0.00203 -0.00075
Br3 -0.00073 0.00163 0.00014
Br4 -0.00044 -0.00064 0.00034
Br5 0.00017 0.00153 -0.00213
Br6 -0.00039 -0.00155 -0.00008
Br7 0.00003 -0.00011 0.00157
Br8 0.00044 0.00064 0.00009
Br9 0.00071 -0.00055 0.00015
Br10 -0.00029 -0.00011 -0.00040
Br11 -0.00062 -0.00057 -0.00114
Br12 0.00019 -0.00030 0.00096
Br13 0.00059 -0.00048 -0.00136
Br14 0.00070 -0.00029 -0.00234
Br15 -0.00221 0.00020 -0.00109
Br16 0.00260 0.00620 -0.00049
Br17 -0.00054 0.00056 0.00020
Br18 -0.00037 0.00006 0.00089
Br19 -0.00060 0.00135 0.00024
Br20 -0.00139 -0.00229 0.00242
Br21 0.00066 0.00058 -0.00098
Br22 0.00117 -0.00076 -0.00100
Br23 -0.00684 0.00767 0.00139
Br24 0.00027 0.00089 0.00080
Br25 -0.00037 -0.00086 -0.00009
Br26 0.02150 -0.04331 -0.00083
Br27 0.00116 0.00171 -0.00023
Br28 -0.00151 -0.00110 -0.00186
Br29 0.00044 0.00026 -0.00007
Br30 -0.00018 0.00021 0.00003
Br31 0.00006 0.00182 0.00102
Br32 -0.00032 -0.00100 0.00042
Br33 0.00002 -0.00048 -0.00041
Br34 -0.00051 0.00051 0.00079
Br35 -0.00022 -0.00039 -0.00014
Br36 -0.00060 0.00158 -0.00012
Te1 -0.00079 0.00047 0.00155
Te2 -0.00211 -0.00108 -0.00008
Te3 0.00156 -0.00181 -0.00206
Te4 0.00145 0.00363 0.00220
Te5 -0.01557 0.01647 -0.00362
Te6 0.00130 -0.00019 -0.00038
Er1 -0.00029 0.00058 0.00130
Er2 -0.00084 -0.00217 0.00184
Er3 0.00081 -0.00230 -0.00154
Er4 0.00034 0.00226 -0.00007
Er5 0.00130 0.00091 -0.00081
Er6 -0.00010 -0.00156 -0.00166

Br26 moved by -0.00298 -0.01470 -0.00001
Cl1 -0.00023 -0.00063 0.00086
Cl2 -0.00028 -0.00059 0.00091
Cl3 -0.00071 -0.00026 0.00064
Cl4 -0.00029 0.00048 0.00147
Cl5 0.00056 0.00052 0.00058
Cl6 0.00246 -0.00907 -0.00081
Cl7 -0.00124 -0.00109 0.00123
Cl8 0.00000 -0.00076 0.00009
K1 0.00049 0.00074 -0.00043
K2 -0.00140 -0.00589 -0.00408
Br1 0.00048 0.00008 -0.00041
Br2 -0.00042 0.00252 -0.00077
Br3 -0.00069 0.00105 0.00002
Br4 0.00013 -0.00056 0.00012
Br5 -0.00133 0.00035 0.00212
Br6 -0.00066 -0.00236 0.00004
Br7 -0.00060 0.00069 0.00161
Br8 0.00048 0.00023 0.00023
Br9 0.00081 -0.00111 0.00016
Br10 -0.00042 0.00023 0.00009
Br11 0.00037 0.00191 0.00127
Br12 -0.00033 -0.00041 -0.00030
Br13 0.00073 -0.00049 -0.00181
Br14 0.00029 -0.00029 -0.00131
Br15 0.00114 -0.00029 0.00418
Br16 -0.00163 -0.00573 0.00131
Br17 -0.00087 0.00019 0.00017
Br18 -0.00041 0.00006 0.00095
Br19 -0.00049 0.00072 -0.00009
Br20 0.00074 -0.00038 -0.00132
Br21 0.00115 0.00046 -0.00059
Br22 0.00066 -0.00110 -0.00114
Br23 0.00454 -0.00780 0.00028
Br24 0.00049 0.00044 0.00079
Br25 -0.00074 -0.00120 -0.00009
Br26 -0.02308 0.04347 -0.00001
Br27 -0.00285 -0.00033 -0.00387
Br28 -0.00067 -0.00064 -0.00071
Br29 0.00036 0.00022 0.00035
Br30 -0.00038 -0.00011 -0.00041
Br31 -0.00046 0.00113 0.00076
Br32 0.00012 -0.00131 0.00082
Br33 -0.00008 -0.00004 0.00001
Br34 0.00032 -0.00022 -0.00040
Br35 -0.00025 -0.00004 0.00026
Br36 -0.00033 0.00025 0.00017
Te1 -0.00089 0.00225 -0.00036
Te2 -0.00160 0.00032 0.00111
Te3 0.00171 -0.00040 0.00143
Te4 0.00349 -0.00175 -0.00089
Te5 0.01878 -0.01721 -0.00094
Te6 0.00170 0.00098 -0.00029
Er1 -0.00029 0.00040 0.00020
Er2 -0.00073 -0.00013 0.00167
Er3 0.00111 0.00087 -0.00099
Er4 0.00016 0.00059 -0.00041
Er5 0.00147 -0.00042 -0.00131
Er6 -0.00040 0.00145 -0.00218

Br26 moved by 0.00296 0.00002 0.01471
Cl1 -0.00036 -0.00036 0.00073
Cl2 -0.00020 -0.00069 0.00110
Cl3 -0.00071 -0.00036 0.00092
Cl4 -0.00017 0.00080 0.00127
Cl5 0.00067 0.00066 0.00029
Cl6 0.00058 -0.00284 -0.00157
Cl7 -0.00112 -0.00095 0.00097
Cl8 -0.00002 -0.00042 -0.00018
K1 0.00047 0.00050 -0.00052
K2 0.00202 0.00298 0.00450
Br1 0.00049 0.00003 -0.00009
Br2 -0.00030 0.00234 -0.00051
Br3 -0.00075 0.00173 0.00007
Br4 -0.00031 -0.00048 0.00015
Br5 -0.00124 -0.00019 0.00222
Br6 -0.00062 -0.00224 0.00001
Br7 -0.00074 0.00034 0.00216
Br8 0.00052 0.00013 0.00025
Br9 0.00064 -0.00077 0.00009
Br10 -0.00050 0.00014 0.00017
Br11 0.00265 -0.00027 0.00244
Br12 0.00015 -0.00014 0.00082
Br13 0.00060 -0.00045 -0.00157
Br14 0.00040 -0.00030 -0.00156
Br15 0.00718 -0.00415 0.00592
Br16 0.00496 -0.00296 0.00030
Br17 -0.00074 0.00035 0.00026
Br18 -0.00046 0.00012 0.00136
Br19 -0.00061 0.00123 0.00047
Br20 -0.00446 0.00094 0.00040
Br21 0.00105 0.00045 -0.00065
Br22 0.00090 -0.00092 -0.00111
Br23 -0.00208 -0.00113 -0.00060
Br24 0.00044 0.00056 0.00088
Br25 -0.00051 -0.00104 0.00002
Br26 -0.02439 0.00886 -0.02607
Br27 0.00056 0.00173 -0.00115
Br28 -0.00076 -0.00081 -0.00060
Br29 0.00042 0.00019 0.00032
Br30 -0.00033 -0.00001 -0.00036
Br31 -0.00032 0.00142 0.00080
Br32 0.00003 -0.00128 0.00074
Br33 -0.00027 -0.00053 0.00007
Br34 -0.00122 0.00133 0.00274
Br35 -0.00028 -0.00010 0.00036
Br36 -0.00039 0.00070 -0.00007
Te1 -0.00082 0.00208 0.00013
Te2 -0.00154 -0.00084 0.00071
Te3 0.00155 -0.00232 -0.00053
Te4 0.00387 0.00017 -0.00095
Te5 0.01268 -0.00440 0.00880
Te6 0.00152 0.00059 -0.00124
Er1 -0.00038 0.00066 0.00015
Er2 -0.00068 -0.00085 0.00198
Er3 0.00166 -0.00069 -0.00028
Er4 0.00037 0.00084 -0.00146
Er5 0.00143 -0.00014 -0.00196
Er6 -0.00055 0.00080 -0.00154

Br26 moved by -0.00296 -0.00002 -0.01471
Cl1 -0.00010 0.00014 0.00105
Cl2 -0.00055 -0.00102 0.00063
Cl3 -0.00043 -0.00055 0.00044
Cl4 -0.00016 0.00077 0.00175
Cl5 0.00073 0.00080 0.00076
Cl6 0.00081 -0.00072 -0.00034
Cl7 -0.00144 -0.00092 0.00170
Cl8 -0.00009 -0.00004 -0.00014
K1 0.00051 0.00043 -0.00032
K2 -0.00102 -0.00394 -0.00478
Br1 0.00073 -0.00020 -0.00079
Br2 -0.00064 0.00220 -0.00100
Br3 -0.00067 0.00096 0.00010
Br4 0.00000 -0.00072 0.00031
Br5 0.00008 0.00204 -0.00222
Br6 -0.00043 -0.00166 -0.00005
Br7 0.00017 0.00023 0.00103
Br8 0.00040 0.00074 0.00008
Br9 0.00087 -0.00088 0.00022
Br10 -0.00020 -0.00001 -0.00048
Br11 -0.00278 0.00154 -0.00227
Br12 -0.00030 -0.00057 -0.00015
Br13 0.00072 -0.00051 -0.00160
Br14 0.00059 -0.00028 -0.00209
Br15 -0.00849 0.00427 -0.00305
Br16 -0.00415 0.00328 0.00054
Br17 -0.00067 0.00041 0.00011
Br18 -0.00031 0.00000 0.00048
Br19 -0.00048 0.00083 -0.00032
Br20 0.00374 -0.00356 0.00078
Br21 0.00076 0.00059 -0.00092
Br22 0.00093 -0.00094 -0.00104
Br23 -0.00005 0.00061 0.00225
Br24 0.00032 0.00077 0.00070
Br25 -0.00059 -0.00102 -0.00019
Br26 0.02270 -0.00874 0.02535
Br27 -0.00221 -0.00034 -0.00292
Br28 -0.00141 -0.00093 -0.00197
Br29 0.00038 0.00030 -0.00004
Br30 -0.00022 0.00010 -0.00002
Br31 -0.00008 0.00153 0.00099
Br32 -0.00023 -0.00103 0.00049
Br33 0.00020 0.00000 -0.00046
Br34 0.00108 -0.00108 -0.00246
Br35 -0.00018 -0.00032 -0.00024
Br36 -0.00055 0.00113 0.00012
Te1 -0.00087 0.00063 0.00106
Te2 -0.00216 0.00008 0.00033
Te3 0.00171 0.00011 -0.00016
Te4 0.00107 0.00173 0.00227
Te5 -0.00919 0.00376 -0.01323
Te6 0.00149 0.00020 0.00057
Er1 -0.00019 0.00031 0.00136
Er2 -0.00089 -0.00145 0.00154
Er3 0.00026 -0.00076 -0.00225
Er4 0.00012 0.00202 0.00097
Er5 0.00134 0.00062 -0.00017
Er6 0.00005 -0.00091 -0.00230

Br27 moved by 0.01500 0.00000 0.00004
Cl1 0.00444 -0.00557 0.00240
Cl2 -0.00031 -0.00112 0.00103
Cl3 -0.00050 -0.00062 0.00094
Cl4 -0.00208 0.00247 0.00093
Cl5 -0.00095 -0.00025 0.00181
Cl6 0.00637 -0.00059 -0.00079
Cl7 0.00494 -0.00298 -0.00556
Cl8 -0.00015 -0.00078 0.00072
K1 0.00046 0.00011 0.00043
K2 0.00042 -0.00065 -0.00039
Br1 0.00070 -0.00024 -0.00010
Br2 -0.00020 0.00173 -0.00039
Br3 -0.00064 0.00113 0.00013
Br4 -0.00118 -0.00047 -0.00046
Br5 -0.00093 0.00117 0.00014
Br6 -0.00080 -0.00243 0.00000
Br7 -0.00063 0.00037 0.00216
Br8 0.00024 0.00011 0.00000
Br9 0.00100 -0.00101 0.00037
Br10 -0.00042 -0.00032 -0.00028
Br11 -0.00033 0.00066 0.00059
Br12 0.00252 -0.00106 0.00582
Br13 0.00050 -0.00054 -0.00116
Br14 0.00069 -0.00031 -0.00236
Br15 -0.00048 0.00119 0.00051
Br16 0.00042 0.00039 0.00026
Br17 -0.00031 0.00079 0.00031
Br18 -0.00042 0.00016 0.00165
Br19 -0.00123 0.00297 0.00129
Br20 -0.00033 -0.00129 0.00050
Br21 0.00096 0.00049 -0.00096
Br22 0.00090 -0.00098 -0.00081
Br23 -0.00128 -0.00040 0.00072
Br24 0.00024 0.00100 0.00104
Br25 0.00027 -0.00041 0.00015
Br26 0.00030 0.00201 0.00088
Br27 -0.03468 0.03203 -0.00826
Br28 -0.00092 -0.00102 -0.00062
Br29 0.00059 0.00010 -0.00012
Br30 -0.00048 -0.00011 0.00014
Br31 -0.00003 0.00131 0.00105
Br32 -0.00030 -0.00123 0.00047
Br33 -0.00002 -0.00028 -0.00016
Br34 0.00447 -0.00272 0.00449
Br35 -0.00025 -0.00050 -0.00005
Br36 -0.00026 0.00012 0.00062
Te1 -0.00056 0.00224 0.00167
Te2 -0.00192 0.00008 -0.00043
Te3 -0.00064 -0.00343 -0.00729
Te4 0.00269 0.00054 -0.00129
Te5 0.00337 -0.00068 -0.00077
Te6 0.00085 -0.00075 -0.00213
Er1 -0.00027 0.00106 0.00116
Er2 -0.00080 -0.00029 0.00055
Er3 0.01713 -0.02476 0.00482
Er4 0.00015 0.00175 -0.00132
Er5 0.00133 0.00122 -0.00138
Er6 -0.00163 0.00059 -0.00266

Br27 moved by -0.01500 0.00000 -0.00004
Cl1 -0.00486 0.00534 -0.00061
Cl2 -0.00044 -0.00059 0.00069
Cl3 -0.00064 -0.00029 0.00041
Cl4 0.00175 -0.00086 0.00208
Cl5 0.00233 0.00173 -0.00078
Cl6 -0.00503 -0.00306 -0.00104
Cl7 -0.00744 0.00105 0.00818
Cl8 0.00004 0.00033 -0.00103
K1 0.00053 0.00083 -0.00126
K2 0.00047 -0.00054 -0.00010
Br1 0.00051 0.00006 -0.00079
Br2 -0.00074 0.00282 -0.00112
Br3 -0.00079 0.00155 0.00003
Br4 0.00090 -0.00073 0.00096
Br5 -0.00022 0.00072 -0.00020
Br6 -0.00025 -0.00147 -0.00004
Br7 0.00006 0.00020 0.00102
Br8 0.00068 0.00076 0.00032
Br9 0.00052 -0.00064 -0.00006
Br10 -0.00028 0.00044 -0.00004
Br11 0.00012 0.00064 -0.00047
Br12 -0.00270 0.00036 -0.00522
Br13 0.00082 -0.00043 -0.00201
Br14 0.00031 -0.00027 -0.00129
Br15 -0.00059 -0.00126 0.00257
Br16 0.00036 0.00001 0.00057
Br17 -0.00111 -0.00004 0.00006
Br18 -0.00035 -0.00005 0.00018
Br19 0.00015 -0.00092 -0.00115
Br20 -0.00032 -0.00138 0.00063
Br21 0.00085 0.00055 -0.00062
Br22 0.00093 -0.00088 -0.00133
Br23 -0.00087 -0.00008 0.00094
Br24 0.00052 0.00033 0.00054
Br25 -0.00138 -0.00165 -0.00032
Br26 -0.00201 -0.00162 -0.00148
Br27 0.03295 -0.02958 0.00417
Br28 -0.00126 -0.00071 -0.00196
Br29 0.00021 0.00039 0.00039
Br30 -0.00007 0.00021 -0.00052
Br31 -0.00036 0.00165 0.00074
Br32 0.00009 -0.00107 0.00076
Br33 -0.00004 -0.00025 -0.00024
Br34 -0.00477 0.00309 -0.00423
Br35 -0.00022 0.00007 0.00016
Br36 -0.00068 0.00171 -0.00057
Te1 -0.00113 0.00047 -0.00047
Te2 -0.00178 -0.00084 0.00147
Te3 0.00378 0.00120 0.00660
Te4 0.00225 0.00137 0.00262
Te5 0.00011 0.00000 -0.00375
Te6 0.00215 0.00154 0.00148
Er1 -0.00030 -0.00008 0.00035
Er2 -0.00078 -0.00202 0.00297
Er3 -0.01489 0.02223 -0.00713
Er4 0.00035 0.00111 0.00084
Er5 0.00144 -0.00073 -0.00074
Er6 0.00109 -0.00071 -0.00118

Br27 moved by 0.00298 0.01470 0.00001
Cl1 -0.00383 0.00568 -0.00060
Cl2 -0.00036 -0.00075 0.00087
Cl3 -0.00060 -0.00040 0.00085
Cl4 0.00294 0.01096 0.00158
Cl5 0.00121 0.00309 -0.00365
Cl6 0.00028 -0.00308 -0.00292
Cl7 -0.00538 -0.00151 0.00508
Cl8 0.00009 0.00055 -0.00144
K1 0.00045 0.00026 -0.00105
K2 0.00035 -0.00090 -0.00100
Br1 0.00058 -0.00008 -0.00038
Br2 -0.00034 0.00219 -0.00065
Br3 -0.00086 0.00194 0.00002
Br4 -0.00097 -0.00154 -0.00183
Br5 -0.00011 0.00076 -0.00004
Br6 -0.00013 -0.00076 -0.00013
Br7 -0.00038 0.00029 0.00196
Br8 0.00082 0.00123 0.00032
Br9 0.00040 -0.00034 -0.00011
Br10 -0.00013 0.00044 -0.00026
Br11 0.00071 0.00080 0.00144
Br12 0.00030 -0.00116 0.00165
Br13 0.00072 -0.00041 -0.00177
Br14 0.00043 -0.00026 -0.00157
Br15 0.00153 0.00567 0.00039
Br16 -0.00049 0.00082 0.00028
Br17 -0.00074 0.00036 0.00025
Br18 -0.00048 0.00013 0.00127
Br19 -0.00059 0.00065 0.00022
Br20 -0.00045 -0.00181 0.00226
Br21 0.00036 0.00087 -0.00090
Br22 0.00123 -0.00069 -0.00128
Br23 -0.00027 0.00097 0.00099
Br24 0.00040 0.00060 0.00081
Br25 -0.00057 -0.00113 -0.00003
Br26 0.00093 0.00124 0.00066
Br27 0.02187 -0.06835 0.00506
Br28 -0.00087 -0.00110 -0.00077
Br29 0.00015 0.00050 0.00026
Br30 0.00004 0.00035 -0.00043
Br31 -0.00016 0.00203 0.00090
Br32 -0.00015 -0.00071 0.00054
Br33 -0.00024 -0.00120 0.00024
Br34 -0.00316 -0.00058 -0.00297
Br35 -0.00018 0.00003 0.00007
Br36 -0.00055 0.00203 -0.00103
Te1 -0.00074 -0.00130 0.00024
Te2 -0.00200 -0.00181 0.00094
Te3 0.00662 0.00902 0.00611
Te4 0.00126 0.00277 -0.00108
Te5 0.00127 -0.00524 -0.00569
Te6 0.00173 0.00056 -0.00104
Er1 -0.00039 -0.00048 0.00075
Er2 -0.00085 -0.00271 0.00333
Er3 -0.02104 0.04080 -0.00735
Er4 0.00017 0.00136 -0.00063
Er5 0.00141 0.00004 -0.00097
Er6 -0.00124 -0.00068 0.00220

Br27 moved by -0.00298 -0.01470 -0.00001
Cl1 0.00336 -0.00592 0.00238
Cl2 -0.00039 -0.00097 0.00086
Cl3 -0.00054 -0.00052 0.00051
Cl4 -0.00333 -0.00970 0.00140
Cl5 0.00021 -0.00165 0.00474
Cl6 0.00111 -0.00048 0.00104
Cl7 0.00284 -0.00033 -0.00242
Cl8 -0.00021 -0.00100 0.00112
K1 0.00054 0.00065 0.00021
K2 0.00054 -0.00029 0.00050
Br1 0.00063 -0.00010 -0.00050
Br2 -0.00059 0.00234 -0.00085
Br3 -0.00057 0.00075 0.00014
Br4 0.00066 0.00032 0.00232
Br5 -0.00103 0.00113 -0.00002
Br6 -0.00091 -0.00313 0.00010
Br7 -0.00019 0.00028 0.00124
Br8 0.00011 -0.00035 -0.00001
Br9 0.00111 -0.00131 0.00042
Br10 -0.00057 -0.00032 -0.00006
Br11 -0.00091 0.00050 -0.00130
Br12 -0.00042 0.00044 -0.00092
Br13 0.00059 -0.00056 -0.00140
Br14 0.00057 -0.00032 -0.00210
Br15 -0.00250 -0.00550 0.00260
Br16 0.00125 -0.00041 0.00054
Br17 -0.00066 0.00040 0.00013
Br18 -0.00030 -0.00001 0.00059
Br19 -0.00051 0.00145 -0.00004
Br20 -0.00021 -0.00088 -0.00108
Br21 0.00144 0.00017 -0.00068
Br22 0.00061 -0.00117 -0.00086
Br23 -0.00185 -0.00140 0.00068
Br24 0.00036 0.00074 0.00077
Br25 -0.00052 -0.00092 -0.00014
Br26 -0.00262 -0.00088 -0.00125
Br27 -0.02501 0.07153 -0.00935
Br28 -0.00131 -0.00065 -0.00179
Br29 0.00065 -0.00001 0.00001
Br30 -0.00059 -0.00024 0.00006
Br31 -0.00023 0.00093 0.00089
Br32 -0.00006 -0.00159 0.00069
Br33 0.00017 0.00065 -0.00063
Br34 0.00294 0.00084 0.00335
Br35 -0.00028 -0.00046 0.00003
Br36 -0.00038 -0.00019 0.00108
Te1 -0.00094 0.00399 0.00098
Te2 -0.00171 0.00103 0.00008
Te3 -0.00351 -0.01116 -0.00703
Te4 0.00366 -0.00082 0.00236
Te5 0.00218 0.00446 0.00113
Te6 0.00126 0.00022 0.00034
Er1 -0.00018 0.00146 0.00077
Er2 -0.00072 0.00039 0.00018
Er3 0.02453 -0.04393 0.00530
Er4 0.00032 0.00152 0.00013
Er5 0.00136 0.00048 -0.00115
Er6 0.00074 0.00050 -0.00605

Br27 moved by 0.00296 0.00002 0.01471
Cl1 0.00186 -0.00335 0.00188
Cl2 -0.00015 -0.00116 0.00125
Cl3 -0.00054 -0.00063 0.00134
Cl4 -0.00075 0.00195 -0.00099
Cl5 -0.00041 -0.00438 0.00341
Cl6 0.00174 -0.00302 -0.00069
Cl7 0.00035 0.00169 -0.00329
Cl8 -0.00020 -0.00091 0.00061
K1 0.00038 -0.00052 -0.00012
K2 0.00041 -0.00086 -0.00071
Br1 0.00076 -0.00031 0.00031
Br2 -0.00005 0.00123 0.00009
Br3 -0.00064 0.00124 0.00013
Br4 -0.00091 -0.00119 0.00701
Br5 -0.00097 0.00116 0.00007
Br6 -0.00058 -0.00194 0.00001
Br7 -0.00112 0.00062 0.00304
Br8 0.00034 0.00035 0.00002
Br9 0.00100 -0.00102 0.00039
Br10 -0.00037 -0.00031 -0.00035
Br11 0.00081 0.00089 0.00510
Br12 0.00318 -0.00153 0.00744
Br13 0.00042 -0.00055 -0.00095
Br14 0.00079 -0.00028 -0.00257
Br15 -0.00074 -0.00091 0.00026
Br16 -0.00014 0.00079 0.00002
Br17 -0.00015 0.00101 0.00049
Br18 -0.00052 0.00027 0.00249
Br19 -0.00149 0.00350 0.00198
Br20 -0.00033 -0.00133 0.00095
Br21 0.00077 0.00060 -0.00104
Br22 0.00102 -0.00091 -0.00075
Br23 -0.00084 0.00038 0.00071
Br24 0.00023 0.00110 0.00121
Br25 0.00073 -0.00012 0.00046
Br26 0.00051 0.00213 0.00058
Br27 -0.01325 0.01514 -0.02903
Br28 -0.00036 -0.00116 0.00056
Br29 0.00058 0.00014 -0.00015
Br30 -0.00050 -0.00010 0.00018
Br31 0.00009 0.00144 0.00115
Br32 -0.00039 -0.00108 0.00039
Br33 -0.00004 -0.00084 0.00019
Br34 0.00422 -0.00320 0.00271
Br35 -0.00026 -0.00054 -0.00001
Br36 -0.00034 0.00008 0.00036
Te1 -0.00068 0.00128 0.00205
Te2 -0.00210 -0.00017 -0.00084
Te3 -0.00197 -0.00019 -0.00369
Te4 0.00099 0.00134 -0.00345
Te5 0.00302 -0.00425 -0.00048
Te6 0.00049 -0.00124 -0.00404
Er1 -0.00031 0.00094 0.00120
Er2 -0.00074 -0.00027 0.00063
Er3 0.00570 -0.00732 0.00796
Er4 -0.00008 0.00160 -0.00282
Er5 0.00131 0.00174 -0.00186
Er6 0.00022 0.00300 -0.00079

Br27 moved by -0.00296 -0.00002 -0.01471
Cl1 -0.00237 0.00321 -0.00011
Cl2 -0.00060 -0.00054 0.00047
Cl3 -0.00060 -0.00027 0.00001
Cl4 0.00043 -0.00030 0.00402
Cl5 0.00180 0.00575 -0.00232
Cl6 -0.00034 -0.00056 -0.00122
Cl7 -0.00296 -0.00357 0.00605
Cl8 0.00009 0.00046 -0.00094
K1 0.00061 0.00147 -0.00073
K2 0.00049 -0.00032 0.00023
Br1 0.00045 0.00014 -0.00120
Br2 -0.00090 0.00333 -0.00162
Br3 -0.00078 0.00145 0.00003
Br4 0.00064 0.00001 -0.00681
Br5 -0.00017 0.00073 -0.00013
Br6 -0.00046 -0.00196 -0.00005
Br7 0.00056 -0.00005 0.00014
Br8 0.00059 0.00053 0.00031
Br9 0.00051 -0.00063 -0.00008
Br10 -0.00033 0.00044 0.00004
Br11 -0.00105 0.00043 -0.00484
Br12 -0.00343 0.00084 -0.00697
Br13 0.00090 -0.00042 -0.00222
Br14 0.00020 -0.00030 -0.00108
Br15 -0.00033 0.00083 0.00282
Br16 0.00092 -0.00039 0.00081
Br17 -0.00127 -0.00026 -0.00012
Br18 -0.00025 -0.00016 -0.00067
Br19 0.00042 -0.00147 -0.00184
Br20 -0.00032 -0.00133 0.00017
Br21 0.00104 0.00044 -0.00053
Br22 0.00081 -0.00095 -0.00140
Br23 -0.00131 -0.00086 0.00095
Br24 0.00054 0.00022 0.00037
Br25 -0.00185 -0.00196 -0.00064
Br26 -0.00222 -0.00176 -0.00119
Br27 0.01203 -0.01365 0.02575
Br28 -0.00183 -0.00057 -0.00315
Br29 0.00022 0.00034 0.00043
Br30 -0.00005 0.00021 -0.00056
Br31 -0.00049 0.00152 0.00063
Br32 0.00019 -0.00122 0.00085
Br33 -0.00002 0.00030 -0.00059
Br34 -0.00450 0.00355 -0.00235
Br35 -0.00021 0.00012 0.00012
Br36 -0.00059 0.00176 -0.00033
Te1 -0.00102 0.00141 -0.00086
Te2 -0.00160 -0.00059 0.00190
Te3 0.00502 -0.00217 0.00263
Te4 0.00392 0.00059 0.00482
Te5 0.00047 0.00359 -0.00401
Te6 0.00253 0.00206 0.00341
Er1 -0.00027 0.00003 0.00030
Er2 -0.00083 -0.00205 0.00291
Er3 -0.00375 0.00574 -0.01067
Er4 0.00059 0.00125 0.00235
Er5 0.00146 -0.00128 -0.00027
Er6 -0.00071 -0.00315 -0.00300

Br28 moved by 0.01500 0.00000 0.00004
Cl1 -0.00017 0.00013 0.00103
Cl2 0.00418 0.00411 0.00193
Cl3 -0.00212 -0.00196 0.00001
Cl4 -0.00011 0.00093 0.00175
Cl5 0.00075 0.00093 0.00089
Cl6 0.00093 -0.00133 -0.00061
Cl7 -0.00156 -0.00098 0.00185
Cl8 -0.00013 0.00022 -0.00023
K1 0.00048 0.00050 -0.00053
K2 0.00046 -0.00034 0.00045
Br1 -0.00038 0.00074 0.00077
Br2 0.00588 0.00075 -0.00112
Br3 -0.00096 0.00180 0.00009
Br4 -0.00042 -0.00076 0.00034
Br5 -0.00129 0.00081 -0.00075
Br6 -0.00045 -0.00173 0.00003
Br7 0.00596 0.00240 -0.00503
Br8 0.00068 0.00065 0.00035
Br9 0.00056 -0.00051 0.00001
Br10 -0.00050 0.00048 0.00053
Br11 0.00243 0.00133 0.00529
Br12 -0.00016 -0.00030 0.00082
Br13 0.00083 -0.00045 -0.00207
Br14 0.00037 -0.00025 -0.00147
Br15 -0.00057 -0.00009 0.00213
Br16 0.00077 -0.00019 0.00053
Br17 -0.00064 0.00024 0.00006
Br18 -0.00036 -0.00114 -0.00007
Br19 -0.00054 0.00098 -0.00004
Br20 -0.00083 -0.00317 0.00156
Br21 0.00088 0.00058 -0.00057
Br22 0.00098 -0.00089 -0.00121
Br23 -0.00122 -0.00054 0.00104
Br24 0.00019 0.00082 0.00068
Br25 0.00036 -0.00234 0.00082
Br26 -0.00016 -0.00040 -0.00012
Br27 -0.00065 0.00090 -0.00131
Br28 -0.03511 -0.03320 -0.00586
Br29 0.00022 0.00039 0.00039
Br30 -0.00010 0.00019 -0.00040
Br31 -0.00036 0.00156 0.00077
Br32 0.00003 -0.00099 0.00074
Br33 0.00366 0.00220 0.00366
Br34 -0.00007 0.00012 0.00023
Br35 -0.00006 0.00050 0.00059
Br36 -0.00049 0.00117 -0.00006
Te1 -0.00093 0.00088 -0.00018
Te2 -0.00161 -0.00124 0.00145
Te3 0.00165 -0.00082 -0.00199
Te4 -0.00037 0.00356 -0.00614
Te5 0.00120 0.00074 -0.00392
Te6 0.00290 0.00051 0.00109
Er1 -0.00027 -0.00026 -0.00021
Er2 -0.00078 -0.00176 0.00210
Er3 0.00092 -0.00106 -0.00226
Er4 0.01619 0.02714 0.00635
Er5 0.00022 -0.00054 -0.00185
Er6 -0.00031 -0.00100 -0.00232

Br28 moved by -0.01500 0.00000 -0.00004
Cl1 -0.00028 -0.00035 0.00075
Cl2 -0.00491 -0.00583 -0.00020
Cl3 0.00099 0.00102 0.00134
Cl4 -0.00023 0.00065 0.00127
Cl5 0.00065 0.00052 0.00016
Cl6 0.00047 -0.00224 -0.00129
Cl7 -0.00099 -0.00089 0.00082
Cl8 0.00002 -0.00068 -0.00009
K1 0.00051 0.00043 -0.00031
K2 0.00044 -0.00085 -0.00095
Br1 0.00159 -0.00094 -0.00167
Br2 -0.00691 0.00390 -0.00030
Br3 -0.00047 0.00088 0.00007
Br4 0.00010 -0.00044 0.00012
Br5 0.00017 0.00107 0.00072
Br6 -0.00060 -0.00217 -0.00007
Br7 -0.00647 -0.00178 0.00817
Br8 0.00025 0.00022 -0.00003
Br9 0.00096 -0.00114 0.00030
Br10 -0.00021 -0.00035 -0.00085
Br11 -0.00266 -0.00003 -0.00520
Br12 0.00002 -0.00041 -0.00017
Br13 0.00049 -0.00052 -0.00110
Br14 0.00063 -0.00033 -0.00218
Br15 -0.00049 0.00003 0.00094
Br16 0.00000 0.00059 0.00029
Br17 -0.00077 0.00052 0.00031
Br18 -0.00042 0.00126 0.00191
Br19 -0.00055 0.00108 0.00018
Br20 0.00018 0.00051 -0.00043
Br21 0.00093 0.00046 -0.00101
Br22 0.00085 -0.00097 -0.00093
Br23 -0.00094 0.00006 0.00061
Br24 0.00057 0.00052 0.00090
Br25 -0.00143 0.00026 -0.00098
Br26 -0.00159 0.00075 -0.00050
Br27 -0.00098 0.00051 -0.00275
Br28 0.03288 0.03041 0.00318
Br29 0.00058 0.00010 -0.00012
Br30 -0.00045 -0.00009 0.00003
Br31 -0.00004 0.00139 0.00101
Br32 -0.00024 -0.00132 0.00049
Br33 -0.00382 -0.00281 -0.00417
Br34 -0.00012 0.00015 0.00016
Br35 -0.00040 -0.00093 -0.00048
Br36 -0.00044 0.00066 0.00010
Te1 -0.00076 0.00183 0.00139
Te2 -0.00209 0.00048 -0.00041
Te3 0.00162 -0.00138 0.00134
Te4 0.00520 -0.00162 0.00746
Te5 0.00229 -0.00144 -0.00059
Te6 0.00009 0.00026 -0.00174
Er1 -0.00031 0.00124 0.00173
Er2 -0.00079 -0.00055 0.00142
Er3 0.00099 -0.00039 -0.00027
Er4 -0.01543 -0.02322 -0.00661
Er5 0.00253 0.00102 -0.00026
Er6 -0.00019 0.00088 -0.00152

Br28 moved by 0.00298 0.01470 0.00001
Cl1 -0.00021 0.00010 0.00095
Cl2 0.00550 0.00714 0.00252
Cl3 -0.00427 0.00802 0.00076
Cl4 -0.00011 0.00090 0.00145
Cl5 0.00076 0.00082 0.00068
Cl6 0.00070 -0.00163 -0.00085
Cl7 -0.00135 -0.00097 0.00124
Cl8 -0.00026 0.00033 -0.00007
K1 0.00057 0.00023 0.00028
K2 0.00050 -0.00065 0.00058
Br1 -0.00032 0.00215 0.00352
Br2 0.00184 0.00064 0.00135
Br3 -0.00119 0.00266 0.00020
Br4 -0.00066 -0.00080 0.00021
Br5 0.00017 0.00004 0.00161
Br6 -0.00034 -0.00126 0.00007
Br7 0.00680 0.00041 -0.00478
Br8 0.00089 0.00106 0.00049
Br9 0.00036 0.00006 -0.00005
Br10 -0.00058 0.00092 0.00118
Br11 0.00077 0.00021 0.00138
Br12 -0.00082 -0.00011 -0.00057
Br13 0.00082 -0.00042 -0.00209
Br14 0.00039 -0.00020 -0.00153
Br15 -0.00046 0.00001 0.00154
Br16 0.00060 0.00000 0.00042
Br17 0.00019 0.00096 0.00021
Br18 -0.00228 0.00499 0.00150
Br19 -0.00039 0.00051 -0.00161
Br20 -0.00051 -0.00264 0.00102
Br21 0.00058 0.00078 -0.00050
Br22 0.00145 -0.00054 -0.00101
Br23 -0.00116 -0.00043 0.00092
Br24 -0.00044 0.00177 0.00061
Br25 -0.00178 -0.00064 -0.00053
Br26 -0.00050 -0.00022 -0.00025
Br27 -0.00093 0.00055 -0.00214
Br28 -0.04024 -0.08711 -0.01149
Br29 0.00003 0.00060 0.00040
Br30 0.00004 0.00035 -0.00039
Br31 -0.00022 0.00192 0.00093
Br32 -0.00009 -0.00055 0.00066
Br33 0.00410 0.00005 0.00436
Br34 0.00011 -0.00075 -0.00017
Br35 -0.00009 0.00115 0.00123
Br36 -0.00052 0.00124 -0.00002
Te1 -0.00079 -0.00028 -0.00008
Te2 -0.00188 -0.00327 0.00125
Te3 0.00266 0.00075 0.00063
Te4 -0.00434 0.01160 -0.00929
Te5 0.00127 0.00029 -0.00251
Te6 0.00257 -0.00441 0.00373
Er1 -0.00020 -0.00136 -0.00099
Er2 -0.00072 -0.00230 0.00182
Er3 0.00099 -0.00091 -0.00145
Er4 0.03157 0.05940 0.01017
Er5 0.00174 -0.00046 -0.00533
Er6 -0.00032 -0.00069 -0.00221

Br28 moved by -0.00298 -0.01470 -0.00001
Cl1 -0.00025 -0.00032 0.00083
Cl2 -0.00617 -0.00874 -0.00079
Cl3 0.00306 -0.00873 0.00057
Cl4 -0.00022 0.00068 0.00158
Cl5 0.00064 0.00064 0.00039
Cl6 0.00070 -0.00193 -0.00104
Cl7 -0.00122 -0.00090 0.00144
Cl8 0.00014 -0.00078 -0.00026
K1 0.00042 0.00070 -0.00112
K2 0.00040 -0.00052 -0.00107
Br1 0.00153 -0.00231 -0.00436
Br2 -0.00273 0.00386 -0.00286
Br3 -0.00024 0.00002 -0.00004
Br4 0.00035 -0.00040 0.00025
Br5 -0.00131 0.00187 -0.00164
Br6 -0.00070 -0.00264 -0.00011
Br7 -0.00727 0.00014 0.00788
Br8 0.00004 -0.00019 -0.00017
Br9 0.00115 -0.00172 0.00035
Br10 -0.00012 -0.00079 -0.00149
Br11 -0.00092 0.00111 -0.00113
Br12 0.00068 -0.00060 0.00124
Br13 0.00051 -0.00055 -0.00109
Br14 0.00060 -0.00038 -0.00212
Br15 -0.00061 -0.00007 0.00155
Br16 0.00019 0.00039 0.00041
Br17 -0.00161 -0.00021 0.00017
Br18 0.00159 -0.00505 0.00026
Br19 -0.00070 0.00156 0.00179
Br20 -0.00016 -0.00007 0.00014
Br21 0.00123 0.00026 -0.00107
Br22 0.00038 -0.00133 -0.00114
Br23 -0.00100 -0.00005 0.00074
Br24 0.00123 -0.00048 0.00097
Br25 0.00070 -0.00141 0.00035
Br26 -0.00123 0.00056 -0.00035
Br27 -0.00069 0.00086 -0.00189
Br28 0.03562 0.08178 0.00833
Br29 0.00077 -0.00011 -0.00012
Br30 -0.00059 -0.00025 0.00000
Br31 -0.00018 0.00103 0.00085
Br32 -0.00011 -0.00176 0.00057
Br33 -0.00428 -0.00061 -0.00486
Br34 -0.00029 0.00104 0.00056
Br35 -0.00038 -0.00157 -0.00111
Br36 -0.00041 0.00060 0.00006
Te1 -0.00091 0.00299 0.00126
Te2 -0.00182 0.00251 -0.00019
Te3 0.00059 -0.00297 -0.00132
Te4 0.00910 -0.00978 0.01040
Te5 0.00221 -0.00097 -0.00206
Te6 0.00038 0.00526 -0.00442
Er1 -0.00037 0.00234 0.00248
Er2 -0.00086 -0.00001 0.00171
Er3 0.00092 -0.00055 -0.00111
Er4 -0.02861 -0.05298 -0.00977
Er5 0.00101 0.00100 0.00318
Er6 -0.00018 0.00054 -0.00163

Br28 moved by 0.00296 0.00002 0.01471
Cl1 -0.00005 0.00021 0.00122
Cl2 0.00186 0.00248 0.00162
Cl3 -0.00117 -0.00144 -0.00168
Cl4 -0.00012 0.00097 0.00215
Cl5 0.00083 0.00110 0.00134
Cl6 0.00107 -0.00088 -0.00013
Cl7 -0.00199 -0.00118 0.00270
Cl8 -0.00012 0.00031 -0.00027
K1 0.00048 0.00070 -0.00086
K2 0.00036 0.00029 -0.00006
Br1 -0.00022 0.00416 0.00182
Br2 0.00028 0.00387 -0.00045
Br3 -0.00075 0.00133 0.00009
Br4 -0.00049 -0.00076 0.00031
Br5 -0.00146 0.00156 0.00510
Br6 -0.00044 -0.00179 0.00003
Br7 0.00092 -0.00245 -0.00223
Br8 0.00072 0.00072 0.00040
Br9 0.00064 -0.00072 0.00002
Br10 -0.00054 0.00062 0.00055
Br11 0.00331 0.00186 0.00727
Br12 0.00085 -0.00049 0.00407
Br13 0.00095 -0.00046 -0.00232
Br14 0.00027 -0.00024 -0.00121
Br15 -0.00069 -0.00017 0.00295
Br16 0.00097 -0.00044 0.00074
Br17 -0.00117 -0.00016 -0.00013
Br18 -0.00059 0.00084 -0.00038
Br19 -0.00055 0.00106 0.00042
Br20 -0.00118 -0.00375 0.00232
Br21 0.00099 0.00052 -0.00047
Br22 0.00080 -0.00101 -0.00131
Br23 -0.00124 -0.00068 0.00123
Br24 0.00058 0.00012 0.00066
Br25 0.00051 -0.00245 0.00056
Br26 0.00033 -0.00072 0.00020
Br27 -0.00013 0.00112 -0.00017
Br28 -0.01204 -0.01628 -0.02461
Br29 0.00018 0.00040 0.00047
Br30 -0.00009 0.00016 -0.00045
Br31 -0.00046 0.00142 0.00067
Br32 0.00017 -0.00108 0.00086
Br33 0.00376 0.00291 0.00209
Br34 -0.00007 0.00062 0.00052
Br35 -0.00013 0.00063 0.00042
Br36 -0.00051 0.00124 -0.00001
Te1 -0.00113 0.00102 -0.00071
Te2 -0.00172 -0.00036 0.00193
Te3 0.00016 -0.00152 -0.00439
Te4 -0.00158 0.00029 -0.00297
Te5 0.00081 0.00134 -0.00599
Te6 0.00259 0.00398 0.00142
Er1 -0.00022 -0.00037 -0.00028
Er2 -0.00082 -0.00173 0.00217
Er3 0.00076 -0.00107 -0.00375
Er4 0.00523 0.00857 0.00928
Er5 0.00160 -0.00259 0.00009
Er6 -0.00032 -0.00161 -0.00286

Br28 moved by -0.00296 -0.00002 -0.01471
Cl1 -0.00041 -0.00044 0.00056
Cl2 -0.00267 -0.00427 0.00010
Cl3 0.00005 0.00048 0.00304
Cl4 -0.00022 0.00061 0.00086
Cl5 0.00057 0.00035 -0.00029
Cl6 0.00033 -0.00271 -0.00177
Cl7 -0.00056 -0.00070 -0.00004
Cl8 0.00000 -0.00077 -0.00004
K1 0.00051 0.00023 0.00003
K2 0.00054 -0.00148 -0.00044
Br1 0.00144 -0.00427 -0.00268
Br2 -0.00121 0.00068 -0.00108
Br3 -0.00067 0.00135 0.00007
Br4 0.00018 -0.00044 0.00015
Br5 0.00034 0.00029 -0.00536
Br6 -0.00061 -0.00212 -0.00007
Br7 -0.00154 0.00304 0.00550
Br8 0.00020 0.00015 -0.00009
Br9 0.00088 -0.00094 0.00029
Br10 -0.00016 -0.00050 -0.00088
Br11 -0.00361 -0.00059 -0.00734
Br12 -0.00102 -0.00024 -0.00331
Br13 0.00037 -0.00051 -0.00084
Br14 0.00074 -0.00034 -0.00245
Br15 -0.00037 0.00011 0.00011
Br16 -0.00020 0.00085 0.00009
Br17 -0.00024 0.00091 0.00051
Br18 -0.00019 -0.00071 0.00222
Br19 -0.00054 0.00100 -0.00028
Br20 0.00054 0.00112 -0.00119
Br21 0.00082 0.00051 -0.00111
Br22 0.00103 -0.00085 -0.00083
Br23 -0.00091 0.00021 0.00042
Br24 0.00019 0.00121 0.00092
Br25 -0.00158 0.00038 -0.00074
Br26 -0.00210 0.00109 -0.00081
Br27 -0.00150 0.00028 -0.00389
Br28 0.01019 0.01448 0.02277
Br29 0.00063 0.00009 -0.00020
Br30 -0.00047 -0.00006 0.00008
Br31 0.00007 0.00154 0.00112
Br32 -0.00038 -0.00123 0.00037
Br33 -0.00392 -0.00352 -0.00252
Br34 -0.00011 -0.00035 -0.00014
Br35 -0.00033 -0.00107 -0.00032
Br36 -0.00043 0.00059 0.00006
Te1 -0.00056 0.00169 0.00193
Te2 -0.00198 -0.00039 -0.00091
Te3 0.00309 -0.00069 0.00378
Te4 0.00635 0.00175 0.00394
Te5 0.00269 -0.00208 0.00150
Te6 0.00040 -0.00324 -0.00205
Er1 -0.00036 0.00136 0.00181
Er2 -0.00076 -0.00057 0.00133
Er3 0.00116 -0.00036 0.00124
Er4 -0.00470 -0.00557 -0.00996
Er5 0.00119 0.00311 -0.00216
Er6 -0.00018 0.00151 -0.00098

Br29 moved by 0.01500 0.00000 0.00004
Cl1 -0.00023 -0.00065 0.00083
Cl2 -0.00064 -0.00101 0.00052
Cl3 -0.00030 -0.00080 0.00011
Cl4 -0.00026 0.00059 0.00158
Cl5 0.00058 0.00052 0.00049
Cl6 0.00075 -0.00211 -0.00098
Cl7 -0.00146 -0.00115 0.00158
Cl8 -0.00002 -0.00038 -0.00033
K1 0.00027 0.00083 -0.00043
K2 0.00043 -0.00073 -0.00016
Br1 0.00093 -0.00049 -0.00067
Br2 -0.00072 0.00175 -0.00096
Br3 -0.00084 0.00171 0.00001
Br4 -0.00034 -0.00068 0.00031
Br5 -0.00047 0.00088 -0.00009
Br6 -0.00110 -0.00187 0.00050
Br7 -0.00005 0.00017 0.00121
Br8 0.01169 -0.00018 0.00546
Br9 0.00056 -0.00074 -0.00005
Br10 -0.00050 -0.00341 -0.00048
Br11 -0.00013 0.00063 -0.00004
Br12 -0.00004 -0.00038 0.00041
Br13 0.00079 -0.00053 -0.00291
Br14 0.00505 -0.00105 -0.01266
Br15 -0.00052 0.00003 0.00190
Br16 0.00009 0.00043 0.00046
Br17 -0.00108 -0.00012 0.00033
Br18 -0.00045 0.00003 0.00094
Br19 -0.00060 0.00065 0.00004
Br20 -0.00034 -0.00132 0.00066
Br21 -0.00141 0.00087 0.00388
Br22 0.00096 -0.00093 -0.00138
Br23 -0.00105 -0.00018 0.00098
Br24 0.00012 0.00074 0.00071
Br25 -0.00083 -0.00119 -0.00010
Br26 -0.00095 0.00023 -0.00027
Br27 -0.00063 0.00041 -0.00187
Br28 -0.00127 -0.00121 -0.00148
Br29 -0.06421 0.02913 -0.01517
Br30 -0.00042 -0.00004 -0.00114
Br31 -0.00031 0.00160 0.00078
Br32 0.00879 0.00066 0.00291
Br33 -0.00008 -0.00037 -0.00020
Br34 0.00002 -0.00014 0.00011
Br35 0.00577 -0.00327 -0.00362
Br36 -0.00028 0.00063 -0.00033
Te1 0.00034 -0.00090 0.00319
Te2 -0.00218 -0.00107 0.00227
Te3 0.00165 -0.00030 -0.00054
Te4 0.00240 0.00132 0.00108
Te5 0.00210 -0.00070 -0.00294
Te6 0.00236 0.00083 -0.00023
Er1 0.03592 -0.02141 0.01499
Er2 -0.00046 -0.00105 0.00271
Er3 0.00076 0.00024 -0.00157
Er4 0.00019 0.00222 0.00059
Er5 0.00163 0.00244 0.00082
Er6 0.00000 0.00086 -0.00175

Br29 moved by -0.01500 0.00000 -0.00004
Cl1 -0.00022 0.00043 0.00095
Cl2 -0.00011 -0.00070 0.00120
Cl3 -0.00084 -0.00012 0.00124
Cl4 -0.00007 0.00099 0.00144
Cl5 0.00081 0.00093 0.00057
Cl6 0.00065 -0.00147 -0.00091
Cl7 -0.00109 -0.00072 0.00110
Cl8 -0.00010 -0.00008 0.00001
K1 0.00072 0.00010 -0.00041
K2 0.00047 -0.00045 -0.00033
Br1 0.00029 0.00031 -0.00021
Br2 -0.00023 0.00279 -0.00055
Br3 -0.00058 0.00098 0.00015
Br4 0.00002 -0.00053 0.00015
Br5 -0.00067 0.00101 0.00004
Br6 0.00008 -0.00203 -0.00058
Br7 -0.00052 0.00040 0.00197
Br8 -0.01065 0.00104 -0.00504
Br9 0.00096 -0.00091 0.00036
Br10 -0.00024 0.00354 0.00016
Br11 -0.00007 0.00067 0.00018
Br12 -0.00010 -0.00033 0.00026
Br13 0.00051 -0.00043 -0.00024
Br14 -0.00405 0.00047 0.00900
Br15 -0.00054 -0.00009 0.00118
Br16 0.00069 -0.00003 0.00037
Br17 -0.00033 0.00087 0.00005
Br18 -0.00033 0.00008 0.00090
Br19 -0.00048 0.00141 0.00011
Br20 -0.00032 -0.00135 0.00048
Br21 0.00325 0.00015 -0.00545
Br22 0.00087 -0.00094 -0.00077
Br23 -0.00110 -0.00029 0.00068
Br24 0.00065 0.00059 0.00087
Br25 -0.00028 -0.00087 -0.00008
Br26 -0.00080 0.00012 -0.00035
Br27 -0.00100 0.00100 -0.00217
Br28 -0.00091 -0.00053 -0.00110
Br29 0.06275 -0.02699 0.01390
Br30 -0.00014 0.00013 0.00076
Br31 -0.00009 0.00135 0.00101
Br32 -0.00897 -0.00292 -0.00150
Br33 0.00001 -0.00017 -0.00019
Br34 -0.00021 0.00042 0.00028
Br35 -0.00617 0.00272 0.00362
Br36 -0.00065 0.00120 0.00038
Te1 -0.00230 0.00361 -0.00185
Te2 -0.00151 0.00030 -0.00123
Te3 0.00160 -0.00189 -0.00012
Te4 0.00252 0.00061 0.00024
Te5 0.00139 0.00000 -0.00159
Te6 0.00064 -0.00003 -0.00043
Er1 -0.03422 0.02082 -0.01222
Er2 -0.00111 -0.00126 0.00080
Er3 0.00115 -0.00168 -0.00097
Er4 0.00030 0.00065 -0.00107
Er5 0.00116 -0.00191 -0.00294
Er6 -0.00050 -0.00098 -0.00210

Br29 moved by 0.00298 0.01470 0.00001
Cl1 -0.00032 0.00022 0.00115
Cl2 -0.00017 -0.00073 0.00114
Cl3 -0.00075 -0.00037 0.00101
Cl4 -0.00007 0.00094 0.00158
Cl5 0.00073 0.00082 0.00060
Cl6 0.00071 -0.00163 -0.00090
Cl7 -0.00118 -0.00072 0.00129
Cl8 -0.00005 -0.00023 -0.00008
K1 0.00068 -0.00009 -0.00036
K2 0.00045 -0.00053 -0.00024
Br1 0.00032 0.00001 -0.00015
Br2 -0.00033 0.00254 -0.00058
Br3 -0.00064 0.00113 0.00008
Br4 -0.00001 -0.00055 0.00018
Br5 -0.00064 0.00100 0.00001
Br6 -0.00220 -0.00069 0.00542
Br7 -0.00043 0.00037 0.00182
Br8 -0.00176 0.00059 -0.00319
Br9 0.00082 -0.00090 0.00020
Br10 -0.00294 0.00470 -0.00027
Br11 -0.00009 0.00067 0.00009
Br12 -0.00009 -0.00032 0.00035
Br13 0.00081 -0.00053 -0.00146
Br14 0.00025 -0.00055 -0.00127
Br15 -0.00057 -0.00011 0.00138
Br16 0.00039 0.00018 0.00036
Br17 -0.00043 0.00117 -0.00025
Br18 -0.00033 0.00011 0.00079
Br19 -0.00065 0.00125 0.00026
Br20 -0.00032 -0.00130 0.00040
Br21 0.00231 -0.00097 -0.00214
Br22 0.00088 -0.00095 -0.00101
Br23 -0.00112 -0.00029 0.00080
Br24 0.00041 0.00095 0.00083
Br25 -0.00030 -0.00082 -0.00008
Br26 -0.00094 0.00022 -0.00034
Br27 -0.00092 0.00093 -0.00207
Br28 -0.00099 -0.00061 -0.00120
Br29 0.01517 -0.02255 0.00853
Br30 -0.00021 0.00005 -0.00021
Br31 -0.00022 0.00139 0.00085
Br32 0.00220 -0.00282 0.00270
Br33 0.00001 -0.00014 -0.00020
Br34 -0.00023 0.00048 0.00031
Br35 -0.00116 -0.00020 0.00134
Br36 -0.00047 0.00091 0.00012
Te1 0.00079 0.01101 -0.00531
Te2 -0.00208 -0.00005 0.00062
Te3 0.00161 -0.00199 -0.00041
Te4 0.00250 0.00061 0.00054
Te5 0.00184 -0.00034 -0.00178
Te6 0.00101 -0.00046 -0.00024
Er1 -0.01326 0.01126 -0.00501
Er2 -0.00083 -0.00109 0.00159
Er3 0.00105 -0.00133 -0.00130
Er4 0.00022 0.00092 -0.00086
Er5 0.00197 -0.00020 -0.00310
Er6 -0.00042 -0.00037 -0.00227

Br29 moved by -0.00298 -0.01470 -0.00001
Cl1 -0.00014 -0.00045 0.00063
Cl2 -0.00058 -0.00098 0.00058
Cl3 -0.00039 -0.00054 0.00035
Cl4 -0.00026 0.00064 0.00145
Cl5 0.00067 0.00063 0.00046
Cl6 0.00069 -0.00195 -0.00099
Cl7 -0.00138 -0.00115 0.00138
Cl8 -0.00006 -0.00023 -0.00024
K1 0.00031 0.00101 -0.00048
K2 0.00044 -0.00065 -0.00025
Br1 0.00090 -0.00019 -0.00073
Br2 -0.00061 0.00201 -0.00094
Br3 -0.00078 0.00155 0.00009
Br4 -0.00030 -0.00065 0.00029
Br5 -0.00051 0.00089 -0.00006
Br6 0.00113 -0.00315 -0.00531
Br7 -0.00014 0.00020 0.00136
Br8 0.00259 0.00025 0.00353
Br9 0.00070 -0.00075 0.00011
Br10 0.00231 -0.00471 -0.00002
Br11 -0.00011 0.00063 0.00005
Br12 -0.00005 -0.00039 0.00033
Br13 0.00052 -0.00043 -0.00170
Br14 0.00079 -0.00004 -0.00246
Br15 -0.00049 0.00005 0.00170
Br16 0.00039 0.00022 0.00047
Br17 -0.00098 -0.00039 0.00060
Br18 -0.00045 0.00001 0.00105
Br19 -0.00044 0.00081 -0.00011
Br20 -0.00034 -0.00137 0.00073
Br21 -0.00048 0.00201 0.00058
Br22 0.00095 -0.00092 -0.00114
Br23 -0.00103 -0.00019 0.00086
Br24 0.00036 0.00039 0.00075
Br25 -0.00080 -0.00124 -0.00010
Br26 -0.00081 0.00014 -0.00027
Br27 -0.00071 0.00048 -0.00198
Br28 -0.00120 -0.00112 -0.00138
Br29 -0.01453 0.02283 -0.00824
Br30 -0.00034 0.00005 -0.00018
Br31 -0.00018 0.00156 0.00093
Br32 -0.00238 0.00049 -0.00143
Br33 -0.00008 -0.00039 -0.00019
Br34 0.00004 -0.00020 0.00008
Br35 0.00068 -0.00022 -0.00122
Br36 -0.00046 0.00092 -0.00008
Te1 -0.00244 -0.00822 0.00634
Te2 -0.00164 -0.00071 0.00045
Te3 0.00164 -0.00022 -0.00025
Te4 0.00242 0.00131 0.00078
Te5 0.00165 -0.00037 -0.00275
Te6 0.00198 0.00124 -0.00042
Er1 0.01278 -0.01007 0.00651
Er2 -0.00074 -0.00122 0.00194
Er3 0.00086 -0.00011 -0.00124
Er4 0.00028 0.00194 0.00038
Er5 0.00080 0.00068 0.00099
Er6 -0.00008 0.00026 -0.00157

Br29 moved by 0.00296 0.00002 0.01471
Cl1 -0.00014 0.00053 0.00120
Cl2 -0.00036 0.00007 0.00092
Cl3 -0.00062 -0.00020 0.00079
Cl4 -0.00009 0.00100 0.00158
Cl5 0.00076 0.00088 0.00075
Cl6 0.00073 -0.00154 -0.00082
Cl7 -0.00114 -0.00071 0.00107
Cl8 -0.00013 -0.00040 0.00042
K1 0.00040 0.00072 0.00045
K2 0.00041 -0.00064 -0.00072
Br1 0.00046 0.00018 -0.00074
Br2 -0.00040 0.00259 -0.00092
Br3 -0.00069 0.00142 0.00013
Br4 -0.00009 -0.00055 0.00018
Br5 -0.00065 0.00099 0.00004
Br6 -0.00036 0.00222 0.00189
Br7 -0.00048 0.00046 0.00194
Br8 0.00285 -0.00135 0.00102
Br9 0.00109 -0.00100 0.00054
Br10 -0.00046 -0.00109 -0.00180
Br11 -0.00004 0.00066 0.00037
Br12 -0.00014 -0.00033 0.00003
Br13 -0.00126 -0.00045 0.00340
Br14 -0.00337 0.00067 0.00599
Br15 -0.00057 -0.00013 0.00189
Br16 0.00085 -0.00023 0.00062
Br17 -0.00150 -0.00083 0.00049
Br18 -0.00048 -0.00004 0.00091
Br19 -0.00042 0.00096 -0.00069
Br20 -0.00039 -0.00152 0.00117
Br21 0.00113 -0.00012 0.00184
Br22 0.00070 -0.00099 -0.00071
Br23 -0.00108 -0.00055 0.00084
Br24 0.00037 0.00035 0.00081
Br25 -0.00103 -0.00140 -0.00021
Br26 -0.00049 -0.00010 -0.00020
Br27 -0.00103 0.00082 -0.00223
Br28 -0.00088 -0.00073 -0.00104
Br29 -0.02631 0.01725 -0.06820
Br30 -0.00125 -0.00019 0.00246
Br31 0.00019 0.00141 0.00142
Br32 0.00122 0.00007 -0.00154
Br33 -0.00011 -0.00048 -0.00011
Br34 0.00000 -0.00009 0.00007
Br35 -0.00164 0.00261 -0.00100
Br36 -0.00087 0.00101 0.00095
Te1 -0.00587 -0.00131 0.03079
Te2 0.00064 -0.00001 -0.00337
Te3 0.00150 -0.00083 0.00060
Te4 0.00260 0.00124 -0.00023
Te5 0.00110 0.00070 -0.00312
Te6 0.00266 0.00209 0.00022
Er1 0.03354 -0.01823 0.02448
Er2 -0.00071 -0.00054 -0.00012
Er3 0.00117 -0.00164 -0.00122
Er4 -0.00004 0.00033 -0.00047
Er5 0.00130 -0.00223 0.00000
Er6 -0.00058 -0.00076 -0.00283

Br29 moved by -0.00296 -0.00002 -0.01471
Cl1 -0.00032 -0.00075 0.00057
Cl2 -0.00039 -0.00179 0.00081
Cl3 -0.00052 -0.00071 0.00057
Cl4 -0.00025 0.00058 0.00143
Cl5 0.00064 0.00058 0.00030
Cl6 0.00066 -0.00203 -0.00107
Cl7 -0.00142 -0.00117 0.00160
Cl8 0.00001 -0.00004 -0.00075
K1 0.00059 0.00022 -0.00130
K2 0.00049 -0.00054 0.00023
Br1 0.00075 -0.00036 -0.00013
Br2 -0.00054 0.00195 -0.00059
Br3 -0.00074 0.00125 0.00003
Br4 -0.00023 -0.00066 0.00028
Br5 -0.00049 0.00090 -0.00010
Br6 -0.00070 -0.00605 -0.00188
Br7 -0.00008 0.00011 0.00125
Br8 -0.00197 0.00224 -0.00073
Br9 0.00042 -0.00065 -0.00023
Br10 -0.00026 0.00127 0.00149
Br11 -0.00016 0.00065 -0.00023
Br12 0.00000 -0.00038 0.00064
Br13 0.00261 -0.00052 -0.00673
Br14 0.00431 -0.00125 -0.00949
Br15 -0.00049 0.00007 0.00117
Br16 -0.00007 0.00062 0.00021
Br17 0.00010 0.00160 -0.00011
Br18 -0.00030 0.00015 0.00093
Br19 -0.00067 0.00110 0.00085
Br20 -0.00026 -0.00115 -0.00004
Br21 0.00070 0.00111 -0.00324
Br22 0.00114 -0.00087 -0.00143
Br23 -0.00107 0.00006 0.00082
Br24 0.00040 0.00099 0.00077
Br25 -0.00007 -0.00066 0.00003
Br26 -0.00126 0.00046 -0.00042
Br27 -0.00060 0.00058 -0.00182
Br28 -0.00130 -0.00101 -0.00153
Br29 0.02672 -0.01626 0.06705
Br30 0.00073 0.00030 -0.00287
Br31 -0.00058 0.00155 0.00036
Br32 -0.00143 -0.00237 0.00271
Br33 0.00005 -0.00005 -0.00028
Br34 -0.00019 0.00037 0.00032
Br35 0.00115 -0.00304 0.00115
Br36 -0.00006 0.00083 -0.00092
Te1 0.00360 0.00408 -0.02829
Te2 -0.00439 -0.00074 0.00439
Te3 0.00175 -0.00138 -0.00126
Te4 0.00232 0.00069 0.00154
Te5 0.00239 -0.00140 -0.00139
Te6 0.00032 -0.00130 -0.00091
Er1 -0.03302 0.01853 -0.02292
Er2 -0.00087 -0.00179 0.00365
Er3 0.00075 0.00019 -0.00130
Er4 0.00054 0.00254 -0.00002
Er5 0.00148 0.00273 -0.00217
Er6 0.00008 0.00062 -0.00099

Br30 moved by 0.01500 0.00000 0.00004
Cl1 -0.00051 0.00010 0.00054
Cl2 -0.00039 -0.00029 0.00078
Cl3 -0.00067 -0.00026 0.00073
Cl4 0.00011 0.00116 0.00089
Cl5 0.00110 0.00121 0.00030
Cl6 0.00039 -0.00121 -0.00117
Cl7 -0.00105 -0.00081 0.00090
Cl8 -0.00006 0.00349 -0.00082
K1 0.00047 0.00059 -0.00031
K2 0.00023 -0.00092 -0.00026
Br1 0.00050 0.00008 -0.00048
Br2 -0.00044 0.00256 -0.00080
Br3 -0.00131 0.00130 0.00067
Br4 -0.00008 -0.00055 0.00018
Br5 -0.00078 0.00104 0.00007
Br6 -0.00065 -0.00234 -0.00011
Br7 -0.00050 0.00049 0.00183
Br8 0.00027 0.00035 -0.00004
Br9 0.01216 -0.00054 0.00534
Br10 -0.00031 0.00019 -0.00032
Br11 -0.00006 0.00068 0.00015
Br12 -0.00010 -0.00034 0.00022
Br13 0.00524 0.00056 -0.01258
Br14 0.00048 -0.00022 -0.00298
Br15 -0.00058 -0.00001 0.00156
Br16 0.00013 0.00056 0.00049
Br17 -0.00104 0.00012 0.00023
Br18 -0.00037 0.00004 0.00141
Br19 -0.00056 0.00102 0.00012
Br20 -0.00037 -0.00097 0.00053
Br21 0.00095 0.00053 -0.00108
Br22 -0.00133 -0.00136 0.00388
Br23 -0.00130 -0.00023 0.00078
Br24 0.00040 0.00063 0.00095
Br25 -0.00063 -0.00109 -0.00005
Br26 -0.00110 0.00032 -0.00032
Br27 -0.00102 0.00106 -0.00221
Br28 -0.00092 -0.00058 -0.00113
Br29 0.00026 0.00034 -0.00084
Br30 -0.06616 -0.02846 -0.01513
Br31 0.00870 -0.00031 0.00312
Br32 -0.00021 -0.00128 0.00051
Br33 0.00009 0.00003 -0.00029
Br34 -0.00013 0.00023 0.00018
Br35 -0.00008 0.00005 -0.00029
Br36 0.00600 0.00387 -0.00372
Te1 -0.00113 0.00202 0.00245
Te2 -0.00030 0.00186 0.00252
Te3 0.00162 -0.00142 0.00012
Te4 0.00254 0.00013 0.00044
Te5 0.00240 -0.00076 -0.00217
Te6 0.00191 0.00077 -0.00104
Er1 0.00006 0.00036 0.00168
Er2 0.03556 0.02042 0.01619
Er3 0.00094 -0.00163 -0.00041
Er4 0.00008 0.00051 -0.00053
Er5 0.00164 -0.00063 -0.00084
Er6 -0.00009 -0.00242 0.00020

Br30 moved by -0.01500 0.00000 -0.00004
Cl1 0.00005 -0.00033 0.00125
Cl2 -0.00035 -0.00141 0.00095
Cl3 -0.00047 -0.00065 0.00063
Cl4 -0.00044 0.00043 0.00213
Cl5 0.00030 0.00025 0.00076
Cl6 0.00101 -0.00236 -0.00072
Cl7 -0.00151 -0.00106 0.00177
Cl8 -0.00009 -0.00393 0.00050
K1 0.00052 0.00034 -0.00053
K2 0.00066 -0.00027 -0.00023
Br1 0.00071 -0.00026 -0.00040
Br2 -0.00050 0.00199 -0.00071
Br3 -0.00009 0.00138 -0.00054
Br4 -0.00023 -0.00065 0.00028
Br5 -0.00037 0.00085 -0.00012
Br6 -0.00040 -0.00157 0.00006
Br7 -0.00007 0.00008 0.00136
Br8 0.00066 0.00052 0.00036
Br9 -0.01053 -0.00110 -0.00493
Br10 -0.00040 -0.00007 0.00000
Br11 -0.00014 0.00062 -0.00001
Br12 -0.00004 -0.00037 0.00045
Br13 -0.00391 -0.00153 0.00940
Br14 0.00051 -0.00036 -0.00064
Br15 -0.00048 -0.00005 0.00152
Br16 0.00065 -0.00016 0.00034
Br17 -0.00037 0.00063 0.00015
Br18 -0.00040 0.00008 0.00043
Br19 -0.00053 0.00105 0.00003
Br20 -0.00028 -0.00170 0.00060
Br21 0.00086 0.00051 -0.00049
Br22 0.00319 -0.00047 -0.00602
Br23 -0.00085 -0.00024 0.00088
Br24 0.00036 0.00070 0.00064
Br25 -0.00047 -0.00097 -0.00013
Br26 -0.00065 0.00003 -0.00030
Br27 -0.00061 0.00034 -0.00184
Br28 -0.00126 -0.00116 -0.00145
Br29 0.00054 0.00015 0.00111
Br30 0.06332 0.02693 0.01318
Br31 -0.00906 0.00321 -0.00115
Br32 0.00001 -0.00103 0.00072
Br33 -0.00015 -0.00056 -0.00011
Br34 -0.00006 0.00005 0.00021
Br35 -0.00039 -0.00047 0.00040
Br36 -0.00686 -0.00191 0.00365
Te1 -0.00056 0.00069 -0.00124
Te2 -0.00366 -0.00263 -0.00133
Te3 0.00164 -0.00079 -0.00078
Te4 0.00238 0.00178 0.00088
Te5 0.00109 0.00004 -0.00235
Te6 0.00109 0.00003 0.00037
Er1 -0.00063 0.00061 -0.00017
Er2 -0.03485 -0.02118 -0.01140
Er3 0.00097 0.00019 -0.00212
Er4 0.00041 0.00235 0.00005
Er5 0.00113 0.00112 -0.00128
Er6 -0.00039 0.00227 -0.00403

Br30 moved by 0.00298 0.01470 0.00001
Cl1 -0.00053 0.00045 0.00020
Cl2 -0.00030 -0.00029 0.00058
Cl3 -0.00072 -0.00022 0.00062
Cl4 0.00013 0.00102 0.00092
Cl5 0.00116 0.00108 0.00017
Cl6 0.00041 -0.00127 -0.00120
Cl7 -0.00105 -0.00079 0.00091
Cl8 0.00257 0.00533 -0.00071
K1 0.00048 0.00057 -0.00036
K2 0.00018 -0.00124 -0.00032
Br1 0.00054 0.00006 -0.00052
Br2 -0.00047 0.00253 -0.00082
Br3 0.00071 0.00262 -0.00483
Br4 -0.00008 -0.00054 0.00019
Br5 -0.00081 0.00105 0.00008
Br6 -0.00064 -0.00232 -0.00006
Br7 -0.00050 0.00056 0.00174
Br8 0.00032 0.00032 0.00003
Br9 0.00729 -0.00063 0.00589
Br10 -0.00033 0.00011 -0.00030
Br11 -0.00006 0.00070 0.00010
Br12 -0.00009 -0.00034 0.00026
Br13 0.00291 -0.00025 -0.00690
Br14 0.00038 -0.00037 -0.00232
Br15 -0.00059 0.00003 0.00165
Br16 0.00007 0.00069 0.00061
Br17 -0.00085 0.00025 0.00025
Br18 -0.00036 -0.00002 0.00136
Br19 -0.00056 0.00106 0.00021
Br20 -0.00026 -0.00097 0.00040
Br21 0.00095 0.00051 -0.00099
Br22 -0.00136 -0.00278 0.00243
Br23 -0.00112 -0.00002 0.00075
Br24 0.00043 0.00061 0.00088
Br25 -0.00052 -0.00102 -0.00004
Br26 -0.00116 0.00042 -0.00032
Br27 -0.00102 0.00110 -0.00218
Br28 -0.00092 -0.00054 -0.00118
Br29 0.00029 0.00028 -0.00030
Br30 -0.04094 -0.03231 -0.01291
Br31 0.00105 -0.00082 -0.00031
Br32 -0.00014 -0.00128 0.00061
Br33 0.00016 0.00018 -0.00035
Br34 -0.00015 0.00028 0.00019
Br35 -0.00016 -0.00011 -0.00019
Br36 0.00302 0.00210 -0.00279
Te1 -0.00076 0.00195 0.00140
Te2 -0.00250 0.01018 0.00633
Te3 0.00161 -0.00153 -0.00001
Te4 0.00255 -0.00023 0.00060
Te5 0.00234 -0.00124 -0.00231
Te6 0.00160 0.00058 -0.00108
Er1 -0.00010 0.00050 0.00133
Er2 0.02593 0.01729 0.01284
Er3 0.00102 -0.00168 -0.00032
Er4 0.00012 0.00049 -0.00034
Er5 0.00164 -0.00041 -0.00060
Er6 -0.00082 -0.00166 0.00105

Br30 moved by -0.00298 -0.01470 -0.00001
Cl1 0.00007 -0.00067 0.00157
Cl2 -0.00045 -0.00142 0.00114
Cl3 -0.00042 -0.00069 0.00074
Cl4 -0.00046 0.00056 0.00210
Cl5 0.00024 0.00037 0.00088
Cl6 0.00098 -0.00230 -0.00069
Cl7 -0.00151 -0.00108 0.00177
Cl8 -0.00261 -0.00564 0.00041
K1 0.00051 0.00036 -0.00047
K2 0.00072 0.00005 -0.00017
Br1 0.00067 -0.00023 -0.00036
Br2 -0.00047 0.00202 -0.00069
Br3 -0.00215 0.00000 0.00516
Br4 -0.00023 -0.00066 0.00028
Br5 -0.00033 0.00084 -0.00013
Br6 -0.00040 -0.00159 0.00002
Br7 -0.00007 0.00001 0.00145
Br8 0.00060 0.00055 0.00029
Br9 -0.00576 -0.00099 -0.00555
Br10 -0.00037 0.00002 -0.00003
Br11 -0.00014 0.00060 0.00004
Br12 -0.00005 -0.00037 0.00041
Br13 -0.00156 -0.00070 0.00365
Br14 0.00062 -0.00021 -0.00132
Br15 -0.00047 -0.00008 0.00143
Br16 0.00072 -0.00031 0.00021
Br17 -0.00056 0.00050 0.00012
Br18 -0.00042 0.00013 0.00048
Br19 -0.00052 0.00100 -0.00007
Br20 -0.00040 -0.00170 0.00074
Br21 0.00086 0.00053 -0.00059
Br22 0.00320 0.00090 -0.00456
Br23 -0.00103 -0.00046 0.00091
Br24 0.00033 0.00072 0.00071
Br25 -0.00058 -0.00104 -0.00014
Br26 -0.00059 -0.00006 -0.00030
Br27 -0.00061 0.00030 -0.00187
Br28 -0.00126 -0.00120 -0.00140
Br29 0.00051 0.00021 0.00055
Br30 0.03899 0.03207 0.01189
Br31 -0.00149 0.00377 0.00214
Br32 -0.00007 -0.00102 0.00062
Br33 -0.00022 -0.00071 -0.00005
Br34 -0.00004 0.00000 0.00020
Br35 -0.00031 -0.00031 0.00030
Br36 -0.00390 -0.00026 0.00282
Te1 -0.00094 0.00076 -0.00017
Te2 -0.00120 -0.01101 -0.00541
Te3 0.00164 -0.00067 -0.00065
Te4 0.00237 0.00215 0.00072
Te5 0.00115 0.00055 -0.00222
Te6 0.00140 0.00022 0.00042
Er1 -0.00047 0.00048 0.00019
Er2 -0.02623 -0.01933 -0.00876
Er3 0.00089 0.00024 -0.00221
Er4 0.00038 0.00237 -0.00014
Er5 0.00113 0.00090 -0.00152
Er6 0.00032 0.00154 -0.00486

Br30 moved by 0.00296 0.00002 0.01471
Cl1 -0.00024 -0.00149 0.00129
Cl2 -0.00026 -0.00152 0.00118
Cl3 -0.00050 -0.00065 0.00078
Cl4 -0.00021 0.00052 0.00169
Cl5 0.00054 0.00038 0.00024
Cl6 0.00079 -0.00222 -0.00110
Cl7 -0.00149 -0.00117 0.00179
Cl8 -0.00026 0.00100 -0.00200
K1 0.00046 0.00052 -0.00091
K2 0.00034 -0.00088 0.00056
Br1 0.00066 -0.00021 -0.00022
Br2 -0.00043 0.00207 -0.00063
Br3 -0.00043 -0.00269 0.00148
Br4 -0.00023 -0.00064 0.00029
Br5 -0.00048 0.00088 -0.00009
Br6 -0.00047 -0.00198 0.00001
Br7 -0.00013 0.00010 0.00136
Br8 0.00080 0.00064 0.00055
Br9 0.00309 0.00085 0.00114
Br10 -0.00043 0.00022 0.00035
Br11 -0.00017 0.00064 -0.00024
Br12 -0.00001 -0.00037 0.00062
Br13 -0.00322 -0.00171 0.00632
Br14 -0.00131 -0.00030 0.00395
Br15 -0.00060 0.00007 0.00150
Br16 -0.00023 0.00099 0.00053
Br17 -0.00027 0.00078 0.00037
Br18 -0.00043 0.00014 0.00134
Br19 -0.00061 0.00122 0.00073
Br20 -0.00022 -0.00127 -0.00010
Br21 0.00067 0.00058 -0.00046
Br22 0.00114 -0.00037 0.00212
Br23 -0.00101 0.00006 0.00085
Br24 0.00037 0.00097 0.00083
Br25 -0.00017 -0.00076 0.00003
Br26 -0.00125 0.00049 -0.00041
Br27 -0.00053 0.00047 -0.00176
Br28 -0.00127 -0.00097 -0.00148
Br29 -0.00056 0.00043 0.00278
Br30 -0.02692 -0.01527 -0.07163
Br31 0.00102 0.00022 -0.00152
Br32 0.00028 -0.00108 0.00116
Br33 0.00008 -0.00004 -0.00032
Br34 -0.00016 0.00033 0.00028
Br35 -0.00060 -0.00030 0.00095
Br36 -0.00197 -0.00189 -0.00107
Te1 0.00174 0.00108 -0.00317
Te2 -0.00741 0.00179 0.03254
Te3 0.00173 -0.00134 -0.00125
Te4 0.00229 0.00070 0.00155
Te5 0.00257 -0.00182 -0.00171
Te6 0.00087 -0.00061 -0.00126
Er1 -0.00025 -0.00009 -0.00107
Er2 0.03340 0.01718 0.02586
Er3 0.00053 0.00068 -0.00164
Er4 0.00043 0.00227 -0.00023
Er5 0.00108 0.00093 -0.00199
Er6 -0.00018 0.00244 -0.00076

Br30 moved by -0.00296 -0.00002 -0.01471
Cl1 -0.00021 0.00129 0.00049
Cl2 -0.00049 -0.00020 0.00054
Cl3 -0.00064 -0.00026 0.00057
Cl4 -0.00013 0.00106 0.00134
Cl5 0.00085 0.00107 0.00082
Cl6 0.00061 -0.00135 -0.00079
Cl7 -0.00107 -0.00071 0.00089
Cl8 0.00013 -0.00151 0.00170
K1 0.00053 0.00041 0.00007
K2 0.00055 -0.00032 -0.00106
Br1 0.00055 0.00003 -0.00067
Br2 -0.00051 0.00247 -0.00089
Br3 -0.00100 0.00532 -0.00129
Br4 -0.00009 -0.00056 0.00017
Br5 -0.00066 0.00102 0.00004
Br6 -0.00058 -0.00191 -0.00005
Br7 -0.00044 0.00047 0.00183
Br8 0.00013 0.00023 -0.00023
Br9 -0.00162 -0.00251 -0.00086
Br10 -0.00028 -0.00010 -0.00068
Br11 -0.00003 0.00066 0.00038
Br12 -0.00013 -0.00034 0.00005
Br13 0.00447 0.00073 -0.00933
Br14 0.00234 -0.00029 -0.00779
Br15 -0.00047 -0.00013 0.00159
Br16 0.00101 -0.00060 0.00030
Br17 -0.00114 -0.00003 0.00000
Br18 -0.00035 -0.00003 0.00048
Br19 -0.00048 0.00085 -0.00059
Br20 -0.00043 -0.00140 0.00125
Br21 0.00115 0.00045 -0.00111
Br22 0.00070 -0.00145 -0.00407
Br23 -0.00114 -0.00053 0.00081
Br24 0.00039 0.00037 0.00076
Br25 -0.00094 -0.00129 -0.00021
Br26 -0.00049 -0.00014 -0.00020
Br27 -0.00110 0.00094 -0.00229
Br28 -0.00092 -0.00077 -0.00110
Br29 0.00139 0.00005 -0.00254
Br30 0.02600 0.01490 0.06980
Br31 -0.00142 0.00272 0.00324
Br32 -0.00049 -0.00123 0.00006
Br33 -0.00014 -0.00050 -0.00008
Br34 -0.00003 -0.00005 0.00010
Br35 0.00013 -0.00014 -0.00085
Br36 0.00101 0.00374 0.00115
Te1 -0.00349 0.00162 0.00435
Te2 0.00310 -0.00266 -0.03017
Te3 0.00152 -0.00087 0.00059
Te4 0.00264 0.00122 -0.00023
Te5 0.00091 0.00112 -0.00283
Te6 0.00213 0.00139 0.00062
Er1 -0.00033 0.00109 0.00259
Er2 -0.03385 -0.01882 -0.02227
Er3 0.00139 -0.00213 -0.00092
Er4 0.00007 0.00059 -0.00024
Er5 0.00169 -0.00042 -0.00012
Er6 -0.00032 -0.00256 -0.00314

Br31 moved by 0.01500 0.00000 0.00004
Cl1 -0.00004 -0.00022 0.00107
Cl2 -0.00038 -0.00115 0.00090
Cl3 -0.00044 -0.00068 0.00069
Cl4 -0.00032 0.00061 0.00187
Cl5 0.00050 0.00056 0.00054
Cl6 0.00092 -0.00207 -0.00075
Cl7 -0.00142 -0.00097 0.00167
Cl8 0.00176 -0.00524 0.00029
K1 0.00046 0.00039 -0.00075
K2 0.00131 -0.00139 0.00006
Br1 0.00066 -0.00018 -0.00038
Br2 -0.00049 0.00217 -0.00073
Br3 0.00499 -0.00133 0.00029
Br4 -0.00018 -0.00059 0.00028
Br5 -0.00048 0.00094 -0.00011
Br6 -0.00048 -0.00190 0.00003
Br7 -0.00017 0.00013 0.00137
Br8 0.00060 0.00042 0.00032
Br9 -0.00155 -0.00087 -0.00218
Br10 -0.00045 -0.00001 0.00008
Br11 -0.00012 0.00071 -0.00020
Br12 -0.00002 -0.00035 0.00059
Br13 -0.00181 -0.00154 -0.00002
Br14 0.00035 -0.00029 -0.00134
Br15 -0.00043 0.00028 0.00202
Br16 0.00041 0.00026 0.00043
Br17 -0.00046 0.00075 0.00030
Br18 -0.00050 0.00016 0.00123
Br19 -0.00063 0.00135 0.00061
Br20 -0.00002 -0.00090 0.00008
Br21 0.00101 0.00046 -0.00053
Br22 0.02209 0.00335 -0.00247
Br23 0.00001 0.00182 0.00142
Br24 0.00012 0.00122 0.00078
Br25 -0.00020 -0.00075 -0.00001
Br26 -0.00110 0.00049 -0.00038
Br27 -0.00065 0.00071 -0.00176
Br28 -0.00125 -0.00085 -0.00153
Br29 0.00029 0.00025 0.00056
Br30 0.00858 -0.00040 -0.00077
Br31 -0.05856 -0.00552 -0.01993
Br32 0.00013 -0.00119 0.00080
Br33 0.00008 0.00002 -0.00028
Br34 -0.00016 0.00039 0.00027
Br35 -0.00047 -0.00043 0.00055
Br36 -0.00022 -0.00047 0.00059
Te1 -0.00097 0.00134 -0.00064
Te2 0.02252 0.01277 0.01306
Te3 0.00165 -0.00159 -0.00117
Te4 0.00224 0.00041 0.00162
Te5 0.00083 -0.00206 -0.00190
Te6 0.00119 -0.00087 -0.00088
Er1 -0.00021 0.00050 -0.00022
Er2 -0.00085 -0.00196 0.01059
Er3 0.00089 -0.00044 -0.00175
Er4 0.00029 0.00181 -0.00004
Er5 0.00135 0.00084 -0.00139
Er6 -0.00023 0.00111 -0.00286

Br31 moved by -0.01500 0.00000 -0.00004
Cl1 -0.00042 0.00000 0.00071
Cl2 -0.00037 -0.00057 0.00083
Cl3 -0.00069 -0.00023 0.00066
Cl4 -0.00002 0.00097 0.00116
Cl5 0.00089 0.00090 0.00052
Cl6 0.00048 -0.00151 -0.00114
Cl7 -0.00113 -0.00090 0.00101
Cl8 -0.00189 0.00478 -0.00062
K1 0.00053 0.00054 -0.00009
K2 -0.00040 0.00017 -0.00056
Br1 0.00055 0.00000 -0.00050
Br2 -0.00046 0.00238 -0.00079
Br3 -0.00636 0.00395 -0.00003
Br4 -0.00014 -0.00061 0.00018
Br5 -0.00067 0.00096 0.00006
Br6 -0.00056 -0.00200 -0.00007
Br7 -0.00040 0.00044 0.00182
Br8 0.00032 0.00045 0.00000
Br9 0.00306 -0.00080 0.00247
Br10 -0.00025 0.00013 -0.00040
Br11 -0.00008 0.00059 0.00034
Br12 -0.00012 -0.00036 0.00009
Br13 0.00307 0.00055 -0.00312
Br14 0.00065 -0.00029 -0.00231
Br15 -0.00063 -0.00033 0.00106
Br16 0.00037 0.00014 0.00040
Br17 -0.00095 0.00001 0.00007
Br18 -0.00028 -0.00004 0.00061
Br19 -0.00046 0.00072 -0.00046
Br20 -0.00063 -0.00176 0.00106
Br21 0.00080 0.00058 -0.00105
Br22 -0.01999 -0.00501 0.00043
Br23 -0.00215 -0.00227 0.00024
Br24 0.00064 0.00011 0.00081
Br25 -0.00090 -0.00131 -0.00017
Br26 -0.00065 -0.00013 -0.00023
Br27 -0.00098 0.00070 -0.00229
Br28 -0.00093 -0.00088 -0.00105
Br29 0.00051 0.00024 -0.00028
Br30 -0.00920 0.00061 0.00033
Br31 0.05653 0.00723 0.02062
Br32 -0.00033 -0.00112 0.00044
Br33 -0.00014 -0.00055 -0.00011
Br34 -0.00003 -0.00011 0.00012
Br35 0.00000 0.00000 -0.00043
Br36 -0.00069 0.00227 -0.00054
Te1 -0.00072 0.00136 0.00184
Te2 -0.02472 -0.01277 -0.01112
Te3 0.00160 -0.00063 0.00049
Te4 0.00268 0.00150 -0.00030
Te5 0.00266 0.00133 -0.00262
Te6 0.00181 0.00165 0.00020
Er1 -0.00036 0.00048 0.00172
Er2 -0.00081 -0.00002 -0.00703
Er3 0.00103 -0.00101 -0.00079
Er4 0.00020 0.00105 -0.00044
Er5 0.00143 -0.00034 -0.00074
Er6 -0.00028 -0.00122 -0.00098

Br31 moved by 0.00298 0.01470 0.00001
Cl1 -0.00059 0.00010 0.00054
Cl2 -0.00044 -0.00076 0.00075
Cl3 -0.00063 -0.00026 0.00028
Cl4 0.00017 0.00113 0.00101
Cl5 0.00106 0.00109 0.00023
Cl6 0.00037 -0.00107 -0.00126
Cl7 -0.00110 -0.00076 0.00107
Cl8 -0.00121 0.00637 -0.00237
K1 0.00047 0.00044 -0.00053
K2 0.00097 -0.00223 -0.00057
Br1 0.00059 -0.00004 -0.00062
Br2 -0.00053 0.00244 -0.00089
Br3 -0.00302 -0.00335 -0.00257
Br4 -0.00007 -0.00050 0.00021
Br5 -0.00089 0.00110 0.00006
Br6 -0.00063 -0.00228 -0.00002
Br7 -0.00048 0.00056 0.00142
Br8 0.00038 0.00018 0.00013
Br9 0.00484 0.00085 0.00190
Br10 -0.00042 -0.00013 -0.00023
Br11 -0.00005 0.00084 -0.00012
Br12 -0.00006 -0.00032 0.00044
Br13 -0.00092 -0.00193 -0.00048
Br14 0.00050 -0.00022 -0.00187
Br15 -0.00048 0.00041 0.00245
Br16 0.00035 0.00035 0.00050
Br17 -0.00060 0.00052 0.00029
Br18 -0.00039 0.00011 0.00149
Br19 -0.00062 0.00134 0.00053
Br20 0.00015 -0.00023 0.00017
Br21 0.00113 0.00042 -0.00078
Br22 0.00391 0.00142 0.00182
Br23 0.00049 0.00310 0.00251
Br24 0.00031 0.00096 0.00086
Br25 -0.00022 -0.00078 0.00001
Br26 -0.00129 0.00066 -0.00030
Br27 -0.00095 0.00128 -0.00198
Br28 -0.00104 -0.00044 -0.00141
Br29 0.00050 0.00014 0.00012
Br30 -0.00023 -0.00200 -0.00119
Br31 -0.01776 -0.07413 -0.01357
Br32 -0.00002 -0.00135 0.00067
Br33 0.00029 0.00057 -0.00044
Br34 -0.00019 0.00052 0.00023
Br35 -0.00032 -0.00046 0.00002
Br36 -0.00042 0.00252 -0.00303
Te1 -0.00098 0.00215 0.00060
Te2 0.02547 0.03293 0.01476
Te3 0.00160 -0.00207 -0.00056
Te4 0.00255 -0.00122 0.00141
Te5 0.00145 -0.00266 -0.00209
Te6 0.00124 -0.00042 -0.00136
Er1 -0.00028 0.00093 0.00075
Er2 -0.01405 0.03674 0.00090
Er3 0.00102 -0.00178 -0.00055
Er4 0.00037 0.00068 0.00031
Er5 0.00138 0.00032 -0.00030
Er6 -0.00068 -0.00172 0.00066

Br31 moved by -0.00298 -0.01470 -0.00001
Cl1 0.00013 -0.00033 0.00125
Cl2 -0.00030 -0.00095 0.00098
Cl3 -0.00051 -0.00065 0.00108
Cl4 -0.00051 0.00044 0.00201
Cl5 0.00033 0.00036 0.00082
Cl6 0.00103 -0.00251 -0.00063
Cl7 -0.00146 -0.00112 0.00160
Cl8 0.00110 -0.00677 0.00204
K1 0.00052 0.00050 -0.00030
K2 -0.00007 0.00103 0.00007
Br1 0.00062 -0.00013 -0.00026
Br2 -0.00041 0.00211 -0.00062
Br3 0.00157 0.00604 0.00275
Br4 -0.00025 -0.00070 0.00025
Br5 -0.00025 0.00079 -0.00012
Br6 -0.00042 -0.00163 -0.00002
Br7 -0.00009 0.00001 0.00177
Br8 0.00054 0.00070 0.00019
Br9 -0.00324 -0.00233 -0.00152
Br10 -0.00028 0.00026 -0.00009
Br11 -0.00015 0.00046 0.00026
Br12 -0.00008 -0.00039 0.00024
Br13 0.00223 0.00097 -0.00271
Br14 0.00050 -0.00036 -0.00179
Br15 -0.00059 -0.00047 0.00061
Br16 0.00043 0.00005 0.00033
Br17 -0.00082 0.00023 0.00008
Br18 -0.00038 0.00000 0.00034
Br19 -0.00046 0.00072 -0.00039
Br20 -0.00083 -0.00247 0.00097
Br21 0.00068 0.00062 -0.00079
Br22 -0.00210 -0.00329 -0.00395
Br23 -0.00267 -0.00363 -0.00090
Br24 0.00045 0.00037 0.00072
Br25 -0.00089 -0.00129 -0.00019
Br26 -0.00045 -0.00031 -0.00032
Br27 -0.00068 0.00012 -0.00207
Br28 -0.00114 -0.00130 -0.00116
Br29 0.00030 0.00035 0.00015
Br30 -0.00030 0.00209 0.00083
Br31 0.01752 0.07490 0.01517
Br32 -0.00018 -0.00096 0.00056
Br33 -0.00036 -0.00111 0.00005
Br34 0.00001 -0.00024 0.00015
Br35 -0.00015 0.00004 0.00009
Br36 -0.00052 -0.00069 0.00306
Te1 -0.00071 0.00055 0.00060
Te2 -0.02827 -0.03351 -0.01316
Te3 0.00166 -0.00012 -0.00009
Te4 0.00238 0.00316 -0.00011
Te5 0.00206 0.00199 -0.00244
Te6 0.00177 0.00123 0.00069
Er1 -0.00029 0.00004 0.00077
Er2 0.01141 -0.03718 0.00225
Er3 0.00090 0.00035 -0.00198
Er4 0.00013 0.00218 -0.00081
Er5 0.00140 0.00017 -0.00182
Er6 0.00017 0.00161 -0.00450

Br31 moved by 0.00296 0.00002 0.01471
Cl1 0.00003 -0.00029 0.00105
Cl2 -0.00039 -0.00110 0.00082
Cl3 -0.00046 -0.00052 0.00054
Cl4 -0.00036 0.00046 0.00193
Cl5 0.00046 0.00050 0.00047
Cl6 0.00102 -0.00221 -0.00076
Cl7 -0.00144 -0.00099 0.00170
Cl8 0.00086 -0.00321 0.00030
K1 0.00046 0.00038 -0.00078
K2 0.00081 -0.00100 0.00010
Br1 0.00067 -0.00018 -0.00041
Br2 -0.00049 0.00217 -0.00074
Br3 0.00160 -0.00176 -0.00018
Br4 -0.00018 -0.00059 0.00028
Br5 -0.00051 0.00095 -0.00009
Br6 -0.00047 -0.00186 0.00003
Br7 -0.00019 0.00019 0.00135
Br8 0.00062 0.00042 0.00033
Br9 -0.00028 -0.00040 -0.00229
Br10 -0.00045 -0.00004 0.00006
Br11 -0.00013 0.00073 -0.00022
Br12 -0.00002 -0.00035 0.00060
Br13 0.00310 0.00079 0.00179
Br14 0.00034 -0.00026 -0.00130
Br15 -0.00043 0.00033 0.00217
Br16 0.00046 0.00014 0.00037
Br17 -0.00040 0.00085 0.00032
Br18 -0.00048 0.00021 0.00130
Br19 -0.00063 0.00136 0.00067
Br20 -0.00012 -0.00098 0.00021
Br21 0.00099 0.00046 -0.00052
Br22 0.01018 0.00498 -0.00028
Br23 0.00048 0.00310 0.00314
Br24 0.00019 0.00115 0.00078
Br25 -0.00016 -0.00072 0.00000
Br26 -0.00110 0.00041 -0.00038
Br27 -0.00063 0.00068 -0.00174
Br28 -0.00124 -0.00080 -0.00153
Br29 0.00026 0.00023 0.00078
Br30 0.00354 -0.00168 -0.00310
Br31 -0.03180 -0.01043 -0.02934
Br32 0.00013 -0.00118 0.00079
Br33 0.00008 0.00005 -0.00030
Br34 -0.00016 0.00040 0.00028
Br35 -0.00042 -0.00044 0.00045
Br36 0.00063 -0.00313 0.00183
Te1 -0.00085 0.00123 -0.00093
Te2 0.01114 0.01034 0.01730
Te3 0.00165 -0.00159 -0.00123
Te4 0.00229 0.00032 0.00164
Te5 0.00134 -0.00136 -0.00149
Te6 0.00105 -0.00092 -0.00106
Er1 -0.00031 0.00058 -0.00024
Er2 -0.00217 0.00035 0.01085
Er3 0.00092 -0.00032 -0.00174
Er4 0.00034 0.00177 0.00002
Er5 0.00131 0.00087 -0.00126
Er6 -0.00071 0.00193 -0.00233

Br31 moved by -0.00296 -0.00002 -0.01471
Cl1 -0.00048 0.00007 0.00073
Cl2 -0.00036 -0.00061 0.00090
Cl3 -0.00068 -0.00039 0.00081
Cl4 0.00002 0.00113 0.00109
Cl5 0.00093 0.00095 0.00059
Cl6 0.00038 -0.00136 -0.00113
Cl7 -0.00111 -0.00089 0.00097
Cl8 -0.00097 0.00270 -0.00061
K1 0.00053 0.00055 -0.00006
K2 0.00008 -0.00019 -0.00060
Br1 0.00055 0.00000 -0.00048
Br2 -0.00045 0.00237 -0.00077
Br3 -0.00295 0.00444 0.00035
Br4 -0.00014 -0.00061 0.00018
Br5 -0.00064 0.00094 0.00004
Br6 -0.00058 -0.00204 -0.00007
Br7 -0.00038 0.00038 0.00183
Br8 0.00030 0.00045 -0.00001
Br9 0.00179 -0.00125 0.00259
Br10 -0.00025 0.00016 -0.00038
Br11 -0.00007 0.00057 0.00036
Br12 -0.00012 -0.00036 0.00007
Br13 -0.00165 -0.00167 -0.00478
Br14 0.00066 -0.00032 -0.00236
Br15 -0.00064 -0.00039 0.00089
Br16 0.00032 0.00026 0.00047
Br17 -0.00101 -0.00009 0.00005
Br18 -0.00029 -0.00010 0.00053
Br19 -0.00046 0.00071 -0.00052
Br20 -0.00054 -0.00169 0.00094
Br21 0.00082 0.00058 -0.00106
Br22 -0.00823 -0.00677 -0.00186
Br23 -0.00267 -0.00367 -0.00157
Br24 0.00057 0.00019 0.00080
Br25 -0.00094 -0.00134 -0.00018
Br26 -0.00064 -0.00006 -0.00023
Br27 -0.00100 0.00073 -0.00231
Br28 -0.00094 -0.00093 -0.00104
Br29 0.00054 0.00026 -0.00050
Br30 -0.00415 0.00182 0.00271
Br31 0.03048 0.01299 0.03083
Br32 -0.00033 -0.00112 0.00044
Br33 -0.00014 -0.00058 -0.00010
Br34 -0.00003 -0.00012 0.00011
Br35 -0.00005 0.00002 -0.00035
Br36 -0.00158 0.00505 -0.00182
Te1 -0.00084 0.00147 0.00213
Te2 -0.01415 -0.01078 -0.01601
Te3 0.00161 -0.00061 0.00057
Te4 0.00263 0.00160 -0.00034
Te5 0.00215 0.00065 -0.00307
Te6 0.00195 0.00171 0.00041
Er1 -0.00027 0.00040 0.00175
Er2 0.00060 -0.00270 -0.00728
Er3 0.00099 -0.00113 -0.00080
Er4 0.00016 0.00109 -0.00049
Er5 0.00146 -0.00038 -0.00085
Er6 0.00023 -0.00207 -0.00153

Br32 moved by 0.01500 0.00000 0.00004
Cl1 -0.00024 0.00018 0.00091
Cl2 -0.00020 -0.00076 0.00103
Cl3 -0.00069 -0.00031 0.00097
Cl4 -0.00002 0.00102 0.00150
Cl5 0.00077 0.00084 0.00058
Cl6 0.00068 -0.00166 -0.00092
Cl7 -0.00118 -0.00076 0.00109
Cl8 -0.00014 -0.00016 0.00009
K1 0.00135 0.00124 -0.00010
K2 0.00041 -0.00052 -0.00056
Br1 0.00048 0.00004 -0.00042
Br2 -0.00030 0.00251 -0.00058
Br3 -0.00068 0.00130 0.00013
Br4 -0.00007 -0.00061 0.00015
Br5 -0.00059 0.00094 0.00002
Br6 0.00537 0.00056 0.00021
Br7 -0.00043 0.00031 0.00189
Br8 -0.00193 0.00056 -0.00222
Br9 0.00090 -0.00080 0.00032
Br10 0.00166 0.00452 -0.00016
Br11 -0.00005 0.00064 0.00032
Br12 -0.00007 -0.00042 0.00008
Br13 0.00051 -0.00050 -0.00110
Br14 -0.00180 0.00067 -0.00024
Br15 -0.00062 -0.00019 0.00181
Br16 0.00066 -0.00020 0.00054
Br17 -0.00069 0.00032 0.00020
Br18 -0.00028 -0.00022 0.00143
Br19 -0.00012 0.00034 -0.00046
Br20 -0.00041 -0.00165 0.00105
Br21 0.02223 -0.00368 -0.00202
Br22 0.00103 -0.00088 -0.00081
Br23 -0.00135 -0.00084 0.00081
Br24 0.00141 -0.00147 0.00163
Br25 -0.00079 -0.00134 -0.00017
Br26 -0.00053 -0.00012 -0.00024
Br27 -0.00101 0.00070 -0.00228
Br28 -0.00096 -0.00089 -0.00103
Br29 0.00925 0.00073 -0.00034
Br30 -0.00039 0.00004 0.00023
Br31 0.00003 0.00151 0.00108
Br32 -0.05864 0.00619 -0.02038
Br33 -0.00010 -0.00052 -0.00012
Br34 0.00001 -0.00017 0.00010
Br35 -0.00002 0.00102 0.00062
Br36 -0.00071 0.00114 0.00053
Te1 0.02324 -0.01210 0.01256
Te2 -0.00197 -0.00038 -0.00072
Te3 0.00142 -0.00048 0.00071
Te4 0.00251 0.00142 -0.00013
Te5 0.00143 0.00099 -0.00271
Te6 0.00053 0.00214 -0.00002
Er1 -0.00046 0.00228 0.01009
Er2 -0.00072 -0.00115 0.00076
Er3 0.00104 -0.00116 -0.00104
Er4 0.00019 0.00122 -0.00070
Er5 0.00139 -0.00078 -0.00180
Er6 -0.00031 -0.00069 -0.00220

Br32 moved by -0.01500 0.00000 -0.00004
Cl1 -0.00021 -0.00040 0.00087
Cl2 -0.00055 -0.00095 0.00070
Cl3 -0.00045 -0.00060 0.00039
Cl4 -0.00031 0.00056 0.00153
Cl5 0.00063 0.00061 0.00047
Cl6 0.00072 -0.00191 -0.00097
Cl7 -0.00137 -0.00112 0.00158
Cl8 0.00003 -0.00029 -0.00041
K1 -0.00035 -0.00027 -0.00075
K2 0.00049 -0.00067 0.00007
Br1 0.00073 -0.00022 -0.00047
Br2 -0.00064 0.00204 -0.00093
Br3 -0.00075 0.00138 0.00003
Br4 -0.00025 -0.00060 0.00031
Br5 -0.00055 0.00095 -0.00008
Br6 -0.00636 -0.00441 -0.00015
Br7 -0.00014 0.00025 0.00130
Br8 0.00285 0.00033 0.00252
Br9 0.00062 -0.00085 -0.00001
Br10 -0.00238 -0.00439 -0.00016
Br11 -0.00014 0.00066 -0.00018
Br12 -0.00007 -0.00029 0.00059
Br13 0.00081 -0.00047 -0.00206
Br14 0.00274 -0.00122 -0.00338
Br15 -0.00044 0.00013 0.00127
Br16 0.00012 0.00059 0.00029
Br17 -0.00072 0.00043 0.00017
Br18 -0.00049 0.00033 0.00041
Br19 -0.00097 0.00173 0.00060
Br20 -0.00024 -0.00102 0.00010
Br21 -0.02015 0.00452 0.00054
Br22 0.00080 -0.00098 -0.00133
Br23 -0.00080 0.00036 0.00085
Br24 -0.00061 0.00277 -0.00004
Br25 -0.00032 -0.00072 -0.00001
Br26 -0.00121 0.00047 -0.00037
Br27 -0.00062 0.00070 -0.00177
Br28 -0.00122 -0.00085 -0.00154
Br29 -0.00852 -0.00036 0.00054
Br30 -0.00016 0.00006 -0.00060
Br31 -0.00042 0.00144 0.00071
Br32 0.05679 -0.00722 0.02055
Br33 0.00003 -0.00002 -0.00027
Br34 -0.00020 0.00044 0.00028
Br35 -0.00042 -0.00142 -0.00051
Br36 -0.00022 0.00070 -0.00048
Te1 -0.02343 0.01401 -0.01048
Te2 -0.00174 -0.00039 0.00175
Te3 0.00183 -0.00171 -0.00136
Te4 0.00241 0.00051 0.00143
Te5 0.00205 -0.00168 -0.00183
Te6 0.00248 -0.00132 -0.00063
Er1 -0.00021 -0.00164 -0.00855
Er2 -0.00085 -0.00116 0.00275
Er3 0.00088 -0.00029 -0.00149
Er4 0.00031 0.00165 0.00021
Er5 0.00138 0.00126 -0.00032
Er6 -0.00019 0.00056 -0.00164

Br32 moved by 0.00298 0.01470 0.00001
Cl1 -0.00016 0.00009 0.00103
Cl2 0.00003 -0.00061 0.00128
Cl3 -0.00094 -0.00009 0.00126
Cl4 -0.00008 0.00111 0.00193
Cl5 0.00074 0.00084 0.00076
Cl6 0.00076 -0.00155 -0.00079
Cl7 -0.00108 -0.00055 0.00147
Cl8 -0.00004 -0.00039 0.00006
K1 0.00035 -0.00082 0.00002
K2 0.00046 -0.00058 -0.00024
Br1 0.00027 0.00023 -0.00012
Br2 -0.00014 0.00308 -0.00037
Br3 -0.00059 0.00100 0.00010
Br4 0.00017 -0.00047 0.00014
Br5 -0.00071 0.00107 0.00003
Br6 0.00405 -0.00574 0.00261
Br7 -0.00054 0.00047 0.00196
Br8 -0.00444 0.00197 -0.00233
Br9 0.00090 -0.00107 0.00025
Br10 0.00182 0.00766 0.00140
Br11 -0.00008 0.00069 0.00007
Br12 -0.00012 -0.00017 0.00042
Br13 0.00060 -0.00044 -0.00134
Br14 0.00102 -0.00135 -0.00238
Br15 -0.00056 -0.00006 0.00123
Br16 0.00037 0.00021 0.00034
Br17 -0.00066 0.00050 0.00013
Br18 -0.00043 0.00039 0.00013
Br19 -0.00114 0.00238 0.00027
Br20 -0.00029 -0.00116 0.00029
Br21 0.00616 0.00133 -0.00416
Br22 0.00073 -0.00101 -0.00097
Br23 -0.00111 -0.00018 0.00075
Br24 -0.00088 0.00335 -0.00114
Br25 -0.00016 -0.00066 -0.00012
Br26 -0.00106 0.00033 -0.00037
Br27 -0.00093 0.00116 -0.00199
Br28 -0.00091 -0.00030 -0.00120
Br29 0.00389 -0.00165 0.00093
Br30 -0.00042 -0.00006 -0.00001
Br31 -0.00019 0.00129 0.00091
Br32 -0.00448 -0.07445 0.00632
Br33 0.00005 0.00002 -0.00021
Br34 -0.00036 0.00085 0.00039
Br35 -0.00030 0.00155 0.00297
Br36 -0.00048 0.00075 0.00027
Te1 -0.01912 0.03031 -0.00842
Te2 -0.00175 0.00043 0.00001
Te3 0.00152 -0.00309 -0.00079
Te4 0.00256 0.00015 0.00053
Te5 0.00190 -0.00069 -0.00147
Te6 0.00147 -0.00140 -0.00036
Er1 0.01247 0.03923 0.00675
Er2 -0.00075 -0.00072 0.00135
Er3 0.00086 -0.00172 -0.00182
Er4 0.00019 0.00037 -0.00116
Er5 0.00181 -0.00162 -0.00373
Er6 -0.00024 -0.00026 -0.00287

Br32 moved by -0.00298 -0.01470 -0.00001
Cl1 -0.00029 -0.00032 0.00076
Cl2 -0.00078 -0.00111 0.00044
Cl3 -0.00020 -0.00082 0.00009
Cl4 -0.00026 0.00047 0.00110
Cl5 0.00065 0.00061 0.00030
Cl6 0.00064 -0.00203 -0.00110
Cl7 -0.00148 -0.00133 0.00121
Cl8 -0.00007 -0.00007 -0.00038
K1 0.00066 0.00179 -0.00087
K2 0.00044 -0.00061 -0.00024
Br1 0.00094 -0.00041 -0.00077
Br2 -0.00081 0.00146 -0.00115
Br3 -0.00083 0.00168 0.00006
Br4 -0.00049 -0.00074 0.00032
Br5 -0.00044 0.00082 -0.00009
Br6 -0.00496 0.00180 -0.00259
Br7 -0.00002 0.00010 0.00122
Br8 0.00544 -0.00124 0.00271
Br9 0.00062 -0.00058 0.00006
Br10 -0.00256 -0.00766 -0.00173
Br11 -0.00012 0.00061 0.00006
Br12 -0.00002 -0.00054 0.00026
Br13 0.00072 -0.00052 -0.00184
Br14 -0.00002 0.00077 -0.00131
Br15 -0.00050 0.00000 0.00184
Br16 0.00040 0.00019 0.00049
Br17 -0.00076 0.00025 0.00024
Br18 -0.00035 -0.00027 0.00169
Br19 0.00003 -0.00028 -0.00012
Br20 -0.00036 -0.00150 0.00084
Br21 -0.00461 -0.00025 0.00263
Br22 0.00110 -0.00086 -0.00118
Br23 -0.00103 -0.00029 0.00091
Br24 0.00162 -0.00200 0.00268
Br25 -0.00094 -0.00140 -0.00006
Br26 -0.00069 0.00003 -0.00025
Br27 -0.00069 0.00025 -0.00206
Br28 -0.00128 -0.00143 -0.00138
Br29 -0.00314 0.00216 -0.00063
Br30 -0.00013 0.00016 -0.00038
Br31 -0.00021 0.00166 0.00088
Br32 0.00542 0.07495 -0.00458
Br33 -0.00011 -0.00055 -0.00018
Br34 0.00017 -0.00057 0.00000
Br35 -0.00017 -0.00199 -0.00288
Br36 -0.00045 0.00107 -0.00023
Te1 0.01775 -0.02747 0.00977
Te2 -0.00195 -0.00119 0.00104
Te3 0.00173 0.00087 0.00011
Te4 0.00236 0.00176 0.00079
Te5 0.00160 -0.00003 -0.00305
Te6 0.00154 0.00217 -0.00030
Er1 -0.01437 -0.04102 -0.00596
Er2 -0.00082 -0.00158 0.00218
Er3 0.00105 0.00028 -0.00073
Er4 0.00031 0.00249 0.00069
Er5 0.00095 0.00211 0.00164
Er6 -0.00025 0.00015 -0.00098

Br32 moved by 0.00296 0.00002 0.01471
Cl1 -0.00025 0.00014 0.00084
Cl2 -0.00014 -0.00070 0.00102
Cl3 -0.00074 -0.00018 0.00102
Cl4 -0.00005 0.00086 0.00136
Cl5 0.00077 0.00084 0.00056
Cl6 0.00067 -0.00166 -0.00093
Cl7 -0.00120 -0.00082 0.00108
Cl8 -0.00014 -0.00013 0.00006
K1 0.00079 0.00073 -0.00005
K2 0.00042 -0.00050 -0.00059
Br1 0.00043 0.00009 -0.00049
Br2 -0.00021 0.00267 -0.00057
Br3 -0.00066 0.00126 0.00014
Br4 -0.00009 -0.00061 0.00017
Br5 -0.00059 0.00094 0.00003
Br6 0.00189 0.00093 -0.00012
Br7 -0.00044 0.00033 0.00192
Br8 -0.00072 0.00008 -0.00234
Br9 0.00091 -0.00081 0.00033
Br10 0.00081 0.00312 0.00017
Br11 -0.00005 0.00065 0.00034
Br12 -0.00009 -0.00043 0.00007
Br13 0.00049 -0.00052 -0.00102
Br14 0.00319 -0.00184 0.00174
Br15 -0.00060 -0.00022 0.00185
Br16 0.00072 -0.00029 0.00055
Br17 -0.00062 0.00048 0.00011
Br18 -0.00025 -0.00031 0.00160
Br19 -0.00028 0.00057 -0.00031
Br20 -0.00040 -0.00165 0.00109
Br21 0.01008 -0.00520 -0.00007
Br22 0.00100 -0.00088 -0.00080
Br23 -0.00128 -0.00074 0.00081
Br24 0.00212 -0.00308 0.00397
Br25 -0.00078 -0.00124 -0.00018
Br26 -0.00050 -0.00014 -0.00023
Br27 -0.00099 0.00066 -0.00228
Br28 -0.00094 -0.00085 -0.00102
Br29 0.00429 0.00196 -0.00252
Br30 -0.00040 0.00006 0.00046
Br31 0.00002 0.00150 0.00107
Br32 -0.03186 0.00976 -0.02968
Br33 -0.00009 -0.00052 -0.00012
Br34 0.00000 -0.00015 0.00010
Br35 0.00070 0.00331 0.00168
Br36 -0.00065 0.00113 0.00039
Te1 0.01135 -0.00875 0.01627
Te2 -0.00183 -0.00024 -0.00100
Te3 0.00147 -0.00049 0.00068
Te4 0.00251 0.00141 -0.00017
Te5 0.00129 0.00100 -0.00286
Te6 0.00099 0.00139 0.00054
Er1 -0.00117 0.00069 0.00989
Er2 -0.00083 -0.00124 0.00077
Er3 0.00108 -0.00112 -0.00100
Er4 0.00019 0.00110 -0.00070
Er5 0.00101 -0.00161 -0.00151
Er6 -0.00035 -0.00070 -0.00209

Br32 moved by -0.00296 -0.00002 -0.01471
Cl1 -0.00021 -0.00036 0.00094
Cl2 -0.00061 -0.00102 0.00071
Cl3 -0.00040 -0.00073 0.00033
Cl4 -0.00028 0.00071 0.00166
Cl5 0.00063 0.00062 0.00050
Cl6 0.00073 -0.00191 -0.00096
Cl7 -0.00136 -0.00106 0.00159
Cl8 0.00002 -0.00032 -0.00038
K1 0.00019 0.00020 -0.00079
K2 0.00048 -0.00068 0.00010
Br1 0.00078 -0.00027 -0.00039
Br2 -0.00074 0.00187 -0.00094
Br3 -0.00076 0.00143 0.00003
Br4 -0.00023 -0.00059 0.00030
Br5 -0.00055 0.00095 -0.00009
Br6 -0.00285 -0.00483 0.00008
Br7 -0.00012 0.00024 0.00127
Br8 0.00165 0.00079 0.00266
Br9 0.00060 -0.00085 -0.00002
Br10 -0.00150 -0.00295 -0.00049
Br11 -0.00015 0.00065 -0.00020
Br12 -0.00005 -0.00028 0.00060
Br13 0.00083 -0.00044 -0.00214
Br14 -0.00205 0.00116 -0.00522
Br15 -0.00046 0.00016 0.00122
Br16 0.00006 0.00069 0.00028
Br17 -0.00079 0.00027 0.00027
Br18 -0.00053 0.00043 0.00022
Br19 -0.00081 0.00150 0.00047
Br20 -0.00025 -0.00102 0.00005
Br21 -0.00816 0.00618 -0.00150
Br22 0.00083 -0.00098 -0.00134
Br23 -0.00088 0.00026 0.00085
Br24 -0.00139 0.00453 -0.00252
Br25 -0.00032 -0.00082 0.00000
Br26 -0.00125 0.00049 -0.00038
Br27 -0.00063 0.00074 -0.00177
Br28 -0.00124 -0.00089 -0.00156
Br29 -0.00355 -0.00150 0.00277
Br30 -0.00015 0.00004 -0.00084
Br31 -0.00042 0.00145 0.00071
Br32 0.03081 -0.01170 0.03067
Br33 0.00003 -0.00002 -0.00027
Br34 -0.00019 0.00043 0.00028
Br35 -0.00118 -0.00381 -0.00160
Br36 -0.00028 0.00070 -0.00035
Te1 -0.01242 0.01115 -0.01485
Te2 -0.00187 -0.00052 0.00204
Te3 0.00179 -0.00171 -0.00135
Te4 0.00241 0.00051 0.00149
Te5 0.00220 -0.00170 -0.00166
Te6 0.00201 -0.00059 -0.00124
Er1 0.00058 0.00031 -0.00830
Er2 -0.00074 -0.00108 0.00275
Er3 0.00084 -0.00032 -0.00153
Er4 0.00030 0.00177 0.00021
Er5 0.00177 0.00212 -0.00063
Er6 -0.00015 0.00058 -0.00174

Br33 moved by 0.01500 0.00000 0.00004
Cl1 -0.00017 -0.00017 0.00100
Cl2 -0.00028 -0.00074 0.00082
Cl3 -0.00063 -0.00041 0.00079
Cl4 -0.00021 0.00075 0.00164
Cl5 0.00065 0.00057 0.00072
Cl6 0.00074 -0.00207 -0.00095
Cl7 -0.00134 -0.00100 0.00138
Cl8 0.00003 0.00049 0.00030
K1 0.00052 0.00042 -0.00022
K2 0.00027 -0.00072 -0.00048
Br1 0.00057 -0.00001 -0.00037
Br2 -0.00038 0.00219 -0.00067
Br3 -0.00091 0.00205 -0.00004
Br4 -0.00017 -0.00064 0.00022
Br5 0.00777 0.00528 -0.00510
Br6 -0.00049 -0.00180 -0.00003
Br7 -0.00044 -0.00163 0.00199
Br8 0.00048 0.00057 0.00015
Br9 0.00065 0.00002 0.00010
Br10 -0.00029 0.00014 -0.00027
Br11 -0.00205 -0.00186 0.00143
Br12 -0.00006 -0.00035 0.00023
Br13 0.00065 -0.00044 -0.00159
Br14 0.00052 -0.00030 -0.00189
Br15 -0.00039 0.00007 0.00067
Br16 0.00027 0.00031 0.00033
Br17 -0.00091 0.00041 0.00005
Br18 0.00127 0.00105 0.00168
Br19 -0.00040 0.00092 -0.00014
Br20 0.00029 0.00174 -0.00295
Br21 0.00078 0.00058 -0.00085
Br22 0.00107 -0.00084 -0.00106
Br23 -0.00092 -0.00008 0.00021
Br24 0.00031 0.00071 0.00083
Br25 0.00035 -0.00049 -0.00133
Br26 -0.00085 0.00022 -0.00055
Br27 -0.00080 0.00050 -0.00203
Br28 0.00270 0.00271 0.00193
Br29 0.00036 0.00030 0.00006
Br30 -0.00015 0.00022 -0.00010
Br31 -0.00009 0.00179 0.00099
Br32 -0.00017 -0.00106 0.00057
Br33 -0.04304 -0.05169 0.01616
Br34 -0.00003 -0.00011 0.00015
Br35 -0.00021 -0.00015 0.00002
Br36 -0.00051 0.00100 0.00016
Te1 -0.00076 0.00097 0.00075
Te2 -0.00149 -0.00207 0.00066
Te3 0.00157 -0.00058 0.00001
Te4 0.03273 0.04387 -0.01148
Te5 0.00197 0.00008 0.00045
Te6 0.00124 0.00007 -0.00144
Er1 -0.00027 0.00029 0.00088
Er2 -0.00104 -0.00208 0.00153
Er3 0.00115 -0.00031 -0.00155
Er4 -0.00065 0.00103 0.00009
Er5 0.00160 0.00029 -0.00108
Er6 -0.00042 0.00002 -0.00276

Br33 moved by -0.01500 0.00000 -0.00004
Cl1 -0.00028 -0.00006 0.00078
Cl2 -0.00047 -0.00097 0.00091
Cl3 -0.00052 -0.00050 0.00056
Cl4 -0.00013 0.00083 0.00138
Cl5 0.00075 0.00089 0.00034
Cl6 0.00066 -0.00151 -0.00095
Cl7 -0.00122 -0.00087 0.00129
Cl8 -0.00014 -0.00097 -0.00063
K1 0.00047 0.00051 -0.00062
K2 0.00063 -0.00047 -0.00001
Br1 0.00064 -0.00017 -0.00051
Br2 -0.00056 0.00235 -0.00084
Br3 -0.00051 0.00063 0.00021
Br4 -0.00015 -0.00056 0.00024
Br5 -0.00875 -0.00321 0.00492
Br6 -0.00056 -0.00210 -0.00001
Br7 -0.00013 0.00221 0.00120
Br8 0.00044 0.00031 0.00017
Br9 0.00087 -0.00167 0.00022
Br10 -0.00041 -0.00001 -0.00004
Br11 0.00185 0.00311 -0.00125
Br12 -0.00008 -0.00036 0.00044
Br13 0.00067 -0.00053 -0.00158
Br14 0.00048 -0.00028 -0.00177
Br15 -0.00068 -0.00012 0.00241
Br16 0.00051 0.00009 0.00050
Br17 -0.00050 0.00034 0.00031
Br18 -0.00206 -0.00098 0.00012
Br19 -0.00069 0.00114 0.00028
Br20 -0.00094 -0.00439 0.00409
Br21 0.00103 0.00046 -0.00072
Br22 0.00076 -0.00102 -0.00108
Br23 -0.00123 -0.00040 0.00145
Br24 0.00045 0.00062 0.00075
Br25 -0.00148 -0.00158 0.00117
Br26 -0.00090 0.00013 -0.00007
Br27 -0.00083 0.00091 -0.00202
Br28 -0.00479 -0.00435 -0.00440
Br29 0.00045 0.00019 0.00021
Br30 -0.00040 -0.00012 -0.00028
Br31 -0.00030 0.00117 0.00080
Br32 -0.00004 -0.00124 0.00067
Br33 0.04259 0.04976 -0.01612
Br34 -0.00016 0.00038 0.00024
Br35 -0.00026 -0.00027 0.00009
Br36 -0.00042 0.00084 -0.00012
Te1 -0.00093 0.00174 0.00046
Te2 -0.00221 0.00131 0.00037
Te3 0.00168 -0.00161 -0.00067
Te4 -0.02768 -0.04076 0.01230
Te5 0.00152 -0.00079 -0.00499
Te6 0.00180 0.00075 0.00087
Er1 -0.00030 0.00069 0.00064
Er2 -0.00054 -0.00021 0.00198
Er3 0.00078 -0.00114 -0.00098
Er4 0.00114 0.00182 -0.00058
Er5 0.00117 0.00019 -0.00104
Er6 -0.00009 -0.00014 -0.00107

Br33 moved by 0.00298 0.01470 0.00001
Cl1 -0.00009 -0.00020 0.00114
Cl2 -0.00028 -0.00090 0.00107
Cl3 -0.00064 -0.00060 0.00130
Cl4 -0.00024 0.00068 0.00177
Cl5 0.00044 0.00055 0.00174
Cl6 0.00084 -0.00241 -0.00100
Cl7 -0.00137 -0.00112 0.00131
Cl8 -0.00017 0.00141 0.00067
K1 0.00061 0.00031 0.00028
K2 0.00016 -0.00107 -0.00050
Br1 0.00059 -0.00017 -0.00021
Br2 -0.00035 0.00174 -0.00056
Br3 -0.00119 0.00309 -0.00014
Br4 -0.00021 -0.00071 0.00013
Br5 0.00572 -0.00408 -0.00433
Br6 -0.00042 -0.00146 -0.00002
Br7 -0.00196 0.00229 0.00303
Br8 0.00054 0.00083 0.00014
Br9 0.00029 0.00069 -0.00006
Br10 -0.00017 0.00028 -0.00041
Br11 -0.00059 0.00370 -0.00577
Br12 -0.00014 -0.00034 -0.00020
Br13 0.00054 -0.00040 -0.00135
Br14 0.00059 -0.00031 -0.00211
Br15 -0.00003 0.00020 -0.00090
Br16 0.00006 0.00050 0.00008
Br17 -0.00020 0.00085 -0.00020
Br18 0.00111 0.00143 -0.00188
Br19 -0.00022 0.00052 -0.00151
Br20 0.00165 0.00778 -0.00955
Br21 0.00050 0.00072 -0.00098
Br22 0.00153 -0.00055 -0.00095
Br23 -0.00052 0.00035 -0.00088
Br24 0.00007 0.00121 0.00040
Br25 0.00076 -0.00040 -0.00176
Br26 -0.00056 -0.00010 -0.00068
Br27 -0.00082 -0.00026 -0.00260
Br28 0.00214 -0.00033 0.00209
Br29 0.00029 0.00040 -0.00007
Br30 0.00004 0.00047 0.00000
Br31 0.00010 0.00232 0.00117
Br32 -0.00036 -0.00080 0.00040
Br33 -0.06024 -0.12389 0.04246
Br34 0.00015 -0.00076 -0.00001
Br35 -0.00017 -0.00006 0.00002
Br36 -0.00060 0.00127 0.00022
Te1 -0.00053 0.00009 0.00123
Te2 -0.00144 -0.00435 0.00024
Te3 0.00164 0.00087 0.00147
Te4 0.05006 0.11079 -0.02644
Te5 0.00139 0.00054 0.00592
Te6 0.00042 -0.00061 0.00353
Er1 -0.00029 -0.00016 0.00103
Er2 -0.00080 -0.00358 0.00157
Er3 0.00139 0.00055 -0.00208
Er4 0.00019 0.00265 -0.00190
Er5 0.00168 0.00061 -0.00158
Er6 -0.00085 -0.00008 -0.00377

Br33 moved by -0.00298 -0.01470 -0.00001
Cl1 -0.00037 -0.00002 0.00064
Cl2 -0.00047 -0.00082 0.00065
Cl3 -0.00050 -0.00032 0.00007
Cl4 -0.00009 0.00090 0.00125
Cl5 0.00096 0.00091 -0.00068
Cl6 0.00056 -0.00116 -0.00089
Cl7 -0.00119 -0.00075 0.00136
Cl8 0.00004 -0.00190 -0.00102
K1 0.00038 0.00062 -0.00111
K2 0.00073 -0.00012 0.00000
Br1 0.00063 -0.00002 -0.00067
Br2 -0.00060 0.00280 -0.00095
Br3 -0.00023 -0.00041 0.00030
Br4 -0.00010 -0.00049 0.00034
Br5 -0.00677 0.00584 0.00422
Br6 -0.00063 -0.00244 -0.00001
Br7 0.00136 -0.00165 0.00016
Br8 0.00039 0.00004 0.00018
Br9 0.00123 -0.00236 0.00037
Br10 -0.00053 -0.00016 0.00009
Br11 0.00038 -0.00238 0.00579
Br12 0.00000 -0.00037 0.00087
Br13 0.00077 -0.00057 -0.00182
Br14 0.00040 -0.00027 -0.00156
Br15 -0.00102 -0.00026 0.00396
Br16 0.00071 -0.00010 0.00074
Br17 -0.00120 -0.00008 0.00059
Br18 -0.00195 -0.00135 0.00373
Br19 -0.00086 0.00155 0.00165
Br20 -0.00226 -0.01021 0.01052
Br21 0.00131 0.00032 -0.00059
Br22 0.00031 -0.00131 -0.00119
Br23 -0.00163 -0.00082 0.00253
Br24 0.00069 0.00013 0.00117
Br25 -0.00184 -0.00163 0.00158
Br26 -0.00119 0.00045 0.00007
Br27 -0.00080 0.00167 -0.00146
Br28 -0.00425 -0.00140 -0.00460
Br29 0.00051 0.00009 0.00034
Br30 -0.00059 -0.00037 -0.00038
Br31 -0.00049 0.00063 0.00062
Br32 0.00016 -0.00150 0.00083
Br33 0.05654 0.11698 -0.04010
Br34 -0.00033 0.00103 0.00040
Br35 -0.00029 -0.00037 0.00009
Br36 -0.00033 0.00057 -0.00017
Te1 -0.00116 0.00261 -0.00001
Te2 -0.00227 0.00359 0.00078
Te3 0.00162 -0.00306 -0.00211
Te4 -0.04160 -0.10268 0.02524
Te5 0.00209 -0.00123 -0.01038
Te6 0.00255 0.00136 -0.00418
Er1 -0.00028 0.00114 0.00049
Er2 -0.00077 0.00127 0.00194
Er3 0.00053 -0.00200 -0.00046
Er4 0.00030 0.00026 0.00142
Er5 0.00110 -0.00010 -0.00055
Er6 0.00034 -0.00005 -0.00006

Br33 moved by 0.00296 0.00002 0.01471
Cl1 -0.00032 0.00002 0.00080
Cl2 -0.00011 -0.00054 0.00094
Cl3 -0.00070 -0.00021 0.00069
Cl4 -0.00005 0.00090 0.00150
Cl5 0.00071 0.00103 0.00107
Cl6 0.00055 -0.00164 -0.00110
Cl7 -0.00134 -0.00088 0.00145
Cl8 0.00029 -0.00032 -0.00049
K1 0.00049 0.00043 -0.00047
K2 0.00036 -0.00020 0.00012
Br1 0.00054 0.00006 -0.00028
Br2 -0.00028 0.00230 -0.00079
Br3 -0.00063 0.00104 0.00012
Br4 -0.00019 -0.00060 0.00024
Br5 -0.00344 -0.00081 0.00050
Br6 -0.00052 -0.00197 -0.00002
Br7 0.00020 0.00029 0.00071
Br8 0.00050 0.00041 0.00020
Br9 0.00086 -0.00120 0.00024
Br10 -0.00041 0.00012 0.00002
Br11 -0.00224 -0.01081 0.00849
Br12 0.00005 -0.00031 0.00051
Br13 0.00066 -0.00050 -0.00160
Br14 0.00047 -0.00028 -0.00173
Br15 -0.00054 -0.00005 0.00180
Br16 0.00064 -0.00007 0.00050
Br17 -0.00093 0.00040 0.00021
Br18 -0.00010 -0.00024 0.00215
Br19 -0.00060 0.00113 0.00047
Br20 -0.00052 -0.00152 0.00047
Br21 0.00095 0.00051 -0.00072
Br22 0.00082 -0.00100 -0.00109
Br23 -0.00126 -0.00052 0.00095
Br24 0.00041 0.00061 0.00086
Br25 -0.00123 -0.00160 0.00228
Br26 -0.00039 -0.00012 -0.00019
Br27 -0.00077 0.00109 -0.00164
Br28 0.00354 0.00371 0.00090
Br29 0.00039 0.00025 0.00021
Br30 -0.00034 -0.00005 -0.00028
Br31 -0.00026 0.00131 0.00083
Br32 -0.00004 -0.00117 0.00067
Br33 0.00736 0.02755 -0.03149
Br34 -0.00013 0.00029 0.00023
Br35 -0.00024 -0.00011 0.00018
Br36 -0.00040 0.00092 -0.00015
Te1 -0.00091 0.00144 0.00040
Te2 -0.00193 0.00033 0.00054
Te3 0.00148 -0.00147 -0.00102
Te4 -0.00375 -0.01715 0.01818
Te5 0.00177 0.00059 -0.00327
Te6 0.00106 0.00047 -0.00153
Er1 -0.00029 0.00044 0.00051
Er2 -0.00082 -0.00044 0.00196
Er3 0.00112 -0.00121 -0.00137
Er4 -0.00030 0.00005 -0.00009
Er5 0.00138 -0.00009 -0.00133
Er6 -0.00058 -0.00059 -0.00126

Br33 moved by -0.00296 -0.00002 -0.01471
Cl1 -0.00013 -0.00025 0.00098
Cl2 -0.00063 -0.00117 0.00078
Cl3 -0.00044 -0.00070 0.00066
Cl4 -0.00028 0.00068 0.00153
Cl5 0.00070 0.00042 -0.00005
Cl6 0.00086 -0.00193 -0.00078
Cl7 -0.00122 -0.00099 0.00123
Cl8 -0.00041 -0.00013 0.00017
K1 0.00050 0.00049 -0.00038
K2 0.00054 -0.00099 -0.00061
Br1 0.00068 -0.00023 -0.00060
Br2 -0.00066 0.00225 -0.00072
Br3 -0.00079 0.00163 0.00004
Br4 -0.00012 -0.00060 0.00022
Br5 0.00227 0.00273 -0.00052
Br6 -0.00052 -0.00194 -0.00002
Br7 -0.00075 0.00026 0.00246
Br8 0.00043 0.00046 0.00012
Br9 0.00065 -0.00046 0.00007
Br10 -0.00030 0.00000 -0.00034
Br11 0.00204 0.01242 -0.00865
Br12 -0.00019 -0.00040 0.00017
Br13 0.00066 -0.00047 -0.00158
Br14 0.00053 -0.00030 -0.00192
Br15 -0.00052 -0.00001 0.00129
Br16 0.00014 0.00047 0.00033
Br17 -0.00048 0.00036 0.00018
Br18 -0.00070 0.00035 -0.00025
Br19 -0.00048 0.00094 -0.00030
Br20 -0.00014 -0.00120 0.00074
Br21 0.00086 0.00053 -0.00085
Br22 0.00100 -0.00086 -0.00105
Br23 -0.00090 0.00004 0.00072
Br24 0.00036 0.00072 0.00073
Br25 0.00012 -0.00047 -0.00238
Br26 -0.00137 0.00048 -0.00042
Br27 -0.00085 0.00032 -0.00240
Br28 -0.00560 -0.00535 -0.00342
Br29 0.00042 0.00024 0.00007
Br30 -0.00021 0.00015 -0.00010
Br31 -0.00014 0.00164 0.00095
Br32 -0.00016 -0.00114 0.00057
Br33 -0.00745 -0.02820 0.03096
Br34 -0.00006 -0.00001 0.00016
Br35 -0.00023 -0.00031 -0.00007
Br36 -0.00053 0.00092 0.00019
Te1 -0.00079 0.00128 0.00080
Te2 -0.00177 -0.00106 0.00050
Te3 0.00177 -0.00075 0.00035
Te4 0.00865 0.01891 -0.01663
Te5 0.00172 -0.00131 -0.00131
Te6 0.00192 0.00030 0.00078
Er1 -0.00029 0.00054 0.00100
Er2 -0.00074 -0.00188 0.00157
Er3 0.00079 -0.00024 -0.00117
Er4 0.00079 0.00280 -0.00038
Er5 0.00139 0.00058 -0.00080
Er6 0.00008 0.00046 -0.00260

Br34 moved by 0.01500 0.00000 0.00004
Cl1 -0.00011 -0.00023 0.00090
Cl2 -0.00035 -0.00083 0.00096
Cl3 -0.00059 -0.00043 0.00081
Cl4 -0.00021 0.00073 0.00167
Cl5 0.00066 0.00064 0.00062
Cl6 0.00078 -0.00162 -0.00092
Cl7 -0.00132 0.00078 0.00159
Cl8 -0.00003 -0.00027 -0.00022
K1 0.00026 0.00051 -0.00064
K2 0.00047 -0.00053 -0.00005
Br1 0.00068 0.00010 -0.00045
Br2 -0.00050 0.00249 -0.00077
Br3 -0.00067 0.00119 0.00007
Br4 0.00756 -0.00527 -0.00463
Br5 -0.00060 0.00099 -0.00003
Br6 -0.00069 -0.00255 -0.00015
Br7 -0.00036 0.00034 0.00165
Br8 0.00038 -0.00030 0.00011
Br9 0.00078 -0.00095 0.00015
Br10 -0.00041 -0.00040 0.00010
Br11 -0.00008 0.00065 -0.00002
Br12 -0.00196 0.00235 0.00211
Br13 0.00068 -0.00047 -0.00164
Br14 0.00048 -0.00033 -0.00180
Br15 0.00104 -0.00121 0.00232
Br16 0.00012 0.00016 0.00028
Br17 -0.00080 0.00029 0.00010
Br18 -0.00026 -0.00005 0.00004
Br19 0.00017 -0.00167 -0.00332
Br20 -0.00018 -0.00126 0.00041
Br21 0.00106 0.00043 -0.00078
Br22 0.00080 -0.00099 -0.00114
Br23 -0.00116 -0.00030 0.00087
Br24 0.00051 0.00053 0.00021
Br25 -0.00045 -0.00101 -0.00030
Br26 0.00013 -0.00044 -0.00167
Br27 0.00387 -0.00342 0.00157
Br28 -0.00107 -0.00067 -0.00127
Br29 0.00051 0.00008 0.00022
Br30 -0.00031 0.00001 -0.00025
Br31 -0.00026 0.00139 0.00084
Br32 0.00000 -0.00145 0.00069
Br33 0.00003 -0.00003 -0.00024
Br34 -0.04336 0.05243 0.01616
Br35 -0.00026 -0.00031 0.00015
Br36 -0.00045 0.00087 0.00001
Te1 -0.00056 0.00281 0.00069
Te2 -0.00177 0.00000 0.00066
Te3 0.03184 -0.04421 -0.01257
Te4 0.00242 0.00048 0.00094
Te5 0.00154 0.00000 -0.00367
Te6 0.00169 -0.00006 0.00222
Er1 -0.00049 0.00131 0.00062
Er2 -0.00077 -0.00099 0.00186
Er3 -0.00007 -0.00046 -0.00081
Er4 0.00045 0.00108 -0.00058
Er5 0.00118 0.00026 -0.00169
Er6 0.00001 -0.00017 -0.00201

Br34 moved by -0.01500 0.00000 -0.00004
Cl1 -0.00034 0.00001 0.00088
Cl2 -0.00040 -0.00089 0.00076
Cl3 -0.00055 -0.00048 0.00055
Cl4 -0.00013 0.00085 0.00136
Cl5 0.00074 0.00081 0.00044
Cl6 0.00062 -0.00196 -0.00097
Cl7 -0.00125 -0.00268 0.00109
Cl8 -0.00009 -0.00019 -0.00009
K1 0.00073 0.00042 -0.00020
K2 0.00043 -0.00066 -0.00044
Br1 0.00053 -0.00027 -0.00043
Br2 -0.00044 0.00206 -0.00075
Br3 -0.00075 0.00149 0.00009
Br4 -0.00773 0.00389 0.00498
Br5 -0.00055 0.00090 -0.00003
Br6 -0.00036 -0.00135 0.00011
Br7 -0.00021 0.00023 0.00154
Br8 0.00054 0.00117 0.00021
Br9 0.00074 -0.00070 0.00016
Br10 -0.00029 0.00054 -0.00043
Br11 -0.00012 0.00065 0.00016
Br12 0.00182 -0.00301 -0.00140
Br13 0.00064 -0.00049 -0.00153
Br14 0.00052 -0.00025 -0.00186
Br15 -0.00212 0.00119 0.00070
Br16 0.00066 0.00024 0.00053
Br17 -0.00061 0.00046 0.00027
Br18 -0.00052 0.00016 0.00179
Br19 -0.00126 0.00371 0.00346
Br20 -0.00048 -0.00141 0.00072
Br21 0.00075 0.00061 -0.00079
Br22 0.00103 -0.00087 -0.00101
Br23 -0.00099 -0.00018 0.00078
Br24 0.00025 0.00080 0.00137
Br25 -0.00065 -0.00105 0.00012
Br26 -0.00190 0.00081 0.00107
Br27 -0.00537 0.00471 -0.00550
Br28 -0.00111 -0.00107 -0.00131
Br29 0.00029 0.00041 0.00006
Br30 -0.00024 0.00009 -0.00013
Br31 -0.00014 0.00156 0.00094
Br32 -0.00021 -0.00086 0.00054
Br33 -0.00009 -0.00050 -0.00015
Br34 0.04278 -0.05072 -0.01537
Br35 -0.00020 -0.00011 -0.00004
Br36 -0.00048 0.00096 0.00004
Te1 -0.00113 -0.00010 0.00051
Te2 -0.00193 -0.00076 0.00038
Te3 -0.02846 0.04080 0.01142
Te4 0.00250 0.00143 0.00038
Te5 0.00200 -0.00073 -0.00076
Te6 0.00132 0.00086 -0.00289
Er1 -0.00009 -0.00034 0.00089
Er2 -0.00080 -0.00131 0.00165
Er3 0.00199 -0.00097 -0.00173
Er4 0.00005 0.00178 0.00010
Er5 0.00158 0.00023 -0.00042
Er6 -0.00051 0.00006 -0.00184

Br34 moved by 0.00298 0.01470 0.00001
Cl1 -0.00025 -0.00026 0.00072
Cl2 -0.00043 -0.00090 0.00065
Cl3 -0.00056 -0.00052 0.00043
Cl4 -0.00020 0.00063 0.00084
Cl5 0.00070 0.00055 0.00033
Cl6 0.00066 -0.00238 -0.00105
Cl7 0.00002 0.00081 -0.00006
Cl8 -0.00015 -0.00012 -0.00004
K1 0.00072 0.00012 -0.00018
K2 0.00035 -0.00078 -0.00085
Br1 0.00077 -0.00010 -0.00181
Br2 -0.00053 0.00180 -0.00058
Br3 -0.00081 0.00178 0.00010
Br4 -0.00345 -0.00701 0.00269
Br5 -0.00050 0.00083 0.00005
Br6 -0.00020 -0.00066 0.00019
Br7 -0.00018 0.00013 0.00162
Br8 0.00081 0.00134 0.00035
Br9 0.00069 -0.00049 0.00018
Br10 -0.00005 0.00100 -0.00049
Br11 -0.00002 0.00064 0.00056
Br12 -0.00045 0.00404 0.00684
Br13 0.00057 -0.00050 -0.00134
Br14 0.00064 -0.00021 -0.00212
Br15 -0.00169 0.00112 0.00442
Br16 -0.00019 0.00069 0.00073
Br17 -0.00042 0.00063 0.00048
Br18 -0.00079 0.00030 0.00315
Br19 -0.00258 0.00852 0.00887
Br20 -0.00058 -0.00175 0.00199
Br21 0.00033 0.00087 -0.00092
Br22 0.00127 -0.00074 -0.00089
Br23 -0.00082 0.00029 0.00123
Br24 -0.00009 0.00117 0.00222
Br25 -0.00085 -0.00130 0.00017
Br26 -0.00197 0.00067 0.00088
Br27 -0.00273 -0.00022 -0.00413
Br28 -0.00110 -0.00173 -0.00080
Br29 0.00015 0.00061 -0.00002
Br30 -0.00020 0.00016 -0.00003
Br31 0.00004 0.00179 0.00109
Br32 -0.00038 -0.00044 0.00040
Br33 -0.00026 -0.00106 -0.00001
Br34 0.04073 -0.09827 -0.03398
Br35 -0.00013 0.00014 -0.00003
Br36 -0.00049 0.00102 0.00002
Te1 -0.00093 -0.00168 0.00102
Te2 -0.00213 -0.00149 -0.00006
Te3 -0.03034 0.08764 0.01970
Te4 0.00242 0.00268 -0.00089
Te5 0.00281 -0.00125 -0.00623
Te6 0.00189 0.00109 -0.00736
Er1 -0.00040 -0.00144 0.00078
Er2 -0.00079 -0.00162 0.00152
Er3 0.00081 0.00085 0.00036
Er4 -0.00023 0.00254 0.00050
Er5 0.00205 0.00011 0.00013
Er6 -0.00055 0.00039 -0.00134

Br34 moved by -0.00298 -0.01470 -0.00001
Cl1 -0.00021 0.00005 0.00106
Cl2 -0.00032 -0.00082 0.00107
Cl3 -0.00058 -0.00039 0.00093
Cl4 -0.00014 0.00096 0.00219
Cl5 0.00070 0.00091 0.00072
Cl6 0.00074 -0.00118 -0.00085
Cl7 -0.00261 -0.00277 0.00274
Cl8 0.00004 -0.00033 -0.00028
K1 0.00026 0.00080 -0.00066
K2 0.00055 -0.00040 0.00036
Br1 0.00045 -0.00008 0.00092
Br2 -0.00041 0.00274 -0.00093
Br3 -0.00062 0.00091 0.00006
Br4 0.00316 0.00595 -0.00226
Br5 -0.00065 0.00106 -0.00010
Br6 -0.00084 -0.00323 -0.00023
Br7 -0.00038 0.00044 0.00157
Br8 0.00012 -0.00046 -0.00002
Br9 0.00082 -0.00116 0.00014
Br10 -0.00065 -0.00087 0.00016
Br11 -0.00018 0.00066 -0.00042
Br12 0.00033 -0.00480 -0.00633
Br13 0.00075 -0.00046 -0.00183
Br14 0.00036 -0.00037 -0.00154
Br15 0.00060 -0.00116 -0.00130
Br16 0.00097 -0.00029 0.00011
Br17 -0.00099 0.00012 -0.00011
Br18 0.00001 -0.00019 -0.00132
Br19 0.00152 -0.00658 -0.00881
Br20 -0.00007 -0.00092 -0.00084
Br21 0.00148 0.00017 -0.00066
Br22 0.00056 -0.00112 -0.00125
Br23 -0.00133 -0.00077 0.00043
Br24 0.00086 0.00016 -0.00063
Br25 -0.00024 -0.00076 -0.00035
Br26 0.00025 -0.00034 -0.00151
Br27 0.00111 0.00166 0.00007
Br28 -0.00108 -0.00001 -0.00178
Br29 0.00065 -0.00012 0.00030
Br30 -0.00035 -0.00006 -0.00035
Br31 -0.00043 0.00117 0.00069
Br32 0.00018 -0.00186 0.00083
Br33 0.00020 0.00053 -0.00039
Br34 -0.04349 0.10243 0.03621
Br35 -0.00034 -0.00057 0.00014
Br36 -0.00044 0.00082 0.00002
Te1 -0.00077 0.00436 0.00017
Te2 -0.00157 0.00073 0.00109
Te3 0.03615 -0.09361 -0.02193
Te4 0.00250 -0.00075 0.00221
Te5 0.00065 0.00059 0.00165
Te6 0.00110 -0.00030 0.00672
Er1 -0.00018 0.00241 0.00073
Er2 -0.00079 -0.00070 0.00200
Er3 0.00110 -0.00234 -0.00288
Er4 0.00073 0.00033 -0.00098
Er5 0.00072 0.00039 -0.00224
Er6 0.00005 -0.00054 -0.00250

Br34 moved by 0.00296 0.00002 0.01471
Cl1 0.00004 -0.00048 0.00100
Cl2 -0.00046 -0.00098 0.00080
Cl3 -0.00047 -0.00055 0.00070
Cl4 -0.00032 0.00049 0.00153
Cl5 0.00059 0.00055 0.00073
Cl6 0.00091 -0.00185 -0.00090
Cl7 -0.00087 -0.00108 0.00040
Cl8 -0.00010 -0.00032 0.00004
K1 0.00038 0.00002 0.00001
K2 0.00044 -0.00057 -0.00029
Br1 0.00045 -0.00050 0.00062
Br2 -0.00065 0.00220 -0.00096
Br3 -0.00071 0.00136 0.00008
Br4 -0.00306 0.00132 0.00082
Br5 -0.00061 0.00095 -0.00002
Br6 -0.00047 -0.00170 0.00003
Br7 -0.00035 0.00025 0.00171
Br8 0.00053 0.00077 0.00021
Br9 0.00080 -0.00080 0.00020
Br10 -0.00011 0.00026 -0.00042
Br11 0.00003 0.00060 0.00022
Br12 -0.00199 0.01143 0.00916
Br13 0.00063 -0.00050 -0.00147
Br14 0.00051 -0.00027 -0.00186
Br15 -0.00043 0.00023 0.00283
Br16 0.00014 0.00019 0.00047
Br17 -0.00046 0.00066 0.00027
Br18 -0.00039 0.00010 0.00120
Br19 -0.00078 0.00122 -0.00009
Br20 -0.00038 -0.00141 0.00097
Br21 0.00082 0.00058 -0.00082
Br22 0.00096 -0.00092 -0.00100
Br23 -0.00105 -0.00019 0.00090
Br24 0.00023 0.00091 0.00091
Br25 0.00002 -0.00069 0.00006
Br26 -0.00164 0.00085 0.00226
Br27 0.00443 -0.00417 0.00037
Br28 -0.00105 -0.00120 -0.00096
Br29 0.00034 0.00034 0.00004
Br30 -0.00030 0.00004 -0.00011
Br31 -0.00013 0.00148 0.00095
Br32 -0.00017 -0.00100 0.00056
Br33 -0.00007 -0.00042 -0.00016
Br34 0.00701 -0.02798 -0.03263
Br35 -0.00017 -0.00022 -0.00010
Br36 -0.00046 0.00079 0.00016
Te1 -0.00090 0.00074 0.00066
Te2 -0.00191 -0.00046 0.00028
Te3 -0.00439 0.01707 0.01734
Te4 0.00235 0.00129 0.00001
Te5 0.00124 -0.00038 -0.00356
Te6 0.00145 -0.00052 -0.00126
Er1 -0.00031 -0.00009 0.00095
Er2 -0.00079 -0.00107 0.00147
Er3 0.00048 0.00078 -0.00118
Er4 0.00039 0.00182 -0.00037
Er5 0.00108 0.00067 -0.00054
Er6 -0.00028 0.00036 -0.00223

Br34 moved by -0.00296 -0.00002 -0.01471
Cl1 -0.00049 0.00025 0.00078
Cl2 -0.00029 -0.00074 0.00093
Cl3 -0.00067 -0.00036 0.00066
Cl4 -0.00002 0.00108 0.00149
Cl5 0.00080 0.00090 0.00033
Cl6 0.00050 -0.00172 -0.00100
Cl7 -0.00167 -0.00078 0.00225
Cl8 -0.00002 -0.00014 -0.00036
K1 0.00061 0.00091 -0.00084
K2 0.00046 -0.00062 -0.00021
Br1 0.00078 0.00034 -0.00156
Br2 -0.00029 0.00233 -0.00055
Br3 -0.00071 0.00133 0.00008
Br4 0.00274 -0.00256 -0.00032
Br5 -0.00053 0.00094 -0.00004
Br6 -0.00058 -0.00219 -0.00007
Br7 -0.00021 0.00032 0.00148
Br8 0.00040 0.00012 0.00010
Br9 0.00072 -0.00085 0.00011
Br10 -0.00059 -0.00014 0.00010
Br11 -0.00023 0.00070 -0.00008
Br12 0.00184 -0.01247 -0.00881
Br13 0.00069 -0.00047 -0.00169
Br14 0.00049 -0.00031 -0.00180
Br15 -0.00067 -0.00028 0.00031
Br16 0.00064 0.00020 0.00037
Br17 -0.00095 0.00010 0.00011
Br18 -0.00039 0.00002 0.00065
Br19 -0.00032 0.00090 0.00032
Br20 -0.00028 -0.00126 0.00018
Br21 0.00099 0.00046 -0.00076
Br22 0.00087 -0.00095 -0.00114
Br23 -0.00110 -0.00029 0.00076
Br24 0.00053 0.00042 0.00069
Br25 -0.00113 -0.00137 -0.00024
Br26 -0.00013 -0.00048 -0.00279
Br27 -0.00592 0.00548 -0.00436
Br28 -0.00113 -0.00054 -0.00161
Br29 0.00046 0.00014 0.00023
Br30 -0.00025 0.00006 -0.00027
Br31 -0.00026 0.00147 0.00084
Br32 -0.00004 -0.00131 0.00067
Br33 0.00000 -0.00012 -0.00023
Br34 -0.00723 0.02838 0.03293
Br35 -0.00029 -0.00020 0.00021
Br36 -0.00047 0.00104 -0.00011
Te1 -0.00079 0.00193 0.00056
Te2 -0.00180 -0.00031 0.00075
Te3 0.00763 -0.01910 -0.01777
Te4 0.00258 0.00064 0.00130
Te5 0.00222 -0.00029 -0.00107
Te6 0.00155 0.00133 0.00054
Er1 -0.00025 0.00107 0.00058
Er2 -0.00078 -0.00124 0.00204
Er3 0.00143 -0.00221 -0.00134
Er4 0.00010 0.00105 -0.00012
Er5 0.00169 -0.00017 -0.00159
Er6 -0.00023 -0.00048 -0.00161

Br35 moved by 0.01500 0.00000 0.00004
Cl1 -0.00027 -0.00011 0.00083
Cl2 0.00307 0.00131 0.00239
Cl3 -0.00078 -0.00180 0.00047
Cl4 -0.00015 0.00081 0.00146
Cl5 0.00073 0.00076 0.00047
Cl6 0.00067 -0.00175 -0.00098
Cl7 -0.00124 -0.00092 0.00131
Cl8 -0.00005 -0.00007 -0.00033
K1 0.00046 0.00048 -0.00054
K2 0.00047 -0.00047 -0.00015
Br1 0.00066 -0.00217 -0.00054
Br2 0.00115 0.00358 -0.00059
Br3 -0.00074 0.00132 -0.00001
Br4 -0.00004 -0.00063 0.00024
Br5 -0.00059 0.00096 -0.00002
Br6 -0.00051 -0.00199 -0.00005
Br7 -0.00033 0.00031 0.00175
Br8 0.00029 0.00055 0.00227
Br9 0.00070 -0.00075 0.00009
Br10 0.00119 0.00357 -0.00362
Br11 -0.00011 0.00065 0.00005
Br12 -0.00006 -0.00042 0.00041
Br13 0.00112 -0.00043 -0.00266
Br14 0.00086 -0.00029 -0.00251
Br15 -0.00055 -0.00011 0.00133
Br16 0.00044 0.00016 0.00040
Br17 -0.00064 0.00045 0.00024
Br18 -0.00039 0.00009 0.00098
Br19 -0.00058 0.00114 0.00027
Br20 -0.00032 -0.00135 0.00029
Br21 0.00290 -0.00005 -0.00249
Br22 0.00090 -0.00103 -0.00145
Br23 -0.00112 -0.00027 0.00081
Br24 0.00018 0.00071 0.00069
Br25 -0.00032 -0.00082 -0.00005
Br26 -0.00092 0.00020 -0.00035
Br27 -0.00083 0.00076 -0.00205
Br28 -0.00092 -0.00075 -0.00122
Br29 0.00635 -0.00186 -0.00243
Br30 -0.00012 0.00009 -0.00059
Br31 -0.00043 0.00144 0.00075
Br32 0.00010 -0.00126 0.00154
Br33 -0.00001 -0.00021 -0.00021
Br34 -0.00013 0.00025 0.00026
Br35 -0.03442 -0.02020 0.02851
Br36 -0.00040 0.00099 -0.00022
Te1 -0.00294 0.00145 0.00138
Te2 -0.00144 -0.00020 0.00180
Te3 0.00154 -0.00131 -0.00047
Te4 0.00252 0.00089 0.00068
Te5 0.00176 -0.00030 -0.00168
Te6 0.00145 -0.00017 -0.00046
Er1 0.01237 0.00166 -0.02269
Er2 -0.00092 -0.00145 0.00238
Er3 0.00095 -0.00079 -0.00115
Er4 -0.00144 0.00122 -0.00040
Er5 0.01112 0.01832 -0.00245
Er6 -0.00024 -0.00018 -0.00166

Br35 moved by -0.01500 0.00000 -0.00004
Cl1 -0.00019 -0.00011 0.00095
Cl2 -0.00385 -0.00309 -0.00069
Cl3 -0.00037 0.00089 0.00089
Cl4 -0.00019 0.00077 0.00157
Cl5 0.00067 0.00070 0.00059
Cl6 0.00073 -0.00182 -0.00091
Cl7 -0.00132 -0.00096 0.00137
Cl8 -0.00006 -0.00039 0.00001
K1 0.00053 0.00044 -0.00030
K2 0.00042 -0.00071 -0.00034
Br1 0.00054 0.00198 -0.00034
Br2 -0.00207 0.00100 -0.00092
Br3 -0.00068 0.00136 0.00018
Br4 -0.00027 -0.00057 0.00022
Br5 -0.00055 0.00094 -0.00004
Br6 -0.00054 -0.00191 0.00001
Br7 -0.00024 0.00026 0.00144
Br8 0.00062 0.00031 -0.00195
Br9 0.00082 -0.00091 0.00023
Br10 -0.00189 -0.00348 0.00334
Br11 -0.00009 0.00065 0.00009
Br12 -0.00008 -0.00029 0.00027
Br13 0.00020 -0.00053 -0.00054
Br14 0.00013 -0.00029 -0.00114
Br15 -0.00051 0.00006 0.00174
Br16 0.00034 0.00023 0.00043
Br17 -0.00077 0.00031 0.00014
Br18 -0.00038 0.00003 0.00086
Br19 -0.00051 0.00093 -0.00012
Br20 -0.00033 -0.00132 0.00084
Br21 -0.00107 0.00108 0.00088
Br22 0.00093 -0.00084 -0.00070
Br23 -0.00103 -0.00021 0.00085
Br24 0.00058 0.00062 0.00089
Br25 -0.00078 -0.00123 -0.00013
Br26 -0.00083 0.00015 -0.00027
Br27 -0.00080 0.00065 -0.00200
Br28 -0.00126 -0.00099 -0.00136
Br29 -0.00559 0.00242 0.00282
Br30 -0.00043 0.00001 0.00021
Br31 0.00003 0.00152 0.00103
Br32 -0.00030 -0.00106 -0.00031
Br33 -0.00006 -0.00032 -0.00019
Br34 -0.00006 0.00003 0.00013
Br35 0.03370 0.01995 -0.02881
Br36 -0.00053 0.00084 0.00026
Te1 0.00124 0.00127 -0.00021
Te2 -0.00225 -0.00054 -0.00075
Te3 0.00171 -0.00089 -0.00019
Te4 0.00240 0.00103 0.00064
Te5 0.00173 -0.00041 -0.00284
Te6 0.00155 0.00095 -0.00020
Er1 -0.01278 -0.00061 0.02460
Er2 -0.00066 -0.00087 0.00114
Er3 0.00097 -0.00066 -0.00138
Er4 0.00193 0.00166 -0.00009
Er5 -0.00819 -0.01807 0.00029
Er6 -0.00026 0.00005 -0.00218

Br35 moved by 0.00298 0.01470 0.00001
Cl1 -0.00027 0.00037 0.00093
Cl2 0.00379 -0.00031 0.00277
Cl3 -0.00217 0.00211 0.00441
Cl4 0.00000 0.00111 0.00158
Cl5 0.00087 0.00100 0.00060
Cl6 0.00065 -0.00141 -0.00088
Cl7 -0.00096 -0.00049 0.00109
Cl8 -0.00010 0.00012 -0.00020
K1 0.00045 -0.00039 -0.00026
K2 0.00047 -0.00017 -0.00055
Br1 -0.00200 0.00345 -0.00100
Br2 0.00459 0.00924 -0.00054
Br3 -0.00053 0.00064 -0.00009
Br4 0.00036 -0.00033 0.00019
Br5 -0.00082 0.00115 0.00019
Br6 -0.00043 -0.00179 0.00004
Br7 -0.00103 0.00054 0.00291
Br8 0.00081 -0.00113 0.00067
Br9 0.00092 -0.00089 0.00020
Br10 0.00325 0.00025 -0.00717
Br11 -0.00003 0.00073 0.00047
Br12 -0.00022 -0.00039 0.00005
Br13 0.00090 -0.00046 -0.00272
Br14 -0.00001 -0.00030 -0.00038
Br15 -0.00058 -0.00028 0.00171
Br16 0.00077 -0.00021 0.00053
Br17 -0.00015 0.00098 0.00019
Br18 -0.00032 0.00023 0.00066
Br19 -0.00070 0.00186 0.00028
Br20 -0.00033 -0.00163 0.00099
Br21 0.00113 0.00075 0.00068
Br22 0.00081 -0.00105 -0.00142
Br23 -0.00126 -0.00066 0.00083
Br24 -0.00044 0.00138 0.00067
Br25 0.00062 0.00003 -0.00004
Br26 -0.00062 -0.00005 -0.00026
Br27 -0.00109 0.00101 -0.00230
Br28 -0.00036 0.00038 -0.00057
Br29 -0.00133 0.00040 0.00303
Br30 0.00001 0.00010 -0.00040
Br31 -0.00045 0.00126 0.00068
Br32 0.00113 0.00037 0.00416
Br33 0.00003 -0.00011 -0.00011
Br34 -0.00020 0.00054 0.00022
Br35 -0.02606 -0.06882 0.00349
Br36 -0.00053 0.00122 0.00004
Te1 -0.00203 0.00232 -0.00363
Te2 -0.00190 0.00101 0.00245
Te3 0.00139 -0.00259 0.00042
Te4 0.00268 0.00025 -0.00098
Te5 0.00140 0.00078 -0.00260
Te6 0.00058 -0.00245 0.00003
Er1 0.00523 0.00994 -0.00736
Er2 -0.00111 -0.00159 0.00186
Er3 0.00100 -0.00186 -0.00111
Er4 -0.00055 -0.00003 -0.00343
Er5 0.01512 0.04498 0.00107
Er6 -0.00036 -0.00111 -0.00209

Br35 moved by -0.00298 -0.01470 -0.00001
Cl1 -0.00019 -0.00059 0.00085
Cl2 -0.00459 -0.00139 -0.00106
Cl3 0.00105 -0.00305 -0.00311
Cl4 -0.00034 0.00046 0.00144
Cl5 0.00053 0.00045 0.00045
Cl6 0.00076 -0.00217 -0.00101
Cl7 -0.00160 -0.00139 0.00159
Cl8 -0.00001 -0.00057 -0.00013
K1 0.00054 0.00133 -0.00059
K2 0.00042 -0.00102 0.00006
Br1 0.00325 -0.00369 0.00014
Br2 -0.00562 -0.00482 -0.00097
Br3 -0.00089 0.00204 0.00025
Br4 -0.00068 -0.00087 0.00027
Br5 -0.00032 0.00074 -0.00025
Br6 -0.00062 -0.00213 -0.00008
Br7 0.00047 0.00003 0.00027
Br8 0.00009 0.00199 -0.00040
Br9 0.00059 -0.00077 0.00010
Br10 -0.00401 -0.00013 0.00694
Br11 -0.00018 0.00057 -0.00034
Br12 0.00008 -0.00032 0.00063
Br13 0.00042 -0.00050 -0.00046
Br14 0.00102 -0.00029 -0.00328
Br15 -0.00048 0.00022 0.00136
Br16 0.00001 0.00061 0.00029
Br17 -0.00127 -0.00023 0.00018
Br18 -0.00045 -0.00011 0.00117
Br19 -0.00039 0.00020 -0.00013
Br20 -0.00033 -0.00103 0.00014
Br21 0.00075 0.00027 -0.00233
Br22 0.00102 -0.00081 -0.00074
Br23 -0.00089 0.00019 0.00083
Br24 0.00119 -0.00006 0.00091
Br25 -0.00173 -0.00209 -0.00014
Br26 -0.00113 0.00040 -0.00036
Br27 -0.00053 0.00039 -0.00174
Br28 -0.00183 -0.00211 -0.00201
Br29 0.00220 0.00005 -0.00276
Br30 -0.00056 0.00000 0.00002
Br31 0.00006 0.00170 0.00111
Br32 -0.00132 -0.00265 -0.00285
Br33 -0.00010 -0.00042 -0.00029
Br34 0.00001 -0.00026 0.00017
Br35 0.02686 0.07210 -0.00276
Br36 -0.00040 0.00061 0.00000
Te1 0.00030 0.00046 0.00485
Te2 -0.00180 -0.00176 -0.00140
Te3 0.00187 0.00039 -0.00109
Te4 0.00225 0.00167 0.00232
Te5 0.00210 -0.00150 -0.00191
Te6 0.00243 0.00325 -0.00069
Er1 -0.00573 -0.00889 0.00868
Er2 -0.00046 -0.00072 0.00166
Er3 0.00092 0.00042 -0.00142
Er4 0.00107 0.00287 0.00297
Er5 -0.01365 -0.04804 -0.00360
Er6 -0.00014 0.00099 -0.00175

Br35 moved by 0.00296 0.00002 0.01471
Cl1 -0.00011 0.00019 0.00113
Cl2 0.00268 0.00213 0.00143
Cl3 -0.00188 0.00420 0.00291
Cl4 -0.00010 0.00099 0.00183
Cl5 0.00072 0.00082 0.00084
Cl6 0.00079 -0.00164 -0.00075
Cl7 -0.00121 -0.00069 0.00137
Cl8 -0.00008 -0.00050 0.00035
K1 0.00050 -0.00020 0.00012
K2 0.00039 -0.00063 -0.00095
Br1 0.00012 -0.00022 -0.00203
Br2 0.00120 0.00515 -0.00064
Br3 -0.00032 0.00065 0.00016
Br4 -0.00004 -0.00045 0.00031
Br5 -0.00076 0.00112 0.00013
Br6 -0.00013 -0.00079 0.00002
Br7 -0.00082 0.00069 0.00234
Br8 0.00328 -0.00004 0.00512
Br9 0.00116 -0.00127 0.00049
Br10 -0.00314 -0.00555 -0.00110
Br11 -0.00001 0.00072 0.00048
Br12 -0.00019 -0.00039 0.00007
Br13 0.00048 -0.00046 0.00025
Br14 0.00001 -0.00009 -0.00110
Br15 -0.00066 -0.00009 0.00244
Br16 0.00075 -0.00020 0.00074
Br17 -0.00059 0.00055 0.00003
Br18 -0.00032 0.00011 0.00039
Br19 -0.00054 0.00134 -0.00045
Br20 -0.00034 -0.00152 0.00171
Br21 -0.00305 0.00197 0.00516
Br22 0.00074 -0.00099 -0.00043
Br23 -0.00105 -0.00047 0.00095
Br24 0.00033 0.00114 0.00096
Br25 -0.00029 -0.00076 -0.00020
Br26 -0.00046 -0.00010 -0.00010
Br27 -0.00092 0.00075 -0.00207
Br28 -0.00053 0.00022 -0.00101
Br29 -0.00196 0.00182 -0.00077
Br30 -0.00058 -0.00012 0.00070
Br31 0.00023 0.00134 0.00117
Br32 0.00049 0.00166 0.00234
Br33 -0.00006 -0.00028 -0.00007
Br34 -0.00001 0.00006 0.00004
Br35 0.02205 -0.00703 -0.07186
Br36 -0.00069 0.00086 0.00075
Te1 -0.00057 -0.00236 -0.00011
Te2 -0.00233 0.00119 -0.00238
Te3 0.00154 -0.00127 0.00028
Te4 0.00271 0.00050 -0.00081
Te5 0.00121 0.00060 -0.00445
Te6 0.00115 -0.00033 0.00070
Er1 -0.01820 0.00355 0.05066
Er2 -0.00074 -0.00052 0.00012
Er3 0.00097 -0.00126 -0.00174
Er4 0.00027 -0.00195 0.00003
Er5 -0.00071 -0.00179 0.00751
Er6 -0.00035 -0.00037 -0.00299

Br35 moved by -0.00296 -0.00002 -0.01471
Cl1 -0.00035 -0.00041 0.00065
Cl2 -0.00344 -0.00387 0.00032
Cl3 0.00076 -0.00521 -0.00158
Cl4 -0.00024 0.00059 0.00119
Cl5 0.00068 0.00064 0.00021
Cl6 0.00061 -0.00193 -0.00115
Cl7 -0.00134 -0.00118 0.00130
Cl8 -0.00003 0.00004 -0.00067
K1 0.00048 0.00112 -0.00095
K2 0.00050 -0.00055 0.00046
Br1 0.00107 0.00008 0.00116
Br2 -0.00210 -0.00055 -0.00087
Br3 -0.00110 0.00203 -0.00001
Br4 -0.00027 -0.00075 0.00015
Br5 -0.00039 0.00077 -0.00019
Br6 -0.00092 -0.00310 -0.00006
Br7 0.00025 -0.00013 0.00086
Br8 -0.00231 0.00089 -0.00468
Br9 0.00036 -0.00038 -0.00018
Br10 0.00242 0.00564 0.00074
Br11 -0.00019 0.00058 -0.00034
Br12 0.00005 -0.00032 0.00060
Br13 0.00084 -0.00051 -0.00343
Br14 0.00099 -0.00048 -0.00256
Br15 -0.00041 0.00003 0.00064
Br16 0.00003 0.00059 0.00009
Br17 -0.00082 0.00021 0.00034
Br18 -0.00045 0.00000 0.00145
Br19 -0.00055 0.00073 0.00060
Br20 -0.00031 -0.00115 -0.00057
Br21 0.00481 -0.00091 -0.00665
Br22 0.00109 -0.00087 -0.00172
Br23 -0.00110 -0.00001 0.00071
Br24 0.00043 0.00020 0.00062
Br25 -0.00080 -0.00129 0.00002
Br26 -0.00128 0.00045 -0.00052
Br27 -0.00071 0.00065 -0.00198
Br28 -0.00164 -0.00196 -0.00156
Br29 0.00278 -0.00133 0.00099
Br30 0.00003 0.00022 -0.00108
Br31 -0.00063 0.00162 0.00062
Br32 -0.00070 -0.00392 -0.00108
Br33 0.00000 -0.00025 -0.00033
Br34 -0.00018 0.00022 0.00035
Br35 -0.02109 0.00620 0.06910
Br36 -0.00024 0.00098 -0.00070
Te1 -0.00111 0.00503 0.00135
Te2 -0.00137 -0.00195 0.00343
Te3 0.00172 -0.00094 -0.00093
Te4 0.00222 0.00142 0.00212
Te5 0.00228 -0.00129 -0.00007
Te6 0.00185 0.00111 -0.00137
Er1 0.01617 -0.00225 -0.04640
Er2 -0.00084 -0.00179 0.00340
Er3 0.00095 -0.00020 -0.00079
Er4 0.00021 0.00481 -0.00057
Er5 0.00350 0.00240 -0.00962
Er6 -0.00016 0.00024 -0.00085

Br36 moved by 0.01500 0.00000 0.00004
Cl1 0.00426 -0.00260 0.00256
Cl2 -0.00041 -0.00084 0.00080
Cl3 -0.00055 -0.00047 0.00062
Cl4 -0.00046 0.00231 0.00116
Cl5 0.00055 0.00277 0.00030
Cl6 0.00256 -0.00308 -0.00061
Cl7 -0.00134 -0.00097 0.00155
Cl8 0.00141 -0.00397 -0.00394
K1 0.00052 0.00035 -0.00034
K2 0.00041 -0.00061 -0.00036
Br1 0.00063 -0.00011 -0.00051
Br2 -0.00050 0.00224 -0.00079
Br3 -0.00070 0.00139 0.00006
Br4 -0.00017 -0.00060 0.00024
Br5 -0.00046 0.00095 -0.00003
Br6 -0.00055 -0.00193 -0.00010
Br7 -0.00023 0.00026 0.00155
Br8 0.00040 0.00035 0.00009
Br9 0.00052 -0.00100 0.00223
Br10 -0.00035 -0.00009 -0.00032
Br11 -0.00010 0.00070 0.00012
Br12 -0.00008 -0.00035 0.00033
Br13 0.00106 -0.00045 -0.00237
Br14 0.00115 -0.00052 -0.00330
Br15 -0.00054 -0.00006 0.00160
Br16 0.00046 0.00012 0.00047
Br17 -0.00067 0.00041 0.00017
Br18 -0.00042 0.00010 0.00068
Br19 -0.00054 0.00107 -0.00013
Br20 -0.00036 -0.00144 0.00075
Br21 0.00092 0.00062 -0.00117
Br22 0.00300 -0.00023 -0.00282
Br23 -0.00123 -0.00030 0.00075
Br24 0.00035 0.00069 0.00077
Br25 -0.00059 -0.00104 -0.00012
Br26 -0.00067 0.00000 -0.00027
Br27 -0.00060 0.00057 -0.00194
Br28 -0.00112 -0.00092 -0.00133
Br29 0.00059 0.00020 -0.00031
Br30 0.00613 0.00224 -0.00294
Br31 0.00004 0.00148 0.00198
Br32 -0.00035 -0.00112 0.00048
Br33 -0.00007 -0.00039 -0.00013
Br34 -0.00008 0.00011 0.00019
Br35 -0.00017 -0.00029 -0.00019
Br36 -0.03676 0.02167 0.03091
Te1 -0.00045 0.00108 0.00194
Te2 -0.00405 -0.00057 0.00142
Te3 0.00169 -0.00111 -0.00037
Te4 0.00238 0.00121 0.00057
Te5 0.00168 0.00018 -0.00243
Te6 0.00152 0.00036 0.00017
Er1 -0.00041 0.00079 0.00137
Er2 0.01235 -0.00293 -0.02268
Er3 -0.00085 -0.00039 -0.00156
Er4 0.00024 0.00149 -0.00011
Er5 0.00140 0.00034 -0.00079
Er6 0.00964 -0.01762 -0.00388

Br36 moved by -0.01500 0.00000 -0.00004
Cl1 -0.00476 0.00247 -0.00082
Cl2 -0.00033 -0.00087 0.00093
Cl3 -0.00059 -0.00044 0.00074
Cl4 0.00010 -0.00073 0.00188
Cl5 0.00084 -0.00131 0.00076
Cl6 -0.00113 -0.00053 -0.00128
Cl7 -0.00122 -0.00091 0.00112
Cl8 -0.00151 0.00356 0.00366
K1 0.00047 0.00058 -0.00050
K2 0.00049 -0.00058 -0.00013
Br1 0.00058 -0.00007 -0.00038
Br2 -0.00044 0.00230 -0.00072
Br3 -0.00072 0.00130 0.00010
Br4 -0.00015 -0.00060 0.00022
Br5 -0.00068 0.00094 -0.00002
Br6 -0.00050 -0.00197 0.00006
Br7 -0.00033 0.00031 0.00163
Br8 0.00053 0.00052 0.00023
Br9 0.00099 -0.00065 -0.00192
Br10 -0.00035 0.00021 -0.00001
Br11 -0.00010 0.00060 0.00002
Br12 -0.00006 -0.00036 0.00034
Br13 0.00026 -0.00051 -0.00079
Br14 -0.00013 -0.00008 -0.00039
Br15 -0.00053 0.00000 0.00148
Br16 0.00032 0.00028 0.00036
Br17 -0.00074 0.00035 0.00020
Br18 -0.00036 0.00002 0.00116
Br19 -0.00055 0.00100 0.00028
Br20 -0.00029 -0.00123 0.00039
Br21 0.00090 0.00042 -0.00041
Br22 -0.00115 -0.00162 0.00064
Br23 -0.00092 -0.00018 0.00091
Br24 0.00042 0.00064 0.00081
Br25 -0.00052 -0.00101 -0.00006
Br26 -0.00107 0.00035 -0.00035
Br27 -0.00103 0.00083 -0.00211
Br28 -0.00107 -0.00082 -0.00125
Br29 0.00022 0.00029 0.00058
Br30 -0.00673 -0.00221 0.00269
Br31 -0.00044 0.00149 -0.00020
Br32 0.00014 -0.00119 0.00075
Br33 0.00001 -0.00014 -0.00027
Br34 -0.00011 0.00017 0.00019
Br35 -0.00030 -0.00014 0.00030
Br36 0.03558 -0.02006 -0.03129
Te1 -0.00124 0.00161 -0.00073
Te2 0.00034 -0.00020 -0.00041
Te3 0.00156 -0.00110 -0.00029
Te4 0.00254 0.00072 0.00075
Te5 0.00181 -0.00087 -0.00210
Te6 0.00148 0.00043 -0.00083
Er1 -0.00017 0.00020 0.00014
Er2 -0.01375 0.00055 0.02663
Er3 0.00276 -0.00106 -0.00098
Er4 0.00026 0.00138 -0.00037
Er5 0.00138 0.00015 -0.00133
Er6 -0.01001 0.01776 -0.00001

Br36 moved by 0.00298 0.01470 0.00001
Cl1 -0.00308 -0.00056 -0.00041
Cl2 -0.00036 -0.00038 0.00078
Cl3 -0.00074 -0.00015 0.00057
Cl4 0.00144 0.00458 -0.00326
Cl5 0.00367 0.00535 0.00076
Cl6 -0.00502 0.00523 -0.00178
Cl7 -0.00054 -0.00071 -0.00014
Cl8 -0.00366 -0.00148 0.00665
K1 0.00047 0.00084 -0.00003
K2 0.00048 -0.00143 -0.00048
Br1 0.00046 0.00012 -0.00053
Br2 -0.00044 0.00261 -0.00084
Br3 -0.00082 0.00152 0.00003
Br4 0.00003 -0.00046 0.00004
Br5 -0.00111 0.00125 0.00010
Br6 -0.00070 -0.00265 0.00011
Br7 -0.00063 0.00069 0.00183
Br8 0.00027 0.00034 0.00008
Br9 0.00038 -0.00240 0.00060
Br10 -0.00030 0.00030 -0.00019
Br11 0.00008 0.00063 0.00040
Br12 -0.00016 -0.00028 -0.00008
Br13 0.00131 -0.00045 -0.00334
Br14 0.00022 -0.00037 -0.00109
Br15 -0.00059 0.00014 0.00181
Br16 -0.00008 0.00072 0.00042
Br17 -0.00104 0.00000 0.00008
Br18 -0.00030 -0.00011 0.00061
Br19 -0.00055 0.00073 -0.00056
Br20 -0.00022 -0.00060 0.00050
Br21 0.00099 0.00042 -0.00059
Br22 0.00131 -0.00039 -0.00295
Br23 -0.00049 0.00031 0.00086
Br24 0.00054 0.00028 0.00077
Br25 -0.00083 -0.00126 -0.00017
Br26 -0.00177 0.00099 -0.00033
Br27 -0.00155 0.00194 -0.00270
Br28 -0.00085 -0.00061 -0.00102
Br29 0.00016 0.00028 0.00019
Br30 0.00383 0.00111 -0.00412
Br31 -0.00148 0.00334 -0.00268
Br32 0.00006 -0.00135 0.00076
Br33 0.00004 0.00004 -0.00020
Br34 -0.00014 0.00024 0.00008
Br35 -0.00015 0.00006 -0.00007
Br36 0.01334 -0.06269 0.00800
Te1 -0.00068 0.00273 -0.00076
Te2 -0.00131 0.00050 0.00511
Te3 0.00158 -0.00169 0.00146
Te4 0.00281 -0.00039 -0.00027
Te5 0.00253 -0.00278 -0.00261
Te6 0.00182 0.00144 0.00036
Er1 -0.00002 0.00019 0.00091
Er2 -0.00101 0.00811 -0.00027
Er3 0.00118 -0.00210 0.00220
Er4 0.00025 0.00042 -0.00036
Er5 0.00150 -0.00070 -0.00077
Er6 -0.01012 0.03854 -0.00349

Br36 moved by -0.00298 -0.01470 -0.00001
Cl1 0.00262 0.00029 0.00219
Cl2 -0.00039 -0.00133 0.00095
Cl3 -0.00040 -0.00076 0.00078
Cl4 -0.00176 -0.00292 0.00619
Cl5 -0.00222 -0.00378 0.00032
Cl6 0.00634 -0.00869 -0.00013
Cl7 -0.00202 -0.00117 0.00280
Cl8 0.00352 0.00099 -0.00693
K1 0.00051 0.00009 -0.00081
K2 0.00042 0.00024 -0.00002
Br1 0.00075 -0.00029 -0.00036
Br2 -0.00050 0.00194 -0.00067
Br3 -0.00061 0.00118 0.00013
Br4 -0.00034 -0.00074 0.00042
Br5 -0.00004 0.00064 -0.00016
Br6 -0.00034 -0.00125 -0.00015
Br7 0.00006 -0.00012 0.00136
Br8 0.00065 0.00054 0.00024
Br9 0.00111 0.00075 -0.00032
Br10 -0.00040 -0.00018 -0.00014
Br11 -0.00028 0.00067 -0.00025
Br12 0.00002 -0.00043 0.00075
Br13 0.00001 -0.00051 0.00018
Br14 0.00077 -0.00021 -0.00257
Br15 -0.00047 -0.00020 0.00127
Br16 0.00086 -0.00032 0.00041
Br17 -0.00037 0.00075 0.00029
Br18 -0.00048 0.00022 0.00122
Br19 -0.00054 0.00134 0.00070
Br20 -0.00044 -0.00207 0.00064
Br21 0.00082 0.00061 -0.00099
Br22 0.00057 -0.00146 0.00074
Br23 -0.00167 -0.00078 0.00079
Br24 0.00022 0.00105 0.00081
Br25 -0.00027 -0.00081 -0.00001
Br26 0.00001 -0.00064 -0.00029
Br27 -0.00008 -0.00054 -0.00136
Br28 -0.00133 -0.00113 -0.00155
Br29 0.00064 0.00020 0.00007
Br30 -0.00441 -0.00099 0.00378
Br31 0.00110 -0.00041 0.00454
Br32 -0.00027 -0.00096 0.00047
Br33 -0.00010 -0.00058 -0.00020
Br34 -0.00005 0.00004 0.00031
Br35 -0.00032 -0.00049 0.00018
Br36 -0.01319 0.06184 -0.00749
Te1 -0.00101 -0.00003 0.00198
Te2 -0.00242 -0.00132 -0.00409
Te3 0.00168 -0.00051 -0.00211
Te4 0.00212 0.00231 0.00157
Te5 0.00097 0.00207 -0.00192
Te6 0.00119 -0.00064 -0.00101
Er1 -0.00055 0.00079 0.00061
Er2 -0.00049 -0.01040 0.00361
Er3 0.00075 0.00069 -0.00471
Er4 0.00024 0.00244 -0.00013
Er5 0.00127 0.00119 -0.00135
Er6 0.00853 -0.03624 -0.00061

Br36 moved by 0.00296 0.00002 0.01471
Cl1 0.00311 -0.00321 0.00149
Cl2 -0.00024 -0.00119 0.00112
Cl3 -0.00050 -0.00065 0.00102
Cl4 -0.00158 -0.00475 0.00457
Cl5 0.00010 0.00070 -0.00110
Cl6 0.00250 -0.00450 -0.00066
Cl7 -0.00184 -0.00139 0.00223
Cl8 -0.00334 0.00634 -0.00122
K1 0.00045 0.00049 -0.00115
K2 0.00046 0.00007 0.00030
Br1 0.00063 -0.00016 -0.00013
Br2 -0.00038 0.00213 -0.00055
Br3 -0.00030 0.00016 0.00008
Br4 -0.00031 -0.00074 0.00036
Br5 -0.00043 0.00078 -0.00001
Br6 -0.00011 -0.00122 0.00005
Br7 -0.00021 0.00008 0.00163
Br8 0.00088 0.00089 0.00050
Br9 0.00362 -0.00050 0.00501
Br10 -0.00038 0.00032 0.00028
Br11 -0.00025 0.00069 -0.00022
Br12 0.00002 -0.00044 0.00074
Br13 0.00018 -0.00071 -0.00090
Br14 0.00005 -0.00030 -0.00002
Br15 -0.00047 -0.00009 0.00104
Br16 0.00046 0.00008 0.00026
Br17 -0.00039 0.00074 0.00050
Br18 -0.00050 0.00013 0.00201
Br19 -0.00056 0.00123 0.00125
Br20 -0.00031 -0.00161 0.00002
Br21 0.00071 0.00055 -0.00016
Br22 -0.00313 -0.00280 0.00498
Br23 -0.00115 -0.00069 0.00098
Br24 0.00040 0.00090 0.00092
Br25 -0.00015 -0.00077 0.00013
Br26 -0.00070 -0.00003 -0.00042
Br27 -0.00019 -0.00049 -0.00177
Br28 -0.00117 -0.00090 -0.00132
Br29 0.00009 0.00040 0.00105
Br30 -0.00260 -0.00158 -0.00115
Br31 0.00039 -0.00170 0.00283
Br32 0.00034 -0.00100 0.00086
Br33 0.00010 -0.00012 -0.00038
Br34 -0.00010 0.00013 0.00033
Br35 -0.00046 -0.00016 0.00078
Br36 0.02389 0.00668 -0.07593
Te1 -0.00145 -0.00021 -0.00223
Te2 -0.00156 0.00342 0.00002
Te3 0.00173 -0.00057 -0.00189
Te4 0.00230 0.00103 0.00137
Te5 0.00151 0.00033 -0.00121
Te6 0.00100 -0.00051 -0.00266
Er1 -0.00025 -0.00014 -0.00087
Er2 -0.01990 -0.00285 0.05419
Er3 0.00109 0.00287 -0.00116
Er4 0.00024 0.00193 -0.00073
Er5 0.00130 0.00058 -0.00214
Er6 -0.00266 0.00234 0.00707

Br36 moved by -0.00296 -0.00002 -0.01471
Cl1 -0.00358 0.00301 0.00032
Cl2 -0.00051 -0.00053 0.00060
Cl3 -0.00064 -0.00026 0.00034
Cl4 0.00126 0.00644 -0.00159
Cl5 0.00127 0.00071 0.00217
Cl6 -0.00104 0.00086 -0.00124
Cl7 -0.00072 -0.00048 0.00046
Cl8 0.00320 -0.00675 0.00086
K1 0.00054 0.00044 0.00031
K2 0.00043 -0.00125 -0.00079
Br1 0.00058 -0.00002 -0.00075
Br2 -0.00056 0.00242 -0.00096
Br3 -0.00112 0.00251 0.00008
Br4 0.00000 -0.00046 0.00010
Br5 -0.00071 0.00111 -0.00005
Br6 -0.00094 -0.00268 -0.00010
Br7 -0.00036 0.00049 0.00156
Br8 0.00005 -0.00002 -0.00018
Br9 -0.00206 -0.00113 -0.00458
Br10 -0.00033 -0.00020 -0.00060
Br11 0.00005 0.00061 0.00036
Br12 -0.00017 -0.00027 -0.00006
Br13 0.00114 -0.00026 -0.00228
Br14 0.00095 -0.00028 -0.00365
Br15 -0.00059 0.00003 0.00204
Br16 0.00032 0.00032 0.00057
Br17 -0.00102 0.00002 -0.00012
Br18 -0.00027 -0.00001 -0.00018
Br19 -0.00053 0.00084 -0.00109
Br20 -0.00034 -0.00106 0.00112
Br21 0.00110 0.00048 -0.00143
Br22 0.00491 0.00091 -0.00704
Br23 -0.00100 0.00020 0.00068
Br24 0.00036 0.00044 0.00066
Br25 -0.00095 -0.00129 -0.00031
Br26 -0.00104 0.00037 -0.00020
Br27 -0.00143 0.00189 -0.00227
Br28 -0.00101 -0.00084 -0.00126
Br29 0.00072 0.00008 -0.00078
Br30 0.00207 0.00168 0.00072
Br31 -0.00079 0.00461 -0.00102
Br32 -0.00055 -0.00131 0.00037
Br33 -0.00016 -0.00041 -0.00002
Br34 -0.00008 0.00014 0.00005
Br35 -0.00001 -0.00027 -0.00067
Br36 -0.02334 -0.00450 0.07302
Te1 -0.00024 0.00292 0.00344
Te2 -0.00212 -0.00415 0.00106
Te3 0.00153 -0.00164 0.00122
Te4 0.00262 0.00090 -0.00005
Te5 0.00197 -0.00102 -0.00332
Te6 0.00200 0.00129 0.00199
Er1 -0.00033 0.00112 0.00239
Er2 0.01680 0.00027 -0.04783
Er3 0.00080 -0.00431 -0.00143
Er4 0.00026 0.00094 0.00025
Er5 0.00147 -0.00008 0.00001
Er6 0.00216 -0.00258 -0.01091

Te1 moved by 0.01500 0.00000 0.00004
Cl1 0.00055 0.00038 -0.00004
Cl2 -0.00046 -0.00054 0.00086
Cl3 -0.00068 -0.00039 0.00057
Cl4 -0.00072 0.00063 0.00124
Cl5 0.00087 0.00075 0.00019
Cl6 0.00056 -0.00161 -0.00115
Cl7 -0.00089 -0.00224 0.00071
Cl8 0.00005 0.00006 -0.00050
K1 -0.00232 -0.00010 -0.00226
K2 0.00068 -0.00055 -0.00007
Br1 0.00051 -0.00021 -0.00124
Br2 -0.00051 0.00233 -0.00072
Br3 -0.00074 0.00124 0.00016
Br4 -0.00021 -0.00072 0.00031
Br5 -0.00058 0.00097 -0.00005
Br6 0.02871 0.03017 0.00608
Br7 -0.00015 0.00029 0.00138
Br8 0.00119 0.00780 -0.00115
Br9 0.00084 -0.00083 0.00024
Br10 -0.00279 -0.00016 0.00098
Br11 -0.00016 0.00071 -0.00014
Br12 -0.00014 -0.00032 0.00057
Br13 -0.00080 -0.00054 0.00020
Br14 0.02823 -0.00280 -0.03813
Br15 -0.00010 0.00074 0.00031
Br16 0.00182 -0.00092 0.00073
Br17 -0.00124 0.00005 0.00047
Br18 -0.00063 0.00049 0.00048
Br19 -0.00155 0.00145 0.00107
Br20 -0.00015 -0.00091 -0.00015
Br21 0.03266 -0.01409 0.02776
Br22 0.00069 -0.00099 -0.00097
Br23 -0.00025 0.00124 0.00047
Br24 -0.00129 0.00335 0.00116
Br25 -0.00022 -0.00071 0.00018
Br26 -0.00065 0.00019 -0.00032
Br27 -0.00053 0.00075 -0.00190
Br28 -0.00118 -0.00079 -0.00156
Br29 0.00185 0.00158 -0.00502
Br30 -0.00056 0.00020 0.00252
Br31 -0.00032 0.00136 0.00091
Br32 0.02232 -0.02432 0.00768
Br33 0.00005 0.00004 -0.00028
Br34 0.00019 0.00001 0.00008
Br35 -0.00232 -0.00099 0.00076
Br36 -0.00007 0.00100 -0.00068
Te1 -0.15312 -0.00794 0.01207
Te2 0.00096 0.00033 -0.00295
Te3 0.00169 -0.00060 -0.00121
Te4 0.00245 0.00030 0.00131
Te5 -0.00096 -0.00149 -0.00058
Te6 0.00332 -0.00222 -0.00145
Er1 0.04524 0.00981 -0.00996
Er2 -0.00206 -0.00186 0.00196
Er3 0.00091 -0.00074 0.00008
Er4 -0.00032 0.00122 0.00051
Er5 0.00299 0.00020 -0.00116
Er6 -0.00064 -0.00007 -0.00035

Te1 moved by -0.01500 0.00000 -0.00004
Cl1 -0.00100 -0.00060 0.00181
Cl2 -0.00029 -0.00117 0.00087
Cl3 -0.00046 -0.00052 0.00079
Cl4 0.00039 0.00096 0.00179
Cl5 0.00053 0.00071 0.00087
Cl6 0.00084 -0.00196 -0.00074
Cl7 -0.00166 0.00037 0.00195
Cl8 -0.00017 -0.00051 0.00018
K1 0.00332 0.00105 0.00143
K2 0.00022 -0.00064 -0.00042
Br1 0.00070 0.00004 0.00036
Br2 -0.00043 0.00221 -0.00079
Br3 -0.00068 0.00144 0.00000
Br4 -0.00010 -0.00048 0.00015
Br5 -0.00057 0.00092 -0.00001
Br6 -0.02959 -0.03309 -0.00607
Br7 -0.00042 0.00028 0.00181
Br8 -0.00051 -0.00726 0.00137
Br9 0.00067 -0.00083 0.00008
Br10 0.00207 0.00030 -0.00129
Br11 -0.00004 0.00059 0.00028
Br12 0.00000 -0.00039 0.00011
Br13 0.00212 -0.00043 -0.00334
Br14 -0.02735 0.00224 0.03547
Br15 -0.00095 -0.00077 0.00275
Br16 -0.00104 0.00132 0.00010
Br17 -0.00017 0.00070 -0.00010
Br18 -0.00015 -0.00038 0.00135
Br19 0.00047 0.00062 -0.00094
Br20 -0.00050 -0.00175 0.00128
Br21 -0.02847 0.01391 -0.02839
Br22 0.00113 -0.00088 -0.00117
Br23 -0.00190 -0.00170 0.00118
Br24 0.00207 -0.00205 0.00044
Br25 -0.00088 -0.00135 -0.00036
Br26 -0.00109 0.00017 -0.00029
Br27 -0.00110 0.00066 -0.00215
Br28 -0.00100 -0.00095 -0.00101
Br29 -0.00084 -0.00114 0.00500
Br30 0.00001 -0.00010 -0.00291
Br31 -0.00007 0.00159 0.00088
Br32 -0.02437 0.02285 -0.00735
Br33 -0.00012 -0.00057 -0.00012
Br34 -0.00038 0.00028 0.00031
Br35 0.00187 0.00057 -0.00063
Br36 -0.00087 0.00084 0.00073
Te1 0.15084 0.01053 -0.01138
Te2 -0.00465 -0.00109 0.00396
Te3 0.00156 -0.00162 0.00055
Te4 0.00247 0.00161 0.00001
Te5 0.00444 0.00078 -0.00392
Te6 -0.00033 0.00304 0.00080
Er1 -0.04581 -0.00903 0.01126
Er2 0.00049 -0.00045 0.00154
Er3 0.00100 -0.00073 -0.00261
Er4 0.00081 0.00165 -0.00099
Er5 -0.00022 0.00029 -0.00096
Er6 0.00014 -0.00007 -0.00351

Te1 moved by 0.00298 0.01470 0.00001
Cl1 0.00003 -0.00199 -0.00163
Cl2 -0.00113 -0.00134 -0.00020
Cl3 0.00005 -0.00096 -0.00058
Cl4 -0.00160 -0.00160 -0.00126
Cl5 0.00070 0.00006 -0.00111
Cl6 0.00011 -0.00316 -0.00198
Cl7 -0.00179 -0.00420 0.00050
Cl8 -0.00011 0.00092 -0.00176
K1 -0.00211 0.00511 -0.00551
K2 0.00046 -0.00054 -0.00078
Br1 0.00126 -0.00106 -0.00258
Br2 -0.00087 0.00077 -0.00108
Br3 -0.00105 0.00236 0.00004
Br4 -0.00107 -0.00154 0.00051
Br5 -0.00004 0.00055 -0.00017
Br6 0.04408 0.09717 0.01048
Br7 0.00050 -0.00029 0.00070
Br8 -0.00028 0.03680 -0.00575
Br9 0.00022 0.00009 -0.00025
Br10 -0.00200 -0.00057 -0.00430
Br11 -0.00026 0.00062 0.00014
Br12 0.00004 -0.00110 0.00021
Br13 0.00078 -0.00043 -0.00204
Br14 0.00476 0.01209 -0.00421
Br15 -0.00063 0.00006 0.00354
Br16 0.00160 -0.00096 0.00134
Br17 -0.00114 0.00015 0.00100
Br18 -0.00082 0.00016 0.00293
Br19 -0.00088 -0.00290 0.00136
Br20 -0.00048 -0.00229 0.00216
Br21 -0.00972 0.01635 -0.01011
Br22 0.00155 -0.00055 -0.00140
Br23 -0.00091 -0.00075 0.00087
Br24 0.00043 0.00039 0.00053
Br25 -0.00110 -0.00176 0.00055
Br26 0.00067 -0.00102 0.00012
Br27 0.00011 -0.00211 -0.00223
Br28 -0.00157 -0.00239 -0.00158
Br29 -0.00151 0.01055 -0.00310
Br30 0.00032 0.00055 -0.00005
Br31 -0.00023 0.00225 0.00078
Br32 -0.00834 0.02558 -0.00536
Br33 -0.00039 -0.00139 -0.00006
Br34 0.00139 -0.00319 -0.00071
Br35 -0.00054 0.00053 -0.00352
Br36 -0.00064 0.00237 -0.00164
Te1 -0.04126 -0.17623 0.00528
Te2 -0.00184 -0.00297 0.00136
Te3 0.00125 0.00851 0.00121
Te4 0.00230 0.00392 0.00070
Te5 -0.00088 0.00341 -0.00638
Te6 0.00264 0.00145 -0.00498
Er1 0.01857 -0.02549 0.02101
Er2 -0.00140 -0.00365 0.00385
Er3 0.00078 0.00557 0.00208
Er4 -0.00053 0.00420 0.00272
Er5 0.00178 0.00280 0.00498
Er6 0.00074 0.00107 0.00535

Te1 moved by -0.00298 -0.01470 -0.00001
Cl1 -0.00049 0.00174 0.00337
Cl2 0.00038 -0.00038 0.00193
Cl3 -0.00119 0.00005 0.00193
Cl4 0.00127 0.00318 0.00428
Cl5 0.00070 0.00139 0.00216
Cl6 0.00129 -0.00041 0.00009
Cl7 -0.00077 0.00231 0.00216
Cl8 0.00000 -0.00136 0.00143
K1 0.00308 -0.00415 0.00464
K2 0.00044 -0.00064 0.00029
Br1 -0.00005 0.00089 0.00171
Br2 -0.00007 0.00377 -0.00043
Br3 -0.00037 0.00031 0.00013
Br4 0.00076 0.00034 -0.00005
Br5 -0.00111 0.00134 0.00011
Br6 -0.04203 -0.09489 -0.01008
Br7 -0.00107 0.00086 0.00249
Br8 0.00027 -0.03804 0.00580
Br9 0.00129 -0.00175 0.00057
Br10 0.00129 0.00067 0.00398
Br11 0.00006 0.00068 0.00000
Br12 -0.00019 0.00039 0.00046
Br13 0.00054 -0.00054 -0.00112
Br14 -0.00359 -0.01269 0.00010
Br15 -0.00044 -0.00011 -0.00049
Br16 -0.00083 0.00137 -0.00053
Br17 -0.00027 0.00060 -0.00062
Br18 0.00004 -0.00004 -0.00110
Br19 -0.00021 0.00496 -0.00121
Br20 -0.00018 -0.00039 -0.00102
Br21 0.01177 -0.01527 0.00856
Br22 0.00028 -0.00131 -0.00074
Br23 -0.00125 0.00026 0.00078
Br24 0.00033 0.00095 0.00106
Br25 0.00000 -0.00029 -0.00072
Br26 -0.00242 0.00137 -0.00074
Br27 -0.00174 0.00351 -0.00181
Br28 -0.00061 0.00066 -0.00099
Br29 0.00236 -0.01011 0.00342
Br30 -0.00087 -0.00044 -0.00032
Br31 -0.00016 0.00070 0.00101
Br32 0.00791 -0.02801 0.00651
Br33 0.00033 0.00085 -0.00034
Br34 -0.00158 0.00348 0.00110
Br35 0.00010 -0.00098 0.00364
Br36 -0.00029 -0.00052 0.00167
Te1 0.03739 0.17476 -0.00368
Te2 -0.00186 0.00221 -0.00033
Te3 0.00201 -0.01073 -0.00188
Te4 0.00262 -0.00200 0.00061
Te5 0.00438 -0.00410 0.00189
Te6 0.00036 -0.00067 0.00431
Er1 -0.01936 0.02673 -0.01952
Er2 -0.00019 0.00132 -0.00034
Er3 0.00112 -0.00700 -0.00460
Er4 0.00103 -0.00133 -0.00322
Er5 0.00099 -0.00229 -0.00712
Er6 -0.00122 -0.00121 -0.00916

Te1 moved by 0.00296 0.00002 0.01471
Cl1 -0.00092 -0.00362 0.00099
Cl2 -0.00106 -0.00221 -0.00001
Cl3 -0.00010 -0.00112 -0.00070
Cl4 0.00025 0.00068 0.00309
Cl5 0.00012 -0.00024 0.00044
Cl6 0.00097 -0.00327 -0.00100
Cl7 -0.00209 -0.00168 0.00307
Cl8 0.00034 -0.00068 -0.00170
K1 -0.00080 -0.00214 -0.00180
K2 0.00049 -0.00100 0.00111
Br1 0.00130 -0.00095 -0.00109
Br2 -0.00108 0.00115 -0.00108
Br3 -0.00093 0.00183 -0.00034
Br4 -0.00048 -0.00072 0.00053
Br5 -0.00028 0.00081 -0.00033
Br6 0.00983 0.01108 0.01436
Br7 0.00060 -0.00010 0.00000
Br8 0.00109 0.00098 0.00922
Br9 -0.00038 -0.00058 -0.00116
Br10 -0.00122 -0.00390 0.00065
Br11 -0.00029 0.00062 -0.00100
Br12 0.00009 -0.00026 0.00132
Br13 0.00358 -0.00028 -0.00632
Br14 -0.03350 0.00539 0.10095
Br15 -0.00055 0.00069 0.00196
Br16 -0.00190 0.00254 -0.00002
Br17 0.00024 0.00169 -0.00012
Br18 -0.00027 0.00048 -0.00031
Br19 -0.00191 0.00114 0.00198
Br20 -0.00011 -0.00049 -0.00080
Br21 0.02299 -0.01283 0.03424
Br22 0.00102 -0.00097 -0.00283
Br23 -0.00071 0.00092 0.00169
Br24 -0.00088 0.00289 0.00125
Br25 0.00025 -0.00023 0.00006
Br26 -0.00250 0.00147 -0.00044
Br27 0.00029 0.00012 -0.00075
Br28 -0.00187 -0.00137 -0.00251
Br29 0.00333 -0.00582 0.02747
Br30 0.00149 0.00050 -0.00378
Br31 -0.00143 0.00170 -0.00039
Br32 0.01528 -0.01692 0.01524
Br33 0.00013 0.00038 -0.00044
Br34 0.00005 0.00052 0.00020
Br35 0.00014 -0.00475 -0.00070
Br36 0.00093 -0.00071 -0.00322
Te1 -0.01760 0.00150 -0.18093
Te2 -0.00468 -0.00194 0.01189
Te3 0.00162 -0.00158 -0.00371
Te4 0.00214 0.00013 0.00399
Te5 0.00501 -0.00535 -0.00231
Te6 0.00103 -0.00425 -0.00005
Er1 0.00080 0.02405 -0.02365
Er2 -0.00081 -0.00178 0.00881
Er3 -0.00081 0.00344 -0.00382
Er4 0.00038 0.00392 0.00260
Er5 0.00187 0.00599 0.00157
Er6 0.00156 0.00510 -0.00138

Te1 moved by -0.00296 -0.00002 -0.01471
Cl1 0.00046 0.00336 0.00080
Cl2 0.00032 0.00051 0.00174
Cl3 -0.00104 0.00021 0.00206
Cl4 -0.00058 0.00090 -0.00005
Cl5 0.00128 0.00169 0.00062
Cl6 0.00043 -0.00031 -0.00089
Cl7 -0.00047 -0.00019 -0.00039
Cl8 -0.00046 0.00022 0.00138
K1 0.00179 0.00307 0.00098
K2 0.00041 -0.00018 -0.00160
Br1 -0.00009 0.00077 0.00020
Br2 0.00014 0.00340 -0.00044
Br3 -0.00049 0.00085 0.00050
Br4 0.00016 -0.00049 -0.00007
Br5 -0.00086 0.00108 0.00027
Br6 -0.01098 -0.01524 -0.01457
Br7 -0.00117 0.00067 0.00319
Br8 -0.00025 -0.00013 -0.00896
Br9 0.00189 -0.00107 0.00146
Br10 0.00050 0.00404 -0.00098
Br11 0.00008 0.00068 0.00114
Br12 -0.00023 -0.00045 -0.00065
Br13 -0.00226 -0.00069 0.00320
Br14 0.03179 -0.00573 -0.09944
Br15 -0.00051 -0.00075 0.00112
Br16 0.00267 -0.00211 0.00083
Br17 -0.00166 -0.00095 0.00050
Br18 -0.00051 -0.00037 0.00213
Br19 0.00082 0.00092 -0.00183
Br20 -0.00054 -0.00218 0.00193
Br21 -0.02027 0.01343 -0.03574
Br22 0.00081 -0.00089 0.00069
Br23 -0.00144 -0.00139 -0.00003
Br24 0.00164 -0.00156 0.00033
Br25 -0.00136 -0.00183 -0.00024
Br26 0.00075 -0.00111 -0.00017
Br27 -0.00192 0.00128 -0.00329
Br28 -0.00031 -0.00037 -0.00007
Br29 -0.00195 0.00625 -0.02865
Br30 -0.00204 -0.00040 0.00340
Br31 0.00104 0.00125 0.00218
Br32 -0.01637 0.01505 -0.01432
Br33 -0.00019 -0.00092 0.00005
Br34 -0.00024 -0.00023 0.00018
Br35 -0.00059 0.00435 0.00081
Br36 -0.00186 0.00252 0.00325
Te1 0.01825 0.00133 0.17869
Te2 0.00099 0.00118 -0.01088
Te3 0.00163 -0.00063 0.00305
Te4 0.00279 0.00179 -0.00267
Te5 -0.00150 0.00463 -0.00222
Te6 0.00199 0.00505 -0.00060
Er1 -0.00140 -0.02315 0.02535
Er2 -0.00077 -0.00053 -0.00528
Er3 0.00272 -0.00488 0.00126
Er4 0.00011 -0.00106 -0.00307
Er5 0.00090 -0.00552 -0.00369
Er6 -0.00205 -0.00520 -0.00248

Te2 moved by 0.01500 0.00000 0.00004
Cl1 -0.00035 -0.00056 0.00093
Cl2 0.00041 -0.00146 0.00011
Cl3 -0.00110 -0.00023 0.00032
Cl4 -0.00023 0.00078 0.00137
Cl5 0.00062 0.00086 -0.00017
Cl6 0.00061 -0.00181 -0.00099
Cl7 -0.00118 -0.00097 0.00116
Cl8 -0.00247 0.00015 0.00071
K1 0.00070 0.00044 -0.00026
K2 -0.00238 0.00007 -0.00204
Br1 0.00073 -0.00012 -0.00074
Br2 -0.00058 0.00208 -0.00091
Br3 0.02820 -0.03020 0.00526
Br4 -0.00017 -0.00063 0.00022
Br5 -0.00067 0.00110 0.00009
Br6 -0.00055 -0.00184 0.00007
Br7 -0.00010 0.00137 0.00111
Br8 0.00055 0.00044 0.00025
Br9 0.00144 -0.00787 -0.00142
Br10 -0.00023 -0.00015 -0.00043
Br11 -0.00013 0.00064 0.00031
Br12 -0.00012 -0.00041 0.00015
Br13 0.02833 0.00247 -0.03708
Br14 -0.00103 -0.00033 0.00004
Br15 -0.00075 -0.00049 0.00111
Br16 -0.00004 0.00043 0.00066
Br17 0.00067 0.00158 0.00055
Br18 0.00005 -0.00071 -0.00041
Br19 -0.00036 0.00062 -0.00065
Br20 -0.00119 -0.00146 0.00146
Br21 0.00068 0.00057 -0.00071
Br22 0.03197 0.01252 0.02740
Br23 -0.00266 -0.00280 0.00137
Br24 0.00122 -0.00080 0.00041
Br25 -0.00038 -0.00105 -0.00009
Br26 -0.00055 -0.00015 -0.00006
Br27 -0.00088 0.00057 -0.00227
Br28 -0.00085 -0.00095 -0.00120
Br29 0.00006 0.00008 0.00276
Br30 0.00153 -0.00091 -0.00594
Br31 0.02252 0.02373 0.00859
Br32 -0.00022 -0.00102 0.00066
Br33 0.00033 0.00008 -0.00036
Br34 -0.00001 -0.00017 0.00012
Br35 0.00018 -0.00034 -0.00052
Br36 -0.00266 0.00193 0.00076
Te1 0.00196 0.00080 -0.00284
Te2 -0.15283 0.00829 0.01244
Te3 0.00162 -0.00042 0.00029
Te4 0.00247 0.00016 -0.00005
Te5 0.00337 0.00228 -0.00344
Te6 -0.00112 0.00150 0.00142
Er1 -0.00152 0.00110 0.00082
Er2 0.04409 -0.01026 -0.00925
Er3 0.00040 -0.00039 -0.00064
Er4 0.00046 0.00162 0.00092
Er5 0.00077 0.00030 0.00043
Er6 0.00134 -0.00008 -0.00180

Te2 moved by -0.01500 0.00000 -0.00004
Cl1 -0.00010 0.00034 0.00085
Cl2 -0.00116 -0.00026 0.00161
Cl3 -0.00003 -0.00069 0.00104
Cl4 -0.00011 0.00080 0.00166
Cl5 0.00077 0.00059 0.00122
Cl6 0.00079 -0.00177 -0.00090
Cl7 -0.00138 -0.00090 0.00151
Cl8 0.00234 -0.00062 -0.00102
K1 0.00029 0.00048 -0.00058
K2 0.00329 -0.00127 0.00155
Br1 0.00048 -0.00006 -0.00014
Br2 -0.00036 0.00246 -0.00060
Br3 -0.02946 0.03193 -0.00507
Br4 -0.00014 -0.00057 0.00024
Br5 -0.00048 0.00079 -0.00014
Br6 -0.00050 -0.00206 -0.00011
Br7 -0.00047 -0.00080 0.00207
Br8 0.00038 0.00043 0.00007
Br9 -0.00017 0.00654 0.00165
Br10 -0.00048 0.00027 0.00011
Br11 -0.00007 0.00066 -0.00017
Br12 -0.00002 -0.00030 0.00052
Br13 -0.02713 -0.00347 0.03489
Br14 0.00203 -0.00025 -0.00366
Br15 -0.00031 0.00043 0.00196
Br16 0.00082 -0.00003 0.00017
Br17 -0.00208 -0.00082 -0.00018
Br18 -0.00082 0.00080 0.00221
Br19 -0.00073 0.00145 0.00079
Br20 0.00054 -0.00122 -0.00034
Br21 0.00113 0.00046 -0.00086
Br22 -0.02780 -0.01320 -0.02859
Br23 0.00052 0.00236 0.00031
Br24 -0.00045 0.00212 0.00116
Br25 -0.00072 -0.00101 -0.00009
Br26 -0.00120 0.00051 -0.00056
Br27 -0.00074 0.00083 -0.00178
Br28 -0.00134 -0.00080 -0.00138
Br29 0.00074 0.00041 -0.00249
Br30 -0.00188 0.00107 0.00527
Br31 -0.02475 -0.02159 -0.00774
Br32 0.00002 -0.00128 0.00057
Br33 -0.00039 -0.00062 -0.00004
Br34 -0.00017 0.00044 0.00027
Br35 -0.00064 -0.00008 0.00063
Br36 0.00174 -0.00011 -0.00068
Te1 -0.00364 0.00190 0.00401
Te2 0.14856 -0.00895 -0.01185
Te3 0.00163 -0.00178 -0.00096
Te4 0.00245 0.00178 0.00137
Te5 0.00011 -0.00301 -0.00107
Te6 0.00410 -0.00070 -0.00205
Er1 0.00094 -0.00012 0.00069
Er2 -0.04565 0.00815 0.01256
Er3 0.00152 -0.00106 -0.00190
Er4 0.00003 0.00127 -0.00140
Er5 0.00200 0.00020 -0.00257
Er6 -0.00184 -0.00003 -0.00204

Te2 moved by 0.00298 0.01470 0.00001
Cl1 0.00048 -0.00079 0.00190
Cl2 -0.00033 -0.00297 0.00294
Cl3 0.00063 -0.00271 0.00335
Cl4 -0.00081 0.00025 0.00266
Cl5 -0.00004 -0.00048 0.00223
Cl6 0.00119 -0.00334 -0.00061
Cl7 -0.00190 -0.00151 0.00215
Cl8 0.00073 -0.00109 0.00484
K1 0.00058 0.00058 0.00014
K2 0.00200 0.00410 0.00403
Br1 0.00072 -0.00062 0.00092
Br2 0.00001 0.00096 0.00016
Br3 -0.03030 0.08208 -0.00605
Br4 -0.00057 -0.00092 0.00026
Br5 0.00052 -0.00006 -0.00048
Br6 -0.00019 -0.00088 0.00009
Br7 0.00073 -0.00207 0.00194
Br8 0.00103 0.00138 0.00061
Br9 0.00141 0.03393 0.00568
Br10 -0.00028 0.00100 0.00101
Br11 -0.00029 -0.00011 0.00030
Br12 0.00003 -0.00038 0.00017
Br13 0.00819 0.01319 -0.01570
Br14 -0.00032 -0.00030 -0.00055
Br15 -0.00017 -0.00014 -0.00042
Br16 0.00062 0.00001 -0.00030
Br17 -0.00110 -0.00003 -0.00051
Br18 0.00003 -0.00009 -0.00233
Br19 -0.00029 -0.00013 -0.00194
Br20 -0.00039 -0.00555 -0.00017
Br21 0.00015 0.00091 -0.00041
Br22 0.02360 0.01959 0.01886
Br23 -0.00177 -0.00148 0.00125
Br24 0.00050 -0.00042 0.00055
Br25 -0.00204 -0.00214 -0.00059
Br26 -0.00029 -0.00069 -0.00082
Br27 -0.00038 -0.00083 -0.00195
Br28 -0.00189 -0.00361 -0.00108
Br29 -0.00034 0.00068 0.00116
Br30 0.00230 0.01002 0.00047
Br31 0.01653 0.03655 0.01027
Br32 -0.00012 -0.00032 0.00076
Br33 -0.00162 -0.00384 0.00080
Br34 0.00029 -0.00111 0.00003
Br35 0.00001 0.00111 0.00148
Br36 -0.00109 0.00207 0.00399
Te1 0.00041 -0.00149 -0.00178
Te2 -0.02434 -0.16981 0.00101
Te3 0.00160 0.00209 0.00013
Te4 0.00261 0.01068 -0.00113
Te5 0.00132 0.00177 0.00164
Te6 0.00277 0.00422 0.00518
Er1 -0.00022 -0.00170 -0.00115
Er2 -0.00177 -0.02968 -0.02296
Er3 0.00131 0.00236 -0.00376
Er4 0.00013 0.00738 -0.00266
Er5 0.00043 0.00139 -0.00754
Er6 -0.00003 0.00300 -0.00807

Te2 moved by -0.00298 -0.01470 -0.00001
Cl1 -0.00094 0.00057 -0.00012
Cl2 -0.00042 0.00127 -0.00124
Cl3 -0.00177 0.00180 -0.00200
Cl4 0.00047 0.00133 0.00036
Cl5 0.00144 0.00193 -0.00116
Cl6 0.00021 -0.00023 -0.00129
Cl7 -0.00066 -0.00036 0.00053
Cl8 -0.00086 0.00064 -0.00514
K1 0.00041 0.00035 -0.00098
K2 -0.00110 -0.00532 -0.00455
Br1 0.00049 0.00044 -0.00180
Br2 -0.00095 0.00358 -0.00167
Br3 0.03111 -0.08345 0.00640
Br4 0.00025 -0.00029 0.00020
Br5 -0.00167 0.00195 0.00042
Br6 -0.00085 -0.00302 -0.00012
Br7 -0.00130 0.00265 0.00125
Br8 -0.00010 -0.00051 -0.00029
Br9 -0.00057 -0.03409 -0.00556
Br10 -0.00043 -0.00089 -0.00133
Br11 0.00009 0.00141 -0.00016
Br12 -0.00017 -0.00033 0.00050
Br13 -0.00675 -0.01400 0.01222
Br14 0.00132 -0.00028 -0.00309
Br15 -0.00089 0.00008 0.00349
Br16 0.00016 0.00039 0.00114
Br17 -0.00032 0.00077 0.00087
Br18 -0.00081 0.00019 0.00413
Br19 -0.00080 0.00220 0.00208
Br20 -0.00026 0.00289 0.00131
Br21 0.00166 0.00012 -0.00116
Br22 -0.02059 -0.02108 -0.02052
Br23 -0.00039 0.00100 0.00041
Br24 0.00026 0.00176 0.00103
Br25 0.00093 0.00009 0.00041
Br26 -0.00145 0.00104 0.00020
Br27 -0.00125 0.00224 -0.00210
Br28 -0.00029 0.00187 -0.00150
Br29 0.00114 -0.00019 -0.00088
Br30 -0.00278 -0.00988 -0.00084
Br31 -0.01785 -0.03381 -0.00897
Br32 -0.00009 -0.00198 0.00047
Br33 0.00156 0.00329 -0.00120
Br34 -0.00048 0.00138 0.00035
Br35 -0.00048 -0.00155 -0.00137
Br36 0.00017 -0.00022 -0.00393
Te1 -0.00210 0.00419 0.00297
Te2 0.01859 0.17145 0.00042
Te3 0.00165 -0.00429 -0.00078
Te4 0.00232 -0.00874 0.00244
Te5 0.00217 -0.00247 -0.00617
Te6 0.00024 -0.00343 -0.00581
Er1 -0.00036 0.00269 0.00266
Er2 0.00022 0.02721 0.02644
Er3 0.00061 -0.00381 0.00122
Er4 0.00036 -0.00452 0.00219
Er5 0.00236 -0.00088 0.00545
Er6 -0.00047 -0.00313 0.00421

Te2 moved by 0.00296 0.00002 0.01471
Cl1 -0.00092 0.00160 -0.00011
Cl2 -0.00108 0.00272 0.00076
Cl3 -0.00017 -0.00041 0.00221
Cl4 0.00032 0.00156 -0.00003
Cl5 0.00151 0.00184 -0.00007
Cl6 -0.00003 -0.00043 -0.00131
Cl7 -0.00042 -0.00049 -0.00047
Cl8 -0.00055 0.00403 0.00040
K1 0.00053 0.00082 0.00102
K2 -0.00082 0.00218 -0.00140
Br1 0.00009 0.00074 -0.00055
Br2 -0.00026 0.00353 -0.00087
Br3 0.00839 -0.00941 0.01442
Br4 0.00008 -0.00052 -0.00002
Br5 -0.00095 0.00111 0.00031
Br6 -0.00078 -0.00251 -0.00044
Br7 -0.00118 0.00092 0.00320
Br8 -0.00068 0.00013 -0.00116
Br9 0.00140 -0.00079 0.00946
Br10 0.00010 0.00050 -0.00159
Br11 0.00006 0.00058 0.00107
Br12 -0.00028 -0.00033 -0.00070
Br13 -0.03247 -0.00741 0.10009
Br14 0.00348 -0.00028 -0.00660
Br15 -0.00043 -0.00052 0.00046
Br16 0.00116 -0.00097 0.00013
Br17 -0.00303 -0.00205 -0.00026
Br18 -0.00039 -0.00058 0.00141
Br19 -0.00033 0.00018 -0.00150
Br20 -0.00146 -0.00133 0.00212
Br21 0.00105 0.00059 -0.00251
Br22 0.02286 0.01152 0.03436
Br23 -0.00240 -0.00248 0.00129
Br24 0.00068 -0.00046 0.00158
Br25 -0.00223 -0.00228 -0.00022
Br26 -0.00018 -0.00061 -0.00019
Br27 -0.00175 0.00129 -0.00326
Br28 -0.00014 -0.00035 -0.00003
Br29 0.00206 -0.00005 -0.00357
Br30 0.00216 0.00541 0.02893
Br31 0.01581 0.01732 0.01659
Br32 -0.00133 -0.00140 -0.00065
Br33 0.00018 -0.00051 -0.00024
Br34 0.00006 -0.00053 -0.00008
Br35 0.00111 0.00144 -0.00323
Br36 0.00000 0.00552 -0.00054
Te1 -0.00371 0.00277 0.01198
Te2 -0.01793 -0.00108 -0.18184
Te3 0.00147 -0.00014 0.00316
Te4 0.00255 0.00117 -0.00244
Te5 0.00156 0.00414 -0.00203
Te6 0.00494 0.00542 -0.00034
Er1 -0.00033 0.00103 0.00770
Er2 -0.00051 -0.02477 -0.02392
Er3 0.00136 -0.00375 0.00168
Er4 -0.00138 -0.00245 -0.00264
Er5 0.00317 -0.00486 -0.00028
Er6 -0.00008 -0.00632 0.00079

Te2 moved by -0.00296 -0.00002 -0.01471
Cl1 0.00046 -0.00183 0.00190
Cl2 0.00033 -0.00440 0.00097
Cl3 -0.00097 -0.00050 -0.00084
Cl4 -0.00066 0.00002 0.00305
Cl5 -0.00012 -0.00039 0.00112
Cl6 0.00143 -0.00315 -0.00058
Cl7 -0.00214 -0.00138 0.00314
Cl8 0.00042 -0.00449 -0.00073
K1 0.00046 0.00011 -0.00185
K2 0.00172 -0.00337 0.00093
Br1 0.00112 -0.00091 -0.00033
Br2 -0.00068 0.00102 -0.00064
Br3 -0.00993 0.01237 -0.01440
Br4 -0.00039 -0.00069 0.00048
Br5 -0.00019 0.00078 -0.00036
Br6 -0.00027 -0.00139 0.00040
Br7 0.00061 -0.00036 0.00000
Br8 0.00160 0.00074 0.00148
Br9 0.00004 -0.00086 -0.00921
Br10 -0.00081 -0.00038 0.00127
Br11 -0.00026 0.00072 -0.00093
Br12 0.00014 -0.00039 0.00137
Br13 0.03113 0.00611 -0.09814
Br14 -0.00248 -0.00029 0.00299
Br15 -0.00063 0.00047 0.00261
Br16 -0.00039 0.00138 0.00070
Br17 0.00161 0.00277 0.00061
Br18 -0.00039 0.00069 0.00043
Br19 -0.00076 0.00189 0.00165
Br20 0.00081 -0.00134 -0.00099
Br21 0.00077 0.00045 0.00093
Br22 -0.02011 -0.01294 -0.03642
Br23 0.00024 0.00201 0.00037
Br24 0.00008 0.00178 0.00000
Br25 0.00113 0.00022 0.00005
Br26 -0.00157 0.00096 -0.00042
Br27 0.00013 0.00011 -0.00079
Br28 -0.00205 -0.00139 -0.00254
Br29 -0.00126 0.00054 0.00385
Br30 -0.00210 -0.00520 -0.03080
Br31 -0.01715 -0.01482 -0.01517
Br32 0.00112 -0.00091 0.00188
Br33 -0.00024 -0.00003 -0.00016
Br34 -0.00025 0.00080 0.00047
Br35 -0.00157 -0.00185 0.00332
Br36 -0.00093 -0.00372 0.00058
Te1 0.00202 -0.00007 -0.01080
Te2 0.01653 0.00024 0.17954
Te3 0.00179 -0.00206 -0.00382
Te4 0.00237 0.00076 0.00376
Te5 0.00194 -0.00485 -0.00248
Te6 -0.00192 -0.00461 -0.00033
Er1 -0.00025 -0.00005 -0.00616
Er2 -0.00108 0.02254 0.02763
Er3 0.00055 0.00232 -0.00421
Er4 0.00186 0.00531 0.00214
Er5 -0.00039 0.00533 -0.00185
Er6 -0.00043 0.00622 -0.00463

Te3 moved by 0.01500 0.00000 0.00004
Cl1 -0.00009 -0.00020 0.00201
Cl2 -0.00003 -0.00077 0.00089
Cl3 -0.00078 -0.00039 0.00083
Cl4 -0.00028 0.00139 0.00159
Cl5 0.00002 0.00140 0.00119
Cl6 0.00125 -0.00184 0.00035
Cl7 -0.00596 -0.00172 0.01002
Cl8 -0.00006 -0.00034 0.00015
K1 0.00254 0.00306 0.00131
K2 0.00044 -0.00057 -0.00032
Br1 0.00122 0.00005 -0.00058
Br2 -0.00072 0.00133 -0.00013
Br3 -0.00071 0.00134 0.00009
Br4 0.09953 0.04685 -0.04644
Br5 -0.00066 0.00090 -0.00018
Br6 -0.00073 -0.00186 0.00039
Br7 -0.00002 0.00028 0.00148
Br8 0.00038 0.00087 0.00013
Br9 0.00079 -0.00080 0.00019
Br10 -0.00047 -0.00009 -0.00028
Br11 -0.00097 0.00065 -0.00092
Br12 0.03487 -0.00729 0.04070
Br13 0.00065 -0.00050 -0.00155
Br14 0.00059 -0.00022 -0.00194
Br15 0.00044 -0.00003 0.00076
Br16 0.00080 0.00005 0.00070
Br17 -0.00077 0.00016 0.00012
Br18 -0.00054 0.00023 0.00212
Br19 0.00607 0.00029 0.00102
Br20 -0.00044 -0.00132 0.00046
Br21 0.00089 0.00043 -0.00087
Br22 0.00094 -0.00092 -0.00100
Br23 -0.00123 -0.00056 0.00059
Br24 0.00045 0.00044 0.00122
Br25 -0.00093 -0.00047 0.00117
Br26 -0.00214 0.00035 -0.00013
Br27 -0.00292 0.00635 -0.00506
Br28 -0.00108 0.00019 -0.00280
Br29 0.00043 0.00022 0.00001
Br30 -0.00028 0.00004 -0.00009
Br31 -0.00018 0.00144 0.00091
Br32 -0.00030 -0.00122 0.00050
Br33 -0.00009 -0.00024 -0.00034
Br34 0.02996 -0.03922 -0.01168
Br35 -0.00032 -0.00044 -0.00002
Br36 -0.00040 0.00086 0.00010
Te1 -0.00079 0.00094 0.00056
Te2 -0.00185 -0.00041 0.00037
Te3 -0.17515 -0.00532 0.01796
Te4 0.00392 0.00089 0.00242
Te5 0.00211 0.00111 -0.00097
Te6 -0.00005 0.00220 -0.00378
Er1 0.00017 0.00066 0.00127
Er2 -0.00087 -0.00104 0.00149
Er3 0.01466 -0.00897 -0.01138
Er4 -0.00098 0.00103 -0.00103
Er5 0.00183 0.00070 -0.00099
Er6 -0.00217 0.00001 -0.00260

Te3 moved by -0.01500 0.00000 -0.00004
Cl1 -0.00039 0.00000 -0.00027
Cl2 -0.00072 -0.00093 0.00084
Cl3 -0.00036 -0.00052 0.00052
Cl4 -0.00004 0.00020 0.00143
Cl5 0.00139 0.00006 -0.00017
Cl6 0.00013 -0.00174 -0.00228
Cl7 0.00306 -0.00024 -0.00742
Cl8 -0.00005 -0.00010 -0.00049
K1 -0.00155 -0.00217 -0.00222
K2 0.00045 -0.00062 -0.00017
Br1 0.00000 -0.00025 -0.00029
Br2 -0.00024 0.00323 -0.00140
Br3 -0.00071 0.00134 0.00007
Br4 -0.09448 -0.04486 0.04379
Br5 -0.00048 0.00098 0.00012
Br6 -0.00030 -0.00201 -0.00044
Br7 -0.00055 0.00028 0.00170
Br8 0.00055 0.00001 0.00020
Br9 0.00072 -0.00085 0.00011
Br10 -0.00023 0.00022 -0.00004
Br11 0.00077 0.00065 0.00105
Br12 -0.03565 0.00663 -0.04180
Br13 0.00068 -0.00047 -0.00163
Br14 0.00040 -0.00036 -0.00171
Br15 -0.00152 -0.00004 0.00231
Br16 -0.00002 0.00035 0.00013
Br17 -0.00066 0.00058 0.00025
Br18 -0.00024 -0.00012 -0.00032
Br19 -0.00711 0.00164 -0.00098
Br20 -0.00021 -0.00135 0.00068
Br21 0.00092 0.00061 -0.00070
Br22 0.00088 -0.00094 -0.00115
Br23 -0.00092 0.00009 0.00107
Br24 0.00032 0.00088 0.00035
Br25 -0.00019 -0.00160 -0.00133
Br26 0.00039 0.00000 -0.00048
Br27 0.00151 -0.00492 0.00121
Br28 -0.00111 -0.00193 0.00022
Br29 0.00037 0.00027 0.00027
Br30 -0.00026 0.00007 -0.00030
Br31 -0.00022 0.00151 0.00088
Br32 0.00010 -0.00108 0.00074
Br33 0.00002 -0.00029 -0.00006
Br34 -0.03035 0.04070 0.01251
Br35 -0.00015 0.00002 0.00013
Br36 -0.00053 0.00098 -0.00007
Te1 -0.00092 0.00173 0.00062
Te2 -0.00185 -0.00036 0.00068
Te3 0.17413 -0.00111 -0.01435
Te4 0.00100 0.00103 -0.00108
Te5 0.00137 -0.00182 -0.00356
Te6 0.00304 -0.00139 0.00321
Er1 -0.00074 0.00031 0.00023
Er2 -0.00070 -0.00128 0.00204
Er3 -0.01290 0.00753 0.00912
Er4 0.00149 0.00183 0.00055
Er5 0.00093 -0.00023 -0.00113
Er6 0.00169 -0.00017 -0.00120

Te3 moved by 0.00298 0.01470 0.00001
Cl1 -0.00029 0.00054 0.00184
Cl2 -0.00004 -0.00107 0.00146
Cl3 -0.00059 -0.00047 0.00151
Cl4 -0.00018 0.00220 0.00525
Cl5 0.00049 0.00199 0.00196
Cl6 0.00097 0.00010 0.00056
Cl7 -0.00508 0.00272 0.01016
Cl8 0.00010 -0.00080 0.00018
K1 0.00084 0.00134 0.00176
K2 0.00063 -0.00010 0.00099
Br1 0.00142 -0.00021 0.00197
Br2 -0.00111 0.00323 -0.00147
Br3 -0.00042 0.00011 0.00005
Br4 0.06874 0.04783 -0.03621
Br5 -0.00098 0.00131 -0.00008
Br6 -0.00162 -0.00588 -0.00064
Br7 -0.00063 0.00062 0.00188
Br8 -0.00080 -0.00284 -0.00036
Br9 0.00108 -0.00172 0.00025
Br10 -0.00123 -0.00229 0.00006
Br11 -0.00057 0.00075 -0.00099
Br12 0.00103 0.01152 0.00025
Br13 0.00078 -0.00047 -0.00187
Br14 0.00013 -0.00059 -0.00123
Br15 0.00031 0.00047 -0.00413
Br16 0.00137 -0.00083 -0.00045
Br17 -0.00058 0.00054 -0.00062
Br18 0.00118 -0.00061 -0.00567
Br19 -0.00032 0.00539 -0.00811
Br20 0.00009 -0.00043 -0.00261
Br21 0.00263 -0.00061 -0.00060
Br22 0.00002 -0.00143 -0.00132
Br23 -0.00188 -0.00171 -0.00028
Br24 0.00110 0.00025 -0.00238
Br25 0.00365 0.00243 0.00028
Br26 0.00025 -0.00077 -0.00177
Br27 -0.00347 0.01237 -0.00115
Br28 -0.00082 0.00115 -0.00206
Br29 0.00118 -0.00080 0.00023
Br30 -0.00058 -0.00032 -0.00034
Br31 -0.00066 0.00059 0.00050
Br32 0.00046 -0.00326 0.00108
Br33 0.00046 0.00160 -0.00069
Br34 -0.03709 0.09327 0.02494
Br35 -0.00046 -0.00170 -0.00008
Br36 -0.00046 0.00032 0.00057
Te1 -0.00033 0.01076 0.00001
Te2 -0.00119 0.00266 0.00131
Te3 -0.03535 -0.16719 0.00826
Te4 0.00300 -0.00316 0.00362
Te5 0.00008 0.00185 0.00750
Te6 -0.00244 -0.00397 0.02054
Er1 0.00008 0.00603 0.00160
Er2 -0.00081 0.00041 0.00149
Er3 0.00661 -0.01170 -0.01330
Er4 0.00109 -0.00045 -0.00356
Er5 -0.00055 0.00221 -0.00365
Er6 0.00078 -0.00118 -0.00644

Te3 moved by -0.00298 -0.01470 -0.00001
Cl1 -0.00016 -0.00077 -0.00006
Cl2 -0.00070 -0.00064 0.00027
Cl3 -0.00055 -0.00043 -0.00015
Cl4 -0.00016 -0.00066 -0.00226
Cl5 0.00091 -0.00054 -0.00092
Cl6 0.00043 -0.00369 -0.00247
Cl7 0.00239 -0.00469 -0.00753
Cl8 -0.00021 0.00034 -0.00051
K1 0.00014 -0.00042 -0.00264
K2 0.00026 -0.00109 -0.00148
Br1 -0.00021 0.00004 -0.00283
Br2 0.00017 0.00133 -0.00006
Br3 -0.00101 0.00258 0.00011
Br4 -0.06634 -0.04834 0.03525
Br5 -0.00016 0.00058 0.00002
Br6 0.00059 0.00202 0.00059
Br7 0.00006 -0.00005 0.00131
Br8 0.00174 0.00371 0.00069
Br9 0.00044 0.00007 0.00006
Br10 0.00053 0.00242 -0.00037
Br11 0.00037 0.00055 0.00113
Br12 -0.00093 -0.01229 0.00082
Br13 0.00054 -0.00049 -0.00130
Br14 0.00087 0.00001 -0.00242
Br15 -0.00138 -0.00054 0.00719
Br16 -0.00059 0.00124 0.00128
Br17 -0.00084 0.00020 0.00100
Br18 -0.00196 0.00072 0.00750
Br19 -0.00064 -0.00402 0.00790
Br20 -0.00075 -0.00224 0.00375
Br21 -0.00083 0.00165 -0.00097
Br22 0.00181 -0.00043 -0.00082
Br23 -0.00027 0.00124 0.00194
Br24 -0.00032 0.00105 0.00396
Br25 -0.00478 -0.00451 -0.00044
Br26 -0.00198 0.00113 0.00114
Br27 0.00196 -0.01096 -0.00276
Br28 -0.00137 -0.00289 -0.00052
Br29 -0.00038 0.00129 0.00004
Br30 0.00004 0.00042 -0.00004
Br31 0.00027 0.00236 0.00128
Br32 -0.00067 0.00097 0.00015
Br33 -0.00053 -0.00214 0.00030
Br34 0.03441 -0.08901 -0.02297
Br35 -0.00001 0.00128 0.00019
Br36 -0.00047 0.00152 -0.00053
Te1 -0.00137 -0.00811 0.00120
Te2 -0.00252 -0.00343 -0.00028
Te3 0.03813 0.16113 -0.00917
Te4 0.00193 0.00509 -0.00230
Te5 0.00341 -0.00258 -0.01203
Te6 0.00545 0.00481 -0.02125
Er1 -0.00066 -0.00507 -0.00011
Er2 -0.00076 -0.00272 0.00204
Er3 -0.00475 0.01038 0.01086
Er4 -0.00057 0.00330 0.00308
Er5 0.00331 -0.00174 0.00151
Er6 -0.00130 0.00107 0.00264

Te3 moved by 0.00296 0.00002 0.01471
Cl1 -0.00188 0.00324 0.00035
Cl2 -0.00049 0.00014 0.00032
Cl3 -0.00098 0.00017 -0.00046
Cl4 0.00162 0.00423 0.00108
Cl5 0.00171 0.00299 -0.00169
Cl6 -0.00034 0.00029 -0.00250
Cl7 -0.00347 0.00114 0.01006
Cl8 0.00039 0.00118 -0.00255
K1 0.00189 0.00503 -0.00342
K2 0.00058 -0.00025 0.00123
Br1 -0.00001 0.00132 -0.00198
Br2 -0.00138 0.00311 -0.00033
Br3 -0.00079 0.00130 -0.00004
Br4 -0.02714 -0.01901 0.02551
Br5 0.00012 0.00063 -0.00060
Br6 -0.00031 -0.00255 -0.00054
Br7 0.00118 0.00001 -0.00094
Br8 0.00075 -0.00018 0.00052
Br9 0.00022 -0.00084 -0.00041
Br10 -0.00071 0.00033 0.00102
Br11 -0.00224 0.00095 -0.00356
Br12 0.04981 -0.01169 0.09300
Br13 0.00121 -0.00034 -0.00311
Br14 -0.00016 -0.00037 -0.00016
Br15 -0.00076 -0.00098 0.00012
Br16 0.00154 -0.00106 0.00035
Br17 -0.00241 -0.00165 -0.00069
Br18 -0.00013 -0.00052 -0.00309
Br19 0.00043 0.00249 0.00729
Br20 -0.00012 -0.00064 -0.00210
Br21 0.00160 0.00013 -0.00001
Br22 0.00052 -0.00106 -0.00193
Br23 -0.00163 -0.00169 0.00047
Br24 0.00092 -0.00073 0.00024
Br25 -0.00331 -0.00284 -0.00109
Br26 -0.00085 -0.00160 -0.00051
Br27 -0.00792 0.00994 -0.00415
Br28 -0.00271 0.00064 -0.00534
Br29 0.00020 0.00020 0.00108
Br30 0.00017 0.00028 -0.00118
Br31 -0.00101 0.00140 0.00015
Br32 0.00087 -0.00182 0.00140
Br33 0.00029 0.00146 -0.00098
Br34 -0.00599 0.01548 0.01762
Br35 -0.00039 0.00052 0.00067
Br36 -0.00049 0.00271 -0.00151
Te1 -0.00169 0.00300 -0.00262
Te2 -0.00125 -0.00005 0.00386
Te3 -0.01486 0.00373 -0.15295
Te4 0.00417 -0.00143 0.01031
Te5 0.00044 0.00726 0.00229
Te6 0.00329 0.00771 0.01026
Er1 -0.00032 0.00095 -0.00107
Er2 -0.00083 -0.00250 0.00486
Er3 0.01162 -0.01981 0.00084
Er4 -0.00006 -0.00046 0.00461
Er5 0.00253 -0.00340 -0.00072
Er6 -0.00143 -0.00651 0.00271

Te3 moved by -0.00296 -0.00002 -0.01471
Cl1 0.00141 -0.00344 0.00144
Cl2 -0.00027 -0.00185 0.00140
Cl3 -0.00016 -0.00108 0.00181
Cl4 -0.00194 -0.00260 0.00194
Cl5 -0.00032 -0.00152 0.00274
Cl6 0.00175 -0.00384 0.00060
Cl7 0.00079 -0.00304 -0.00727
Cl8 -0.00050 -0.00162 0.00222
K1 -0.00092 -0.00413 0.00260
K2 0.00032 -0.00093 -0.00173
Br1 0.00122 -0.00152 0.00110
Br2 0.00043 0.00145 -0.00119
Br3 -0.00063 0.00138 0.00020
Br4 0.02700 0.01783 -0.02467
Br5 -0.00126 0.00126 0.00054
Br6 -0.00073 -0.00134 0.00049
Br7 -0.00174 0.00055 0.00412
Br8 0.00018 0.00105 -0.00020
Br9 0.00130 -0.00081 0.00072
Br10 0.00001 -0.00021 -0.00135
Br11 0.00202 0.00035 0.00366
Br12 -0.05394 0.01134 -0.09840
Br13 0.00011 -0.00063 -0.00006
Br14 0.00116 -0.00021 -0.00348
Br15 -0.00031 0.00090 0.00299
Br16 -0.00075 0.00144 0.00049
Br17 0.00099 0.00240 0.00106
Br18 -0.00065 0.00063 0.00490
Br19 -0.00146 -0.00067 -0.00733
Br20 -0.00054 -0.00204 0.00325
Br21 0.00021 0.00090 -0.00157
Br22 0.00130 -0.00081 -0.00022
Br23 -0.00051 0.00122 0.00119
Br24 -0.00014 0.00204 0.00132
Br25 0.00220 0.00077 0.00092
Br26 -0.00089 0.00193 -0.00010
Br27 0.00654 -0.00820 0.00068
Br28 0.00052 -0.00239 0.00277
Br29 0.00060 0.00029 -0.00081
Br30 -0.00072 -0.00018 0.00080
Br31 0.00061 0.00156 0.00163
Br32 -0.00107 -0.00048 -0.00017
Br33 -0.00036 -0.00199 0.00059
Br34 0.00584 -0.01537 -0.01746
Br35 -0.00007 -0.00095 -0.00056
Br36 -0.00045 -0.00086 0.00155
Te1 -0.00001 -0.00031 0.00381
Te2 -0.00245 -0.00071 -0.00282
Te3 0.02158 -0.00602 0.15773
Te4 0.00077 0.00337 -0.00894
Te5 0.00301 -0.00793 -0.00686
Te6 -0.00028 -0.00693 -0.01086
Er1 -0.00025 0.00002 0.00258
Er2 -0.00074 0.00018 -0.00133
Er3 -0.00952 0.01816 -0.00345
Er4 0.00057 0.00334 -0.00508
Er5 0.00023 0.00390 -0.00139
Er6 0.00091 0.00633 -0.00652

Te4 moved by 0.01500 0.00000 0.00004
Cl1 0.00012 -0.00005 0.00103
Cl2 -0.00002 -0.00054 0.00245
Cl3 -0.00097 -0.00094 0.00104
Cl4 -0.00032 0.00074 0.00180
Cl5 0.00207 0.00075 0.00072
Cl6 -0.00017 -0.00069 0.00016
Cl7 -0.00116 -0.00103 0.00149
Cl8 -0.00038 0.00029 -0.00042
K1 0.00048 0.00045 -0.00049
K2 0.00176 -0.00280 0.00179
Br1 -0.00002 -0.00053 0.00058
Br2 0.00003 0.00212 0.00058
Br3 -0.00094 0.00135 0.00052
Br4 -0.00030 -0.00058 0.00002
Br5 0.09359 -0.04429 -0.04184
Br6 -0.00050 -0.00187 0.00000
Br7 -0.00281 0.00021 0.00957
Br8 0.00055 0.00048 0.00024
Br9 0.00065 -0.00122 0.00010
Br10 -0.00044 0.00027 0.00037
Br11 0.03397 0.00770 0.04185
Br12 -0.00076 -0.00031 -0.00047
Br13 0.00077 -0.00054 -0.00176
Br14 0.00046 -0.00027 -0.00170
Br15 -0.00063 -0.00021 0.00272
Br16 0.00044 0.00023 0.00033
Br17 -0.00035 0.00052 0.00033
Br18 0.00064 -0.00035 -0.00023
Br19 -0.00063 0.00095 -0.00018
Br20 0.00582 -0.00122 0.00152
Br21 0.00091 0.00055 -0.00067
Br22 0.00097 -0.00079 -0.00118
Br23 -0.00098 -0.00005 0.00127
Br24 0.00018 0.00098 0.00047
Br25 -0.00182 -0.00132 0.00008
Br26 -0.00048 -0.00094 0.00105
Br27 -0.00060 -0.00057 -0.00357
Br28 -0.00380 -0.00720 -0.00470
Br29 0.00035 0.00029 0.00029
Br30 -0.00020 0.00012 -0.00038
Br31 -0.00041 0.00161 0.00076
Br32 -0.00006 -0.00106 0.00065
Br33 0.03007 0.03964 -0.01238
Br34 -0.00013 0.00010 0.00008
Br35 -0.00018 -0.00002 0.00028
Br36 -0.00054 0.00128 -0.00012
Te1 -0.00085 0.00119 0.00029
Te2 -0.00185 -0.00022 0.00058
Te3 0.00309 -0.00084 0.00115
Te4 -0.16807 0.00375 0.01359
Te5 -0.00050 -0.00178 -0.00560
Te6 0.00206 -0.00049 0.00157
Er1 -0.00036 0.00019 0.00030
Er2 -0.00030 -0.00165 0.00248
Er3 -0.00056 -0.00034 -0.00314
Er4 0.01294 0.01001 -0.01098
Er5 -0.00017 -0.00004 -0.00235
Er6 0.00032 -0.00098 -0.00195

Te4 moved by -0.01500 0.00000 -0.00004
Cl1 -0.00058 -0.00018 0.00075
Cl2 -0.00075 -0.00120 -0.00077
Cl3 -0.00016 0.00002 0.00031
Cl4 -0.00002 0.00083 0.00122
Cl5 -0.00066 0.00072 0.00034
Cl6 0.00156 -0.00291 -0.00206
Cl7 -0.00140 -0.00084 0.00118
Cl8 0.00027 -0.00075 0.00010
K1 0.00050 0.00048 -0.00035
K2 -0.00087 0.00165 -0.00234
Br1 0.00125 0.00034 -0.00149
Br2 -0.00099 0.00242 -0.00212
Br3 -0.00046 0.00130 -0.00036
Br4 -0.00001 -0.00063 0.00044
Br5 -0.08952 0.04303 0.03895
Br6 -0.00055 -0.00204 -0.00004
Br7 0.00172 0.00054 -0.00639
Br8 0.00037 0.00039 0.00008
Br9 0.00087 -0.00044 0.00022
Br10 -0.00026 -0.00016 -0.00071
Br11 -0.03471 -0.00646 -0.04343
Br12 0.00061 -0.00040 0.00113
Br13 0.00054 -0.00042 -0.00140
Br14 0.00055 -0.00031 -0.00196
Br15 -0.00043 0.00015 0.00032
Br16 0.00032 0.00018 0.00050
Br17 -0.00106 0.00024 0.00004
Br18 -0.00143 0.00048 0.00205
Br19 -0.00046 0.00112 0.00033
Br20 -0.00643 -0.00132 -0.00048
Br21 0.00090 0.00049 -0.00091
Br22 0.00086 -0.00107 -0.00096
Br23 -0.00115 -0.00040 0.00037
Br24 0.00058 0.00035 0.00112
Br25 0.00072 -0.00074 -0.00026
Br26 -0.00129 0.00130 -0.00164
Br27 -0.00104 0.00197 -0.00048
Br28 0.00180 0.00545 0.00228
Br29 0.00046 0.00019 -0.00002
Br30 -0.00036 -0.00003 0.00001
Br31 0.00002 0.00134 0.00102
Br32 -0.00015 -0.00125 0.00058
Br33 -0.03034 -0.04138 0.01242
Br34 -0.00006 0.00017 0.00030
Br35 -0.00029 -0.00042 -0.00018
Br36 -0.00039 0.00055 0.00017
Te1 -0.00084 0.00152 0.00093
Te2 -0.00187 -0.00050 0.00043
Te3 0.00017 -0.00136 -0.00178
Te4 0.16899 0.00227 -0.00835
Te5 0.00398 0.00106 0.00117
Te6 0.00094 0.00128 -0.00224
Er1 -0.00021 0.00081 0.00124
Er2 -0.00127 -0.00064 0.00102
Er3 0.00249 -0.00110 0.00062
Er4 -0.01259 -0.00715 0.01072
Er5 0.00297 0.00057 0.00027
Er6 -0.00084 0.00088 -0.00189

Te4 moved by 0.00298 0.01470 0.00001
Cl1 -0.00053 -0.00039 0.00030
Cl2 -0.00033 -0.00036 0.00033
Cl3 -0.00037 0.00013 -0.00281
Cl4 -0.00018 0.00076 0.00071
Cl5 0.00031 0.00028 -0.00238
Cl6 0.00109 -0.00079 -0.00076
Cl7 -0.00081 -0.00059 0.00083
Cl8 0.00069 -0.00302 -0.00073
K1 0.00031 0.00082 -0.00160
K2 0.00100 -0.00016 -0.00172
Br1 0.00068 0.00051 -0.00167
Br2 -0.00070 0.00377 -0.00199
Br3 0.00039 -0.00283 0.00074
Br4 0.00014 -0.00028 0.00027
Br5 -0.02893 0.03081 0.01667
Br6 -0.00082 -0.00318 -0.00003
Br7 0.00091 0.00363 -0.00362
Br8 0.00015 -0.00049 0.00007
Br9 0.00207 -0.00445 0.00067
Br10 -0.00066 -0.00068 -0.00005
Br11 0.01308 0.01560 0.01702
Br12 -0.00003 -0.00032 0.00091
Br13 0.00098 -0.00078 -0.00205
Br14 0.00037 -0.00029 -0.00152
Br15 -0.00229 -0.00063 0.00815
Br16 0.00017 0.00047 0.00110
Br17 -0.00152 -0.00051 0.00116
Br18 -0.00084 0.00064 0.00656
Br19 -0.00103 0.00202 0.00324
Br20 0.00241 0.00354 0.00899
Br21 0.00181 0.00005 -0.00053
Br22 -0.00074 -0.00200 -0.00126
Br23 -0.00171 -0.00048 0.00424
Br24 0.00114 -0.00060 0.00179
Br25 -0.00184 -0.00180 0.00148
Br26 -0.00505 0.00351 0.00004
Br27 -0.00118 0.00232 -0.00188
Br28 0.00093 0.00807 -0.00319
Br29 0.00074 -0.00017 0.00037
Br30 -0.00107 -0.00096 -0.00032
Br31 -0.00078 -0.00059 0.00033
Br32 0.00035 -0.00203 0.00098
Br33 0.04584 0.10294 -0.02798
Br34 -0.00057 0.00194 0.00059
Br35 -0.00029 -0.00087 -0.00034
Br36 -0.00024 -0.00041 0.00002
Te1 -0.00149 0.00441 -0.00017
Te2 -0.00264 0.00954 0.00089
Te3 0.00185 -0.00516 -0.00242
Te4 -0.02896 -0.15842 -0.00187
Te5 0.00508 -0.00565 -0.02443
Te6 0.00301 0.00177 -0.00992
Er1 -0.00024 0.00226 0.00091
Er2 -0.00084 0.00458 0.00131
Er3 -0.00011 -0.00238 0.00218
Er4 -0.00022 -0.00475 0.00835
Er5 -0.00018 -0.00036 0.00263
Er6 0.00164 0.00198 0.00142

Te4 moved by -0.00298 -0.01470 -0.00001
Cl1 0.00007 0.00016 0.00148
Cl2 -0.00041 -0.00134 0.00140
Cl3 -0.00079 -0.00100 0.00413
Cl4 -0.00016 0.00082 0.00231
Cl5 0.00108 0.00117 0.00346
Cl6 0.00031 -0.00280 -0.00115
Cl7 -0.00174 -0.00129 0.00184
Cl8 -0.00080 0.00256 0.00042
K1 0.00068 0.00011 0.00077
K2 -0.00010 -0.00103 0.00122
Br1 0.00052 -0.00067 0.00078
Br2 -0.00023 0.00078 0.00048
Br3 -0.00180 0.00547 -0.00059
Br4 -0.00045 -0.00092 0.00019
Br5 0.02803 -0.02866 -0.01683
Br6 -0.00023 -0.00072 -0.00001
Br7 -0.00153 -0.00303 0.00681
Br8 0.00078 0.00136 0.00025
Br9 -0.00055 0.00281 -0.00035
Br10 -0.00005 0.00080 -0.00027
Br11 -0.01307 -0.01408 -0.01658
Br12 -0.00011 -0.00039 -0.00024
Br13 0.00034 -0.00018 -0.00113
Br14 0.00062 -0.00029 -0.00214
Br15 0.00122 0.00057 -0.00507
Br16 0.00060 -0.00006 -0.00027
Br17 0.00010 0.00126 -0.00079
Br18 0.00005 -0.00052 -0.00474
Br19 -0.00005 0.00004 -0.00309
Br20 -0.00287 -0.00534 -0.00829
Br21 0.00000 0.00099 -0.00104
Br22 0.00256 0.00013 -0.00089
Br23 -0.00042 0.00003 -0.00258
Br24 -0.00037 0.00193 -0.00021
Br25 0.00076 -0.00025 -0.00168
Br26 0.00328 -0.00314 -0.00063
Br27 -0.00045 -0.00092 -0.00218
Br28 -0.00304 -0.00978 0.00070
Br29 0.00006 0.00065 -0.00010
Br30 0.00052 0.00106 -0.00006
Br31 0.00038 0.00352 0.00145
Br32 -0.00056 -0.00028 0.00025
Br33 -0.04937 -0.10983 0.03005
Br34 0.00038 -0.00166 -0.00020
Br35 -0.00017 0.00044 0.00045
Br36 -0.00069 0.00224 0.00004
Te1 -0.00021 -0.00170 0.00137
Te2 -0.00106 -0.01026 0.00016
Te3 0.00140 0.00295 0.00176
Te4 0.03669 0.16531 0.00099
Te5 -0.00158 0.00489 0.01982
Te6 -0.00002 -0.00096 0.00926
Er1 -0.00033 -0.00129 0.00060
Er2 -0.00074 -0.00687 0.00219
Er3 0.00204 0.00095 -0.00471
Er4 0.00072 0.00749 -0.00884
Er5 0.00293 0.00082 -0.00472
Er6 -0.00216 -0.00207 -0.00527

Te4 moved by 0.00296 0.00002 0.01471
Cl1 -0.00026 -0.00124 0.00047
Cl2 -0.00204 -0.00389 0.00047
Cl3 0.00127 -0.00380 -0.00002
Cl4 -0.00063 0.00008 0.00032
Cl5 0.00028 -0.00132 -0.00122
Cl6 -0.00045 -0.00341 -0.00136
Cl7 0.00005 -0.00082 -0.00129
Cl8 -0.00030 -0.00069 0.00137
K1 0.00060 0.00024 0.00104
K2 0.00152 -0.00437 -0.00315
Br1 0.00148 -0.00209 -0.00237
Br2 -0.00169 0.00052 -0.00183
Br3 -0.00051 0.00191 -0.00035
Br4 0.00046 -0.00040 -0.00025
Br5 -0.02474 0.01796 0.02323
Br6 -0.00064 -0.00202 -0.00011
Br7 -0.00189 -0.00193 0.00854
Br8 -0.00007 0.00034 -0.00038
Br9 0.00099 -0.00015 0.00051
Br10 0.00022 -0.00104 -0.00236
Br11 0.05041 0.01248 0.09686
Br12 -0.00198 -0.00062 -0.00313
Br13 0.00007 -0.00047 -0.00007
Br14 0.00102 -0.00039 -0.00329
Br15 -0.00030 0.00036 -0.00189
Br16 -0.00156 0.00235 -0.00048
Br17 0.00036 0.00155 0.00004
Br18 -0.00069 0.00100 -0.00052
Br19 -0.00030 0.00024 -0.00259
Br20 0.00073 -0.00265 0.00779
Br21 0.00056 0.00059 -0.00161
Br22 0.00152 -0.00058 -0.00034
Br23 -0.00046 0.00131 0.00041
Br24 -0.00011 0.00200 0.00045
Br25 -0.00046 0.00034 -0.00027
Br26 -0.00362 0.00208 -0.00108
Br27 -0.00268 -0.00087 -0.00607
Br28 -0.00820 -0.01075 -0.00381
Br29 0.00080 0.00005 -0.00080
Br30 -0.00048 0.00005 0.00071
Br31 0.00070 0.00206 0.00167
Br32 -0.00086 -0.00111 -0.00006
Br33 -0.00571 -0.01550 0.01699
Br34 0.00018 -0.00147 -0.00053
Br35 -0.00020 -0.00183 -0.00137
Br36 -0.00057 0.00008 0.00072
Te1 -0.00022 0.00124 0.00375
Te2 -0.00254 -0.00198 -0.00243
Te3 0.00361 0.00155 0.00926
Te4 -0.01780 -0.00275 -0.15205
Te5 0.00362 -0.00846 0.00785
Te6 0.00037 -0.00650 0.00421
Er1 -0.00031 0.00166 0.00353
Er2 -0.00086 -0.00142 -0.00024
Er3 0.00058 0.00158 0.00379
Er4 0.01052 0.02041 0.00225
Er5 0.00023 0.00591 0.00286
Er6 0.00098 0.00458 -0.00170

Te4 moved by -0.00296 -0.00002 -0.01471
Cl1 -0.00021 0.00102 0.00131
Cl2 0.00128 0.00215 0.00127
Cl3 -0.00240 0.00284 0.00138
Cl4 0.00030 0.00150 0.00269
Cl5 0.00111 0.00280 0.00227
Cl6 0.00185 -0.00017 -0.00055
Cl7 -0.00261 -0.00105 0.00395
Cl8 0.00019 0.00023 -0.00169
K1 0.00039 0.00068 -0.00187
K2 -0.00064 0.00321 0.00267
Br1 -0.00027 0.00189 0.00148
Br2 0.00074 0.00400 0.00032
Br3 -0.00091 0.00076 0.00051
Br4 -0.00077 -0.00079 0.00071
Br5 0.02367 -0.01605 -0.02291
Br6 -0.00041 -0.00188 0.00007
Br7 0.00122 0.00252 -0.00525
Br8 0.00100 0.00053 0.00070
Br9 0.00052 -0.00151 -0.00019
Br10 -0.00093 0.00115 0.00203
Br11 -0.05467 -0.01156 -0.10321
Br12 0.00183 -0.00009 0.00377
Br13 0.00125 -0.00050 -0.00309
Br14 -0.00001 -0.00019 -0.00038
Br15 -0.00076 -0.00042 0.00494
Br16 0.00233 -0.00195 0.00130
Br17 -0.00176 -0.00078 0.00034
Br18 -0.00010 -0.00087 0.00239
Br19 -0.00079 0.00183 0.00275
Br20 -0.00134 0.00021 -0.00682
Br21 0.00125 0.00045 0.00004
Br22 0.00031 -0.00128 -0.00180
Br23 -0.00168 -0.00177 0.00123
Br24 0.00088 -0.00067 0.00114
Br25 -0.00063 -0.00238 0.00010
Br26 0.00187 -0.00173 0.00048
Br27 0.00105 0.00228 0.00203
Br28 0.00621 0.00870 0.00176
Br29 0.00000 0.00043 0.00107
Br30 -0.00007 0.00005 -0.00109
Br31 -0.00109 0.00089 0.00012
Br32 0.00065 -0.00120 0.00129
Br33 0.00568 0.01513 -0.01761
Br34 -0.00037 0.00175 0.00092
Br35 -0.00027 0.00139 0.00147
Br36 -0.00036 0.00175 -0.00068
Te1 -0.00147 0.00147 -0.00253
Te2 -0.00117 0.00123 0.00345
Te3 -0.00034 -0.00376 -0.00987
Te4 0.02639 0.00473 0.15926
Te5 -0.00014 0.00778 -0.01230
Te6 0.00260 0.00724 -0.00492
Er1 -0.00026 -0.00066 -0.00200
Er2 -0.00071 -0.00088 0.00376
Er3 0.00135 -0.00304 -0.00631
Er4 -0.00984 -0.01731 -0.00280
Er5 0.00252 -0.00536 -0.00496
Er6 -0.00150 -0.00471 -0.00212

Te5 moved by 0.01500 0.00000 0.00004
Cl1 0.00015 0.00108 0.00123
Cl2 -0.00061 -0.00131 0.00064
Cl3 -0.00038 -0.00075 0.00095
Cl4 -0.00004 0.00114 0.00202
Cl5 0.00085 0.00107 0.00059
Cl6 0.00024 0.00202 -0.00063
Cl7 -0.00128 -0.00057 0.00200
Cl8 -0.00007 0.00069 -0.00065
K1 0.00054 -0.00009 -0.00036
K2 0.00828 0.00406 -0.00168
Br1 0.00088 -0.00042 -0.00060
Br2 -0.00062 0.00184 -0.00083
Br3 -0.00084 0.00188 0.00028
Br4 -0.00039 -0.00036 0.00037
Br5 0.00068 -0.00005 -0.00102
Br6 0.00012 -0.00073 -0.00025
Br7 0.00066 -0.00036 0.00114
Br8 0.00010 0.00156 -0.00038
Br9 0.00063 -0.00048 0.00016
Br10 -0.00028 -0.00009 -0.00141
Br11 0.00187 -0.00096 -0.00047
Br12 0.00014 -0.00011 0.00096
Br13 0.00054 -0.00051 -0.00147
Br14 0.00163 -0.00035 -0.00449
Br15 0.01456 -0.00037 -0.01568
Br16 0.03311 -0.02517 0.00978
Br17 -0.00048 0.00063 0.00016
Br18 -0.00033 0.00005 0.00066
Br19 -0.00056 0.00154 0.00018
Br20 0.00603 -0.00424 0.00574
Br21 0.00130 0.00046 -0.00092
Br22 0.00077 -0.00095 -0.00109
Br23 0.03453 0.04662 0.00710
Br24 0.00018 0.00104 0.00079
Br25 -0.00033 -0.00080 -0.00010
Br26 0.05477 -0.02932 0.00021
Br27 0.00083 -0.00011 -0.00105
Br28 -0.00164 -0.00124 -0.00215
Br29 0.00076 0.00027 -0.00060
Br30 0.00038 0.00052 0.00053
Br31 -0.00111 0.00135 0.00067
Br32 -0.00041 -0.00093 0.00022
Br33 0.00020 -0.00066 -0.00022
Br34 -0.00034 0.00129 -0.00026
Br35 -0.00022 -0.00057 -0.00050
Br36 -0.00053 0.00173 -0.00020
Te1 -0.00354 -0.00080 0.00447
Te2 -0.00023 -0.00113 0.00000
Te3 0.00202 -0.00286 -0.00171
Te4 0.00021 0.00478 0.00308
Te5 -0.15331 0.00563 -0.00367
Te6 0.00127 -0.00046 -0.00004
Er1 0.00068 0.00037 0.00195
Er2 -0.00168 -0.00215 0.00188
Er3 -0.00181 -0.00338 -0.00342
Er4 0.00009 0.00288 0.00040
Er5 0.00128 0.00152 -0.00036
Er6 0.00077 -0.00378 -0.00195

Te5 moved by -0.01500 0.00000 -0.00004
Cl1 -0.00061 -0.00130 0.00055
Cl2 -0.00014 -0.00041 0.00109
Cl3 -0.00076 -0.00016 0.00041
Cl4 -0.00029 0.00044 0.00100
Cl5 0.00054 0.00038 0.00047
Cl6 0.00115 -0.00556 -0.00126
Cl7 -0.00128 -0.00130 0.00068
Cl8 -0.00005 -0.00114 0.00032
K1 0.00045 0.00101 -0.00048
K2 -0.00737 -0.00520 0.00128
Br1 0.00034 0.00024 -0.00029
Br2 -0.00032 0.00270 -0.00069
Br3 -0.00058 0.00079 -0.00013
Br4 0.00007 -0.00085 0.00009
Br5 -0.00179 0.00193 0.00094
Br6 -0.00116 -0.00317 0.00021
Br7 -0.00123 0.00093 0.00203
Br8 0.00084 -0.00069 0.00071
Br9 0.00089 -0.00118 0.00015
Br10 -0.00042 0.00022 0.00108
Br11 -0.00212 0.00229 0.00057
Br12 -0.00028 -0.00060 -0.00029
Br13 0.00078 -0.00046 -0.00170
Br14 -0.00064 -0.00025 0.00085
Br15 -0.01579 0.00029 0.01909
Br16 -0.03477 0.02737 -0.00927
Br17 -0.00093 0.00012 0.00022
Br18 -0.00044 0.00006 0.00118
Br19 -0.00053 0.00053 -0.00003
Br20 -0.00673 0.00151 -0.00461
Br21 0.00050 0.00058 -0.00066
Br22 0.00106 -0.00091 -0.00105
Br23 -0.03613 -0.04533 -0.00516
Br24 0.00059 0.00029 0.00079
Br25 -0.00077 -0.00126 -0.00007
Br26 -0.05337 0.02768 -0.00051
Br27 -0.00244 0.00150 -0.00300
Br28 -0.00054 -0.00050 -0.00043
Br29 0.00004 0.00022 0.00087
Br30 -0.00093 -0.00043 -0.00091
Br31 0.00072 0.00160 0.00112
Br32 0.00021 -0.00138 0.00102
Br33 -0.00027 0.00011 -0.00017
Br34 0.00012 -0.00098 0.00066
Br35 -0.00025 0.00015 0.00061
Br36 -0.00040 0.00012 0.00024
Te1 0.00187 0.00350 -0.00328
Te2 -0.00349 0.00037 0.00104
Te3 0.00127 0.00063 0.00103
Te4 0.00472 -0.00280 -0.00172
Te5 0.15576 -0.00793 -0.00157
Te6 0.00173 0.00125 -0.00062
Er1 -0.00126 0.00059 -0.00044
Er2 0.00011 -0.00016 0.00164
Er3 0.00370 0.00192 0.00087
Er4 0.00040 -0.00001 -0.00087
Er5 0.00149 -0.00102 -0.00175
Er6 -0.00126 0.00363 -0.00190

Te5 moved by 0.00298 0.01470 0.00001
Cl1 0.00044 -0.00246 0.00112
Cl2 -0.00015 0.00015 0.00094
Cl3 -0.00097 0.00016 0.00131
Cl4 -0.00123 -0.00136 0.00172
Cl5 -0.00011 -0.00072 0.00105
Cl6 0.00140 -0.00411 -0.00076
Cl7 -0.00071 -0.00183 0.00043
Cl8 0.00017 -0.00248 0.00079
K1 0.00048 0.00156 -0.00035
K2 0.00178 -0.00756 0.00391
Br1 0.00025 0.00042 -0.00018
Br2 -0.00029 0.00300 -0.00073
Br3 -0.00066 0.00128 -0.00035
Br4 0.00054 -0.00020 -0.00030
Br5 -0.00080 0.00155 0.00081
Br6 -0.00090 -0.00337 0.00021
Br7 -0.00117 0.00128 0.00219
Br8 0.00058 0.00003 0.00056
Br9 0.00048 -0.00165 -0.00002
Br10 0.00029 0.00158 -0.00067
Br11 0.00125 0.00228 0.00383
Br12 -0.00083 -0.00037 -0.00181
Br13 0.00091 -0.00044 -0.00282
Br14 -0.00009 0.00021 -0.00022
Br15 0.00172 0.01077 -0.00968
Br16 -0.02475 0.03139 -0.00721
Br17 -0.00134 -0.00035 0.00010
Br18 -0.00038 -0.00005 0.00076
Br19 -0.00032 -0.00021 -0.00077
Br20 0.00070 0.00668 0.00672
Br21 0.00239 0.00042 0.00026
Br22 -0.00043 -0.00175 -0.00158
Br23 0.05617 0.11143 0.01173
Br24 0.00077 -0.00022 0.00070
Br25 -0.00135 -0.00172 -0.00015
Br26 -0.01134 0.01572 -0.00002
Br27 -0.00082 -0.00422 -0.00566
Br28 -0.00014 -0.00053 0.00004
Br29 0.00012 0.00033 0.00111
Br30 -0.00053 -0.00067 -0.00144
Br31 -0.00205 -0.00055 0.00017
Br32 0.00114 -0.00170 0.00163
Br33 0.00043 0.00044 0.00067
Br34 0.00022 -0.00064 -0.00001
Br35 -0.00018 0.00085 0.00088
Br36 0.00003 -0.00145 0.00056
Te1 -0.00249 0.00490 -0.00341
Te2 0.00106 0.00106 0.00440
Te3 0.00310 0.00050 0.00667
Te4 0.00066 -0.00325 -0.00668
Te5 -0.02435 -0.16913 -0.00169
Te6 0.00233 0.00273 0.00040
Er1 -0.00027 -0.00168 -0.00216
Er2 -0.00055 0.00354 0.00167
Er3 -0.00136 0.00704 -0.00197
Er4 -0.00003 -0.00067 -0.00133
Er5 0.00157 -0.00218 -0.00175
Er6 -0.00037 0.00622 -0.00361

Te5 moved by -0.00298 -0.01470 -0.00001
Cl1 -0.00091 0.00225 0.00065
Cl2 -0.00060 -0.00186 0.00078
Cl3 -0.00017 -0.00107 0.00004
Cl4 0.00090 0.00296 0.00130
Cl5 0.00151 0.00218 0.00000
Cl6 -0.00001 0.00053 -0.00115
Cl7 -0.00186 -0.00005 0.00226
Cl8 -0.00028 0.00203 -0.00111
K1 0.00051 -0.00063 -0.00050
K2 -0.00087 0.00634 -0.00440
Br1 0.00097 -0.00059 -0.00071
Br2 -0.00065 0.00154 -0.00078
Br3 -0.00076 0.00140 0.00051
Br4 -0.00086 -0.00101 0.00077
Br5 -0.00033 0.00034 -0.00087
Br6 -0.00014 -0.00052 -0.00025
Br7 0.00060 -0.00072 0.00099
Br8 0.00035 0.00085 -0.00023
Br9 0.00103 0.00000 0.00033
Br10 -0.00098 -0.00144 0.00034
Br11 -0.00151 -0.00099 -0.00369
Br12 0.00069 -0.00035 0.00250
Br13 0.00041 -0.00052 -0.00035
Br14 0.00109 -0.00079 -0.00343
Br15 -0.00284 -0.01089 0.01327
Br16 0.02494 -0.03098 0.00800
Br17 -0.00007 0.00111 0.00027
Br18 -0.00039 0.00016 0.00108
Br19 -0.00077 0.00227 0.00092
Br20 -0.00140 -0.00944 -0.00566
Br21 -0.00058 0.00062 -0.00180
Br22 0.00226 -0.00011 -0.00056
Br23 -0.05400 -0.10472 -0.00876
Br24 -0.00001 0.00155 0.00088
Br25 0.00025 -0.00034 -0.00003
Br26 0.00986 -0.01529 -0.00053
Br27 -0.00082 0.00566 0.00164
Br28 -0.00204 -0.00121 -0.00261
Br29 0.00068 0.00016 -0.00084
Br30 -0.00002 0.00077 0.00106
Br31 0.00164 0.00348 0.00159
Br32 -0.00134 -0.00060 -0.00039
Br33 -0.00051 -0.00101 -0.00106
Br34 -0.00041 0.00090 0.00040
Br35 -0.00029 -0.00127 -0.00077
Br36 -0.00096 0.00329 -0.00051
Te1 0.00078 -0.00221 0.00460
Te2 -0.00476 -0.00183 -0.00334
Te3 0.00012 -0.00266 -0.00740
Te4 0.00430 0.00523 0.00803
Te5 0.02395 0.16138 -0.00466
Te6 0.00067 -0.00194 -0.00108
Er1 -0.00030 0.00262 0.00365
Er2 -0.00102 -0.00585 0.00185
Er3 0.00335 -0.00857 -0.00054
Er4 0.00053 0.00355 0.00085
Er5 0.00120 0.00268 -0.00036
Er6 -0.00014 -0.00636 -0.00022

Te5 moved by 0.00296 0.00002 0.01471
Cl1 0.00079 -0.00025 0.00201
Cl2 -0.00176 -0.00177 -0.00114
Cl3 0.00063 -0.00099 -0.00473
Cl4 -0.00065 0.00001 0.00298
Cl5 0.00048 0.00073 0.00282
Cl6 0.00142 -0.00011 0.00069
Cl7 -0.00214 -0.00175 0.00281
Cl8 -0.00020 -0.00011 0.00083
K1 0.00057 0.00050 0.00059
K2 0.00272 0.00347 -0.00208
Br1 0.00126 -0.00056 -0.00352
Br2 -0.00167 0.00210 -0.00267
Br3 -0.00056 -0.00042 0.00096
Br4 -0.00094 -0.00175 0.00101
Br5 -0.00168 0.00204 -0.00030
Br6 -0.00017 -0.00027 -0.00005
Br7 0.00146 -0.00003 -0.00242
Br8 0.00040 0.00266 -0.00007
Br9 0.00169 -0.00171 0.00058
Br10 0.00132 0.00050 -0.00338
Br11 0.00093 0.00179 -0.00149
Br12 -0.00070 -0.00095 -0.00102
Br13 0.00125 -0.00074 -0.00226
Br14 0.00025 -0.00032 -0.00150
Br15 -0.01097 -0.00811 0.11011
Br16 0.01250 -0.01093 0.01691
Br17 -0.00065 0.00040 -0.00047
Br18 0.00026 -0.00021 -0.00259
Br19 -0.00002 -0.00137 -0.00376
Br20 0.00509 0.00998 0.00703
Br21 -0.00046 0.00146 -0.00208
Br22 0.00038 -0.00130 -0.00099
Br23 0.01240 0.01931 0.01263
Br24 0.00006 0.00116 0.00006
Br25 -0.00087 -0.00104 -0.00092
Br26 0.01199 -0.00722 0.01031
Br27 0.00096 -0.00316 -0.00038
Br28 -0.00283 -0.00084 -0.00488
Br29 -0.00019 0.00087 -0.00074
Br30 -0.00006 0.00008 0.00050
Br31 -0.00003 0.00155 0.00156
Br32 -0.00059 -0.00023 0.00002
Br33 0.00268 0.00727 -0.00172
Br34 -0.00159 -0.00325 -0.00083
Br35 0.00035 -0.00074 -0.00236
Br36 -0.00064 0.00076 0.00107
Te1 0.00025 -0.00352 0.00100
Te2 -0.00270 0.00363 0.00086
Te3 0.00298 0.00803 0.00372
Te4 -0.00135 -0.01982 0.01193
Te5 -0.02996 0.00215 -0.16072
Te6 0.00170 -0.00053 0.00701
Er1 -0.00019 -0.00263 0.00490
Er2 -0.00154 -0.00103 0.00001
Er3 -0.00218 0.00214 -0.00732
Er4 0.00113 0.00360 0.00892
Er5 -0.00059 0.00263 0.00845
Er6 0.00002 -0.00117 -0.00591

Te5 moved by -0.00296 -0.00002 -0.01471
Cl1 -0.00125 0.00003 -0.00023
Cl2 0.00101 0.00005 0.00286
Cl3 -0.00176 0.00007 0.00607
Cl4 0.00032 0.00157 0.00004
Cl5 0.00092 0.00073 -0.00176
Cl6 -0.00002 -0.00347 -0.00258
Cl7 -0.00041 -0.00012 -0.00014
Cl8 0.00008 -0.00034 -0.00114
K1 0.00042 0.00043 -0.00142
K2 -0.00180 -0.00462 0.00153
Br1 -0.00004 0.00038 0.00263
Br2 0.00072 0.00244 0.00115
Br3 -0.00084 0.00306 -0.00080
Br4 0.00064 0.00056 -0.00055
Br5 0.00054 -0.00014 0.00024
Br6 -0.00088 -0.00364 0.00001
Br7 -0.00202 0.00060 0.00559
Br8 0.00054 -0.00181 0.00040
Br9 -0.00017 0.00006 -0.00027
Br10 -0.00200 -0.00036 0.00301
Br11 -0.00112 -0.00045 0.00163
Br12 0.00055 0.00025 0.00168
Br13 0.00007 -0.00023 -0.00090
Br14 0.00076 -0.00027 -0.00217
Br15 0.01124 0.00842 -0.11461
Br16 -0.01185 0.01143 -0.01595
Br17 -0.00076 0.00036 0.00084
Br18 -0.00103 0.00033 0.00441
Br19 -0.00106 0.00344 0.00390
Br20 -0.00561 -0.01246 -0.00455
Br21 0.00228 -0.00046 0.00053
Br22 0.00145 -0.00057 -0.00115
Br23 -0.01456 -0.01977 -0.01116
Br24 0.00071 0.00017 0.00152
Br25 -0.00023 -0.00101 0.00074
Br26 -0.01366 0.00753 -0.01097
Br27 -0.00259 0.00457 -0.00371
Br28 0.00064 -0.00090 0.00229
Br29 0.00099 -0.00038 0.00101
Br30 -0.00049 0.00002 -0.00086
Br31 -0.00036 0.00140 0.00022
Br32 0.00039 -0.00207 0.00121
Br33 -0.00275 -0.00779 0.00134
Br34 0.00134 0.00361 0.00126
Br35 -0.00081 0.00032 0.00247
Br36 -0.00029 0.00108 -0.00102
Te1 -0.00196 0.00624 0.00023
Te2 -0.00103 -0.00436 0.00015
Te3 0.00030 -0.01030 -0.00437
Te4 0.00625 0.02159 -0.01054
Te5 0.03202 -0.00345 0.16253
Te6 0.00130 0.00132 -0.00765
Er1 -0.00039 0.00360 -0.00340
Er2 -0.00004 -0.00129 0.00349
Er3 0.00411 -0.00358 0.00478
Er4 -0.00063 -0.00071 -0.00937
Er5 0.00334 -0.00212 -0.01054
Er6 -0.00053 0.00104 0.00205

Te6 moved by 0.01500 0.00000 0.00004
Cl1 -0.00046 0.00034 0.00071
Cl2 0.00006 -0.00213 0.00130
Cl3 -0.00045 -0.00084 0.00122
Cl4 -0.00001 0.00111 0.00180
Cl5 0.00100 0.00113 0.00042
Cl6 0.00052 -0.00133 -0.00102
Cl7 -0.00056 -0.00030 0.00097
Cl8 0.00008 0.00006 -0.00119
K1 0.00786 -0.00420 -0.00142
K2 0.00050 -0.00006 -0.00019
Br1 0.00069 -0.00038 -0.00043
Br2 -0.00049 -0.00112 -0.00030
Br3 -0.00007 0.00014 -0.00021
Br4 0.00084 0.00032 -0.00051
Br5 -0.00085 0.00078 0.00017
Br6 -0.00065 -0.00249 0.00018
Br7 -0.00035 0.00005 0.00225
Br8 0.00033 0.00001 0.00016
Br9 0.00055 -0.00172 -0.00032
Br10 -0.00035 -0.00096 -0.00071
Br11 0.00003 0.00043 0.00063
Br12 0.00184 0.00151 0.00018
Br13 0.00182 -0.00023 -0.00430
Br14 0.00032 -0.00025 -0.00163
Br15 -0.00048 -0.00006 0.00130
Br16 0.00061 -0.00006 0.00040
Br17 0.03378 0.02709 0.00829
Br18 0.01353 0.00047 -0.01390
Br19 0.00567 0.00390 0.00523
Br20 -0.00033 -0.00179 0.00065
Br21 0.00082 0.00050 -0.00081
Br22 0.00128 -0.00092 -0.00111
Br23 -0.00128 -0.00062 0.00083
Br24 0.03702 -0.04771 0.00728
Br25 0.05525 0.02831 -0.00149
Br26 -0.00066 -0.00007 -0.00034
Br27 -0.00147 0.00107 -0.00294
Br28 0.00032 -0.00002 -0.00045
Br29 0.00126 -0.00042 0.00115
Br30 0.00013 0.00007 -0.00091
Br31 -0.00051 0.00126 0.00049
Br32 -0.00107 -0.00099 0.00029
Br33 -0.00033 -0.00130 -0.00057
Br34 0.00010 0.00049 0.00010
Br35 -0.00029 -0.00115 -0.00029
Br36 -0.00045 0.00124 -0.00050
Te1 0.00097 0.00214 -0.00025
Te2 -0.00445 0.00146 0.00453
Te3 0.00007 -0.00479 0.00186
Te4 0.00305 0.00237 -0.00059
Te5 0.00152 0.00054 -0.00199
Te6 -0.15523 -0.00549 -0.00245
Er1 -0.00145 0.00174 0.00098
Er2 0.00002 -0.00101 0.00285
Er3 0.00093 -0.00227 -0.00072
Er4 -0.00247 0.00352 -0.00237
Er5 0.00230 0.00403 -0.00107
Er6 -0.00034 -0.00140 -0.00121

Te6 moved by -0.01500 0.00000 -0.00004
Cl1 0.00000 -0.00057 0.00107
Cl2 -0.00081 0.00041 0.00043
Cl3 -0.00069 -0.00007 0.00014
Cl4 -0.00033 0.00047 0.00122
Cl5 0.00040 0.00033 0.00064
Cl6 0.00088 -0.00224 -0.00088
Cl7 -0.00199 -0.00157 0.00169
Cl8 -0.00018 -0.00052 0.00086
K1 -0.00686 0.00510 0.00068
K2 0.00040 -0.00113 -0.00031
Br1 0.00053 0.00020 -0.00045
Br2 -0.00046 0.00562 -0.00121
Br3 -0.00135 0.00254 0.00037
Br4 -0.00113 -0.00152 0.00096
Br5 -0.00030 0.00111 -0.00022
Br6 -0.00039 -0.00141 -0.00022
Br7 -0.00022 0.00052 0.00095
Br8 0.00059 0.00086 0.00016
Br9 0.00098 0.00007 0.00064
Br10 -0.00036 0.00108 0.00039
Br11 -0.00023 0.00087 -0.00048
Br12 -0.00204 -0.00225 0.00044
Br13 -0.00050 -0.00071 0.00115
Br14 0.00068 -0.00033 -0.00203
Br15 -0.00059 0.00000 0.00178
Br16 0.00017 0.00045 0.00043
Br17 -0.03774 -0.02823 -0.00812
Br18 -0.01444 -0.00034 0.01614
Br19 -0.00680 -0.00179 -0.00509
Br20 -0.00033 -0.00088 0.00049
Br21 0.00099 0.00054 -0.00077
Br22 0.00054 -0.00095 -0.00103
Br23 -0.00087 0.00014 0.00083
Br24 -0.03566 0.04719 -0.00540
Br25 -0.05312 -0.02838 0.00155
Br26 -0.00108 0.00042 -0.00028
Br27 -0.00016 0.00034 -0.00111
Br28 -0.00249 -0.00171 -0.00213
Br29 -0.00046 0.00091 -0.00089
Br30 -0.00069 0.00003 0.00054
Br31 0.00011 0.00169 0.00129
Br32 0.00087 -0.00132 0.00094
Br33 0.00024 0.00073 0.00019
Br34 -0.00029 -0.00019 0.00029
Br35 -0.00018 0.00071 0.00040
Br36 -0.00049 0.00059 0.00054
Te1 -0.00267 0.00057 0.00146
Te2 0.00078 -0.00221 -0.00351
Te3 0.00320 0.00252 -0.00248
Te4 0.00191 -0.00043 0.00189
Te5 0.00197 -0.00124 -0.00254
Te6 0.15716 0.00806 0.00096
Er1 0.00089 -0.00075 0.00054
Er2 -0.00161 -0.00129 0.00066
Er3 0.00098 0.00082 -0.00180
Er4 0.00294 -0.00064 0.00187
Er5 0.00048 -0.00350 -0.00105
Er6 -0.00017 0.00127 -0.00262

Te6 moved by 0.00298 0.01470 0.00001
Cl1 -0.00055 0.00107 0.00072
Cl2 -0.00086 -0.00363 0.00090
Cl3 0.00051 -0.00262 0.00067
Cl4 0.00027 0.00153 0.00093
Cl5 0.00119 0.00148 0.00028
Cl6 0.00043 -0.00086 -0.00100
Cl7 -0.00031 0.00029 0.00060
Cl8 -0.00048 0.00137 -0.00060
K1 0.00232 -0.00816 -0.00422
K2 0.00049 0.00066 -0.00029
Br1 0.00138 -0.00143 -0.00097
Br2 -0.00104 -0.00108 -0.00067
Br3 -0.00008 -0.00047 -0.00029
Br4 0.00044 0.00036 -0.00081
Br5 -0.00152 0.00146 0.00046
Br6 -0.00059 -0.00206 0.00048
Br7 -0.00086 -0.00050 0.00270
Br8 0.00070 -0.00058 0.00034
Br9 0.00068 -0.00142 -0.00038
Br10 -0.00060 -0.00247 -0.00120
Br11 0.00063 0.00057 0.00232
Br12 -0.00047 0.00206 -0.00298
Br13 0.00166 0.00010 -0.00421
Br14 0.00020 -0.00027 -0.00047
Br15 -0.00051 -0.00016 0.00157
Br16 0.00110 -0.00062 0.00052
Br17 0.03861 0.04322 0.00981
Br18 0.00307 0.01084 0.00646
Br19 0.00089 0.00966 -0.00392
Br20 -0.00052 -0.00272 0.00143
Br21 0.00220 -0.00032 -0.00030
Br22 -0.00039 -0.00086 -0.00209
Br23 -0.00154 -0.00126 0.00092
Br24 -0.04050 0.08874 -0.00698
Br25 0.03173 0.02505 -0.00160
Br26 -0.00004 -0.00062 -0.00028
Br27 -0.00206 0.00117 -0.00363
Br28 -0.00070 -0.00557 0.00248
Br29 0.00099 -0.00081 0.00194
Br30 0.00017 0.00015 -0.00140
Br31 -0.00149 0.00086 -0.00025
Br32 0.00139 -0.00324 0.00119
Br33 -0.00043 -0.00139 -0.00011
Br34 -0.00051 0.00101 -0.00066
Br35 -0.00079 -0.00314 -0.00062
Br36 -0.00049 0.00203 -0.00098
Te1 -0.00305 0.00310 -0.00369
Te2 -0.00130 0.00360 0.00609
Te3 0.00306 -0.00661 0.00708
Te4 0.00172 0.00277 -0.00631
Te5 0.00086 0.00233 -0.00297
Te6 -0.03744 -0.16623 -0.00064
Er1 -0.00095 0.00589 0.00073
Er2 -0.00065 -0.00327 0.00484
Er3 0.00137 -0.00354 -0.00009
Er4 0.00127 0.00973 -0.00037
Er5 0.00196 0.00794 0.00050
Er6 -0.00057 -0.00311 -0.00094

Te6 moved by -0.00298 -0.01470 -0.00001
Cl1 0.00009 -0.00129 0.00106
Cl2 0.00010 0.00192 0.00083
Cl3 -0.00164 0.00170 0.00068
Cl4 -0.00061 0.00005 0.00211
Cl5 0.00021 -0.00003 0.00078
Cl6 0.00097 -0.00271 -0.00089
Cl7 -0.00225 -0.00217 0.00207
Cl8 0.00038 -0.00185 0.00027
K1 -0.00134 0.00911 0.00342
K2 0.00041 -0.00185 -0.00020
Br1 -0.00017 0.00124 0.00008
Br2 0.00009 0.00562 -0.00085
Br3 -0.00134 0.00315 0.00045
Br4 -0.00073 -0.00156 0.00125
Br5 0.00036 0.00044 -0.00051
Br6 -0.00046 -0.00183 -0.00052
Br7 0.00028 0.00107 0.00050
Br8 0.00023 0.00145 -0.00002
Br9 0.00084 -0.00024 0.00070
Br10 -0.00010 0.00259 0.00087
Br11 -0.00082 0.00074 -0.00217
Br12 0.00027 -0.00279 0.00364
Br13 -0.00035 -0.00106 0.00107
Br14 0.00080 -0.00031 -0.00319
Br15 -0.00055 0.00010 0.00152
Br16 -0.00032 0.00102 0.00031
Br17 -0.04229 -0.04352 -0.00966
Br18 -0.00389 -0.01071 -0.00409
Br19 -0.00199 -0.00752 0.00403
Br20 -0.00014 0.00005 -0.00029
Br21 -0.00039 0.00136 -0.00127
Br22 0.00222 -0.00100 -0.00002
Br23 -0.00061 0.00079 0.00074
Br24 0.04420 -0.09166 0.00939
Br25 -0.03084 -0.02643 0.00160
Br26 -0.00171 0.00097 -0.00034
Br27 0.00044 0.00023 -0.00041
Br28 -0.00147 0.00381 -0.00504
Br29 -0.00019 0.00131 -0.00169
Br30 -0.00073 -0.00006 0.00103
Br31 0.00110 0.00209 0.00204
Br32 -0.00160 0.00095 0.00002
Br33 0.00035 0.00086 -0.00026
Br34 0.00031 -0.00069 0.00106
Br35 0.00032 0.00271 0.00073
Br36 -0.00044 -0.00020 0.00103
Te1 0.00136 -0.00039 0.00492
Te2 -0.00239 -0.00435 -0.00509
Te3 0.00020 0.00434 -0.00773
Te4 0.00320 -0.00087 0.00758
Te5 0.00263 -0.00304 -0.00156
Te6 0.03786 0.17153 -0.00134
Er1 0.00038 -0.00492 0.00079
Er2 -0.00092 0.00099 -0.00134
Er3 0.00054 0.00209 -0.00245
Er4 -0.00074 -0.00679 -0.00010
Er5 0.00080 -0.00743 -0.00261
Er6 0.00007 0.00299 -0.00290

Te6 moved by 0.00296 0.00002 0.01471
Cl1 -0.00149 0.00078 -0.00088
Cl2 0.00069 -0.00076 0.00205
Cl3 -0.00108 0.00019 0.00220
Cl4 0.00086 0.00120 -0.00391
Cl5 0.00137 0.00111 -0.00271
Cl6 -0.00047 -0.00159 -0.00294
Cl7 0.00027 -0.00065 -0.00270
Cl8 0.00156 -0.00049 -0.00452
K1 0.00268 -0.00308 -0.00177
K2 0.00055 -0.00054 0.00083
Br1 0.00047 0.00004 0.00162
Br2 0.00036 0.00085 0.00072
Br3 -0.00033 -0.00049 0.00001
Br4 -0.00112 -0.00179 -0.00031
Br5 -0.00167 0.00230 0.00069
Br6 -0.00034 0.00003 0.00097
Br7 -0.00138 0.00117 0.00309
Br8 0.00141 0.00141 0.00059
Br9 0.00060 -0.00338 -0.00022
Br10 -0.00044 0.00015 0.00056
Br11 -0.00090 0.00130 -0.00145
Br12 0.00069 -0.00165 -0.00116
Br13 0.00035 -0.00049 -0.00111
Br14 0.00114 0.00004 -0.00252
Br15 0.00020 0.00013 -0.00181
Br16 0.00037 0.00022 -0.00027
Br17 0.01062 0.01091 0.01586
Br18 -0.00842 0.00764 0.11132
Br19 0.00503 -0.01047 0.00513
Br20 0.00012 0.00102 -0.00322
Br21 0.00028 0.00093 -0.00073
Br22 -0.00053 -0.00217 -0.00243
Br23 -0.00140 -0.00072 0.00010
Br24 0.01419 -0.01927 0.01244
Br25 0.01132 0.00567 0.01015
Br26 -0.00123 0.00016 -0.00114
Br27 -0.00271 0.00044 -0.00558
Br28 0.00057 0.00308 0.00032
Br29 0.00067 0.00018 0.00089
Br30 -0.00088 -0.00055 -0.00113
Br31 -0.00079 0.00052 0.00018
Br32 0.00001 -0.00121 0.00138
Br33 -0.00124 0.00358 -0.00119
Br34 0.00245 -0.00735 -0.00121
Br35 -0.00038 -0.00002 0.00105
Br36 0.00004 0.00157 -0.00251
Te1 -0.00161 -0.00292 0.00092
Te2 -0.00067 0.00513 0.00098
Te3 -0.00214 0.01983 0.01136
Te4 0.00443 -0.00870 0.00461
Te5 0.00196 0.00051 0.00508
Te6 -0.03111 -0.00024 -0.15805
Er1 -0.00112 0.00013 -0.00092
Er2 -0.00048 0.00186 0.00668
Er3 0.00197 -0.00256 0.00758
Er4 -0.00269 -0.00176 -0.00610
Er5 0.00148 0.00123 -0.00471
Er6 -0.00209 -0.00243 0.00779

Te6 moved by -0.00296 -0.00002 -0.01471
Cl1 0.00103 -0.00099 0.00265
Cl2 -0.00144 -0.00096 -0.00033
Cl3 -0.00006 -0.00110 -0.00084
Cl4 -0.00119 0.00038 0.00692
Cl5 0.00003 0.00035 0.00376
Cl6 0.00187 -0.00198 0.00104
Cl7 -0.00283 -0.00123 0.00536
Cl8 -0.00167 0.00003 0.00418
K1 -0.00167 0.00398 0.00088
K2 0.00035 -0.00064 -0.00132
Br1 0.00075 -0.00022 -0.00250
Br2 -0.00130 0.00370 -0.00223
Br3 -0.00109 0.00317 0.00014
Br4 0.00081 0.00057 0.00076
Br5 0.00054 -0.00042 -0.00075
Br6 -0.00069 -0.00388 -0.00101
Br7 0.00082 -0.00061 0.00009
Br8 -0.00048 -0.00054 -0.00027
Br9 0.00093 0.00175 0.00054
Br10 -0.00026 -0.00003 -0.00088
Br11 0.00069 0.00000 0.00157
Br12 -0.00083 0.00091 0.00183
Br13 0.00098 -0.00047 -0.00208
Br14 -0.00014 -0.00061 -0.00112
Br15 -0.00125 -0.00019 0.00487
Br16 0.00041 0.00017 0.00110
Br17 -0.01207 -0.01019 -0.01535
Br18 0.00877 -0.00788 -0.11733
Br19 -0.00598 0.01235 -0.00369
Br20 -0.00078 -0.00369 0.00434
Br21 0.00153 0.00011 -0.00084
Br22 0.00236 0.00035 0.00031
Br23 -0.00075 0.00024 0.00155
Br24 -0.01343 0.02057 -0.01106
Br25 -0.01238 -0.00770 -0.01035
Br26 -0.00052 0.00019 0.00052
Br27 0.00108 0.00096 0.00152
Br28 -0.00276 -0.00483 -0.00293
Br29 0.00013 0.00030 -0.00061
Br30 0.00034 0.00066 0.00075
Br31 0.00039 0.00244 0.00160
Br32 -0.00020 -0.00109 -0.00015
Br33 0.00112 -0.00419 0.00083
Br34 -0.00264 0.00761 0.00161
Br35 -0.00009 -0.00041 -0.00093
Br36 -0.00097 0.00027 0.00255
Te1 -0.00010 0.00560 0.00026
Te2 -0.00304 -0.00591 0.00009
Te3 0.00537 -0.02188 -0.01195
Te4 0.00051 0.01068 -0.00328
Te5 0.00153 -0.00121 -0.00958
Te6 0.03285 0.00155 0.16402
Er1 0.00054 0.00086 0.00241
Er2 -0.00110 -0.00417 -0.00318
Er3 -0.00005 0.00110 -0.01008
Er4 0.00319 0.00462 0.00562
Er5 0.00129 -0.00073 0.00258
Er6 0.00157 0.00229 -0.01161

Er1 moved by 0.01500 0.00000 0.00004
Cl1 -0.00037 -0.00007 0.00084
Cl2 -0.00012 -0.00088 0.00026
Cl3 -0.00026 0.00014 0.00037
Cl4 -0.00023 0.00067 0.00115
Cl5 0.00074 0.00077 0.00038
Cl6 0.00061 -0.00175 -0.00104
Cl7 -0.00129 -0.00109 0.00122
Cl8 -0.00009 -0.00006 -0.00023
K1 0.00098 0.00076 -0.00104
K2 0.00038 -0.00056 -0.00017
Br1 0.00089 0.00033 -0.00044
Br2 -0.00028 0.00246 -0.00148
Br3 -0.00051 0.00102 0.00012
Br4 -0.00040 -0.00055 0.00034
Br5 -0.00055 0.00093 -0.00003
Br6 -0.00318 -0.00754 0.00024
Br7 -0.00029 0.00025 0.00152
Br8 0.03084 -0.02860 0.01837
Br9 0.00080 -0.00083 0.00017
Br10 0.01389 0.02231 -0.00239
Br11 -0.00010 0.00064 0.00006
Br12 -0.00006 -0.00037 0.00037
Br13 0.00157 -0.00040 -0.00109
Br14 -0.00204 -0.00065 0.00336
Br15 -0.00028 0.00024 0.00121
Br16 -0.00026 0.00069 0.00001
Br17 -0.00009 0.00114 0.00006
Br18 -0.00033 0.00006 0.00118
Br19 -0.00050 0.00068 0.00052
Br20 -0.00035 -0.00140 0.00080
Br21 0.00071 0.00335 -0.01408
Br22 0.00109 -0.00082 -0.00082
Br23 -0.00134 -0.00061 0.00081
Br24 0.00083 0.00065 0.00061
Br25 -0.00037 -0.00093 -0.00001
Br26 -0.00102 0.00021 -0.00038
Br27 -0.00079 0.00059 -0.00205
Br28 -0.00108 -0.00079 -0.00122
Br29 0.03423 -0.01942 0.02648
Br30 0.00007 0.00017 -0.00022
Br31 -0.00013 0.00147 0.00086
Br32 -0.00021 0.01269 -0.00022
Br33 -0.00002 -0.00028 -0.00020
Br34 -0.00029 0.00007 0.00020
Br35 0.01230 0.00280 -0.02002
Br36 -0.00058 0.00121 0.00008
Te1 0.04467 0.01167 -0.00739
Te2 -0.00308 -0.00007 0.00074
Te3 0.00209 -0.00082 -0.00047
Te4 0.00238 0.00103 0.00066
Te5 0.00272 -0.00055 -0.00234
Te6 0.00034 -0.00004 -0.00095
Er1 -0.12573 0.00774 -0.00884
Er2 -0.00084 -0.00140 0.00140
Er3 0.00107 -0.00062 -0.00085
Er4 0.00137 0.00145 -0.00031
Er5 -0.00724 -0.00655 0.00524
Er6 -0.00024 -0.00055 -0.00135

Er1 moved by -0.01500 0.00000 -0.00004
Cl1 -0.00009 -0.00016 0.00094
Cl2 -0.00064 -0.00084 0.00146
Cl3 -0.00087 -0.00106 0.00097
Cl4 -0.00011 0.00091 0.00187
Cl5 0.00066 0.00068 0.00067
Cl6 0.00079 -0.00182 -0.00086
Cl7 -0.00127 -0.00078 0.00146
Cl8 -0.00002 -0.00040 -0.00009
K1 0.00001 0.00018 0.00020
K2 0.00052 -0.00063 -0.00032
Br1 0.00033 -0.00051 -0.00043
Br2 -0.00067 0.00207 -0.00004
Br3 -0.00091 0.00166 0.00004
Br4 0.00009 -0.00065 0.00013
Br5 -0.00059 0.00096 -0.00003
Br6 0.00215 0.00365 -0.00029
Br7 -0.00027 0.00032 0.00166
Br8 -0.02790 0.02814 -0.01669
Br9 0.00071 -0.00083 0.00014
Br10 -0.01455 -0.02258 0.00203
Br11 -0.00010 0.00066 0.00008
Br12 -0.00008 -0.00034 0.00030
Br13 -0.00026 -0.00056 -0.00207
Br14 0.00303 0.00006 -0.00700
Br15 -0.00077 -0.00030 0.00186
Br16 0.00103 -0.00029 0.00081
Br17 -0.00133 -0.00039 0.00031
Br18 -0.00045 0.00005 0.00066
Br19 -0.00059 0.00138 -0.00037
Br20 -0.00030 -0.00127 0.00034
Br21 0.00114 -0.00229 0.01276
Br22 0.00074 -0.00105 -0.00133
Br23 -0.00082 0.00013 0.00085
Br24 -0.00007 0.00068 0.00098
Br25 -0.00073 -0.00113 -0.00017
Br26 -0.00073 0.00015 -0.00024
Br27 -0.00083 0.00081 -0.00200
Br28 -0.00111 -0.00095 -0.00136
Br29 -0.03584 0.02143 -0.02755
Br30 -0.00063 -0.00007 -0.00015
Br31 -0.00027 0.00149 0.00093
Br32 -0.00003 -0.01471 0.00151
Br33 -0.00005 -0.00026 -0.00019
Br34 0.00011 0.00021 0.00019
Br35 -0.01283 -0.00327 0.01979
Br36 -0.00035 0.00062 -0.00004
Te1 -0.04637 -0.00874 0.00887
Te2 -0.00061 -0.00070 0.00029
Te3 0.00117 -0.00138 -0.00020
Te4 0.00254 0.00090 0.00067
Te5 0.00078 -0.00016 -0.00218
Te6 0.00268 0.00084 0.00028
Er1 0.12558 -0.00713 0.01009
Er2 -0.00073 -0.00091 0.00213
Er3 0.00085 -0.00082 -0.00169
Er4 -0.00087 0.00142 -0.00016
Er5 0.01001 0.00714 -0.00728
Er6 -0.00026 0.00043 -0.00249

Er1 moved by 0.00298 0.01470 0.00001
Cl1 -0.00026 -0.00117 0.00059
Cl2 -0.00201 -0.00073 -0.00201
Cl3 0.00118 -0.00074 -0.00241
Cl4 -0.00038 0.00002 0.00102
Cl5 0.00041 0.00020 0.00022
Cl6 0.00075 -0.00262 -0.00117
Cl7 -0.00198 -0.00213 0.00154
Cl8 0.00000 -0.00040 -0.00052
K1 0.00115 0.00361 -0.00118
K2 0.00043 -0.00106 0.00003
Br1 0.00224 -0.00089 -0.00292
Br2 -0.00135 0.00011 -0.00274
Br3 -0.00105 0.00252 0.00007
Br4 -0.00130 -0.00090 0.00064
Br5 -0.00017 0.00061 -0.00029
Br6 0.00046 0.00277 -0.00014
Br7 0.00077 -0.00022 -0.00012
Br8 -0.00812 0.01900 -0.00532
Br9 0.00034 -0.00042 -0.00012
Br10 0.02792 0.05812 -0.00131
Br11 -0.00015 0.00052 -0.00020
Br12 0.00012 -0.00067 0.00034
Br13 0.00035 -0.00046 -0.00216
Br14 0.00122 0.00044 -0.00517
Br15 -0.00015 0.00127 0.00219
Br16 -0.00029 0.00095 0.00042
Br17 -0.00151 -0.00067 0.00041
Br18 -0.00050 -0.00037 0.00201
Br19 0.00010 -0.00151 -0.00077
Br20 -0.00029 -0.00129 0.00143
Br21 -0.00766 0.00683 -0.00333
Br22 0.00121 -0.00077 -0.00132
Br23 -0.00054 0.00086 0.00106
Br24 0.00176 -0.00168 -0.00006
Br25 -0.00205 -0.00237 -0.00010
Br26 -0.00090 0.00027 -0.00015
Br27 -0.00026 -0.00040 -0.00168
Br28 -0.00182 -0.00256 -0.00199
Br29 -0.01330 0.01092 -0.00873
Br30 -0.00033 0.00011 -0.00076
Br31 -0.00017 0.00192 0.00097
Br32 0.00243 0.04277 0.00045
Br33 -0.00022 -0.00087 -0.00021
Br34 0.00068 -0.00196 -0.00055
Br35 0.00326 0.00955 -0.00100
Br36 -0.00020 0.00061 -0.00065
Te1 0.01751 -0.02475 0.02081
Te2 -0.00150 -0.00263 0.00100
Te3 0.00189 0.00446 0.00006
Te4 0.00214 0.00281 0.00187
Te5 0.00184 -0.00251 -0.00535
Te6 0.00248 0.00547 -0.00108
Er1 -0.01767 -0.12996 -0.01106
Er2 -0.00055 -0.00135 0.00307
Er3 0.00083 0.00214 -0.00112
Er4 0.00071 0.00439 0.00454
Er5 -0.00746 0.00298 0.02364
Er6 -0.00004 0.00181 -0.00069

Er1 moved by -0.00298 -0.01470 -0.00001
Cl1 -0.00020 0.00096 0.00119
Cl2 0.00127 -0.00099 0.00376
Cl3 -0.00233 -0.00017 0.00379
Cl4 0.00005 0.00157 0.00200
Cl5 0.00098 0.00126 0.00083
Cl6 0.00065 -0.00095 -0.00073
Cl7 -0.00058 0.00026 0.00114
Cl8 -0.00012 -0.00005 0.00020
K1 -0.00016 -0.00268 0.00034
K2 0.00047 -0.00012 -0.00052
Br1 -0.00104 0.00072 0.00206
Br2 0.00041 0.00443 0.00124
Br3 -0.00038 0.00016 0.00009
Br4 0.00099 -0.00030 -0.00018
Br5 -0.00097 0.00128 0.00023
Br6 -0.00146 -0.00662 0.00012
Br7 -0.00134 0.00079 0.00332
Br8 0.00894 -0.01792 0.00555
Br9 0.00118 -0.00123 0.00043
Br10 -0.03059 -0.06242 0.00053
Br11 -0.00004 0.00078 0.00034
Br12 -0.00026 -0.00004 0.00033
Br13 0.00097 -0.00051 -0.00101
Br14 -0.00025 -0.00101 0.00155
Br15 -0.00091 -0.00134 0.00084
Br16 0.00107 -0.00056 0.00041
Br17 0.00010 0.00143 -0.00004
Br18 -0.00028 0.00049 -0.00017
Br19 -0.00119 0.00358 0.00093
Br20 -0.00036 -0.00138 -0.00030
Br21 0.00954 -0.00580 0.00137
Br22 0.00062 -0.00110 -0.00083
Br23 -0.00162 -0.00134 0.00060
Br24 -0.00099 0.00300 0.00165
Br25 0.00095 0.00031 -0.00007
Br26 -0.00085 0.00008 -0.00047
Br27 -0.00137 0.00181 -0.00237
Br28 -0.00036 0.00082 -0.00058
Br29 0.01407 -0.01068 0.00904
Br30 -0.00022 -0.00001 0.00038
Br31 -0.00022 0.00104 0.00081
Br32 -0.00143 -0.04215 0.00129
Br33 0.00016 0.00034 -0.00019
Br34 -0.00087 0.00225 0.00094
Br35 -0.00394 -0.01003 0.00158
Br36 -0.00074 0.00122 0.00070
Te1 -0.01889 0.02716 -0.01955
Te2 -0.00221 0.00187 0.00006
Te3 0.00136 -0.00668 -0.00073
Te4 0.00278 -0.00089 -0.00056
Te5 0.00165 0.00182 0.00086
Te6 0.00050 -0.00467 0.00041
Er1 0.01776 0.13279 0.01260
Er2 -0.00103 -0.00097 0.00045
Er3 0.00109 -0.00359 -0.00142
Er4 -0.00021 -0.00153 -0.00504
Er5 0.01033 -0.00250 -0.02604
Er6 -0.00047 -0.00194 -0.00316

Er1 moved by 0.00296 0.00002 0.01471
Cl1 -0.00049 -0.00082 0.00044
Cl2 -0.00210 -0.00361 0.00006
Cl3 0.00071 -0.00296 -0.00127
Cl4 -0.00042 0.00023 0.00081
Cl5 0.00061 0.00049 -0.00011
Cl6 0.00054 -0.00212 -0.00133
Cl7 -0.00158 -0.00168 0.00148
Cl8 0.00005 0.00033 -0.00132
K1 0.00064 0.00180 -0.00208
K2 0.00057 -0.00055 0.00120
Br1 0.00231 -0.00231 0.00045
Br2 -0.00197 -0.00099 -0.00082
Br3 -0.00117 0.00208 -0.00021
Br4 -0.00081 -0.00087 0.00044
Br5 -0.00025 0.00066 -0.00033
Br6 -0.00170 -0.00743 0.00111
Br7 0.00074 -0.00044 -0.00004
Br8 0.02661 -0.02099 0.01859
Br9 0.00003 -0.00011 -0.00060
Br10 0.00149 0.00734 0.00760
Br11 -0.00027 0.00053 -0.00079
Br12 0.00019 -0.00042 0.00106
Br13 0.00151 -0.00072 -0.00468
Br14 -0.00107 -0.00055 0.00363
Br15 -0.00005 0.00056 -0.00073
Br16 -0.00069 0.00138 -0.00034
Br17 -0.00037 0.00077 0.00037
Br18 -0.00043 0.00001 0.00177
Br19 -0.00061 0.00024 0.00148
Br20 -0.00019 -0.00083 -0.00128
Br21 -0.00121 -0.00329 0.03897
Br22 0.00113 -0.00096 -0.00233
Br23 -0.00100 0.00052 0.00075
Br24 0.00020 -0.00005 0.00062
Br25 -0.00060 -0.00110 0.00016
Br26 -0.00189 0.00093 -0.00073
Br27 -0.00042 0.00059 -0.00165
Br28 -0.00204 -0.00240 -0.00213
Br29 0.02011 -0.01198 0.02641
Br30 0.00070 0.00046 -0.00221
Br31 -0.00113 0.00165 0.00008
Br32 0.00900 0.00604 0.00764
Br33 0.00009 -0.00002 -0.00047
Br34 -0.00026 0.00017 0.00041
Br35 -0.02039 -0.00306 0.04788
Br36 0.00012 0.00100 -0.00172
Te1 -0.00222 0.02575 -0.02353
Te2 -0.00205 -0.00224 0.00748
Te3 0.00224 -0.00028 -0.00229
Te4 0.00198 0.00122 0.00352
Te5 0.00310 -0.00354 0.00163
Te6 0.00149 0.00025 -0.00216
Er1 -0.03437 -0.00808 -0.13175
Er2 -0.00119 -0.00256 0.00550
Er3 0.00099 0.00064 -0.00051
Er4 0.00056 0.00647 0.00182
Er5 0.00540 0.02409 0.00365
Er6 -0.00015 0.00077 0.00044

Er1 moved by -0.00296 -0.00002 -0.01471
Cl1 0.00003 0.00060 0.00134
Cl2 0.00135 0.00192 0.00165
Cl3 -0.00184 0.00206 0.00262
Cl4 0.00008 0.00135 0.00222
Cl5 0.00078 0.00096 0.00116
Cl6 0.00086 -0.00146 -0.00056
Cl7 -0.00098 -0.00020 0.00120
Cl8 -0.00017 -0.00079 0.00100
K1 0.00035 -0.00087 0.00124
K2 0.00033 -0.00065 -0.00170
Br1 -0.00110 0.00214 -0.00134
Br2 0.00104 0.00554 -0.00069
Br3 -0.00025 0.00061 0.00038
Br4 0.00049 -0.00033 0.00003
Br5 -0.00089 0.00123 0.00028
Br6 0.00067 0.00353 -0.00114
Br7 -0.00130 0.00102 0.00323
Br8 -0.02451 0.02117 -0.01794
Br9 0.00148 -0.00154 0.00091
Br10 -0.00202 -0.00688 -0.00788
Br11 0.00007 0.00077 0.00093
Br12 -0.00033 -0.00029 -0.00038
Br13 -0.00020 -0.00025 0.00152
Br14 0.00202 -0.00002 -0.00723
Br15 -0.00101 -0.00062 0.00380
Br16 0.00147 -0.00098 0.00117
Br17 -0.00104 -0.00001 0.00000
Br18 -0.00035 0.00010 0.00006
Br19 -0.00048 0.00182 -0.00133
Br20 -0.00046 -0.00184 0.00242
Br21 0.00213 0.00445 -0.03856
Br22 0.00070 -0.00090 0.00019
Br23 -0.00115 -0.00100 0.00090
Br24 0.00057 0.00138 0.00097
Br25 -0.00051 -0.00096 -0.00034
Br26 0.00015 -0.00058 0.00011
Br27 -0.00121 0.00082 -0.00239
Br28 -0.00014 0.00066 -0.00045
Br29 -0.02015 0.01295 -0.02627
Br30 -0.00126 -0.00036 0.00183
Br31 0.00074 0.00130 0.00170
Br32 -0.00920 -0.00846 -0.00652
Br33 -0.00015 -0.00051 0.00008
Br34 0.00008 0.00010 -0.00002
Br35 0.02133 0.00235 -0.05067
Br36 -0.00105 0.00083 0.00177
Te1 0.00046 -0.02292 0.02450
Te2 -0.00165 0.00147 -0.00646
Te3 0.00102 -0.00191 0.00162
Te4 0.00294 0.00071 -0.00220
Te5 0.00039 0.00283 -0.00616
Te6 0.00151 0.00055 0.00150
Er1 0.03287 0.00925 0.13426
Er2 -0.00038 0.00026 -0.00199
Er3 0.00093 -0.00209 -0.00203
Er4 -0.00007 -0.00362 -0.00229
Er5 -0.00264 -0.02382 -0.00578
Er6 -0.00036 -0.00089 -0.00428

Er2 moved by 0.01500 0.00000 0.00004
Cl1 -0.00002 0.00006 0.00021
Cl2 -0.00051 -0.00092 0.00082
Cl3 -0.00061 -0.00038 0.00034
Cl4 0.00015 0.00007 0.00123
Cl5 0.00103 0.00020 0.00065
Cl6 0.00099 -0.00204 -0.00151
Cl7 -0.00129 -0.00087 0.00125
Cl8 0.01409 -0.02222 -0.00289
K1 0.00043 0.00041 -0.00034
K2 0.00091 -0.00084 -0.00083
Br1 0.00065 -0.00015 -0.00057
Br2 -0.00054 0.00222 -0.00083
Br3 -0.00333 0.00689 0.00051
Br4 -0.00015 -0.00059 0.00023
Br5 -0.00080 0.00091 0.00007
Br6 -0.00033 -0.00162 0.00002
Br7 -0.00030 0.00039 0.00149
Br8 0.00051 0.00042 0.00017
Br9 0.03210 0.02807 0.01936
Br10 -0.00039 -0.00011 -0.00020
Br11 -0.00008 0.00066 0.00013
Br12 -0.00007 -0.00034 0.00033
Br13 -0.00186 -0.00026 0.00386
Br14 0.00153 -0.00034 -0.00141
Br15 -0.00049 -0.00003 0.00177
Br16 0.00088 -0.00041 0.00035
Br17 -0.00121 -0.00002 -0.00019
Br18 -0.00010 -0.00013 0.00065
Br19 -0.00058 0.00110 0.00018
Br20 -0.00031 -0.00104 0.00100
Br21 0.00108 0.00040 -0.00054
Br22 0.00088 -0.00318 -0.01486
Br23 -0.00077 -0.00025 0.00067
Br24 0.00009 0.00111 0.00076
Br25 -0.00067 -0.00105 -0.00020
Br26 -0.00072 0.00009 -0.00023
Br27 -0.00083 0.00065 -0.00198
Br28 -0.00108 -0.00080 -0.00132
Br29 0.00073 0.00013 0.00014
Br30 0.03367 0.01881 0.02641
Br31 -0.00021 -0.01164 -0.00046
Br32 -0.00004 -0.00113 0.00055
Br33 -0.00028 -0.00023 -0.00019
Br34 -0.00008 0.00014 0.00019
Br35 -0.00036 -0.00052 0.00013
Br36 0.01254 -0.00197 -0.02132
Te1 -0.00211 0.00101 0.00086
Te2 0.04302 -0.01066 -0.00813
Te3 0.00154 -0.00111 -0.00034
Te4 0.00295 0.00080 0.00047
Te5 0.00086 0.00006 -0.00286
Te6 0.00232 0.00038 -0.00017
Er1 -0.00034 0.00075 0.00037
Er2 -0.12689 -0.00842 -0.00728
Er3 0.00222 -0.00093 -0.00133
Er4 0.00035 0.00142 0.00015
Er5 0.00139 0.00079 -0.00056
Er6 -0.00953 0.00626 0.00520

Er2 moved by -0.01500 0.00000 -0.00004
Cl1 -0.00045 -0.00029 0.00156
Cl2 -0.00024 -0.00079 0.00090
Cl3 -0.00054 -0.00053 0.00101
Cl4 -0.00047 0.00152 0.00177
Cl5 0.00038 0.00126 0.00041
Cl6 0.00040 -0.00152 -0.00040
Cl7 -0.00126 -0.00101 0.00142
Cl8 -0.01409 0.02208 0.00251
K1 0.00056 0.00052 -0.00049
K2 -0.00002 -0.00036 0.00033
Br1 0.00057 -0.00003 -0.00032
Br2 -0.00040 0.00233 -0.00069
Br3 0.00192 -0.00423 -0.00036
Br4 -0.00016 -0.00061 0.00023
Br5 -0.00035 0.00098 -0.00013
Br6 -0.00072 -0.00229 -0.00006
Br7 -0.00027 0.00018 0.00170
Br8 0.00041 0.00045 0.00015
Br9 -0.02849 -0.02841 -0.01764
Br10 -0.00031 0.00023 -0.00013
Br11 -0.00011 0.00064 0.00001
Br12 -0.00007 -0.00037 0.00034
Br13 0.00317 -0.00070 -0.00701
Br14 -0.00054 -0.00024 -0.00223
Br15 -0.00057 -0.00003 0.00130
Br16 -0.00010 0.00082 0.00048
Br17 -0.00021 0.00077 0.00056
Br18 -0.00067 0.00024 0.00119
Br19 -0.00051 0.00097 -0.00003
Br20 -0.00034 -0.00163 0.00013
Br21 0.00073 0.00064 -0.00104
Br22 0.00098 0.00129 0.01297
Br23 -0.00138 -0.00022 0.00099
Br24 0.00067 0.00022 0.00082
Br25 -0.00043 -0.00101 0.00002
Br26 -0.00103 0.00027 -0.00038
Br27 -0.00080 0.00076 -0.00207
Br28 -0.00110 -0.00094 -0.00126
Br29 0.00007 0.00036 0.00012
Br30 -0.03666 -0.02022 -0.02815
Br31 -0.00023 0.01434 0.00229
Br32 -0.00016 -0.00118 0.00068
Br33 0.00022 -0.00030 -0.00021
Br34 -0.00011 0.00014 0.00020
Br35 -0.00010 0.00009 -0.00002
Br36 -0.01353 0.00384 0.02102
Te1 0.00043 0.00171 0.00034
Te2 -0.04671 0.00967 0.00945
Te3 0.00171 -0.00110 -0.00031
Te4 0.00198 0.00111 0.00084
Te5 0.00264 -0.00077 -0.00167
Te6 0.00069 0.00042 -0.00049
Er1 -0.00023 0.00023 0.00115
Er2 0.12563 0.00656 0.01051
Er3 -0.00030 -0.00053 -0.00120
Er4 0.00015 0.00143 -0.00063
Er5 0.00138 -0.00030 -0.00155
Er6 0.00901 -0.00648 -0.00893

Er2 moved by 0.00298 0.01470 0.00001
Cl1 0.00186 0.00021 0.00373
Cl2 -0.00039 -0.00200 0.00116
Cl3 -0.00030 -0.00117 0.00101
Cl4 -0.00208 0.00037 0.00491
Cl5 -0.00154 -0.00072 0.00321
Cl6 0.00198 -0.00411 0.00102
Cl7 -0.00232 -0.00143 0.00328
Cl8 -0.02513 0.06197 -0.00030
K1 0.00049 0.00002 -0.00077
K2 -0.00001 0.00246 0.00033
Br1 0.00089 -0.00055 -0.00025
Br2 -0.00054 0.00151 -0.00057
Br3 -0.00262 0.00798 0.00050
Br4 -0.00044 -0.00084 0.00043
Br5 0.00069 0.00055 -0.00057
Br6 -0.00010 -0.00060 0.00004
Br7 0.00063 -0.00085 0.00121
Br8 0.00090 0.00084 0.00044
Br9 0.02098 0.02825 0.01280
Br10 -0.00042 -0.00014 0.00011
Br11 -0.00032 0.00032 0.00006
Br12 -0.00001 -0.00046 0.00063
Br13 -0.00108 0.00016 0.00383
Br14 0.00126 -0.00026 -0.00110
Br15 -0.00042 -0.00048 0.00070
Br16 0.00129 -0.00101 0.00019
Br17 -0.00024 0.00097 -0.00001
Br18 -0.00076 0.00105 -0.00038
Br19 -0.00057 0.00115 -0.00038
Br20 -0.00087 -0.00374 0.00157
Br21 0.00068 0.00062 -0.00045
Br22 0.00982 0.00427 -0.00590
Br23 -0.00224 -0.00246 0.00159
Br24 -0.00026 0.00192 0.00060
Br25 -0.00051 -0.00088 -0.00024
Br26 0.00049 -0.00113 -0.00026
Br27 0.00003 -0.00103 -0.00129
Br28 -0.00168 -0.00188 -0.00176
Br29 0.00057 0.00026 0.00074
Br30 0.02642 0.01795 0.01880
Br31 -0.00073 0.03511 0.00241
Br32 -0.00009 -0.00072 0.00052
Br33 -0.00101 -0.00250 0.00071
Br34 0.00006 -0.00035 0.00025
Br35 -0.00055 -0.00065 0.00076
Br36 0.00033 0.00995 -0.00522
Te1 -0.00179 -0.00106 0.00018
Te2 -0.00187 -0.02890 -0.02298
Te3 0.00173 0.00044 -0.00170
Te4 0.00206 0.00677 0.00044
Te5 0.00059 0.00462 -0.00207
Te6 0.00179 -0.00177 0.00270
Er1 -0.00053 0.00040 -0.00068
Er2 -0.03259 -0.14388 0.01311
Er3 0.00078 0.00252 -0.00636
Er4 0.00034 0.00416 -0.00003
Er5 0.00116 0.00228 -0.00206
Er6 0.00617 0.00650 -0.02863

Er2 moved by -0.00298 -0.01470 -0.00001
Cl1 -0.00232 -0.00042 -0.00193
Cl2 -0.00036 0.00029 0.00056
Cl3 -0.00084 0.00026 0.00034
Cl4 0.00174 0.00122 -0.00187
Cl5 0.00293 0.00218 -0.00212
Cl6 -0.00058 0.00055 -0.00291
Cl7 -0.00024 -0.00044 -0.00060
Cl8 0.02330 -0.05862 -0.00056
K1 0.00050 0.00091 -0.00007
K2 0.00090 -0.00364 -0.00082
Br1 0.00032 0.00037 -0.00063
Br2 -0.00041 0.00303 -0.00094
Br3 0.00124 -0.00534 -0.00033
Br4 0.00013 -0.00036 0.00003
Br5 -0.00183 0.00133 0.00051
Br6 -0.00095 -0.00330 -0.00008
Br7 -0.00120 0.00142 0.00198
Br8 0.00002 0.00003 -0.00012
Br9 -0.01856 -0.02969 -0.01195
Br10 -0.00028 0.00026 -0.00043
Br11 0.00011 0.00098 0.00008
Br12 -0.00013 -0.00025 0.00004
Br13 0.00239 -0.00113 -0.00699
Br14 -0.00026 -0.00032 -0.00255
Br15 -0.00064 0.00042 0.00238
Br16 -0.00051 0.00141 0.00064
Br17 -0.00117 -0.00022 0.00038
Br18 -0.00002 -0.00094 0.00218
Br19 -0.00052 0.00092 0.00053
Br20 0.00022 0.00106 -0.00043
Br21 0.00113 0.00042 -0.00112
Br22 -0.00795 -0.00605 0.00352
Br23 0.00009 0.00199 0.00007
Br24 0.00102 -0.00058 0.00098
Br25 -0.00059 -0.00118 0.00006
Br26 -0.00224 0.00148 -0.00036
Br27 -0.00165 0.00243 -0.00275
Br28 -0.00050 0.00014 -0.00082
Br29 0.00024 0.00022 -0.00047
Br30 -0.02822 -0.01816 -0.01980
Br31 0.00118 -0.03405 -0.00036
Br32 -0.00012 -0.00159 0.00071
Br33 0.00093 0.00196 -0.00111
Br34 -0.00025 0.00063 0.00014
Br35 0.00008 0.00022 -0.00065
Br36 -0.00144 -0.00810 0.00564
Te1 0.00010 0.00377 0.00104
Te2 -0.00175 0.02837 0.02412
Te3 0.00152 -0.00264 0.00104
Te4 0.00286 -0.00482 0.00087
Te5 0.00289 -0.00533 -0.00247
Te6 0.00121 0.00255 -0.00335
Er1 -0.00004 0.00058 0.00220
Er2 0.03226 0.13941 -0.00929
Er3 0.00114 -0.00397 0.00381
Er4 0.00016 -0.00129 -0.00045
Er5 0.00162 -0.00178 -0.00005
Er6 -0.00664 -0.00660 0.02452

Er2 moved by 0.00296 0.00002 0.01471
Cl1 -0.00215 0.00290 -0.00021
Cl2 -0.00065 -0.00013 0.00038
Cl3 -0.00080 0.00006 -0.00007
Cl4 0.00119 0.00346 -0.00095
Cl5 0.00276 0.00336 0.00131
Cl6 -0.00119 0.00187 -0.00122
Cl7 -0.00019 -0.00006 -0.00071
Cl8 0.00248 -0.01028 0.00945
K1 0.00061 0.00041 0.00116
K2 0.00057 -0.00187 -0.00187
Br1 0.00053 0.00008 -0.00107
Br2 -0.00063 0.00254 -0.00114
Br3 -0.00196 0.00694 0.00133
Br4 0.00010 -0.00037 -0.00003
Br5 -0.00130 0.00125 0.00026
Br6 -0.00105 -0.00283 -0.00029
Br7 -0.00065 0.00091 0.00175
Br8 -0.00032 -0.00036 -0.00063
Br9 0.02786 0.02072 0.01958
Br10 -0.00025 -0.00050 -0.00119
Br11 0.00021 0.00066 0.00087
Br12 -0.00025 -0.00021 -0.00053
Br13 -0.00100 -0.00032 0.00407
Br14 0.00130 0.00011 -0.00491
Br15 -0.00058 0.00003 0.00238
Br16 0.00070 -0.00016 0.00064
Br17 -0.00162 -0.00066 -0.00053
Br18 0.00024 -0.00031 -0.00181
Br19 -0.00042 0.00049 -0.00221
Br20 -0.00042 -0.00062 0.00197
Br21 0.00116 0.00057 -0.00208
Br22 -0.00133 0.00186 0.03945
Br23 -0.00116 0.00045 0.00062
Br24 0.00040 0.00000 0.00063
Br25 -0.00163 -0.00177 -0.00059
Br26 -0.00091 0.00026 -0.00006
Br27 -0.00200 0.00250 -0.00291
Br28 -0.00076 -0.00087 -0.00094
Br29 0.00141 -0.00014 -0.00194
Br30 0.01970 0.01173 0.02647
Br31 0.00840 -0.00336 0.00791
Br32 -0.00107 -0.00137 -0.00019
Br33 -0.00030 -0.00040 0.00004
Br34 0.00001 -0.00012 -0.00012
Br35 0.00036 -0.00030 -0.00169
Br36 -0.02149 0.00343 0.05022
Te1 -0.00091 0.00333 0.00765
Te2 -0.00367 -0.02501 -0.02496
Te3 0.00133 -0.00132 0.00281
Te4 0.00328 0.00035 -0.00153
Te5 0.00169 -0.00038 -0.00414
Te6 0.00273 0.00326 0.00441
Er1 -0.00066 0.00192 0.00449
Er2 -0.03445 0.01005 -0.13624
Er3 0.00144 -0.00670 0.00135
Er4 0.00035 0.00028 0.00053
Er5 0.00145 -0.00055 0.00130
Er6 0.00351 -0.02484 0.00372

Er2 moved by -0.00296 -0.00002 -0.01471
Cl1 0.00169 -0.00315 0.00199
Cl2 -0.00010 -0.00158 0.00135
Cl3 -0.00034 -0.00097 0.00142
Cl4 -0.00152 -0.00189 0.00396
Cl5 -0.00136 -0.00191 -0.00027
Cl6 0.00260 -0.00545 -0.00068
Cl7 -0.00237 -0.00182 0.00339
Cl8 -0.00242 0.00949 -0.00971
K1 0.00038 0.00052 -0.00200
K2 0.00033 0.00069 0.00138
Br1 0.00068 -0.00026 0.00018
Br2 -0.00031 0.00201 -0.00037
Br3 0.00055 -0.00426 -0.00116
Br4 -0.00042 -0.00083 0.00049
Br5 0.00015 0.00064 -0.00032
Br6 0.00000 -0.00107 0.00025
Br7 0.00009 -0.00034 0.00144
Br8 0.00125 0.00123 0.00095
Br9 -0.02510 -0.02169 -0.01891
Br10 -0.00045 0.00062 0.00087
Br11 -0.00041 0.00065 -0.00073
Br12 0.00011 -0.00050 0.00120
Br13 0.00228 -0.00066 -0.00718
Br14 -0.00031 -0.00069 0.00127
Br15 -0.00048 -0.00009 0.00069
Br16 0.00008 0.00055 0.00019
Br17 0.00020 0.00141 0.00090
Br18 -0.00101 0.00041 0.00364
Br19 -0.00067 0.00157 0.00236
Br20 -0.00023 -0.00204 -0.00083
Br21 0.00065 0.00047 0.00051
Br22 0.00225 -0.00393 -0.03960
Br23 -0.00099 -0.00092 0.00105
Br24 0.00037 0.00133 0.00095
Br25 0.00052 -0.00028 0.00041
Br26 -0.00084 0.00010 -0.00056
Br27 0.00037 -0.00110 -0.00113
Br28 -0.00142 -0.00086 -0.00163
Br29 -0.00061 0.00063 0.00221
Br30 -0.02112 -0.01212 -0.02699
Br31 -0.00883 0.00650 -0.00621
Br32 0.00086 -0.00094 0.00142
Br33 0.00024 -0.00013 -0.00044
Br34 -0.00020 0.00040 0.00050
Br35 -0.00082 -0.00013 0.00180
Br36 0.02204 -0.00136 -0.05317
Te1 -0.00078 -0.00063 -0.00646
Te2 -0.00009 0.02413 0.02576
Te3 0.00192 -0.00088 -0.00347
Te4 0.00165 0.00156 0.00284
Te5 0.00180 -0.00033 -0.00038
Te6 0.00028 -0.00246 -0.00508
Er1 0.00009 -0.00095 -0.00298
Er2 0.03189 -0.01250 0.14076
Er3 0.00047 0.00526 -0.00388
Er4 0.00014 0.00259 -0.00101
Er5 0.00132 0.00104 -0.00342
Er6 -0.00404 0.02496 -0.00755

Er3 moved by 0.01500 0.00000 0.00004
Cl1 0.00452 -0.01540 0.00158
Cl2 -0.00039 -0.00083 0.00084
Cl3 -0.00056 -0.00045 0.00068
Cl4 0.02206 0.01748 0.02140
Cl5 0.00617 0.00154 -0.01551
Cl6 0.03595 0.02203 0.02000
Cl7 0.01469 0.00063 -0.02610
Cl8 -0.00208 0.00059 -0.00026
K1 0.00029 -0.00069 -0.00256
K2 0.00050 -0.00057 -0.00025
Br1 0.00061 -0.00011 -0.00044
Br2 -0.00055 0.00237 -0.00080
Br3 -0.00063 0.00122 0.00004
Br4 -0.00099 -0.00147 -0.00011
Br5 0.00021 0.00107 0.00098
Br6 0.00017 -0.00154 0.00076
Br7 -0.00004 0.00020 0.00153
Br8 0.00041 0.00044 0.00025
Br9 0.00069 -0.00125 0.00010
Br10 -0.00032 0.00013 -0.00017
Br11 0.00077 0.00166 -0.00009
Br12 -0.00214 -0.00022 -0.00216
Br13 0.00074 -0.00050 -0.00173
Br14 0.00016 -0.00004 -0.00088
Br15 -0.00017 0.00072 0.00196
Br16 0.00049 0.00002 0.00050
Br17 -0.00095 0.00023 0.00034
Br18 -0.00036 -0.00004 0.00044
Br19 -0.00054 0.00091 -0.00093
Br20 -0.00033 -0.00154 0.00093
Br21 0.00085 0.00065 -0.00076
Br22 0.00087 -0.00095 -0.00110
Br23 -0.00067 -0.00016 0.00091
Br24 0.00048 0.00054 0.00078
Br25 -0.00055 -0.00117 0.00000
Br26 0.00117 -0.00040 0.00000
Br27 0.01502 -0.02532 -0.00045
Br28 -0.00113 -0.00082 -0.00149
Br29 0.00020 0.00038 0.00039
Br30 -0.00028 0.00012 -0.00063
Br31 -0.00027 0.00156 0.00087
Br32 -0.00002 -0.00127 0.00072
Br33 0.00015 0.00013 -0.00007
Br34 -0.00112 0.00021 -0.00008
Br35 -0.00024 -0.00017 0.00007
Br36 -0.00228 0.00153 0.00052
Te1 -0.00088 0.00119 -0.00121
Te2 -0.00241 0.00008 0.00105
Te3 0.01533 0.00187 0.00771
Te4 0.00093 0.00019 0.00060
Te5 -0.00102 -0.00220 -0.00494
Te6 0.00148 0.00083 0.00073
Er1 -0.00018 0.00034 0.00077
Er2 0.00047 -0.00161 0.00202
Er3 -0.15749 0.00422 0.00255
Er4 0.00028 0.00143 -0.00010
Er5 0.00133 0.00015 -0.00102
Er6 0.05159 -0.00795 -0.00816

Er3 moved by -0.01500 0.00000 -0.00004
Cl1 -0.00477 0.01481 0.00031
Cl2 -0.00036 -0.00088 0.00089
Cl3 -0.00058 -0.00046 0.00067
Cl4 -0.02450 -0.01732 -0.01936
Cl5 -0.00500 -0.00021 0.01704
Cl6 -0.03178 -0.02449 -0.02018
Cl7 -0.01694 -0.00239 0.02778
Cl8 0.00197 -0.00102 -0.00008
K1 0.00071 0.00162 0.00173
K2 0.00040 -0.00062 -0.00024
Br1 0.00060 -0.00006 -0.00045
Br2 -0.00039 0.00218 -0.00071
Br3 -0.00079 0.00146 0.00012
Br4 0.00070 0.00028 0.00056
Br5 -0.00134 0.00081 -0.00104
Br6 -0.00122 -0.00236 -0.00080
Br7 -0.00052 0.00036 0.00165
Br8 0.00051 0.00043 0.00007
Br9 0.00082 -0.00040 0.00021
Br10 -0.00038 -0.00001 -0.00015
Br11 -0.00097 -0.00036 0.00022
Br12 0.00200 -0.00049 0.00281
Br13 0.00058 -0.00047 -0.00144
Br14 0.00083 -0.00053 -0.00278
Br15 -0.00089 -0.00078 0.00112
Br16 0.00029 0.00037 0.00033
Br17 -0.00047 0.00052 0.00003
Br18 -0.00041 0.00016 0.00140
Br19 -0.00054 0.00114 0.00109
Br20 -0.00032 -0.00113 0.00021
Br21 0.00096 0.00039 -0.00082
Br22 0.00096 -0.00092 -0.00105
Br23 -0.00148 -0.00031 0.00075
Br24 0.00028 0.00079 0.00080
Br25 -0.00056 -0.00089 -0.00018
Br26 -0.00290 0.00073 -0.00062
Br27 -0.01703 0.02771 -0.00378
Br28 -0.00105 -0.00091 -0.00109
Br29 0.00060 0.00011 -0.00012
Br30 -0.00027 -0.00002 0.00025
Br31 -0.00013 0.00140 0.00092
Br32 -0.00018 -0.00104 0.00051
Br33 -0.00022 -0.00066 -0.00033
Br34 0.00093 0.00007 0.00047
Br35 -0.00023 -0.00025 0.00004
Br36 0.00134 0.00033 -0.00050
Te1 -0.00081 0.00151 0.00240
Te2 -0.00129 -0.00085 -0.00001
Te3 -0.01213 -0.00409 -0.00835
Te4 0.00398 0.00174 0.00073
Te5 0.00449 0.00149 0.00040
Te6 0.00153 -0.00004 -0.00139
Er1 -0.00040 0.00064 0.00074
Er2 -0.00205 -0.00070 0.00151
Er3 0.15889 -0.00559 -0.00549
Er4 0.00021 0.00143 -0.00037
Er5 0.00144 0.00034 -0.00110
Er6 -0.05211 0.00743 0.00465

Er3 moved by 0.00298 0.01470 0.00001
Cl1 -0.00833 0.04862 -0.00125
Cl2 -0.00045 -0.00175 0.00094
Cl3 -0.00021 -0.00101 0.00068
Cl4 0.02427 0.02489 0.01753
Cl5 0.00796 0.00891 -0.00839
Cl6 0.01943 0.02475 0.01167
Cl7 0.00510 0.00585 -0.00891
Cl8 -0.00037 -0.00059 0.00426
K1 0.00026 -0.00154 -0.00002
K2 0.00064 0.00048 0.00071
Br1 0.00100 -0.00060 -0.00020
Br2 -0.00048 0.00135 -0.00046
Br3 -0.00033 -0.00011 0.00029
Br4 -0.00021 -0.00021 0.00127
Br5 -0.00037 0.00104 0.00051
Br6 -0.00125 -0.00465 0.00013
Br7 0.00002 -0.00005 0.00129
Br8 -0.00057 -0.00153 -0.00051
Br9 0.00181 -0.00171 0.00109
Br10 -0.00078 -0.00138 -0.00050
Br11 -0.00119 0.00145 -0.00044
Br12 0.00167 -0.00021 0.00460
Br13 0.00022 -0.00073 -0.00034
Br14 0.00127 -0.00028 -0.00378
Br15 -0.00054 -0.00066 0.00073
Br16 0.00208 -0.00162 0.00053
Br17 -0.00003 0.00117 0.00041
Br18 -0.00024 0.00005 0.00123
Br19 -0.00145 0.00421 0.00098
Br20 -0.00017 -0.00154 -0.00086
Br21 0.00184 0.00007 -0.00117
Br22 0.00040 -0.00137 -0.00013
Br23 -0.00189 -0.00231 0.00044
Br24 0.00008 0.00149 0.00112
Br25 0.00086 0.00006 0.00025
Br26 0.00106 -0.00185 -0.00052
Br27 -0.02141 0.04339 -0.00388
Br28 -0.00143 -0.00097 -0.00162
Br29 0.00130 -0.00053 -0.00091
Br30 -0.00117 -0.00071 0.00130
Br31 0.00007 0.00037 0.00124
Br32 -0.00051 -0.00209 0.00033
Br33 0.00042 0.00101 -0.00074
Br34 -0.00006 0.00171 0.00158
Br35 -0.00030 -0.00133 -0.00045
Br36 -0.00050 -0.00044 0.00365
Te1 -0.00086 0.00760 0.00438
Te2 -0.00162 0.00273 -0.00248
Te3 -0.00370 -0.00995 -0.01606
Te4 0.00253 -0.00094 0.00289
Te5 -0.00143 0.00761 0.00058
Te6 -0.00001 -0.00202 -0.00164
Er1 -0.00017 0.00330 0.00209
Er2 -0.00071 0.00204 -0.00413
Er3 -0.02518 -0.13408 0.01346
Er4 0.00014 0.00292 -0.00042
Er5 0.00114 0.00286 -0.00101
Er6 0.00237 -0.02120 -0.02132

Er3 moved by -0.00298 -0.01470 -0.00001
Cl1 0.00928 -0.05125 0.00349
Cl2 -0.00030 0.00004 0.00078
Cl3 -0.00093 0.00010 0.00068
Cl4 -0.02605 -0.02384 -0.01521
Cl5 -0.00652 -0.00734 0.00924
Cl6 -0.01718 -0.02835 -0.01309
Cl7 -0.00785 -0.00787 0.01194
Cl8 0.00026 0.00012 -0.00461
K1 0.00074 0.00249 -0.00081
K2 0.00026 -0.00166 -0.00120
Br1 0.00021 0.00042 -0.00068
Br2 -0.00047 0.00319 -0.00106
Br3 -0.00109 0.00279 -0.00013
Br4 -0.00009 -0.00098 -0.00082
Br5 -0.00078 0.00085 -0.00058
Br6 0.00020 0.00077 -0.00015
Br7 -0.00058 0.00062 0.00189
Br8 0.00150 0.00241 0.00083
Br9 -0.00030 0.00005 -0.00079
Br10 0.00008 0.00151 0.00018
Br11 0.00099 -0.00016 0.00056
Br12 -0.00182 -0.00050 -0.00396
Br13 0.00110 -0.00023 -0.00283
Br14 -0.00028 -0.00029 0.00015
Br15 -0.00051 0.00060 0.00235
Br16 -0.00130 0.00201 0.00030
Br17 -0.00138 -0.00042 -0.00004
Br18 -0.00053 0.00006 0.00060
Br19 0.00037 -0.00215 -0.00083
Br20 -0.00048 -0.00112 0.00199
Br21 -0.00003 0.00097 -0.00040
Br22 0.00143 -0.00050 -0.00202
Br23 -0.00025 0.00184 0.00122
Br24 0.00069 -0.00017 0.00046
Br25 -0.00197 -0.00212 -0.00043
Br26 -0.00280 0.00217 -0.00011
Br27 0.01827 -0.04015 -0.00060
Br28 -0.00075 -0.00077 -0.00096
Br29 -0.00050 0.00102 0.00119
Br30 0.00062 0.00082 -0.00169
Br31 -0.00047 0.00258 0.00055
Br32 0.00030 -0.00022 0.00091
Br33 -0.00048 -0.00154 0.00035
Br34 -0.00015 -0.00141 -0.00120
Br35 -0.00017 0.00090 0.00057
Br36 -0.00042 0.00225 -0.00362
Te1 -0.00082 -0.00492 -0.00321
Te2 -0.00208 -0.00349 0.00353
Te3 0.00692 0.00768 0.01545
Te4 0.00239 0.00285 -0.00156
Te5 0.00487 -0.00831 -0.00512
Te6 0.00302 0.00282 0.00099
Er1 -0.00041 -0.00233 -0.00059
Er2 -0.00086 -0.00435 0.00767
Er3 0.02807 0.13360 -0.01605
Er4 0.00035 -0.00006 -0.00005
Er5 0.00163 -0.00238 -0.00112
Er6 -0.00294 0.02131 0.01761

Er3 moved by 0.00296 0.00002 0.01471
Cl1 0.00558 -0.00761 0.00800
Cl2 -0.00083 -0.00062 0.00014
Cl3 -0.00045 -0.00035 -0.00031
Cl4 0.01365 0.01284 0.02854
Cl5 -0.00784 -0.00057 0.04424
Cl6 0.03134 0.01519 0.02282
Cl7 -0.02244 -0.00292 0.05411
Cl8 -0.00003 0.00377 -0.00148
K1 0.00041 0.00320 0.00395
K2 0.00038 -0.00036 -0.00061
Br1 0.00057 0.00008 -0.00172
Br2 -0.00090 0.00309 -0.00182
Br3 -0.00105 0.00233 -0.00009
Br4 0.00182 0.00123 -0.00069
Br5 0.00204 -0.00020 -0.00060
Br6 -0.00133 -0.00359 0.00085
Br7 0.00122 -0.00050 -0.00036
Br8 -0.00001 -0.00008 0.00009
Br9 -0.00013 0.00065 -0.00050
Br10 -0.00028 0.00016 -0.00046
Br11 -0.00007 0.00097 -0.00146
Br12 0.00028 0.00007 -0.00079
Br13 0.00123 -0.00027 -0.00295
Br14 -0.00022 -0.00028 -0.00003
Br15 -0.00073 -0.00001 0.00403
Br16 0.00062 -0.00014 0.00094
Br17 -0.00103 -0.00022 -0.00066
Br18 0.00014 -0.00030 -0.00288
Br19 -0.00076 -0.00019 -0.00403
Br20 -0.00063 -0.00243 0.00218
Br21 0.00127 0.00013 -0.00054
Br22 0.00106 -0.00067 -0.00179
Br23 -0.00052 -0.00007 0.00127
Br24 0.00037 0.00039 0.00003
Br25 -0.00143 -0.00138 -0.00108
Br26 0.00108 -0.00054 0.00043
Br27 0.00818 -0.01201 0.00653
Br28 -0.00207 -0.00084 -0.00363
Br29 0.00007 0.00030 0.00028
Br30 0.00057 0.00084 -0.00080
Br31 -0.00068 0.00230 0.00051
Br32 0.00013 -0.00176 0.00086
Br33 -0.00028 -0.00094 -0.00022
Br34 0.00015 0.00168 0.00013
Br35 -0.00012 -0.00008 -0.00044
Br36 -0.00111 0.00455 0.00032
Te1 0.00048 0.00440 -0.00256
Te2 -0.00135 -0.00290 0.00344
Te3 -0.00577 -0.01057 0.00545
Te4 0.00029 0.00464 0.00608
Te5 -0.00089 -0.00100 -0.00843
Te6 0.00200 0.00156 0.00860
Er1 0.00014 0.00053 0.00144
Er2 -0.00061 -0.00632 0.00443
Er3 -0.02662 0.01395 -0.14791
Er4 0.00040 0.00183 0.00364
Er5 0.00162 -0.00090 0.00100
Er6 0.00312 -0.02006 -0.02549

Er3 moved by -0.00296 -0.00002 -0.01471
Cl1 -0.00610 0.00767 -0.00634
Cl2 0.00007 -0.00109 0.00158
Cl3 -0.00069 -0.00056 0.00167
Cl4 -0.01480 -0.01177 -0.02562
Cl5 0.00793 0.00159 -0.04116
Cl6 -0.02838 -0.01816 -0.02426
Cl7 0.02199 0.00137 -0.05438
Cl8 -0.00009 -0.00421 0.00118
K1 0.00059 -0.00228 -0.00482
K2 0.00052 -0.00083 0.00011
Br1 0.00065 -0.00026 0.00083
Br2 -0.00004 0.00145 0.00031
Br3 -0.00037 0.00035 0.00025
Br4 -0.00209 -0.00241 0.00111
Br5 -0.00316 0.00207 0.00052
Br6 0.00028 -0.00030 -0.00089
Br7 -0.00178 0.00106 0.00354
Br8 0.00094 0.00095 0.00023
Br9 0.00164 -0.00230 0.00081
Br10 -0.00042 -0.00004 0.00013
Br11 -0.00013 0.00031 0.00159
Br12 -0.00043 -0.00077 0.00143
Br13 0.00009 -0.00070 -0.00022
Br14 0.00122 -0.00030 -0.00364
Br15 -0.00033 -0.00004 -0.00095
Br16 0.00015 0.00054 -0.00011
Br17 -0.00038 0.00097 0.00104
Br18 -0.00092 0.00041 0.00470
Br19 -0.00031 0.00225 0.00418
Br20 -0.00003 -0.00025 -0.00103
Br21 0.00054 0.00091 -0.00103
Br22 0.00077 -0.00119 -0.00036
Br23 -0.00163 -0.00039 0.00039
Br24 0.00039 0.00094 0.00155
Br25 0.00032 -0.00068 0.00090
Br26 -0.00282 0.00087 -0.00104
Br27 -0.00973 0.01333 -0.01042
Br28 -0.00012 -0.00091 0.00105
Br29 0.00074 0.00019 -0.00001
Br30 -0.00112 -0.00074 0.00043
Br31 0.00029 0.00065 0.00127
Br32 -0.00034 -0.00054 0.00037
Br33 0.00021 0.00040 -0.00018
Br34 -0.00034 -0.00141 0.00026
Br35 -0.00034 -0.00035 0.00055
Br36 0.00018 -0.00270 -0.00027
Te1 -0.00217 -0.00170 0.00377
Te2 -0.00235 0.00213 -0.00241
Te3 0.00896 0.00837 -0.00603
Te4 0.00460 -0.00268 -0.00474
Te5 0.00437 0.00027 0.00387
Te6 0.00100 -0.00076 -0.00925
Er1 -0.00072 0.00045 0.00007
Er2 -0.00096 0.00400 -0.00092
Er3 0.02692 -0.01551 0.14612
Er4 0.00010 0.00105 -0.00411
Er5 0.00115 0.00140 -0.00312
Er6 -0.00356 0.01986 0.02147

Er4 moved by 0.01500 0.00000 0.00004
Cl1 -0.00025 -0.00008 0.00087
Cl2 0.00404 0.01482 0.00079
Cl3 0.02414 -0.01879 0.02244
Cl4 -0.00014 0.00082 0.00151
Cl5 0.00073 0.00078 0.00052
Cl6 0.00062 -0.00183 -0.00099
Cl7 -0.00101 -0.00082 0.00123
Cl8 -0.00004 -0.00024 -0.00021
K1 0.00054 0.00038 -0.00042
K2 0.00032 0.00042 -0.00183
Br1 0.00454 -0.00145 -0.01383
Br2 0.03365 -0.02017 0.01956
Br3 -0.00030 0.00113 0.00091
Br4 0.00046 -0.00096 0.00154
Br5 -0.00160 0.00205 -0.00006
Br6 -0.00041 -0.00172 -0.00003
Br7 0.01240 -0.00193 -0.02227
Br8 0.00046 0.00098 0.00015
Br9 0.00065 -0.00075 0.00021
Br10 -0.00206 -0.00066 -0.00006
Br11 -0.00208 0.00053 -0.00221
Br12 0.00056 -0.00151 0.00022
Br13 0.00031 -0.00075 -0.00065
Br14 0.00054 -0.00025 -0.00187
Br15 -0.00050 0.00004 0.00115
Br16 0.00021 0.00029 0.00058
Br17 -0.00057 0.00059 0.00026
Br18 -0.00004 -0.00065 0.00138
Br19 -0.00060 0.00131 0.00043
Br20 -0.00033 -0.00129 -0.00035
Br21 0.00087 0.00050 -0.00080
Br22 0.00088 -0.00105 -0.00107
Br23 -0.00098 -0.00016 0.00084
Br24 0.00073 0.00073 0.00084
Br25 0.00158 -0.00047 0.00021
Br26 -0.00077 0.00025 -0.00021
Br27 -0.00092 0.00064 -0.00235
Br28 0.01457 0.02614 0.00049
Br29 0.00035 0.00022 -0.00015
Br30 -0.00044 -0.00005 0.00003
Br31 -0.00015 0.00159 0.00097
Br32 -0.00017 -0.00121 0.00057
Br33 -0.00092 -0.00015 -0.00057
Br34 0.00010 -0.00039 0.00031
Br35 -0.00192 -0.00072 0.00042
Br36 -0.00048 0.00092 0.00001
Te1 -0.00141 0.00068 0.00086
Te2 -0.00163 -0.00054 -0.00119
Te3 0.00038 -0.00002 -0.00038
Te4 0.01515 -0.00206 0.00851
Te5 0.00159 -0.00061 -0.00131
Te6 -0.00122 0.00197 -0.00281
Er1 0.00084 0.00075 0.00086
Er2 -0.00068 -0.00108 0.00185
Er3 0.00099 -0.00084 -0.00111
Er4 -0.14757 -0.00166 -0.00353
Er5 0.04730 0.00641 -0.00839
Er6 -0.00031 -0.00010 -0.00186

Er4 moved by -0.01500 0.00000 -0.00004
Cl1 -0.00021 -0.00014 0.00091
Cl2 -0.00461 -0.01616 0.00103
Cl3 -0.02740 0.01942 -0.02213
Cl4 -0.00020 0.00076 0.00151
Cl5 0.00066 0.00067 0.00053
Cl6 0.00078 -0.00174 -0.00091
Cl7 -0.00154 -0.00105 0.00144
Cl8 -0.00007 -0.00022 -0.00010
K1 0.00045 0.00055 -0.00042
K2 0.00058 -0.00162 0.00134
Br1 -0.00345 0.00136 0.01323
Br2 -0.03227 0.02369 -0.01961
Br3 -0.00113 0.00155 -0.00074
Br4 -0.00075 -0.00024 -0.00109
Br5 0.00048 -0.00017 -0.00001
Br6 -0.00063 -0.00218 -0.00001
Br7 -0.01272 0.00239 0.02467
Br8 0.00047 -0.00011 0.00017
Br9 0.00087 -0.00091 0.00010
Br10 0.00136 0.00076 -0.00028
Br11 0.00188 0.00077 0.00232
Br12 -0.00070 0.00081 0.00045
Br13 0.00101 -0.00022 -0.00252
Br14 0.00046 -0.00033 -0.00179
Br15 -0.00056 -0.00010 0.00193
Br16 0.00057 0.00011 0.00025
Br17 -0.00084 0.00017 0.00011
Br18 -0.00074 0.00076 0.00046
Br19 -0.00049 0.00076 -0.00028
Br20 -0.00032 -0.00137 0.00150
Br21 0.00094 0.00053 -0.00078
Br22 0.00095 -0.00081 -0.00107
Br23 -0.00117 -0.00031 0.00082
Br24 0.00004 0.00059 0.00075
Br25 -0.00266 -0.00156 -0.00039
Br26 -0.00098 0.00011 -0.00041
Br27 -0.00071 0.00076 -0.00170
Br28 -0.01707 -0.02885 -0.00326
Br29 0.00045 0.00026 0.00042
Br30 -0.00011 0.00015 -0.00040
Br31 -0.00024 0.00136 0.00081
Br32 -0.00004 -0.00110 0.00066
Br33 0.00086 -0.00039 0.00017
Br34 -0.00029 0.00066 0.00008
Br35 0.00145 0.00027 -0.00033
Br36 -0.00045 0.00091 0.00003
Te1 -0.00028 0.00203 0.00035
Te2 -0.00207 -0.00021 0.00222
Te3 0.00286 -0.00219 -0.00027
Te4 -0.01026 0.00399 -0.00716
Te5 0.00190 -0.00010 -0.00321
Te6 0.00419 -0.00117 0.00213
Er1 -0.00141 0.00024 0.00066
Er2 -0.00089 -0.00122 0.00167
Er3 0.00092 -0.00061 -0.00142
Er4 0.14790 0.00427 0.00300
Er5 -0.04454 -0.00552 0.00656
Er6 -0.00019 -0.00002 -0.00198

Er4 moved by 0.00298 0.01470 0.00001
Cl1 -0.00016 -0.00096 0.00083
Cl2 0.01023 0.05420 0.00021
Cl3 -0.01786 0.01731 -0.00870
Cl4 -0.00048 0.00029 0.00154
Cl5 0.00032 0.00012 0.00018
Cl6 0.00069 -0.00269 -0.00131
Cl7 -0.00138 -0.00124 0.00154
Cl8 0.00031 -0.00176 0.00017
K1 0.00037 0.00136 -0.00130
K2 0.00058 -0.00203 -0.00120
Br1 -0.00381 0.00657 0.00216
Br2 -0.00640 0.01789 -0.00599
Br3 0.00008 -0.00131 0.00028
Br4 -0.00004 -0.00042 -0.00008
Br5 -0.00083 0.00161 -0.00105
Br6 -0.00084 -0.00324 -0.00025
Br7 -0.00204 0.00490 0.00287
Br8 -0.00050 -0.00022 -0.00067
Br9 0.00166 -0.00268 0.00078
Br10 -0.00032 -0.00029 -0.00403
Br11 -0.00277 0.00065 -0.00522
Br12 0.00113 -0.00003 0.00076
Br13 -0.00029 -0.00060 0.00080
Br14 0.00086 -0.00048 -0.00286
Br15 -0.00066 -0.00007 0.00106
Br16 -0.00033 0.00100 0.00020
Br17 -0.00228 -0.00128 0.00019
Br18 -0.00018 -0.00085 0.00194
Br19 -0.00069 0.00098 0.00161
Br20 0.00052 0.00175 -0.00081
Br21 0.00139 0.00011 -0.00161
Br22 0.00001 -0.00143 -0.00072
Br23 -0.00075 0.00058 0.00048
Br24 0.00134 -0.00119 0.00118
Br25 -0.00126 -0.00225 0.00025
Br26 -0.00219 0.00130 -0.00061
Br27 -0.00052 0.00055 -0.00198
Br28 0.02550 0.05389 0.00074
Br29 0.00116 -0.00043 -0.00119
Br30 -0.00121 -0.00073 0.00088
Br31 0.00019 0.00067 0.00118
Br32 -0.00033 -0.00218 0.00032
Br33 -0.00060 0.00101 -0.00158
Br34 -0.00040 0.00121 0.00066
Br35 -0.00077 -0.00171 -0.00321
Br36 -0.00042 -0.00010 0.00051
Te1 -0.00118 0.00403 0.00319
Te2 -0.00162 0.00551 -0.00376
Te3 0.00100 -0.00267 -0.00215
Te4 0.01330 -0.00742 0.01940
Te5 0.00312 -0.00280 -0.00019
Te6 0.00300 0.00855 -0.00443
Er1 -0.00006 0.00349 0.00582
Er2 -0.00077 0.00159 0.00061
Er3 0.00096 0.00075 -0.00085
Er4 -0.03152 -0.13565 -0.01188
Er5 0.01777 -0.01569 0.01713
Er6 -0.00002 0.00256 -0.00187

Er4 moved by -0.00298 -0.01470 -0.00001
Cl1 -0.00029 0.00073 0.00095
Cl2 -0.00907 -0.05218 0.00197
Cl3 0.01643 -0.01839 0.00995
Cl4 0.00014 0.00129 0.00149
Cl5 0.00107 0.00133 0.00088
Cl6 0.00071 -0.00089 -0.00059
Cl7 -0.00118 -0.00064 0.00113
Cl8 -0.00042 0.00130 -0.00049
K1 0.00062 -0.00043 0.00047
K2 0.00031 0.00083 0.00071
Br1 0.00510 -0.00685 -0.00342
Br2 0.00530 -0.01311 0.00434
Br3 -0.00150 0.00397 -0.00009
Br4 -0.00028 -0.00078 0.00053
Br5 -0.00029 0.00026 0.00098
Br6 -0.00020 -0.00066 0.00021
Br7 0.00124 -0.00430 0.00076
Br8 0.00143 0.00110 0.00099
Br9 -0.00014 0.00103 -0.00047
Br10 -0.00040 0.00043 0.00370
Br11 0.00256 0.00065 0.00533
Br12 -0.00128 -0.00067 -0.00010
Br13 0.00159 -0.00038 -0.00395
Br14 0.00014 -0.00010 -0.00080
Br15 -0.00040 0.00001 0.00201
Br16 0.00110 -0.00060 0.00063
Br17 0.00087 0.00203 0.00019
Br18 -0.00059 0.00096 -0.00011
Br19 -0.00039 0.00108 -0.00147
Br20 -0.00117 -0.00442 0.00194
Br21 0.00042 0.00093 0.00004
Br22 0.00182 -0.00043 -0.00142
Br23 -0.00140 -0.00105 0.00117
Br24 -0.00057 0.00251 0.00040
Br25 0.00015 0.00021 -0.00044
Br26 0.00044 -0.00095 0.00000
Br27 -0.00111 0.00085 -0.00207
Br28 -0.03020 -0.05942 -0.00409
Br29 -0.00036 0.00091 0.00145
Br30 0.00066 0.00083 -0.00125
Br31 -0.00058 0.00228 0.00061
Br32 0.00012 -0.00013 0.00091
Br33 0.00052 -0.00157 0.00117
Br34 0.00021 -0.00094 -0.00028
Br35 0.00031 0.00131 0.00331
Br36 -0.00052 0.00193 -0.00045
Te1 -0.00052 -0.00133 -0.00198
Te2 -0.00208 -0.00625 0.00476
Te3 0.00226 0.00049 0.00151
Te4 -0.00847 0.00942 -0.01808
Te5 0.00037 0.00209 -0.00432
Te6 -0.00003 -0.00776 0.00377
Er1 -0.00051 -0.00252 -0.00430
Er2 -0.00080 -0.00389 0.00289
Er3 0.00095 -0.00219 -0.00169
Er4 0.03307 0.13877 0.01185
Er5 -0.01471 0.01595 -0.01916
Er6 -0.00048 -0.00267 -0.00198

Er4 moved by 0.00296 0.00002 0.01471
Cl1 -0.00064 -0.00036 0.00024
Cl2 0.00430 0.00389 0.00676
Cl3 0.01517 -0.01339 0.02768
Cl4 -0.00009 0.00069 0.00053
Cl5 0.00067 0.00041 -0.00085
Cl6 0.00031 -0.00255 -0.00207
Cl7 -0.00001 -0.00031 -0.00056
Cl8 0.00007 -0.00053 -0.00060
K1 0.00042 0.00021 -0.00074
K2 0.00042 -0.00300 0.00326
Br1 -0.00853 0.00232 0.04360
Br2 0.02947 -0.01438 0.02072
Br3 -0.00146 0.00282 0.00089
Br4 0.00179 0.00014 0.00002
Br5 0.00228 -0.00159 -0.00166
Br6 -0.00091 -0.00303 -0.00021
Br7 -0.01672 0.00232 0.04288
Br8 -0.00043 -0.00118 -0.00046
Br9 0.00032 -0.00040 0.00008
Br10 -0.00002 -0.00332 -0.00090
Br11 0.00014 0.00027 -0.00124
Br12 -0.00013 -0.00084 -0.00102
Br13 -0.00001 -0.00057 0.00008
Br14 0.00104 -0.00046 -0.00313
Br15 0.00004 0.00020 -0.00201
Br16 -0.00003 0.00083 -0.00046
Br17 -0.00051 0.00070 0.00068
Br18 -0.00056 0.00012 0.00353
Br19 -0.00085 0.00206 0.00162
Br20 -0.00037 -0.00008 -0.00380
Br21 0.00107 0.00020 -0.00148
Br22 0.00124 -0.00060 -0.00086
Br23 -0.00110 0.00006 0.00002
Br24 0.00095 0.00055 0.00120
Br25 0.00145 -0.00035 0.00062
Br26 -0.00182 0.00056 -0.00131
Br27 -0.00189 0.00053 -0.00446
Br28 0.00843 0.01335 0.00751
Br29 0.00121 -0.00055 -0.00031
Br30 -0.00059 -0.00001 -0.00008
Br31 0.00001 0.00202 0.00112
Br32 -0.00056 -0.00200 0.00024
Br33 0.00012 -0.00197 -0.00019
Br34 -0.00039 0.00085 0.00016
Br35 -0.00072 -0.00349 0.00046
Br36 -0.00034 0.00078 -0.00049
Te1 -0.00023 0.00405 0.00334
Te2 -0.00066 -0.00306 -0.00243
Te3 0.00058 -0.00407 0.00467
Te4 -0.00569 0.01109 0.00690
Te5 0.00231 -0.00162 0.00696
Te6 -0.00110 0.00102 -0.00628
Er1 -0.00014 0.00536 0.00284
Er2 -0.00039 -0.00100 0.00247
Er3 0.00109 -0.00096 0.00261
Er4 -0.03217 -0.01051 -0.13234
Er5 0.00422 0.01767 -0.02411
Er6 -0.00006 0.00117 0.00034

Er4 moved by -0.00296 -0.00002 -0.01471
Cl1 0.00018 0.00013 0.00154
Cl2 -0.00515 -0.00596 -0.00510
Cl3 -0.01713 0.01302 -0.02641
Cl4 -0.00025 0.00089 0.00250
Cl5 0.00073 0.00105 0.00191
Cl6 0.00109 -0.00102 0.00017
Cl7 -0.00255 -0.00156 0.00323
Cl8 -0.00018 0.00008 0.00028
K1 0.00057 0.00072 -0.00010
K2 0.00048 0.00182 -0.00377
Br1 0.00861 -0.00204 -0.04246
Br2 -0.02909 0.01835 -0.02187
Br3 0.00003 -0.00015 -0.00073
Br4 -0.00209 -0.00134 0.00042
Br5 -0.00339 0.00346 0.00157
Br6 -0.00014 -0.00088 0.00017
Br7 0.01778 -0.00208 -0.04188
Br8 0.00135 0.00205 0.00078
Br9 0.00119 -0.00125 0.00023
Br10 -0.00069 0.00343 0.00060
Br11 -0.00035 0.00103 0.00134
Br12 -0.00001 0.00015 0.00167
Br13 0.00133 -0.00040 -0.00325
Br14 -0.00004 -0.00012 -0.00053
Br15 -0.00110 -0.00025 0.00507
Br16 0.00080 -0.00044 0.00129
Br17 -0.00090 0.00006 -0.00030
Br18 -0.00022 -0.00001 -0.00169
Br19 -0.00024 0.00002 -0.00146
Br20 -0.00027 -0.00258 0.00494
Br21 0.00075 0.00084 -0.00010
Br22 0.00059 -0.00126 -0.00128
Br23 -0.00105 -0.00053 0.00164
Br24 -0.00018 0.00077 0.00039
Br25 -0.00254 -0.00170 -0.00080
Br26 0.00007 -0.00020 0.00069
Br27 0.00026 0.00088 0.00041
Br28 -0.01053 -0.01498 -0.00989
Br29 -0.00040 0.00103 0.00058
Br30 0.00004 0.00011 -0.00030
Br31 -0.00040 0.00093 0.00066
Br32 0.00036 -0.00031 0.00099
Br33 -0.00019 0.00144 -0.00020
Br34 0.00020 -0.00056 0.00023
Br35 0.00025 0.00305 -0.00035
Br36 -0.00060 0.00106 0.00054
Te1 -0.00146 -0.00134 -0.00214
Te2 -0.00304 0.00230 0.00348
Te3 0.00265 0.00184 -0.00531
Te4 0.01056 -0.00917 -0.00553
Te5 0.00118 0.00091 -0.01147
Te6 0.00409 -0.00020 0.00559
Er1 -0.00043 -0.00436 -0.00134
Er2 -0.00118 -0.00130 0.00105
Er3 0.00083 -0.00049 -0.00514
Er4 0.03166 0.01346 0.13182
Er5 -0.00141 -0.01708 0.02180
Er6 -0.00044 -0.00129 -0.00418

Er5 moved by 0.01500 0.00000 0.00004
Cl1 -0.00028 -0.00002 0.00084
Cl2 0.04486 -0.02787 0.02326
Cl3 0.01290 -0.00153 -0.02625
Cl4 -0.00012 0.00084 0.00145
Cl5 0.00075 0.00079 0.00045
Cl6 0.00066 -0.00170 -0.00098
Cl7 -0.00125 -0.00081 0.00116
Cl8 -0.00008 -0.00009 -0.00025
K1 0.00046 0.00033 -0.00054
K2 0.00053 -0.00049 0.00002
Br1 0.02989 -0.01512 0.02500
Br2 0.00726 0.02128 -0.00058
Br3 -0.00108 0.00183 -0.00054
Br4 -0.00029 0.00019 -0.00080
Br5 -0.00060 0.00096 0.00008
Br6 -0.00062 -0.00196 0.00002
Br7 -0.00159 -0.00058 0.00096
Br8 0.00077 0.00029 -0.00013
Br9 0.00068 -0.00069 -0.00004
Br10 0.01168 0.00335 -0.01513
Br11 0.00011 0.00076 0.00028
Br12 -0.00027 0.00066 0.00008
Br13 0.00130 -0.00014 -0.00274
Br14 0.00046 -0.00036 -0.00193
Br15 -0.00031 0.00033 0.00203
Br16 0.00042 0.00014 0.00038
Br17 -0.00082 0.00026 0.00020
Br18 -0.00046 0.00015 0.00094
Br19 -0.00061 0.00122 0.00033
Br20 -0.00022 -0.00129 0.00205
Br21 0.00075 0.00114 -0.00095
Br22 0.00108 -0.00079 -0.00102
Br23 -0.00113 -0.00033 0.00090
Br24 0.00052 0.00041 0.00092
Br25 -0.00159 -0.00138 -0.00015
Br26 -0.00079 0.00007 -0.00028
Br27 -0.00087 0.00074 -0.00209
Br28 -0.00224 -0.00026 -0.00083
Br29 0.00063 0.00079 0.00000
Br30 -0.00002 0.00026 -0.00056
Br31 -0.00024 0.00148 0.00083
Br32 -0.00010 -0.00072 0.00023
Br33 0.00018 -0.00002 -0.00025
Br34 -0.00030 0.00086 -0.00008
Br35 0.00940 0.01257 -0.00401
Br36 -0.00046 0.00103 -0.00007
Te1 0.00076 0.00144 0.00078
Te2 -0.00247 -0.00125 0.00246
Te3 0.00208 -0.00317 0.00076
Te4 0.00089 -0.00029 -0.00019
Te5 0.00164 -0.00014 -0.00423
Te6 0.00242 0.00080 -0.00042
Er1 -0.00891 -0.00681 0.00655
Er2 -0.00078 -0.00139 0.00183
Er3 0.00090 -0.00096 -0.00102
Er4 0.04616 0.00856 -0.00684
Er5 -0.15145 0.00694 -0.00016
Er6 -0.00023 -0.00035 -0.00172

Er5 moved by -0.01500 0.00000 -0.00004
Cl1 -0.00018 -0.00021 0.00094
Cl2 -0.04929 0.02755 -0.02344
Cl3 -0.01368 0.00044 0.02665
Cl4 -0.00022 0.00074 0.00157
Cl5 0.00065 0.00066 0.00061
Cl6 0.00074 -0.00187 -0.00092
Cl7 -0.00131 -0.00106 0.00152
Cl8 -0.00003 -0.00037 -0.00007
K1 0.00053 0.00060 -0.00030
K2 0.00036 -0.00070 -0.00052
Br1 -0.02650 0.01374 -0.02463
Br2 -0.00825 -0.01709 -0.00098
Br3 -0.00034 0.00083 0.00072
Br4 -0.00003 -0.00140 0.00126
Br5 -0.00054 0.00094 -0.00013
Br6 -0.00043 -0.00194 -0.00006
Br7 0.00100 0.00118 0.00227
Br8 0.00016 0.00057 0.00046
Br9 0.00084 -0.00097 0.00036
Br10 -0.01246 -0.00319 0.01518
Br11 -0.00031 0.00054 -0.00013
Br12 0.00013 -0.00136 0.00058
Br13 0.00002 -0.00083 -0.00042
Br14 0.00054 -0.00022 -0.00172
Br15 -0.00075 -0.00038 0.00105
Br16 0.00036 0.00025 0.00045
Br17 -0.00059 0.00049 0.00017
Br18 -0.00032 -0.00003 0.00089
Br19 -0.00048 0.00085 -0.00019
Br20 -0.00044 -0.00139 -0.00090
Br21 0.00105 -0.00009 -0.00061
Br22 0.00074 -0.00108 -0.00112
Br23 -0.00103 -0.00014 0.00076
Br24 0.00024 0.00092 0.00066
Br25 0.00048 -0.00068 -0.00003
Br26 -0.00096 0.00028 -0.00033
Br27 -0.00076 0.00066 -0.00196
Br28 0.00008 -0.00145 -0.00172
Br29 0.00016 -0.00030 0.00027
Br30 -0.00053 -0.00016 0.00018
Br31 -0.00016 0.00148 0.00096
Br32 -0.00010 -0.00158 0.00101
Br33 -0.00024 -0.00052 -0.00015
Br34 0.00011 -0.00058 0.00046
Br35 -0.00991 -0.01284 0.00415
Br36 -0.00048 0.00080 0.00012
Te1 -0.00245 0.00125 0.00042
Te2 -0.00123 0.00051 -0.00144
Te3 0.00119 0.00096 -0.00141
Te4 0.00404 0.00222 0.00149
Te5 0.00184 -0.00056 -0.00031
Te6 0.00059 -0.00002 -0.00023
Er1 0.00834 0.00771 -0.00515
Er2 -0.00079 -0.00091 0.00168
Er3 0.00101 -0.00049 -0.00152
Er4 -0.04568 -0.00610 0.00605
Er5 0.15554 -0.00591 -0.00037
Er6 -0.00027 0.00022 -0.00212

Er5 moved by 0.00298 0.01470 0.00001
Cl1 -0.00002 -0.00126 0.00094
Cl2 -0.00419 0.01380 -0.00225
Cl3 -0.00337 0.00636 -0.00097
Cl4 -0.00065 0.00003 0.00164
Cl5 0.00024 0.00005 0.00057
Cl6 0.00092 -0.00261 -0.00096
Cl7 -0.00233 -0.00203 0.00238
Cl8 0.00014 -0.00141 0.00017
K1 0.00046 0.00228 -0.00097
K2 0.00035 -0.00194 0.00022
Br1 -0.01283 0.01090 -0.00814
Br2 0.01379 0.05823 -0.00440
Br3 -0.00028 0.00121 0.00044
Br4 -0.00157 -0.00093 -0.00082
Br5 -0.00010 0.00064 -0.00060
Br6 -0.00094 -0.00344 -0.00033
Br7 0.00023 0.00148 -0.00232
Br8 -0.00139 0.00102 -0.00242
Br9 0.00092 -0.00157 0.00037
Br10 0.00287 0.00955 -0.00052
Br11 -0.00035 0.00060 -0.00125
Br12 0.00064 0.00081 0.00178
Br13 0.00021 0.00005 0.00063
Br14 0.00134 -0.00054 -0.00401
Br15 -0.00061 -0.00004 0.00120
Br16 -0.00039 0.00109 0.00016
Br17 -0.00240 -0.00154 0.00007
Br18 -0.00048 -0.00039 0.00084
Br19 -0.00022 -0.00071 -0.00003
Br20 -0.00020 0.00002 -0.00089
Br21 0.00187 0.00022 -0.00340
Br22 0.00074 -0.00088 -0.00030
Br23 -0.00074 0.00069 0.00068
Br24 0.00148 -0.00166 0.00104
Br25 -0.00401 -0.00313 -0.00030
Br26 -0.00185 0.00102 -0.00048
Br27 0.00013 0.00030 -0.00072
Br28 -0.00209 -0.00134 -0.00389
Br29 0.00260 -0.00052 -0.00281
Br30 -0.00109 -0.00039 0.00059
Br31 0.00038 0.00143 0.00139
Br32 -0.00110 -0.00273 -0.00113
Br33 0.00006 0.00012 -0.00055
Br34 -0.00012 0.00013 0.00056
Br35 0.02024 0.04704 -0.00632
Br36 -0.00037 -0.00002 0.00032
Te1 -0.00060 0.00392 0.00641
Te2 -0.00191 0.00055 -0.00422
Te3 0.00218 0.00038 -0.00385
Te4 0.00183 0.00020 0.00618
Te5 0.00296 -0.00299 -0.00052
Te6 0.00537 0.00742 -0.00012
Er1 -0.00882 0.00317 0.02736
Er2 -0.00024 0.00072 0.00087
Er3 0.00086 0.00187 -0.00235
Er4 0.01502 -0.01399 0.01468
Er5 -0.02261 -0.13389 -0.00747
Er6 0.00004 0.00259 -0.00217

Er5 moved by -0.00298 -0.01470 -0.00001
Cl1 -0.00044 0.00103 0.00084
Cl2 0.00390 -0.01581 0.00422
Cl3 0.00202 -0.00728 0.00278
Cl4 0.00031 0.00154 0.00138
Cl5 0.00116 0.00140 0.00048
Cl6 0.00048 -0.00097 -0.00094
Cl7 -0.00023 0.00015 0.00030
Cl8 -0.00025 0.00095 -0.00049
K1 0.00053 -0.00135 0.00014
K2 0.00054 0.00075 -0.00071
Br1 0.01398 -0.01081 0.00720
Br2 -0.01665 -0.05770 0.00291
Br3 -0.00114 0.00148 -0.00026
Br4 0.00127 -0.00026 0.00126
Br5 -0.00104 0.00124 0.00054
Br6 -0.00010 -0.00046 0.00029
Br7 -0.00076 -0.00094 0.00552
Br8 0.00231 -0.00013 0.00271
Br9 0.00059 -0.00008 -0.00007
Br10 -0.00337 -0.00947 -0.00025
Br11 0.00015 0.00070 0.00139
Br12 -0.00080 -0.00153 -0.00112
Br13 0.00110 -0.00102 -0.00379
Br14 -0.00034 -0.00004 0.00035
Br15 -0.00045 -0.00002 0.00186
Br16 0.00117 -0.00069 0.00067
Br17 0.00098 0.00229 0.00031
Br18 -0.00029 0.00051 0.00099
Br19 -0.00087 0.00277 0.00018
Br20 -0.00046 -0.00270 0.00203
Br21 -0.00005 0.00081 0.00180
Br22 0.00109 -0.00098 -0.00183
Br23 -0.00141 -0.00116 0.00098
Br24 -0.00071 0.00296 0.00055
Br25 0.00290 0.00107 0.00012
Br26 0.00010 -0.00067 -0.00013
Br27 -0.00176 0.00111 -0.00333
Br28 -0.00012 -0.00043 0.00133
Br29 -0.00177 0.00101 0.00306
Br30 0.00054 0.00049 -0.00097
Br31 -0.00077 0.00152 0.00040
Br32 0.00089 0.00042 0.00236
Br33 -0.00013 -0.00067 0.00016
Br34 -0.00006 0.00014 -0.00017
Br35 -0.01935 -0.04379 0.00678
Br36 -0.00056 0.00185 -0.00027
Te1 -0.00111 -0.00122 -0.00518
Te2 -0.00179 -0.00134 0.00522
Te3 0.00107 -0.00257 0.00322
Te4 0.00309 0.00175 -0.00487
Te5 0.00053 0.00228 -0.00400
Te6 -0.00237 -0.00662 -0.00054
Er1 0.00817 -0.00214 -0.02558
Er2 -0.00133 -0.00303 0.00264
Er3 0.00105 -0.00331 -0.00018
Er4 -0.01480 0.01711 -0.01523
Er5 0.02588 0.13455 0.00466
Er6 -0.00054 -0.00271 -0.00167

Er5 moved by 0.00296 0.00002 0.01471
Cl1 -0.00057 -0.00034 0.00032
Cl2 0.03335 -0.01870 0.02138
Cl3 -0.01755 -0.00194 0.05053
Cl4 -0.00015 0.00066 0.00074
Cl5 0.00077 0.00067 -0.00038
Cl6 0.00038 -0.00201 -0.00157
Cl7 -0.00084 -0.00084 0.00055
Cl8 -0.00008 0.00029 -0.00106
K1 0.00039 0.00098 -0.00120
K2 0.00050 -0.00074 0.00198
Br1 0.02377 -0.01275 0.03002
Br2 0.00408 0.00382 0.00547
Br3 -0.00215 0.00458 0.00113
Br4 0.00031 -0.00057 -0.00078
Br5 0.00016 0.00016 -0.00054
Br6 -0.00130 -0.00426 -0.00026
Br7 0.00051 -0.00218 0.00074
Br8 -0.00163 -0.00269 -0.00086
Br9 -0.00051 0.00069 -0.00058
Br10 -0.01993 -0.00186 0.03842
Br11 -0.00027 0.00037 -0.00090
Br12 0.00005 0.00023 0.00038
Br13 0.00078 -0.00018 -0.00219
Br14 0.00120 -0.00050 -0.00323
Br15 -0.00025 -0.00044 -0.00156
Br16 0.00008 0.00061 -0.00029
Br17 -0.00089 0.00017 0.00057
Br18 -0.00058 -0.00003 0.00251
Br19 -0.00071 0.00141 0.00164
Br20 -0.00051 -0.00106 -0.00382
Br21 0.00193 -0.00097 -0.00205
Br22 0.00162 -0.00045 -0.00131
Br23 -0.00131 -0.00032 0.00027
Br24 0.00081 0.00001 0.00108
Br25 -0.00086 -0.00139 0.00025
Br26 -0.00163 0.00057 -0.00105
Br27 -0.00114 0.00087 -0.00277
Br28 -0.00211 -0.00485 0.00008
Br29 0.00229 -0.00208 0.00083
Br30 -0.00001 0.00050 -0.00124
Br31 -0.00052 0.00230 0.00074
Br32 -0.00083 -0.00361 0.00025
Br33 -0.00001 -0.00073 -0.00047
Br34 -0.00076 0.00160 0.00079
Br35 0.00027 0.00480 0.00806
Br36 -0.00020 0.00117 -0.00112
Te1 -0.00063 0.00746 0.00328
Te2 -0.00051 -0.00732 0.00141
Te3 0.00179 -0.00411 0.00019
Te4 0.00086 0.00464 0.00467
Te5 0.00238 -0.00115 0.00673
Te6 0.00170 0.00205 -0.00399
Er1 0.00414 0.02278 0.00540
Er2 -0.00031 -0.00230 0.00403
Er3 0.00098 -0.00072 0.00083
Er4 0.00204 0.02247 -0.02294
Er5 -0.02838 -0.00487 -0.13946
Er6 -0.00007 0.00010 0.00037

Er5 moved by -0.00296 -0.00002 -0.01471
Cl1 0.00011 0.00012 0.00146
Cl2 -0.03564 0.01749 -0.01988
Cl3 0.01820 0.00067 -0.05150
Cl4 -0.00019 0.00092 0.00229
Cl5 0.00063 0.00079 0.00143
Cl6 0.00102 -0.00157 -0.00032
Cl7 -0.00172 -0.00104 0.00213
Cl8 -0.00003 -0.00075 0.00074
K1 0.00060 -0.00005 0.00036
K2 0.00039 -0.00045 -0.00248
Br1 -0.02148 0.01202 -0.03063
Br2 -0.00487 0.00112 -0.00696
Br3 0.00075 -0.00193 -0.00096
Br4 -0.00063 -0.00063 0.00124
Br5 -0.00130 0.00174 0.00048
Br6 0.00024 0.00035 0.00022
Br7 -0.00104 0.00277 0.00244
Br8 0.00254 0.00353 0.00117
Br9 0.00203 -0.00235 0.00089
Br10 0.01797 0.00228 -0.03656
Br11 0.00007 0.00094 0.00104
Br12 -0.00020 -0.00094 0.00029
Br13 0.00054 -0.00080 -0.00100
Br14 -0.00021 -0.00008 -0.00043
Br15 -0.00081 0.00040 0.00460
Br16 0.00070 -0.00021 0.00112
Br17 -0.00053 0.00058 -0.00019
Br18 -0.00020 0.00014 -0.00067
Br19 -0.00037 0.00066 -0.00148
Br20 -0.00014 -0.00161 0.00496
Br21 -0.00012 0.00200 0.00048
Br22 0.00021 -0.00142 -0.00083
Br23 -0.00084 -0.00015 0.00139
Br24 -0.00005 0.00132 0.00050
Br25 -0.00026 -0.00067 -0.00042
Br26 -0.00012 -0.00021 0.00043
Br27 -0.00049 0.00054 -0.00128
Br28 -0.00008 0.00311 -0.00267
Br29 -0.00149 0.00255 -0.00054
Br30 -0.00054 -0.00041 0.00086
Br31 0.00013 0.00065 0.00105
Br32 0.00062 0.00129 0.00098
Br33 -0.00006 0.00020 0.00007
Br34 0.00057 -0.00131 -0.00040
Br35 -0.00086 -0.00553 -0.00798
Br36 -0.00073 0.00066 0.00117
Te1 -0.00105 -0.00472 -0.00208
Te2 -0.00321 0.00661 -0.00034
Te3 0.00147 0.00189 -0.00087
Te4 0.00407 -0.00273 -0.00334
Te5 0.00111 0.00044 -0.01122
Te6 0.00132 -0.00124 0.00333
Er1 -0.00470 -0.02155 -0.00387
Er2 -0.00127 -0.00001 -0.00052
Er3 0.00094 -0.00072 -0.00337
Er4 -0.00158 -0.01961 0.02257
Er5 0.03104 0.00516 0.13734
Er6 -0.00043 -0.00022 -0.00421

Er6 moved by 0.01500 0.00000 0.00004
Cl1 0.04051 0.02721 0.01848
Cl2 -0.00042 -0.00096 0.00082
Cl3 -0.00052 -0.00052 0.00063
Cl4 0.01318 0.00058 -0.02386
Cl5 0.03781 0.01983 0.02946
Cl6 0.01269 -0.02602 -0.00077
Cl7 -0.00324 0.00016 0.00042
Cl8 0.01217 -0.00471 -0.01444
K1 0.00061 0.00036 -0.00009
K2 0.00041 -0.00047 -0.00038
Br1 0.00066 -0.00015 -0.00052
Br2 -0.00050 0.00217 -0.00077
Br3 -0.00080 0.00132 0.00016
Br4 -0.00017 -0.00062 0.00037
Br5 -0.00076 0.00025 -0.00098
Br6 -0.00107 -0.00259 -0.00057
Br7 -0.00027 0.00017 0.00144
Br8 0.00033 0.00026 -0.00006
Br9 0.00118 -0.00071 -0.00011
Br10 -0.00038 -0.00007 -0.00024
Br11 -0.00047 -0.00028 -0.00020
Br12 0.00015 -0.00048 0.00057
Br13 0.00058 -0.00043 -0.00158
Br14 0.00110 -0.00066 -0.00294
Br15 -0.00060 -0.00014 0.00153
Br16 0.00029 0.00032 0.00041
Br17 -0.00064 0.00046 0.00016
Br18 -0.00021 -0.00008 0.00163
Br19 -0.00042 0.00096 0.00137
Br20 -0.00041 -0.00151 0.00080
Br21 0.00106 0.00037 -0.00075
Br22 0.00083 -0.00135 -0.00128
Br23 -0.00100 -0.00004 0.00093
Br24 0.00032 0.00078 0.00085
Br25 -0.00049 -0.00095 -0.00008
Br26 -0.00190 0.00053 -0.00041
Br27 -0.00217 -0.00004 -0.00125
Br28 -0.00115 -0.00093 -0.00135
Br29 0.00065 0.00002 -0.00025
Br30 -0.00013 -0.00056 -0.00015
Br31 -0.00017 0.00104 0.00041
Br32 -0.00017 -0.00114 0.00053
Br33 -0.00020 -0.00085 -0.00050
Br34 0.00017 -0.00022 0.00012
Br35 -0.00022 -0.00033 -0.00004
Br36 0.00937 -0.01069 -0.00436
Te1 -0.00124 0.00244 0.00252
Te2 -0.00026 -0.00049 0.00038
Te3 -0.00030 0.00034 -0.00113
Te4 0.00305 0.00280 0.00181
Te5 0.00276 -0.00068 -0.00219
Te6 0.00142 0.00008 -0.00216
Er1 -0.00028 0.00071 0.00087
Er2 -0.01005 0.00724 0.00743
Er3 0.05281 -0.00836 -0.00851
Er4 0.00019 0.00168 -0.00003
Er5 0.00140 0.00054 -0.00088
Er6 -0.16512 -0.00564 -0.00123

Er6 moved by -0.01500 0.00000 -0.00004
Cl1 -0.04453 -0.02893 -0.01832
Cl2 -0.00032 -0.00076 0.00091
Cl3 -0.00062 -0.00040 0.00073
Cl4 -0.01319 0.00113 0.02601
Cl5 -0.03342 -0.01677 -0.02694
Cl6 -0.01153 0.02318 -0.00121
Cl7 0.00066 -0.00207 0.00231
Cl8 -0.01230 0.00420 0.01440
K1 0.00038 0.00056 -0.00076
K2 0.00049 -0.00071 -0.00011
Br1 0.00056 -0.00003 -0.00036
Br2 -0.00044 0.00237 -0.00074
Br3 -0.00062 0.00135 0.00000
Br4 -0.00014 -0.00059 0.00009
Br5 -0.00038 0.00163 0.00093
Br6 0.00002 -0.00128 0.00055
Br7 -0.00030 0.00039 0.00175
Br8 0.00059 0.00062 0.00039
Br9 0.00035 -0.00094 0.00043
Br10 -0.00032 0.00020 -0.00007
Br11 0.00026 0.00157 0.00033
Br12 -0.00029 -0.00023 0.00011
Br13 0.00074 -0.00053 -0.00158
Br14 -0.00010 0.00010 -0.00071
Br15 -0.00047 0.00008 0.00154
Br16 0.00049 0.00008 0.00042
Br17 -0.00077 0.00029 0.00021
Br18 -0.00057 0.00019 0.00021
Br19 -0.00067 0.00111 -0.00121
Br20 -0.00025 -0.00116 0.00034
Br21 0.00074 0.00067 -0.00083
Br22 0.00099 -0.00052 -0.00085
Br23 -0.00116 -0.00044 0.00073
Br24 0.00044 0.00055 0.00073
Br25 -0.00061 -0.00110 -0.00009
Br26 0.00015 -0.00018 -0.00021
Br27 0.00056 0.00140 -0.00276
Br28 -0.00104 -0.00081 -0.00122
Br29 0.00015 0.00047 0.00052
Br30 -0.00043 0.00065 -0.00023
Br31 -0.00022 0.00190 0.00138
Br32 -0.00004 -0.00117 0.00071
Br33 0.00013 0.00031 0.00010
Br34 -0.00036 0.00049 0.00027
Br35 -0.00025 -0.00010 0.00016
Br36 -0.01030 0.01233 0.00443
Te1 -0.00045 0.00024 -0.00132
Te2 -0.00344 -0.00026 0.00064
Te3 0.00356 -0.00255 0.00045
Te4 0.00189 -0.00087 -0.00048
Te5 0.00074 -0.00001 -0.00232
Te6 0.00157 0.00070 0.00148
Er1 -0.00029 0.00027 0.00064
Er2 0.00848 -0.00943 -0.00402
Er3 -0.05090 0.00733 0.00564
Er4 0.00030 0.00119 -0.00045
Er5 0.00137 -0.00004 -0.00125
Er6 0.16512 0.00433 -0.00146

Er6 moved by 0.00298 0.01470 0.00001
Cl1 0.02251 0.02845 0.01134
Cl2 -0.00060 -0.00211 0.00081
Cl3 -0.00002 -0.00126 0.00057
Cl4 0.00594 0.00789 -0.00359
Cl5 0.03085 0.02050 0.02026
Cl6 -0.01495 0.05352 0.00209
Cl7 -0.00234 0.00112 0.00581
Cl8 0.00259 0.00976 -0.00928
K1 0.00062 -0.00100 -0.00085
K2 0.00049 0.00137 0.00032
Br1 0.00106 -0.00070 -0.00056
Br2 -0.00068 0.00142 -0.00074
Br3 -0.00025 -0.00034 0.00039
Br4 -0.00052 -0.00077 0.00084
Br5 0.00105 -0.00007 0.00008
Br6 -0.00118 -0.00238 -0.00047
Br7 0.00098 -0.00087 0.00042
Br8 0.00020 -0.00042 -0.00018
Br9 0.00297 -0.00047 0.00270
Br10 -0.00061 -0.00112 -0.00048
Br11 -0.00108 0.00161 -0.00171
Br12 0.00031 -0.00042 0.00182
Br13 -0.00030 -0.00080 0.00084
Br14 0.00116 0.00017 -0.00446
Br15 -0.00047 -0.00056 0.00152
Br16 0.00202 -0.00166 0.00060
Br17 0.00013 0.00134 0.00042
Br18 -0.00021 0.00002 0.00173
Br19 -0.00068 0.00248 0.00203
Br20 -0.00066 -0.00321 0.00067
Br21 0.00119 0.00053 -0.00156
Br22 -0.00008 -0.00160 0.00155
Br23 -0.00207 -0.00241 0.00068
Br24 0.00001 0.00168 0.00096
Br25 0.00050 -0.00016 0.00010
Br26 0.00205 -0.00190 -0.00010
Br27 -0.00048 -0.00016 0.00109
Br28 -0.00202 -0.00131 -0.00268
Br29 0.00136 -0.00030 -0.00081
Br30 -0.00254 -0.00120 0.00278
Br31 0.00095 -0.00051 0.00257
Br32 -0.00072 -0.00124 0.00008
Br33 0.00002 -0.00041 -0.00080
Br34 -0.00016 0.00056 0.00062
Br35 -0.00034 -0.00127 -0.00024
Br36 -0.01532 0.03828 0.00514
Te1 -0.00094 0.00271 0.00611
Te2 -0.00155 0.00267 -0.00577
Te3 0.00135 -0.00198 -0.00693
Te4 0.00166 0.00353 0.00573
Te5 -0.00168 0.00660 -0.00263
Te6 0.00018 -0.00245 -0.00278
Er1 -0.00076 0.00251 0.00170
Er2 0.00368 0.00576 -0.02314
Er3 0.00378 -0.02210 -0.02112
Er4 0.00019 0.00410 0.00104
Er5 0.00111 0.00301 -0.00081
Er6 -0.03774 -0.14447 0.00629

Er6 moved by -0.00298 -0.01470 -0.00001
Cl1 -0.02389 -0.02869 -0.00993
Cl2 -0.00015 0.00040 0.00091
Cl3 -0.00112 0.00035 0.00078
Cl4 -0.00642 -0.00636 0.00693
Cl5 -0.02815 -0.01884 -0.01859
Cl6 0.01454 -0.05439 -0.00411
Cl7 -0.00020 -0.00297 -0.00313
Cl8 -0.00258 -0.01012 0.00871
K1 0.00037 0.00193 0.00002
K2 0.00040 -0.00256 -0.00081
Br1 0.00015 0.00052 -0.00032
Br2 -0.00026 0.00312 -0.00077
Br3 -0.00117 0.00302 -0.00023
Br4 0.00021 -0.00043 -0.00038
Br5 -0.00220 0.00196 -0.00015
Br6 0.00014 -0.00152 0.00045
Br7 -0.00155 0.00144 0.00276
Br8 0.00072 0.00129 0.00050
Br9 -0.00145 -0.00120 -0.00241
Br10 -0.00010 0.00124 0.00016
Br11 0.00087 -0.00031 0.00183
Br12 -0.00045 -0.00029 -0.00115
Br13 0.00162 -0.00017 -0.00401
Br14 -0.00017 -0.00075 0.00083
Br15 -0.00060 0.00050 0.00155
Br16 -0.00125 0.00206 0.00023
Br17 -0.00155 -0.00059 -0.00004
Br18 -0.00056 0.00009 0.00010
Br19 -0.00041 -0.00041 -0.00189
Br20 0.00000 0.00054 0.00047
Br21 0.00063 0.00050 -0.00001
Br22 0.00191 -0.00026 -0.00371
Br23 -0.00008 0.00194 0.00098
Br24 0.00075 -0.00035 0.00062
Br25 -0.00160 -0.00189 -0.00028
Br26 -0.00381 0.00225 -0.00052
Br27 -0.00119 0.00156 -0.00510
Br28 -0.00016 -0.00042 0.00010
Br29 -0.00055 0.00079 0.00109
Br30 0.00201 0.00131 -0.00318
Br31 -0.00134 0.00346 -0.00079
Br32 0.00052 -0.00107 0.00115
Br33 -0.00008 -0.00012 0.00040
Br34 -0.00003 -0.00027 -0.00023
Br35 -0.00012 0.00084 0.00036
Br36 0.01549 -0.03895 -0.00489
Te1 -0.00075 0.00000 -0.00494
Te2 -0.00216 -0.00342 0.00683
Te3 0.00190 -0.00026 0.00626
Te4 0.00328 -0.00162 -0.00438
Te5 0.00517 -0.00731 -0.00189
Te6 0.00282 0.00325 0.00213
Er1 0.00019 -0.00153 -0.00019
Er2 -0.00528 -0.00811 0.02693
Er3 -0.00183 0.02048 0.01853
Er4 0.00030 -0.00124 -0.00152
Er5 0.00166 -0.00252 -0.00131
Er6 0.03758 0.14413 -0.01073

Er6 moved by 0.00296 0.00002 0.01471
Cl1 0.02905 0.01623 0.01803
Cl2 -0.00076 -0.00059 0.00022
Cl3 -0.00052 -0.00032 -0.00016
Cl4 -0.01571 0.00376 0.05003
Cl5 0.02588 0.01461 0.03198
Cl6 0.00736 -0.00668 0.00655
Cl7 -0.00095 0.00183 0.00024
Cl8 -0.02023 0.00218 0.04683
K1 0.00050 0.00070 0.00195
K2 0.00033 -0.00112 -0.00111
Br1 0.00066 -0.00008 -0.00137
Br2 -0.00081 0.00255 -0.00140
Br3 -0.00150 0.00366 -0.00011
Br4 0.00048 0.00005 -0.00013
Br5 0.00002 0.00094 -0.00096
Br6 -0.00194 -0.00525 0.00117
Br7 0.00034 0.00004 0.00071
Br8 -0.00085 -0.00113 -0.00059
Br9 -0.00178 0.00250 -0.00108
Br10 -0.00040 -0.00047 -0.00092
Br11 -0.00001 0.00009 0.00010
Br12 -0.00028 -0.00002 -0.00066
Br13 0.00136 -0.00020 -0.00301
Br14 0.00049 -0.00067 -0.00218
Br15 -0.00073 0.00010 0.00313
Br16 0.00026 0.00037 0.00080
Br17 -0.00097 -0.00002 -0.00053
Br18 -0.00020 0.00019 -0.00299
Br19 -0.00073 0.00072 -0.00421
Br20 -0.00056 -0.00189 0.00233
Br21 0.00163 0.00002 -0.00099
Br22 0.00194 0.00046 -0.00233
Br23 -0.00065 0.00045 0.00114
Br24 0.00017 0.00073 0.00024
Br25 -0.00126 -0.00137 -0.00082
Br26 -0.00112 0.00051 0.00006
Br27 -0.00182 0.00483 -0.00064
Br28 -0.00149 -0.00109 -0.00216
Br29 0.00063 -0.00019 -0.00090
Br30 0.00182 0.00247 0.00060
Br31 -0.00111 0.00416 0.00058
Br32 -0.00039 -0.00204 0.00048
Br33 -0.00090 -0.00208 0.00058
Br34 -0.00012 0.00066 -0.00012
Br35 0.00002 -0.00046 -0.00109
Br36 -0.00054 -0.00217 0.00853
Te1 0.00061 0.00848 0.00123
Te2 -0.00142 -0.00657 0.00317
Te3 0.00055 -0.00521 0.00427
Te4 0.00255 0.00469 0.00109
Te5 0.00193 -0.00211 -0.00622
Te6 0.00214 0.00117 0.00888
Er1 0.00027 0.00166 0.00303
Er2 0.00431 -0.02761 0.00714
Er3 0.00495 -0.02048 -0.02480
Er4 0.00029 0.00153 0.00205
Er5 0.00158 0.00002 0.00122
Er6 -0.03235 0.00746 -0.14691

Er6 moved by -0.00296 -0.00002 -0.01471
Cl1 -0.03071 -0.01691 -0.01633
Cl2 0.00001 -0.00113 0.00150
Cl3 -0.00062 -0.00059 0.00151
Cl4 0.01714 -0.00195 -0.04942
Cl5 -0.02338 -0.01261 -0.03079
Cl6 -0.00580 0.00274 -0.00838
Cl7 -0.00155 -0.00372 0.00242
Cl8 0.01867 -0.00318 -0.04423
K1 0.00048 0.00023 -0.00279
K2 0.00057 -0.00007 0.00061
Br1 0.00056 -0.00010 0.00048
Br2 -0.00013 0.00199 -0.00011
Br3 0.00007 -0.00096 0.00027
Br4 -0.00079 -0.00125 0.00059
Br5 -0.00117 0.00095 0.00089
Br6 0.00092 0.00139 -0.00120
Br7 -0.00091 0.00053 0.00248
Br8 0.00179 0.00201 0.00091
Br9 0.00327 -0.00411 0.00138
Br10 -0.00031 0.00059 0.00060
Br11 -0.00019 0.00120 0.00005
Br12 0.00013 -0.00069 0.00133
Br13 -0.00004 -0.00076 -0.00015
Br14 0.00051 0.00010 -0.00149
Br15 -0.00033 -0.00016 -0.00005
Br16 0.00051 0.00003 0.00003
Br17 -0.00044 0.00077 0.00090
Br18 -0.00057 -0.00009 0.00479
Br19 -0.00036 0.00134 0.00436
Br20 -0.00009 -0.00078 -0.00119
Br21 0.00018 0.00102 -0.00059
Br22 -0.00011 -0.00232 0.00019
Br23 -0.00150 -0.00091 0.00052
Br24 0.00060 0.00060 0.00134
Br25 0.00016 -0.00069 0.00064
Br26 -0.00064 -0.00016 -0.00068
Br27 0.00017 -0.00343 -0.00342
Br28 -0.00069 -0.00065 -0.00041
Br29 0.00018 0.00067 0.00117
Br30 -0.00237 -0.00236 -0.00096
Br31 0.00071 -0.00119 0.00120
Br32 0.00018 -0.00026 0.00075
Br33 0.00083 0.00152 -0.00098
Br34 -0.00006 -0.00039 0.00050
Br35 -0.00049 0.00004 0.00120
Br36 -0.00053 0.00436 -0.00849
Te1 -0.00233 -0.00583 0.00000
Te2 -0.00227 0.00578 -0.00215
Te3 0.00271 0.00302 -0.00491
Te4 0.00238 -0.00274 0.00020
Te5 0.00157 0.00139 0.00170
Te6 0.00086 -0.00037 -0.00951
Er1 -0.00084 -0.00068 -0.00151
Er2 -0.00587 0.02503 -0.00360
Er3 -0.00306 0.01905 0.02243
Er4 0.00020 0.00134 -0.00253
Er5 0.00119 0.00047 -0.00335
Er6 0.03159 -0.00714 0.14228
```

### The stretched cell

Its vectors, as rows in Å, are:

```
 6.8493  -0.0015   0.0136
 3.3717  16.7920   0.0041
 3.4472   0.0215  17.2129
```

It returned this stress in GPa, positive in tension:

```
 0.1209   0.0002  -0.0009
 0.0002   0.1200   0.0000
-0.0009   0.0000   0.1180
```

So its pressure is -0.1202 GPa from the relaxed cell's 0.0006, at a volume +1.20% from it. The largest force left on an atom is 2.8 meV/Å. Its displaced cells returned these forces in eV/Å, with the shifts in Å:

```
at rest
Cl1 -0.00016 -0.00024 0.00089
Cl2 -0.00031 -0.00076 0.00083
Cl3 -0.00059 -0.00037 0.00058
Cl4 -0.00019 0.00070 0.00142
Cl5 0.00070 0.00072 0.00064
Cl6 0.00065 -0.00163 -0.00093
Cl7 -0.00126 -0.00094 0.00127
Cl8 -0.00021 -0.00004 -0.00010
K1 0.00045 0.00042 -0.00040
K2 0.00041 -0.00056 -0.00023
Br1 0.00060 -0.00007 -0.00032
Br2 -0.00051 0.00218 -0.00071
Br3 -0.00055 0.00111 0.00013
Br4 -0.00013 -0.00056 0.00022
Br5 -0.00056 0.00089 -0.00004
Br6 -0.00037 -0.00179 0.00003
Br7 -0.00027 0.00030 0.00154
Br8 0.00039 0.00030 0.00013
Br9 0.00068 -0.00063 0.00014
Br10 -0.00049 -0.00006 -0.00012
Br11 -0.00014 0.00065 0.00004
Br12 -0.00010 -0.00035 0.00029
Br13 0.00057 -0.00042 -0.00146
Br14 0.00041 -0.00036 -0.00171
Br15 -0.00048 -0.00002 0.00137
Br16 0.00037 0.00027 0.00038
Br17 -0.00072 0.00031 0.00016
Br18 -0.00033 0.00005 0.00072
Br19 -0.00051 0.00093 0.00007
Br20 -0.00030 -0.00124 0.00058
Br21 0.00091 0.00048 -0.00067
Br22 0.00093 -0.00091 -0.00095
Br23 -0.00102 -0.00019 0.00086
Br24 0.00045 0.00052 0.00081
Br25 -0.00054 -0.00104 -0.00009
Br26 -0.00086 0.00015 -0.00030
Br27 -0.00085 0.00080 -0.00198
Br28 -0.00110 -0.00094 -0.00123
Br29 0.00043 0.00026 0.00007
Br30 -0.00025 0.00003 -0.00026
Br31 -0.00012 0.00129 0.00088
Br32 -0.00004 -0.00099 0.00062
Br33 -0.00011 -0.00035 -0.00017
Br34 -0.00018 0.00028 0.00023
Br35 -0.00009 -0.00002 -0.00002
Br36 -0.00032 0.00071 -0.00005
Te1 -0.00088 0.00133 0.00057
Te2 -0.00189 -0.00032 0.00049
Te3 0.00170 -0.00114 -0.00035
Te4 0.00253 0.00092 0.00066
Te5 0.00163 -0.00042 -0.00223
Te6 0.00136 0.00055 -0.00030
Er1 -0.00026 0.00050 0.00074
Er2 -0.00076 -0.00121 0.00177
Er3 0.00093 -0.00062 -0.00126
Er4 0.00021 0.00134 -0.00023
Er5 0.00140 0.00020 -0.00110
Er6 -0.00024 0.00000 -0.00196

Cl1 moved by 0.01500 0.00000 0.00003
Cl1 -0.08269 -0.00717 -0.02813
Cl2 -0.00025 -0.00086 0.00094
Cl3 -0.00059 -0.00043 0.00072
Cl4 0.01284 0.00074 -0.00073
Cl5 0.01827 0.00363 -0.00129
Cl6 -0.00250 0.00485 -0.00087
Cl7 -0.00337 -0.00185 0.00276
Cl8 -0.00004 -0.00098 0.00418
K1 0.00048 0.00021 -0.00089
K2 0.00042 -0.00043 -0.00010
Br1 0.00062 -0.00011 -0.00015
Br2 -0.00046 0.00206 -0.00058
Br3 -0.00044 0.00078 0.00016
Br4 -0.00030 -0.00067 0.00038
Br5 -0.00079 0.00104 0.00008
Br6 -0.00008 -0.00275 -0.00210
Br7 -0.00039 0.00033 0.00169
Br8 0.00046 0.00034 0.00024
Br9 0.00110 -0.00088 0.00052
Br10 -0.00051 -0.00009 -0.00004
Br11 -0.00027 0.00055 0.00004
Br12 0.00003 -0.00041 0.00080
Br13 0.00043 -0.00047 -0.00114
Br14 -0.00006 0.00086 -0.00091
Br15 -0.00048 -0.00008 0.00100
Br16 0.00039 0.00024 0.00030
Br17 -0.00064 0.00043 0.00028
Br18 -0.00035 0.00005 0.00128
Br19 -0.00057 0.00122 0.00065
Br20 -0.00028 -0.00120 0.00029
Br21 0.00080 0.00055 -0.00067
Br22 0.00076 -0.00108 -0.00062
Br23 -0.00119 -0.00033 0.00079
Br24 0.00046 0.00058 0.00090
Br25 -0.00033 -0.00091 0.00004
Br26 -0.00103 0.00017 -0.00039
Br27 0.00385 -0.00382 -0.00060
Br28 -0.00104 -0.00093 -0.00105
Br29 0.00042 0.00019 0.00018
Br30 -0.00054 -0.00023 -0.00021
Br31 0.00008 0.00087 0.00111
Br32 -0.00005 -0.00092 0.00061
Br33 -0.00005 -0.00022 -0.00028
Br34 -0.00006 0.00023 0.00049
Br35 -0.00013 -0.00005 0.00011
Br36 0.00415 -0.00314 0.00256
Te1 -0.00021 0.00133 -0.00019
Te2 -0.00202 0.00045 -0.00021
Te3 0.00182 -0.00125 -0.00212
Te4 0.00286 0.00054 0.00055
Te5 0.00194 0.00013 -0.00128
Te6 0.00114 0.00027 -0.00156
Er1 -0.00038 0.00049 0.00051
Er2 -0.00051 0.00090 -0.00029
Er3 0.00554 -0.01011 0.00366
Er4 0.00019 0.00141 -0.00065
Er5 0.00135 0.00042 -0.00144
Er6 0.04219 0.01553 0.02066

Cl1 moved by -0.01500 0.00000 -0.00003
Cl1 0.07931 0.00448 0.02821
Cl2 -0.00037 -0.00067 0.00073
Cl3 -0.00060 -0.00032 0.00044
Cl4 -0.01332 0.00078 0.00347
Cl5 -0.01671 -0.00204 0.00265
Cl6 0.00372 -0.00817 -0.00101
Cl7 0.00085 -0.00009 -0.00017
Cl8 -0.00042 0.00088 -0.00436
K1 0.00043 0.00063 0.00007
K2 0.00041 -0.00069 -0.00036
Br1 0.00058 -0.00003 -0.00049
Br2 -0.00056 0.00230 -0.00084
Br3 -0.00065 0.00144 0.00011
Br4 0.00003 -0.00044 0.00006
Br5 -0.00033 0.00075 -0.00015
Br6 -0.00065 -0.00080 0.00216
Br7 -0.00016 0.00027 0.00138
Br8 0.00033 0.00026 0.00003
Br9 0.00026 -0.00039 -0.00024
Br10 -0.00048 -0.00004 -0.00019
Br11 -0.00002 0.00074 0.00004
Br12 -0.00022 -0.00028 -0.00022
Br13 0.00070 -0.00038 -0.00178
Br14 0.00089 -0.00155 -0.00249
Br15 -0.00048 0.00005 0.00174
Br16 0.00034 0.00030 0.00046
Br17 -0.00081 0.00019 0.00004
Br18 -0.00032 0.00005 0.00016
Br19 -0.00045 0.00064 -0.00050
Br20 -0.00032 -0.00128 0.00086
Br21 0.00101 0.00042 -0.00067
Br22 0.00109 -0.00075 -0.00127
Br23 -0.00086 -0.00004 0.00092
Br24 0.00044 0.00046 0.00072
Br25 -0.00075 -0.00117 -0.00021
Br26 -0.00069 0.00013 -0.00021
Br27 -0.00554 0.00539 -0.00335
Br28 -0.00116 -0.00095 -0.00141
Br29 0.00043 0.00034 -0.00003
Br30 0.00004 0.00029 -0.00031
Br31 -0.00031 0.00169 0.00066
Br32 -0.00002 -0.00106 0.00064
Br33 -0.00016 -0.00047 -0.00007
Br34 -0.00031 0.00033 -0.00002
Br35 -0.00006 0.00001 -0.00015
Br36 -0.00473 0.00447 -0.00259
Te1 -0.00155 0.00129 0.00131
Te2 -0.00176 -0.00108 0.00119
Te3 0.00160 -0.00103 0.00144
Te4 0.00221 0.00128 0.00077
Te5 0.00133 -0.00097 -0.00316
Te6 0.00158 0.00084 0.00096
Er1 -0.00013 0.00051 0.00096
Er2 -0.00099 -0.00331 0.00380
Er3 -0.00396 0.00957 -0.00625
Er4 0.00023 0.00126 0.00019
Er5 0.00145 -0.00003 -0.00076
Er6 -0.03937 -0.01403 -0.02289

Cl1 moved by 0.00295 0.01471 0.00000
Cl1 -0.02161 -0.10256 -0.01381
Cl2 -0.00021 -0.00036 0.00089
Cl3 -0.00078 -0.00012 0.00067
Cl4 -0.00003 -0.00167 0.00042
Cl5 0.00135 0.00203 0.00271
Cl6 0.00637 0.01190 0.00392
Cl7 -0.00059 0.00140 -0.00416
Cl8 -0.00065 -0.00213 0.00051
K1 0.00041 0.00135 -0.00032
K2 0.00037 -0.00102 -0.00039
Br1 0.00042 0.00017 -0.00027
Br2 -0.00043 0.00254 -0.00074
Br3 -0.00060 0.00148 0.00001
Br4 0.00002 -0.00047 -0.00005
Br5 -0.00085 0.00110 -0.00011
Br6 -0.00080 -0.00046 0.00211
Br7 -0.00057 0.00057 0.00182
Br8 0.00081 0.00104 0.00063
Br9 0.00046 -0.00078 -0.00017
Br10 -0.00035 0.00054 0.00013
Br11 0.00012 0.00040 0.00048
Br12 -0.00026 -0.00032 -0.00050
Br13 0.00078 -0.00033 -0.00207
Br14 0.00049 0.00517 0.00186
Br15 -0.00047 0.00017 0.00142
Br16 -0.00029 0.00096 0.00029
Br17 -0.00102 -0.00003 0.00012
Br18 -0.00035 -0.00001 0.00057
Br19 -0.00040 0.00018 -0.00052
Br20 -0.00025 -0.00083 0.00064
Br21 0.00056 0.00062 -0.00042
Br22 0.00095 -0.00092 -0.00124
Br23 -0.00081 0.00045 0.00093
Br24 0.00062 0.00013 0.00072
Br25 -0.00092 -0.00136 -0.00016
Br26 -0.00180 0.00084 -0.00037
Br27 -0.00520 0.00662 -0.00409
Br28 -0.00085 -0.00075 -0.00091
Br29 -0.00010 0.00068 0.00080
Br30 -0.00009 0.00046 -0.00164
Br31 -0.00019 0.00144 0.00077
Br32 0.00025 -0.00082 0.00082
Br33 -0.00015 -0.00039 -0.00005
Br34 -0.00027 0.00013 -0.00007
Br35 -0.00010 0.00046 0.00031
Br36 -0.00189 -0.00004 -0.00214
Te1 -0.00029 -0.00062 -0.00298
Te2 -0.00235 -0.00079 0.00216
Te3 0.00171 -0.00048 0.00273
Te4 0.00266 0.00054 -0.00048
Te5 0.00285 -0.00272 -0.00238
Te6 0.00177 0.00158 0.00029
Er1 -0.00024 -0.00059 -0.00001
Er2 -0.00057 -0.00053 0.00434
Er3 -0.01387 0.05044 -0.00491
Er4 0.00023 0.00049 -0.00055
Er5 0.00148 -0.00093 -0.00142
Er6 0.03552 0.02617 0.01386

Cl1 moved by -0.00295 -0.01471 0.00000
Cl1 0.02164 0.09952 0.01551
Cl2 -0.00041 -0.00117 0.00078
Cl3 -0.00041 -0.00063 0.00049
Cl4 -0.00036 0.00306 0.00245
Cl5 0.00002 -0.00062 -0.00145
Cl6 -0.00491 -0.01474 -0.00561
Cl7 -0.00195 -0.00326 0.00666
Cl8 0.00021 0.00208 -0.00078
K1 0.00050 -0.00050 -0.00050
K2 0.00046 -0.00010 -0.00007
Br1 0.00078 -0.00031 -0.00037
Br2 -0.00059 0.00181 -0.00069
Br3 -0.00050 0.00074 0.00026
Br4 -0.00029 -0.00064 0.00049
Br5 -0.00026 0.00069 0.00002
Br6 0.00008 -0.00307 -0.00204
Br7 0.00002 0.00002 0.00126
Br8 -0.00003 -0.00045 -0.00038
Br9 0.00089 -0.00048 0.00044
Br10 -0.00064 -0.00067 -0.00036
Br11 -0.00041 0.00089 -0.00041
Br12 0.00006 -0.00038 0.00109
Br13 0.00035 -0.00052 -0.00085
Br14 0.00030 -0.00614 -0.00540
Br15 -0.00049 -0.00020 0.00132
Br16 0.00103 -0.00042 0.00047
Br17 -0.00043 0.00066 0.00020
Br18 -0.00032 0.00010 0.00086
Br19 -0.00062 0.00167 0.00067
Br20 -0.00036 -0.00165 0.00053
Br21 0.00125 0.00035 -0.00093
Br22 0.00091 -0.00090 -0.00065
Br23 -0.00124 -0.00082 0.00079
Br24 0.00027 0.00091 0.00090
Br25 -0.00017 -0.00073 -0.00001
Br26 0.00008 -0.00055 -0.00023
Br27 0.00348 -0.00495 0.00013
Br28 -0.00135 -0.00113 -0.00155
Br29 0.00096 -0.00016 -0.00067
Br30 -0.00041 -0.00041 0.00116
Br31 -0.00005 0.00114 0.00100
Br32 -0.00032 -0.00115 0.00042
Br33 -0.00007 -0.00030 -0.00029
Br34 -0.00009 0.00042 0.00053
Br35 -0.00008 -0.00051 -0.00035
Br36 0.00124 0.00149 0.00206
Te1 -0.00150 0.00325 0.00419
Te2 -0.00141 0.00014 -0.00120
Te3 0.00171 -0.00178 -0.00343
Te4 0.00240 0.00131 0.00180
Te5 0.00042 0.00189 -0.00208
Te6 0.00096 -0.00048 -0.00088
Er1 -0.00028 0.00159 0.00149
Er2 -0.00094 -0.00194 -0.00081
Er3 0.01415 -0.04929 0.00189
Er4 0.00020 0.00219 0.00010
Er5 0.00132 0.00134 -0.00078
Er6 -0.03479 -0.02621 -0.01721

Cl1 moved by 0.00295 0.00002 0.01471
Cl1 -0.04429 -0.01083 -0.03717
Cl2 -0.00020 -0.00084 0.00102
Cl3 -0.00061 -0.00041 0.00082
Cl4 0.00552 -0.00025 -0.00124
Cl5 0.00571 0.00528 0.00135
Cl6 0.00026 0.00500 -0.00333
Cl7 -0.00232 -0.00668 0.00584
Cl8 0.00331 -0.00114 0.00699
K1 0.00041 0.00021 -0.00129
K2 0.00043 -0.00044 -0.00007
Br1 0.00059 -0.00008 -0.00004
Br2 -0.00042 0.00207 -0.00052
Br3 -0.00040 0.00062 0.00020
Br4 -0.00034 -0.00077 0.00037
Br5 -0.00083 0.00102 0.00012
Br6 -0.00172 0.00120 0.00369
Br7 -0.00049 0.00038 0.00184
Br8 0.00069 0.00067 0.00032
Br9 0.00127 -0.00116 0.00045
Br10 -0.00049 0.00005 0.00006
Br11 -0.00019 0.00063 0.00017
Br12 -0.00015 -0.00045 0.00065
Br13 0.00033 -0.00049 -0.00097
Br14 0.00064 0.00152 -0.00163
Br15 -0.00044 -0.00004 0.00084
Br16 0.00032 0.00031 0.00026
Br17 -0.00067 0.00042 0.00036
Br18 -0.00038 0.00004 0.00160
Br19 -0.00053 0.00114 0.00086
Br20 -0.00025 -0.00112 0.00019
Br21 0.00071 0.00064 -0.00068
Br22 0.00074 -0.00112 -0.00062
Br23 -0.00117 -0.00028 0.00078
Br24 0.00050 0.00052 0.00094
Br25 -0.00032 -0.00094 0.00011
Br26 -0.00111 0.00022 -0.00043
Br27 0.00152 -0.00183 -0.00099
Br28 -0.00095 -0.00090 -0.00090
Br29 0.00037 0.00049 0.00038
Br30 -0.00066 -0.00061 0.00020
Br31 0.00010 0.00082 0.00105
Br32 -0.00001 -0.00084 0.00058
Br33 0.00001 -0.00011 -0.00030
Br34 -0.00014 0.00009 0.00039
Br35 -0.00016 0.00003 0.00025
Br36 0.00223 -0.00167 0.00072
Te1 -0.00156 -0.00086 0.00065
Te2 -0.00188 0.00083 -0.00064
Te3 0.00283 -0.00043 -0.00147
Te4 0.00272 0.00026 0.00019
Te5 0.00199 -0.00018 -0.00102
Te6 0.00116 0.00035 -0.00227
Er1 -0.00034 0.00021 0.00026
Er2 -0.00135 0.00214 0.00039
Er3 0.00236 -0.00461 0.00699
Er4 0.00019 0.00130 -0.00094
Er5 0.00134 0.00031 -0.00171
Er6 0.02612 0.01030 0.01637

Cl1 moved by -0.00295 -0.00002 -0.01471
Cl1 0.04259 0.00996 0.03880
Cl2 -0.00042 -0.00069 0.00065
Cl3 -0.00057 -0.00034 0.00034
Cl4 -0.00596 0.00168 0.00410
Cl5 -0.00428 -0.00383 -0.00005
Cl6 0.00101 -0.00829 0.00142
Cl7 -0.00019 0.00493 -0.00336
Cl8 -0.00361 0.00107 -0.00698
K1 0.00050 0.00064 0.00049
K2 0.00039 -0.00067 -0.00039
Br1 0.00061 -0.00005 -0.00059
Br2 -0.00061 0.00228 -0.00091
Br3 -0.00069 0.00161 0.00006
Br4 0.00008 -0.00034 0.00007
Br5 -0.00028 0.00077 -0.00019
Br6 0.00106 -0.00485 -0.00374
Br7 -0.00006 0.00021 0.00123
Br8 0.00009 -0.00007 -0.00006
Br9 0.00010 -0.00011 -0.00018
Br10 -0.00050 -0.00018 -0.00029
Br11 -0.00010 0.00066 -0.00010
Br12 -0.00004 -0.00025 -0.00006
Br13 0.00080 -0.00036 -0.00196
Br14 0.00018 -0.00223 -0.00178
Br15 -0.00052 0.00000 0.00190
Br16 0.00041 0.00023 0.00051
Br17 -0.00078 0.00021 -0.00003
Br18 -0.00029 0.00005 -0.00017
Br19 -0.00049 0.00072 -0.00071
Br20 -0.00035 -0.00136 0.00096
Br21 0.00111 0.00033 -0.00067
Br22 0.00111 -0.00071 -0.00127
Br23 -0.00088 -0.00009 0.00093
Br24 0.00040 0.00052 0.00068
Br25 -0.00076 -0.00115 -0.00028
Br26 -0.00061 0.00007 -0.00017
Br27 -0.00317 0.00338 -0.00296
Br28 -0.00125 -0.00098 -0.00157
Br29 0.00049 0.00003 -0.00025
Br30 0.00015 0.00066 -0.00071
Br31 -0.00033 0.00175 0.00072
Br32 -0.00006 -0.00113 0.00067
Br33 -0.00022 -0.00058 -0.00005
Br34 -0.00022 0.00047 0.00008
Br35 -0.00003 -0.00008 -0.00029
Br36 -0.00285 0.00309 -0.00083
Te1 -0.00018 0.00353 0.00049
Te2 -0.00189 -0.00146 0.00163
Te3 0.00055 -0.00186 0.00076
Te4 0.00234 0.00157 0.00114
Te5 0.00127 -0.00065 -0.00343
Te6 0.00157 0.00075 0.00167
Er1 -0.00018 0.00079 0.00122
Er2 -0.00017 -0.00454 0.00316
Er3 -0.00052 0.00330 -0.00945
Er4 0.00024 0.00138 0.00049
Er5 0.00146 0.00009 -0.00048
Er6 -0.02543 -0.00989 -0.02023

Cl2 moved by 0.01500 0.00000 0.00003
Cl1 -0.00010 -0.00015 0.00099
Cl2 -0.08512 0.00452 -0.03068
Cl3 0.01356 -0.00052 -0.00160
Cl4 -0.00018 0.00075 0.00157
Cl5 0.00072 0.00078 0.00084
Cl6 0.00070 -0.00152 -0.00078
Cl7 -0.00137 -0.00096 0.00145
Cl8 -0.00022 -0.00001 0.00000
K1 0.00046 0.00031 -0.00028
K2 0.00044 -0.00037 -0.00072
Br1 0.01554 -0.00274 -0.00208
Br2 -0.00283 -0.00329 -0.00047
Br3 -0.00017 0.00202 -0.00185
Br4 -0.00035 -0.00072 0.00034
Br5 -0.00080 0.00108 0.00018
Br6 -0.00026 -0.00146 0.00007
Br7 -0.00233 0.00120 0.00268
Br8 0.00077 0.00055 0.00049
Br9 0.00075 -0.00068 0.00024
Br10 -0.00059 0.00054 0.00359
Br11 -0.00003 0.00072 0.00059
Br12 -0.00018 -0.00025 0.00032
Br13 0.00002 -0.00147 -0.00071
Br14 0.00027 -0.00032 -0.00139
Br15 -0.00051 0.00003 0.00191
Br16 0.00046 0.00014 0.00051
Br17 -0.00070 0.00033 0.00008
Br18 -0.00034 0.00010 0.00029
Br19 -0.00050 0.00088 -0.00021
Br20 -0.00036 -0.00155 0.00124
Br21 0.00073 0.00066 -0.00035
Br22 0.00081 -0.00098 -0.00093
Br23 -0.00101 -0.00023 0.00096
Br24 0.00027 0.00064 0.00075
Br25 -0.00076 -0.00111 -0.00018
Br26 -0.00063 0.00001 -0.00016
Br27 -0.00077 0.00080 -0.00176
Br28 0.00350 0.00406 0.00032
Br29 0.00015 0.00053 0.00014
Br30 -0.00027 0.00009 -0.00013
Br31 -0.00012 0.00121 0.00087
Br32 0.00014 -0.00060 0.00083
Br33 -0.00001 -0.00026 0.00008
Br34 -0.00015 0.00021 0.00015
Br35 0.00340 0.00361 0.00252
Br36 -0.00036 0.00074 0.00009
Te1 -0.00097 0.00056 -0.00013
Te2 -0.00122 -0.00031 -0.00027
Te3 0.00203 -0.00087 -0.00054
Te4 0.00287 0.00089 -0.00118
Te5 0.00141 -0.00013 -0.00363
Te6 0.00172 0.00005 0.00069
Er1 0.00004 -0.00124 -0.00113
Er2 -0.00088 -0.00119 0.00152
Er3 0.00091 -0.00070 -0.00172
Er4 0.00448 0.00990 0.00364
Er5 0.04826 -0.01406 0.02532
Er6 -0.00029 -0.00023 -0.00235

Cl2 moved by -0.01500 0.00000 -0.00003
Cl1 -0.00022 -0.00033 0.00079
Cl2 0.08137 -0.00393 0.03041
Cl3 -0.01488 -0.00035 0.00266
Cl4 -0.00019 0.00065 0.00128
Cl5 0.00069 0.00066 0.00044
Cl6 0.00059 -0.00175 -0.00107
Cl7 -0.00116 -0.00093 0.00110
Cl8 -0.00019 -0.00008 -0.00021
K1 0.00045 0.00054 -0.00052
K2 0.00038 -0.00075 0.00025
Br1 -0.01422 0.00247 0.00153
Br2 0.00175 0.00769 -0.00097
Br3 -0.00092 0.00019 0.00211
Br4 0.00008 -0.00039 0.00011
Br5 -0.00031 0.00071 -0.00025
Br6 -0.00047 -0.00212 0.00000
Br7 0.00179 -0.00055 0.00044
Br8 0.00002 0.00005 -0.00021
Br9 0.00061 -0.00059 0.00004
Br10 -0.00044 -0.00065 -0.00381
Br11 -0.00026 0.00057 -0.00052
Br12 -0.00001 -0.00045 0.00027
Br13 0.00112 0.00060 -0.00220
Br14 0.00055 -0.00039 -0.00202
Br15 -0.00045 -0.00006 0.00083
Br16 0.00027 0.00040 0.00025
Br17 -0.00075 0.00029 0.00024
Br18 -0.00033 -0.00001 0.00114
Br19 -0.00053 0.00097 0.00035
Br20 -0.00025 -0.00094 -0.00008
Br21 0.00108 0.00031 -0.00099
Br22 0.00104 -0.00085 -0.00096
Br23 -0.00104 -0.00013 0.00075
Br24 0.00062 0.00040 0.00087
Br25 -0.00033 -0.00098 0.00001
Br26 -0.00108 0.00029 -0.00044
Br27 -0.00092 0.00080 -0.00219
Br28 -0.00570 -0.00591 -0.00278
Br29 0.00070 0.00000 0.00000
Br30 -0.00023 -0.00003 -0.00038
Br31 -0.00012 0.00136 0.00090
Br32 -0.00021 -0.00137 0.00041
Br33 -0.00021 -0.00043 -0.00042
Br34 -0.00021 0.00034 0.00032
Br35 -0.00353 -0.00357 -0.00249
Br36 -0.00028 0.00069 -0.00019
Te1 -0.00079 0.00209 0.00127
Te2 -0.00255 -0.00029 0.00123
Te3 0.00138 -0.00140 -0.00016
Te4 0.00221 0.00094 0.00251
Te5 0.00186 -0.00071 -0.00084
Te6 0.00101 0.00106 -0.00127
Er1 -0.00053 0.00223 0.00258
Er2 -0.00064 -0.00123 0.00201
Er3 0.00094 -0.00054 -0.00081
Er4 -0.00433 -0.00792 -0.00413
Er5 -0.04204 0.01308 -0.02559
Er6 -0.00020 0.00023 -0.00158

Cl2 moved by 0.00295 0.01471 0.00000
Cl1 -0.00024 0.00020 0.00085
Cl2 -0.01154 -0.09105 0.00757
Cl3 0.00487 -0.00276 0.00072
Cl4 -0.00001 0.00098 0.00136
Cl5 0.00091 0.00104 0.00068
Cl6 0.00057 -0.00121 -0.00085
Cl7 -0.00106 -0.00067 0.00106
Cl8 -0.00034 0.00066 -0.00036
K1 0.00049 -0.00006 -0.00021
K2 0.00047 0.00043 -0.00041
Br1 0.00637 -0.00002 -0.00301
Br2 -0.00608 0.01046 -0.00516
Br3 0.00004 0.00277 -0.00249
Br4 -0.00001 -0.00048 0.00044
Br5 -0.00084 0.00112 0.00034
Br6 -0.00028 -0.00133 0.00015
Br7 -0.00187 0.00356 0.00730
Br8 0.00076 0.00024 0.00057
Br9 0.00029 0.00012 -0.00033
Br10 -0.00013 -0.00154 0.00115
Br11 0.00001 0.00073 0.00106
Br12 -0.00038 -0.00056 -0.00015
Br13 0.00051 0.00528 -0.00493
Br14 0.00020 -0.00027 -0.00112
Br15 -0.00045 -0.00005 0.00168
Br16 0.00068 -0.00011 0.00048
Br17 -0.00004 0.00104 0.00020
Br18 -0.00036 0.00025 0.00056
Br19 -0.00058 0.00132 -0.00006
Br20 -0.00043 -0.00210 0.00140
Br21 0.00081 0.00054 -0.00029
Br22 0.00125 -0.00078 -0.00120
Br23 -0.00120 -0.00060 0.00099
Br24 0.00018 0.00120 0.00072
Br25 0.00039 -0.00035 -0.00005
Br26 -0.00041 -0.00023 -0.00018
Br27 -0.00109 0.00099 -0.00220
Br28 0.00458 0.00669 0.00160
Br29 0.00021 0.00047 0.00106
Br30 0.00029 0.00048 -0.00096
Br31 -0.00040 0.00143 0.00069
Br32 0.00010 -0.00069 0.00081
Br33 0.00002 -0.00040 0.00017
Br34 -0.00015 0.00023 0.00010
Br35 0.00279 0.00072 0.00310
Br36 -0.00032 0.00120 -0.00036
Te1 -0.00058 0.00062 -0.00102
Te2 -0.00233 -0.00229 0.00387
Te3 0.00183 -0.00135 0.00057
Te4 0.00285 0.00133 -0.00285
Te5 0.00115 0.00072 -0.00336
Te6 0.00021 -0.00190 0.00021
Er1 -0.00018 0.00033 -0.00242
Er2 -0.00085 -0.00235 0.00245
Er3 0.00096 -0.00155 -0.00113
Er4 0.01541 0.05046 0.00198
Er5 -0.01668 0.01837 -0.00904
Er6 -0.00035 -0.00129 -0.00174

Cl2 moved by -0.00295 -0.01471 0.00000
Cl1 -0.00008 -0.00068 0.00092
Cl2 0.01309 0.09294 -0.00526
Cl3 -0.00614 0.00205 0.00046
Cl4 -0.00036 0.00043 0.00148
Cl5 0.00050 0.00040 0.00059
Cl6 0.00072 -0.00206 -0.00101
Cl7 -0.00147 -0.00121 0.00149
Cl8 -0.00007 -0.00074 0.00015
K1 0.00042 0.00090 -0.00060
K2 0.00036 -0.00155 -0.00005
Br1 -0.00533 -0.00005 0.00239
Br2 0.00520 -0.00632 0.00385
Br3 -0.00112 -0.00057 0.00272
Br4 -0.00025 -0.00063 0.00000
Br5 -0.00028 0.00067 -0.00042
Br6 -0.00046 -0.00225 -0.00009
Br7 0.00133 -0.00301 -0.00430
Br8 0.00002 0.00034 -0.00030
Br9 0.00107 -0.00138 0.00060
Br10 -0.00088 0.00138 -0.00146
Br11 -0.00030 0.00056 -0.00099
Br12 0.00019 -0.00013 0.00074
Br13 0.00059 -0.00589 0.00191
Br14 0.00061 -0.00044 -0.00229
Br15 -0.00051 0.00001 0.00105
Br16 0.00005 0.00066 0.00029
Br17 -0.00141 -0.00042 0.00012
Br18 -0.00031 -0.00015 0.00088
Br19 -0.00045 0.00054 0.00021
Br20 -0.00018 -0.00038 -0.00025
Br21 0.00101 0.00043 -0.00106
Br22 0.00060 -0.00104 -0.00070
Br23 -0.00085 0.00022 0.00072
Br24 0.00071 -0.00017 0.00091
Br25 -0.00148 -0.00174 -0.00012
Br26 -0.00131 0.00053 -0.00042
Br27 -0.00060 0.00061 -0.00176
Br28 -0.00688 -0.00873 -0.00410
Br29 0.00065 0.00006 -0.00091
Br30 -0.00079 -0.00042 0.00044
Br31 0.00017 0.00114 0.00108
Br32 -0.00017 -0.00129 0.00044
Br33 -0.00024 -0.00029 -0.00052
Br34 -0.00022 0.00033 0.00037
Br35 -0.00290 -0.00076 -0.00308
Br36 -0.00033 0.00023 0.00025
Te1 -0.00117 0.00206 0.00216
Te2 -0.00147 0.00168 -0.00285
Te3 0.00157 -0.00094 -0.00126
Te4 0.00223 0.00048 0.00421
Te5 0.00212 -0.00156 -0.00108
Te6 0.00252 0.00302 -0.00082
Er1 -0.00032 0.00073 0.00388
Er2 -0.00067 -0.00008 0.00109
Er3 0.00090 0.00031 -0.00139
Er4 -0.01693 -0.05139 -0.00292
Er5 0.01941 -0.01773 0.00679
Er6 -0.00014 0.00129 -0.00217

Cl2 moved by 0.00295 0.00002 0.01471
Cl1 -0.00005 -0.00019 0.00107
Cl2 -0.04733 0.01258 -0.04003
Cl3 0.00551 0.00060 -0.00228
Cl4 -0.00021 0.00073 0.00168
Cl5 0.00068 0.00076 0.00095
Cl6 0.00075 -0.00154 -0.00070
Cl7 -0.00147 -0.00102 0.00161
Cl8 -0.00021 -0.00015 0.00013
K1 0.00047 0.00034 -0.00026
K2 0.00037 -0.00034 -0.00111
Br1 0.00457 -0.00451 0.00111
Br2 -0.00072 -0.00365 -0.00221
Br3 -0.00179 -0.00158 0.00315
Br4 -0.00036 -0.00068 0.00038
Br5 -0.00087 0.00124 0.00021
Br6 -0.00021 -0.00128 0.00010
Br7 -0.00188 0.00625 0.00617
Br8 0.00095 0.00087 0.00044
Br9 0.00097 -0.00099 0.00032
Br10 0.00234 0.00077 0.00708
Br11 -0.00026 0.00076 0.00046
Br12 -0.00011 -0.00033 0.00047
Br13 0.00065 -0.00222 -0.00132
Br14 0.00019 -0.00031 -0.00125
Br15 -0.00051 0.00006 0.00225
Br16 0.00044 0.00016 0.00059
Br17 -0.00079 0.00024 0.00003
Br18 -0.00030 0.00004 0.00011
Br19 -0.00046 0.00079 -0.00031
Br20 -0.00032 -0.00149 0.00154
Br21 0.00069 0.00072 -0.00037
Br22 0.00071 -0.00107 -0.00093
Br23 -0.00096 -0.00017 0.00101
Br24 0.00030 0.00058 0.00074
Br25 -0.00087 -0.00118 -0.00022
Br26 -0.00060 0.00002 -0.00008
Br27 -0.00066 0.00077 -0.00158
Br28 0.00085 0.00147 -0.00035
Br29 0.00004 0.00066 0.00021
Br30 -0.00033 -0.00019 0.00007
Br31 -0.00008 0.00114 0.00085
Br32 0.00016 -0.00053 0.00078
Br33 -0.00012 -0.00010 -0.00004
Br34 -0.00008 0.00006 0.00013
Br35 0.00215 0.00231 0.00075
Br36 -0.00039 0.00065 0.00024
Te1 -0.00090 0.00012 -0.00043
Te2 -0.00241 0.00178 0.00035
Te3 0.00179 -0.00053 -0.00094
Te4 0.00416 0.00004 -0.00044
Te5 0.00139 -0.00022 -0.00446
Te6 0.00181 0.00042 0.00097
Er1 -0.00077 -0.00258 -0.00033
Er2 -0.00083 -0.00091 0.00125
Er3 0.00090 -0.00056 -0.00206
Er4 0.00094 0.00222 0.00673
Er5 0.03337 -0.01074 0.02042
Er6 -0.00030 -0.00010 -0.00265

Cl2 moved by -0.00295 -0.00002 -0.01471
Cl1 -0.00027 -0.00029 0.00071
Cl2 0.04504 -0.01368 0.04141
Cl3 -0.00677 -0.00138 0.00345
Cl4 -0.00016 0.00068 0.00117
Cl5 0.00072 0.00069 0.00032
Cl6 0.00054 -0.00173 -0.00115
Cl7 -0.00106 -0.00087 0.00093
Cl8 -0.00021 0.00007 -0.00034
K1 0.00044 0.00050 -0.00054
K2 0.00045 -0.00077 0.00065
Br1 -0.00335 0.00436 -0.00172
Br2 -0.00031 0.00801 0.00074
Br3 0.00076 0.00387 -0.00298
Br4 0.00009 -0.00043 0.00006
Br5 -0.00024 0.00055 -0.00029
Br6 -0.00053 -0.00230 -0.00003
Br7 0.00137 -0.00579 -0.00316
Br8 -0.00016 -0.00027 -0.00017
Br9 0.00039 -0.00027 -0.00005
Br10 -0.00323 -0.00091 -0.00708
Br11 -0.00002 0.00053 -0.00038
Br12 -0.00009 -0.00037 0.00011
Br13 0.00048 0.00136 -0.00160
Br14 0.00063 -0.00040 -0.00216
Br15 -0.00044 -0.00009 0.00049
Br16 0.00030 0.00038 0.00017
Br17 -0.00066 0.00039 0.00029
Br18 -0.00038 0.00005 0.00133
Br19 -0.00056 0.00107 0.00045
Br20 -0.00028 -0.00100 -0.00038
Br21 0.00112 0.00025 -0.00098
Br22 0.00115 -0.00076 -0.00096
Br23 -0.00109 -0.00020 0.00071
Br24 0.00060 0.00047 0.00089
Br25 -0.00021 -0.00090 0.00005
Br26 -0.00111 0.00027 -0.00051
Br27 -0.00103 0.00084 -0.00237
Br28 -0.00300 -0.00328 -0.00210
Br29 0.00081 -0.00013 -0.00007
Br30 -0.00017 0.00026 -0.00058
Br31 -0.00016 0.00143 0.00092
Br32 -0.00023 -0.00145 0.00046
Br33 -0.00009 -0.00060 -0.00030
Br34 -0.00028 0.00050 0.00034
Br35 -0.00231 -0.00234 -0.00079
Br36 -0.00025 0.00078 -0.00034
Te1 -0.00085 0.00254 0.00158
Te2 -0.00136 -0.00244 0.00063
Te3 0.00162 -0.00175 0.00025
Te4 0.00087 0.00180 0.00174
Te5 0.00188 -0.00062 0.00001
Te6 0.00091 0.00068 -0.00156
Er1 0.00026 0.00357 0.00181
Er2 -0.00069 -0.00152 0.00229
Er3 0.00095 -0.00069 -0.00046
Er4 -0.00051 0.00058 -0.00715
Er5 -0.02911 0.01066 -0.02244
Er6 -0.00019 0.00009 -0.00126

Cl3 moved by 0.01500 0.00000 0.00003
Cl1 -0.00015 -0.00043 0.00087
Cl2 0.01396 0.00203 0.00431
Cl3 -0.07030 0.03047 0.00517
Cl4 -0.00025 0.00059 0.00139
Cl5 0.00062 0.00058 0.00055
Cl6 0.00066 -0.00184 -0.00102
Cl7 -0.00129 -0.00103 0.00129
Cl8 -0.00014 -0.00031 -0.00003
K1 0.00045 0.00064 -0.00052
K2 0.00032 -0.00096 0.00012
Br1 -0.00180 0.00024 0.00417
Br2 0.01045 0.00467 0.00256
Br3 0.00115 -0.00140 0.00080
Br4 -0.00004 -0.00060 0.00019
Br5 -0.00010 0.00062 -0.00034
Br6 -0.00045 -0.00209 0.00000
Br7 0.00525 -0.00070 -0.00091
Br8 0.00010 0.00016 -0.00011
Br9 0.00105 -0.00115 0.00028
Br10 0.00187 -0.00184 -0.00628
Br11 -0.00025 0.00060 -0.00049
Br12 0.00008 -0.00029 0.00049
Br13 0.00055 -0.00038 -0.00149
Br14 0.00051 -0.00039 -0.00195
Br15 -0.00046 -0.00010 0.00092
Br16 0.00023 0.00044 0.00028
Br17 -0.00094 0.00008 0.00018
Br18 -0.00032 -0.00005 0.00092
Br19 -0.00049 0.00079 0.00021
Br20 -0.00050 -0.00075 0.00000
Br21 0.00113 0.00020 -0.00104
Br22 0.00080 -0.00092 -0.00090
Br23 -0.00097 -0.00004 0.00076
Br24 0.00061 0.00026 0.00086
Br25 -0.00068 -0.00118 -0.00005
Br26 -0.00113 0.00035 -0.00039
Br27 -0.00077 0.00075 -0.00196
Br28 -0.00273 -0.00434 -0.00163
Br29 0.00071 0.00002 -0.00004
Br30 -0.00035 -0.00009 -0.00017
Br31 0.00000 0.00121 0.00097
Br32 -0.00017 -0.00135 0.00047
Br33 -0.00016 -0.00040 -0.00030
Br34 -0.00020 0.00029 0.00034
Br35 -0.00030 -0.00167 -0.00143
Br36 -0.00030 0.00054 0.00001
Te1 -0.00098 0.00201 0.00109
Te2 -0.00236 0.00088 0.00086
Te3 0.00151 -0.00110 -0.00071
Te4 0.00220 0.00115 0.00262
Te5 0.00183 -0.00087 -0.00103
Te6 0.00152 0.00154 -0.00082
Er1 0.00002 0.00227 0.00202
Er2 -0.00078 -0.00093 0.00156
Er3 0.00093 -0.00025 -0.00114
Er4 0.02663 -0.02179 0.01080
Er5 0.01441 -0.00472 -0.02043
Er6 -0.00019 0.00055 -0.00191

Cl3 moved by -0.01500 0.00000 -0.00003
Cl1 -0.00017 -0.00005 0.00091
Cl2 -0.01446 -0.00349 -0.00250
Cl3 0.06744 -0.02978 -0.00622
Cl4 -0.00012 0.00082 0.00145
Cl5 0.00078 0.00086 0.00072
Cl6 0.00064 -0.00143 -0.00084
Cl7 -0.00124 -0.00085 0.00126
Cl8 -0.00027 0.00022 -0.00018
K1 0.00046 0.00021 -0.00029
K2 0.00050 -0.00016 -0.00058
Br1 0.00296 -0.00036 -0.00487
Br2 -0.01139 -0.00032 -0.00393
Br3 -0.00226 0.00366 -0.00056
Br4 -0.00023 -0.00051 0.00025
Br5 -0.00101 0.00116 0.00026
Br6 -0.00029 -0.00149 0.00007
Br7 -0.00576 0.00124 0.00391
Br8 0.00069 0.00044 0.00038
Br9 0.00030 -0.00012 0.00000
Br10 -0.00288 0.00173 0.00607
Br11 -0.00004 0.00069 0.00056
Br12 -0.00027 -0.00040 0.00009
Br13 0.00058 -0.00047 -0.00144
Br14 0.00031 -0.00032 -0.00146
Br15 -0.00050 0.00006 0.00183
Br16 0.00050 0.00010 0.00048
Br17 -0.00051 0.00054 0.00014
Br18 -0.00035 0.00015 0.00052
Br19 -0.00054 0.00106 -0.00007
Br20 -0.00011 -0.00173 0.00119
Br21 0.00068 0.00077 -0.00031
Br22 0.00105 -0.00091 -0.00100
Br23 -0.00108 -0.00033 0.00095
Br24 0.00029 0.00078 0.00077
Br25 -0.00041 -0.00090 -0.00012
Br26 -0.00059 -0.00005 -0.00021
Br27 -0.00092 0.00086 -0.00199
Br28 0.00048 0.00249 -0.00086
Br29 0.00015 0.00051 0.00018
Br30 -0.00015 0.00015 -0.00034
Br31 -0.00023 0.00136 0.00080
Br32 0.00010 -0.00063 0.00077
Br33 -0.00006 -0.00029 -0.00005
Br34 -0.00017 0.00026 0.00013
Br35 0.00014 0.00162 0.00136
Br36 -0.00035 0.00089 -0.00011
Te1 -0.00077 0.00065 0.00005
Te2 -0.00141 -0.00150 0.00011
Te3 0.00189 -0.00117 0.00002
Te4 0.00284 0.00066 -0.00129
Te5 0.00145 0.00003 -0.00344
Te6 0.00122 -0.00043 0.00023
Er1 -0.00055 -0.00128 -0.00053
Er2 -0.00074 -0.00150 0.00198
Er3 0.00092 -0.00099 -0.00139
Er4 -0.02421 0.02284 -0.01020
Er5 -0.01205 0.00521 0.01936
Er6 -0.00029 -0.00055 -0.00201

Cl3 moved by 0.00295 0.01471 0.00000
Cl1 -0.00021 -0.00001 0.00086
Cl2 0.00243 -0.00262 0.00253
Cl3 0.01505 -0.03202 0.01495
Cl4 -0.00009 0.00085 0.00137
Cl5 0.00081 0.00088 0.00064
Cl6 0.00060 -0.00141 -0.00090
Cl7 -0.00114 -0.00080 0.00113
Cl8 -0.00029 0.00036 -0.00026
K1 0.00047 0.00016 -0.00027
K2 0.00039 -0.00008 -0.00014
Br1 0.00059 -0.00212 -0.00291
Br2 -0.00238 0.00229 -0.00367
Br3 -0.00246 0.00368 -0.00081
Br4 0.00000 -0.00051 0.00030
Br5 -0.00064 0.00094 0.00015
Br6 -0.00031 -0.00157 0.00007
Br7 -0.00044 0.00021 0.00267
Br8 0.00064 0.00021 0.00040
Br9 0.00028 0.00000 -0.00005
Br10 -0.00060 0.00004 0.00017
Br11 0.00004 0.00066 0.00067
Br12 -0.00028 -0.00047 0.00009
Br13 0.00058 -0.00061 -0.00170
Br14 0.00033 -0.00032 -0.00148
Br15 -0.00045 -0.00004 0.00137
Br16 0.00053 0.00008 0.00041
Br17 -0.00038 0.00068 0.00018
Br18 -0.00040 0.00031 0.00065
Br19 -0.00053 0.00111 -0.00008
Br20 -0.00039 -0.00194 0.00151
Br21 0.00071 0.00063 -0.00025
Br22 0.00120 -0.00083 -0.00103
Br23 -0.00114 -0.00042 0.00092
Br24 0.00024 0.00092 0.00076
Br25 -0.00027 -0.00074 -0.00012
Br26 -0.00061 -0.00007 -0.00028
Br27 -0.00099 0.00090 -0.00212
Br28 -0.00291 0.00702 -0.00174
Br29 0.00014 0.00036 0.00038
Br30 -0.00008 0.00020 -0.00047
Br31 -0.00030 0.00149 0.00088
Br32 0.00009 -0.00073 0.00084
Br33 -0.00009 -0.00053 0.00004
Br34 -0.00017 0.00022 0.00016
Br35 -0.00155 0.00263 0.00496
Br36 -0.00033 0.00099 -0.00023
Te1 -0.00085 0.00095 -0.00002
Te2 -0.00177 -0.00223 0.00066
Te3 0.00173 -0.00120 0.00018
Te4 0.00188 0.00157 -0.00232
Te5 0.00138 0.00015 -0.00245
Te6 0.00096 -0.00113 0.00027
Er1 0.00046 0.00052 -0.00167
Er2 -0.00070 -0.00189 0.00222
Er3 0.00094 -0.00111 -0.00113
Er4 -0.01306 0.01865 -0.00718
Er5 0.00363 0.00639 -0.00732
Er6 -0.00029 -0.00068 -0.00180

Cl3 moved by -0.00295 -0.01471 0.00000
Cl1 -0.00011 -0.00047 0.00092
Cl2 -0.00299 0.00107 -0.00084
Cl3 -0.01682 0.03129 -0.01351
Cl4 -0.00028 0.00056 0.00148
Cl5 0.00060 0.00056 0.00063
Cl6 0.00069 -0.00185 -0.00096
Cl7 -0.00139 -0.00109 0.00142
Cl8 -0.00012 -0.00044 0.00005
K1 0.00044 0.00068 -0.00055
K2 0.00043 -0.00103 -0.00032
Br1 0.00060 0.00202 0.00223
Br2 0.00132 0.00204 0.00227
Br3 0.00133 -0.00142 0.00105
Br4 -0.00027 -0.00060 0.00014
Br5 -0.00048 0.00085 -0.00023
Br6 -0.00042 -0.00201 0.00000
Br7 -0.00013 0.00038 0.00041
Br8 0.00014 0.00037 -0.00013
Br9 0.00108 -0.00126 0.00032
Br10 -0.00037 -0.00019 -0.00048
Br11 -0.00033 0.00063 -0.00060
Br12 0.00009 -0.00023 0.00049
Br13 0.00055 -0.00024 -0.00122
Br14 0.00048 -0.00039 -0.00194
Br15 -0.00051 0.00000 0.00137
Br16 0.00020 0.00046 0.00035
Br17 -0.00107 -0.00006 0.00014
Br18 -0.00027 -0.00022 0.00079
Br19 -0.00049 0.00075 0.00023
Br20 -0.00022 -0.00054 -0.00034
Br21 0.00110 0.00034 -0.00109
Br22 0.00066 -0.00100 -0.00087
Br23 -0.00091 0.00004 0.00079
Br24 0.00065 0.00013 0.00086
Br25 -0.00081 -0.00135 -0.00005
Br26 -0.00111 0.00036 -0.00032
Br27 -0.00070 0.00071 -0.00183
Br28 0.00078 -0.00914 -0.00068
Br29 0.00071 0.00016 -0.00023
Br30 -0.00042 -0.00013 -0.00005
Br31 0.00006 0.00109 0.00089
Br32 -0.00016 -0.00125 0.00040
Br33 -0.00012 -0.00017 -0.00039
Br34 -0.00020 0.00033 0.00031
Br35 0.00133 -0.00261 -0.00489
Br36 -0.00032 0.00044 0.00013
Te1 -0.00090 0.00172 0.00116
Te2 -0.00200 0.00157 0.00031
Te3 0.00168 -0.00108 -0.00087
Te4 0.00318 0.00023 0.00363
Te5 0.00189 -0.00099 -0.00199
Te6 0.00176 0.00224 -0.00088
Er1 -0.00096 0.00051 0.00313
Er2 -0.00082 -0.00055 0.00133
Er3 0.00091 -0.00013 -0.00138
Er4 0.01384 -0.01587 0.00679
Er5 -0.00062 -0.00590 0.00473
Er6 -0.00019 0.00068 -0.00211

Cl3 moved by 0.00295 0.00002 0.01471
Cl1 -0.00002 -0.00021 0.00110
Cl2 0.00038 0.00032 -0.00096
Cl3 -0.00781 0.01876 -0.09455
Cl4 -0.00023 0.00072 0.00173
Cl5 0.00065 0.00072 0.00097
Cl6 0.00077 -0.00153 -0.00068
Cl7 -0.00156 -0.00107 0.00174
Cl8 -0.00017 -0.00027 0.00019
K1 0.00047 0.00041 -0.00030
K2 0.00053 -0.00054 -0.00085
Br1 0.00437 -0.00426 0.01034
Br2 -0.00026 0.00063 -0.00001
Br3 0.00129 -0.00229 0.00033
Br4 -0.00051 -0.00080 0.00043
Br5 -0.00088 0.00125 0.00007
Br6 -0.00021 -0.00134 0.00011
Br7 0.00013 0.00154 0.00018
Br8 0.00085 0.00081 0.00042
Br9 0.00133 -0.00145 0.00037
Br10 -0.00175 0.00216 0.00555
Br11 -0.00014 0.00078 -0.00007
Br12 0.00000 -0.00033 0.00062
Br13 0.00077 -0.00039 -0.00202
Br14 0.00015 -0.00029 -0.00114
Br15 -0.00088 -0.00011 0.00360
Br16 0.00056 0.00004 0.00056
Br17 -0.00082 0.00020 0.00002
Br18 -0.00025 0.00000 0.00008
Br19 -0.00045 0.00074 -0.00029
Br20 0.00013 -0.00036 0.00820
Br21 0.00071 0.00079 -0.00018
Br22 0.00056 -0.00109 -0.00099
Br23 -0.00105 -0.00026 0.00108
Br24 0.00031 0.00052 0.00074
Br25 -0.00091 -0.00120 -0.00024
Br26 -0.00093 0.00023 -0.00009
Br27 -0.00057 0.00087 -0.00140
Br28 -0.00205 -0.00124 -0.00357
Br29 -0.00007 0.00066 0.00026
Br30 -0.00023 -0.00006 -0.00014
Br31 -0.00009 0.00089 0.00077
Br32 0.00023 -0.00053 0.00087
Br33 0.00001 0.00023 -0.00021
Br34 -0.00007 0.00003 0.00023
Br35 -0.00041 0.00361 0.00216
Br36 -0.00038 0.00058 0.00031
Te1 -0.00099 0.00024 -0.00065
Te2 -0.00235 0.00254 0.00199
Te3 0.00182 -0.00035 -0.00154
Te4 0.00276 -0.00250 0.00025
Te5 0.00197 0.00006 -0.00728
Te6 0.00186 0.00064 0.00098
Er1 -0.00049 -0.00219 -0.00088
Er2 -0.00106 -0.00076 0.00106
Er3 0.00093 -0.00053 -0.00220
Er4 0.02692 -0.01677 0.02413
Er5 -0.02257 0.00178 0.05152
Er6 -0.00028 0.00002 -0.00275

Cl3 moved by -0.00295 -0.00002 -0.01471
Cl1 -0.00030 -0.00027 0.00068
Cl2 -0.00103 -0.00185 0.00259
Cl3 0.00757 -0.01915 0.09345
Cl4 -0.00014 0.00069 0.00112
Cl5 0.00076 0.00073 0.00031
Cl6 0.00052 -0.00173 -0.00117
Cl7 -0.00096 -0.00081 0.00080
Cl8 -0.00024 0.00018 -0.00040
K1 0.00043 0.00044 -0.00051
K2 0.00029 -0.00058 0.00038
Br1 -0.00309 0.00400 -0.01065
Br2 -0.00080 0.00374 -0.00146
Br3 -0.00242 0.00457 -0.00005
Br4 0.00024 -0.00032 0.00001
Br5 -0.00023 0.00054 -0.00015
Br6 -0.00052 -0.00224 -0.00004
Br7 -0.00070 -0.00096 0.00292
Br8 -0.00007 -0.00022 -0.00016
Br9 0.00002 0.00020 -0.00010
Br10 0.00077 -0.00228 -0.00576
Br11 -0.00014 0.00051 0.00016
Br12 -0.00019 -0.00037 -0.00005
Br13 0.00036 -0.00046 -0.00090
Br14 0.00067 -0.00042 -0.00228
Br15 -0.00007 0.00009 -0.00091
Br16 0.00017 0.00050 0.00020
Br17 -0.00063 0.00043 0.00030
Br18 -0.00042 0.00010 0.00136
Br19 -0.00057 0.00111 0.00043
Br20 -0.00075 -0.00216 -0.00731
Br21 0.00110 0.00018 -0.00117
Br22 0.00130 -0.00074 -0.00090
Br23 -0.00100 -0.00010 0.00063
Br24 0.00058 0.00052 0.00088
Br25 -0.00017 -0.00088 0.00006
Br26 -0.00078 0.00006 -0.00051
Br27 -0.00112 0.00073 -0.00256
Br28 -0.00014 -0.00055 0.00113
Br29 0.00093 -0.00013 -0.00013
Br30 -0.00027 0.00013 -0.00037
Br31 -0.00014 0.00168 0.00100
Br32 -0.00030 -0.00144 0.00037
Br33 -0.00022 -0.00093 -0.00013
Br34 -0.00030 0.00052 0.00023
Br35 0.00022 -0.00363 -0.00221
Br36 -0.00027 0.00085 -0.00041
Te1 -0.00076 0.00243 0.00181
Te2 -0.00142 -0.00320 -0.00104
Te3 0.00159 -0.00191 0.00086
Te4 0.00229 0.00437 0.00103
Te5 0.00128 -0.00091 0.00291
Te6 0.00087 0.00045 -0.00156
Er1 -0.00004 0.00319 0.00238
Er2 -0.00045 -0.00168 0.00248
Er3 0.00093 -0.00071 -0.00032
Er4 -0.02555 0.01878 -0.02459
Er5 0.02353 -0.00109 -0.05150
Er6 -0.00021 -0.00002 -0.00116

Cl4 moved by 0.01500 0.00000 0.00003
Cl1 0.01296 -0.00273 0.00418
Cl2 -0.00030 -0.00058 0.00081
Cl3 -0.00066 -0.00026 0.00055
Cl4 -0.06639 -0.02823 0.00564
Cl5 -0.00261 0.00059 0.00592
Cl6 0.01271 -0.00432 0.00298
Cl7 0.00489 0.00034 -0.00175
Cl8 0.00195 0.00253 -0.00686
K1 0.00033 0.00084 0.00007
K2 0.00040 -0.00077 -0.00035
Br1 0.00053 0.00004 -0.00038
Br2 -0.00050 0.00236 -0.00079
Br3 -0.00063 0.00141 0.00011
Br4 0.00013 -0.00043 0.00003
Br5 -0.00051 0.00095 -0.00006
Br6 0.00146 0.00083 0.00064
Br7 -0.00031 0.00037 0.00156
Br8 0.00081 0.00084 0.00030
Br9 0.00034 -0.00049 -0.00012
Br10 -0.00042 0.00016 -0.00005
Br11 0.00004 0.00062 0.00024
Br12 -0.00017 -0.00033 -0.00013
Br13 0.00067 -0.00038 -0.00172
Br14 0.00040 -0.00041 -0.00175
Br15 -0.00047 0.00009 0.00155
Br16 0.00016 0.00049 0.00039
Br17 -0.00084 0.00015 0.00006
Br18 -0.00034 0.00007 0.00028
Br19 -0.00082 0.00044 -0.00028
Br20 -0.00029 -0.00112 0.00074
Br21 0.00078 0.00048 -0.00062
Br22 0.00114 -0.00066 -0.00130
Br23 -0.00087 0.00008 0.00090
Br24 0.00050 0.00038 0.00073
Br25 -0.00079 -0.00122 -0.00016
Br26 -0.00101 0.00031 -0.00027
Br27 -0.00283 0.00436 -0.00229
Br28 -0.00104 -0.00089 -0.00119
Br29 0.00033 0.00037 0.00016
Br30 0.00003 0.00028 -0.00036
Br31 -0.00027 0.00167 0.00071
Br32 0.00009 -0.00092 0.00071
Br33 -0.00015 -0.00041 -0.00005
Br34 -0.00022 0.00025 0.00008
Br35 -0.00007 0.00015 0.00004
Br36 -0.00062 0.00243 -0.00153
Te1 -0.00138 0.00012 0.00097
Te2 -0.00193 -0.00098 0.00103
Te3 0.00164 -0.00105 0.00147
Te4 0.00240 0.00093 0.00023
Te5 0.00179 -0.00144 -0.00273
Te6 0.00153 0.00097 0.00072
Er1 -0.00030 0.00028 0.00051
Er2 -0.00048 -0.00326 0.00313
Er3 0.02487 0.02068 0.00837
Er4 0.00024 0.00101 -0.00015
Er5 0.00145 -0.00030 -0.00108
Er6 0.01269 0.00331 -0.01987

Cl4 moved by -0.01500 0.00000 -0.00003
Cl1 -0.01318 0.00218 -0.00228
Cl2 -0.00032 -0.00094 0.00086
Cl3 -0.00053 -0.00049 0.00061
Cl4 0.06435 0.02822 -0.00491
Cl5 0.00397 0.00083 -0.00470
Cl6 -0.01132 0.00105 -0.00476
Cl7 -0.00736 -0.00217 0.00422
Cl8 -0.00239 -0.00263 0.00667
K1 0.00058 0.00001 -0.00087
K2 0.00042 -0.00035 -0.00011
Br1 0.00067 -0.00017 -0.00026
Br2 -0.00052 0.00199 -0.00064
Br3 -0.00046 0.00082 0.00016
Br4 -0.00039 -0.00068 0.00041
Br5 -0.00061 0.00084 -0.00002
Br6 -0.00223 -0.00445 -0.00059
Br7 -0.00024 0.00022 0.00151
Br8 -0.00003 -0.00025 -0.00003
Br9 0.00102 -0.00078 0.00039
Br10 -0.00057 -0.00028 -0.00018
Br11 -0.00033 0.00067 -0.00016
Br12 -0.00002 -0.00036 0.00072
Br13 0.00047 -0.00047 -0.00121
Br14 0.00042 -0.00030 -0.00167
Br15 -0.00049 -0.00012 0.00119
Br16 0.00057 0.00005 0.00037
Br17 -0.00060 0.00047 0.00026
Br18 -0.00033 0.00002 0.00116
Br19 -0.00019 0.00140 0.00046
Br20 -0.00032 -0.00136 0.00042
Br21 0.00103 0.00049 -0.00072
Br22 0.00072 -0.00117 -0.00060
Br23 -0.00118 -0.00045 0.00081
Br24 0.00040 0.00066 0.00089
Br25 -0.00030 -0.00087 -0.00001
Br26 -0.00072 -0.00002 -0.00033
Br27 0.00108 -0.00279 -0.00169
Br28 -0.00116 -0.00099 -0.00126
Br29 0.00052 0.00015 -0.00002
Br30 -0.00053 -0.00022 -0.00015
Br31 0.00004 0.00091 0.00105
Br32 -0.00016 -0.00105 0.00053
Br33 -0.00007 -0.00028 -0.00029
Br34 -0.00015 0.00030 0.00038
Br35 -0.00011 -0.00019 -0.00008
Br36 0.00000 -0.00098 0.00138
Te1 -0.00037 0.00253 0.00016
Te2 -0.00184 0.00034 -0.00005
Te3 0.00174 -0.00121 -0.00216
Te4 0.00266 0.00090 0.00109
Te5 0.00148 0.00059 -0.00172
Te6 0.00121 0.00014 -0.00133
Er1 -0.00021 0.00072 0.00096
Er2 -0.00105 0.00084 0.00043
Er3 -0.02103 -0.02037 -0.00986
Er4 0.00019 0.00166 -0.00031
Er5 0.00135 0.00069 -0.00112
Er6 -0.01358 -0.00335 0.01702

Cl4 moved by 0.00295 0.01471 0.00000
Cl1 0.00238 -0.00308 0.00057
Cl2 -0.00026 -0.00046 0.00084
Cl3 -0.00072 -0.00019 0.00061
Cl4 -0.04151 -0.04373 -0.01226
Cl5 -0.00031 -0.00151 0.00605
Cl6 0.00754 -0.00297 0.00347
Cl7 0.00149 -0.00085 -0.00098
Cl8 0.00060 0.00084 -0.00249
K1 0.00045 0.00109 -0.00034
K2 0.00039 -0.00091 -0.00043
Br1 0.00047 0.00010 -0.00033
Br2 -0.00048 0.00248 -0.00078
Br3 -0.00064 0.00146 0.00010
Br4 0.00008 -0.00047 -0.00008
Br5 -0.00066 0.00098 -0.00007
Br6 0.00221 0.00171 0.00109
Br7 -0.00042 0.00046 0.00168
Br8 0.00097 0.00115 0.00039
Br9 0.00028 -0.00064 -0.00024
Br10 -0.00036 0.00040 0.00005
Br11 0.00015 0.00053 0.00032
Br12 -0.00034 -0.00032 -0.00057
Br13 0.00069 -0.00036 -0.00183
Br14 0.00039 -0.00057 -0.00147
Br15 -0.00041 0.00033 0.00155
Br16 -0.00006 0.00073 0.00036
Br17 -0.00094 0.00005 0.00009
Br18 -0.00037 0.00003 0.00055
Br19 -0.00053 -0.00004 -0.00098
Br20 -0.00029 -0.00103 0.00084
Br21 0.00057 0.00057 -0.00057
Br22 0.00120 -0.00067 -0.00151
Br23 -0.00074 0.00034 0.00094
Br24 0.00058 0.00023 0.00071
Br25 -0.00091 -0.00134 -0.00015
Br26 -0.00115 0.00055 -0.00023
Br27 0.00050 0.01163 -0.00146
Br28 -0.00095 -0.00084 -0.00107
Br29 0.00021 0.00047 0.00032
Br30 0.00017 0.00025 -0.00062
Br31 -0.00034 0.00174 0.00055
Br32 0.00020 -0.00073 0.00066
Br33 -0.00015 -0.00045 -0.00004
Br34 -0.00023 0.00009 -0.00008
Br35 -0.00007 0.00034 0.00018
Br36 0.00115 0.00452 -0.00635
Te1 -0.00113 -0.00108 0.00048
Te2 -0.00189 -0.00099 0.00138
Te3 0.00242 0.00011 0.00348
Te4 0.00246 0.00087 -0.00011
Te5 0.00206 -0.00263 -0.00312
Te6 0.00171 0.00130 0.00027
Er1 -0.00037 -0.00029 0.00018
Er2 -0.00147 -0.00186 0.00485
Er3 0.02291 0.02453 0.00929
Er4 0.00024 0.00076 -0.00031
Er5 0.00146 -0.00066 -0.00123
Er6 0.00181 0.00805 -0.00217

Cl4 moved by -0.00295 -0.01471 0.00000
Cl1 -0.00273 0.00261 0.00121
Cl2 -0.00036 -0.00106 0.00082
Cl3 -0.00047 -0.00056 0.00055
Cl4 0.03953 0.04435 0.01464
Cl5 0.00170 0.00289 -0.00480
Cl6 -0.00615 -0.00029 -0.00528
Cl7 -0.00399 -0.00103 0.00352
Cl8 -0.00099 -0.00089 0.00219
K1 0.00046 -0.00025 -0.00047
K2 0.00043 -0.00021 -0.00003
Br1 0.00073 -0.00024 -0.00030
Br2 -0.00055 0.00188 -0.00065
Br3 -0.00045 0.00076 0.00017
Br4 -0.00034 -0.00064 0.00052
Br5 -0.00045 0.00080 -0.00001
Br6 -0.00302 -0.00537 -0.00107
Br7 -0.00013 0.00013 0.00139
Br8 -0.00020 -0.00057 -0.00013
Br9 0.00108 -0.00062 0.00052
Br10 -0.00063 -0.00053 -0.00028
Br11 -0.00043 0.00076 -0.00024
Br12 0.00015 -0.00038 0.00115
Br13 0.00044 -0.00049 -0.00110
Br14 0.00043 -0.00013 -0.00194
Br15 -0.00055 -0.00036 0.00119
Br16 0.00079 -0.00018 0.00041
Br17 -0.00050 0.00057 0.00023
Br18 -0.00030 0.00006 0.00088
Br19 -0.00049 0.00189 0.00115
Br20 -0.00032 -0.00145 0.00032
Br21 0.00125 0.00040 -0.00078
Br22 0.00066 -0.00115 -0.00038
Br23 -0.00131 -0.00071 0.00078
Br24 0.00032 0.00081 0.00092
Br25 -0.00017 -0.00075 -0.00003
Br26 -0.00056 -0.00026 -0.00037
Br27 -0.00213 -0.00970 -0.00244
Br28 -0.00125 -0.00105 -0.00139
Br29 0.00065 0.00006 -0.00019
Br30 -0.00067 -0.00018 0.00011
Br31 0.00010 0.00084 0.00122
Br32 -0.00027 -0.00125 0.00058
Br33 -0.00006 -0.00025 -0.00031
Br34 -0.00014 0.00046 0.00054
Br35 -0.00011 -0.00038 -0.00022
Br36 -0.00183 -0.00317 0.00639
Te1 -0.00062 0.00376 0.00065
Te2 -0.00189 0.00034 -0.00040
Te3 0.00099 -0.00233 -0.00418
Te4 0.00260 0.00097 0.00143
Te5 0.00120 0.00178 -0.00135
Te6 0.00102 -0.00019 -0.00086
Er1 -0.00015 0.00129 0.00130
Er2 -0.00004 -0.00060 -0.00132
Er3 -0.01958 -0.02518 -0.01119
Er4 0.00018 0.00192 -0.00014
Er5 0.00134 0.00106 -0.00096
Er6 -0.00220 -0.00804 -0.00194

Cl4 moved by 0.00295 0.00002 0.01471
Cl1 0.00034 -0.00133 -0.00075
Cl2 -0.00017 -0.00082 0.00106
Cl3 -0.00064 -0.00040 0.00088
Cl4 -0.00722 -0.01961 -0.09616
Cl5 0.00520 0.00603 0.01327
Cl6 0.00102 0.00009 -0.00044
Cl7 -0.00114 -0.00221 -0.00085
Cl8 -0.00127 -0.00311 0.00635
K1 0.00061 0.00041 -0.00099
K2 0.00043 -0.00051 -0.00011
Br1 0.00056 -0.00005 -0.00001
Br2 -0.00038 0.00205 -0.00047
Br3 -0.00040 0.00068 0.00020
Br4 -0.00045 -0.00088 0.00027
Br5 -0.00100 0.00116 0.00020
Br6 0.00143 0.00149 0.00018
Br7 -0.00062 0.00045 0.00201
Br8 0.00103 0.00110 0.00036
Br9 0.00121 -0.00111 0.00048
Br10 -0.00044 0.00015 0.00011
Br11 -0.00004 0.00064 0.00040
Br12 -0.00011 -0.00054 0.00019
Br13 0.00030 -0.00052 -0.00084
Br14 0.00063 -0.00035 -0.00232
Br15 -0.00038 0.00003 0.00078
Br16 0.00027 0.00038 0.00024
Br17 -0.00052 0.00056 0.00033
Br18 -0.00070 0.00025 0.00317
Br19 0.00008 -0.00001 0.00857
Br20 -0.00024 -0.00106 0.00023
Br21 0.00053 0.00066 -0.00074
Br22 0.00074 -0.00118 -0.00042
Br23 -0.00116 -0.00020 0.00078
Br24 0.00040 0.00064 0.00102
Br25 -0.00066 -0.00114 0.00011
Br26 -0.00120 0.00028 -0.00045
Br27 -0.00179 0.00156 -0.00446
Br28 -0.00085 -0.00100 -0.00065
Br29 0.00047 0.00034 0.00016
Br30 -0.00080 -0.00038 0.00002
Br31 0.00020 0.00079 0.00120
Br32 -0.00003 -0.00058 0.00049
Br33 0.00001 -0.00015 -0.00020
Br34 -0.00003 -0.00041 0.00018
Br35 -0.00014 0.00010 0.00032
Br36 -0.00080 -0.00372 0.00297
Te1 -0.00127 -0.00151 0.00213
Te2 -0.00203 0.00073 -0.00088
Te3 0.00170 0.00257 -0.00047
Te4 0.00278 0.00009 -0.00062
Te5 0.00210 -0.00051 -0.00099
Te6 0.00172 -0.00001 -0.00544
Er1 -0.00059 0.00004 0.00007
Er2 -0.00095 0.00181 -0.00034
Er3 0.02547 0.01579 0.02335
Er4 0.00021 0.00128 -0.00116
Er5 0.00136 0.00024 -0.00184
Er6 -0.02276 0.00091 0.04949

Cl4 moved by -0.00295 -0.00002 -0.01471
Cl1 -0.00068 0.00085 0.00249
Cl2 -0.00045 -0.00071 0.00061
Cl3 -0.00055 -0.00035 0.00027
Cl4 0.00776 0.02055 0.09662
Cl5 -0.00369 -0.00444 -0.01161
Cl6 0.00023 -0.00336 -0.00146
Cl7 -0.00141 0.00033 0.00344
Cl8 0.00087 0.00301 -0.00653
K1 0.00029 0.00043 0.00018
K2 0.00039 -0.00060 -0.00035
Br1 0.00064 -0.00008 -0.00063
Br2 -0.00064 0.00231 -0.00095
Br3 -0.00069 0.00155 0.00006
Br4 0.00019 -0.00023 0.00017
Br5 -0.00011 0.00063 -0.00028
Br6 -0.00219 -0.00513 -0.00011
Br7 0.00007 0.00014 0.00106
Br8 -0.00026 -0.00052 -0.00010
Br9 0.00015 -0.00016 -0.00022
Br10 -0.00055 -0.00028 -0.00034
Br11 -0.00025 0.00065 -0.00034
Br12 -0.00009 -0.00016 0.00040
Br13 0.00084 -0.00033 -0.00210
Br14 0.00019 -0.00036 -0.00108
Br15 -0.00058 -0.00007 0.00196
Br16 0.00047 0.00016 0.00053
Br17 -0.00094 0.00006 0.00000
Br18 0.00004 -0.00016 -0.00178
Br19 -0.00111 0.00191 -0.00874
Br20 -0.00037 -0.00142 0.00092
Br21 0.00129 0.00030 -0.00060
Br22 0.00111 -0.00065 -0.00148
Br23 -0.00089 -0.00017 0.00093
Br24 0.00050 0.00040 0.00060
Br25 -0.00042 -0.00095 -0.00028
Br26 -0.00051 0.00001 -0.00015
Br27 0.00010 -0.00006 0.00052
Br28 -0.00135 -0.00088 -0.00181
Br29 0.00039 0.00018 -0.00002
Br30 0.00030 0.00045 -0.00054
Br31 -0.00044 0.00178 0.00057
Br32 -0.00004 -0.00140 0.00075
Br33 -0.00022 -0.00054 -0.00015
Br34 -0.00034 0.00098 0.00029
Br35 -0.00005 -0.00014 -0.00036
Br36 0.00014 0.00512 -0.00308
Te1 -0.00048 0.00419 -0.00102
Te2 -0.00174 -0.00136 0.00188
Te3 0.00169 -0.00489 -0.00027
Te4 0.00229 0.00173 0.00196
Te5 0.00116 -0.00031 -0.00346
Te6 0.00100 0.00113 0.00493
Er1 0.00008 0.00097 0.00140
Er2 -0.00058 -0.00423 0.00391
Er3 -0.02267 -0.01638 -0.02585
Er4 0.00022 0.00140 0.00071
Er5 0.00144 0.00016 -0.00036
Er6 0.02047 -0.00109 -0.05114

Cl5 moved by 0.01500 0.00000 0.00003
Cl1 0.01726 -0.00310 0.00243
Cl2 -0.00030 -0.00056 0.00081
Cl3 -0.00067 -0.00025 0.00054
Cl4 -0.00344 0.00036 0.00667
Cl5 -0.07436 -0.02695 -0.00508
Cl6 0.01326 -0.00452 0.00034
Cl7 0.00373 -0.00061 -0.00503
Cl8 0.00399 0.00356 -0.00392
K1 0.00052 0.00085 -0.00008
K2 0.00039 -0.00082 -0.00030
Br1 0.00053 0.00004 -0.00037
Br2 -0.00050 0.00235 -0.00077
Br3 -0.00065 0.00146 0.00009
Br4 0.00008 -0.00040 0.00000
Br5 -0.00047 0.00265 0.00140
Br6 -0.00041 -0.00190 -0.00009
Br7 -0.00037 0.00047 0.00163
Br8 0.00042 0.00041 0.00017
Br9 0.00029 -0.00052 -0.00018
Br10 -0.00045 0.00011 -0.00008
Br11 0.00015 -0.00051 -0.00037
Br12 -0.00007 -0.00026 -0.00012
Br13 0.00071 -0.00037 -0.00182
Br14 0.00028 -0.00038 -0.00137
Br15 -0.00050 0.00002 0.00152
Br16 0.00020 0.00047 0.00039
Br17 -0.00084 0.00015 0.00008
Br18 -0.00042 0.00010 0.00044
Br19 -0.00040 0.00056 -0.00023
Br20 -0.00036 -0.00106 0.00059
Br21 0.00087 0.00048 -0.00059
Br22 0.00111 -0.00071 -0.00132
Br23 -0.00087 0.00005 0.00088
Br24 0.00049 0.00038 0.00076
Br25 -0.00079 -0.00122 -0.00017
Br26 -0.00102 0.00033 -0.00030
Br27 -0.00255 0.00160 -0.00278
Br28 -0.00105 -0.00087 -0.00111
Br29 0.00031 0.00032 0.00015
Br30 0.00015 0.00042 -0.00049
Br31 -0.00032 0.00169 0.00069
Br32 0.00003 -0.00095 0.00068
Br33 -0.00017 -0.00058 -0.00011
Br34 -0.00022 0.00028 0.00013
Br35 -0.00007 0.00015 0.00000
Br36 -0.00048 0.00372 -0.00063
Te1 -0.00071 0.00127 -0.00004
Te2 -0.00195 -0.00106 0.00133
Te3 0.00105 -0.00123 0.00088
Te4 0.00385 0.00030 0.00002
Te5 0.00182 -0.00124 -0.00248
Te6 0.00166 0.00099 0.00035
Er1 -0.00022 0.00020 0.00064
Er2 -0.00044 -0.00357 0.00378
Er3 0.00658 0.00530 -0.01054
Er4 0.00024 0.00095 -0.00025
Er5 0.00145 -0.00028 -0.00104
Er6 0.03365 0.02194 0.01424

Cl5 moved by -0.01500 0.00000 -0.00003
Cl1 -0.01770 0.00256 -0.00077
Cl2 -0.00032 -0.00097 0.00086
Cl3 -0.00051 -0.00050 0.00062
Cl4 0.00314 0.00107 -0.00376
Cl5 0.07832 0.03002 0.00863
Cl6 -0.01195 0.00133 -0.00230
Cl7 -0.00624 -0.00126 0.00759
Cl8 -0.00449 -0.00374 0.00379
K1 0.00038 0.00000 -0.00072
K2 0.00043 -0.00029 -0.00017
Br1 0.00067 -0.00018 -0.00027
Br2 -0.00053 0.00201 -0.00066
Br3 -0.00044 0.00076 0.00017
Br4 -0.00034 -0.00071 0.00044
Br5 -0.00064 -0.00083 -0.00146
Br6 -0.00033 -0.00168 0.00016
Br7 -0.00017 0.00012 0.00144
Br8 0.00036 0.00018 0.00010
Br9 0.00107 -0.00074 0.00045
Br10 -0.00053 -0.00024 -0.00015
Br11 -0.00044 0.00180 0.00043
Br12 -0.00012 -0.00044 0.00071
Br13 0.00042 -0.00048 -0.00110
Br14 0.00054 -0.00033 -0.00205
Br15 -0.00046 -0.00006 0.00122
Br16 0.00054 0.00007 0.00037
Br17 -0.00060 0.00047 0.00024
Br18 -0.00025 0.00000 0.00099
Br19 -0.00062 0.00130 0.00038
Br20 -0.00025 -0.00143 0.00057
Br21 0.00095 0.00049 -0.00076
Br22 0.00074 -0.00112 -0.00057
Br23 -0.00118 -0.00042 0.00083
Br24 0.00041 0.00067 0.00087
Br25 -0.00029 -0.00087 0.00000
Br26 -0.00071 -0.00003 -0.00030
Br27 0.00086 -0.00001 -0.00112
Br28 -0.00115 -0.00101 -0.00135
Br29 0.00055 0.00020 -0.00002
Br30 -0.00066 -0.00036 -0.00002
Br31 0.00009 0.00087 0.00108
Br32 -0.00010 -0.00102 0.00056
Br33 -0.00005 -0.00013 -0.00024
Br34 -0.00014 0.00027 0.00033
Br35 -0.00012 -0.00019 -0.00004
Br36 -0.00014 -0.00231 0.00054
Te1 -0.00104 0.00140 0.00119
Te2 -0.00181 0.00042 -0.00036
Te3 0.00234 -0.00106 -0.00158
Te4 0.00124 0.00156 0.00133
Te5 0.00145 0.00040 -0.00198
Te6 0.00106 0.00011 -0.00094
Er1 -0.00030 0.00081 0.00083
Er2 -0.00110 0.00117 -0.00026
Er3 -0.00443 -0.00645 0.00726
Er4 0.00018 0.00174 -0.00020
Er5 0.00135 0.00068 -0.00116
Er6 -0.03693 -0.02364 -0.01970

Cl5 moved by 0.00295 0.01471 0.00000
Cl1 0.00602 -0.00004 0.00520
Cl2 -0.00025 -0.00042 0.00085
Cl3 -0.00075 -0.00016 0.00059
Cl4 -0.00095 -0.00152 0.00772
Cl5 -0.04150 -0.03735 -0.01205
Cl6 0.00491 -0.00465 -0.00154
Cl7 0.00133 -0.00050 -0.00237
Cl8 0.00286 0.00157 -0.00281
K1 0.00048 0.00089 -0.00031
K2 0.00043 -0.00112 -0.00035
Br1 0.00046 0.00011 -0.00029
Br2 -0.00045 0.00243 -0.00073
Br3 -0.00073 0.00172 0.00007
Br4 -0.00006 -0.00053 -0.00019
Br5 0.00028 0.00280 0.00167
Br6 -0.00029 -0.00154 0.00003
Br7 -0.00057 0.00060 0.00192
Br8 0.00053 0.00060 0.00024
Br9 0.00019 0.00002 -0.00053
Br10 -0.00042 0.00028 -0.00002
Br11 -0.00101 0.00386 0.00147
Br12 -0.00027 -0.00030 -0.00043
Br13 0.00076 -0.00031 -0.00202
Br14 0.00024 -0.00040 -0.00117
Br15 -0.00047 0.00012 0.00146
Br16 0.00003 0.00066 0.00035
Br17 -0.00094 0.00006 0.00009
Br18 -0.00040 0.00010 0.00059
Br19 -0.00037 0.00035 -0.00016
Br20 -0.00019 -0.00082 0.00057
Br21 0.00078 0.00052 -0.00053
Br22 0.00115 -0.00072 -0.00140
Br23 -0.00076 0.00025 0.00089
Br24 0.00053 0.00028 0.00077
Br25 -0.00091 -0.00134 -0.00016
Br26 -0.00123 0.00047 -0.00031
Br27 -0.00218 0.00346 -0.00728
Br28 -0.00089 -0.00085 -0.00087
Br29 0.00021 0.00041 0.00027
Br30 0.00030 0.00038 -0.00075
Br31 -0.00033 0.00176 0.00065
Br32 0.00009 -0.00089 0.00072
Br33 -0.00026 -0.00053 0.00012
Br34 -0.00027 0.00011 0.00006
Br35 -0.00006 0.00028 0.00007
Br36 0.00164 0.00541 -0.00063
Te1 -0.00082 0.00064 -0.00049
Te2 -0.00178 -0.00166 0.00175
Te3 0.00236 0.00000 0.00211
Te4 0.00281 0.00030 -0.00147
Te5 0.00203 -0.00200 -0.00232
Te6 0.00182 0.00130 0.00013
Er1 -0.00020 -0.00010 0.00047
Er2 -0.00122 -0.00302 0.00492
Er3 0.00261 0.00834 -0.00368
Er4 0.00026 0.00063 -0.00056
Er5 0.00147 -0.00059 -0.00117
Er6 0.02396 0.02063 0.01081

Cl5 moved by -0.00295 -0.01471 0.00000
Cl1 -0.00640 -0.00046 -0.00344
Cl2 -0.00037 -0.00111 0.00082
Cl3 -0.00044 -0.00059 0.00057
Cl4 0.00060 0.00297 -0.00485
Cl5 0.04435 0.03899 0.01385
Cl6 -0.00356 0.00137 -0.00033
Cl7 -0.00389 -0.00137 0.00498
Cl8 -0.00332 -0.00166 0.00262
K1 0.00042 -0.00004 -0.00050
K2 0.00039 0.00000 -0.00012
Br1 0.00074 -0.00024 -0.00034
Br2 -0.00057 0.00193 -0.00070
Br3 -0.00036 0.00051 0.00020
Br4 -0.00021 -0.00058 0.00062
Br5 -0.00135 -0.00097 -0.00169
Br6 -0.00045 -0.00202 0.00004
Br7 0.00002 -0.00001 0.00116
Br8 0.00026 -0.00001 0.00003
Br9 0.00117 -0.00129 0.00081
Br10 -0.00057 -0.00040 -0.00021
Br11 0.00067 -0.00246 -0.00135
Br12 0.00008 -0.00040 0.00101
Br13 0.00037 -0.00054 -0.00090
Br14 0.00058 -0.00031 -0.00224
Br15 -0.00049 -0.00016 0.00128
Br16 0.00070 -0.00012 0.00041
Br17 -0.00051 0.00057 0.00023
Br18 -0.00027 0.00000 0.00085
Br19 -0.00065 0.00151 0.00031
Br20 -0.00041 -0.00166 0.00059
Br21 0.00103 0.00045 -0.00082
Br22 0.00070 -0.00111 -0.00049
Br23 -0.00129 -0.00062 0.00083
Br24 0.00036 0.00076 0.00086
Br25 -0.00017 -0.00075 -0.00002
Br26 -0.00049 -0.00018 -0.00029
Br27 0.00047 -0.00183 0.00323
Br28 -0.00131 -0.00104 -0.00159
Br29 0.00065 0.00011 -0.00013
Br30 -0.00080 -0.00031 0.00024
Br31 0.00010 0.00081 0.00112
Br32 -0.00016 -0.00109 0.00052
Br33 0.00004 -0.00016 -0.00046
Br34 -0.00010 0.00044 0.00041
Br35 -0.00013 -0.00032 -0.00011
Br36 -0.00235 -0.00411 0.00051
Te1 -0.00094 0.00201 0.00164
Te2 -0.00199 0.00102 -0.00077
Te3 0.00106 -0.00226 -0.00279
Te4 0.00226 0.00154 0.00278
Te5 0.00123 0.00116 -0.00213
Te6 0.00091 -0.00019 -0.00073
Er1 -0.00031 0.00110 0.00100
Er2 -0.00030 0.00058 -0.00140
Er3 -0.00074 -0.00966 0.00118
Er4 0.00016 0.00205 0.00010
Er5 0.00133 0.00099 -0.00103
Er6 -0.02575 -0.02083 -0.01531

Cl5 moved by 0.00295 0.00002 0.01471
Cl1 0.00136 0.00168 0.00230
Cl2 -0.00012 -0.00071 0.00111
Cl3 -0.00069 -0.00033 0.00092
Cl4 0.00429 0.00493 0.01365
Cl5 -0.02092 -0.01636 -0.09022
Cl6 0.00117 -0.00287 -0.00306
Cl7 -0.00518 -0.00163 0.00809
Cl8 -0.00175 -0.00210 -0.00145
K1 0.00042 0.00006 -0.00129
K2 0.00049 -0.00076 0.00007
Br1 0.00054 -0.00003 0.00013
Br2 -0.00033 0.00206 -0.00038
Br3 -0.00034 0.00056 0.00017
Br4 -0.00044 -0.00082 0.00053
Br5 -0.00023 0.00307 0.00184
Br6 -0.00013 -0.00102 -0.00016
Br7 -0.00079 0.00067 0.00223
Br8 0.00070 0.00067 0.00030
Br9 0.00086 -0.00210 0.00038
Br10 -0.00050 0.00010 0.00013
Br11 -0.00042 0.00202 0.00062
Br12 -0.00002 -0.00052 0.00089
Br13 0.00047 -0.00054 -0.00119
Br14 0.00044 -0.00030 -0.00165
Br15 -0.00041 -0.00007 0.00055
Br16 0.00034 0.00032 0.00021
Br17 -0.00066 0.00043 0.00040
Br18 -0.00061 0.00018 0.00204
Br19 -0.00053 0.00114 0.00160
Br20 -0.00011 -0.00062 -0.00033
Br21 0.00073 0.00060 -0.00061
Br22 0.00090 -0.00098 -0.00097
Br23 -0.00108 -0.00028 0.00068
Br24 0.00051 0.00048 0.00104
Br25 -0.00039 -0.00100 0.00021
Br26 -0.00099 0.00015 -0.00051
Br27 0.00010 -0.00346 0.00069
Br28 -0.00072 -0.00082 -0.00047
Br29 0.00036 0.00035 0.00031
Br30 -0.00040 -0.00020 -0.00053
Br31 -0.00014 0.00107 0.00078
Br32 0.00003 -0.00077 0.00065
Br33 0.00010 0.00064 0.00016
Br34 -0.00010 0.00007 0.00040
Br35 -0.00015 0.00010 0.00030
Br36 -0.00057 0.00155 -0.00176
Te1 -0.00116 -0.00020 0.00044
Te2 -0.00253 0.00129 0.00020
Te3 0.00216 0.00012 -0.00252
Te4 0.00299 -0.00207 -0.00125
Te5 0.00169 -0.00015 -0.00005
Te6 0.00134 0.00039 -0.00340
Er1 -0.00038 0.00017 0.00014
Er2 -0.00063 0.00097 0.00288
Er3 -0.01315 -0.00400 0.04166
Er4 0.00020 0.00089 -0.00159
Er5 0.00134 0.00016 -0.00196
Er6 0.03307 0.01783 0.02667

Cl5 moved by -0.00295 -0.00002 -0.01471
Cl1 -0.00166 -0.00214 -0.00050
Cl2 -0.00050 -0.00081 0.00056
Cl3 -0.00050 -0.00042 0.00024
Cl4 -0.00478 -0.00368 -0.01120
Cl5 0.02216 0.01811 0.09397
Cl6 0.00015 -0.00042 0.00122
Cl7 0.00267 -0.00025 -0.00559
Cl8 0.00134 0.00201 0.00122
K1 0.00049 0.00079 0.00048
K2 0.00033 -0.00036 -0.00053
Br1 0.00066 -0.00010 -0.00076
Br2 -0.00069 0.00230 -0.00104
Br3 -0.00075 0.00166 0.00010
Br4 0.00017 -0.00029 -0.00008
Br5 -0.00086 -0.00122 -0.00188
Br6 -0.00060 -0.00255 0.00024
Br7 0.00024 -0.00008 0.00085
Br8 0.00008 -0.00007 -0.00003
Br9 0.00050 0.00081 -0.00010
Br10 -0.00049 -0.00022 -0.00036
Br11 0.00013 -0.00073 -0.00057
Br12 -0.00017 -0.00017 -0.00030
Br13 0.00066 -0.00031 -0.00174
Br14 0.00038 -0.00041 -0.00176
Br15 -0.00055 0.00004 0.00219
Br16 0.00039 0.00022 0.00055
Br17 -0.00079 0.00020 -0.00008
Br18 -0.00006 -0.00009 -0.00060
Br19 -0.00049 0.00072 -0.00145
Br20 -0.00049 -0.00186 0.00148
Br21 0.00109 0.00037 -0.00074
Br22 0.00095 -0.00084 -0.00093
Br23 -0.00097 -0.00009 0.00103
Br24 0.00038 0.00056 0.00058
Br25 -0.00070 -0.00109 -0.00038
Br26 -0.00073 0.00014 -0.00009
Br27 -0.00178 0.00510 -0.00465
Br28 -0.00147 -0.00106 -0.00199
Br29 0.00049 0.00017 -0.00016
Br30 -0.00010 0.00027 0.00001
Br31 -0.00010 0.00150 0.00098
Br32 -0.00010 -0.00121 0.00059
Br33 -0.00032 -0.00131 -0.00048
Br34 -0.00027 0.00049 0.00007
Br35 -0.00004 -0.00014 -0.00033
Br36 -0.00006 -0.00008 0.00164
Te1 -0.00059 0.00286 0.00068
Te2 -0.00125 -0.00191 0.00079
Te3 0.00124 -0.00240 0.00180
Te4 0.00209 0.00386 0.00258
Te5 0.00158 -0.00068 -0.00439
Te6 0.00139 0.00072 0.00279
Er1 -0.00013 0.00083 0.00133
Er2 -0.00089 -0.00340 0.00070
Er3 0.01649 0.00322 -0.04620
Er4 0.00022 0.00178 0.00113
Er5 0.00146 0.00023 -0.00025
Er6 -0.03488 -0.01855 -0.03065

Cl6 moved by 0.01500 0.00000 0.00003
Cl1 -0.00324 0.00617 0.00112
Cl2 -0.00025 -0.00085 0.00093
Cl3 -0.00058 -0.00042 0.00071
Cl4 0.01178 0.00524 -0.00059
Cl5 0.01332 0.00245 -0.00133
Cl6 -0.07151 0.00168 -0.02932
Cl7 -0.00308 -0.00080 0.00538
Cl8 -0.00067 -0.00155 0.00171
K1 0.00042 0.00010 -0.00086
K2 0.00046 -0.00043 -0.00006
Br1 0.00062 -0.00011 -0.00016
Br2 -0.00046 0.00205 -0.00059
Br3 -0.00046 0.00086 0.00016
Br4 -0.00038 -0.00072 0.00038
Br5 0.00071 0.00016 -0.00133
Br6 -0.00023 -0.00143 0.00000
Br7 -0.00029 0.00027 0.00163
Br8 0.00050 0.00038 0.00019
Br9 0.00100 -0.00076 0.00041
Br10 -0.00052 -0.00011 -0.00005
Br11 0.00145 0.00122 0.00225
Br12 -0.00002 -0.00041 0.00072
Br13 0.00044 -0.00047 -0.00115
Br14 0.00044 -0.00024 -0.00183
Br15 -0.00044 -0.00005 0.00107
Br16 0.00044 0.00017 0.00032
Br17 -0.00065 0.00043 0.00028
Br18 -0.00036 0.00006 0.00122
Br19 -0.00057 0.00121 0.00063
Br20 -0.00012 -0.00101 0.00031
Br21 0.00086 0.00054 -0.00071
Br22 0.00079 -0.00105 -0.00063
Br23 -0.00115 -0.00055 0.00077
Br24 0.00044 0.00059 0.00090
Br25 -0.00035 -0.00094 0.00005
Br26 -0.00062 -0.00131 -0.00043
Br27 0.00458 -0.00084 -0.00180
Br28 -0.00087 -0.00098 -0.00091
Br29 0.00048 0.00026 0.00009
Br30 -0.00057 -0.00020 -0.00010
Br31 0.00012 0.00089 0.00117
Br32 -0.00006 -0.00093 0.00060
Br33 -0.00006 -0.00021 -0.00033
Br34 -0.00010 0.00022 0.00043
Br35 -0.00013 -0.00007 0.00007
Br36 0.00153 -0.00545 0.00144
Te1 -0.00101 0.00080 0.00088
Te2 -0.00198 0.00022 -0.00025
Te3 0.00220 -0.00100 -0.00161
Te4 0.00168 0.00141 -0.00028
Te5 0.00116 0.00036 -0.00142
Te6 0.00119 0.00030 -0.00147
Er1 -0.00034 0.00058 0.00060
Er2 -0.00045 0.00006 -0.00025
Er3 0.03130 0.01001 0.02077
Er4 0.00014 0.00136 -0.00060
Er5 0.00136 0.00044 -0.00141
Er6 0.01211 -0.01756 0.00228

Cl6 moved by -0.01500 0.00000 -0.00003
Cl1 0.00299 -0.00660 0.00067
Cl2 -0.00037 -0.00067 0.00074
Cl3 -0.00060 -0.00033 0.00045
Cl4 -0.01227 -0.00392 0.00343
Cl5 -0.01190 -0.00112 0.00268
Cl6 0.07485 -0.00287 0.02911
Cl7 0.00062 -0.00107 -0.00284
Cl8 0.00023 0.00151 -0.00193
K1 0.00048 0.00075 0.00005
K2 0.00037 -0.00068 -0.00040
Br1 0.00058 -0.00003 -0.00048
Br2 -0.00056 0.00230 -0.00084
Br3 -0.00063 0.00136 0.00011
Br4 0.00011 -0.00039 0.00006
Br5 -0.00181 0.00163 0.00128
Br6 -0.00051 -0.00215 0.00007
Br7 -0.00025 0.00032 0.00143
Br8 0.00028 0.00022 0.00008
Br9 0.00036 -0.00051 -0.00014
Br10 -0.00047 -0.00001 -0.00018
Br11 -0.00171 0.00010 -0.00214
Br12 -0.00017 -0.00028 -0.00014
Br13 0.00070 -0.00038 -0.00178
Br14 0.00037 -0.00047 -0.00158
Br15 -0.00052 0.00002 0.00168
Br16 0.00030 0.00037 0.00044
Br17 -0.00080 0.00019 0.00004
Br18 -0.00031 0.00003 0.00020
Br19 -0.00046 0.00064 -0.00050
Br20 -0.00049 -0.00147 0.00085
Br21 0.00095 0.00043 -0.00063
Br22 0.00106 -0.00078 -0.00127
Br23 -0.00090 0.00018 0.00095
Br24 0.00045 0.00045 0.00072
Br25 -0.00074 -0.00115 -0.00022
Br26 -0.00108 0.00159 -0.00016
Br27 -0.00626 0.00252 -0.00221
Br28 -0.00133 -0.00090 -0.00155
Br29 0.00038 0.00026 0.00005
Br30 0.00007 0.00027 -0.00041
Br31 -0.00035 0.00168 0.00059
Br32 -0.00001 -0.00105 0.00065
Br33 -0.00015 -0.00048 -0.00002
Br34 -0.00027 0.00034 0.00004
Br35 -0.00006 0.00003 -0.00011
Br36 -0.00215 0.00687 -0.00153
Te1 -0.00073 0.00187 0.00026
Te2 -0.00179 -0.00085 0.00123
Te3 0.00122 -0.00129 0.00094
Te4 0.00336 0.00044 0.00162
Te5 0.00208 -0.00119 -0.00305
Te6 0.00154 0.00081 0.00089
Er1 -0.00018 0.00043 0.00088
Er2 -0.00106 -0.00251 0.00378
Er3 -0.03192 -0.01236 -0.02503
Er4 0.00029 0.00133 0.00016
Er5 0.00143 -0.00004 -0.00079
Er6 -0.01226 0.01660 -0.00619

Cl6 moved by 0.00295 0.01471 0.00000
Cl1 0.00553 0.01285 0.00621
Cl2 -0.00019 -0.00038 0.00093
Cl3 -0.00079 -0.00013 0.00074
Cl4 -0.00043 0.00081 0.00329
Cl5 0.00033 -0.00134 -0.00041
Cl6 -0.01194 -0.10101 -0.02365
Cl7 -0.00212 -0.00292 0.00249
Cl8 -0.00037 0.00258 -0.00386
K1 0.00044 0.00070 -0.00066
K2 0.00032 -0.00117 -0.00062
Br1 0.00045 0.00012 -0.00015
Br2 -0.00039 0.00236 -0.00060
Br3 -0.00074 0.00181 0.00006
Br4 -0.00017 -0.00070 0.00018
Br5 -0.00180 0.00145 -0.00011
Br6 -0.00014 -0.00116 0.00007
Br7 -0.00088 0.00070 0.00209
Br8 0.00065 0.00084 0.00032
Br9 0.00009 -0.00028 -0.00033
Br10 -0.00038 0.00037 0.00001
Br11 0.00187 0.00091 0.00294
Br12 -0.00023 -0.00046 -0.00006
Br13 0.00074 -0.00032 -0.00196
Br14 0.00017 -0.00021 -0.00090
Br15 -0.00052 0.00008 0.00096
Br16 -0.00054 0.00126 0.00023
Br17 -0.00094 0.00008 0.00016
Br18 -0.00042 0.00011 0.00084
Br19 -0.00038 0.00039 -0.00001
Br20 -0.00019 -0.00070 0.00072
Br21 0.00063 0.00060 -0.00054
Br22 0.00123 -0.00065 -0.00143
Br23 -0.00095 0.00110 0.00092
Br24 0.00054 0.00026 0.00081
Br25 -0.00086 -0.00133 -0.00008
Br26 -0.00469 0.00650 -0.00051
Br27 0.00115 -0.00115 -0.00340
Br28 -0.00059 -0.00084 -0.00033
Br29 0.00012 0.00049 0.00037
Br30 0.00025 0.00039 -0.00078
Br31 -0.00036 0.00197 0.00058
Br32 0.00009 -0.00077 0.00072
Br33 -0.00037 -0.00087 0.00001
Br34 0.00002 -0.00038 0.00015
Br35 -0.00006 0.00035 0.00015
Br36 -0.00118 0.00651 -0.00220
Te1 -0.00073 -0.00017 -0.00084
Te2 -0.00191 -0.00177 0.00171
Te3 0.00178 0.00080 0.00154
Te4 0.00340 0.00168 -0.00140
Te5 0.00498 -0.00324 -0.00117
Te6 0.00179 0.00132 -0.00041
Er1 -0.00023 -0.00033 0.00037
Er2 -0.00098 -0.00323 0.00505
Er3 0.02889 0.02379 0.01505
Er4 0.00014 0.00041 -0.00106
Er5 0.00148 -0.00061 -0.00141
Er6 -0.02063 0.05252 -0.00077

Cl6 moved by -0.00295 -0.01471 0.00000
Cl1 -0.00600 -0.01374 -0.00459
Cl2 -0.00043 -0.00115 0.00074
Cl3 -0.00040 -0.00062 0.00042
Cl4 0.00012 0.00064 -0.00043
Cl5 0.00110 0.00282 0.00168
Cl6 0.01233 0.10031 0.02226
Cl7 -0.00041 0.00104 0.00015
Cl8 -0.00004 -0.00266 0.00368
K1 0.00046 0.00014 -0.00016
K2 0.00051 0.00005 0.00015
Br1 0.00075 -0.00025 -0.00049
Br2 -0.00063 0.00200 -0.00082
Br3 -0.00036 0.00042 0.00021
Br4 -0.00010 -0.00041 0.00026
Br5 0.00070 0.00033 0.00002
Br6 -0.00059 -0.00240 0.00000
Br7 0.00033 -0.00011 0.00099
Br8 0.00013 -0.00024 -0.00005
Br9 0.00127 -0.00098 0.00061
Br10 -0.00061 -0.00049 -0.00024
Br11 -0.00210 0.00038 -0.00279
Br12 0.00003 -0.00024 0.00065
Br13 0.00039 -0.00053 -0.00096
Br14 0.00065 -0.00050 -0.00252
Br15 -0.00044 -0.00011 0.00177
Br16 0.00125 -0.00070 0.00053
Br17 -0.00051 0.00055 0.00017
Br18 -0.00025 -0.00002 0.00060
Br19 -0.00064 0.00147 0.00016
Br20 -0.00041 -0.00178 0.00045
Br21 0.00118 0.00037 -0.00081
Br22 0.00063 -0.00117 -0.00046
Br23 -0.00111 -0.00144 0.00080
Br24 0.00035 0.00078 0.00082
Br25 -0.00023 -0.00076 -0.00010
Br26 0.00286 -0.00599 -0.00010
Br27 -0.00279 0.00271 -0.00057
Br28 -0.00160 -0.00105 -0.00211
Br29 0.00073 0.00004 -0.00023
Br30 -0.00075 -0.00032 0.00027
Br31 0.00012 0.00061 0.00120
Br32 -0.00016 -0.00121 0.00053
Br33 0.00016 0.00017 -0.00035
Br34 -0.00039 0.00093 0.00032
Br35 -0.00012 -0.00039 -0.00019
Br36 0.00052 -0.00512 0.00210
Te1 -0.00102 0.00282 0.00199
Te2 -0.00186 0.00112 -0.00074
Te3 0.00164 -0.00304 -0.00224
Te4 0.00166 0.00019 0.00271
Te5 -0.00165 0.00238 -0.00327
Te6 0.00094 -0.00021 -0.00019
Er1 -0.00028 0.00133 0.00110
Er2 -0.00053 0.00077 -0.00151
Er3 -0.02798 -0.02495 -0.01817
Er4 0.00028 0.00226 0.00060
Er5 0.00132 0.00101 -0.00079
Er6 0.02200 -0.05501 -0.00300

Cl6 moved by 0.00295 0.00002 0.01471
Cl1 -0.00068 0.00579 -0.00142
Cl2 -0.00015 -0.00073 0.00105
Cl3 -0.00068 -0.00033 0.00087
Cl4 0.00593 0.00520 0.00077
Cl5 0.00449 0.00019 -0.00216
Cl6 -0.04141 -0.01835 -0.04089
Cl7 0.00036 0.00042 0.01009
Cl8 0.00083 -0.00525 0.00231
K1 0.00046 -0.00007 -0.00130
K2 0.00044 -0.00065 -0.00002
Br1 0.00056 -0.00005 0.00005
Br2 -0.00036 0.00205 -0.00044
Br3 -0.00049 0.00094 0.00015
Br4 -0.00050 -0.00086 0.00040
Br5 -0.00266 0.00164 0.00114
Br6 -0.00011 -0.00121 -0.00009
Br7 -0.00094 0.00065 0.00212
Br8 0.00060 0.00055 0.00025
Br9 0.00098 -0.00087 0.00029
Br10 -0.00050 0.00002 0.00005
Br11 0.00197 0.00163 0.00234
Br12 -0.00005 -0.00045 0.00071
Br13 0.00045 -0.00045 -0.00122
Br14 0.00043 -0.00027 -0.00169
Br15 -0.00043 -0.00004 0.00069
Br16 0.00029 0.00036 0.00024
Br17 -0.00070 0.00040 0.00037
Br18 -0.00043 0.00011 0.00167
Br19 -0.00050 0.00120 0.00106
Br20 -0.00006 -0.00072 0.00000
Br21 0.00077 0.00059 -0.00065
Br22 0.00082 -0.00107 -0.00073
Br23 -0.00111 -0.00027 0.00073
Br24 0.00048 0.00052 0.00099
Br25 -0.00036 -0.00099 0.00015
Br26 -0.00116 -0.00017 -0.00075
Br27 0.00054 -0.00141 -0.00165
Br28 -0.00071 -0.00089 -0.00043
Br29 0.00040 0.00032 0.00020
Br30 -0.00053 -0.00022 -0.00034
Br31 0.00012 0.00086 0.00108
Br32 -0.00002 -0.00083 0.00062
Br33 -0.00010 -0.00037 -0.00035
Br34 -0.00013 0.00016 0.00032
Br35 -0.00013 0.00005 0.00020
Br36 0.00036 -0.00130 0.00042
Te1 -0.00109 0.00025 0.00060
Te2 -0.00195 0.00013 0.00000
Te3 0.00303 0.00011 -0.00243
Te4 0.00336 0.00093 -0.00023
Te5 0.00184 -0.00021 -0.00052
Te6 0.00128 0.00044 -0.00251
Er1 -0.00035 0.00031 0.00035
Er2 -0.00126 0.00112 0.00125
Er3 0.02517 0.00964 0.02282
Er4 0.00015 0.00098 -0.00140
Er5 0.00136 0.00024 -0.00177
Er6 0.00207 0.00022 0.00661

Cl6 moved by -0.00295 -0.00002 -0.01471
Cl1 0.00038 -0.00624 0.00326
Cl2 -0.00046 -0.00080 0.00062
Cl3 -0.00051 -0.00041 0.00029
Cl4 -0.00637 -0.00383 0.00206
Cl5 -0.00305 0.00123 0.00343
Cl6 0.04444 0.01544 0.03960
Cl7 -0.00297 -0.00236 -0.00779
Cl8 -0.00122 0.00507 -0.00248
K1 0.00045 0.00092 0.00050
K2 0.00038 -0.00047 -0.00044
Br1 0.00064 -0.00009 -0.00069
Br2 -0.00066 0.00231 -0.00099
Br3 -0.00061 0.00128 0.00011
Br4 0.00023 -0.00026 0.00004
Br5 0.00149 0.00017 -0.00117
Br6 -0.00063 -0.00237 0.00016
Br7 0.00038 -0.00005 0.00096
Br8 0.00018 0.00004 0.00002
Br9 0.00037 -0.00040 -0.00002
Br10 -0.00049 -0.00015 -0.00028
Br11 -0.00219 -0.00029 -0.00222
Br12 -0.00014 -0.00024 -0.00012
Br13 0.00069 -0.00040 -0.00171
Br14 0.00039 -0.00044 -0.00172
Br15 -0.00053 0.00000 0.00205
Br16 0.00045 0.00018 0.00052
Br17 -0.00075 0.00022 -0.00005
Br18 -0.00024 -0.00002 -0.00023
Br19 -0.00053 0.00065 -0.00092
Br20 -0.00054 -0.00176 0.00115
Br21 0.00104 0.00038 -0.00069
Br22 0.00103 -0.00075 -0.00117
Br23 -0.00094 -0.00010 0.00098
Br24 0.00041 0.00052 0.00064
Br25 -0.00073 -0.00110 -0.00032
Br26 -0.00055 0.00043 0.00015
Br27 -0.00224 0.00301 -0.00230
Br28 -0.00148 -0.00099 -0.00202
Br29 0.00045 0.00021 -0.00006
Br30 0.00003 0.00029 -0.00018
Br31 -0.00036 0.00171 0.00069
Br32 -0.00005 -0.00114 0.00062
Br33 -0.00012 -0.00032 0.00000
Br34 -0.00023 0.00040 0.00015
Br35 -0.00006 -0.00009 -0.00024
Br36 -0.00102 0.00281 -0.00054
Te1 -0.00066 0.00241 0.00053
Te2 -0.00181 -0.00078 0.00099
Te3 0.00037 -0.00240 0.00172
Te4 0.00171 0.00092 0.00156
Te5 0.00142 -0.00064 -0.00392
Te6 0.00145 0.00067 0.00191
Er1 -0.00016 0.00069 0.00111
Er2 -0.00028 -0.00354 0.00232
Er3 -0.02487 -0.01143 -0.02582
Er4 0.00027 0.00169 0.00093
Er5 0.00143 0.00015 -0.00043
Er6 -0.00266 0.00002 -0.01054

Cl7 moved by 0.01500 0.00000 0.00003
Cl1 -0.00227 0.00089 0.00020
Cl2 -0.00042 -0.00053 0.00064
Cl3 -0.00062 -0.00025 0.00028
Cl4 0.00593 0.00224 0.00037
Cl5 0.00569 0.00238 -0.00437
Cl6 -0.00121 -0.00213 0.00115
Cl7 -0.03319 -0.00575 0.03510
Cl8 0.00007 0.00070 -0.00114
K1 0.00062 0.00179 0.00026
K2 0.00040 -0.00061 -0.00021
Br1 0.00054 0.00009 -0.00070
Br2 -0.00053 0.00280 -0.00134
Br3 -0.00064 0.00140 0.00009
Br4 0.00594 0.00291 -0.00230
Br5 -0.00031 0.00075 -0.00020
Br6 -0.00055 -0.00174 0.00002
Br7 0.00002 0.00019 0.00098
Br8 0.00046 0.00049 0.00022
Br9 0.00042 -0.00036 -0.00007
Br10 -0.00041 0.00031 -0.00003
Br11 -0.00044 0.00066 -0.00036
Br12 0.00107 0.00015 -0.00066
Br13 0.00071 -0.00036 -0.00185
Br14 0.00022 -0.00034 -0.00121
Br15 -0.00067 -0.00019 0.00202
Br16 0.00039 0.00025 0.00050
Br17 -0.00098 0.00004 0.00008
Br18 -0.00032 -0.00001 0.00019
Br19 0.00098 -0.00033 -0.00058
Br20 -0.00034 -0.00130 0.00069
Br21 0.00082 0.00051 -0.00054
Br22 0.00099 -0.00083 -0.00119
Br23 -0.00096 -0.00016 0.00095
Br24 0.00050 0.00027 0.00060
Br25 -0.00102 -0.00138 -0.00037
Br26 -0.00075 0.00009 -0.00017
Br27 0.00559 -0.00473 -0.00148
Br28 -0.00139 -0.00097 -0.00188
Br29 0.00025 0.00040 0.00024
Br30 -0.00002 0.00022 -0.00052
Br31 -0.00026 0.00150 0.00075
Br32 0.00006 -0.00081 0.00069
Br33 -0.00016 -0.00042 -0.00022
Br34 -0.00022 0.00161 0.00064
Br35 -0.00005 0.00029 0.00004
Br36 -0.00038 0.00147 -0.00061
Te1 -0.00053 0.00075 -0.00030
Te2 -0.00179 -0.00097 0.00133
Te3 -0.00319 -0.00420 -0.00169
Te4 0.00265 0.00136 0.00196
Te5 0.00162 0.00007 -0.00310
Te6 0.00207 0.00140 0.00114
Er1 -0.00027 -0.00020 0.00044
Er2 -0.00078 -0.00228 0.00289
Er3 0.01692 0.00315 -0.02634
Er4 0.00047 0.00120 0.00098
Er5 0.00143 -0.00085 -0.00067
Er6 -0.00216 -0.00066 -0.00136

Cl7 moved by -0.01500 0.00000 -0.00003
Cl1 0.00194 -0.00132 0.00151
Cl2 -0.00020 -0.00099 0.00102
Cl3 -0.00057 -0.00050 0.00088
Cl4 -0.00631 -0.00088 0.00255
Cl5 -0.00428 -0.00093 0.00561
Cl6 0.00249 -0.00113 -0.00303
Cl7 0.03067 0.00369 -0.03367
Cl8 -0.00049 -0.00078 0.00093
K1 0.00031 -0.00092 -0.00106
K2 0.00043 -0.00051 -0.00025
Br1 0.00066 -0.00023 0.00006
Br2 -0.00049 0.00157 -0.00009
Br3 -0.00045 0.00082 0.00017
Br4 -0.00605 -0.00387 0.00262
Br5 -0.00080 0.00104 0.00012
Br6 -0.00018 -0.00182 0.00005
Br7 -0.00057 0.00040 0.00208
Br8 0.00032 0.00011 0.00005
Br9 0.00093 -0.00090 0.00034
Br10 -0.00058 -0.00043 -0.00020
Br11 0.00016 0.00063 0.00043
Br12 -0.00128 -0.00085 0.00122
Br13 0.00043 -0.00048 -0.00108
Br14 0.00060 -0.00037 -0.00220
Br15 -0.00029 0.00015 0.00073
Br16 0.00034 0.00029 0.00027
Br17 -0.00048 0.00057 0.00024
Br18 -0.00035 0.00011 0.00124
Br19 -0.00199 0.00215 0.00069
Br20 -0.00026 -0.00119 0.00047
Br21 0.00099 0.00046 -0.00080
Br22 0.00086 -0.00099 -0.00070
Br23 -0.00109 -0.00021 0.00076
Br24 0.00039 0.00077 0.00102
Br25 -0.00008 -0.00072 0.00020
Br26 -0.00097 0.00020 -0.00043
Br27 -0.00729 0.00637 -0.00239
Br28 -0.00081 -0.00092 -0.00059
Br29 0.00061 0.00013 -0.00010
Br30 -0.00048 -0.00016 0.00000
Br31 0.00003 0.00107 0.00102
Br32 -0.00013 -0.00116 0.00056
Br33 -0.00005 -0.00027 -0.00013
Br34 -0.00018 -0.00104 -0.00016
Br35 -0.00013 -0.00033 -0.00008
Br36 -0.00027 -0.00004 0.00051
Te1 -0.00123 0.00188 0.00143
Te2 -0.00198 0.00032 -0.00034
Te3 0.00677 0.00196 0.00099
Te4 0.00241 0.00047 -0.00063
Te5 0.00164 -0.00091 -0.00137
Te6 0.00067 -0.00027 -0.00171
Er1 -0.00025 0.00118 0.00102
Er2 -0.00074 -0.00016 0.00066
Er3 -0.01539 -0.00445 0.02506
Er4 -0.00003 0.00148 -0.00142
Er5 0.00137 0.00123 -0.00153
Er6 0.00172 0.00065 -0.00256

Cl7 moved by 0.00295 0.01471 0.00000
Cl1 -0.00142 0.00246 -0.00483
Cl2 -0.00035 -0.00044 0.00072
Cl3 -0.00069 -0.00019 0.00040
Cl4 0.00224 0.00086 -0.00029
Cl5 0.00204 0.00143 -0.00114
Cl6 0.00040 -0.00375 0.00084
Cl7 -0.01235 -0.02200 0.00974
Cl8 -0.00013 0.00024 -0.00102
K1 0.00125 0.00493 0.00532
K2 0.00038 -0.00074 -0.00033
Br1 0.00044 0.00017 -0.00064
Br2 -0.00050 0.00275 -0.00115
Br3 -0.00064 0.00145 0.00010
Br4 0.00195 0.00240 -0.00196
Br5 -0.00039 0.00080 -0.00015
Br6 0.00040 0.00065 -0.00013
Br7 -0.00014 0.00029 0.00125
Br8 0.00092 0.00117 0.00040
Br9 0.00045 -0.00043 -0.00005
Br10 -0.00032 0.00059 0.00010
Br11 -0.00010 0.00062 -0.00008
Br12 0.00110 0.00005 -0.00229
Br13 0.00065 -0.00037 -0.00174
Br14 0.00032 -0.00034 -0.00146
Br15 -0.00057 -0.00013 0.00198
Br16 0.00012 0.00054 0.00044
Br17 -0.00121 -0.00004 0.00030
Br18 -0.00041 -0.00001 0.00064
Br19 -0.00004 -0.00106 -0.00036
Br20 -0.00034 -0.00123 0.00085
Br21 0.00058 0.00081 -0.00054
Br22 0.00103 -0.00082 -0.00114
Br23 -0.00085 0.00014 0.00099
Br24 0.00063 0.00014 0.00069
Br25 -0.00108 -0.00160 -0.00012
Br26 -0.00105 0.00033 -0.00024
Br27 -0.00164 -0.00055 0.00122
Br28 -0.00121 -0.00096 -0.00158
Br29 0.00018 0.00055 0.00037
Br30 -0.00008 0.00019 -0.00057
Br31 -0.00019 0.00151 0.00081
Br32 0.00015 -0.00060 0.00072
Br33 -0.00018 -0.00054 -0.00011
Br34 0.00153 0.00200 -0.00020
Br35 -0.00007 0.00048 0.00023
Br36 -0.00036 0.00111 -0.00062
Te1 -0.00194 -0.00164 -0.00009
Te2 -0.00190 -0.00103 0.00112
Te3 -0.00031 0.00193 0.00169
Te4 0.00247 0.00138 0.00105
Te5 0.00199 -0.00124 -0.00329
Te6 0.00213 0.00182 0.00018
Er1 -0.00040 -0.00078 0.00000
Er2 -0.00070 -0.00195 0.00287
Er3 0.00584 0.00703 -0.00922
Er4 0.00037 0.00099 0.00061
Er5 0.00152 -0.00111 -0.00094
Er6 0.00048 0.00173 0.00068

Cl7 moved by -0.00295 -0.01471 0.00000
Cl1 0.00111 -0.00298 0.00671
Cl2 -0.00027 -0.00108 0.00094
Cl3 -0.00050 -0.00056 0.00075
Cl4 -0.00263 0.00056 0.00317
Cl5 -0.00057 0.00003 0.00234
Cl6 0.00087 0.00046 -0.00272
Cl7 0.00950 0.01997 -0.00673
Cl8 -0.00028 -0.00031 0.00081
K1 -0.00034 -0.00413 -0.00635
K2 0.00044 -0.00038 -0.00013
Br1 0.00076 -0.00030 0.00000
Br2 -0.00053 0.00161 -0.00028
Br3 -0.00045 0.00077 0.00017
Br4 -0.00216 -0.00345 0.00235
Br5 -0.00072 0.00099 0.00007
Br6 -0.00112 -0.00427 0.00019
Br7 -0.00041 0.00030 0.00182
Br8 -0.00014 -0.00058 -0.00013
Br9 0.00091 -0.00084 0.00032
Br10 -0.00067 -0.00072 -0.00033
Br11 -0.00018 0.00067 0.00015
Br12 -0.00127 -0.00075 0.00283
Br13 0.00048 -0.00048 -0.00119
Br14 0.00050 -0.00037 -0.00194
Br15 -0.00039 0.00009 0.00077
Br16 0.00062 0.00000 0.00032
Br17 -0.00024 0.00066 0.00002
Br18 -0.00026 0.00011 0.00079
Br19 -0.00099 0.00290 0.00050
Br20 -0.00027 -0.00125 0.00031
Br21 0.00123 0.00015 -0.00080
Br22 0.00083 -0.00100 -0.00076
Br23 -0.00120 -0.00051 0.00072
Br24 0.00026 0.00090 0.00093
Br25 -0.00001 -0.00049 -0.00006
Br26 -0.00067 -0.00004 -0.00036
Br27 -0.00003 0.00211 -0.00515
Br28 -0.00099 -0.00092 -0.00089
Br29 0.00068 -0.00002 -0.00023
Br30 -0.00042 -0.00013 0.00005
Br31 -0.00005 0.00106 0.00095
Br32 -0.00022 -0.00137 0.00053
Br33 -0.00003 -0.00016 -0.00023
Br34 -0.00183 -0.00134 0.00065
Br35 -0.00012 -0.00052 -0.00027
Br36 -0.00028 0.00033 0.00051
Te1 0.00020 0.00430 0.00122
Te2 -0.00187 0.00038 -0.00013
Te3 0.00374 -0.00418 -0.00240
Te4 0.00260 0.00046 0.00029
Te5 0.00127 0.00041 -0.00118
Te6 0.00060 -0.00071 -0.00076
Er1 -0.00011 0.00178 0.00147
Er2 -0.00082 -0.00049 0.00068
Er3 -0.00389 -0.00812 0.00655
Er4 0.00006 0.00169 -0.00104
Er5 0.00128 0.00150 -0.00125
Er6 -0.00098 -0.00177 -0.00459

Cl7 moved by 0.00295 0.00002 0.01471
Cl1 0.00085 -0.00576 0.00510
Cl2 -0.00016 -0.00097 0.00110
Cl3 -0.00059 -0.00050 0.00099
Cl4 -0.00191 -0.00066 -0.00037
Cl5 -0.00454 -0.00140 0.00778
Cl6 0.00433 -0.00136 0.00774
Cl7 0.02738 -0.00008 -0.08694
Cl8 -0.00036 -0.00143 0.00144
K1 0.00115 0.00566 0.00859
K2 0.00042 -0.00058 -0.00030
Br1 0.00068 -0.00029 0.00021
Br2 -0.00040 0.00174 -0.00031
Br3 -0.00044 0.00079 0.00021
Br4 -0.00018 -0.00251 0.00091
Br5 -0.00117 0.00114 0.00005
Br6 -0.00008 -0.00101 0.00012
Br7 -0.00081 0.00050 0.00232
Br8 0.00042 0.00039 0.00006
Br9 0.00109 -0.00098 0.00048
Br10 -0.00051 -0.00021 -0.00015
Br11 0.00020 0.00049 0.00080
Br12 -0.00375 -0.00270 0.00232
Br13 0.00029 -0.00052 -0.00075
Br14 0.00081 -0.00030 -0.00267
Br15 -0.00029 0.00019 0.00061
Br16 0.00020 0.00044 0.00022
Br17 -0.00084 0.00056 0.00083
Br18 -0.00054 0.00015 0.00229
Br19 -0.00039 0.00105 0.00149
Br20 -0.00025 -0.00110 0.00048
Br21 0.00077 0.00069 -0.00089
Br22 0.00090 -0.00100 -0.00051
Br23 -0.00112 -0.00008 0.00077
Br24 0.00049 0.00068 0.00116
Br25 -0.00009 -0.00101 0.00042
Br26 -0.00138 0.00036 -0.00051
Br27 -0.00650 0.00487 -0.00539
Br28 -0.00064 -0.00109 -0.00014
Br29 0.00062 0.00020 -0.00019
Br30 -0.00063 -0.00028 0.00023
Br31 0.00018 0.00099 0.00116
Br32 -0.00025 -0.00078 0.00043
Br33 -0.00009 -0.00041 -0.00009
Br34 0.00007 -0.00091 -0.00067
Br35 -0.00012 -0.00019 0.00003
Br36 -0.00013 -0.00065 0.00070
Te1 -0.00141 0.00050 0.00221
Te2 -0.00202 0.00040 -0.00110
Te3 0.00931 0.00533 0.00649
Te4 0.00270 0.00047 -0.00169
Te5 0.00225 -0.00125 -0.00107
Te6 0.00119 0.00007 -0.00399
Er1 -0.00038 0.00059 0.00083
Er2 -0.00085 0.00056 -0.00007
Er3 -0.02328 -0.00577 0.05355
Er4 0.00015 0.00149 -0.00181
Er5 0.00124 0.00104 -0.00175
Er6 -0.00161 0.00447 -0.00275

Cl7 moved by -0.00295 -0.00002 -0.01471
Cl1 -0.00118 0.00519 -0.00327
Cl2 -0.00046 -0.00056 0.00057
Cl3 -0.00060 -0.00025 0.00017
Cl4 0.00153 0.00206 0.00317
Cl5 0.00590 0.00282 -0.00642
Cl6 -0.00297 -0.00188 -0.00935
Cl7 -0.02787 -0.00107 0.08728
Cl8 -0.00005 0.00134 -0.00164
K1 -0.00027 -0.00524 -0.00999
K2 0.00041 -0.00054 -0.00016
Br1 0.00052 0.00016 -0.00085
Br2 -0.00062 0.00261 -0.00111
Br3 -0.00066 0.00143 0.00005
Br4 -0.00013 0.00140 -0.00047
Br5 0.00005 0.00065 -0.00013
Br6 -0.00064 -0.00255 -0.00006
Br7 0.00026 0.00009 0.00075
Br8 0.00037 0.00021 0.00021
Br9 0.00027 -0.00029 -0.00021
Br10 -0.00048 0.00009 -0.00008
Br11 -0.00049 0.00081 -0.00072
Br12 0.00364 0.00209 -0.00185
Br13 0.00085 -0.00032 -0.00218
Br14 0.00001 -0.00041 -0.00075
Br15 -0.00067 -0.00022 0.00213
Br16 0.00053 0.00010 0.00054
Br17 -0.00060 0.00006 -0.00051
Br18 -0.00013 -0.00005 -0.00085
Br19 -0.00064 0.00081 -0.00134
Br20 -0.00036 -0.00137 0.00068
Br21 0.00105 0.00028 -0.00046
Br22 0.00095 -0.00083 -0.00138
Br23 -0.00093 -0.00029 0.00095
Br24 0.00041 0.00037 0.00047
Br25 -0.00099 -0.00107 -0.00060
Br26 -0.00034 -0.00007 -0.00009
Br27 0.00481 -0.00326 0.00139
Br28 -0.00155 -0.00079 -0.00232
Br29 0.00023 0.00032 0.00033
Br30 0.00013 0.00035 -0.00074
Br31 -0.00042 0.00158 0.00061
Br32 0.00018 -0.00119 0.00082
Br33 -0.00013 -0.00028 -0.00025
Br34 -0.00045 0.00145 0.00114
Br35 -0.00007 0.00015 -0.00007
Br36 -0.00052 0.00207 -0.00081
Te1 -0.00035 0.00215 -0.00106
Te2 -0.00175 -0.00103 0.00207
Te3 -0.00592 -0.00763 -0.00730
Te4 0.00237 0.00135 0.00301
Te5 0.00102 0.00042 -0.00337
Te6 0.00153 0.00104 0.00338
Er1 -0.00014 0.00042 0.00064
Er2 -0.00067 -0.00298 0.00361
Er3 0.02310 0.00422 -0.05338
Er4 0.00027 0.00118 0.00135
Er5 0.00155 -0.00064 -0.00045
Er6 0.00113 -0.00445 -0.00111

Cl8 moved by 0.01500 0.00000 0.00003
Cl1 0.00004 -0.00072 0.00438
Cl2 -0.00033 -0.00090 0.00084
Cl3 -0.00053 -0.00048 0.00061
Cl4 0.00195 0.00107 -0.00006
Cl5 0.00497 0.00304 -0.00183
Cl6 0.00021 -0.00172 0.00022
Cl7 -0.00099 -0.00092 0.00107
Cl8 -0.03768 0.02943 0.02138
K1 0.00047 0.00039 -0.00027
K2 0.00040 -0.00036 -0.00017
Br1 0.00063 -0.00012 -0.00034
Br2 -0.00053 0.00209 -0.00072
Br3 -0.00017 0.00021 0.00013
Br4 -0.00013 -0.00055 0.00019
Br5 -0.00026 0.00100 -0.00018
Br6 -0.00039 -0.00174 0.00008
Br7 -0.00014 0.00014 0.00147
Br8 0.00038 0.00027 0.00012
Br9 0.00643 -0.00440 0.00335
Br10 -0.00050 -0.00012 -0.00015
Br11 -0.00010 0.00057 0.00015
Br12 -0.00012 -0.00034 0.00018
Br13 0.00058 -0.00047 -0.00142
Br14 0.00039 -0.00033 -0.00194
Br15 -0.00048 -0.00003 0.00139
Br16 0.00040 0.00024 0.00040
Br17 -0.00057 0.00045 0.00015
Br18 -0.00040 0.00031 -0.00042
Br19 -0.00052 0.00084 -0.00067
Br20 -0.00032 -0.00155 0.00074
Br21 0.00088 0.00052 -0.00077
Br22 0.00122 0.00006 -0.00100
Br23 -0.00112 -0.00028 0.00088
Br24 0.00035 0.00067 0.00075
Br25 -0.00065 -0.00109 -0.00014
Br26 -0.00076 0.00007 -0.00028
Br27 -0.00094 0.00097 -0.00211
Br28 -0.00117 -0.00112 -0.00128
Br29 0.00047 0.00025 0.00000
Br30 -0.00025 0.00262 -0.00049
Br31 0.00166 -0.00016 0.00142
Br32 -0.00012 -0.00096 0.00056
Br33 -0.00008 -0.00052 0.00013
Br34 -0.00016 0.00018 0.00019
Br35 -0.00009 -0.00007 -0.00004
Br36 0.00118 -0.00341 -0.00393
Te1 -0.00078 0.00126 0.00093
Te2 -0.00427 0.00095 0.00053
Te3 0.00171 -0.00100 0.00007
Te4 0.00226 0.00172 0.00047
Te5 0.00161 -0.00019 -0.00237
Te6 0.00148 0.00014 0.00123
Er1 -0.00029 0.00057 0.00084
Er2 0.01294 -0.02836 0.00153
Er3 -0.00110 -0.00050 -0.00085
Er4 0.00023 0.00169 -0.00010
Er5 0.00138 0.00040 -0.00111
Er6 0.01170 0.00030 -0.02368

Cl8 moved by -0.01500 0.00000 -0.00003
Cl1 -0.00035 0.00023 -0.00263
Cl2 -0.00029 -0.00063 0.00083
Cl3 -0.00066 -0.00027 0.00055
Cl4 -0.00236 0.00033 0.00295
Cl5 -0.00350 -0.00155 0.00303
Cl6 0.00110 -0.00155 -0.00207
Cl7 -0.00154 -0.00096 0.00148
Cl8 0.03754 -0.02917 -0.02128
K1 0.00044 0.00046 -0.00054
K2 0.00043 -0.00076 -0.00029
Br1 0.00056 -0.00002 -0.00030
Br2 -0.00049 0.00226 -0.00070
Br3 -0.00092 0.00200 0.00014
Br4 -0.00014 -0.00057 0.00025
Br5 -0.00087 0.00079 0.00011
Br6 -0.00034 -0.00184 -0.00001
Br7 -0.00041 0.00045 0.00161
Br8 0.00041 0.00032 0.00015
Br9 -0.00498 0.00303 -0.00300
Br10 -0.00049 0.00000 -0.00008
Br11 -0.00018 0.00073 -0.00008
Br12 -0.00007 -0.00036 0.00041
Br13 0.00056 -0.00037 -0.00151
Br14 0.00042 -0.00038 -0.00147
Br15 -0.00048 0.00000 0.00136
Br16 0.00033 0.00031 0.00037
Br17 -0.00088 0.00017 0.00017
Br18 -0.00026 -0.00022 0.00186
Br19 -0.00051 0.00101 0.00083
Br20 -0.00029 -0.00093 0.00042
Br21 0.00093 0.00045 -0.00058
Br22 0.00064 -0.00189 -0.00090
Br23 -0.00093 -0.00009 0.00083
Br24 0.00054 0.00037 0.00087
Br25 -0.00044 -0.00099 -0.00003
Br26 -0.00096 0.00022 -0.00032
Br27 -0.00075 0.00064 -0.00185
Br28 -0.00102 -0.00077 -0.00118
Br29 0.00039 0.00027 0.00014
Br30 -0.00024 -0.00257 -0.00003
Br31 -0.00192 0.00278 0.00034
Br32 0.00004 -0.00101 0.00068
Br33 -0.00014 -0.00017 -0.00047
Br34 -0.00021 0.00037 0.00028
Br35 -0.00010 0.00003 0.00001
Br36 -0.00184 0.00479 0.00378
Te1 -0.00097 0.00140 0.00020
Te2 0.00051 -0.00155 0.00046
Te3 0.00169 -0.00128 -0.00077
Te4 0.00281 0.00012 0.00084
Te5 0.00166 -0.00065 -0.00208
Te6 0.00125 0.00098 -0.00184
Er1 -0.00023 0.00043 0.00063
Er2 -0.01471 0.02557 0.00209
Er3 0.00296 -0.00073 -0.00167
Er4 0.00020 0.00099 -0.00035
Er5 0.00142 0.00000 -0.00109
Er6 -0.01234 -0.00022 0.01941

Cl8 moved by 0.00295 0.01471 0.00000
Cl1 -0.00102 -0.00226 0.00069
Cl2 -0.00028 -0.00010 0.00072
Cl3 -0.00084 0.00006 0.00041
Cl4 0.00275 0.00114 -0.00241
Cl5 0.00514 0.00206 -0.00263
Cl6 -0.00094 0.00129 -0.00563
Cl7 -0.00048 -0.00082 -0.00029
Cl8 0.02022 -0.08264 0.01247
K1 0.00043 0.00079 -0.00002
K2 0.00045 -0.00182 -0.00063
Br1 0.00042 0.00020 -0.00040
Br2 -0.00046 0.00258 -0.00079
Br3 -0.00087 0.00192 -0.00014
Br4 0.00005 -0.00042 0.00004
Br5 -0.00129 0.00099 0.00025
Br6 -0.00051 -0.00239 0.00009
Br7 -0.00082 0.00092 0.00188
Br8 0.00020 0.00020 0.00002
Br9 -0.00239 -0.00163 -0.00156
Br10 -0.00043 0.00016 -0.00022
Br11 -0.00001 0.00059 0.00029
Br12 -0.00018 -0.00028 -0.00009
Br13 0.00123 -0.00029 -0.00286
Br14 0.00019 -0.00047 -0.00158
Br15 -0.00054 0.00016 0.00163
Br16 -0.00016 0.00090 0.00044
Br17 -0.00123 -0.00023 0.00004
Br18 -0.00015 0.00003 0.00092
Br19 -0.00049 0.00064 -0.00028
Br20 -0.00015 -0.00004 0.00032
Br21 0.00098 0.00041 -0.00068
Br22 0.00172 0.00079 -0.00379
Br23 -0.00060 0.00071 0.00074
Br24 0.00066 -0.00001 0.00084
Br25 -0.00089 -0.00134 -0.00017
Br26 -0.00167 0.00083 -0.00032
Br27 -0.00144 0.00168 -0.00264
Br28 -0.00066 -0.00050 -0.00078
Br29 0.00029 0.00029 -0.00010
Br30 0.00331 0.00510 0.00020
Br31 -0.00466 0.00841 -0.00087
Br32 0.00001 -0.00114 0.00069
Br33 0.00053 0.00100 -0.00041
Br34 -0.00022 0.00036 0.00013
Br35 0.00006 0.00029 -0.00031
Br36 -0.00386 -0.00054 0.00671
Te1 -0.00057 0.00236 0.00014
Te2 -0.00196 -0.00109 0.00462
Te3 0.00161 -0.00162 0.00123
Te4 0.00291 -0.00176 0.00004
Te5 0.00252 -0.00273 -0.00229
Te6 0.00169 0.00199 -0.00022
Er1 -0.00010 0.00029 0.00127
Er2 -0.01820 0.05600 -0.00362
Er3 0.00128 -0.00105 0.00270
Er4 0.00020 -0.00012 -0.00051
Er5 0.00153 -0.00097 -0.00064
Er6 -0.00231 0.01114 -0.00267

Cl8 moved by -0.00295 -0.01471 0.00000
Cl1 0.00073 0.00177 0.00115
Cl2 -0.00034 -0.00143 0.00095
Cl3 -0.00035 -0.00081 0.00075
Cl4 -0.00317 0.00028 0.00532
Cl5 -0.00370 -0.00063 0.00387
Cl6 0.00222 -0.00452 0.00366
Cl7 -0.00206 -0.00108 0.00285
Cl8 -0.02239 0.08637 -0.01321
K1 0.00047 0.00005 -0.00080
K2 0.00037 0.00071 0.00017
Br1 0.00078 -0.00034 -0.00024
Br2 -0.00056 0.00177 -0.00063
Br3 -0.00022 0.00032 0.00040
Br4 -0.00031 -0.00069 0.00040
Br5 0.00018 0.00079 -0.00033
Br6 -0.00022 -0.00117 -0.00002
Br7 0.00028 -0.00033 0.00119
Br8 0.00059 0.00040 0.00025
Br9 0.00373 0.00044 0.00182
Br10 -0.00056 -0.00028 -0.00001
Br11 -0.00028 0.00070 -0.00022
Br12 -0.00001 -0.00042 0.00068
Br13 -0.00010 -0.00056 -0.00005
Br14 0.00062 -0.00024 -0.00183
Br15 -0.00042 -0.00020 0.00110
Br16 0.00089 -0.00036 0.00032
Br17 -0.00022 0.00086 0.00028
Br18 -0.00052 0.00007 0.00051
Br19 -0.00053 0.00122 0.00042
Br20 -0.00046 -0.00244 0.00084
Br21 0.00083 0.00056 -0.00067
Br22 0.00014 -0.00264 0.00194
Br23 -0.00145 -0.00108 0.00097
Br24 0.00023 0.00106 0.00078
Br25 -0.00020 -0.00075 -0.00001
Br26 -0.00004 -0.00054 -0.00028
Br27 -0.00024 -0.00009 -0.00131
Br28 -0.00153 -0.00139 -0.00168
Br29 0.00056 0.00023 0.00024
Br30 -0.00388 -0.00516 -0.00074
Br31 0.00449 -0.00596 0.00266
Br32 -0.00008 -0.00083 0.00056
Br33 -0.00073 -0.00168 0.00008
Br34 -0.00015 0.00019 0.00033
Br35 -0.00025 -0.00033 0.00027
Br36 0.00324 0.00203 -0.00685
Te1 -0.00118 0.00029 0.00099
Te2 -0.00182 0.00040 -0.00368
Te3 0.00179 -0.00064 -0.00193
Te4 0.00215 0.00360 0.00128
Te5 0.00074 0.00190 -0.00215
Te6 0.00104 -0.00088 -0.00038
Er1 -0.00042 0.00070 0.00020
Er2 0.01839 -0.06210 0.00775
Er3 0.00059 -0.00012 -0.00522
Er4 0.00023 0.00281 0.00005
Er5 0.00127 0.00137 -0.00157
Er6 0.00185 -0.01118 -0.00126

Cl8 moved by 0.00295 0.00002 0.01471
Cl1 0.00400 -0.00054 0.00761
Cl2 -0.00021 -0.00106 0.00104
Cl3 -0.00051 -0.00056 0.00087
Cl4 -0.00636 -0.00022 0.00883
Cl5 -0.00224 -0.00078 -0.00039
Cl6 0.00233 -0.00574 0.00132
Cl7 -0.00223 -0.00164 0.00297
Cl8 0.01286 0.01382 -0.07233
K1 0.00044 0.00027 -0.00130
K2 0.00047 0.00002 0.00029
Br1 0.00065 -0.00016 -0.00004
Br2 -0.00044 0.00202 -0.00053
Br3 0.00007 -0.00091 0.00010
Br4 -0.00034 -0.00073 0.00043
Br5 -0.00031 0.00065 0.00007
Br6 -0.00011 -0.00099 -0.00002
Br7 -0.00017 0.00009 0.00151
Br8 0.00075 0.00065 0.00040
Br9 0.00619 -0.00519 0.00200
Br10 -0.00053 0.00005 0.00021
Br11 -0.00038 0.00077 -0.00046
Br12 0.00003 -0.00045 0.00089
Br13 0.00029 -0.00048 -0.00118
Br14 0.00032 -0.00036 -0.00102
Br15 -0.00042 -0.00009 0.00092
Br16 0.00055 0.00006 0.00027
Br17 -0.00057 0.00054 0.00040
Br18 -0.00063 -0.00003 0.00450
Br19 -0.00050 0.00132 0.00223
Br20 -0.00026 -0.00143 -0.00006
Br21 0.00077 0.00055 -0.00040
Br22 -0.00032 -0.00370 0.00048
Br23 -0.00116 -0.00062 0.00085
Br24 0.00052 0.00061 0.00090
Br25 -0.00001 -0.00071 0.00014
Br26 -0.00047 -0.00019 -0.00039
Br27 0.00001 -0.00058 -0.00134
Br28 -0.00118 -0.00090 -0.00134
Br29 0.00027 0.00037 0.00065
Br30 -0.00089 0.00014 -0.00204
Br31 0.00067 -0.00125 0.00131
Br32 0.00019 -0.00081 0.00078
Br33 0.00030 0.00028 -0.00056
Br34 -0.00024 0.00038 0.00044
Br35 -0.00026 -0.00003 0.00050
Br36 -0.00392 0.00767 -0.00095
Te1 -0.00117 -0.00018 -0.00077
Te2 -0.00152 0.00477 0.00098
Te3 0.00197 -0.00082 -0.00271
Te4 0.00221 0.00058 0.00216
Te5 0.00114 0.00063 -0.00120
Te6 0.00047 0.00017 -0.00410
Er1 -0.00033 0.00017 -0.00034
Er2 -0.00097 -0.00528 0.01196
Er3 0.00048 0.00376 -0.00255
Er4 0.00017 0.00177 -0.00063
Er5 0.00131 0.00059 -0.00196
Er6 -0.01078 -0.00626 0.04061

Cl8 moved by -0.00295 -0.00002 -0.01471
Cl1 -0.00442 0.00004 -0.00605
Cl2 -0.00041 -0.00046 0.00062
Cl3 -0.00068 -0.00018 0.00029
Cl4 0.00608 0.00164 -0.00611
Cl5 0.00365 0.00222 0.00172
Cl6 -0.00105 0.00254 -0.00320
Cl7 -0.00030 -0.00023 -0.00043
Cl8 -0.01460 -0.01471 0.07521
K1 0.00047 0.00058 0.00049
K2 0.00035 -0.00114 -0.00075
Br1 0.00055 0.00002 -0.00059
Br2 -0.00058 0.00234 -0.00090
Br3 -0.00116 0.00312 0.00017
Br4 0.00008 -0.00038 0.00001
Br5 -0.00080 0.00114 -0.00015
Br6 -0.00063 -0.00260 0.00009
Br7 -0.00038 0.00050 0.00157
Br8 0.00003 -0.00005 -0.00013
Br9 -0.00478 0.00387 -0.00173
Br10 -0.00046 -0.00018 -0.00044
Br11 0.00010 0.00053 0.00054
Br12 -0.00022 -0.00025 -0.00031
Br13 0.00085 -0.00036 -0.00176
Br14 0.00049 -0.00035 -0.00239
Br15 -0.00054 0.00006 0.00183
Br16 0.00018 0.00049 0.00049
Br17 -0.00089 0.00008 -0.00009
Br18 -0.00005 0.00013 -0.00299
Br19 -0.00053 0.00054 -0.00208
Br20 -0.00034 -0.00104 0.00122
Br21 0.00104 0.00042 -0.00094
Br22 0.00216 0.00181 -0.00236
Br23 -0.00088 0.00025 0.00086
Br24 0.00037 0.00043 0.00072
Br25 -0.00108 -0.00137 -0.00032
Br26 -0.00126 0.00049 -0.00021
Br27 -0.00170 0.00219 -0.00261
Br28 -0.00101 -0.00098 -0.00112
Br29 0.00059 0.00015 -0.00051
Br30 0.00042 -0.00003 0.00152
Br31 -0.00096 0.00390 0.00045
Br32 -0.00026 -0.00116 0.00047
Br33 -0.00051 -0.00097 0.00022
Br34 -0.00013 0.00018 0.00003
Br35 0.00007 -0.00002 -0.00054
Br36 0.00331 -0.00629 0.00088
Te1 -0.00058 0.00286 0.00190
Te2 -0.00223 -0.00539 0.00007
Te3 0.00143 -0.00148 0.00202
Te4 0.00285 0.00125 -0.00083
Te5 0.00213 -0.00149 -0.00327
Te6 0.00224 0.00096 0.00353
Er1 -0.00018 0.00083 0.00182
Er2 -0.00060 0.00298 -0.00847
Er3 0.00137 -0.00504 -0.00002
Er4 0.00025 0.00090 0.00018
Er5 0.00149 -0.00020 -0.00023
Er6 0.01164 0.00690 -0.04738

K1 moved by 0.01500 0.00000 0.00003
Cl1 -0.00014 -0.00029 0.00084
Cl2 -0.00031 -0.00073 0.00085
Cl3 -0.00060 -0.00036 0.00060
Cl4 -0.00031 0.00072 0.00161
Cl5 0.00077 0.00074 0.00059
Cl6 0.00062 -0.00164 -0.00092
Cl7 -0.00112 -0.00017 0.00196
Cl8 -0.00019 -0.00006 -0.00012
K1 -0.01639 0.00227 -0.00223
K2 0.00041 -0.00057 -0.00021
Br1 0.00059 -0.00009 -0.00024
Br2 -0.00049 0.00225 -0.00070
Br3 -0.00056 0.00111 0.00013
Br4 -0.00052 -0.00069 0.00031
Br5 -0.00055 0.00091 -0.00004
Br6 0.00204 -0.00211 0.00234
Br7 -0.00029 0.00032 0.00155
Br8 0.00088 0.00066 0.00032
Br9 0.00069 -0.00062 0.00015
Br10 -0.00051 -0.00010 -0.00006
Br11 -0.00016 0.00067 -0.00002
Br12 -0.00056 0.00074 -0.00065
Br13 0.00054 -0.00042 -0.00144
Br14 0.00063 -0.00025 -0.00185
Br15 -0.00049 -0.00001 0.00135
Br16 0.00034 0.00030 0.00037
Br17 -0.00058 -0.00209 -0.00383
Br18 -0.00058 0.00009 0.00040
Br19 0.00681 0.00053 -0.00026
Br20 -0.00030 -0.00119 0.00052
Br21 0.00104 0.00048 -0.00052
Br22 0.00084 -0.00095 -0.00101
Br23 -0.00103 -0.00018 0.00085
Br24 0.00082 0.00276 0.00232
Br25 -0.00099 -0.00284 0.00154
Br26 -0.00088 0.00016 -0.00032
Br27 -0.00088 0.00077 -0.00209
Br28 -0.00111 -0.00087 -0.00124
Br29 0.00023 0.00046 0.00005
Br30 -0.00027 0.00002 -0.00029
Br31 -0.00015 0.00127 0.00086
Br32 0.00067 -0.00146 0.00082
Br33 -0.00008 -0.00023 -0.00018
Br34 -0.00042 0.00055 0.00017
Br35 -0.00013 -0.00005 0.00001
Br36 -0.00030 0.00069 -0.00010
Te1 -0.00354 -0.00074 -0.00018
Te2 -0.00169 -0.00027 0.00049
Te3 0.00373 -0.00117 0.00067
Te4 0.00252 0.00072 0.00077
Te5 0.00168 -0.00045 -0.00215
Te6 0.00876 0.00098 0.00040
Er1 0.00016 0.00102 0.00073
Er2 -0.00082 -0.00121 0.00190
Er3 0.00072 -0.00083 -0.00133
Er4 0.00026 0.00120 -0.00032
Er5 0.00136 0.00016 -0.00121
Er6 -0.00013 0.00010 -0.00198

K1 moved by -0.01500 0.00000 -0.00003
Cl1 -0.00018 -0.00019 0.00094
Cl2 -0.00031 -0.00080 0.00082
Cl3 -0.00059 -0.00039 0.00056
Cl4 -0.00006 0.00068 0.00123
Cl5 0.00063 0.00070 0.00069
Cl6 0.00068 -0.00163 -0.00093
Cl7 -0.00143 -0.00174 0.00055
Cl8 -0.00022 -0.00002 -0.00009
K1 0.01763 -0.00144 0.00157
K2 0.00041 -0.00055 -0.00025
Br1 0.00061 -0.00004 -0.00040
Br2 -0.00053 0.00210 -0.00073
Br3 -0.00053 0.00111 0.00013
Br4 0.00026 -0.00043 0.00013
Br5 -0.00056 0.00088 -0.00004
Br6 -0.00276 -0.00152 -0.00221
Br7 -0.00026 0.00027 0.00152
Br8 -0.00010 -0.00007 -0.00005
Br9 0.00067 -0.00065 0.00013
Br10 -0.00048 -0.00002 -0.00017
Br11 -0.00012 0.00063 0.00009
Br12 0.00038 -0.00142 0.00124
Br13 0.00060 -0.00042 -0.00149
Br14 0.00019 -0.00046 -0.00156
Br15 -0.00047 -0.00002 0.00139
Br16 0.00040 0.00024 0.00039
Br17 -0.00085 0.00270 0.00407
Br18 -0.00009 0.00001 0.00105
Br19 -0.00810 0.00142 0.00050
Br20 -0.00031 -0.00129 0.00064
Br21 0.00077 0.00048 -0.00083
Br22 0.00101 -0.00088 -0.00088
Br23 -0.00102 -0.00020 0.00086
Br24 0.00002 -0.00177 -0.00076
Br25 -0.00011 0.00076 -0.00173
Br26 -0.00083 0.00013 -0.00028
Br27 -0.00081 0.00084 -0.00187
Br28 -0.00109 -0.00101 -0.00122
Br29 0.00062 0.00006 0.00009
Br30 -0.00023 0.00004 -0.00022
Br31 -0.00008 0.00130 0.00091
Br32 -0.00074 -0.00053 0.00042
Br33 -0.00014 -0.00046 -0.00016
Br34 0.00006 -0.00002 0.00029
Br35 -0.00006 0.00001 -0.00005
Br36 -0.00034 0.00074 0.00000
Te1 0.00180 0.00341 0.00132
Te2 -0.00208 -0.00037 0.00049
Te3 -0.00036 -0.00104 -0.00134
Te4 0.00254 0.00111 0.00055
Te5 0.00159 -0.00039 -0.00230
Te6 -0.00604 0.00013 -0.00111
Er1 -0.00067 -0.00001 0.00074
Er2 -0.00070 -0.00122 0.00164
Er3 0.00115 -0.00041 -0.00121
Er4 0.00017 0.00148 -0.00014
Er5 0.00143 0.00024 -0.00099
Er6 -0.00036 -0.00010 -0.00194

K1 moved by 0.00295 0.01471 0.00000
Cl1 -0.00036 0.00072 0.00070
Cl2 -0.00042 -0.00121 0.00078
Cl3 -0.00038 -0.00067 0.00052
Cl4 0.00019 0.00129 0.00137
Cl5 0.00114 0.00110 0.00018
Cl6 0.00033 -0.00129 -0.00135
Cl7 0.00009 0.00351 0.00670
Cl8 -0.00024 0.00033 -0.00025
K1 -0.00112 -0.01452 -0.00595
K2 0.00043 -0.00037 -0.00022
Br1 0.00086 -0.00048 -0.00018
Br2 -0.00059 0.00162 -0.00061
Br3 -0.00053 0.00101 0.00011
Br4 -0.00031 -0.00044 -0.00018
Br5 -0.00055 0.00088 0.00000
Br6 -0.00238 -0.00177 -0.00173
Br7 -0.00023 0.00016 0.00157
Br8 0.00018 -0.00071 0.00004
Br9 0.00068 -0.00055 0.00013
Br10 -0.00072 -0.00125 -0.00057
Br11 -0.00019 0.00065 0.00009
Br12 -0.00069 0.00258 -0.00245
Br13 0.00068 -0.00040 -0.00160
Br14 0.00009 -0.00047 -0.00097
Br15 -0.00043 -0.00005 0.00124
Br16 0.00070 -0.00009 0.00043
Br17 0.00001 0.00304 0.00276
Br18 -0.00006 0.00065 0.00094
Br19 0.00031 0.00266 0.00133
Br20 -0.00033 -0.00146 0.00064
Br21 0.00173 -0.00022 -0.00045
Br22 0.00089 -0.00092 -0.00100
Br23 -0.00115 -0.00054 0.00080
Br24 0.00114 0.00455 0.00276
Br25 0.00086 0.00349 -0.00315
Br26 -0.00051 -0.00020 -0.00033
Br27 -0.00122 0.00073 -0.00294
Br28 -0.00107 -0.00117 -0.00102
Br29 0.00070 -0.00025 0.00017
Br30 -0.00014 0.00011 -0.00024
Br31 -0.00020 0.00127 0.00081
Br32 0.00059 -0.00275 0.00087
Br33 -0.00015 -0.00046 -0.00020
Br34 -0.00019 0.00002 -0.00023
Br35 -0.00008 -0.00088 -0.00067
Br36 -0.00043 0.00111 -0.00003
Te1 -0.00177 0.00569 -0.00180
Te2 -0.00187 -0.00020 0.00085
Te3 0.00471 -0.00088 0.00391
Te4 0.00251 0.00122 0.00049
Te5 0.00110 0.00073 -0.00208
Te6 -0.00177 -0.00714 -0.00275
Er1 0.00016 0.00357 0.00202
Er2 -0.00082 -0.00165 0.00177
Er3 -0.00025 -0.00250 0.00169
Er4 0.00014 0.00221 -0.00047
Er5 0.00126 0.00201 -0.00058
Er6 -0.00031 -0.00142 -0.00168

K1 moved by -0.00295 -0.01471 0.00000
Cl1 0.00004 -0.00120 0.00108
Cl2 -0.00020 -0.00031 0.00089
Cl3 -0.00081 -0.00008 0.00064
Cl4 -0.00057 0.00011 0.00148
Cl5 0.00027 0.00034 0.00110
Cl6 0.00097 -0.00197 -0.00050
Cl7 -0.00261 -0.00533 -0.00393
Cl8 -0.00017 -0.00042 0.00004
K1 0.00193 0.01515 0.00502
K2 0.00040 -0.00075 -0.00024
Br1 0.00034 0.00034 -0.00045
Br2 -0.00043 0.00274 -0.00081
Br3 -0.00056 0.00121 0.00015
Br4 0.00005 -0.00067 0.00061
Br5 -0.00057 0.00091 -0.00007
Br6 0.00169 -0.00187 0.00186
Br7 -0.00032 0.00043 0.00150
Br8 0.00059 0.00131 0.00023
Br9 0.00068 -0.00072 0.00014
Br10 -0.00027 0.00113 0.00034
Br11 -0.00009 0.00064 -0.00001
Br12 0.00057 -0.00307 0.00299
Br13 0.00045 -0.00045 -0.00133
Br14 0.00073 -0.00025 -0.00245
Br15 -0.00053 0.00002 0.00150
Br16 0.00003 0.00064 0.00033
Br17 -0.00145 -0.00238 -0.00243
Br18 -0.00061 -0.00056 0.00049
Br19 -0.00129 -0.00079 -0.00119
Br20 -0.00028 -0.00102 0.00051
Br21 0.00008 0.00119 -0.00090
Br22 0.00096 -0.00091 -0.00089
Br23 -0.00090 0.00017 0.00091
Br24 -0.00030 -0.00356 -0.00122
Br25 -0.00200 -0.00552 0.00287
Br26 -0.00121 0.00049 -0.00027
Br27 -0.00047 0.00088 -0.00102
Br28 -0.00112 -0.00071 -0.00144
Br29 0.00016 0.00078 -0.00004
Br30 -0.00037 -0.00004 -0.00027
Br31 -0.00004 0.00130 0.00096
Br32 -0.00069 0.00076 0.00037
Br33 -0.00006 -0.00023 -0.00015
Br34 -0.00018 0.00054 0.00069
Br35 -0.00010 0.00085 0.00063
Br36 -0.00021 0.00032 -0.00007
Te1 0.00006 -0.00303 0.00298
Te2 -0.00190 -0.00044 0.00012
Te3 -0.00128 -0.00143 -0.00456
Te4 0.00255 0.00060 0.00084
Te5 0.00217 -0.00157 -0.00237
Te6 0.00449 0.00823 0.00219
Er1 -0.00068 -0.00259 -0.00055
Er2 -0.00070 -0.00077 0.00177
Er3 0.00211 0.00126 -0.00423
Er4 0.00028 0.00047 0.00001
Er5 0.00153 -0.00161 -0.00163
Er6 -0.00018 0.00142 -0.00224

K1 moved by 0.00295 0.00002 0.01471
Cl1 -0.00063 -0.00006 0.00008
Cl2 -0.00019 -0.00059 0.00095
Cl3 -0.00070 -0.00021 0.00071
Cl4 0.00025 0.00068 0.00078
Cl5 0.00103 0.00075 -0.00032
Cl6 0.00020 -0.00179 -0.00174
Cl7 -0.00059 0.00513 0.01087
Cl8 -0.00007 0.00032 -0.00103
K1 -0.00475 -0.00450 -0.03274
K2 0.00043 -0.00055 0.00002
Br1 0.00055 0.00001 -0.00001
Br2 -0.00040 0.00252 -0.00057
Br3 -0.00049 0.00093 0.00005
Br4 -0.00045 -0.00103 0.00062
Br5 -0.00041 0.00092 -0.00007
Br6 0.00346 -0.00164 0.00301
Br7 -0.00024 0.00038 0.00146
Br8 0.00128 0.00128 0.00057
Br9 0.00047 -0.00083 -0.00012
Br10 -0.00043 0.00031 0.00034
Br11 -0.00037 0.00078 -0.00051
Br12 -0.00007 -0.00123 0.00177
Br13 0.00075 -0.00031 -0.00210
Br14 0.00053 -0.00019 -0.00163
Br15 -0.00044 0.00000 0.00099
Br16 0.00030 0.00034 0.00028
Br17 -0.00313 0.00436 0.00818
Br18 -0.00030 0.00046 0.00047
Br19 0.00015 0.00179 0.00370
Br20 -0.00023 -0.00094 -0.00002
Br21 0.00065 0.00086 -0.00040
Br22 0.00068 -0.00099 -0.00135
Br23 -0.00105 -0.00022 0.00078
Br24 0.00218 0.00298 0.00294
Br25 0.00098 -0.00476 0.00472
Br26 -0.00090 0.00016 -0.00038
Br27 0.00002 -0.00001 -0.00181
Br28 -0.00120 -0.00028 -0.00163
Br29 0.00036 0.00037 0.00090
Br30 -0.00015 0.00007 -0.00076
Br31 -0.00044 0.00124 0.00058
Br32 0.00050 -0.00069 0.00096
Br33 0.00011 0.00033 -0.00026
Br34 -0.00046 0.00063 0.00070
Br35 -0.00021 0.00017 0.00051
Br36 -0.00025 0.00110 -0.00081
Te1 -0.00325 -0.00356 -0.00063
Te2 -0.00169 0.00021 0.00186
Te3 0.00381 0.00067 -0.00361
Te4 0.00245 -0.00027 0.00213
Te5 0.00167 -0.00037 -0.00125
Te6 0.00178 -0.00296 -0.00140
Er1 -0.00073 0.00003 -0.00070
Er2 -0.00070 -0.00161 0.00335
Er3 -0.00130 0.00017 0.00362
Er4 0.00023 0.00048 -0.00054
Er5 0.00127 -0.00034 -0.00184
Er6 0.00013 -0.00050 0.00035

K1 moved by -0.00295 -0.00002 -0.01471
Cl1 0.00030 -0.00041 0.00169
Cl2 -0.00043 -0.00094 0.00072
Cl3 -0.00048 -0.00054 0.00045
Cl4 -0.00062 0.00072 0.00206
Cl5 0.00037 0.00069 0.00159
Cl6 0.00110 -0.00148 -0.00012
Cl7 -0.00192 -0.00660 -0.00772
Cl8 -0.00034 -0.00040 0.00082
K1 0.00553 0.00504 0.03195
K2 0.00039 -0.00056 -0.00048
Br1 0.00065 -0.00015 -0.00063
Br2 -0.00062 0.00183 -0.00086
Br3 -0.00060 0.00130 0.00021
Br4 0.00018 -0.00008 -0.00018
Br5 -0.00070 0.00087 0.00000
Br6 -0.00409 -0.00206 -0.00284
Br7 -0.00030 0.00021 0.00162
Br8 -0.00049 -0.00068 -0.00030
Br9 0.00088 -0.00043 0.00039
Br10 -0.00056 -0.00044 -0.00057
Br11 0.00008 0.00051 0.00059
Br12 -0.00012 0.00052 -0.00117
Br13 0.00039 -0.00053 -0.00083
Br14 0.00029 -0.00052 -0.00178
Br15 -0.00052 -0.00003 0.00175
Br16 0.00043 0.00020 0.00048
Br17 0.00189 -0.00388 -0.00822
Br18 -0.00036 -0.00037 0.00095
Br19 -0.00113 0.00007 -0.00356
Br20 -0.00038 -0.00154 0.00118
Br21 0.00116 0.00010 -0.00094
Br22 0.00117 -0.00083 -0.00054
Br23 -0.00100 -0.00015 0.00093
Br24 -0.00139 -0.00203 -0.00142
Br25 -0.00219 0.00290 -0.00514
Br26 -0.00081 0.00013 -0.00021
Br27 -0.00170 0.00161 -0.00213
Br28 -0.00100 -0.00160 -0.00083
Br29 0.00050 0.00015 -0.00075
Br30 -0.00036 -0.00001 0.00025
Br31 0.00021 0.00133 0.00118
Br32 -0.00056 -0.00129 0.00028
Br33 -0.00032 -0.00102 -0.00008
Br34 0.00008 -0.00007 -0.00023
Br35 0.00002 -0.00021 -0.00056
Br36 -0.00040 0.00033 0.00071
Te1 0.00148 0.00622 0.00176
Te2 -0.00208 -0.00085 -0.00088
Te3 -0.00039 -0.00295 0.00288
Te4 0.00262 0.00210 -0.00081
Te5 0.00160 -0.00047 -0.00321
Te6 0.00091 0.00409 0.00082
Er1 0.00022 0.00098 0.00217
Er2 -0.00082 -0.00082 0.00019
Er3 0.00315 -0.00139 -0.00612
Er4 0.00020 0.00220 0.00009
Er5 0.00152 0.00074 -0.00035
Er6 -0.00061 0.00050 -0.00426

K2 moved by 0.01500 0.00000 0.00003
Cl1 -0.00016 -0.00028 0.00091
Cl2 -0.00028 -0.00071 0.00078
Cl3 -0.00069 -0.00037 0.00071
Cl4 -0.00020 0.00068 0.00144
Cl5 0.00068 0.00074 0.00072
Cl6 0.00069 -0.00174 -0.00090
Cl7 -0.00128 -0.00097 0.00128
Cl8 -0.00022 0.00000 -0.00004
K1 0.00045 0.00044 -0.00038
K2 -0.01511 -0.00239 -0.00250
Br1 0.00065 -0.00008 -0.00038
Br2 -0.00054 0.00219 -0.00070
Br3 0.00184 0.00127 0.00233
Br4 -0.00013 -0.00057 0.00022
Br5 -0.00078 0.00098 0.00000
Br6 -0.00038 -0.00179 0.00003
Br7 -0.00071 -0.00062 0.00230
Br8 0.00040 0.00027 0.00014
Br9 0.00118 -0.00101 0.00032
Br10 -0.00047 -0.00004 -0.00014
Br11 -0.00074 0.00040 -0.00067
Br12 -0.00012 -0.00037 0.00023
Br13 0.00078 -0.00053 -0.00162
Br14 0.00037 -0.00036 -0.00168
Br15 -0.00076 -0.00010 0.00105
Br16 0.00081 0.00274 -0.00470
Br17 -0.00076 0.00028 0.00015
Br18 -0.00033 0.00004 0.00068
Br19 -0.00050 0.00088 0.00000
Br20 0.00491 -0.00094 0.00037
Br21 0.00081 0.00052 -0.00073
Br22 0.00107 -0.00091 -0.00079
Br23 0.00058 -0.00349 0.00382
Br24 0.00045 0.00051 0.00081
Br25 -0.00057 -0.00106 -0.00010
Br26 -0.00136 0.00210 0.00123
Br27 -0.00087 0.00072 -0.00201
Br28 -0.00109 -0.00090 -0.00132
Br29 0.00041 0.00027 0.00003
Br30 -0.00044 -0.00017 -0.00028
Br31 0.00060 0.00177 0.00114
Br32 -0.00008 -0.00097 0.00059
Br33 -0.00028 -0.00058 -0.00022
Br34 -0.00016 0.00016 0.00022
Br35 -0.00007 0.00000 -0.00008
Br36 -0.00036 0.00074 -0.00002
Te1 -0.00066 0.00129 0.00058
Te2 -0.00457 0.00182 -0.00023
Te3 0.00170 -0.00094 -0.00021
Te4 0.00381 0.00116 0.00150
Te5 0.00948 -0.00068 -0.00156
Te6 0.00141 0.00060 -0.00020
Er1 -0.00032 0.00050 0.00087
Er2 -0.00036 -0.00172 0.00175
Er3 0.00098 -0.00044 -0.00135
Er4 0.00009 0.00151 -0.00025
Er5 0.00147 0.00009 -0.00107
Er6 -0.00028 0.00006 -0.00208

K2 moved by -0.01500 0.00000 -0.00003
Cl1 -0.00017 -0.00019 0.00087
Cl2 -0.00034 -0.00081 0.00089
Cl3 -0.00050 -0.00038 0.00044
Cl4 -0.00017 0.00073 0.00140
Cl5 0.00073 0.00070 0.00056
Cl6 0.00060 -0.00153 -0.00095
Cl7 -0.00125 -0.00091 0.00127
Cl8 -0.00019 -0.00008 -0.00017
K1 0.00045 0.00041 -0.00043
K2 0.01619 0.00124 0.00229
Br1 0.00055 -0.00006 -0.00026
Br2 -0.00048 0.00217 -0.00072
Br3 -0.00292 0.00102 -0.00200
Br4 -0.00014 -0.00054 0.00022
Br5 -0.00033 0.00081 -0.00008
Br6 -0.00035 -0.00178 0.00004
Br7 0.00014 0.00125 0.00071
Br8 0.00038 0.00032 0.00013
Br9 0.00018 -0.00025 -0.00005
Br10 -0.00052 -0.00008 -0.00009
Br11 0.00046 0.00089 0.00075
Br12 -0.00007 -0.00033 0.00035
Br13 0.00035 -0.00032 -0.00131
Br14 0.00044 -0.00036 -0.00173
Br15 -0.00021 0.00006 0.00171
Br16 -0.00006 -0.00218 0.00536
Br17 -0.00069 0.00034 0.00017
Br18 -0.00033 0.00005 0.00075
Br19 -0.00052 0.00098 0.00014
Br20 -0.00568 -0.00163 0.00088
Br21 0.00100 0.00045 -0.00061
Br22 0.00079 -0.00091 -0.00110
Br23 -0.00271 0.00320 -0.00223
Br24 0.00045 0.00053 0.00082
Br25 -0.00051 -0.00103 -0.00007
Br26 -0.00036 -0.00182 -0.00185
Br27 -0.00083 0.00089 -0.00194
Br28 -0.00111 -0.00099 -0.00114
Br29 0.00045 0.00025 0.00011
Br30 -0.00006 0.00023 -0.00023
Br31 -0.00084 0.00081 0.00063
Br32 0.00000 -0.00100 0.00065
Br33 0.00008 -0.00009 -0.00013
Br34 -0.00021 0.00039 0.00024
Br35 -0.00012 -0.00004 0.00004
Br36 -0.00029 0.00069 -0.00008
Te1 -0.00109 0.00137 0.00057
Te2 0.00080 -0.00247 0.00121
Te3 0.00171 -0.00133 -0.00048
Te4 0.00121 0.00062 -0.00015
Te5 -0.00622 -0.00017 -0.00301
Te6 0.00132 0.00051 -0.00039
Er1 -0.00019 0.00051 0.00060
Er2 -0.00116 -0.00071 0.00179
Er3 0.00088 -0.00080 -0.00118
Er4 0.00035 0.00116 -0.00022
Er5 0.00132 0.00030 -0.00113
Er6 -0.00020 -0.00007 -0.00184

K2 moved by 0.00295 0.01471 0.00000
Cl1 -0.00003 -0.00073 0.00098
Cl2 -0.00012 0.00020 0.00100
Cl3 -0.00100 0.00018 0.00070
Cl4 -0.00040 0.00039 0.00152
Cl5 0.00044 0.00021 0.00051
Cl6 0.00078 -0.00229 -0.00103
Cl7 -0.00131 -0.00112 0.00126
Cl8 -0.00002 -0.00134 0.00045
K1 0.00044 0.00062 -0.00039
K2 -0.00446 -0.01596 0.00754
Br1 0.00028 0.00026 0.00009
Br2 -0.00024 0.00246 -0.00032
Br3 0.00232 0.00114 0.00263
Br4 -0.00013 -0.00058 0.00016
Br5 -0.00031 0.00090 0.00017
Br6 -0.00038 -0.00187 0.00005
Br7 -0.00161 0.00557 -0.00590
Br8 0.00041 0.00041 0.00015
Br9 0.00105 -0.00176 0.00027
Br10 -0.00043 0.00031 -0.00003
Br11 0.00087 0.00112 0.00178
Br12 -0.00009 -0.00036 0.00018
Br13 0.00098 -0.00054 -0.00229
Br14 0.00026 -0.00032 -0.00153
Br15 -0.00083 0.00057 0.00097
Br16 -0.00019 0.00358 -0.00411
Br17 -0.00106 -0.00006 0.00011
Br18 -0.00036 0.00002 0.00075
Br19 -0.00047 0.00066 -0.00007
Br20 0.00112 0.00065 -0.00080
Br21 0.00088 0.00051 -0.00064
Br22 0.00016 -0.00161 -0.00113
Br23 -0.00226 0.00337 -0.00120
Br24 0.00057 0.00017 0.00085
Br25 -0.00092 -0.00137 -0.00008
Br26 -0.00232 0.00592 0.00332
Br27 -0.00089 0.00049 -0.00223
Br28 -0.00084 -0.00100 -0.00040
Br29 0.00029 0.00035 0.00004
Br30 -0.00058 -0.00053 -0.00041
Br31 -0.00052 -0.00029 0.00060
Br32 0.00003 -0.00097 0.00069
Br33 -0.00026 -0.00082 0.00023
Br34 -0.00011 0.00005 0.00025
Br35 0.00003 0.00039 -0.00008
Br36 -0.00034 -0.00011 0.00061
Te1 -0.00079 0.00135 0.00015
Te2 -0.00192 0.00471 0.00276
Te3 0.00173 -0.00062 0.00000
Te4 0.00059 0.00180 -0.00247
Te5 0.00773 -0.00838 0.00109
Te6 0.00190 0.00166 -0.00032
Er1 -0.00023 0.00001 0.00079
Er2 -0.00096 0.00169 0.00050
Er3 0.00096 0.00047 -0.00107
Er4 0.00120 -0.00030 -0.00285
Er5 0.00151 -0.00119 -0.00129
Er6 -0.00014 0.00193 -0.00254

K2 moved by -0.00295 -0.01471 0.00000
Cl1 -0.00029 0.00025 0.00080
Cl2 -0.00050 -0.00173 0.00067
Cl3 -0.00019 -0.00093 0.00046
Cl4 0.00003 0.00102 0.00133
Cl5 0.00097 0.00123 0.00077
Cl6 0.00052 -0.00098 -0.00082
Cl7 -0.00122 -0.00076 0.00129
Cl8 -0.00040 0.00125 -0.00066
K1 0.00046 0.00023 -0.00041
K2 0.00529 0.01500 -0.00815
Br1 0.00092 -0.00040 -0.00072
Br2 -0.00078 0.00190 -0.00111
Br3 -0.00333 0.00119 -0.00224
Br4 -0.00013 -0.00053 0.00028
Br5 -0.00080 0.00089 -0.00026
Br6 -0.00035 -0.00171 0.00001
Br7 0.00110 -0.00505 0.00923
Br8 0.00037 0.00019 0.00012
Br9 0.00031 0.00050 0.00000
Br10 -0.00056 -0.00044 -0.00021
Br11 -0.00115 0.00011 -0.00173
Br12 -0.00010 -0.00034 0.00040
Br13 0.00016 -0.00031 -0.00065
Br14 0.00056 -0.00039 -0.00189
Br15 -0.00012 -0.00061 0.00177
Br16 0.00094 -0.00308 0.00483
Br17 -0.00039 0.00068 0.00021
Br18 -0.00031 0.00007 0.00068
Br19 -0.00055 0.00119 0.00021
Br20 -0.00177 -0.00313 0.00196
Br21 0.00093 0.00046 -0.00071
Br22 0.00169 -0.00022 -0.00077
Br23 0.00019 -0.00374 0.00290
Br24 0.00033 0.00087 0.00077
Br25 -0.00017 -0.00072 -0.00010
Br26 0.00052 -0.00578 -0.00414
Br27 -0.00080 0.00111 -0.00172
Br28 -0.00136 -0.00089 -0.00206
Br29 0.00057 0.00017 0.00010
Br30 0.00007 0.00059 -0.00011
Br31 0.00027 0.00288 0.00117
Br32 -0.00010 -0.00100 0.00055
Br33 0.00004 0.00012 -0.00057
Br34 -0.00026 0.00050 0.00022
Br35 -0.00021 -0.00043 0.00004
Br36 -0.00030 0.00153 -0.00071
Te1 -0.00096 0.00130 0.00099
Te2 -0.00184 -0.00533 -0.00174
Te3 0.00168 -0.00165 -0.00069
Te4 0.00447 0.00007 0.00383
Te5 -0.00449 0.00757 -0.00552
Te6 0.00083 -0.00055 -0.00027
Er1 -0.00028 0.00098 0.00069
Er2 -0.00056 -0.00410 0.00304
Er3 0.00090 -0.00170 -0.00146
Er4 -0.00076 0.00298 0.00239
Er5 0.00129 0.00158 -0.00091
Er6 -0.00034 -0.00193 -0.00138

K2 moved by 0.00295 0.00002 0.01471
Cl1 -0.00003 -0.00043 0.00102
Cl2 -0.00078 -0.00083 0.00003
Cl3 -0.00027 -0.00035 -0.00008
Cl4 -0.00030 0.00052 0.00157
Cl5 0.00064 0.00062 0.00096
Cl6 0.00082 -0.00207 -0.00074
Cl7 -0.00124 -0.00105 0.00120
Cl8 -0.00015 -0.00044 0.00042
K1 0.00047 0.00043 -0.00016
K2 -0.00499 0.00753 -0.03660
Br1 0.00081 -0.00011 -0.00116
Br2 -0.00088 0.00233 -0.00141
Br3 0.00317 0.00078 0.00298
Br4 0.00001 -0.00060 0.00021
Br5 -0.00112 0.00152 0.00051
Br6 -0.00031 -0.00160 -0.00004
Br7 -0.00006 -0.00796 0.01324
Br8 0.00020 0.00050 -0.00010
Br9 0.00154 -0.00161 0.00055
Br10 -0.00031 -0.00032 -0.00093
Br11 -0.00007 0.00124 0.00151
Br12 -0.00031 -0.00049 -0.00025
Br13 0.00070 -0.00058 -0.00144
Br14 0.00058 -0.00046 -0.00231
Br15 -0.00045 -0.00054 0.00123
Br16 -0.00267 -0.00402 0.01030
Br17 -0.00078 0.00024 0.00006
Br18 -0.00029 0.00002 0.00026
Br19 -0.00042 0.00060 -0.00057
Br20 0.00011 -0.00209 0.00440
Br21 0.00065 0.00056 -0.00106
Br22 0.00067 -0.00130 -0.00070
Br23 0.00224 -0.00390 0.00456
Br24 0.00042 0.00056 0.00073
Br25 -0.00060 -0.00107 -0.00019
Br26 0.00079 0.00373 0.00393
Br27 -0.00098 0.00014 -0.00240
Br28 -0.00037 -0.00025 -0.00116
Br29 0.00051 0.00025 -0.00042
Br30 -0.00032 -0.00009 0.00051
Br31 0.00040 0.00098 0.00123
Br32 -0.00035 -0.00093 0.00034
Br33 -0.00038 -0.00061 0.00024
Br34 0.00003 -0.00039 0.00015
Br35 0.00000 -0.00035 -0.00075
Br36 -0.00043 0.00051 0.00050
Te1 -0.00067 0.00076 0.00186
Te2 -0.00421 0.00456 -0.00051
Te3 0.00162 0.00013 0.00115
Te4 0.00480 -0.00089 -0.00260
Te5 0.00173 0.00393 -0.00373
Te6 0.00141 0.00051 0.00076
Er1 -0.00020 0.00079 0.00219
Er2 -0.00120 -0.00068 0.00034
Er3 0.00094 0.00032 -0.00163
Er4 -0.00142 0.00071 0.00364
Er5 0.00168 0.00061 0.00109
Er6 -0.00038 0.00059 -0.00279

K2 moved by -0.00295 -0.00002 -0.01471
Cl1 -0.00029 -0.00004 0.00075
Cl2 0.00015 -0.00069 0.00163
Cl3 -0.00092 -0.00040 0.00123
Cl4 -0.00007 0.00089 0.00128
Cl5 0.00077 0.00082 0.00031
Cl6 0.00047 -0.00120 -0.00111
Cl7 -0.00129 -0.00083 0.00134
Cl8 -0.00026 0.00036 -0.00063
K1 0.00043 0.00042 -0.00065
K2 0.00571 -0.00835 0.03627
Br1 0.00039 -0.00002 0.00052
Br2 -0.00014 0.00202 -0.00002
Br3 -0.00416 0.00156 -0.00261
Br4 -0.00028 -0.00051 0.00023
Br5 0.00001 0.00027 -0.00058
Br6 -0.00043 -0.00198 0.00011
Br7 -0.00048 0.00809 -0.00960
Br8 0.00058 0.00009 0.00037
Br9 -0.00018 0.00034 -0.00027
Br10 -0.00068 0.00019 0.00070
Br11 -0.00021 0.00005 -0.00143
Br12 0.00011 -0.00021 0.00084
Br13 0.00043 -0.00027 -0.00149
Br14 0.00024 -0.00025 -0.00110
Br15 -0.00050 0.00051 0.00150
Br16 0.00365 0.00470 -0.00997
Br17 -0.00067 0.00038 0.00026
Br18 -0.00038 0.00007 0.00117
Br19 -0.00060 0.00125 0.00071
Br20 -0.00069 -0.00040 -0.00326
Br21 0.00116 0.00041 -0.00028
Br22 0.00119 -0.00053 -0.00120
Br23 -0.00447 0.00366 -0.00301
Br24 0.00047 0.00048 0.00089
Br25 -0.00049 -0.00102 0.00001
Br26 -0.00261 -0.00365 -0.00472
Br27 -0.00071 0.00147 -0.00156
Br28 -0.00182 -0.00163 -0.00130
Br29 0.00034 0.00028 0.00056
Br30 -0.00018 0.00015 -0.00102
Br31 -0.00063 0.00159 0.00054
Br32 0.00028 -0.00105 0.00090
Br33 0.00017 -0.00009 -0.00058
Br34 -0.00040 0.00095 0.00032
Br35 -0.00019 0.00031 0.00071
Br36 -0.00021 0.00092 -0.00060
Te1 -0.00108 0.00191 -0.00072
Te2 0.00042 -0.00519 0.00148
Te3 0.00179 -0.00240 -0.00184
Te4 0.00027 0.00272 0.00389
Te5 0.00150 -0.00479 -0.00071
Te6 0.00132 0.00060 -0.00135
Er1 -0.00031 0.00021 -0.00072
Er2 -0.00032 -0.00176 0.00320
Er3 0.00092 -0.00156 -0.00089
Er4 0.00185 0.00194 -0.00409
Er5 0.00111 -0.00021 -0.00328
Er6 -0.00011 -0.00060 -0.00113

Br1 moved by 0.01500 0.00000 0.00003
Cl1 -0.00014 -0.00043 0.00088
Cl2 0.01452 0.00223 0.00185
Cl3 -0.00295 0.00008 0.00490
Cl4 -0.00026 0.00059 0.00140
Cl5 0.00063 0.00060 0.00059
Cl6 0.00067 -0.00179 -0.00097
Cl7 -0.00132 -0.00109 0.00137
Cl8 -0.00017 -0.00023 -0.00006
K1 0.00044 0.00069 -0.00045
K2 0.00046 -0.00089 -0.00003
Br1 -0.06758 0.02363 -0.00720
Br2 0.01372 0.00429 0.00042
Br3 -0.00056 0.00118 0.00003
Br4 0.00049 -0.00240 0.00156
Br5 -0.00031 0.00071 -0.00026
Br6 -0.00045 -0.00210 -0.00001
Br7 0.00344 -0.00018 -0.00236
Br8 0.00016 0.00016 -0.00013
Br9 0.00071 -0.00075 0.00017
Br10 0.00534 -0.00260 -0.00312
Br11 -0.00012 0.00056 -0.00036
Br12 0.00030 0.00053 0.00016
Br13 0.00046 -0.00041 -0.00117
Br14 0.00053 -0.00040 -0.00201
Br15 -0.00054 -0.00009 0.00115
Br16 0.00025 0.00042 0.00031
Br17 -0.00089 0.00013 0.00017
Br18 -0.00034 0.00001 0.00083
Br19 -0.00051 0.00069 0.00003
Br20 -0.00019 -0.00091 0.00026
Br21 0.00107 0.00029 -0.00099
Br22 0.00089 -0.00092 -0.00088
Br23 -0.00099 -0.00006 0.00080
Br24 0.00060 0.00032 0.00083
Br25 -0.00067 -0.00116 -0.00010
Br26 -0.00110 0.00033 -0.00037
Br27 -0.00076 0.00074 -0.00184
Br28 -0.00213 -0.00163 -0.00187
Br29 0.00075 -0.00010 -0.00014
Br30 -0.00035 -0.00002 -0.00018
Br31 -0.00006 0.00125 0.00093
Br32 -0.00017 -0.00131 0.00047
Br33 -0.00014 -0.00036 -0.00024
Br34 -0.00013 0.00040 0.00014
Br35 -0.00003 -0.00271 -0.00052
Br36 -0.00030 0.00056 -0.00003
Te1 -0.00097 0.00202 0.00129
Te2 -0.00176 -0.00021 -0.00004
Te3 0.00232 -0.00048 -0.00105
Te4 0.00192 0.00114 0.00173
Te5 0.00190 -0.00083 -0.00159
Te6 0.00148 0.00129 -0.00045
Er1 0.00001 0.00214 0.00240
Er2 -0.00072 -0.00093 0.00168
Er3 0.00092 -0.00022 -0.00129
Er4 0.00424 -0.00369 -0.00965
Er5 0.02859 -0.01855 0.01494
Er6 -0.00020 0.00046 -0.00192

Br1 moved by -0.01500 0.00000 -0.00003
Cl1 -0.00018 -0.00005 0.00090
Cl2 -0.01522 -0.00372 -0.00027
Cl3 0.00180 -0.00085 -0.00370
Cl4 -0.00011 0.00082 0.00145
Cl5 0.00078 0.00084 0.00068
Cl6 0.00063 -0.00148 -0.00088
Cl7 -0.00121 -0.00079 0.00118
Cl8 -0.00024 0.00015 -0.00015
K1 0.00046 0.00016 -0.00036
K2 0.00036 -0.00022 -0.00044
Br1 0.07069 -0.02498 0.00839
Br2 -0.01473 -0.00005 -0.00199
Br3 -0.00053 0.00104 0.00024
Br4 -0.00075 0.00125 -0.00110
Br5 -0.00081 0.00108 0.00019
Br6 -0.00028 -0.00147 0.00008
Br7 -0.00398 0.00077 0.00547
Br8 0.00063 0.00042 0.00040
Br9 0.00064 -0.00052 0.00010
Br10 -0.00639 0.00259 0.00298
Br11 -0.00017 0.00074 0.00044
Br12 -0.00049 -0.00123 0.00041
Br13 0.00068 -0.00043 -0.00177
Br14 0.00028 -0.00031 -0.00140
Br15 -0.00042 0.00006 0.00160
Br16 0.00048 0.00012 0.00046
Br17 -0.00056 0.00050 0.00015
Br18 -0.00033 0.00009 0.00061
Br19 -0.00051 0.00117 0.00011
Br20 -0.00041 -0.00158 0.00090
Br21 0.00074 0.00068 -0.00035
Br22 0.00097 -0.00091 -0.00102
Br23 -0.00106 -0.00032 0.00091
Br24 0.00029 0.00072 0.00080
Br25 -0.00042 -0.00093 -0.00007
Br26 -0.00062 -0.00004 -0.00022
Br27 -0.00094 0.00086 -0.00211
Br28 -0.00006 -0.00024 -0.00055
Br29 0.00010 0.00062 0.00028
Br30 -0.00015 0.00009 -0.00033
Br31 -0.00017 0.00132 0.00083
Br32 0.00010 -0.00066 0.00078
Br33 -0.00007 -0.00033 -0.00011
Br34 -0.00024 0.00016 0.00033
Br35 -0.00013 0.00268 0.00049
Br36 -0.00035 0.00087 -0.00007
Te1 -0.00078 0.00064 -0.00016
Te2 -0.00201 -0.00044 0.00103
Te3 0.00111 -0.00181 0.00037
Te4 0.00313 0.00070 -0.00041
Te5 0.00136 0.00000 -0.00286
Te6 0.00126 -0.00018 -0.00014
Er1 -0.00054 -0.00115 -0.00094
Er2 -0.00080 -0.00151 0.00186
Er3 0.00093 -0.00103 -0.00123
Er4 -0.00367 0.00631 0.00870
Er5 -0.02779 0.02023 -0.01848
Er6 -0.00029 -0.00047 -0.00200

Br1 moved by 0.00295 0.01471 0.00000
Cl1 -0.00019 -0.00003 0.00088
Cl2 0.00012 0.00037 -0.00291
Cl3 -0.00076 -0.00242 -0.00275
Cl4 -0.00010 0.00083 0.00141
Cl5 0.00080 0.00085 0.00065
Cl6 0.00061 -0.00147 -0.00091
Cl7 -0.00112 -0.00077 0.00104
Cl8 -0.00025 0.00020 -0.00017
K1 0.00043 0.00007 -0.00033
K2 0.00041 -0.00029 -0.00024
Br1 0.01086 -0.02496 0.00724
Br2 0.00101 0.00113 0.00104
Br3 -0.00061 0.00132 0.00009
Br4 -0.00123 0.00075 -0.00079
Br5 -0.00061 0.00092 0.00023
Br6 -0.00026 -0.00143 0.00008
Br7 -0.00103 0.00066 0.00271
Br8 0.00065 0.00119 0.00099
Br9 0.00059 -0.00043 0.00007
Br10 -0.00132 0.00032 0.00113
Br11 0.00001 0.00069 0.00058
Br12 0.00087 0.00275 -0.00083
Br13 0.00067 -0.00045 -0.00182
Br14 0.00031 -0.00028 -0.00138
Br15 -0.00045 0.00002 0.00141
Br16 0.00051 0.00011 0.00042
Br17 -0.00050 0.00057 0.00017
Br18 -0.00034 0.00014 0.00065
Br19 -0.00060 0.00115 0.00005
Br20 -0.00038 -0.00162 0.00075
Br21 0.00078 0.00056 -0.00043
Br22 0.00101 -0.00088 -0.00104
Br23 -0.00108 -0.00034 0.00089
Br24 0.00027 0.00081 0.00078
Br25 -0.00029 -0.00088 -0.00010
Br26 -0.00064 -0.00004 -0.00026
Br27 -0.00097 0.00085 -0.00215
Br28 -0.00045 0.00089 0.00283
Br29 0.00010 0.00037 0.00039
Br30 -0.00011 0.00013 -0.00039
Br31 -0.00020 0.00135 0.00082
Br32 0.00007 -0.00076 0.00075
Br33 -0.00004 -0.00044 -0.00006
Br34 -0.00003 0.00023 -0.00013
Br35 -0.00218 0.00348 0.00015
Br36 -0.00034 0.00090 -0.00012
Te1 -0.00099 0.00055 -0.00014
Te2 -0.00190 -0.00082 0.00119
Te3 0.00195 -0.00123 0.00086
Te4 0.00188 0.00165 -0.00112
Te5 0.00136 0.00006 -0.00252
Te6 0.00107 -0.00049 -0.00016
Er1 0.00022 -0.00006 -0.00128
Er2 -0.00081 -0.00161 0.00194
Er3 0.00091 -0.00106 -0.00110
Er4 -0.00016 0.00728 -0.00008
Er5 -0.00725 0.01012 -0.00710
Er6 -0.00029 -0.00051 -0.00192

Br1 moved by -0.00295 -0.01471 0.00000
Cl1 -0.00013 -0.00045 0.00090
Cl2 -0.00064 -0.00186 0.00454
Cl3 -0.00043 0.00165 0.00393
Cl4 -0.00027 0.00058 0.00144
Cl5 0.00061 0.00059 0.00063
Cl6 0.00068 -0.00180 -0.00094
Cl7 -0.00141 -0.00112 0.00151
Cl8 -0.00016 -0.00028 -0.00003
K1 0.00048 0.00078 -0.00048
K2 0.00041 -0.00082 -0.00023
Br1 -0.00951 0.02508 -0.00824
Br2 -0.00209 0.00323 -0.00249
Br3 -0.00048 0.00090 0.00018
Br4 0.00099 -0.00188 0.00126
Br5 -0.00051 0.00087 -0.00031
Br6 -0.00047 -0.00215 -0.00001
Br7 0.00044 -0.00006 0.00042
Br8 0.00013 -0.00057 -0.00070
Br9 0.00077 -0.00084 0.00020
Br10 0.00035 -0.00045 -0.00137
Br11 -0.00030 0.00061 -0.00051
Br12 -0.00112 -0.00360 0.00147
Br13 0.00046 -0.00040 -0.00111
Br14 0.00051 -0.00043 -0.00204
Br15 -0.00051 -0.00005 0.00134
Br16 0.00022 0.00043 0.00034
Br17 -0.00095 0.00005 0.00015
Br18 -0.00033 -0.00004 0.00079
Br19 -0.00042 0.00070 0.00009
Br20 -0.00023 -0.00086 0.00041
Br21 0.00103 0.00040 -0.00092
Br22 0.00084 -0.00095 -0.00086
Br23 -0.00097 -0.00003 0.00083
Br24 0.00062 0.00023 0.00084
Br25 -0.00079 -0.00121 -0.00007
Br26 -0.00108 0.00034 -0.00034
Br27 -0.00072 0.00076 -0.00180
Br28 -0.00175 -0.00280 -0.00538
Br29 0.00076 0.00015 -0.00025
Br30 -0.00039 -0.00007 -0.00012
Br31 -0.00004 0.00123 0.00095
Br32 -0.00014 -0.00122 0.00050
Br33 -0.00018 -0.00025 -0.00029
Br34 -0.00034 0.00031 0.00060
Br35 0.00193 -0.00343 -0.00022
Br36 -0.00031 0.00053 0.00002
Te1 -0.00076 0.00211 0.00128
Te2 -0.00187 0.00019 -0.00021
Te3 0.00146 -0.00104 -0.00156
Te4 0.00320 0.00016 0.00244
Te5 0.00191 -0.00090 -0.00195
Te6 0.00165 0.00160 -0.00042
Er1 -0.00074 0.00107 0.00274
Er2 -0.00071 -0.00082 0.00160
Er3 0.00094 -0.00018 -0.00143
Er4 0.00051 -0.00457 -0.00010
Er5 0.01004 -0.00993 0.00499
Er6 -0.00019 0.00051 -0.00200

Br1 moved by 0.00295 0.00002 0.01471
Cl1 0.00001 -0.00026 0.00113
Cl2 0.00084 -0.00253 0.00282
Cl3 0.00330 -0.00369 0.01087
Cl4 -0.00026 0.00068 0.00174
Cl5 0.00064 0.00073 0.00108
Cl6 0.00081 -0.00152 -0.00059
Cl7 -0.00165 -0.00122 0.00190
Cl8 -0.00022 -0.00015 0.00018
K1 0.00053 0.00060 -0.00012
K2 0.00036 -0.00021 -0.00102
Br1 -0.02040 0.01378 -0.08902
Br2 0.00118 0.00368 -0.00225
Br3 -0.00032 0.00040 -0.00004
Br4 0.00060 -0.00276 0.00201
Br5 -0.00098 0.00127 0.00033
Br6 -0.00012 -0.00114 0.00009
Br7 -0.00410 0.00121 0.00714
Br8 0.00065 0.00226 0.00075
Br9 0.00096 -0.00096 0.00029
Br10 -0.00120 0.00228 -0.00109
Br11 -0.00010 0.00084 0.00067
Br12 -0.00030 -0.00149 0.00081
Br13 0.00058 -0.00046 -0.00138
Br14 0.00031 -0.00023 -0.00139
Br15 -0.00075 -0.00012 0.00247
Br16 0.00047 0.00013 0.00063
Br17 -0.00070 0.00030 0.00000
Br18 -0.00027 0.00007 -0.00010
Br19 -0.00033 0.00040 -0.00076
Br20 -0.00036 -0.00147 0.00204
Br21 0.00088 0.00056 -0.00069
Br22 0.00077 -0.00102 -0.00088
Br23 -0.00096 -0.00016 0.00108
Br24 0.00038 0.00064 0.00065
Br25 -0.00061 -0.00102 -0.00028
Br26 -0.00068 0.00009 -0.00002
Br27 -0.00048 0.00075 -0.00126
Br28 -0.00008 0.00262 0.00087
Br29 0.00027 0.00053 -0.00022
Br30 -0.00031 -0.00005 -0.00002
Br31 -0.00005 0.00110 0.00091
Br32 -0.00003 -0.00073 0.00053
Br33 -0.00004 -0.00013 -0.00004
Br34 -0.00011 -0.00086 0.00098
Br35 -0.00019 -0.00107 -0.00170
Br36 -0.00038 0.00061 0.00026
Te1 -0.00161 -0.00044 0.00023
Te2 -0.00215 0.00108 0.00035
Te3 0.00172 0.00137 -0.00203
Te4 0.00335 -0.00044 -0.00135
Te5 0.00156 -0.00019 -0.00518
Te6 0.00136 0.00024 0.00170
Er1 -0.00025 -0.00167 0.00192
Er2 -0.00087 -0.00095 0.00118
Er3 0.00092 -0.00028 -0.00253
Er4 -0.01143 0.00476 0.04221
Er5 0.03015 -0.01571 0.02699
Er6 -0.00030 -0.00002 -0.00284

Br1 moved by -0.00295 -0.00002 -0.01471
Cl1 -0.00033 -0.00022 0.00065
Cl2 -0.00145 0.00099 -0.00114
Cl3 -0.00459 0.00305 -0.01003
Cl4 -0.00012 0.00073 0.00110
Cl5 0.00076 0.00071 0.00020
Cl6 0.00048 -0.00174 -0.00126
Cl7 -0.00088 -0.00066 0.00065
Cl8 -0.00019 0.00007 -0.00039
K1 0.00038 0.00025 -0.00068
K2 0.00046 -0.00091 0.00055
Br1 0.02158 -0.01419 0.09092
Br2 -0.00220 0.00069 0.00085
Br3 -0.00077 0.00182 0.00031
Br4 -0.00084 0.00159 -0.00153
Br5 -0.00013 0.00052 -0.00041
Br6 -0.00061 -0.00243 -0.00003
Br7 0.00357 -0.00061 -0.00411
Br8 0.00013 -0.00162 -0.00046
Br9 0.00040 -0.00031 -0.00001
Br10 0.00024 -0.00239 0.00083
Br11 -0.00018 0.00046 -0.00059
Br12 0.00011 0.00079 -0.00024
Br13 0.00055 -0.00038 -0.00154
Br14 0.00051 -0.00048 -0.00202
Br15 -0.00021 0.00008 0.00028
Br16 0.00027 0.00041 0.00014
Br17 -0.00074 0.00032 0.00032
Br18 -0.00040 0.00002 0.00153
Br19 -0.00069 0.00144 0.00089
Br20 -0.00025 -0.00101 -0.00088
Br21 0.00093 0.00041 -0.00066
Br22 0.00109 -0.00081 -0.00102
Br23 -0.00108 -0.00020 0.00063
Br24 0.00051 0.00040 0.00097
Br25 -0.00047 -0.00106 0.00011
Br26 -0.00104 0.00020 -0.00058
Br27 -0.00121 0.00085 -0.00268
Br28 -0.00210 -0.00452 -0.00334
Br29 0.00059 0.00000 0.00035
Br30 -0.00019 0.00011 -0.00048
Br31 -0.00018 0.00148 0.00086
Br32 -0.00004 -0.00124 0.00070
Br33 -0.00018 -0.00056 -0.00030
Br34 -0.00027 0.00138 -0.00047
Br35 0.00002 0.00099 0.00164
Br36 -0.00027 0.00081 -0.00036
Te1 -0.00016 0.00308 0.00092
Te2 -0.00162 -0.00171 0.00062
Te3 0.00170 -0.00360 0.00135
Te4 0.00170 0.00228 0.00264
Te5 0.00171 -0.00065 0.00071
Te6 0.00136 0.00086 -0.00227
Er1 -0.00026 0.00267 -0.00041
Er2 -0.00065 -0.00148 0.00236
Er3 0.00093 -0.00095 0.00000
Er4 0.01312 -0.00254 -0.04470
Er5 -0.02861 0.01680 -0.02939
Er6 -0.00018 0.00002 -0.00108

Br2 moved by 0.01500 0.00000 0.00003
Cl1 -0.00011 -0.00017 0.00097
Cl2 -0.00257 -0.00608 0.00110
Cl3 0.01028 -0.00442 -0.00133
Cl4 -0.00018 0.00074 0.00155
Cl5 0.00072 0.00078 0.00082
Cl6 0.00070 -0.00152 -0.00079
Cl7 -0.00128 -0.00092 0.00139
Cl8 -0.00023 0.00001 -0.00003
K1 0.00047 0.00034 -0.00029
K2 0.00039 -0.00028 -0.00060
Br1 0.01484 -0.00126 -0.00139
Br2 -0.07002 0.00326 -0.02687
Br3 -0.00042 0.00080 0.00010
Br4 0.00106 0.00022 -0.00139
Br5 -0.00086 0.00112 0.00016
Br6 -0.00030 -0.00159 0.00006
Br7 -0.00164 0.00016 0.00501
Br8 0.00063 0.00039 0.00035
Br9 0.00077 -0.00071 0.00018
Br10 -0.00073 0.00095 0.00100
Br11 -0.00005 0.00072 0.00050
Br12 0.00156 -0.00112 0.00268
Br13 0.00059 -0.00051 -0.00156
Br14 0.00029 -0.00033 -0.00144
Br15 -0.00053 -0.00001 0.00183
Br16 0.00044 0.00016 0.00050
Br17 -0.00072 0.00033 0.00009
Br18 -0.00032 0.00007 0.00038
Br19 -0.00036 0.00070 -0.00016
Br20 -0.00036 -0.00151 0.00116
Br21 0.00079 0.00061 -0.00040
Br22 0.00088 -0.00096 -0.00098
Br23 -0.00102 -0.00024 0.00096
Br24 0.00031 0.00084 0.00073
Br25 -0.00074 0.00056 -0.00020
Br26 -0.00067 0.00005 -0.00017
Br27 -0.00059 0.00086 -0.00162
Br28 0.00499 0.00018 -0.00150
Br29 0.00018 0.00046 0.00020
Br30 -0.00022 0.00003 -0.00023
Br31 -0.00013 0.00123 0.00086
Br32 0.00015 -0.00067 0.00086
Br33 -0.00002 -0.00024 0.00000
Br34 -0.00021 0.00022 0.00008
Br35 0.00152 0.00486 0.00136
Br36 -0.00035 0.00075 0.00004
Te1 -0.00092 0.00091 -0.00005
Te2 -0.00199 0.00015 0.00073
Te3 0.00143 -0.00165 -0.00119
Te4 0.00299 0.00059 -0.00074
Te5 0.00149 -0.00019 -0.00342
Te6 0.00130 0.00003 0.00052
Er1 -0.00005 -0.00046 -0.00085
Er2 -0.00083 -0.00127 0.00163
Er3 0.00085 -0.00062 -0.00167
Er4 0.02978 -0.01024 0.02147
Er5 0.00927 0.01412 0.00189
Er6 -0.00027 -0.00022 -0.00229

Br2 moved by -0.01500 0.00000 -0.00003
Cl1 -0.00021 -0.00031 0.00080
Cl2 0.00200 0.00453 0.00059
Cl3 -0.01158 0.00375 0.00248
Cl4 -0.00019 0.00067 0.00129
Cl5 0.00069 0.00067 0.00046
Cl6 0.00060 -0.00175 -0.00107
Cl7 -0.00124 -0.00096 0.00116
Cl8 -0.00019 -0.00010 -0.00018
K1 0.00043 0.00050 -0.00052
K2 0.00044 -0.00084 0.00014
Br1 -0.01362 0.00129 0.00086
Br2 0.07080 -0.00054 0.02686
Br3 -0.00067 0.00143 0.00017
Br4 -0.00132 -0.00135 0.00187
Br5 -0.00026 0.00067 -0.00024
Br6 -0.00043 -0.00198 0.00001
Br7 0.00114 0.00042 -0.00193
Br8 0.00015 0.00021 -0.00008
Br9 0.00058 -0.00055 0.00009
Br10 -0.00028 -0.00112 -0.00125
Br11 -0.00024 0.00057 -0.00043
Br12 -0.00172 0.00040 -0.00205
Br13 0.00054 -0.00034 -0.00137
Br14 0.00052 -0.00038 -0.00197
Br15 -0.00043 -0.00002 0.00091
Br16 0.00029 0.00038 0.00026
Br17 -0.00073 0.00030 0.00023
Br18 -0.00035 0.00003 0.00106
Br19 -0.00066 0.00115 0.00030
Br20 -0.00025 -0.00097 -0.00001
Br21 0.00102 0.00035 -0.00095
Br22 0.00098 -0.00087 -0.00092
Br23 -0.00102 -0.00013 0.00076
Br24 0.00058 0.00020 0.00089
Br25 -0.00032 -0.00262 0.00003
Br26 -0.00105 0.00024 -0.00043
Br27 -0.00110 0.00074 -0.00234
Br28 -0.00714 -0.00215 -0.00104
Br29 0.00068 0.00006 -0.00006
Br30 -0.00028 0.00004 -0.00029
Br31 -0.00010 0.00134 0.00090
Br32 -0.00022 -0.00130 0.00038
Br33 -0.00020 -0.00046 -0.00035
Br34 -0.00016 0.00033 0.00039
Br35 -0.00169 -0.00492 -0.00140
Br36 -0.00029 0.00068 -0.00014
Te1 -0.00083 0.00175 0.00120
Te2 -0.00177 -0.00080 0.00024
Te3 0.00196 -0.00064 0.00051
Te4 0.00208 0.00125 0.00208
Te5 0.00178 -0.00065 -0.00102
Te6 0.00141 0.00108 -0.00113
Er1 -0.00045 0.00147 0.00233
Er2 -0.00069 -0.00116 0.00191
Er3 0.00100 -0.00062 -0.00084
Er4 -0.03141 0.01394 -0.02342
Er5 -0.00636 -0.01315 -0.00411
Er6 -0.00021 0.00022 -0.00162

Br2 moved by 0.00295 0.01471 0.00000
Cl1 -0.00027 0.00017 0.00082
Cl2 -0.00620 0.00777 -0.00393
Cl3 0.00407 -0.00158 -0.00185
Cl4 0.00000 0.00097 0.00128
Cl5 0.00087 0.00095 0.00052
Cl6 0.00054 -0.00141 -0.00100
Cl7 -0.00067 -0.00049 0.00074
Cl8 -0.00029 0.00039 -0.00024
K1 0.00053 -0.00017 -0.00005
K2 0.00042 -0.00022 -0.00016
Br1 0.00558 -0.00182 0.00053
Br2 -0.01354 -0.09714 0.01140
Br3 -0.00069 0.00153 0.00010
Br4 0.00174 0.00008 -0.00008
Br5 -0.00060 0.00082 0.00003
Br6 -0.00016 -0.00103 0.00013
Br7 -0.00018 -0.00142 0.00169
Br8 0.00104 0.00067 0.00065
Br9 0.00050 -0.00018 0.00000
Br10 -0.00050 0.00415 0.00467
Br11 0.00001 0.00060 0.00051
Br12 -0.00189 -0.00023 -0.00186
Br13 0.00081 -0.00033 -0.00222
Br14 0.00021 -0.00026 -0.00118
Br15 -0.00041 0.00008 0.00138
Br16 0.00059 0.00001 0.00044
Br17 0.00012 0.00125 0.00023
Br18 -0.00029 0.00016 0.00106
Br19 -0.00063 0.00140 -0.00005
Br20 -0.00042 -0.00181 0.00087
Br21 0.00052 0.00086 -0.00007
Br22 0.00116 -0.00082 -0.00107
Br23 -0.00112 -0.00045 0.00089
Br24 0.00031 0.00211 0.00069
Br25 0.00355 0.00820 0.00019
Br26 -0.00050 -0.00019 -0.00027
Br27 -0.00133 0.00090 -0.00283
Br28 -0.00115 -0.00209 0.00057
Br29 -0.00014 0.00067 0.00053
Br30 0.00003 0.00023 -0.00050
Br31 -0.00022 0.00146 0.00080
Br32 0.00024 -0.00017 0.00102
Br33 -0.00019 -0.00085 -0.00008
Br34 0.00003 -0.00023 0.00008
Br35 0.00146 0.00764 0.00286
Br36 -0.00036 0.00107 -0.00018
Te1 -0.00084 -0.00027 -0.00071
Te2 -0.00209 -0.00148 0.00181
Te3 0.00079 -0.00025 0.00057
Te4 0.00246 0.00237 -0.00141
Te5 0.00117 0.00042 -0.00259
Te6 -0.00171 -0.00217 -0.00087
Er1 0.00002 -0.00185 -0.00288
Er2 -0.00083 -0.00198 0.00202
Er3 0.00101 -0.00159 -0.00055
Er4 -0.01465 0.01907 -0.00781
Er5 0.02242 0.05738 -0.00295
Er6 -0.00034 -0.00090 -0.00171

Br2 moved by -0.00295 -0.01471 0.00000
Cl1 -0.00005 -0.00064 0.00096
Cl2 0.00545 -0.00908 0.00549
Cl3 -0.00513 0.00076 0.00299
Cl4 -0.00037 0.00043 0.00157
Cl5 0.00053 0.00050 0.00076
Cl6 0.00076 -0.00186 -0.00085
Cl7 -0.00186 -0.00139 0.00181
Cl8 -0.00012 -0.00047 0.00003
K1 0.00038 0.00101 -0.00076
K2 0.00041 -0.00089 -0.00031
Br1 -0.00427 0.00164 -0.00117
Br2 0.01061 0.09804 -0.01295
Br3 -0.00040 0.00068 0.00016
Br4 -0.00201 -0.00119 0.00052
Br5 -0.00052 0.00098 -0.00010
Br6 -0.00058 -0.00255 -0.00006
Br7 -0.00037 0.00200 0.00148
Br8 -0.00026 -0.00008 -0.00037
Br9 0.00086 -0.00109 0.00027
Br10 -0.00049 -0.00424 -0.00483
Br11 -0.00030 0.00070 -0.00043
Br12 0.00173 -0.00045 0.00247
Br13 0.00033 -0.00052 -0.00072
Br14 0.00060 -0.00045 -0.00223
Br15 -0.00055 -0.00011 0.00137
Br16 0.00014 0.00053 0.00033
Br17 -0.00158 -0.00064 0.00009
Br18 -0.00038 -0.00006 0.00036
Br19 -0.00040 0.00046 0.00019
Br20 -0.00019 -0.00067 0.00029
Br21 0.00129 0.00011 -0.00127
Br22 0.00069 -0.00101 -0.00082
Br23 -0.00093 0.00007 0.00082
Br24 0.00058 -0.00111 0.00094
Br25 -0.00474 -0.01065 -0.00038
Br26 -0.00122 0.00048 -0.00033
Br27 -0.00036 0.00070 -0.00111
Br28 -0.00107 0.00025 -0.00305
Br29 0.00099 -0.00015 -0.00039
Br30 -0.00053 -0.00017 -0.00001
Br31 -0.00001 0.00111 0.00097
Br32 -0.00031 -0.00180 0.00023
Br33 -0.00002 0.00016 -0.00027
Br34 -0.00040 0.00079 0.00039
Br35 -0.00163 -0.00756 -0.00286
Br36 -0.00028 0.00036 0.00007
Te1 -0.00091 0.00294 0.00184
Te2 -0.00169 0.00086 -0.00081
Te3 0.00261 -0.00205 -0.00125
Te4 0.00263 -0.00057 0.00271
Te5 0.00210 -0.00126 -0.00189
Te6 0.00448 0.00328 0.00029
Er1 -0.00051 0.00287 0.00431
Er2 -0.00069 -0.00045 0.00152
Er3 0.00084 0.00035 -0.00198
Er4 0.01502 -0.01655 0.00738
Er5 -0.01773 -0.05323 0.00079
Er6 -0.00014 0.00089 -0.00221

Br2 moved by 0.00295 0.00002 0.01471
Cl1 -0.00002 -0.00028 0.00108
Cl2 -0.00051 -0.00635 -0.00062
Cl3 0.00471 -0.00477 0.00029
Cl4 -0.00026 0.00066 0.00171
Cl5 0.00065 0.00073 0.00101
Cl6 0.00078 -0.00152 -0.00065
Cl7 -0.00189 -0.00125 0.00183
Cl8 -0.00022 -0.00011 0.00010
K1 0.00047 0.00050 -0.00024
K2 0.00042 -0.00011 -0.00100
Br1 0.00462 0.00122 -0.00233
Br2 -0.03984 0.01970 -0.04100
Br3 -0.00031 0.00057 0.00002
Br4 -0.00239 -0.00116 0.00148
Br5 -0.00104 0.00132 0.00023
Br6 -0.00032 -0.00164 0.00005
Br7 0.00128 -0.00106 0.01076
Br8 0.00064 0.00048 0.00024
Br9 0.00088 -0.00088 0.00025
Br10 0.00040 0.00569 0.00267
Br11 -0.00010 0.00076 0.00041
Br12 0.00249 -0.00161 0.00268
Br13 0.00057 -0.00050 -0.00140
Br14 0.00029 -0.00034 -0.00148
Br15 -0.00059 -0.00004 0.00220
Br16 0.00040 0.00018 0.00059
Br17 -0.00084 0.00018 0.00003
Br18 -0.00031 0.00004 0.00004
Br19 -0.00029 0.00049 -0.00043
Br20 -0.00027 -0.00146 0.00154
Br21 0.00079 0.00072 -0.00042
Br22 0.00079 -0.00101 -0.00092
Br23 -0.00098 -0.00018 0.00103
Br24 0.00037 0.00056 0.00072
Br25 -0.00099 -0.00060 -0.00073
Br26 -0.00067 0.00010 -0.00007
Br27 -0.00043 0.00081 -0.00114
Br28 -0.00010 0.00134 -0.00083
Br29 0.00018 0.00051 -0.00003
Br30 -0.00029 -0.00003 -0.00012
Br31 -0.00009 0.00114 0.00089
Br32 0.00018 -0.00057 0.00081
Br33 0.00000 -0.00014 -0.00019
Br34 -0.00020 0.00044 0.00002
Br35 0.00038 0.00111 0.00030
Br36 -0.00036 0.00064 0.00017
Te1 -0.00085 0.00092 0.00013
Te2 -0.00206 0.00070 0.00045
Te3 0.00219 -0.00198 -0.00033
Te4 0.00389 -0.00061 -0.00100
Te5 0.00155 -0.00031 -0.00437
Te6 0.00177 0.00051 0.00123
Er1 -0.00092 -0.00153 0.00053
Er2 -0.00084 -0.00103 0.00138
Er3 0.00086 -0.00030 -0.00238
Er4 0.02365 -0.00966 0.02151
Er5 0.00303 -0.00092 0.00596
Er6 -0.00026 -0.00003 -0.00266

Br2 moved by -0.00295 -0.00002 -0.01471
Cl1 -0.00030 -0.00020 0.00070
Cl2 -0.00009 0.00482 0.00233
Cl3 -0.00595 0.00406 0.00086
Cl4 -0.00012 0.00075 0.00114
Cl5 0.00075 0.00071 0.00027
Cl6 0.00051 -0.00174 -0.00120
Cl7 -0.00065 -0.00064 0.00073
Cl8 -0.00019 0.00002 -0.00031
K1 0.00043 0.00035 -0.00057
K2 0.00040 -0.00101 0.00054
Br1 -0.00335 -0.00133 0.00168
Br2 0.04031 -0.01571 0.04004
Br3 -0.00078 0.00165 0.00025
Br4 0.00206 0.00003 -0.00100
Br5 -0.00008 0.00047 -0.00030
Br6 -0.00042 -0.00194 0.00001
Br7 -0.00191 0.00172 -0.00796
Br8 0.00014 0.00012 0.00002
Br9 0.00048 -0.00039 0.00003
Br10 -0.00137 -0.00571 -0.00286
Br11 -0.00018 0.00054 -0.00033
Br12 -0.00260 0.00086 -0.00204
Br13 0.00056 -0.00035 -0.00153
Br14 0.00053 -0.00037 -0.00194
Br15 -0.00037 0.00000 0.00055
Br16 0.00033 0.00037 0.00017
Br17 -0.00061 0.00044 0.00029
Br18 -0.00036 0.00005 0.00139
Br19 -0.00073 0.00135 0.00057
Br20 -0.00034 -0.00102 -0.00038
Br21 0.00102 0.00025 -0.00092
Br22 0.00106 -0.00082 -0.00097
Br23 -0.00106 -0.00019 0.00069
Br24 0.00053 0.00048 0.00091
Br25 -0.00010 -0.00145 0.00056
Br26 -0.00105 0.00019 -0.00053
Br27 -0.00125 0.00079 -0.00280
Br28 -0.00211 -0.00322 -0.00162
Br29 0.00068 0.00001 0.00017
Br30 -0.00021 0.00009 -0.00039
Br31 -0.00014 0.00144 0.00088
Br32 -0.00025 -0.00141 0.00043
Br33 -0.00022 -0.00055 -0.00016
Br34 -0.00017 0.00012 0.00045
Br35 -0.00058 -0.00123 -0.00037
Br36 -0.00028 0.00078 -0.00027
Te1 -0.00090 0.00175 0.00102
Te2 -0.00171 -0.00133 0.00052
Te3 0.00122 -0.00034 -0.00034
Te4 0.00116 0.00245 0.00230
Te5 0.00172 -0.00053 -0.00009
Te6 0.00096 0.00061 -0.00181
Er1 0.00039 0.00253 0.00097
Er2 -0.00068 -0.00140 0.00215
Er3 0.00099 -0.00093 -0.00015
Er4 -0.02457 0.01286 -0.02236
Er5 -0.00032 0.00109 -0.00814
Er6 -0.00022 0.00004 -0.00127

Br3 moved by 0.01500 0.00000 0.00003
Cl1 -0.00005 -0.00031 0.00102
Cl2 0.00007 -0.00025 -0.00053
Cl3 0.00113 -0.00268 0.00216
Cl4 -0.00027 0.00062 0.00159
Cl5 0.00060 0.00056 0.00087
Cl6 0.00073 -0.00185 -0.00088
Cl7 -0.00136 -0.00102 0.00141
Cl8 0.00017 -0.00045 0.00045
K1 0.00044 0.00044 -0.00034
K2 0.00279 0.00182 0.00300
Br1 0.00059 -0.00013 -0.00008
Br2 -0.00039 0.00200 -0.00050
Br3 -0.04017 0.04410 -0.00338
Br4 -0.00020 -0.00059 0.00022
Br5 -0.00038 0.00071 -0.00015
Br6 -0.00032 -0.00164 0.00005
Br7 -0.00030 -0.00041 0.00178
Br8 0.00049 0.00043 0.00023
Br9 0.00481 -0.00454 0.00143
Br10 -0.00053 0.00007 0.00012
Br11 -0.00013 0.00060 -0.00004
Br12 -0.00007 -0.00034 0.00032
Br13 0.00250 -0.00324 -0.00470
Br14 0.00037 -0.00035 -0.00160
Br15 -0.00046 -0.00001 0.00132
Br16 0.00045 0.00020 0.00025
Br17 -0.00105 -0.00007 0.00001
Br18 -0.00035 0.00015 0.00060
Br19 -0.00049 0.00082 -0.00008
Br20 0.00064 -0.00272 0.00018
Br21 0.00081 0.00054 -0.00059
Br22 -0.00132 0.00268 -0.00203
Br23 -0.00103 -0.00017 0.00083
Br24 0.00038 0.00048 0.00085
Br25 -0.00081 -0.00123 -0.00014
Br26 -0.00083 0.00011 -0.00035
Br27 -0.00077 0.00064 -0.00192
Br28 -0.00133 -0.00135 -0.00124
Br29 0.00030 0.00036 0.00012
Br30 -0.00086 0.00163 0.00020
Br31 0.00489 -0.00214 0.00196
Br32 0.00000 -0.00087 0.00066
Br33 -0.00030 -0.00078 -0.00006
Br34 -0.00014 0.00016 0.00022
Br35 -0.00014 0.00016 0.00036
Br36 -0.00031 0.00059 0.00038
Te1 -0.00090 0.00098 0.00037
Te2 0.02673 -0.03612 0.00384
Te3 0.00170 -0.00082 -0.00042
Te4 0.00232 0.00206 0.00089
Te5 0.00148 -0.00032 -0.00201
Te6 0.00197 0.00105 -0.00001
Er1 -0.00006 0.00010 0.00024
Er2 -0.00338 -0.00267 0.00090
Er3 0.00100 -0.00024 -0.00162
Er4 0.00056 0.00206 -0.00099
Er5 0.00109 0.00067 -0.00243
Er6 -0.00032 0.00051 -0.00274

Br3 moved by -0.01500 0.00000 -0.00003
Cl1 -0.00027 -0.00017 0.00076
Cl2 -0.00068 -0.00127 0.00221
Cl3 -0.00227 0.00187 -0.00095
Cl4 -0.00010 0.00078 0.00126
Cl5 0.00081 0.00089 0.00041
Cl6 0.00056 -0.00142 -0.00097
Cl7 -0.00117 -0.00086 0.00114
Cl8 -0.00058 0.00037 -0.00065
K1 0.00047 0.00040 -0.00047
K2 -0.00196 -0.00299 -0.00353
Br1 0.00061 0.00000 -0.00055
Br2 -0.00064 0.00235 -0.00093
Br3 0.03908 -0.04291 0.00375
Br4 -0.00007 -0.00052 0.00022
Br5 -0.00074 0.00108 0.00007
Br6 -0.00042 -0.00193 0.00002
Br7 -0.00025 0.00102 0.00129
Br8 0.00030 0.00017 0.00004
Br9 -0.00341 0.00327 -0.00115
Br10 -0.00046 -0.00020 -0.00035
Br11 -0.00015 0.00069 0.00012
Br12 -0.00013 -0.00036 0.00027
Br13 -0.00139 0.00247 0.00180
Br14 0.00044 -0.00036 -0.00181
Br15 -0.00050 -0.00003 0.00142
Br16 0.00028 0.00034 0.00051
Br17 -0.00040 0.00070 0.00031
Br18 -0.00032 -0.00006 0.00084
Br19 -0.00053 0.00104 0.00023
Br20 -0.00122 0.00019 0.00096
Br21 0.00100 0.00043 -0.00076
Br22 0.00321 -0.00447 0.00016
Br23 -0.00102 -0.00020 0.00088
Br24 0.00051 0.00057 0.00077
Br25 -0.00027 -0.00086 -0.00004
Br26 -0.00088 0.00018 -0.00025
Br27 -0.00092 0.00097 -0.00203
Br28 -0.00086 -0.00053 -0.00122
Br29 0.00056 0.00016 0.00002
Br30 0.00035 -0.00158 -0.00070
Br31 -0.00519 0.00493 -0.00028
Br32 -0.00007 -0.00110 0.00058
Br33 0.00009 0.00008 -0.00029
Br34 -0.00023 0.00039 0.00024
Br35 -0.00005 -0.00021 -0.00039
Br36 -0.00033 0.00084 -0.00048
Te1 -0.00085 0.00168 0.00077
Te2 -0.03055 0.03640 -0.00292
Te3 0.00171 -0.00145 -0.00027
Te4 0.00275 -0.00021 0.00042
Te5 0.00179 -0.00052 -0.00244
Te6 0.00076 0.00006 -0.00058
Er1 -0.00045 0.00090 0.00123
Er2 0.00183 0.00019 0.00264
Er3 0.00085 -0.00100 -0.00091
Er4 -0.00016 0.00061 0.00054
Er5 0.00172 -0.00027 0.00021
Er6 -0.00016 -0.00051 -0.00118

Br3 moved by 0.00295 0.01471 0.00000
Cl1 -0.00046 0.00018 0.00048
Cl2 0.00066 0.00083 -0.00233
Cl3 -0.00271 0.00221 -0.00203
Cl4 0.00009 0.00098 0.00096
Cl5 0.00103 0.00123 0.00006
Cl6 0.00042 -0.00093 -0.00104
Cl7 -0.00100 -0.00067 0.00092
Cl8 -0.00101 0.00085 -0.00184
K1 0.00045 0.00032 -0.00058
K2 0.00096 -0.00019 -0.00006
Br1 0.00067 0.00012 -0.00099
Br2 -0.00079 0.00263 -0.00115
Br3 0.03546 -0.10350 0.00745
Br4 0.00003 -0.00043 0.00021
Br5 -0.00105 0.00135 0.00015
Br6 -0.00050 -0.00218 0.00001
Br7 -0.00057 0.00218 0.00107
Br8 0.00018 -0.00014 -0.00002
Br9 -0.00991 0.00856 -0.00333
Br10 -0.00053 -0.00060 -0.00071
Br11 -0.00006 0.00093 0.00000
Br12 -0.00015 -0.00034 0.00032
Br13 -0.00196 -0.00156 0.00400
Br14 0.00058 -0.00031 -0.00191
Br15 -0.00068 -0.00007 0.00209
Br16 0.00011 0.00042 0.00084
Br17 -0.00020 0.00088 0.00041
Br18 -0.00049 0.00023 0.00160
Br19 -0.00060 0.00135 0.00069
Br20 -0.00136 0.00224 0.00148
Br21 0.00120 0.00031 -0.00079
Br22 0.00198 0.00353 -0.00076
Br23 -0.00113 -0.00025 0.00094
Br24 0.00052 0.00076 0.00089
Br25 0.00014 -0.00054 0.00007
Br26 -0.00088 0.00044 0.00006
Br27 -0.00105 0.00140 -0.00205
Br28 -0.00071 0.00013 -0.00131
Br29 0.00077 -0.00001 0.00009
Br30 -0.00038 0.00159 -0.00404
Br31 -0.00199 -0.00359 -0.00158
Br32 -0.00007 -0.00131 0.00056
Br33 0.00054 0.00113 -0.00058
Br34 -0.00033 0.00073 0.00028
Br35 -0.00010 -0.00068 -0.00064
Br36 -0.00027 0.00090 -0.00119
Te1 -0.00099 0.00235 0.00104
Te2 -0.02685 0.08241 -0.00330
Te3 0.00171 -0.00234 -0.00041
Te4 0.00252 -0.00297 0.00126
Te5 0.00224 -0.00066 -0.00409
Te6 0.00031 -0.00087 -0.00185
Er1 -0.00055 0.00170 0.00145
Er2 0.00431 0.00390 0.00633
Er3 0.00083 -0.00200 -0.00031
Er4 0.00008 -0.00106 0.00116
Er5 0.00180 0.00007 0.00176
Er6 -0.00029 -0.00166 0.00024

Br3 moved by -0.00295 -0.01471 0.00000
Cl1 0.00014 -0.00066 0.00129
Cl2 -0.00129 -0.00235 0.00403
Cl3 0.00157 -0.00299 0.00324
Cl4 -0.00046 0.00043 0.00188
Cl5 0.00038 0.00022 0.00121
Cl6 0.00088 -0.00234 -0.00082
Cl7 -0.00153 -0.00121 0.00163
Cl8 0.00059 -0.00094 0.00162
K1 0.00045 0.00052 -0.00023
K2 -0.00022 -0.00104 -0.00052
Br1 0.00053 -0.00025 0.00036
Br2 -0.00023 0.00173 -0.00028
Br3 -0.03421 0.10164 -0.00700
Br4 -0.00030 -0.00068 0.00023
Br5 -0.00007 0.00044 -0.00022
Br6 -0.00023 -0.00140 0.00006
Br7 0.00001 -0.00164 0.00202
Br8 0.00060 0.00073 0.00029
Br9 0.01110 -0.00961 0.00354
Br10 -0.00046 0.00047 0.00047
Br11 -0.00023 0.00036 0.00007
Br12 -0.00004 -0.00036 0.00027
Br13 0.00306 0.00070 -0.00687
Br14 0.00024 -0.00040 -0.00150
Br15 -0.00028 0.00004 0.00065
Br16 0.00062 0.00013 -0.00008
Br17 -0.00125 -0.00026 -0.00009
Br18 -0.00018 -0.00013 -0.00016
Br19 -0.00042 0.00050 -0.00054
Br20 0.00079 -0.00477 -0.00036
Br21 0.00061 0.00065 -0.00056
Br22 -0.00012 -0.00512 -0.00111
Br23 -0.00092 -0.00011 0.00077
Br24 0.00037 0.00028 0.00073
Br25 -0.00123 -0.00154 -0.00024
Br26 -0.00085 -0.00015 -0.00066
Br27 -0.00064 0.00020 -0.00190
Br28 -0.00149 -0.00201 -0.00115
Br29 0.00009 0.00053 0.00005
Br30 -0.00015 -0.00147 0.00345
Br31 0.00174 0.00608 0.00331
Br32 0.00000 -0.00067 0.00068
Br33 -0.00075 -0.00183 0.00024
Br34 -0.00003 -0.00018 0.00018
Br35 -0.00008 0.00064 0.00059
Br36 -0.00037 0.00052 0.00109
Te1 -0.00077 0.00031 0.00011
Te2 0.02093 -0.07920 0.00424
Te3 0.00169 0.00006 -0.00029
Te4 0.00253 0.00479 0.00006
Te5 0.00103 -0.00019 -0.00036
Te6 0.00242 0.00198 0.00124
Er1 0.00003 -0.00069 0.00003
Er2 -0.00577 -0.00622 -0.00277
Er3 0.00103 0.00076 -0.00220
Er4 0.00034 0.00373 -0.00162
Er5 0.00100 0.00030 -0.00395
Er6 -0.00020 0.00166 -0.00415

Br3 moved by 0.00295 0.00002 0.01471
Cl1 -0.00011 -0.00038 0.00098
Cl2 -0.00222 -0.00291 0.00407
Cl3 0.00041 -0.00190 0.00094
Cl4 -0.00023 0.00066 0.00153
Cl5 0.00064 0.00063 0.00073
Cl6 0.00069 -0.00175 -0.00090
Cl7 -0.00132 -0.00098 0.00139
Cl8 -0.00013 -0.00039 -0.00003
K1 0.00045 0.00041 -0.00047
K2 0.00295 0.00185 0.00274
Br1 0.00049 -0.00011 -0.00043
Br2 -0.00052 0.00212 -0.00078
Br3 -0.01168 0.01764 -0.02149
Br4 -0.00014 -0.00056 0.00023
Br5 -0.00053 0.00084 -0.00002
Br6 -0.00035 -0.00174 0.00005
Br7 -0.00032 0.00033 0.00165
Br8 0.00046 0.00033 0.00021
Br9 0.00236 -0.00274 0.00037
Br10 -0.00047 -0.00008 -0.00013
Br11 -0.00021 0.00058 0.00003
Br12 -0.00009 -0.00036 0.00033
Br13 -0.00282 0.00539 -0.00178
Br14 0.00030 -0.00036 -0.00155
Br15 -0.00045 0.00004 0.00117
Br16 0.00017 0.00041 0.00033
Br17 -0.00059 0.00045 0.00017
Br18 -0.00036 0.00015 0.00069
Br19 -0.00052 0.00095 0.00012
Br20 -0.00015 -0.00167 0.00008
Br21 0.00088 0.00049 -0.00059
Br22 -0.00032 0.00177 -0.00246
Br23 -0.00096 -0.00011 0.00074
Br24 0.00044 0.00056 0.00079
Br25 -0.00046 -0.00099 -0.00009
Br26 -0.00079 0.00019 -0.00034
Br27 -0.00078 0.00071 -0.00192
Br28 -0.00113 -0.00091 -0.00122
Br29 0.00034 0.00029 0.00015
Br30 0.00023 -0.00437 0.00080
Br31 0.00098 -0.00200 0.00075
Br32 0.00002 -0.00096 0.00067
Br33 -0.00026 -0.00061 -0.00009
Br34 -0.00019 0.00028 0.00024
Br35 -0.00020 -0.00014 0.00011
Br36 -0.00034 0.00065 0.00004
Te1 -0.00081 0.00121 0.00011
Te2 0.00857 -0.01433 0.01482
Te3 0.00171 -0.00112 -0.00048
Te4 0.00288 0.00165 0.00023
Te5 0.00182 -0.00086 -0.00141
Te6 0.00121 0.00034 -0.00025
Er1 -0.00018 0.00042 0.00035
Er2 -0.00086 -0.00120 0.00271
Er3 0.00090 -0.00034 -0.00149
Er4 0.00103 0.00148 0.00020
Er5 0.00076 0.00073 -0.00031
Er6 -0.00019 0.00037 -0.00231

Br3 moved by -0.00295 -0.00002 -0.01471
Cl1 -0.00020 -0.00009 0.00080
Cl2 0.00152 0.00131 -0.00230
Cl3 -0.00158 0.00111 0.00022
Cl4 -0.00015 0.00075 0.00132
Cl5 0.00076 0.00081 0.00055
Cl6 0.00061 -0.00152 -0.00095
Cl7 -0.00121 -0.00090 0.00116
Cl8 -0.00027 0.00031 -0.00017
K1 0.00046 0.00044 -0.00034
K2 -0.00222 -0.00310 -0.00328
Br1 0.00070 -0.00003 -0.00021
Br2 -0.00050 0.00223 -0.00065
Br3 0.01066 -0.01499 0.02160
Br4 -0.00012 -0.00055 0.00021
Br5 -0.00059 0.00095 -0.00006
Br6 -0.00039 -0.00183 0.00002
Br7 -0.00023 0.00025 0.00143
Br8 0.00032 0.00026 0.00006
Br9 -0.00091 0.00141 -0.00007
Br10 -0.00052 -0.00004 -0.00010
Br11 -0.00007 0.00072 0.00004
Br12 -0.00010 -0.00034 0.00026
Br13 0.00388 -0.00618 -0.00113
Br14 0.00052 -0.00035 -0.00186
Br15 -0.00051 -0.00007 0.00156
Br16 0.00056 0.00013 0.00043
Br17 -0.00086 0.00017 0.00015
Br18 -0.00030 -0.00006 0.00073
Br19 -0.00050 0.00090 0.00001
Br20 -0.00047 -0.00081 0.00105
Br21 0.00093 0.00048 -0.00075
Br22 0.00218 -0.00358 0.00055
Br23 -0.00108 -0.00025 0.00097
Br24 0.00045 0.00048 0.00083
Br25 -0.00063 -0.00110 -0.00009
Br26 -0.00092 0.00011 -0.00026
Br27 -0.00091 0.00089 -0.00203
Br28 -0.00107 -0.00098 -0.00124
Br29 0.00051 0.00024 -0.00001
Br30 -0.00072 0.00458 -0.00137
Br31 -0.00126 0.00464 0.00103
Br32 -0.00009 -0.00101 0.00057
Br33 0.00004 -0.00010 -0.00025
Br34 -0.00018 0.00027 0.00023
Br35 0.00002 0.00010 -0.00014
Br36 -0.00031 0.00077 -0.00013
Te1 -0.00095 0.00145 0.00103
Te2 -0.01218 0.01334 -0.01368
Te3 0.00170 -0.00115 -0.00021
Te4 0.00217 0.00020 0.00109
Te5 0.00145 0.00002 -0.00302
Te6 0.00152 0.00077 -0.00033
Er1 -0.00033 0.00058 0.00112
Er2 -0.00072 -0.00127 0.00079
Er3 0.00095 -0.00089 -0.00104
Er4 -0.00059 0.00121 -0.00067
Er5 0.00203 -0.00033 -0.00188
Er6 -0.00030 -0.00036 -0.00163

Br4 moved by 0.01500 0.00000 0.00003
Cl1 -0.00033 -0.00005 0.00071
Cl2 -0.00053 -0.00060 0.00065
Cl3 -0.00049 -0.00026 0.00018
Cl4 0.00007 0.00086 0.00105
Cl5 0.00091 0.00075 0.00029
Cl6 0.00041 -0.00162 -0.00125
Cl7 0.00469 -0.00009 0.00008
Cl8 -0.00020 0.00014 -0.00032
K1 0.00006 0.00032 -0.00064
K2 0.00042 -0.00056 -0.00009
Br1 0.00123 -0.00132 0.00030
Br2 0.00068 0.00387 -0.00325
Br3 -0.00061 0.00130 0.00014
Br4 -0.12021 -0.04860 0.04818
Br5 -0.00041 0.00080 -0.00012
Br6 -0.00022 -0.00134 0.00005
Br7 -0.00006 0.00019 0.00101
Br8 0.00065 0.00059 0.00027
Br9 0.00059 -0.00050 0.00008
Br10 -0.00029 0.00047 0.00001
Br11 -0.00019 0.00061 -0.00017
Br12 0.01255 0.00339 0.00358
Br13 0.00061 -0.00041 -0.00158
Br14 0.00037 -0.00031 -0.00157
Br15 -0.00051 -0.00079 0.00184
Br16 0.00039 0.00019 0.00035
Br17 -0.00069 0.00034 0.00027
Br18 -0.00044 0.00009 0.00109
Br19 -0.00160 0.00299 0.00175
Br20 -0.00027 -0.00127 0.00057
Br21 0.00074 0.00062 -0.00055
Br22 0.00101 -0.00086 -0.00099
Br23 -0.00095 -0.00011 0.00106
Br24 0.00032 0.00048 0.00107
Br25 -0.00020 -0.00162 -0.00071
Br26 -0.00046 -0.00023 -0.00052
Br27 -0.00195 0.00018 -0.00251
Br28 -0.00137 -0.00138 -0.00155
Br29 0.00025 0.00044 0.00018
Br30 -0.00017 0.00010 -0.00034
Br31 -0.00014 0.00138 0.00087
Br32 0.00005 -0.00069 0.00067
Br33 -0.00012 -0.00040 -0.00020
Br34 0.00726 -0.00461 -0.00427
Br35 0.00001 0.00048 0.00008
Br36 -0.00033 0.00091 -0.00021
Te1 -0.00094 0.00042 0.00026
Te2 -0.00190 -0.00073 0.00073
Te3 0.09548 0.04681 -0.04606
Te4 0.00241 0.00125 0.00134
Te5 0.00138 0.00030 -0.00298
Te6 0.00239 0.00097 -0.00151
Er1 -0.00048 -0.00058 0.00014
Er2 -0.00076 -0.00151 0.00203
Er3 0.00005 -0.00053 0.00087
Er4 0.00078 0.00133 0.00159
Er5 0.00130 -0.00121 -0.00063
Er6 -0.00024 -0.00037 -0.00132

Br4 moved by -0.01500 0.00000 -0.00003
Cl1 0.00001 -0.00043 0.00107
Cl2 -0.00009 -0.00093 0.00102
Cl3 -0.00069 -0.00049 0.00098
Cl4 -0.00045 0.00054 0.00181
Cl5 0.00049 0.00069 0.00099
Cl6 0.00089 -0.00165 -0.00060
Cl7 -0.00729 -0.00187 0.00253
Cl8 -0.00021 -0.00022 0.00011
K1 0.00085 0.00054 -0.00016
K2 0.00040 -0.00056 -0.00038
Br1 -0.00001 0.00120 -0.00093
Br2 -0.00171 0.00053 0.00176
Br3 -0.00048 0.00093 0.00013
Br4 0.12561 0.05076 -0.05083
Br5 -0.00070 0.00099 0.00005
Br6 -0.00051 -0.00223 0.00002
Br7 -0.00049 0.00040 0.00207
Br8 0.00014 0.00000 0.00000
Br9 0.00077 -0.00077 0.00020
Br10 -0.00069 -0.00059 -0.00024
Br11 -0.00009 0.00068 0.00025
Br12 -0.01301 -0.00425 -0.00311
Br13 0.00053 -0.00043 -0.00134
Br14 0.00045 -0.00040 -0.00184
Br15 -0.00046 0.00075 0.00090
Br16 0.00034 0.00035 0.00041
Br17 -0.00076 0.00028 0.00005
Br18 -0.00023 0.00000 0.00035
Br19 0.00059 -0.00111 -0.00160
Br20 -0.00034 -0.00122 0.00059
Br21 0.00107 0.00035 -0.00080
Br22 0.00085 -0.00096 -0.00090
Br23 -0.00110 -0.00026 0.00065
Br24 0.00057 0.00056 0.00055
Br25 -0.00092 -0.00048 0.00053
Br26 -0.00126 0.00052 -0.00007
Br27 0.00026 0.00144 -0.00149
Br28 -0.00082 -0.00051 -0.00090
Br29 0.00061 0.00008 -0.00004
Br30 -0.00033 -0.00003 -0.00017
Br31 -0.00010 0.00119 0.00090
Br32 -0.00012 -0.00129 0.00057
Br33 -0.00010 -0.00029 -0.00014
Br34 -0.00780 0.00521 0.00489
Br35 -0.00020 -0.00052 -0.00012
Br36 -0.00031 0.00052 0.00011
Te1 -0.00081 0.00225 0.00089
Te2 -0.00187 0.00010 0.00025
Te3 -0.09725 -0.05223 0.04851
Te4 0.00265 0.00058 -0.00003
Te5 0.00189 -0.00114 -0.00148
Te6 0.00035 0.00014 0.00090
Er1 -0.00004 0.00159 0.00133
Er2 -0.00077 -0.00092 0.00151
Er3 0.00182 -0.00072 -0.00342
Er4 -0.00031 0.00134 -0.00208
Er5 0.00145 0.00160 -0.00158
Er6 -0.00024 0.00037 -0.00261

Br4 moved by 0.00295 0.01471 0.00000
Cl1 -0.00030 -0.00009 0.00066
Cl2 -0.00052 -0.00062 0.00070
Cl3 -0.00062 -0.00030 0.00027
Cl4 -0.00001 0.00080 0.00100
Cl5 0.00089 0.00072 0.00027
Cl6 0.00044 -0.00174 -0.00126
Cl7 0.00323 0.00148 -0.00159
Cl8 -0.00020 0.00013 -0.00033
K1 0.00025 0.00053 -0.00090
K2 0.00040 -0.00058 -0.00024
Br1 -0.00109 0.00137 -0.00204
Br2 0.00050 0.00300 -0.00198
Br3 -0.00060 0.00128 0.00013
Br4 -0.07172 -0.05272 0.03335
Br5 -0.00045 0.00082 -0.00008
Br6 -0.00018 -0.00125 0.00009
Br7 -0.00011 0.00021 0.00129
Br8 0.00061 0.00058 0.00023
Br9 0.00060 -0.00051 0.00008
Br10 -0.00057 0.00010 0.00012
Br11 -0.00020 0.00064 -0.00010
Br12 0.00631 -0.00064 0.00479
Br13 0.00059 -0.00041 -0.00154
Br14 0.00043 -0.00031 -0.00169
Br15 -0.00078 -0.00004 0.00287
Br16 0.00026 0.00031 0.00042
Br17 -0.00083 0.00017 0.00028
Br18 -0.00050 0.00006 0.00118
Br19 0.00176 0.00562 0.00138
Br20 -0.00032 -0.00131 0.00078
Br21 0.00073 0.00060 -0.00064
Br22 0.00101 -0.00086 -0.00099
Br23 -0.00090 0.00003 0.00116
Br24 0.00039 0.00033 0.00096
Br25 -0.00130 -0.00095 0.00075
Br26 -0.00075 0.00003 -0.00023
Br27 -0.00094 -0.00026 -0.00283
Br28 -0.00131 -0.00119 -0.00144
Br29 0.00032 0.00036 0.00016
Br30 -0.00018 0.00009 -0.00032
Br31 -0.00011 0.00140 0.00089
Br32 -0.00002 -0.00079 0.00062
Br33 -0.00015 -0.00046 -0.00017
Br34 -0.00308 -0.00641 0.00212
Br35 -0.00010 0.00035 0.00015
Br36 -0.00033 0.00089 -0.00023
Te1 -0.00101 0.00025 0.00041
Te2 -0.00192 -0.00071 0.00063
Te3 0.06477 0.04814 -0.03692
Te4 0.00254 0.00129 0.00100
Te5 0.00180 0.00003 -0.00352
Te6 0.00251 0.00142 -0.00192
Er1 -0.00025 -0.00003 0.00034
Er2 -0.00075 -0.00151 0.00205
Er3 -0.00009 -0.00010 0.00114
Er4 -0.00003 0.00158 0.00095
Er5 0.00215 -0.00057 -0.00111
Er6 -0.00026 -0.00024 -0.00118

Br4 moved by -0.00295 -0.01471 0.00000
Cl1 -0.00002 -0.00038 0.00112
Cl2 -0.00011 -0.00090 0.00097
Cl3 -0.00057 -0.00045 0.00088
Cl4 -0.00036 0.00061 0.00185
Cl5 0.00052 0.00072 0.00100
Cl6 0.00085 -0.00152 -0.00060
Cl7 -0.00579 -0.00338 0.00414
Cl8 -0.00022 -0.00021 0.00011
K1 0.00067 0.00029 0.00009
K2 0.00043 -0.00053 -0.00022
Br1 0.00225 -0.00148 0.00136
Br2 -0.00151 0.00138 0.00051
Br3 -0.00050 0.00095 0.00013
Br4 0.07417 0.05226 -0.03417
Br5 -0.00067 0.00096 0.00000
Br6 -0.00055 -0.00232 -0.00002
Br7 -0.00044 0.00038 0.00177
Br8 0.00017 0.00002 0.00004
Br9 0.00076 -0.00075 0.00019
Br10 -0.00041 -0.00021 -0.00035
Br11 -0.00008 0.00066 0.00018
Br12 -0.00654 -0.00004 -0.00420
Br13 0.00055 -0.00044 -0.00139
Br14 0.00038 -0.00041 -0.00172
Br15 -0.00018 0.00001 -0.00008
Br16 0.00047 0.00023 0.00034
Br17 -0.00061 0.00046 0.00004
Br18 -0.00016 0.00003 0.00026
Br19 -0.00289 -0.00399 -0.00125
Br20 -0.00029 -0.00118 0.00038
Br21 0.00108 0.00037 -0.00071
Br22 0.00085 -0.00097 -0.00091
Br23 -0.00115 -0.00039 0.00057
Br24 0.00050 0.00072 0.00066
Br25 0.00024 -0.00111 -0.00092
Br26 -0.00096 0.00026 -0.00037
Br27 -0.00075 0.00187 -0.00115
Br28 -0.00089 -0.00071 -0.00102
Br29 0.00054 0.00016 -0.00002
Br30 -0.00032 -0.00003 -0.00019
Br31 -0.00012 0.00117 0.00088
Br32 -0.00005 -0.00118 0.00062
Br33 -0.00007 -0.00024 -0.00018
Br34 0.00277 0.00700 -0.00168
Br35 -0.00008 -0.00039 -0.00019
Br36 -0.00032 0.00054 0.00012
Te1 -0.00074 0.00240 0.00073
Te2 -0.00186 0.00006 0.00035
Te3 -0.06396 -0.05095 0.03757
Te4 0.00252 0.00055 0.00032
Te5 0.00147 -0.00086 -0.00096
Te6 0.00018 -0.00035 0.00133
Er1 -0.00026 0.00102 0.00113
Er2 -0.00077 -0.00092 0.00149
Er3 0.00194 -0.00114 -0.00364
Er4 0.00047 0.00111 -0.00139
Er5 0.00065 0.00095 -0.00109
Er6 -0.00023 0.00024 -0.00273

Br4 moved by 0.00295 0.00002 0.01471
Cl1 -0.00004 -0.00050 0.00097
Cl2 -0.00024 -0.00053 0.00093
Cl3 -0.00060 -0.00027 0.00072
Cl4 -0.00032 0.00048 0.00144
Cl5 0.00053 0.00036 0.00092
Cl6 0.00075 -0.00170 -0.00084
Cl7 -0.00248 -0.00244 0.00220
Cl8 -0.00024 -0.00018 0.00007
K1 0.00047 -0.00001 -0.00007
K2 0.00041 -0.00062 -0.00021
Br1 0.00200 -0.00158 0.00129
Br2 -0.00186 0.00251 0.00035
Br3 -0.00056 0.00114 0.00015
Br4 0.02431 0.01365 -0.03495
Br5 -0.00059 0.00089 -0.00004
Br6 -0.00041 -0.00181 0.00007
Br7 -0.00038 0.00037 0.00140
Br8 0.00035 0.00026 0.00012
Br9 0.00071 -0.00064 0.00017
Br10 -0.00059 -0.00011 0.00009
Br11 0.00006 0.00060 0.00024
Br12 0.00611 0.00376 -0.00237
Br13 0.00053 -0.00043 -0.00137
Br14 0.00046 -0.00035 -0.00183
Br15 -0.00042 0.00078 0.00161
Br16 0.00033 0.00032 0.00033
Br17 -0.00057 0.00049 0.00022
Br18 -0.00027 0.00008 0.00104
Br19 0.00032 0.00196 -0.00075
Br20 -0.00030 -0.00120 0.00045
Br21 0.00090 0.00049 -0.00071
Br22 0.00095 -0.00091 -0.00089
Br23 -0.00102 -0.00014 0.00082
Br24 0.00041 0.00057 0.00076
Br25 -0.00054 0.00049 0.00174
Br26 -0.00099 0.00023 -0.00038
Br27 -0.00180 -0.00148 0.00526
Br28 -0.00105 -0.00105 -0.00122
Br29 0.00047 0.00023 0.00003
Br30 -0.00029 0.00001 -0.00020
Br31 -0.00007 0.00127 0.00092
Br32 -0.00009 -0.00100 0.00059
Br33 -0.00012 -0.00045 -0.00017
Br34 -0.00347 0.00271 0.00093
Br35 -0.00006 0.00004 0.00007
Br36 -0.00032 0.00056 0.00005
Te1 -0.00082 0.00142 0.00078
Te2 -0.00190 -0.00036 0.00029
Te3 -0.02382 -0.01856 0.02477
Te4 0.00231 0.00104 0.00034
Te5 0.00174 -0.00082 -0.00160
Te6 0.00085 -0.00027 -0.00088
Er1 -0.00020 0.00067 0.00079
Er2 -0.00075 -0.00106 0.00155
Er3 0.00037 0.00058 -0.00165
Er4 0.00154 0.00081 -0.00034
Er5 0.00040 -0.00085 -0.00179
Er6 -0.00009 0.00052 -0.00222

Br4 moved by -0.00295 -0.00002 -0.01471
Cl1 -0.00028 0.00003 0.00080
Cl2 -0.00038 -0.00100 0.00074
Cl3 -0.00059 -0.00049 0.00044
Cl4 -0.00005 0.00093 0.00141
Cl5 0.00088 0.00107 0.00036
Cl6 0.00054 -0.00157 -0.00102
Cl7 -0.00002 0.00054 0.00035
Cl8 -0.00018 0.00009 -0.00028
K1 0.00044 0.00086 -0.00074
K2 0.00041 -0.00050 -0.00025
Br1 -0.00084 0.00149 -0.00197
Br2 0.00087 0.00182 -0.00179
Br3 -0.00054 0.00109 0.00012
Br4 -0.02447 -0.01474 0.03558
Br5 -0.00053 0.00090 -0.00003
Br6 -0.00032 -0.00176 -0.00001
Br7 -0.00016 0.00022 0.00168
Br8 0.00043 0.00034 0.00015
Br9 0.00065 -0.00063 0.00010
Br10 -0.00040 -0.00002 -0.00033
Br11 -0.00034 0.00069 -0.00016
Br12 -0.00634 -0.00448 0.00298
Br13 0.00060 -0.00042 -0.00155
Br14 0.00036 -0.00036 -0.00158
Br15 -0.00053 -0.00079 0.00113
Br16 0.00040 0.00022 0.00044
Br17 -0.00087 0.00013 0.00010
Br18 -0.00040 0.00001 0.00039
Br19 -0.00134 -0.00010 0.00091
Br20 -0.00031 -0.00129 0.00070
Br21 0.00092 0.00048 -0.00064
Br22 0.00091 -0.00092 -0.00100
Br23 -0.00103 -0.00023 0.00089
Br24 0.00048 0.00047 0.00087
Br25 -0.00052 -0.00262 -0.00196
Br26 -0.00073 0.00006 -0.00022
Br27 0.00008 0.00302 -0.00892
Br28 -0.00115 -0.00083 -0.00124
Br29 0.00039 0.00030 0.00011
Br30 -0.00021 0.00006 -0.00031
Br31 -0.00016 0.00130 0.00084
Br32 0.00002 -0.00098 0.00066
Br33 -0.00009 -0.00024 -0.00018
Br34 0.00309 -0.00216 -0.00048
Br35 -0.00013 -0.00008 -0.00011
Br36 -0.00033 0.00087 -0.00015
Te1 -0.00094 0.00124 0.00035
Te2 -0.00187 -0.00027 0.00069
Te3 0.02717 0.01629 -0.02593
Te4 0.00275 0.00078 0.00097
Te5 0.00153 -0.00003 -0.00284
Te6 0.00188 0.00139 0.00029
Er1 -0.00031 0.00033 0.00068
Er2 -0.00077 -0.00137 0.00199
Er3 0.00147 -0.00181 -0.00084
Er4 -0.00115 0.00189 -0.00011
Er5 0.00242 0.00128 -0.00039
Er6 -0.00039 -0.00052 -0.00169

Br5 moved by 0.01500 0.00000 0.00003
Cl1 -0.00039 -0.00050 0.00066
Cl2 -0.00055 -0.00100 0.00057
Cl3 -0.00014 -0.00055 0.00016
Cl4 -0.00013 0.00059 0.00096
Cl5 0.00080 0.00154 0.00095
Cl6 0.00191 -0.00318 -0.00332
Cl7 -0.00102 -0.00083 0.00061
Cl8 0.00010 -0.00086 0.00008
K1 0.00046 0.00043 -0.00026
K2 0.00019 -0.00026 -0.00076
Br1 0.00085 -0.00017 -0.00080
Br2 -0.00081 0.00220 -0.00114
Br3 -0.00037 0.00058 0.00013
Br4 0.00001 -0.00047 0.00016
Br5 -0.11785 0.04706 0.04309
Br6 -0.00045 -0.00203 0.00003
Br7 0.00799 -0.00098 -0.00012
Br8 0.00027 0.00012 0.00006
Br9 0.00096 -0.00100 0.00029
Br10 -0.00048 -0.00031 -0.00036
Br11 0.01161 -0.00298 0.00387
Br12 -0.00017 -0.00033 0.00008
Br13 0.00051 -0.00047 -0.00129
Br14 0.00046 -0.00037 -0.00185
Br15 -0.00064 -0.00005 0.00174
Br16 0.00040 0.00025 0.00051
Br17 -0.00072 0.00038 0.00017
Br18 -0.00039 0.00096 0.00132
Br19 -0.00049 0.00098 0.00016
Br20 -0.00123 -0.00292 0.00246
Br21 0.00101 0.00042 -0.00074
Br22 0.00074 -0.00107 -0.00082
Br23 -0.00116 -0.00012 0.00115
Br24 0.00055 0.00043 0.00106
Br25 -0.00011 -0.00069 -0.00027
Br26 -0.00075 0.00091 -0.00100
Br27 -0.00121 0.00131 -0.00234
Br28 -0.00187 -0.00004 -0.00197
Br29 0.00053 0.00017 -0.00003
Br30 -0.00045 -0.00017 -0.00012
Br31 -0.00002 0.00096 0.00093
Br32 -0.00006 -0.00112 0.00060
Br33 0.00793 0.00433 -0.00474
Br34 -0.00021 0.00036 0.00020
Br35 -0.00011 -0.00028 -0.00021
Br36 -0.00022 0.00016 0.00008
Te1 -0.00088 0.00188 0.00087
Te2 -0.00199 0.00081 0.00012
Te3 0.00164 -0.00154 0.00039
Te4 0.09146 -0.04542 -0.04080
Te5 0.00291 -0.00093 -0.00363
Te6 0.00106 -0.00027 -0.00135
Er1 -0.00024 0.00091 0.00106
Er2 -0.00096 0.00007 0.00110
Er3 0.00166 -0.00056 0.00116
Er4 -0.00088 0.00128 0.00286
Er5 0.00138 0.00068 -0.00035
Er6 -0.00042 0.00169 -0.00135

Br5 moved by -0.01500 0.00000 -0.00003
Cl1 0.00007 0.00002 0.00112
Cl2 -0.00007 -0.00053 0.00110
Cl3 -0.00105 -0.00020 0.00100
Cl4 -0.00023 0.00082 0.00189
Cl5 0.00063 -0.00010 0.00034
Cl6 -0.00062 -0.00012 0.00141
Cl7 -0.00151 -0.00106 0.00194
Cl8 -0.00051 0.00076 -0.00030
K1 0.00045 0.00042 -0.00055
K2 0.00064 -0.00086 0.00030
Br1 0.00035 0.00003 0.00017
Br2 -0.00021 0.00216 -0.00028
Br3 -0.00072 0.00165 0.00014
Br4 -0.00028 -0.00064 0.00028
Br5 0.12234 -0.04857 -0.04601
Br6 -0.00029 -0.00154 0.00004
Br7 -0.00861 0.00167 0.00327
Br8 0.00051 0.00048 0.00021
Br9 0.00040 -0.00026 -0.00001
Br10 -0.00051 0.00018 0.00013
Br11 -0.01216 0.00444 -0.00392
Br12 -0.00002 -0.00037 0.00051
Br13 0.00062 -0.00037 -0.00164
Br14 0.00036 -0.00034 -0.00157
Br15 -0.00032 0.00001 0.00100
Br16 0.00033 0.00030 0.00025
Br17 -0.00073 0.00024 0.00016
Br18 -0.00028 -0.00086 0.00011
Br19 -0.00053 0.00087 -0.00001
Br20 0.00063 0.00042 -0.00130
Br21 0.00080 0.00055 -0.00061
Br22 0.00111 -0.00076 -0.00108
Br23 -0.00089 -0.00025 0.00057
Br24 0.00034 0.00061 0.00057
Br25 -0.00097 -0.00140 0.00010
Br26 -0.00101 -0.00062 0.00041
Br27 -0.00048 0.00029 -0.00160
Br28 -0.00032 -0.00185 -0.00052
Br29 0.00033 0.00035 0.00017
Br30 -0.00005 0.00023 -0.00039
Br31 -0.00021 0.00161 0.00084
Br32 -0.00001 -0.00085 0.00064
Br33 -0.00832 -0.00506 0.00455
Br34 -0.00016 0.00019 0.00026
Br35 -0.00008 0.00023 0.00017
Br36 -0.00042 0.00127 -0.00018
Te1 -0.00087 0.00078 0.00027
Te2 -0.00178 -0.00145 0.00086
Te3 0.00176 -0.00074 -0.00110
Te4 -0.09150 0.05039 0.04498
Te5 0.00037 0.00009 -0.00084
Te6 0.00167 0.00138 0.00075
Er1 -0.00027 0.00009 0.00041
Er2 -0.00057 -0.00250 0.00244
Er3 0.00024 -0.00068 -0.00372
Er4 0.00132 0.00142 -0.00333
Er5 0.00141 -0.00029 -0.00185
Er6 -0.00012 -0.00168 -0.00257

Br5 moved by 0.00295 0.01471 0.00000
Cl1 -0.00007 -0.00012 0.00094
Cl2 -0.00018 -0.00062 0.00109
Cl3 -0.00077 -0.00031 0.00090
Cl4 -0.00012 0.00076 0.00158
Cl5 0.00239 0.00240 0.00246
Cl6 0.00017 -0.00124 -0.00053
Cl7 -0.00136 -0.00099 0.00141
Cl8 -0.00004 -0.00013 -0.00033
K1 0.00047 0.00040 -0.00035
K2 0.00046 -0.00050 0.00027
Br1 0.00047 -0.00003 -0.00001
Br2 -0.00035 0.00206 -0.00042
Br3 -0.00069 0.00150 0.00011
Br4 -0.00020 -0.00059 0.00022
Br5 0.02276 -0.03098 -0.01377
Br6 -0.00033 -0.00167 0.00004
Br7 -0.00258 0.00390 0.00507
Br8 0.00045 0.00039 0.00018
Br9 0.00054 -0.00048 0.00010
Br10 -0.00051 0.00007 0.00005
Br11 -0.00173 -0.00113 -0.00309
Br12 -0.00004 -0.00034 0.00038
Br13 0.00055 -0.00040 -0.00146
Br14 0.00040 -0.00034 -0.00167
Br15 -0.00035 -0.00002 0.00108
Br16 0.00051 0.00011 0.00033
Br17 -0.00061 0.00037 0.00010
Br18 -0.00002 0.00020 -0.00068
Br19 -0.00048 0.00086 -0.00017
Br20 -0.00239 0.00132 0.00009
Br21 0.00085 0.00053 -0.00064
Br22 0.00104 -0.00085 -0.00095
Br23 -0.00102 -0.00036 0.00080
Br24 0.00033 0.00070 0.00057
Br25 -0.00056 -0.00106 -0.00023
Br26 0.00012 0.00062 -0.00167
Br27 -0.00070 0.00070 -0.00186
Br28 -0.00139 -0.00163 -0.00062
Br29 0.00038 0.00031 0.00011
Br30 -0.00020 0.00008 -0.00032
Br31 -0.00011 0.00138 0.00090
Br32 -0.00004 -0.00089 0.00062
Br33 0.00555 -0.00539 -0.00357
Br34 -0.00014 0.00018 0.00022
Br35 -0.00009 0.00012 0.00012
Br36 -0.00029 0.00090 -0.00019
Te1 -0.00086 0.00105 0.00049
Te2 -0.00175 -0.00110 0.00056
Te3 0.00164 -0.00086 -0.00052
Te4 -0.02275 0.03041 0.01790
Te5 0.00085 0.00031 -0.00120
Te6 0.00117 0.00084 0.00080
Er1 -0.00027 0.00025 0.00052
Er2 -0.00083 -0.00135 0.00194
Er3 0.00121 -0.00055 -0.00191
Er4 0.00107 0.00173 -0.00231
Er5 0.00140 0.00000 -0.00172
Er6 -0.00092 -0.00051 -0.00174

Br5 moved by -0.00295 -0.01471 0.00000
Cl1 -0.00026 -0.00037 0.00084
Cl2 -0.00044 -0.00091 0.00058
Cl3 -0.00042 -0.00044 0.00025
Cl4 -0.00025 0.00065 0.00126
Cl5 -0.00105 -0.00101 -0.00126
Cl6 0.00112 -0.00205 -0.00135
Cl7 -0.00117 -0.00090 0.00113
Cl8 -0.00037 0.00003 0.00013
K1 0.00043 0.00044 -0.00046
K2 0.00037 -0.00059 -0.00074
Br1 0.00074 -0.00011 -0.00064
Br2 -0.00067 0.00230 -0.00101
Br3 -0.00040 0.00072 0.00015
Br4 -0.00006 -0.00052 0.00022
Br5 -0.02372 0.03306 0.01370
Br6 -0.00040 -0.00191 0.00003
Br7 0.00213 -0.00327 -0.00197
Br8 0.00033 0.00020 0.00009
Br9 0.00082 -0.00079 0.00017
Br10 -0.00048 -0.00020 -0.00028
Br11 0.00147 0.00240 0.00317
Br12 -0.00015 -0.00036 0.00021
Br13 0.00059 -0.00045 -0.00146
Br14 0.00042 -0.00037 -0.00175
Br15 -0.00061 -0.00002 0.00167
Br16 0.00023 0.00043 0.00044
Br17 -0.00084 0.00025 0.00022
Br18 -0.00064 -0.00010 0.00215
Br19 -0.00054 0.00100 0.00032
Br20 0.00171 -0.00368 0.00107
Br21 0.00097 0.00044 -0.00071
Br22 0.00081 -0.00098 -0.00095
Br23 -0.00103 -0.00001 0.00091
Br24 0.00057 0.00033 0.00106
Br25 -0.00052 -0.00103 0.00006
Br26 -0.00181 -0.00032 0.00104
Br27 -0.00099 0.00091 -0.00209
Br28 -0.00081 -0.00026 -0.00186
Br29 0.00048 0.00021 0.00003
Br30 -0.00031 -0.00001 -0.00019
Br31 -0.00012 0.00119 0.00087
Br32 -0.00003 -0.00108 0.00063
Br33 -0.00581 0.00470 0.00327
Br34 -0.00022 0.00038 0.00024
Br35 -0.00010 -0.00017 -0.00016
Br36 -0.00035 0.00052 0.00009
Te1 -0.00090 0.00162 0.00066
Te2 -0.00202 0.00047 0.00041
Te3 0.00177 -0.00143 -0.00017
Te4 0.02769 -0.02896 -0.01657
Te5 0.00240 -0.00113 -0.00326
Te6 0.00155 0.00025 -0.00141
Er1 -0.00025 0.00076 0.00096
Er2 -0.00069 -0.00107 0.00159
Er3 0.00066 -0.00069 -0.00058
Er4 -0.00066 0.00095 0.00190
Er5 0.00139 0.00040 -0.00047
Er6 0.00043 0.00054 -0.00218

Br5 moved by 0.00295 0.00002 0.01471
Cl1 -0.00009 -0.00038 0.00097
Cl2 -0.00015 -0.00047 0.00099
Cl3 -0.00079 -0.00016 0.00067
Cl4 -0.00019 0.00066 0.00157
Cl5 0.00210 0.00225 0.00225
Cl6 -0.00037 -0.00174 0.00001
Cl7 -0.00137 -0.00100 0.00127
Cl8 -0.00029 0.00011 0.00007
K1 0.00046 0.00046 -0.00041
K2 0.00040 -0.00029 0.00020
Br1 0.00043 0.00023 0.00000
Br2 -0.00038 0.00221 -0.00057
Br3 -0.00062 0.00121 0.00017
Br4 -0.00019 -0.00057 0.00022
Br5 0.01963 -0.01226 -0.03206
Br6 -0.00036 -0.00177 0.00005
Br7 -0.00169 0.00290 0.00336
Br8 0.00044 0.00033 0.00018
Br9 0.00062 -0.00055 0.00011
Br10 -0.00054 0.00007 0.00008
Br11 0.00646 -0.00342 -0.00231
Br12 0.00007 -0.00030 0.00048
Br13 0.00062 -0.00042 -0.00159
Br14 0.00037 -0.00035 -0.00160
Br15 -0.00038 -0.00004 0.00162
Br16 0.00056 0.00005 0.00044
Br17 -0.00075 0.00027 0.00012
Br18 -0.00031 -0.00078 0.00117
Br19 -0.00051 0.00090 -0.00001
Br20 0.00042 -0.00183 -0.00026
Br21 0.00091 0.00049 -0.00061
Br22 0.00094 -0.00090 -0.00099
Br23 -0.00106 -0.00031 0.00077
Br24 0.00044 0.00048 0.00081
Br25 -0.00067 -0.00111 -0.00016
Br26 -0.00076 -0.00175 0.00165
Br27 -0.00076 0.00085 -0.00196
Br28 -0.00204 0.00123 0.00433
Br29 0.00038 0.00029 0.00013
Br30 -0.00020 0.00008 -0.00031
Br31 -0.00018 0.00132 0.00085
Br32 0.00001 -0.00096 0.00066
Br33 -0.00345 -0.00265 0.00048
Br34 -0.00019 0.00036 0.00023
Br35 -0.00009 0.00015 0.00011
Br36 -0.00031 0.00073 -0.00001
Te1 -0.00090 0.00129 0.00034
Te2 -0.00180 -0.00056 0.00072
Te3 0.00155 -0.00122 -0.00074
Te4 -0.01913 0.01643 0.02320
Te5 0.00094 0.00053 -0.00255
Te6 0.00151 0.00082 0.00021
Er1 -0.00025 0.00031 0.00049
Er2 -0.00071 -0.00149 0.00189
Er3 0.00199 -0.00029 -0.00152
Er4 -0.00009 0.00026 -0.00118
Er5 0.00151 -0.00030 -0.00147
Er6 -0.00116 0.00059 -0.00254

Br5 moved by -0.00295 -0.00002 -0.01471
Cl1 -0.00023 -0.00010 0.00080
Cl2 -0.00047 -0.00105 0.00068
Cl3 -0.00039 -0.00059 0.00049
Cl4 -0.00018 0.00075 0.00127
Cl5 -0.00074 -0.00087 -0.00102
Cl6 0.00170 -0.00153 -0.00189
Cl7 -0.00115 -0.00088 0.00128
Cl8 -0.00012 -0.00021 -0.00028
K1 0.00045 0.00039 -0.00040
K2 0.00042 -0.00083 -0.00067
Br1 0.00077 -0.00036 -0.00064
Br2 -0.00065 0.00215 -0.00086
Br3 -0.00047 0.00101 0.00010
Br4 -0.00008 -0.00055 0.00022
Br5 -0.02076 0.01408 0.03227
Br6 -0.00037 -0.00180 0.00002
Br7 0.00120 -0.00229 -0.00029
Br8 0.00034 0.00027 0.00009
Br9 0.00075 -0.00072 0.00017
Br10 -0.00045 -0.00020 -0.00032
Br11 -0.00680 0.00474 0.00240
Br12 -0.00026 -0.00039 0.00011
Br13 0.00052 -0.00043 -0.00134
Br14 0.00045 -0.00036 -0.00181
Br15 -0.00058 0.00001 0.00113
Br16 0.00017 0.00050 0.00032
Br17 -0.00069 0.00035 0.00020
Br18 -0.00036 0.00085 0.00027
Br19 -0.00051 0.00095 0.00014
Br20 -0.00102 -0.00067 0.00143
Br21 0.00090 0.00048 -0.00074
Br22 0.00091 -0.00093 -0.00090
Br23 -0.00099 -0.00006 0.00095
Br24 0.00045 0.00057 0.00082
Br25 -0.00042 -0.00097 -0.00002
Br26 -0.00093 0.00209 -0.00230
Br27 -0.00094 0.00075 -0.00199
Br28 -0.00018 -0.00305 -0.00655
Br29 0.00048 0.00023 0.00001
Br30 -0.00030 -0.00001 -0.00020
Br31 -0.00006 0.00125 0.00092
Br32 -0.00008 -0.00101 0.00058
Br33 0.00322 0.00197 -0.00084
Br34 -0.00018 0.00019 0.00024
Br35 -0.00010 -0.00020 -0.00015
Br36 -0.00034 0.00070 -0.00009
Te1 -0.00086 0.00137 0.00080
Te2 -0.00197 -0.00007 0.00026
Te3 0.00186 -0.00105 0.00005
Te4 0.02426 -0.01468 -0.02235
Te5 0.00234 -0.00138 -0.00191
Te6 0.00122 0.00029 -0.00078
Er1 -0.00026 0.00069 0.00099
Er2 -0.00081 -0.00092 0.00165
Er3 -0.00016 -0.00095 -0.00099
Er4 0.00050 0.00241 0.00076
Er5 0.00129 0.00070 -0.00072
Er6 0.00069 -0.00060 -0.00135

Br6 moved by 0.01500 0.00000 0.00003
Cl1 0.00013 -0.00075 -0.00058
Cl2 -0.00020 -0.00070 0.00098
Cl3 -0.00068 -0.00031 0.00075
Cl4 0.00168 0.00304 0.00293
Cl5 0.00066 0.00081 0.00088
Cl6 0.00079 -0.00143 -0.00069
Cl7 -0.00145 -0.00014 0.00159
Cl8 -0.00023 -0.00019 0.00017
K1 0.00285 -0.00211 0.00294
K2 0.00040 -0.00057 -0.00017
Br1 0.00051 0.00006 -0.00005
Br2 -0.00045 0.00238 -0.00067
Br3 -0.00050 0.00096 0.00014
Br4 0.00001 -0.00040 0.00015
Br5 -0.00064 0.00094 -0.00002
Br6 -0.04081 -0.04556 -0.00419
Br7 -0.00039 0.00037 0.00167
Br8 0.00454 0.00416 0.00145
Br9 0.00078 -0.00076 0.00023
Br10 -0.00010 0.00029 0.00035
Br11 -0.00010 0.00064 0.00007
Br12 -0.00008 -0.00030 0.00021
Br13 0.00053 -0.00044 -0.00134
Br14 0.00240 0.00260 -0.00495
Br15 -0.00051 -0.00010 0.00129
Br16 0.00003 0.00064 0.00024
Br17 -0.00064 0.00037 0.00003
Br18 -0.00031 0.00004 0.00066
Br19 0.00066 0.00268 -0.00056
Br20 -0.00029 -0.00114 0.00043
Br21 -0.00130 -0.00325 -0.00180
Br22 0.00084 -0.00097 -0.00085
Br23 -0.00108 -0.00015 0.00090
Br24 0.00046 0.00050 0.00078
Br25 -0.00051 -0.00101 -0.00014
Br26 -0.00112 0.00034 -0.00034
Br27 -0.00111 0.00123 -0.00199
Br28 -0.00102 -0.00077 -0.00115
Br29 -0.00017 -0.00134 0.00040
Br30 -0.00038 -0.00007 -0.00018
Br31 -0.00008 0.00117 0.00093
Br32 0.00511 0.00238 0.00174
Br33 -0.00007 -0.00024 -0.00018
Br34 -0.00034 0.00063 0.00032
Br35 -0.00008 0.00009 0.00039
Br36 -0.00036 0.00054 0.00034
Te1 0.02804 0.03784 0.00491
Te2 -0.00191 0.00004 0.00025
Te3 0.00152 -0.00220 -0.00011
Te4 0.00255 0.00060 0.00054
Te5 0.00224 -0.00092 -0.00197
Te6 0.00120 0.00048 -0.00006
Er1 -0.00292 0.00204 -0.00004
Er2 -0.00057 -0.00081 0.00121
Er3 0.00153 -0.00148 -0.00214
Er4 0.00032 0.00099 -0.00063
Er5 0.00131 -0.00023 -0.00186
Er6 -0.00071 -0.00052 -0.00324

Br6 moved by -0.01500 0.00000 -0.00003
Cl1 -0.00044 0.00026 0.00236
Cl2 -0.00042 -0.00083 0.00069
Cl3 -0.00051 -0.00044 0.00041
Cl4 -0.00200 -0.00156 -0.00003
Cl5 0.00075 0.00063 0.00039
Cl6 0.00051 -0.00184 -0.00116
Cl7 -0.00108 -0.00176 0.00095
Cl8 -0.00018 0.00011 -0.00038
K1 -0.00194 0.00302 -0.00381
K2 0.00043 -0.00055 -0.00030
Br1 0.00069 -0.00019 -0.00058
Br2 -0.00057 0.00198 -0.00075
Br3 -0.00060 0.00126 0.00012
Br4 -0.00028 -0.00071 0.00029
Br5 -0.00048 0.00084 -0.00006
Br6 0.04008 0.04305 0.00439
Br7 -0.00016 0.00022 0.00140
Br8 -0.00372 -0.00356 -0.00118
Br9 0.00058 -0.00051 0.00004
Br10 -0.00088 -0.00041 -0.00058
Br11 -0.00018 0.00065 0.00001
Br12 -0.00012 -0.00040 0.00037
Br13 0.00061 -0.00041 -0.00159
Br14 -0.00160 -0.00339 0.00157
Br15 -0.00046 0.00007 0.00145
Br16 0.00070 -0.00009 0.00052
Br17 -0.00081 0.00025 0.00029
Br18 -0.00036 0.00006 0.00077
Br19 -0.00166 -0.00078 0.00068
Br20 -0.00032 -0.00134 0.00072
Br21 0.00316 0.00417 0.00047
Br22 0.00101 -0.00086 -0.00104
Br23 -0.00097 -0.00023 0.00081
Br24 0.00043 0.00055 0.00085
Br25 -0.00057 -0.00108 -0.00003
Br26 -0.00060 -0.00004 -0.00025
Br27 -0.00058 0.00038 -0.00196
Br28 -0.00118 -0.00111 -0.00131
Br29 0.00101 0.00188 -0.00025
Br30 -0.00012 0.00013 -0.00033
Br31 -0.00015 0.00141 0.00084
Br32 -0.00524 -0.00457 -0.00059
Br33 -0.00015 -0.00046 -0.00016
Br34 -0.00003 -0.00007 0.00015
Br35 -0.00011 -0.00013 -0.00043
Br36 -0.00029 0.00089 -0.00044
Te1 -0.02985 -0.03613 -0.00384
Te2 -0.00186 -0.00067 0.00073
Te3 0.00190 -0.00009 -0.00059
Te4 0.00251 0.00123 0.00078
Te5 0.00103 0.00008 -0.00249
Te6 0.00153 0.00063 -0.00053
Er1 0.00238 -0.00098 0.00151
Er2 -0.00095 -0.00162 0.00233
Er3 0.00030 0.00025 -0.00038
Er4 0.00011 0.00169 0.00017
Er5 0.00148 0.00063 -0.00034
Er6 0.00024 0.00051 -0.00069

Br6 moved by 0.00295 0.01471 0.00000
Cl1 -0.00107 0.00114 0.00381
Cl2 0.00003 -0.00036 0.00130
Cl3 -0.00091 -0.00008 0.00112
Cl4 0.00281 0.00422 0.00455
Cl5 0.00058 0.00100 0.00148
Cl6 0.00103 -0.00105 -0.00037
Cl7 -0.00128 0.00170 0.00211
Cl8 -0.00016 -0.00069 0.00074
K1 0.00061 0.00007 0.00049
K2 0.00040 -0.00064 -0.00003
Br1 0.00028 0.00038 0.00044
Br2 -0.00031 0.00294 -0.00060
Br3 -0.00040 0.00067 0.00016
Br4 0.00033 -0.00007 0.00009
Br5 -0.00081 0.00108 0.00003
Br6 -0.05021 -0.12042 -0.01043
Br7 -0.00063 0.00059 0.00194
Br8 0.01240 0.01065 0.00412
Br9 0.00094 -0.00111 0.00033
Br10 0.00049 0.00084 0.00163
Br11 -0.00005 0.00066 0.00004
Br12 -0.00013 -0.00003 0.00031
Br13 0.00037 -0.00041 -0.00118
Br14 0.00377 -0.00006 -0.00829
Br15 -0.00040 0.00013 0.00067
Br16 -0.00033 0.00100 0.00006
Br17 -0.00044 0.00044 -0.00034
Br18 -0.00013 -0.00003 -0.00012
Br19 0.00133 0.00530 -0.00148
Br20 -0.00023 -0.00080 -0.00005
Br21 -0.00104 0.00362 -0.00124
Br22 0.00061 -0.00111 -0.00079
Br23 -0.00111 0.00008 0.00081
Br24 0.00061 0.00038 0.00074
Br25 -0.00049 -0.00076 -0.00051
Br26 -0.00162 0.00074 -0.00045
Br27 -0.00135 0.00209 -0.00189
Br28 -0.00086 -0.00027 -0.00107
Br29 0.00033 0.00109 0.00407
Br30 -0.00066 -0.00028 -0.00020
Br31 -0.00006 0.00092 0.00097
Br32 0.00365 -0.00448 0.00332
Br33 0.00006 0.00015 -0.00023
Br34 -0.00080 0.00173 0.00061
Br35 -0.00013 0.00024 0.00126
Br36 -0.00032 -0.00002 0.00076
Te1 0.03343 0.09430 0.00749
Te2 -0.00177 0.00083 -0.00013
Te3 0.00174 -0.00526 -0.00090
Te4 0.00260 -0.00041 0.00055
Te5 0.00294 -0.00213 -0.00074
Te6 0.00069 0.00044 0.00184
Er1 -0.00632 0.00631 -0.00397
Er2 -0.00039 0.00016 0.00071
Er3 0.00145 -0.00350 -0.00318
Er4 0.00045 -0.00008 -0.00141
Er5 0.00139 -0.00146 -0.00356
Er6 -0.00094 -0.00036 -0.00537

Br6 moved by -0.00295 -0.01471 0.00000
Cl1 0.00074 -0.00166 -0.00204
Cl2 -0.00066 -0.00117 0.00036
Cl3 -0.00028 -0.00067 0.00003
Cl4 -0.00308 -0.00273 -0.00161
Cl5 0.00082 0.00044 -0.00020
Cl6 0.00027 -0.00223 -0.00148
Cl7 -0.00128 -0.00353 0.00046
Cl8 -0.00025 0.00061 -0.00096
K1 0.00024 0.00086 -0.00137
K2 0.00042 -0.00048 -0.00044
Br1 0.00093 -0.00052 -0.00108
Br2 -0.00072 0.00141 -0.00083
Br3 -0.00070 0.00156 0.00011
Br4 -0.00060 -0.00104 0.00035
Br5 -0.00030 0.00071 -0.00010
Br6 0.05267 0.12316 0.01082
Br7 0.00009 0.00000 0.00113
Br8 -0.01192 -0.01041 -0.00397
Br9 0.00042 -0.00016 -0.00006
Br10 -0.00149 -0.00097 -0.00188
Br11 -0.00024 0.00063 0.00003
Br12 -0.00006 -0.00067 0.00028
Br13 0.00076 -0.00044 -0.00175
Br14 -0.00304 -0.00069 0.00499
Br15 -0.00056 -0.00016 0.00209
Br16 0.00107 -0.00046 0.00070
Br17 -0.00102 0.00018 0.00067
Br18 -0.00054 0.00013 0.00156
Br19 -0.00229 -0.00337 0.00157
Br20 -0.00038 -0.00168 0.00122
Br21 0.00287 -0.00280 -0.00009
Br22 0.00125 -0.00072 -0.00111
Br23 -0.00094 -0.00045 0.00091
Br24 0.00028 0.00066 0.00088
Br25 -0.00060 -0.00133 0.00033
Br26 -0.00009 -0.00045 -0.00015
Br27 -0.00034 -0.00049 -0.00206
Br28 -0.00134 -0.00162 -0.00139
Br29 0.00050 -0.00059 -0.00401
Br30 0.00016 0.00035 -0.00031
Br31 -0.00017 0.00166 0.00080
Br32 -0.00381 0.00258 -0.00211
Br33 -0.00028 -0.00085 -0.00012
Br34 0.00044 -0.00118 -0.00015
Br35 -0.00006 -0.00028 -0.00131
Br36 -0.00032 0.00144 -0.00087
Te1 -0.03811 -0.09764 -0.00657
Te2 -0.00200 -0.00148 0.00112
Te3 0.00166 0.00302 0.00022
Te4 0.00246 0.00226 0.00077
Te5 0.00032 0.00130 -0.00374
Te6 0.00206 0.00068 -0.00245
Er1 0.00593 -0.00545 0.00550
Er2 -0.00114 -0.00260 0.00284
Er3 0.00040 0.00230 0.00064
Er4 -0.00003 0.00277 0.00097
Er5 0.00140 0.00186 0.00139
Er6 0.00047 0.00038 0.00146

Br6 moved by 0.00295 0.00002 0.01471
Cl1 -0.00225 0.00220 0.00480
Cl2 -0.00025 -0.00064 0.00092
Cl3 -0.00064 -0.00032 0.00069
Cl4 0.00079 0.00214 0.00174
Cl5 0.00057 0.00076 0.00051
Cl6 0.00065 -0.00155 -0.00100
Cl7 -0.00132 -0.00093 0.00144
Cl8 -0.00017 -0.00003 -0.00011
K1 0.00310 -0.00225 0.00271
K2 0.00041 -0.00054 -0.00029
Br1 0.00054 0.00001 -0.00019
Br2 -0.00047 0.00231 -0.00069
Br3 -0.00052 0.00106 0.00015
Br4 -0.00009 -0.00047 0.00024
Br5 -0.00058 0.00091 -0.00002
Br6 -0.01248 -0.02061 -0.02301
Br7 -0.00034 0.00034 0.00165
Br8 0.00241 0.00269 0.00051
Br9 0.00075 -0.00068 0.00022
Br10 -0.00037 0.00028 -0.00005
Br11 -0.00014 0.00066 0.00007
Br12 -0.00017 -0.00028 0.00029
Br13 0.00045 -0.00042 -0.00130
Br14 -0.00298 -0.00619 -0.00213
Br15 -0.00051 -0.00011 0.00135
Br16 0.00047 0.00018 0.00037
Br17 -0.00093 0.00016 0.00009
Br18 -0.00030 -0.00002 0.00046
Br19 -0.00043 0.00121 -0.00047
Br20 -0.00031 -0.00125 0.00061
Br21 -0.00035 -0.00224 -0.00224
Br22 0.00090 -0.00093 -0.00087
Br23 -0.00104 -0.00023 0.00083
Br24 0.00050 0.00045 0.00069
Br25 -0.00047 -0.00106 -0.00014
Br26 -0.00080 0.00010 -0.00030
Br27 -0.00087 0.00077 -0.00195
Br28 -0.00104 -0.00083 -0.00117
Br29 0.00085 0.00483 0.00158
Br30 -0.00035 -0.00001 -0.00019
Br31 -0.00006 0.00126 0.00093
Br32 0.00112 0.00216 0.00064
Br33 -0.00010 -0.00033 -0.00017
Br34 -0.00034 0.00057 0.00032
Br35 -0.00011 0.00006 0.00010
Br36 -0.00042 0.00082 0.00008
Te1 0.01051 0.01734 0.01495
Te2 -0.00181 -0.00017 0.00002
Te3 0.00205 -0.00199 -0.00085
Te4 0.00255 0.00085 0.00053
Te5 0.00154 -0.00025 -0.00216
Te6 0.00155 0.00100 0.00064
Er1 -0.00053 0.00064 0.00160
Er2 -0.00069 -0.00110 0.00139
Er3 0.00176 -0.00080 -0.00079
Er4 0.00022 0.00106 -0.00048
Er5 0.00142 -0.00019 -0.00149
Er6 -0.00086 -0.00043 -0.00106

Br6 moved by -0.00295 -0.00002 -0.01471
Cl1 0.00184 -0.00260 -0.00289
Cl2 -0.00036 -0.00089 0.00075
Cl3 -0.00055 -0.00043 0.00047
Cl4 -0.00114 -0.00069 0.00111
Cl5 0.00083 0.00068 0.00077
Cl6 0.00065 -0.00172 -0.00085
Cl7 -0.00121 -0.00094 0.00112
Cl8 -0.00024 -0.00006 -0.00009
K1 -0.00229 0.00324 -0.00359
K2 0.00042 -0.00058 -0.00017
Br1 0.00066 -0.00015 -0.00044
Br2 -0.00055 0.00205 -0.00073
Br3 -0.00057 0.00117 0.00012
Br4 -0.00017 -0.00064 0.00020
Br5 -0.00054 0.00088 -0.00006
Br6 0.01184 0.01663 0.02287
Br7 -0.00021 0.00025 0.00143
Br8 -0.00155 -0.00204 -0.00021
Br9 0.00061 -0.00059 0.00006
Br10 -0.00061 -0.00040 -0.00017
Br11 -0.00015 0.00064 0.00000
Br12 -0.00002 -0.00042 0.00029
Br13 0.00068 -0.00043 -0.00162
Br14 0.00373 0.00542 -0.00127
Br15 -0.00045 0.00008 0.00139
Br16 0.00026 0.00037 0.00038
Br17 -0.00052 0.00046 0.00023
Br18 -0.00037 0.00011 0.00097
Br19 -0.00061 0.00064 0.00060
Br20 -0.00030 -0.00123 0.00055
Br21 0.00216 0.00320 0.00088
Br22 0.00096 -0.00090 -0.00102
Br23 -0.00101 -0.00014 0.00088
Br24 0.00040 0.00059 0.00093
Br25 -0.00061 -0.00102 -0.00004
Br26 -0.00092 0.00019 -0.00030
Br27 -0.00082 0.00084 -0.00200
Br28 -0.00116 -0.00105 -0.00129
Br29 0.00002 -0.00446 -0.00151
Br30 -0.00015 0.00007 -0.00032
Br31 -0.00017 0.00131 0.00084
Br32 -0.00125 -0.00421 0.00061
Br33 -0.00011 -0.00036 -0.00017
Br34 -0.00003 -0.00001 0.00015
Br35 -0.00007 -0.00011 -0.00013
Br36 -0.00022 0.00060 -0.00016
Te1 -0.01211 -0.01435 -0.01363
Te2 -0.00196 -0.00047 0.00096
Te3 0.00135 -0.00031 0.00016
Te4 0.00251 0.00098 0.00079
Te5 0.00173 -0.00060 -0.00229
Te6 0.00118 0.00011 -0.00122
Er1 -0.00004 0.00041 -0.00017
Er2 -0.00083 -0.00132 0.00214
Er3 0.00011 -0.00046 -0.00174
Er4 0.00021 0.00161 0.00002
Er5 0.00137 0.00058 -0.00073
Er6 0.00037 0.00043 -0.00285

Br7 moved by 0.01500 0.00000 0.00003
Cl1 -0.00027 -0.00052 0.00069
Cl2 -0.00237 -0.00199 -0.00044
Cl3 0.00490 -0.00160 -0.00007
Cl4 -0.00022 0.00056 0.00108
Cl5 0.00060 0.00044 0.00013
Cl6 0.00063 -0.00225 -0.00160
Cl7 -0.00097 -0.00086 0.00067
Cl8 -0.00007 -0.00064 -0.00002
K1 0.00044 0.00047 -0.00037
K2 0.00000 -0.00189 0.00011
Br1 0.00430 -0.00156 -0.00497
Br2 -0.00191 0.00255 0.00120
Br3 -0.00057 0.00081 0.00009
Br4 0.00009 -0.00043 0.00006
Br5 0.00784 -0.00326 -0.00324
Br6 -0.00048 -0.00213 -0.00001
Br7 -0.03287 0.00716 0.03102
Br8 0.00012 -0.00004 -0.00008
Br9 0.00083 -0.00095 0.00025
Br10 -0.00017 -0.00073 -0.00110
Br11 0.00102 -0.00005 -0.00165
Br12 -0.00037 -0.00038 -0.00015
Br13 0.00037 -0.00046 -0.00095
Br14 0.00055 -0.00041 -0.00210
Br15 -0.00048 0.00003 0.00086
Br16 0.00003 0.00061 0.00030
Br17 -0.00072 0.00032 0.00028
Br18 -0.00052 0.00027 0.00151
Br19 -0.00055 0.00098 0.00022
Br20 0.00207 0.00026 -0.00022
Br21 0.00099 0.00038 -0.00093
Br22 0.00081 -0.00098 -0.00081
Br23 -0.00095 0.00013 0.00061
Br24 0.00054 0.00048 0.00093
Br25 -0.00039 -0.00095 0.00005
Br26 -0.00146 0.00059 -0.00063
Br27 -0.00119 0.00079 -0.00273
Br28 0.00539 0.00505 -0.00114
Br29 0.00067 0.00006 -0.00018
Br30 -0.00046 -0.00014 -0.00006
Br31 0.00000 0.00107 0.00096
Br32 -0.00018 -0.00122 0.00049
Br33 -0.00027 -0.00201 0.00035
Br34 -0.00025 0.00039 0.00019
Br35 -0.00014 -0.00077 -0.00057
Br36 -0.00027 0.00035 0.00002
Te1 -0.00076 0.00210 0.00143
Te2 -0.00173 0.00065 -0.00043
Te3 0.00196 -0.00155 0.00106
Te4 -0.00011 0.00275 -0.00063
Te5 0.00256 -0.00151 -0.00063
Te6 0.00128 0.00009 -0.00139
Er1 -0.00027 0.00159 0.00179
Er2 -0.00078 -0.00030 0.00140
Er3 0.00116 -0.00038 0.00018
Er4 0.01270 -0.00316 -0.01941
Er5 0.00015 0.00091 -0.00010
Er6 -0.00023 0.00126 -0.00135

Br7 moved by -0.01500 0.00000 -0.00003
Cl1 -0.00005 0.00003 0.00108
Cl2 0.00174 0.00042 0.00204
Cl3 -0.00609 0.00091 0.00130
Cl4 -0.00015 0.00084 0.00176
Cl5 0.00080 0.00099 0.00114
Cl6 0.00066 -0.00103 -0.00026
Cl7 -0.00156 -0.00102 0.00187
Cl8 -0.00034 0.00054 -0.00019
K1 0.00047 0.00038 -0.00044
K2 0.00085 0.00073 -0.00054
Br1 -0.00312 0.00142 0.00431
Br2 0.00087 0.00180 -0.00265
Br3 -0.00051 0.00139 0.00017
Br4 -0.00035 -0.00068 0.00038
Br5 -0.00877 0.00487 0.00302
Br6 -0.00025 -0.00145 0.00008
Br7 0.03216 -0.00624 -0.02876
Br8 0.00066 0.00063 0.00034
Br9 0.00054 -0.00032 0.00002
Br10 -0.00082 0.00060 0.00086
Br11 -0.00133 0.00134 0.00169
Br12 0.00018 -0.00032 0.00073
Br13 0.00076 -0.00039 -0.00197
Br14 0.00026 -0.00030 -0.00131
Br15 -0.00048 -0.00006 0.00188
Br16 0.00069 -0.00006 0.00046
Br17 -0.00073 0.00030 0.00004
Br18 -0.00015 -0.00018 -0.00007
Br19 -0.00047 0.00088 -0.00007
Br20 -0.00265 -0.00270 0.00132
Br21 0.00083 0.00058 -0.00042
Br22 0.00104 -0.00086 -0.00109
Br23 -0.00110 -0.00050 0.00110
Br24 0.00035 0.00056 0.00070
Br25 -0.00069 -0.00114 -0.00023
Br26 -0.00026 -0.00029 0.00003
Br27 -0.00050 0.00081 -0.00123
Br28 -0.00762 -0.00698 -0.00123
Br29 0.00019 0.00046 0.00032
Br30 -0.00004 0.00020 -0.00045
Br31 -0.00023 0.00149 0.00081
Br32 0.00011 -0.00075 0.00075
Br33 0.00002 0.00130 -0.00068
Br34 -0.00012 0.00017 0.00028
Br35 -0.00005 0.00072 0.00053
Br36 -0.00037 0.00107 -0.00012
Te1 -0.00099 0.00057 -0.00028
Te2 -0.00206 -0.00126 0.00140
Te3 0.00145 -0.00073 -0.00174
Te4 0.00548 -0.00106 0.00189
Te5 0.00072 0.00065 -0.00380
Te6 0.00144 0.00102 0.00078
Er1 -0.00024 -0.00057 -0.00031
Er2 -0.00075 -0.00211 0.00213
Er3 0.00070 -0.00085 -0.00269
Er4 -0.01257 0.00590 0.01994
Er5 0.00270 -0.00051 -0.00209
Er6 -0.00026 -0.00124 -0.00256

Br7 moved by 0.00295 0.01471 0.00000
Cl1 -0.00015 -0.00002 0.00093
Cl2 0.00013 0.00214 0.00649
Cl3 -0.00045 -0.00052 0.00189
Cl4 -0.00012 0.00082 0.00149
Cl5 0.00085 0.00094 0.00088
Cl6 0.00062 -0.00135 -0.00071
Cl7 -0.00131 -0.00091 0.00138
Cl8 -0.00033 0.00050 -0.00027
K1 0.00047 0.00029 -0.00032
K2 -0.00059 0.00470 -0.00813
Br1 0.00088 0.00009 -0.00026
Br2 -0.00092 0.00057 -0.00171
Br3 -0.00125 0.00313 0.00030
Br4 -0.00019 -0.00060 0.00028
Br5 -0.00025 0.00390 0.00216
Br6 -0.00031 -0.00158 0.00005
Br7 -0.00017 -0.02104 0.00693
Br8 0.00050 0.00041 0.00022
Br9 0.00025 0.00008 -0.00005
Br10 -0.00051 -0.00009 0.00030
Br11 -0.00100 0.00098 0.00250
Br12 -0.00019 -0.00037 0.00028
Br13 0.00060 -0.00043 -0.00154
Br14 0.00039 -0.00033 -0.00161
Br15 -0.00040 -0.00005 0.00124
Br16 0.00074 0.00003 0.00021
Br17 -0.00051 0.00054 0.00013
Br18 -0.00033 -0.00004 0.00037
Br19 -0.00049 0.00094 -0.00013
Br20 0.00010 -0.00260 0.00038
Br21 0.00083 0.00054 -0.00060
Br22 0.00118 -0.00063 -0.00101
Br23 -0.00120 -0.00045 0.00087
Br24 0.00031 0.00078 0.00073
Br25 -0.00038 -0.00093 -0.00009
Br26 -0.00053 -0.00027 -0.00040
Br27 -0.00083 0.00079 -0.00182
Br28 0.00225 -0.00012 -0.00442
Br29 0.00036 0.00033 0.00022
Br30 -0.00009 0.00023 -0.00044
Br31 -0.00024 0.00155 0.00084
Br32 -0.00003 -0.00086 0.00063
Br33 -0.00198 0.00161 0.00032
Br34 -0.00014 0.00014 0.00018
Br35 -0.00008 0.00008 0.00028
Br36 -0.00034 0.00105 -0.00024
Te1 -0.00084 0.00090 0.00034
Te2 -0.00090 -0.00262 0.00074
Te3 0.00175 -0.00088 -0.00033
Te4 0.00211 0.00450 -0.00182
Te5 0.00117 0.00050 -0.00213
Te6 0.00111 -0.00025 0.00043
Er1 -0.00029 0.00021 0.00021
Er2 -0.00066 -0.00217 0.00229
Er3 0.00090 -0.00089 -0.00172
Er4 0.00059 0.00577 -0.00150
Er5 0.00026 0.00179 -0.00320
Er6 -0.00034 -0.00088 -0.00205

Br7 moved by -0.00295 -0.01471 0.00000
Cl1 -0.00017 -0.00046 0.00085
Cl2 -0.00076 -0.00361 -0.00471
Cl3 -0.00071 -0.00024 -0.00071
Cl4 -0.00025 0.00058 0.00135
Cl5 0.00056 0.00050 0.00040
Cl6 0.00068 -0.00192 -0.00115
Cl7 -0.00122 -0.00097 0.00117
Cl8 -0.00008 -0.00058 0.00005
K1 0.00044 0.00055 -0.00049
K2 0.00138 -0.00576 0.00744
Br1 0.00035 -0.00024 -0.00043
Br2 -0.00011 0.00380 0.00026
Br3 0.00016 -0.00085 -0.00003
Br4 -0.00007 -0.00051 0.00016
Br5 -0.00092 -0.00218 -0.00230
Br6 -0.00042 -0.00200 0.00001
Br7 -0.00049 0.02159 -0.00329
Br8 0.00028 0.00018 0.00004
Br9 0.00110 -0.00135 0.00032
Br10 -0.00047 -0.00004 -0.00053
Br11 0.00073 0.00032 -0.00245
Br12 0.00000 -0.00033 0.00030
Br13 0.00054 -0.00042 -0.00139
Br14 0.00043 -0.00038 -0.00180
Br15 -0.00056 0.00001 0.00150
Br16 0.00000 0.00051 0.00055
Br17 -0.00094 0.00008 0.00019
Br18 -0.00034 0.00013 0.00107
Br19 -0.00053 0.00091 0.00028
Br20 -0.00069 0.00012 0.00076
Br21 0.00098 0.00043 -0.00075
Br22 0.00067 -0.00119 -0.00088
Br23 -0.00085 0.00008 0.00084
Br24 0.00058 0.00026 0.00090
Br25 -0.00070 -0.00115 -0.00009
Br26 -0.00119 0.00056 -0.00020
Br27 -0.00087 0.00081 -0.00213
Br28 -0.00450 -0.00177 0.00202
Br29 0.00050 0.00019 -0.00008
Br30 -0.00041 -0.00017 -0.00007
Br31 0.00001 0.00102 0.00093
Br32 -0.00004 -0.00112 0.00061
Br33 0.00183 -0.00241 -0.00067
Br34 -0.00023 0.00042 0.00029
Br35 -0.00011 -0.00013 -0.00033
Br36 -0.00031 0.00038 0.00013
Te1 -0.00091 0.00177 0.00080
Te2 -0.00285 0.00197 0.00023
Te3 0.00166 -0.00140 -0.00035
Te4 0.00288 -0.00262 0.00313
Te5 0.00210 -0.00134 -0.00232
Te6 0.00161 0.00135 -0.00103
Er1 -0.00023 0.00080 0.00127
Er2 -0.00086 -0.00026 0.00125
Er3 0.00096 -0.00035 -0.00079
Er4 0.00002 -0.00310 0.00073
Er5 0.00252 -0.00136 0.00100
Er6 -0.00014 0.00088 -0.00186

Br7 moved by 0.00295 0.00002 0.01471
Cl1 -0.00003 -0.00004 0.00112
Cl2 0.00037 0.00463 0.00507
Cl3 -0.00188 0.00099 -0.00047
Cl4 -0.00017 0.00081 0.00183
Cl5 0.00078 0.00103 0.00121
Cl6 0.00074 -0.00122 -0.00050
Cl7 -0.00175 -0.00111 0.00205
Cl8 -0.00025 0.00020 -0.00010
K1 0.00046 0.00047 -0.00048
K2 0.00107 -0.00829 0.01081
Br1 -0.00253 0.00156 0.00519
Br2 0.00264 0.00165 0.00848
Br3 -0.00031 0.00053 0.00018
Br4 -0.00061 -0.00067 0.00015
Br5 -0.00062 0.00395 0.00150
Br6 -0.00026 -0.00147 0.00011
Br7 0.02360 0.00041 -0.07760
Br8 0.00075 0.00066 0.00043
Br9 0.00069 -0.00068 0.00007
Br10 -0.00070 0.00103 0.00111
Br11 -0.00402 0.00337 0.00302
Br12 0.00024 -0.00016 0.00102
Br13 0.00092 -0.00044 -0.00232
Br14 0.00016 -0.00028 -0.00108
Br15 -0.00069 -0.00005 0.00277
Br16 0.00031 0.00004 0.00100
Br17 -0.00087 0.00014 0.00002
Br18 -0.00017 -0.00017 -0.00007
Br19 -0.00046 0.00079 -0.00004
Br20 -0.00048 -0.00161 0.00245
Br21 0.00088 0.00059 -0.00028
Br22 0.00081 -0.00108 -0.00114
Br23 -0.00095 -0.00032 0.00122
Br24 0.00035 0.00041 0.00072
Br25 -0.00105 -0.00123 -0.00029
Br26 -0.00043 0.00010 0.00010
Br27 -0.00035 0.00099 -0.00084
Br28 -0.00650 -0.00483 -0.00399
Br29 0.00010 0.00053 0.00045
Br30 -0.00007 0.00010 -0.00049
Br31 -0.00031 0.00112 0.00070
Br32 0.00023 -0.00072 0.00086
Br33 0.00026 0.00069 -0.00104
Br34 -0.00016 0.00033 0.00032
Br35 0.00004 0.00112 0.00061
Br36 -0.00035 0.00088 0.00000
Te1 -0.00104 0.00064 -0.00080
Te2 -0.00231 0.00031 0.00195
Te3 0.00165 -0.00091 -0.00253
Te4 0.00985 -0.00546 0.00596
Te5 0.00140 0.00005 -0.00586
Te6 0.00197 0.00133 0.00085
Er1 -0.00033 -0.00102 -0.00071
Er2 -0.00086 -0.00140 0.00186
Er3 0.00090 -0.00082 -0.00286
Er4 -0.02072 0.00677 0.04262
Er5 0.00044 -0.00339 -0.00168
Er6 -0.00038 -0.00087 -0.00267

Br7 moved by -0.00295 -0.00002 -0.01471
Cl1 -0.00029 -0.00043 0.00066
Cl2 -0.00100 -0.00606 -0.00334
Cl3 0.00068 -0.00173 0.00160
Cl4 -0.00020 0.00059 0.00102
Cl5 0.00063 0.00041 0.00007
Cl6 0.00055 -0.00205 -0.00135
Cl7 -0.00078 -0.00078 0.00050
Cl8 -0.00016 -0.00029 -0.00010
K1 0.00044 0.00038 -0.00033
K2 -0.00027 0.00766 -0.01184
Br1 0.00372 -0.00168 -0.00578
Br2 -0.00359 0.00266 -0.00963
Br3 -0.00077 0.00168 0.00008
Br4 0.00034 -0.00044 0.00028
Br5 -0.00055 -0.00217 -0.00158
Br6 -0.00048 -0.00210 -0.00004
Br7 -0.02259 -0.00059 0.07917
Br8 0.00003 -0.00006 -0.00016
Br9 0.00067 -0.00058 0.00020
Br10 -0.00029 -0.00115 -0.00134
Br11 0.00383 -0.00218 -0.00308
Br12 -0.00043 -0.00054 -0.00043
Br13 0.00021 -0.00041 -0.00061
Br14 0.00065 -0.00043 -0.00233
Br15 -0.00027 0.00002 -0.00002
Br16 0.00043 0.00049 -0.00024
Br17 -0.00058 0.00048 0.00030
Br18 -0.00050 0.00027 0.00149
Br19 -0.00057 0.00106 0.00017
Br20 -0.00012 -0.00088 -0.00129
Br21 0.00093 0.00038 -0.00106
Br22 0.00104 -0.00075 -0.00076
Br23 -0.00110 -0.00005 0.00049
Br24 0.00054 0.00063 0.00090
Br25 -0.00004 -0.00086 0.00011
Br26 -0.00128 0.00018 -0.00070
Br27 -0.00134 0.00061 -0.00311
Br28 0.00430 0.00294 0.00149
Br29 0.00076 -0.00001 -0.00031
Br30 -0.00043 -0.00004 -0.00002
Br31 0.00008 0.00145 0.00106
Br32 -0.00030 -0.00126 0.00039
Br33 -0.00049 -0.00137 0.00070
Br34 -0.00021 0.00022 0.00015
Br35 -0.00023 -0.00116 -0.00065
Br36 -0.00029 0.00055 -0.00010
Te1 -0.00071 0.00202 0.00194
Te2 -0.00147 -0.00094 -0.00097
Te3 0.00176 -0.00136 0.00184
Te4 -0.00483 0.00732 -0.00473
Te5 0.00186 -0.00088 0.00139
Te6 0.00076 -0.00022 -0.00142
Er1 -0.00018 0.00201 0.00218
Er2 -0.00066 -0.00103 0.00168
Er3 0.00095 -0.00041 0.00033
Er4 0.01959 -0.00378 -0.04113
Er5 0.00236 0.00377 -0.00048
Er6 -0.00010 0.00086 -0.00125

Br8 moved by 0.01500 0.00000 0.00003
Cl1 -0.00010 0.00017 0.00118
Cl2 0.00006 -0.00046 0.00132
Cl3 -0.00089 -0.00007 0.00111
Cl4 0.00024 0.00121 0.00200
Cl5 0.00074 0.00085 0.00095
Cl6 0.00075 -0.00139 -0.00073
Cl7 -0.00119 -0.00041 0.00129
Cl8 -0.00022 -0.00024 0.00026
K1 0.00094 0.00011 0.00040
K2 0.00042 -0.00054 -0.00043
Br1 0.00037 0.00025 0.00000
Br2 -0.00028 0.00279 -0.00051
Br3 -0.00045 0.00088 0.00019
Br4 0.00012 -0.00038 0.00013
Br5 -0.00068 0.00098 0.00004
Br6 0.00377 0.00980 0.00121
Br7 -0.00055 0.00046 0.00196
Br8 -0.05889 0.01233 -0.02631
Br9 0.00086 -0.00082 0.00030
Br10 0.00566 0.00375 0.00328
Br11 -0.00008 0.00067 0.00021
Br12 -0.00016 -0.00027 0.00015
Br13 0.00040 -0.00046 -0.00098
Br14 -0.00049 -0.00105 -0.00108
Br15 -0.00024 -0.00045 0.00168
Br16 0.00063 -0.00001 0.00066
Br17 -0.00075 0.00024 0.00007
Br18 -0.00026 -0.00001 0.00039
Br19 -0.00019 0.00166 -0.00068
Br20 -0.00030 -0.00123 0.00066
Br21 0.01067 -0.00264 -0.00207
Br22 0.00084 -0.00096 -0.00073
Br23 -0.00103 -0.00017 0.00087
Br24 0.00056 0.00040 0.00078
Br25 -0.00048 -0.00097 -0.00022
Br26 -0.00079 0.00012 -0.00026
Br27 -0.00106 0.00119 -0.00207
Br28 -0.00087 -0.00055 -0.00099
Br29 0.01160 -0.00436 0.00019
Br30 -0.00045 -0.00008 0.00012
Br31 0.00002 0.00117 0.00101
Br32 -0.00235 -0.00575 0.00003
Br33 -0.00008 -0.00027 -0.00014
Br34 -0.00028 0.00063 0.00032
Br35 -0.00025 0.00042 0.00291
Br36 -0.00039 0.00054 0.00038
Te1 0.00014 0.00070 0.00122
Te2 -0.00179 0.00026 -0.00066
Te3 0.00165 -0.00243 -0.00007
Te4 0.00261 0.00057 0.00009
Te5 0.00130 -0.00022 -0.00222
Te6 0.00120 0.00079 0.00071
Er1 0.02829 -0.01271 0.02049
Er2 -0.00071 -0.00077 0.00097
Er3 0.00089 -0.00165 -0.00172
Er4 0.00021 0.00035 -0.00114
Er5 0.00168 -0.00177 -0.00328
Er6 -0.00037 -0.00025 -0.00323

Br8 moved by -0.01500 0.00000 -0.00003
Cl1 -0.00023 -0.00065 0.00059
Cl2 -0.00069 -0.00107 0.00034
Cl3 -0.00030 -0.00069 0.00005
Cl4 -0.00061 0.00019 0.00085
Cl5 0.00067 0.00059 0.00033
Cl6 0.00054 -0.00188 -0.00112
Cl7 -0.00134 -0.00147 0.00126
Cl8 -0.00019 0.00015 -0.00047
K1 -0.00004 0.00073 -0.00121
K2 0.00040 -0.00057 -0.00003
Br1 0.00084 -0.00038 -0.00062
Br2 -0.00075 0.00156 -0.00092
Br3 -0.00064 0.00135 0.00008
Br4 -0.00039 -0.00073 0.00031
Br5 -0.00044 0.00080 -0.00011
Br6 -0.00449 -0.01336 -0.00115
Br7 0.00000 0.00013 0.00111
Br8 0.06162 -0.01328 0.02805
Br9 0.00050 -0.00045 -0.00002
Br10 -0.00676 -0.00399 -0.00363
Br11 -0.00020 0.00062 -0.00014
Br12 -0.00003 -0.00043 0.00044
Br13 0.00074 -0.00039 -0.00195
Br14 0.00128 0.00032 -0.00231
Br15 -0.00071 0.00040 0.00107
Br16 0.00009 0.00056 0.00010
Br17 -0.00069 0.00038 0.00026
Br18 -0.00041 0.00010 0.00105
Br19 -0.00083 0.00019 0.00083
Br20 -0.00031 -0.00125 0.00049
Br21 -0.00893 0.00380 0.00076
Br22 0.00102 -0.00087 -0.00116
Br23 -0.00102 -0.00020 0.00084
Br24 0.00033 0.00064 0.00085
Br25 -0.00061 -0.00111 0.00004
Br26 -0.00093 0.00018 -0.00034
Br27 -0.00063 0.00041 -0.00188
Br28 -0.00132 -0.00133 -0.00147
Br29 -0.01084 0.00496 -0.00006
Br30 -0.00005 0.00014 -0.00063
Br31 -0.00026 0.00140 0.00075
Br32 0.00223 0.00378 0.00119
Br33 -0.00013 -0.00042 -0.00020
Br34 -0.00009 -0.00008 0.00014
Br35 0.00009 -0.00048 -0.00295
Br36 -0.00026 0.00089 -0.00048
Te1 -0.00162 0.00213 -0.00003
Te2 -0.00198 -0.00090 0.00165
Te3 0.00176 0.00015 -0.00062
Te4 0.00245 0.00126 0.00124
Te5 0.00198 -0.00063 -0.00223
Te6 0.00153 0.00031 -0.00131
Er1 -0.03071 0.01496 -0.02046
Er2 -0.00082 -0.00166 0.00257
Er3 0.00096 0.00041 -0.00080
Er4 0.00022 0.00233 0.00068
Er5 0.00109 0.00218 0.00110
Er6 -0.00012 0.00025 -0.00068

Br8 moved by 0.00295 0.01471 0.00000
Cl1 -0.00011 0.00058 0.00131
Cl2 0.00001 -0.00080 0.00145
Cl3 -0.00079 -0.00036 0.00123
Cl4 0.00043 0.00156 0.00225
Cl5 0.00082 0.00103 0.00105
Cl6 0.00075 -0.00106 -0.00065
Cl7 -0.00107 0.00000 0.00133
Cl8 -0.00024 -0.00018 0.00033
K1 0.00091 -0.00072 0.00067
K2 0.00039 -0.00044 -0.00006
Br1 0.00042 0.00089 0.00169
Br2 -0.00038 0.00266 -0.00051
Br3 -0.00040 0.00060 0.00015
Br4 0.00020 -0.00030 0.00011
Br5 -0.00076 0.00104 0.00004
Br6 0.00430 0.01044 0.00187
Br7 -0.00066 0.00051 0.00205
Br8 0.00060 -0.06630 0.00504
Br9 0.00091 -0.00089 0.00031
Br10 0.00395 0.00046 0.00394
Br11 -0.00009 0.00067 0.00007
Br12 -0.00018 -0.00010 0.00032
Br13 0.00056 -0.00046 -0.00117
Br14 -0.00060 0.00026 0.00213
Br15 -0.00069 -0.00001 0.00032
Br16 -0.00013 0.00070 -0.00025
Br17 -0.00050 0.00054 -0.00001
Br18 -0.00021 0.00007 0.00009
Br19 -0.00031 0.00263 -0.00043
Br20 -0.00029 -0.00103 0.00000
Br21 0.00370 -0.00307 -0.00006
Br22 0.00074 -0.00103 -0.00078
Br23 -0.00133 -0.00040 0.00075
Br24 0.00030 0.00091 0.00084
Br25 -0.00015 -0.00067 -0.00024
Br26 -0.00132 0.00045 -0.00049
Br27 -0.00120 0.00169 -0.00203
Br28 -0.00084 -0.00032 -0.00093
Br29 0.00238 -0.00058 -0.00156
Br30 -0.00038 -0.00009 0.00005
Br31 -0.00010 0.00101 0.00090
Br32 -0.00047 0.00010 0.00001
Br33 0.00003 0.00004 -0.00022
Br34 -0.00089 0.00130 0.00070
Br35 0.00004 -0.00149 0.00021
Br36 -0.00042 0.00060 0.00050
Te1 0.00673 0.03749 -0.00050
Te2 -0.00185 0.00075 -0.00005
Te3 0.00207 -0.00463 -0.00095
Te4 0.00257 -0.00009 0.00045
Te5 0.00264 -0.00099 -0.00025
Te6 0.00089 -0.00031 0.00097
Er1 -0.02180 0.02098 -0.01060
Er2 -0.00076 -0.00072 0.00083
Er3 0.00094 -0.00273 -0.00187
Er4 0.00072 0.00038 -0.00205
Er5 0.00136 0.00028 -0.00458
Er6 -0.00044 -0.00085 -0.00369

Br8 moved by -0.00295 -0.01471 0.00000
Cl1 -0.00021 -0.00106 0.00047
Cl2 -0.00062 -0.00072 0.00022
Cl3 -0.00040 -0.00038 -0.00007
Cl4 -0.00080 -0.00014 0.00061
Cl5 0.00059 0.00041 0.00023
Cl6 0.00055 -0.00220 -0.00120
Cl7 -0.00147 -0.00188 0.00123
Cl8 -0.00018 0.00008 -0.00053
K1 0.00001 0.00156 -0.00146
K2 0.00043 -0.00068 -0.00040
Br1 0.00077 -0.00105 -0.00236
Br2 -0.00064 0.00170 -0.00092
Br3 -0.00069 0.00162 0.00011
Br4 -0.00047 -0.00081 0.00033
Br5 -0.00036 0.00075 -0.00012
Br6 -0.00490 -0.01367 -0.00178
Br7 0.00011 0.00009 0.00103
Br8 -0.00069 0.06488 -0.00502
Br9 0.00045 -0.00038 -0.00003
Br10 -0.00502 -0.00057 -0.00423
Br11 -0.00020 0.00063 0.00000
Br12 -0.00001 -0.00060 0.00026
Br13 0.00057 -0.00039 -0.00175
Br14 0.00141 -0.00096 -0.00548
Br15 -0.00026 -0.00003 0.00244
Br16 0.00086 -0.00015 0.00101
Br17 -0.00095 0.00008 0.00033
Br18 -0.00046 0.00002 0.00134
Br19 -0.00071 -0.00077 0.00056
Br20 -0.00032 -0.00145 0.00116
Br21 -0.00178 0.00393 -0.00129
Br22 0.00111 -0.00080 -0.00111
Br23 -0.00071 0.00003 0.00097
Br24 0.00060 0.00013 0.00078
Br25 -0.00094 -0.00142 0.00006
Br26 -0.00040 -0.00015 -0.00011
Br27 -0.00050 -0.00008 -0.00192
Br28 -0.00135 -0.00156 -0.00153
Br29 -0.00139 0.00104 0.00170
Br30 -0.00012 0.00015 -0.00055
Br31 -0.00013 0.00156 0.00087
Br32 0.00038 -0.00195 0.00121
Br33 -0.00025 -0.00073 -0.00012
Br34 0.00052 -0.00074 -0.00024
Br35 -0.00021 0.00147 -0.00019
Br36 -0.00022 0.00082 -0.00060
Te1 -0.00765 -0.03294 0.00193
Te2 -0.00191 -0.00138 0.00101
Te3 0.00133 0.00235 0.00026
Te4 0.00249 0.00192 0.00087
Te5 0.00063 0.00014 -0.00422
Te6 0.00184 0.00143 -0.00154
Er1 0.02105 -0.02015 0.01200
Er2 -0.00076 -0.00170 0.00270
Er3 0.00091 0.00148 -0.00067
Er4 -0.00029 0.00228 0.00160
Er5 0.00142 0.00006 0.00238
Er6 -0.00005 0.00086 -0.00025

Br8 moved by 0.00295 0.00002 0.01471
Cl1 -0.00004 0.00033 0.00111
Cl2 0.00010 -0.00034 0.00116
Cl3 -0.00089 0.00000 0.00102
Cl4 0.00006 0.00103 0.00173
Cl5 0.00075 0.00084 0.00085
Cl6 0.00072 -0.00141 -0.00079
Cl7 -0.00117 -0.00059 0.00118
Cl8 -0.00023 -0.00019 0.00023
K1 0.00073 0.00023 0.00015
K2 0.00042 -0.00054 -0.00050
Br1 0.00029 0.00088 0.00039
Br2 -0.00026 0.00276 -0.00060
Br3 -0.00044 0.00090 0.00020
Br4 0.00005 -0.00046 0.00016
Br5 -0.00066 0.00097 0.00004
Br6 0.00173 0.00425 0.00036
Br7 -0.00053 0.00046 0.00196
Br8 -0.03733 0.01279 -0.03369
Br9 0.00087 -0.00080 0.00031
Br10 0.00338 0.00285 0.00158
Br11 -0.00009 0.00068 0.00024
Br12 -0.00016 -0.00031 0.00013
Br13 0.00036 -0.00045 -0.00083
Br14 0.00192 0.00379 -0.00040
Br15 -0.00025 -0.00029 0.00167
Br16 0.00095 -0.00035 0.00156
Br17 -0.00080 0.00021 0.00011
Br18 -0.00030 0.00002 0.00052
Br19 -0.00032 0.00133 -0.00044
Br20 -0.00030 -0.00131 0.00082
Br21 0.00206 0.00123 -0.00289
Br22 0.00087 -0.00093 -0.00068
Br23 -0.00098 -0.00023 0.00075
Br24 0.00052 0.00050 0.00079
Br25 -0.00052 -0.00102 -0.00017
Br26 -0.00065 0.00003 -0.00025
Br27 -0.00104 0.00106 -0.00211
Br28 -0.00087 -0.00058 -0.00097
Br29 0.00778 -0.00510 -0.00007
Br30 -0.00048 -0.00008 0.00024
Br31 0.00007 0.00120 0.00105
Br32 -0.00273 -0.00417 -0.00149
Br33 -0.00011 -0.00035 -0.00012
Br34 -0.00025 0.00053 0.00031
Br35 0.00193 0.00029 0.00495
Br36 -0.00041 0.00062 0.00038
Te1 -0.00215 -0.00475 0.01025
Te2 -0.00177 0.00023 -0.00103
Te3 0.00166 -0.00187 0.00007
Te4 0.00262 0.00074 -0.00001
Te5 0.00107 0.00012 -0.00239
Te6 0.00132 0.00076 0.00032
Er1 0.02233 -0.01047 0.01973
Er2 -0.00074 -0.00086 0.00085
Er3 0.00101 -0.00148 -0.00143
Er4 0.00020 0.00031 -0.00101
Er5 0.00115 -0.00268 -0.00245
Er6 -0.00048 -0.00034 -0.00287

Br8 moved by -0.00295 -0.00002 -0.01471
Cl1 -0.00028 -0.00081 0.00066
Cl2 -0.00073 -0.00119 0.00050
Cl3 -0.00030 -0.00075 0.00014
Cl4 -0.00043 0.00037 0.00111
Cl5 0.00066 0.00060 0.00042
Cl6 0.00058 -0.00186 -0.00107
Cl7 -0.00136 -0.00130 0.00136
Cl8 -0.00019 0.00011 -0.00044
K1 0.00017 0.00062 -0.00097
K2 0.00040 -0.00057 0.00004
Br1 0.00091 -0.00104 -0.00105
Br2 -0.00077 0.00159 -0.00082
Br3 -0.00065 0.00133 0.00006
Br4 -0.00032 -0.00066 0.00028
Br5 -0.00046 0.00082 -0.00011
Br6 -0.00248 -0.00790 -0.00030
Br7 -0.00001 0.00013 0.00112
Br8 0.03945 -0.01282 0.03431
Br9 0.00049 -0.00046 -0.00004
Br10 -0.00444 -0.00301 -0.00183
Br11 -0.00020 0.00062 -0.00017
Br12 -0.00003 -0.00039 0.00046
Br13 0.00077 -0.00040 -0.00210
Br14 -0.00107 -0.00434 -0.00295
Br15 -0.00070 0.00024 0.00108
Br16 -0.00021 0.00087 -0.00074
Br17 -0.00065 0.00041 0.00022
Br18 -0.00037 0.00008 0.00092
Br19 -0.00071 0.00051 0.00059
Br20 -0.00031 -0.00117 0.00034
Br21 -0.00020 -0.00022 0.00155
Br22 0.00099 -0.00090 -0.00122
Br23 -0.00107 -0.00014 0.00096
Br24 0.00037 0.00054 0.00083
Br25 -0.00057 -0.00107 0.00000
Br26 -0.00107 0.00026 -0.00035
Br27 -0.00065 0.00054 -0.00184
Br28 -0.00133 -0.00131 -0.00149
Br29 -0.00696 0.00566 0.00017
Br30 -0.00002 0.00015 -0.00075
Br31 -0.00030 0.00137 0.00072
Br32 0.00265 0.00221 0.00275
Br33 -0.00010 -0.00035 -0.00022
Br34 -0.00012 0.00002 0.00016
Br35 -0.00219 -0.00031 -0.00513
Br36 -0.00024 0.00081 -0.00048
Te1 0.00039 0.00729 -0.00905
Te2 -0.00200 -0.00088 0.00202
Te3 0.00174 -0.00040 -0.00076
Te4 0.00244 0.00109 0.00134
Te5 0.00220 -0.00096 -0.00207
Te6 0.00141 0.00035 -0.00092
Er1 -0.02406 0.01210 -0.01860
Er2 -0.00079 -0.00158 0.00269
Er3 0.00084 0.00025 -0.00109
Er4 0.00023 0.00237 0.00055
Er5 0.00164 0.00311 0.00025
Er6 -0.00001 0.00033 -0.00104

Br9 moved by 0.01500 0.00000 0.00003
Cl1 0.00026 -0.00054 0.00140
Cl2 -0.00024 -0.00118 0.00112
Cl3 -0.00022 -0.00086 0.00117
Cl4 -0.00053 0.00037 0.00203
Cl5 0.00031 0.00030 0.00090
Cl6 0.00097 -0.00230 -0.00068
Cl7 -0.00152 -0.00112 0.00174
Cl8 0.00543 -0.00426 0.00429
K1 0.00046 0.00042 -0.00061
K2 0.00091 -0.00028 0.00055
Br1 0.00063 -0.00016 -0.00004
Br2 -0.00042 0.00197 -0.00053
Br3 0.00357 -0.01044 0.00099
Br4 -0.00022 -0.00062 0.00027
Br5 -0.00027 0.00069 -0.00016
Br6 -0.00027 -0.00154 0.00008
Br7 -0.00013 -0.00017 0.00152
Br8 0.00057 0.00050 0.00029
Br9 -0.05933 -0.01243 -0.02761
Br10 -0.00051 0.00012 0.00019
Br11 -0.00022 0.00056 -0.00011
Br12 -0.00004 -0.00038 0.00045
Br13 -0.00034 0.00030 -0.00092
Br14 0.00023 -0.00035 -0.00124
Br15 -0.00040 0.00004 0.00107
Br16 0.00034 0.00033 0.00028
Br17 -0.00052 0.00053 0.00034
Br18 0.00034 0.00086 0.00146
Br19 -0.00050 0.00091 0.00022
Br20 -0.00002 -0.00205 -0.00011
Br21 0.00081 0.00052 -0.00046
Br22 0.01085 0.00226 -0.00228
Br23 -0.00092 -0.00006 0.00082
Br24 0.00045 0.00048 0.00083
Br25 -0.00047 -0.00101 0.00000
Br26 -0.00080 0.00008 -0.00043
Br27 -0.00060 0.00039 -0.00176
Br28 -0.00130 -0.00130 -0.00132
Br29 0.00023 0.00037 0.00044
Br30 0.01106 0.00452 -0.00027
Br31 -0.00234 0.00608 0.00043
Br32 0.00010 -0.00087 0.00075
Br33 -0.00024 -0.00077 -0.00003
Br34 -0.00016 0.00021 0.00027
Br35 -0.00016 0.00016 0.00039
Br36 -0.00056 0.00035 0.00291
Te1 -0.00079 0.00075 -0.00057
Te2 -0.00091 0.00057 0.00114
Te3 0.00173 -0.00081 -0.00091
Te4 0.00245 0.00229 0.00090
Te5 0.00147 -0.00064 -0.00124
Te6 0.00117 0.00050 -0.00042
Er1 -0.00021 0.00006 -0.00001
Er2 0.02835 0.01136 0.02221
Er3 0.00088 0.00047 -0.00217
Er4 0.00012 0.00227 -0.00064
Er5 0.00132 0.00040 -0.00233
Er6 0.00014 0.00217 -0.00461

Br9 moved by -0.01500 0.00000 -0.00003
Cl1 -0.00058 0.00007 0.00037
Cl2 -0.00038 -0.00035 0.00055
Cl3 -0.00097 0.00011 -0.00001
Cl4 0.00016 0.00104 0.00081
Cl5 0.00110 0.00114 0.00038
Cl6 0.00033 -0.00096 -0.00117
Cl7 -0.00101 -0.00076 0.00080
Cl8 -0.00597 0.00428 -0.00463
K1 0.00044 0.00042 -0.00019
K2 -0.00009 -0.00083 -0.00101
Br1 0.00057 0.00003 -0.00060
Br2 -0.00061 0.00238 -0.00090
Br3 -0.00465 0.01266 -0.00073
Br4 -0.00004 -0.00049 0.00017
Br5 -0.00084 0.00110 0.00008
Br6 -0.00047 -0.00203 -0.00002
Br7 -0.00042 0.00076 0.00155
Br8 0.00021 0.00010 -0.00002
Br9 0.06267 0.01266 0.02940
Br10 -0.00048 -0.00025 -0.00042
Br11 -0.00006 0.00073 0.00019
Br12 -0.00015 -0.00032 0.00013
Br13 0.00145 -0.00112 -0.00199
Br14 0.00059 -0.00036 -0.00218
Br15 -0.00056 -0.00007 0.00168
Br16 0.00039 0.00021 0.00048
Br17 -0.00093 0.00008 -0.00002
Br18 -0.00099 -0.00074 0.00000
Br19 -0.00053 0.00094 -0.00008
Br20 -0.00059 -0.00043 0.00128
Br21 0.00100 0.00045 -0.00088
Br22 -0.00906 -0.00427 0.00042
Br23 -0.00114 -0.00032 0.00090
Br24 0.00044 0.00056 0.00080
Br25 -0.00062 -0.00108 -0.00017
Br26 -0.00091 0.00021 -0.00017
Br27 -0.00110 0.00121 -0.00219
Br28 -0.00090 -0.00059 -0.00114
Br29 0.00063 0.00015 -0.00031
Br30 -0.01165 -0.00454 -0.00025
Br31 0.00206 -0.00351 0.00131
Br32 -0.00017 -0.00110 0.00049
Br33 0.00002 0.00008 -0.00031
Br34 -0.00021 0.00035 0.00020
Br35 -0.00003 -0.00020 -0.00043
Br36 -0.00006 0.00109 -0.00301
Te1 -0.00097 0.00191 0.00172
Te2 -0.00259 -0.00138 -0.00012
Te3 0.00168 -0.00146 0.00022
Te4 0.00261 -0.00045 0.00042
Te5 0.00180 -0.00019 -0.00322
Te6 0.00157 0.00062 -0.00017
Er1 -0.00031 0.00094 0.00148
Er2 -0.03182 -0.01500 -0.02015
Er3 0.00098 -0.00172 -0.00036
Er4 0.00031 0.00041 0.00018
Er5 0.00148 0.00000 0.00014
Er6 -0.00065 -0.00219 0.00072

Br9 moved by 0.00295 0.01471 0.00000
Cl1 -0.00032 -0.00041 0.00051
Cl2 -0.00034 -0.00008 0.00054
Cl3 -0.00103 0.00026 -0.00003
Cl4 -0.00011 0.00059 0.00104
Cl5 0.00073 0.00128 -0.00080
Cl6 0.00059 -0.00139 -0.00109
Cl7 -0.00105 -0.00083 0.00097
Cl8 -0.00272 -0.00121 -0.00303
K1 0.00047 0.00051 -0.00065
K2 0.00014 -0.00156 -0.00097
Br1 0.00049 0.00014 -0.00056
Br2 -0.00057 0.00261 -0.00091
Br3 -0.00353 0.00862 -0.00102
Br4 -0.00002 -0.00048 0.00020
Br5 -0.00086 0.00108 0.00010
Br6 -0.00047 -0.00219 0.00002
Br7 -0.00055 0.00098 0.00155
Br8 0.00024 0.00012 0.00003
Br9 -0.02348 -0.06912 -0.01710
Br10 -0.00047 -0.00011 -0.00033
Br11 -0.00008 0.00088 -0.00008
Br12 -0.00012 -0.00035 0.00035
Br13 0.00122 0.00054 -0.00496
Br14 0.00033 -0.00038 -0.00176
Br15 -0.00058 0.00004 0.00181
Br16 0.00016 0.00050 0.00050
Br17 -0.00030 0.00070 0.00075
Br18 0.00042 0.00061 0.00271
Br19 -0.00053 0.00115 0.00078
Br20 -0.00038 0.00024 0.00072
Br21 0.00106 0.00039 -0.00073
Br22 0.00204 -0.00309 -0.00202
Br23 -0.00081 0.00026 0.00081
Br24 0.00077 0.00028 0.00094
Br25 -0.00004 -0.00074 0.00020
Br26 -0.00118 0.00048 -0.00021
Br27 -0.00098 0.00121 -0.00210
Br28 -0.00083 -0.00023 -0.00119
Br29 0.00048 0.00019 -0.00005
Br30 0.00203 0.00086 0.00135
Br31 -0.00052 0.00408 0.00133
Br32 0.00002 -0.00121 0.00066
Br33 0.00067 0.00074 -0.00067
Br34 -0.00031 0.00063 0.00030
Br35 -0.00002 -0.00005 -0.00039
Br36 -0.00058 -0.00089 0.00080
Te1 -0.00086 0.00214 0.00059
Te2 -0.00811 0.03411 0.00247
Te3 0.00175 -0.00198 -0.00048
Te4 0.00218 -0.00224 0.00142
Te5 0.00197 -0.00135 -0.00297
Te6 0.00047 0.00016 -0.00268
Er1 -0.00025 0.00082 0.00130
Er2 0.03160 0.02396 0.02106
Er3 0.00052 -0.00118 0.00006
Er4 0.00026 -0.00029 0.00009
Er5 0.00151 -0.00053 0.00008
Er6 -0.00010 0.00071 0.00076

Br9 moved by -0.00295 -0.01471 0.00000
Cl1 0.00000 -0.00008 0.00126
Cl2 -0.00028 -0.00144 0.00113
Cl3 -0.00016 -0.00101 0.00119
Cl4 -0.00027 0.00081 0.00181
Cl5 0.00067 0.00017 0.00205
Cl6 0.00071 -0.00188 -0.00077
Cl7 -0.00148 -0.00106 0.00158
Cl8 0.00231 0.00108 0.00282
K1 0.00044 0.00034 -0.00016
K2 0.00069 0.00044 0.00051
Br1 0.00070 -0.00027 -0.00007
Br2 -0.00045 0.00175 -0.00052
Br3 0.00250 -0.00654 0.00129
Br4 -0.00025 -0.00063 0.00024
Br5 -0.00025 0.00070 -0.00017
Br6 -0.00026 -0.00139 0.00005
Br7 0.00000 -0.00039 0.00153
Br8 0.00054 0.00048 0.00023
Br9 0.02508 0.06954 0.01783
Br10 -0.00052 -0.00001 0.00010
Br11 -0.00021 0.00042 0.00015
Br12 -0.00007 -0.00034 0.00024
Br13 -0.00008 -0.00141 0.00208
Br14 0.00049 -0.00033 -0.00165
Br15 -0.00038 -0.00007 0.00093
Br16 0.00057 0.00004 0.00026
Br17 -0.00116 -0.00008 -0.00043
Br18 -0.00107 -0.00050 -0.00123
Br19 -0.00049 0.00070 -0.00063
Br20 -0.00022 -0.00272 0.00043
Br21 0.00076 0.00058 -0.00061
Br22 -0.00017 0.00133 0.00014
Br23 -0.00124 -0.00063 0.00090
Br24 0.00013 0.00075 0.00069
Br25 -0.00105 -0.00134 -0.00036
Br26 -0.00054 -0.00019 -0.00039
Br27 -0.00072 0.00039 -0.00185
Br28 -0.00136 -0.00165 -0.00127
Br29 0.00038 0.00034 0.00019
Br30 -0.00249 -0.00078 -0.00185
Br31 0.00029 -0.00171 0.00040
Br32 -0.00009 -0.00076 0.00058
Br33 -0.00087 -0.00141 0.00032
Br34 -0.00006 -0.00007 0.00017
Br35 -0.00016 0.00001 0.00035
Br36 -0.00006 0.00230 -0.00086
Te1 -0.00089 0.00052 0.00054
Te2 0.00502 -0.03609 -0.00132
Te3 0.00166 -0.00030 -0.00021
Te4 0.00287 0.00405 -0.00008
Te5 0.00130 0.00050 -0.00147
Te6 0.00227 0.00096 0.00205
Er1 -0.00027 0.00018 0.00018
Er2 -0.03422 -0.02647 -0.01822
Er3 0.00133 -0.00005 -0.00258
Er4 0.00017 0.00296 -0.00055
Er5 0.00129 0.00092 -0.00229
Er6 -0.00039 -0.00067 -0.00466

Br9 moved by 0.00295 0.00002 0.01471
Cl1 0.00029 -0.00067 0.00123
Cl2 -0.00020 -0.00133 0.00106
Cl3 -0.00039 -0.00068 0.00090
Cl4 -0.00050 0.00031 0.00194
Cl5 0.00032 0.00004 0.00099
Cl6 0.00098 -0.00229 -0.00078
Cl7 -0.00152 -0.00112 0.00175
Cl8 0.00398 -0.00317 0.00200
K1 0.00046 0.00042 -0.00070
K2 0.00069 -0.00041 0.00029
Br1 0.00064 -0.00016 -0.00012
Br2 -0.00045 0.00199 -0.00058
Br3 0.00151 -0.00479 0.00026
Br4 -0.00021 -0.00061 0.00028
Br5 -0.00036 0.00079 -0.00012
Br6 -0.00025 -0.00156 0.00010
Br7 -0.00013 0.00000 0.00144
Br8 0.00058 0.00047 0.00031
Br9 -0.03849 -0.01473 -0.03442
Br10 -0.00052 0.00008 0.00017
Br11 -0.00022 0.00061 -0.00014
Br12 -0.00004 -0.00038 0.00049
Br13 0.00208 -0.00448 -0.00036
Br14 0.00019 -0.00037 -0.00110
Br15 -0.00045 0.00001 0.00119
Br16 0.00030 0.00036 0.00032
Br17 -0.00026 0.00080 0.00109
Br18 0.00034 0.00069 0.00137
Br19 -0.00050 0.00100 0.00039
Br20 -0.00014 -0.00166 0.00011
Br21 0.00084 0.00050 -0.00041
Br22 0.00215 -0.00162 -0.00321
Br23 -0.00095 -0.00014 0.00084
Br24 0.00051 0.00054 0.00072
Br25 -0.00033 -0.00093 0.00000
Br26 -0.00085 0.00013 -0.00038
Br27 -0.00058 0.00042 -0.00173
Br28 -0.00127 -0.00117 -0.00136
Br29 0.00020 0.00037 0.00055
Br30 0.00708 0.00563 -0.00032
Br31 -0.00277 0.00459 -0.00116
Br32 0.00015 -0.00090 0.00078
Br33 -0.00018 -0.00061 -0.00006
Br34 -0.00019 0.00029 0.00029
Br35 -0.00018 0.00007 0.00040
Br36 0.00162 0.00057 0.00479
Te1 -0.00077 0.00079 -0.00094
Te2 -0.00343 0.00635 0.01046
Te3 0.00174 -0.00100 -0.00104
Te4 0.00246 0.00164 0.00107
Te5 0.00159 -0.00062 -0.00163
Te6 0.00088 0.00011 -0.00065
Er1 -0.00023 0.00014 -0.00014
Er2 0.02289 0.00954 0.02181
Er3 0.00086 0.00054 -0.00208
Er4 0.00025 0.00210 -0.00038
Er5 0.00120 0.00049 -0.00198
Er6 -0.00045 0.00300 -0.00362

Br9 moved by -0.00295 -0.00002 -0.01471
Cl1 -0.00062 0.00020 0.00055
Cl2 -0.00042 -0.00020 0.00061
Cl3 -0.00081 -0.00007 0.00025
Cl4 0.00013 0.00110 0.00090
Cl5 0.00109 0.00142 0.00029
Cl6 0.00032 -0.00098 -0.00108
Cl7 -0.00101 -0.00076 0.00080
Cl8 -0.00447 0.00313 -0.00224
K1 0.00044 0.00043 -0.00011
K2 0.00013 -0.00071 -0.00076
Br1 0.00056 0.00002 -0.00052
Br2 -0.00058 0.00236 -0.00085
Br3 -0.00263 0.00709 -0.00001
Br4 -0.00006 -0.00050 0.00016
Br5 -0.00076 0.00100 0.00005
Br6 -0.00048 -0.00202 -0.00003
Br7 -0.00041 0.00060 0.00163
Br8 0.00020 0.00012 -0.00004
Br9 0.04125 0.01408 0.03509
Br10 -0.00047 -0.00020 -0.00041
Br11 -0.00007 0.00068 0.00021
Br12 -0.00015 -0.00032 0.00010
Br13 -0.00091 0.00348 -0.00251
Br14 0.00063 -0.00034 -0.00231
Br15 -0.00052 -0.00005 0.00156
Br16 0.00043 0.00018 0.00044
Br17 -0.00119 -0.00016 -0.00071
Br18 -0.00099 -0.00058 0.00008
Br19 -0.00052 0.00085 -0.00024
Br20 -0.00047 -0.00082 0.00106
Br21 0.00097 0.00047 -0.00094
Br22 -0.00025 -0.00024 0.00132
Br23 -0.00109 -0.00023 0.00087
Br24 0.00039 0.00050 0.00090
Br25 -0.00075 -0.00115 -0.00018
Br26 -0.00087 0.00017 -0.00022
Br27 -0.00111 0.00119 -0.00222
Br28 -0.00093 -0.00071 -0.00110
Br29 0.00066 0.00015 -0.00041
Br30 -0.00762 -0.00561 -0.00024
Br31 0.00252 -0.00204 0.00294
Br32 -0.00022 -0.00108 0.00046
Br33 -0.00003 -0.00007 -0.00028
Br34 -0.00018 0.00027 0.00018
Br35 -0.00001 -0.00012 -0.00044
Br36 -0.00233 0.00083 -0.00503
Te1 -0.00098 0.00188 0.00208
Te2 -0.00035 -0.00684 -0.00942
Te3 0.00167 -0.00128 0.00034
Te4 0.00261 0.00017 0.00025
Te5 0.00168 -0.00022 -0.00284
Te6 0.00184 0.00100 0.00006
Er1 -0.00029 0.00086 0.00162
Er2 -0.02569 -0.01260 -0.01865
Er3 0.00099 -0.00179 -0.00045
Er4 0.00017 0.00057 -0.00007
Er5 0.00159 -0.00010 -0.00020
Er6 -0.00005 -0.00303 -0.00030

Br10 moved by 0.01500 0.00000 0.00003
Cl1 -0.00018 -0.00009 0.00090
Cl2 -0.00037 -0.00036 0.00370
Cl3 0.00176 -0.00096 -0.00115
Cl4 -0.00011 0.00082 0.00146
Cl5 0.00074 0.00079 0.00063
Cl6 0.00062 -0.00151 -0.00093
Cl7 -0.00118 -0.00078 0.00124
Cl8 -0.00021 0.00003 -0.00014
K1 0.00044 0.00020 -0.00034
K2 0.00043 -0.00050 -0.00005
Br1 0.00648 -0.00213 -0.00228
Br2 -0.00074 0.00224 0.00024
Br3 -0.00058 0.00108 0.00016
Br4 0.00006 -0.00068 0.00008
Br5 -0.00054 0.00088 -0.00009
Br6 0.00002 -0.00085 0.00008
Br7 0.00005 0.00021 0.00127
Br8 0.00664 0.00368 0.00292
Br9 0.00066 -0.00061 0.00012
Br10 -0.04027 -0.02947 0.02263
Br11 -0.00017 0.00064 -0.00013
Br12 -0.00006 -0.00027 0.00042
Br13 0.00058 -0.00044 -0.00171
Br14 0.00038 -0.00031 -0.00159
Br15 -0.00066 -0.00039 0.00000
Br16 0.00055 0.00010 0.00040
Br17 -0.00069 0.00035 0.00017
Br18 -0.00033 0.00006 0.00071
Br19 -0.00055 0.00127 0.00024
Br20 -0.00031 -0.00110 -0.00054
Br21 0.00120 -0.00064 -0.00084
Br22 0.00090 -0.00095 -0.00104
Br23 -0.00113 -0.00036 0.00078
Br24 0.00034 0.00063 0.00084
Br25 -0.00044 -0.00097 -0.00007
Br26 -0.00102 0.00024 -0.00040
Br27 -0.00092 0.00102 -0.00199
Br28 -0.00124 -0.00114 -0.00139
Br29 0.00029 -0.00231 -0.00003
Br30 -0.00021 0.00004 -0.00033
Br31 -0.00021 0.00124 0.00081
Br32 0.00194 0.00073 0.00134
Br33 -0.00005 -0.00019 -0.00024
Br34 -0.00027 0.00062 0.00047
Br35 0.00148 0.00349 -0.00338
Br36 -0.00032 0.00077 -0.00007
Te1 -0.00327 0.00017 0.00025
Te2 -0.00178 -0.00027 0.00090
Te3 0.00162 -0.00199 -0.00068
Te4 0.00246 0.00065 0.00122
Te5 0.00172 0.00016 -0.00059
Te6 0.00136 0.00030 -0.00040
Er1 0.01356 0.02703 -0.00038
Er2 -0.00080 -0.00128 0.00187
Er3 0.00096 -0.00104 -0.00119
Er4 -0.00150 0.00167 0.00042
Er5 0.01314 0.00073 -0.02233
Er6 -0.00027 -0.00025 -0.00199

Br10 moved by -0.01500 0.00000 -0.00003
Cl1 -0.00014 -0.00039 0.00088
Cl2 -0.00023 -0.00116 -0.00204
Cl3 -0.00298 0.00022 0.00235
Cl4 -0.00026 0.00058 0.00138
Cl5 0.00066 0.00065 0.00065
Cl6 0.00067 -0.00175 -0.00092
Cl7 -0.00135 -0.00110 0.00130
Cl8 -0.00020 -0.00011 -0.00007
K1 0.00047 0.00065 -0.00047
K2 0.00039 -0.00062 -0.00042
Br1 -0.00525 0.00192 0.00154
Br2 -0.00028 0.00213 -0.00166
Br3 -0.00052 0.00115 0.00010
Br4 -0.00034 -0.00043 0.00036
Br5 -0.00057 0.00091 0.00001
Br6 -0.00076 -0.00272 -0.00001
Br7 -0.00060 0.00038 0.00181
Br8 -0.00579 -0.00298 -0.00257
Br9 0.00070 -0.00066 0.00016
Br10 0.03941 0.02889 -0.02241
Br11 -0.00012 0.00065 0.00021
Br12 -0.00013 -0.00043 0.00016
Br13 0.00056 -0.00041 -0.00121
Br14 0.00044 -0.00040 -0.00183
Br15 -0.00030 0.00038 0.00271
Br16 0.00018 0.00044 0.00036
Br17 -0.00076 0.00028 0.00015
Br18 -0.00034 0.00003 0.00073
Br19 -0.00048 0.00058 -0.00010
Br20 -0.00029 -0.00138 0.00172
Br21 0.00062 0.00161 -0.00052
Br22 0.00096 -0.00088 -0.00085
Br23 -0.00091 -0.00001 0.00094
Br24 0.00056 0.00041 0.00078
Br25 -0.00065 -0.00112 -0.00010
Br26 -0.00070 0.00006 -0.00020
Br27 -0.00077 0.00058 -0.00196
Br28 -0.00096 -0.00074 -0.00107
Br29 0.00058 0.00284 0.00016
Br30 -0.00029 0.00002 -0.00018
Br31 -0.00002 0.00133 0.00096
Br32 -0.00203 -0.00275 -0.00011
Br33 -0.00017 -0.00051 -0.00011
Br34 -0.00010 -0.00006 0.00000
Br35 -0.00167 -0.00349 0.00330
Br36 -0.00032 0.00066 -0.00003
Te1 0.00152 0.00247 0.00091
Te2 -0.00199 -0.00037 0.00007
Te3 0.00180 -0.00029 -0.00002
Te4 0.00260 0.00119 0.00009
Te5 0.00156 -0.00101 -0.00389
Te6 0.00137 0.00081 -0.00020
Er1 -0.01424 -0.02555 0.00193
Er2 -0.00072 -0.00115 0.00167
Er3 0.00089 -0.00020 -0.00133
Er4 0.00193 0.00099 -0.00087
Er5 -0.01042 -0.00042 0.01966
Er6 -0.00022 0.00025 -0.00193

Br10 moved by 0.00295 0.01471 0.00000
Cl1 -0.00019 0.00040 0.00101
Cl2 0.00028 -0.00225 0.00216
Cl3 -0.00192 -0.00002 0.00285
Cl4 0.00004 0.00115 0.00161
Cl5 0.00089 0.00104 0.00076
Cl6 0.00060 -0.00117 -0.00083
Cl7 -0.00088 -0.00033 0.00105
Cl8 -0.00027 0.00020 0.00002
K1 0.00041 -0.00081 -0.00001
K2 0.00044 -0.00018 -0.00046
Br1 -0.00083 0.00045 0.00215
Br2 0.00044 0.00613 0.00489
Br3 -0.00042 0.00054 0.00009
Br4 0.00042 -0.00053 0.00005
Br5 -0.00079 0.00107 0.00013
Br6 0.00005 -0.00077 0.00032
Br7 -0.00087 0.00039 0.00271
Br8 0.00543 0.00069 0.00285
Br9 0.00086 -0.00072 0.00024
Br10 -0.03791 -0.08948 -0.00287
Br11 -0.00008 0.00072 0.00032
Br12 -0.00017 -0.00039 0.00016
Br13 0.00074 -0.00051 -0.00165
Br14 -0.00023 -0.00027 -0.00036
Br15 -0.00056 -0.00024 -0.00026
Br16 0.00095 -0.00033 0.00054
Br17 -0.00016 0.00097 0.00008
Br18 -0.00027 0.00020 0.00039
Br19 -0.00068 0.00211 0.00032
Br20 -0.00034 -0.00141 0.00010
Br21 0.00038 0.00233 0.00260
Br22 0.00084 -0.00100 -0.00097
Br23 -0.00128 -0.00076 0.00079
Br24 0.00002 0.00141 0.00091
Br25 0.00035 -0.00035 -0.00008
Br26 -0.00067 -0.00005 -0.00027
Br27 -0.00124 0.00131 -0.00229
Br28 -0.00068 -0.00023 -0.00072
Br29 -0.00296 0.00498 -0.00047
Br30 -0.00012 0.00006 -0.00013
Br31 -0.00020 0.00111 0.00079
Br32 0.00478 0.00612 0.00280
Br33 -0.00003 -0.00012 -0.00014
Br34 -0.00061 0.00130 0.00060
Br35 0.00381 0.00014 -0.00722
Br36 -0.00047 0.00099 0.00022
Te1 -0.00160 0.00048 -0.00340
Te2 -0.00208 0.00065 0.00103
Te3 0.00157 -0.00360 -0.00008
Te4 0.00271 0.00011 -0.00045
Te5 0.00147 0.00121 -0.00149
Te6 0.00037 -0.00176 -0.00005
Er1 0.02473 0.06320 0.00328
Er2 -0.00093 -0.00140 0.00127
Er3 0.00101 -0.00217 -0.00115
Er4 -0.00077 0.00116 -0.00339
Er5 0.00702 0.00944 -0.00791
Er6 -0.00038 -0.00121 -0.00245

Br10 moved by -0.00295 -0.01471 0.00000
Cl1 -0.00013 -0.00088 0.00077
Cl2 -0.00086 0.00075 -0.00042
Cl3 0.00066 -0.00072 -0.00161
Cl4 -0.00041 0.00026 0.00124
Cl5 0.00052 0.00040 0.00052
Cl6 0.00070 -0.00210 -0.00102
Cl7 -0.00165 -0.00156 0.00150
Cl8 -0.00015 -0.00029 -0.00022
K1 0.00050 0.00165 -0.00080
K2 0.00039 -0.00094 -0.00001
Br1 0.00196 -0.00055 -0.00279
Br2 -0.00148 -0.00187 -0.00647
Br3 -0.00067 0.00168 0.00017
Br4 -0.00070 -0.00059 0.00040
Br5 -0.00032 0.00072 -0.00021
Br6 -0.00079 -0.00281 -0.00025
Br7 0.00031 0.00021 0.00038
Br8 -0.00460 -0.00013 -0.00257
Br9 0.00050 -0.00055 0.00004
Br10 0.03505 0.08500 0.00206
Br11 -0.00020 0.00058 -0.00024
Br12 -0.00002 -0.00030 0.00043
Br13 0.00039 -0.00034 -0.00128
Br14 0.00105 -0.00044 -0.00305
Br15 -0.00039 0.00021 0.00299
Br16 -0.00022 0.00087 0.00022
Br17 -0.00128 -0.00035 0.00024
Br18 -0.00040 -0.00011 0.00104
Br19 -0.00034 -0.00025 -0.00017
Br20 -0.00027 -0.00108 0.00107
Br21 0.00144 -0.00134 -0.00390
Br22 0.00102 -0.00083 -0.00092
Br23 -0.00077 0.00039 0.00093
Br24 0.00087 -0.00037 0.00072
Br25 -0.00144 -0.00173 -0.00010
Br26 -0.00104 0.00035 -0.00032
Br27 -0.00045 0.00030 -0.00166
Br28 -0.00151 -0.00163 -0.00174
Br29 0.00376 -0.00437 0.00059
Br30 -0.00038 0.00001 -0.00037
Br31 -0.00003 0.00146 0.00098
Br32 -0.00476 -0.00797 -0.00151
Br33 -0.00019 -0.00057 -0.00021
Br34 0.00025 -0.00075 -0.00013
Br35 -0.00394 -0.00019 0.00708
Br36 -0.00018 0.00043 -0.00032
Te1 -0.00018 0.00223 0.00451
Te2 -0.00169 -0.00127 -0.00006
Te3 0.00184 0.00131 -0.00061
Te4 0.00236 0.00171 0.00176
Te5 0.00179 -0.00204 -0.00298
Te6 0.00236 0.00286 -0.00053
Er1 -0.02337 -0.05796 -0.00132
Er2 -0.00059 -0.00103 0.00226
Er3 0.00084 0.00093 -0.00138
Er4 0.00123 0.00144 0.00292
Er5 -0.00424 -0.00907 0.00584
Er6 -0.00011 0.00120 -0.00148

Br10 moved by 0.00295 0.00002 0.01471
Cl1 -0.00009 0.00002 0.00105
Cl2 0.00325 -0.00011 0.00764
Cl3 -0.00616 0.00104 0.00706
Cl4 -0.00010 0.00088 0.00164
Cl5 0.00075 0.00083 0.00087
Cl6 0.00070 -0.00150 -0.00078
Cl7 -0.00116 -0.00071 0.00121
Cl8 -0.00024 -0.00013 0.00022
K1 0.00051 -0.00008 0.00005
K2 0.00039 -0.00045 -0.00100
Br1 -0.00125 0.00139 -0.00103
Br2 0.00054 0.00668 0.00200
Br3 -0.00032 0.00047 0.00008
Br4 0.00003 -0.00037 0.00038
Br5 -0.00079 0.00110 0.00020
Br6 0.00017 0.00006 0.00000
Br7 -0.00117 0.00089 0.00291
Br8 0.00502 0.00438 0.00169
Br9 0.00097 -0.00090 0.00036
Br10 0.01332 -0.01249 -0.06694
Br11 -0.00004 0.00072 0.00064
Br12 -0.00027 -0.00044 -0.00010
Br13 0.00045 -0.00042 -0.00082
Br14 0.00017 -0.00034 -0.00152
Br15 -0.00125 -0.00043 0.00729
Br16 0.00051 0.00009 0.00050
Br17 -0.00053 0.00054 0.00007
Br18 -0.00029 0.00011 0.00035
Br19 -0.00049 0.00116 -0.00042
Br20 -0.00028 -0.00166 0.00304
Br21 -0.00029 0.00404 0.00142
Br22 0.00083 -0.00096 -0.00070
Br23 -0.00097 -0.00030 0.00083
Br24 0.00034 0.00093 0.00082
Br25 -0.00011 -0.00071 -0.00016
Br26 -0.00032 -0.00020 -0.00012
Br27 -0.00098 0.00080 -0.00214
Br28 -0.00043 0.00019 -0.00063
Br29 0.00008 -0.00030 -0.00154
Br30 -0.00039 -0.00007 0.00025
Br31 0.00009 0.00116 0.00104
Br32 0.00036 0.00090 0.00104
Br33 -0.00020 -0.00053 0.00002
Br34 0.00003 0.00000 -0.00005
Br35 -0.00332 -0.00588 -0.00078
Br36 -0.00047 0.00072 0.00040
Te1 -0.00024 -0.00329 0.00118
Te2 -0.00211 0.00090 -0.00075
Te3 0.00156 -0.00108 0.00077
Te4 0.00300 0.00083 -0.00153
Te5 0.00052 -0.00046 -0.00496
Te6 0.00082 -0.00040 0.00051
Er1 0.00003 0.00468 0.00885
Er2 -0.00080 -0.00095 0.00080
Er3 0.00093 -0.00107 -0.00154
Er4 -0.00001 -0.00244 -0.00095
Er5 -0.00996 0.00351 0.03399
Er6 -0.00033 -0.00036 -0.00269

Br10 moved by -0.00295 -0.00002 -0.01471
Cl1 -0.00023 -0.00050 0.00073
Cl2 -0.00395 -0.00141 -0.00619
Cl3 0.00505 -0.00181 -0.00600
Cl4 -0.00027 0.00053 0.00120
Cl5 0.00066 0.00061 0.00041
Cl6 0.00059 -0.00177 -0.00108
Cl7 -0.00137 -0.00117 0.00133
Cl8 -0.00017 0.00004 -0.00043
K1 0.00040 0.00094 -0.00086
K2 0.00043 -0.00067 0.00054
Br1 0.00243 -0.00152 0.00044
Br2 -0.00157 -0.00240 -0.00347
Br3 -0.00077 0.00176 0.00019
Br4 -0.00030 -0.00075 0.00006
Br5 -0.00032 0.00068 -0.00028
Br6 -0.00090 -0.00363 0.00006
Br7 0.00063 -0.00030 0.00017
Br8 -0.00420 -0.00374 -0.00143
Br9 0.00038 -0.00036 -0.00009
Br10 -0.01541 0.01299 0.06897
Br11 -0.00025 0.00058 -0.00057
Br12 0.00008 -0.00025 0.00068
Br13 0.00068 -0.00043 -0.00211
Br14 0.00065 -0.00037 -0.00191
Br15 0.00025 0.00037 -0.00437
Br16 0.00022 0.00046 0.00026
Br17 -0.00092 0.00008 0.00025
Br18 -0.00038 -0.00002 0.00109
Br19 -0.00054 0.00069 0.00057
Br20 -0.00033 -0.00082 -0.00185
Br21 0.00209 -0.00299 -0.00273
Br22 0.00103 -0.00087 -0.00120
Br23 -0.00108 -0.00006 0.00088
Br24 0.00055 0.00010 0.00080
Br25 -0.00098 -0.00138 -0.00002
Br26 -0.00140 0.00049 -0.00048
Br27 -0.00071 0.00080 -0.00181
Br28 -0.00177 -0.00208 -0.00182
Br29 0.00080 0.00078 0.00168
Br30 -0.00011 0.00013 -0.00077
Br31 -0.00032 0.00141 0.00073
Br32 -0.00048 -0.00294 0.00019
Br33 -0.00001 -0.00017 -0.00036
Br34 -0.00040 0.00054 0.00052
Br35 0.00317 0.00588 0.00077
Br36 -0.00017 0.00070 -0.00051
Te1 -0.00148 0.00593 0.00002
Te2 -0.00166 -0.00155 0.00172
Te3 0.00185 -0.00119 -0.00145
Te4 0.00206 0.00102 0.00285
Te5 0.00272 -0.00041 0.00054
Te6 0.00191 0.00152 -0.00112
Er1 -0.00061 -0.00383 -0.00743
Er2 -0.00072 -0.00148 0.00274
Er3 0.00092 -0.00017 -0.00097
Er4 0.00042 0.00514 0.00044
Er5 0.01395 -0.00352 -0.03834
Er6 -0.00015 0.00036 -0.00122

Br11 moved by 0.01500 0.00000 0.00003
Cl1 -0.00029 0.00006 0.00087
Cl2 -0.00020 -0.00062 0.00069
Cl3 -0.00070 -0.00016 0.00060
Cl4 0.00000 0.00096 0.00149
Cl5 0.00100 -0.00019 0.00030
Cl6 0.00220 0.00005 0.00085
Cl7 -0.00156 -0.00084 0.00169
Cl8 -0.00016 0.00008 -0.00036
K1 0.00043 0.00038 -0.00063
K2 -0.00019 0.00060 -0.00003
Br1 0.00062 0.00009 -0.00028
Br2 -0.00041 0.00231 -0.00069
Br3 -0.00054 0.00120 0.00006
Br4 -0.00018 -0.00061 0.00044
Br5 0.01145 -0.00317 0.00447
Br6 -0.00033 -0.00170 0.00003
Br7 0.00090 -0.00081 -0.00269
Br8 0.00045 0.00034 0.00018
Br9 0.00060 -0.00055 0.00008
Br10 -0.00052 0.00001 0.00000
Br11 -0.05519 -0.00822 -0.05591
Br12 0.00025 -0.00038 0.00100
Br13 0.00058 -0.00040 -0.00154
Br14 0.00038 -0.00035 -0.00162
Br15 -0.00040 -0.00001 0.00123
Br16 0.00046 0.00024 0.00047
Br17 -0.00083 0.00021 0.00019
Br18 -0.00036 0.00011 0.00103
Br19 -0.00056 0.00111 0.00052
Br20 0.00333 0.00629 0.00287
Br21 0.00090 0.00049 -0.00062
Br22 0.00095 -0.00090 -0.00101
Br23 -0.00120 -0.00020 0.00085
Br24 0.00050 0.00039 0.00091
Br25 -0.00047 -0.00121 0.00009
Br26 0.00131 -0.00079 0.00189
Br27 -0.00095 0.00165 -0.00089
Br28 0.00162 -0.00047 0.00198
Br29 0.00040 0.00028 0.00014
Br30 -0.00020 0.00007 -0.00034
Br31 -0.00014 0.00134 0.00085
Br32 0.00001 -0.00097 0.00066
Br33 -0.00211 -0.00051 -0.00198
Br34 -0.00017 0.00037 0.00036
Br35 -0.00011 0.00008 0.00009
Br36 -0.00032 0.00090 -0.00021
Te1 -0.00094 0.00118 0.00037
Te2 -0.00190 -0.00052 0.00069
Te3 0.00086 -0.00142 -0.00236
Te4 0.03691 0.00756 0.04756
Te5 0.00341 0.00053 -0.00158
Te6 0.00152 0.00123 -0.00115
Er1 -0.00026 0.00042 0.00054
Er2 -0.00074 -0.00144 0.00209
Er3 0.00171 -0.00181 -0.00146
Er4 -0.00186 -0.00116 0.00036
Er5 0.00162 -0.00016 -0.00134
Er6 -0.00060 -0.00095 -0.00182

Br11 moved by -0.01500 0.00000 -0.00003
Cl1 -0.00004 -0.00054 0.00091
Cl2 -0.00042 -0.00090 0.00098
Cl3 -0.00049 -0.00059 0.00056
Cl4 -0.00037 0.00045 0.00135
Cl5 0.00041 0.00163 0.00098
Cl6 -0.00096 -0.00338 -0.00276
Cl7 -0.00096 -0.00104 0.00086
Cl8 -0.00025 -0.00017 0.00015
K1 0.00047 0.00047 -0.00018
K2 0.00101 -0.00172 -0.00042
Br1 0.00058 -0.00023 -0.00036
Br2 -0.00061 0.00204 -0.00073
Br3 -0.00056 0.00103 0.00021
Br4 -0.00009 -0.00050 0.00000
Br5 -0.01231 0.00488 -0.00430
Br6 -0.00041 -0.00188 0.00004
Br7 -0.00146 0.00142 0.00578
Br8 0.00033 0.00025 0.00009
Br9 0.00076 -0.00071 0.00020
Br10 -0.00047 -0.00013 -0.00022
Br11 0.05425 0.00943 0.05407
Br12 -0.00044 -0.00032 -0.00041
Br13 0.00055 -0.00045 -0.00139
Br14 0.00043 -0.00036 -0.00180
Br15 -0.00055 -0.00002 0.00151
Br16 0.00027 0.00030 0.00029
Br17 -0.00062 0.00042 0.00013
Br18 -0.00031 -0.00002 0.00042
Br19 -0.00046 0.00075 -0.00037
Br20 -0.00390 -0.00860 -0.00169
Br21 0.00091 0.00048 -0.00072
Br22 0.00090 -0.00093 -0.00088
Br23 -0.00085 -0.00018 0.00086
Br24 0.00039 0.00065 0.00072
Br25 -0.00061 -0.00087 -0.00027
Br26 -0.00308 0.00110 -0.00255
Br27 -0.00074 -0.00003 -0.00302
Br28 -0.00380 -0.00141 -0.00440
Br29 0.00046 0.00024 0.00000
Br30 -0.00030 0.00000 -0.00017
Br31 -0.00009 0.00123 0.00091
Br32 -0.00008 -0.00100 0.00058
Br33 0.00187 -0.00017 0.00160
Br34 -0.00019 0.00019 0.00010
Br35 -0.00008 -0.00012 -0.00012
Br36 -0.00033 0.00052 0.00010
Te1 -0.00082 0.00149 0.00077
Te2 -0.00187 -0.00012 0.00029
Te3 0.00254 -0.00087 0.00165
Te4 -0.03137 -0.00576 -0.04450
Te5 -0.00016 -0.00132 -0.00290
Te6 0.00120 -0.00012 0.00054
Er1 -0.00026 0.00058 0.00092
Er2 -0.00078 -0.00098 0.00145
Er3 0.00016 0.00056 -0.00106
Er4 0.00229 0.00384 -0.00083
Er5 0.00118 0.00055 -0.00087
Er6 0.00010 0.00096 -0.00209

Br11 moved by 0.00295 0.01471 0.00000
Cl1 -0.00028 -0.00040 0.00089
Cl2 -0.00022 -0.00067 0.00090
Cl3 -0.00066 -0.00032 0.00073
Cl4 -0.00018 0.00064 0.00144
Cl5 -0.00035 0.00386 0.00214
Cl6 0.00150 -0.00115 0.00026
Cl7 -0.00131 -0.00095 0.00119
Cl8 -0.00028 -0.00005 -0.00002
K1 0.00047 0.00041 -0.00032
K2 0.00003 0.00026 0.00046
Br1 0.00052 0.00002 -0.00011
Br2 -0.00042 0.00214 -0.00062
Br3 -0.00059 0.00142 0.00006
Br4 -0.00018 -0.00057 0.00022
Br5 -0.00188 -0.00091 -0.00253
Br6 -0.00037 -0.00176 0.00004
Br7 -0.00073 0.00054 0.00362
Br8 0.00043 0.00032 0.00017
Br9 0.00058 -0.00037 0.00010
Br10 -0.00051 0.00002 -0.00002
Br11 -0.01962 -0.03084 -0.01860
Br12 0.00000 -0.00033 0.00041
Br13 0.00055 -0.00040 -0.00145
Br14 0.00039 -0.00036 -0.00166
Br15 -0.00024 0.00002 0.00104
Br16 0.00093 -0.00053 0.00054
Br17 -0.00069 0.00035 0.00009
Br18 -0.00030 -0.00005 0.00045
Br19 -0.00048 0.00090 -0.00010
Br20 0.00892 0.00914 0.00504
Br21 0.00088 0.00050 -0.00065
Br22 0.00105 -0.00084 -0.00094
Br23 -0.00098 -0.00014 0.00078
Br24 0.00040 0.00058 0.00075
Br25 -0.00026 -0.00098 -0.00032
Br26 0.00014 -0.00133 -0.00085
Br27 -0.00084 0.00111 -0.00160
Br28 0.00019 -0.00141 0.00060
Br29 0.00040 0.00029 0.00010
Br30 -0.00021 0.00008 -0.00029
Br31 -0.00007 0.00145 0.00093
Br32 -0.00003 -0.00094 0.00063
Br33 -0.00290 0.00278 -0.01139
Br34 -0.00018 0.00028 0.00021
Br35 -0.00010 0.00008 0.00008
Br36 -0.00028 0.00074 -0.00006
Te1 -0.00084 0.00124 0.00049
Te2 -0.00188 -0.00109 0.00048
Te3 0.00154 -0.00109 -0.00047
Te4 0.01628 0.01593 0.02057
Te5 0.00041 0.00162 -0.00060
Te6 0.00119 0.00063 0.00020
Er1 -0.00027 0.00035 0.00057
Er2 -0.00075 -0.00159 0.00185
Er3 0.00200 -0.00031 -0.00123
Er4 -0.00034 0.00080 -0.00048
Er5 0.00155 0.00004 -0.00146
Er6 -0.00116 0.00078 -0.00230

Br11 moved by -0.00295 -0.01471 0.00000
Cl1 -0.00004 -0.00007 0.00089
Cl2 -0.00041 -0.00087 0.00076
Cl3 -0.00053 -0.00044 0.00043
Cl4 -0.00020 0.00076 0.00141
Cl5 0.00181 -0.00255 -0.00092
Cl6 -0.00022 -0.00212 -0.00215
Cl7 -0.00122 -0.00094 0.00135
Cl8 -0.00014 -0.00003 -0.00019
K1 0.00044 0.00043 -0.00049
K2 0.00075 -0.00131 -0.00091
Br1 0.00069 -0.00016 -0.00054
Br2 -0.00061 0.00221 -0.00081
Br3 -0.00050 0.00080 0.00021
Br4 -0.00009 -0.00054 0.00021
Br5 0.00070 0.00275 0.00245
Br6 -0.00037 -0.00182 0.00002
Br7 0.00018 0.00004 -0.00053
Br8 0.00035 0.00028 0.00010
Br9 0.00078 -0.00089 0.00017
Br10 -0.00048 -0.00015 -0.00021
Br11 0.01919 0.03209 0.01873
Br12 -0.00020 -0.00037 0.00016
Br13 0.00059 -0.00045 -0.00148
Br14 0.00043 -0.00035 -0.00176
Br15 -0.00072 -0.00006 0.00170
Br16 -0.00021 0.00109 0.00022
Br17 -0.00075 0.00027 0.00024
Br18 -0.00037 0.00014 0.00098
Br19 -0.00055 0.00095 0.00024
Br20 -0.00922 -0.01128 -0.00372
Br21 0.00093 0.00047 -0.00070
Br22 0.00080 -0.00099 -0.00096
Br23 -0.00107 -0.00022 0.00093
Br24 0.00049 0.00046 0.00087
Br25 -0.00083 -0.00111 0.00014
Br26 -0.00186 0.00164 0.00027
Br27 -0.00085 0.00047 -0.00237
Br28 -0.00243 -0.00048 -0.00310
Br29 0.00046 0.00023 0.00004
Br30 -0.00029 -0.00002 -0.00022
Br31 -0.00016 0.00112 0.00084
Br32 -0.00004 -0.00103 0.00061
Br33 0.00269 -0.00352 0.01121
Br34 -0.00018 0.00026 0.00026
Br35 -0.00009 -0.00013 -0.00012
Br36 -0.00037 0.00069 -0.00004
Te1 -0.00091 0.00142 0.00066
Te2 -0.00189 0.00045 0.00049
Te3 0.00188 -0.00118 -0.00019
Te4 -0.01136 -0.01433 -0.01950
Te5 0.00293 -0.00246 -0.00387
Te6 0.00153 0.00046 -0.00078
Er1 -0.00025 0.00065 0.00090
Er2 -0.00077 -0.00085 0.00169
Er3 -0.00018 -0.00091 -0.00130
Er4 0.00078 0.00192 0.00003
Er5 0.00125 0.00036 -0.00074
Er6 0.00069 -0.00081 -0.00162

Br11 moved by 0.00295 0.00002 0.01471
Cl1 -0.00019 0.00027 0.00102
Cl2 0.00026 0.00018 0.00111
Cl3 -0.00113 0.00041 0.00057
Cl4 0.00004 0.00100 0.00177
Cl5 0.00036 0.00205 0.00126
Cl6 0.00307 0.00110 0.00125
Cl7 -0.00172 -0.00096 0.00220
Cl8 -0.00008 0.00022 -0.00068
K1 0.00040 0.00047 -0.00099
K2 -0.00041 0.00159 0.00141
Br1 0.00021 0.00059 0.00040
Br2 -0.00004 0.00259 -0.00043
Br3 -0.00062 0.00111 0.00013
Br4 -0.00035 -0.00067 0.00050
Br5 0.00567 -0.00384 -0.00234
Br6 -0.00033 -0.00177 0.00006
Br7 -0.00171 0.00292 0.00413
Br8 0.00057 0.00031 0.00031
Br9 0.00052 -0.00070 -0.00002
Br10 -0.00067 0.00026 0.00055
Br11 -0.06662 -0.00903 -0.12430
Br12 0.00065 -0.00035 0.00182
Br13 0.00072 -0.00039 -0.00192
Br14 0.00024 -0.00031 -0.00121
Br15 -0.00022 -0.00014 0.00214
Br16 0.00153 -0.00061 0.00069
Br17 -0.00105 -0.00007 0.00025
Br18 -0.00028 0.00001 0.00123
Br19 -0.00065 0.00128 0.00116
Br20 0.00161 0.00288 -0.00120
Br21 0.00103 0.00045 -0.00040
Br22 0.00080 -0.00099 -0.00120
Br23 -0.00168 -0.00122 0.00074
Br24 0.00063 0.00008 0.00099
Br25 -0.00079 -0.00162 0.00042
Br26 0.00371 -0.00208 0.00152
Br27 -0.00025 0.00204 0.00226
Br28 0.00497 -0.00036 0.00608
Br29 0.00030 0.00032 0.00040
Br30 -0.00016 0.00006 -0.00060
Br31 -0.00039 0.00116 0.00064
Br32 0.00023 -0.00102 0.00085
Br33 0.00081 -0.00641 0.00796
Br34 -0.00029 0.00082 0.00043
Br35 -0.00011 0.00045 0.00044
Br36 -0.00027 0.00108 -0.00038
Te1 -0.00109 0.00139 -0.00051
Te2 -0.00166 -0.00020 0.00149
Te3 0.00063 -0.00204 -0.00419
Te4 0.05190 0.01131 0.10323
Te5 0.00146 0.00380 -0.00346
Te6 0.00201 0.00271 -0.00211
Er1 -0.00026 0.00016 -0.00019
Er2 -0.00070 -0.00132 0.00262
Er3 0.00097 -0.00138 -0.00287
Er4 -0.00262 -0.00432 -0.00097
Er5 0.00165 -0.00133 -0.00220
Er6 -0.00058 -0.00197 -0.00188

Br11 moved by -0.00295 -0.00002 -0.01471
Cl1 -0.00013 -0.00074 0.00076
Cl2 -0.00087 -0.00170 0.00055
Cl3 -0.00006 -0.00115 0.00059
Cl4 -0.00042 0.00041 0.00108
Cl5 0.00104 -0.00058 0.00005
Cl6 -0.00185 -0.00445 -0.00315
Cl7 -0.00082 -0.00093 0.00036
Cl8 -0.00033 -0.00029 0.00047
K1 0.00051 0.00037 0.00018
K2 0.00122 -0.00265 -0.00189
Br1 0.00099 -0.00072 -0.00103
Br2 -0.00098 0.00177 -0.00100
Br3 -0.00047 0.00111 0.00014
Br4 0.00008 -0.00044 -0.00006
Br5 -0.00663 0.00553 0.00217
Br6 -0.00040 -0.00180 0.00001
Br7 0.00112 -0.00226 -0.00097
Br8 0.00021 0.00029 -0.00004
Br9 0.00084 -0.00056 0.00029
Br10 -0.00032 -0.00039 -0.00077
Br11 0.06233 0.01022 0.11788
Br12 -0.00084 -0.00035 -0.00123
Br13 0.00042 -0.00046 -0.00102
Br14 0.00058 -0.00040 -0.00221
Br15 -0.00075 0.00011 0.00059
Br16 -0.00082 0.00116 0.00007
Br17 -0.00040 0.00069 0.00007
Br18 -0.00039 0.00008 0.00020
Br19 -0.00037 0.00057 -0.00101
Br20 -0.00223 -0.00537 0.00233
Br21 0.00079 0.00052 -0.00094
Br22 0.00105 -0.00084 -0.00070
Br23 -0.00035 0.00088 0.00097
Br24 0.00027 0.00096 0.00063
Br25 -0.00030 -0.00047 -0.00060
Br26 -0.00549 0.00241 -0.00213
Br27 -0.00143 -0.00046 -0.00631
Br28 -0.00703 -0.00153 -0.00834
Br29 0.00055 0.00020 -0.00026
Br30 -0.00034 0.00000 0.00009
Br31 0.00016 0.00141 0.00113
Br32 -0.00030 -0.00096 0.00039
Br33 -0.00099 0.00548 -0.00800
Br34 -0.00007 -0.00026 0.00004
Br35 -0.00007 -0.00049 -0.00047
Br36 -0.00037 0.00035 0.00028
Te1 -0.00067 0.00127 0.00164
Te2 -0.00211 -0.00043 -0.00051
Te3 0.00279 -0.00025 0.00348
Te4 -0.04288 -0.00910 -0.09568
Te5 0.00179 -0.00466 -0.00102
Te6 0.00072 -0.00159 0.00151
Er1 -0.00025 0.00084 0.00166
Er2 -0.00082 -0.00112 0.00093
Er3 0.00091 0.00013 0.00032
Er4 0.00300 0.00695 0.00053
Er5 0.00115 0.00171 0.00000
Er6 0.00008 0.00195 -0.00206

Br12 moved by 0.01500 0.00000 0.00003
Cl1 -0.00003 -0.00043 0.00081
Cl2 -0.00039 -0.00104 0.00084
Cl3 -0.00042 -0.00060 0.00064
Cl4 -0.00026 0.00047 0.00143
Cl5 0.00072 0.00054 0.00071
Cl6 0.00073 -0.00178 -0.00090
Cl7 -0.00009 0.00002 -0.00272
Cl8 -0.00023 -0.00012 0.00003
K1 -0.00002 -0.00014 -0.00027
K2 0.00039 -0.00054 -0.00044
Br1 0.00099 0.00086 -0.00060
Br2 0.00110 0.00003 0.00153
Br3 -0.00052 0.00105 0.00013
Br4 0.01278 0.00348 0.00412
Br5 -0.00063 0.00096 0.00014
Br6 -0.00035 -0.00182 -0.00005
Br7 -0.00055 0.00025 0.00193
Br8 0.00032 0.00022 0.00008
Br9 0.00073 -0.00066 0.00018
Br10 -0.00046 -0.00015 -0.00031
Br11 0.00020 0.00068 0.00073
Br12 -0.05822 0.00910 -0.05549
Br13 0.00053 -0.00043 -0.00136
Br14 0.00043 -0.00038 -0.00179
Br15 -0.00050 -0.00006 0.00159
Br16 0.00025 0.00039 0.00038
Br17 -0.00068 0.00037 0.00030
Br18 -0.00032 0.00002 0.00064
Br19 0.00402 -0.00727 0.00262
Br20 -0.00035 -0.00138 0.00097
Br21 0.00093 0.00048 -0.00073
Br22 0.00093 -0.00092 -0.00089
Br23 -0.00097 -0.00005 0.00094
Br24 0.00027 0.00052 0.00083
Br25 0.00126 -0.00028 0.00205
Br26 -0.00081 0.00040 -0.00010
Br27 0.00196 0.00053 0.00107
Br28 -0.00109 -0.00166 -0.00019
Br29 0.00047 0.00023 -0.00002
Br30 -0.00029 0.00001 -0.00018
Br31 -0.00006 0.00128 0.00093
Br32 -0.00005 -0.00103 0.00060
Br33 -0.00010 -0.00044 -0.00005
Br34 -0.00213 0.00032 -0.00137
Br35 -0.00008 -0.00019 -0.00015
Br36 -0.00033 0.00060 0.00006
Te1 -0.00092 0.00147 0.00077
Te2 -0.00193 -0.00021 0.00026
Te3 0.03721 -0.00749 0.04590
Te4 0.00187 0.00108 -0.00117
Te5 0.00187 -0.00121 -0.00293
Te6 0.00315 -0.00018 0.00009
Er1 -0.00024 0.00069 0.00101
Er2 -0.00076 -0.00112 0.00156
Er3 -0.00124 0.00178 -0.00053
Er4 0.00076 0.00234 -0.00047
Er5 0.00120 0.00100 -0.00095
Er6 -0.00001 0.00041 -0.00225

Br12 moved by -0.01500 0.00000 -0.00003
Cl1 -0.00029 -0.00005 0.00097
Cl2 -0.00023 -0.00048 0.00083
Cl3 -0.00077 -0.00015 0.00052
Cl4 -0.00011 0.00093 0.00142
Cl5 0.00068 0.00090 0.00057
Cl6 0.00057 -0.00149 -0.00095
Cl7 -0.00245 -0.00192 0.00528
Cl8 -0.00018 0.00004 -0.00024
K1 0.00092 0.00097 -0.00052
K2 0.00043 -0.00057 -0.00002
Br1 0.00021 -0.00100 -0.00003
Br2 -0.00218 0.00439 -0.00302
Br3 -0.00058 0.00118 0.00013
Br4 -0.01279 -0.00452 -0.00344
Br5 -0.00048 0.00083 -0.00022
Br6 -0.00039 -0.00175 0.00012
Br7 0.00000 0.00034 0.00114
Br8 0.00046 0.00037 0.00019
Br9 0.00063 -0.00060 0.00009
Br10 -0.00053 0.00002 0.00007
Br11 -0.00049 0.00062 -0.00065
Br12 0.05726 -0.00968 0.05405
Br13 0.00060 -0.00041 -0.00157
Br14 0.00039 -0.00033 -0.00162
Br15 -0.00047 0.00002 0.00116
Br16 0.00048 0.00015 0.00038
Br17 -0.00077 0.00025 0.00002
Br18 -0.00035 0.00007 0.00080
Br19 -0.00498 0.00893 -0.00245
Br20 -0.00026 -0.00110 0.00019
Br21 0.00088 0.00049 -0.00061
Br22 0.00093 -0.00091 -0.00100
Br23 -0.00107 -0.00032 0.00078
Br24 0.00062 0.00053 0.00079
Br25 -0.00240 -0.00182 -0.00228
Br26 -0.00090 -0.00011 -0.00050
Br27 -0.00363 0.00108 -0.00497
Br28 -0.00110 -0.00024 -0.00224
Br29 0.00039 0.00029 0.00015
Br30 -0.00022 0.00005 -0.00033
Br31 -0.00017 0.00129 0.00084
Br32 -0.00002 -0.00094 0.00065
Br33 -0.00011 -0.00026 -0.00030
Br34 0.00174 0.00022 0.00180
Br35 -0.00010 0.00015 0.00011
Br36 -0.00031 0.00083 -0.00016
Te1 -0.00083 0.00119 0.00037
Te2 -0.00184 -0.00043 0.00071
Te3 -0.03321 0.00525 -0.04474
Te4 0.00318 0.00076 0.00247
Te5 0.00140 0.00037 -0.00155
Te6 -0.00043 0.00124 -0.00070
Er1 -0.00027 0.00031 0.00047
Er2 -0.00076 -0.00130 0.00197
Er3 0.00310 -0.00301 -0.00201
Er4 -0.00031 0.00036 0.00002
Er5 0.00158 -0.00061 -0.00124
Er6 -0.00048 -0.00041 -0.00168

Br12 moved by 0.00295 0.01471 0.00000
Cl1 -0.00020 -0.00023 0.00078
Cl2 -0.00022 -0.00106 0.00084
Cl3 -0.00050 -0.00055 0.00060
Cl4 -0.00018 0.00068 0.00123
Cl5 0.00080 0.00072 0.00046
Cl6 0.00060 -0.00175 -0.00101
Cl7 -0.00055 -0.00045 -0.00197
Cl8 -0.00020 0.00001 -0.00018
K1 0.00138 0.00283 -0.00145
K2 0.00039 -0.00057 -0.00041
Br1 0.00157 0.00320 -0.00172
Br2 -0.00092 0.00200 -0.00135
Br3 -0.00053 0.00111 0.00012
Br4 0.00615 -0.00084 0.00435
Br5 -0.00055 0.00091 0.00004
Br6 -0.00032 -0.00149 0.00008
Br7 -0.00036 0.00028 0.00181
Br8 0.00045 0.00052 0.00015
Br9 0.00066 -0.00064 0.00012
Br10 -0.00041 -0.00014 -0.00026
Br11 -0.00011 0.00068 0.00018
Br12 -0.00228 -0.02953 -0.00349
Br13 0.00057 -0.00043 -0.00148
Br14 0.00044 -0.00034 -0.00177
Br15 -0.00052 -0.00014 0.00171
Br16 0.00030 0.00037 0.00047
Br17 -0.00133 -0.00050 0.00011
Br18 -0.00059 0.00004 0.00100
Br19 -0.00860 0.00797 -0.00317
Br20 -0.00036 -0.00132 0.00090
Br21 0.00078 0.00056 -0.00071
Br22 0.00095 -0.00090 -0.00096
Br23 -0.00096 -0.00007 0.00095
Br24 0.00040 0.00045 0.00090
Br25 -0.00136 -0.00240 0.00110
Br26 -0.00117 0.00032 0.00001
Br27 -0.00111 0.00011 -0.00256
Br28 -0.00106 -0.00086 -0.00111
Br29 0.00041 0.00030 0.00008
Br30 -0.00024 0.00005 -0.00026
Br31 -0.00010 0.00132 0.00089
Br32 -0.00009 -0.00082 0.00056
Br33 -0.00011 -0.00035 -0.00010
Br34 0.00203 0.00389 0.01127
Br35 -0.00015 -0.00006 -0.00006
Br36 -0.00032 0.00077 -0.00012
Te1 -0.00088 0.00062 0.00067
Te2 -0.00194 -0.00033 0.00049
Te3 0.00158 0.01128 -0.00198
Te4 0.00244 0.00099 0.00008
Te5 0.00191 -0.00063 -0.00297
Te6 0.00356 0.00239 -0.00193
Er1 -0.00028 0.00024 0.00072
Er2 -0.00075 -0.00131 0.00188
Er3 0.00067 -0.00013 -0.00070
Er4 -0.00075 0.00202 -0.00046
Er5 0.00229 0.00120 -0.00071
Er6 -0.00032 0.00002 -0.00165

Br12 moved by -0.00295 -0.01471 0.00000
Cl1 -0.00012 -0.00024 0.00099
Cl2 -0.00039 -0.00047 0.00083
Cl3 -0.00068 -0.00020 0.00056
Cl4 -0.00019 0.00072 0.00162
Cl5 0.00061 0.00073 0.00082
Cl6 0.00070 -0.00151 -0.00084
Cl7 -0.00200 -0.00144 0.00458
Cl8 -0.00021 -0.00009 -0.00003
K1 -0.00056 -0.00218 0.00069
K2 0.00043 -0.00055 -0.00005
Br1 -0.00032 -0.00317 0.00103
Br2 -0.00008 0.00233 -0.00007
Br3 -0.00056 0.00112 0.00014
Br4 -0.00635 -0.00032 -0.00389
Br5 -0.00056 0.00088 -0.00011
Br6 -0.00042 -0.00209 -0.00001
Br7 -0.00019 0.00032 0.00126
Br8 0.00033 0.00008 0.00012
Br9 0.00070 -0.00063 0.00015
Br10 -0.00058 0.00001 0.00003
Br11 -0.00018 0.00061 -0.00011
Br12 0.00206 0.02897 0.00416
Br13 0.00056 -0.00042 -0.00145
Br14 0.00037 -0.00037 -0.00165
Br15 -0.00044 0.00010 0.00103
Br16 0.00044 0.00017 0.00030
Br17 -0.00011 0.00112 0.00021
Br18 -0.00008 0.00005 0.00043
Br19 0.00778 -0.00625 0.00338
Br20 -0.00025 -0.00116 0.00025
Br21 0.00103 0.00041 -0.00063
Br22 0.00091 -0.00093 -0.00094
Br23 -0.00109 -0.00030 0.00076
Br24 0.00050 0.00059 0.00072
Br25 0.00030 0.00034 -0.00126
Br26 -0.00055 -0.00003 -0.00061
Br27 -0.00061 0.00150 -0.00142
Br28 -0.00113 -0.00101 -0.00136
Br29 0.00045 0.00022 0.00006
Br30 -0.00026 0.00002 -0.00025
Br31 -0.00013 0.00125 0.00088
Br32 0.00002 -0.00116 0.00068
Br33 -0.00011 -0.00034 -0.00024
Br34 -0.00241 -0.00327 -0.01060
Br35 -0.00004 0.00002 0.00002
Br36 -0.00033 0.00066 0.00002
Te1 -0.00088 0.00205 0.00046
Te2 -0.00183 -0.00031 0.00049
Te3 0.00162 -0.01353 0.00090
Te4 0.00263 0.00084 0.00126
Te5 0.00136 -0.00019 -0.00148
Te6 -0.00084 -0.00129 0.00136
Er1 -0.00024 0.00077 0.00075
Er2 -0.00077 -0.00112 0.00166
Er3 0.00120 -0.00114 -0.00182
Er4 0.00116 0.00066 0.00000
Er5 0.00052 -0.00078 -0.00150
Er6 -0.00017 -0.00002 -0.00227

Br12 moved by 0.00295 0.00002 0.01471
Cl1 0.00037 -0.00118 0.00112
Cl2 -0.00030 -0.00127 0.00101
Cl3 -0.00037 -0.00066 0.00089
Cl4 -0.00062 -0.00013 0.00141
Cl5 0.00030 0.00005 0.00133
Cl6 0.00108 -0.00210 -0.00059
Cl7 -0.00198 -0.00316 0.00278
Cl8 -0.00032 -0.00042 0.00055
K1 -0.00058 -0.00223 0.00127
K2 0.00035 -0.00065 -0.00081
Br1 0.00055 -0.00102 0.00019
Br2 0.00209 -0.00083 0.00160
Br3 -0.00052 0.00112 0.00017
Br4 0.00575 0.00411 -0.00243
Br5 -0.00079 0.00103 0.00022
Br6 -0.00044 -0.00176 0.00004
Br7 -0.00077 0.00037 0.00243
Br8 0.00024 0.00034 -0.00001
Br9 0.00085 -0.00062 0.00031
Br10 -0.00036 -0.00024 -0.00057
Br11 0.00061 0.00064 0.00156
Br12 -0.06692 0.00840 -0.11806
Br13 0.00040 -0.00048 -0.00098
Br14 0.00057 -0.00037 -0.00217
Br15 -0.00041 0.00002 0.00177
Br16 0.00004 0.00067 0.00043
Br17 0.00011 0.00097 0.00042
Br18 -0.00013 0.00023 0.00153
Br19 0.00150 -0.00292 -0.00162
Br20 -0.00043 -0.00154 0.00160
Br21 0.00078 0.00055 -0.00092
Br22 0.00104 -0.00087 -0.00069
Br23 -0.00084 0.00026 0.00103
Br24 -0.00013 0.00138 0.00077
Br25 0.00368 0.00091 0.00218
Br26 -0.00112 0.00089 0.00024
Br27 0.00547 0.00069 0.00508
Br28 -0.00053 -0.00190 0.00190
Br29 0.00051 0.00024 -0.00026
Br30 -0.00038 -0.00003 0.00007
Br31 0.00014 0.00132 0.00111
Br32 -0.00029 -0.00087 0.00040
Br33 -0.00023 -0.00089 0.00005
Br34 0.00117 0.00652 0.00870
Br35 -0.00003 -0.00037 -0.00032
Br36 -0.00033 0.00024 0.00039
Te1 -0.00067 0.00121 0.00156
Te2 -0.00207 -0.00041 -0.00056
Te3 0.05002 -0.01132 0.09753
Te4 0.00167 0.00165 -0.00301
Te5 0.00237 -0.00275 -0.00384
Te6 0.00159 -0.00300 -0.00160
Er1 -0.00022 0.00057 0.00149
Er2 -0.00076 -0.00085 0.00083
Er3 -0.00211 0.00495 -0.00175
Er4 0.00022 0.00201 -0.00167
Er5 0.00111 0.00188 -0.00100
Er6 0.00004 0.00161 -0.00309

Br12 moved by -0.00295 -0.00002 -0.01471
Cl1 -0.00068 0.00069 0.00065
Cl2 -0.00032 -0.00026 0.00066
Cl3 -0.00082 -0.00009 0.00027
Cl4 0.00024 0.00152 0.00144
Cl5 0.00111 0.00139 -0.00005
Cl6 0.00022 -0.00117 -0.00127
Cl7 -0.00059 0.00121 -0.00018
Cl8 -0.00009 0.00034 -0.00075
K1 0.00147 0.00304 -0.00209
K2 0.00047 -0.00046 0.00034
Br1 0.00065 0.00086 -0.00080
Br2 -0.00319 0.00528 -0.00308
Br3 -0.00057 0.00110 0.00010
Br4 -0.00585 -0.00512 0.00275
Br5 -0.00033 0.00075 -0.00030
Br6 -0.00029 -0.00181 0.00003
Br7 0.00021 0.00023 0.00065
Br8 0.00055 0.00025 0.00028
Br9 0.00051 -0.00065 -0.00003
Br10 -0.00063 0.00011 0.00034
Br11 -0.00090 0.00065 -0.00149
Br12 0.06274 -0.00908 0.11262
Br13 0.00073 -0.00037 -0.00194
Br14 0.00025 -0.00034 -0.00125
Br15 -0.00055 -0.00005 0.00097
Br16 0.00069 -0.00013 0.00033
Br17 -0.00157 -0.00035 -0.00010
Br18 -0.00055 -0.00013 -0.00010
Br19 -0.00255 0.00477 0.00173
Br20 -0.00018 -0.00094 -0.00044
Br21 0.00103 0.00042 -0.00043
Br22 0.00081 -0.00095 -0.00120
Br23 -0.00121 -0.00063 0.00069
Br24 0.00104 -0.00036 0.00086
Br25 -0.00485 -0.00303 -0.00238
Br26 -0.00060 -0.00060 -0.00084
Br27 -0.00701 0.00093 -0.00882
Br28 -0.00166 0.00003 -0.00443
Br29 0.00034 0.00028 0.00040
Br30 -0.00012 0.00010 -0.00058
Br31 -0.00037 0.00125 0.00066
Br32 0.00022 -0.00110 0.00085
Br33 0.00001 0.00019 -0.00039
Br34 -0.00150 -0.00572 -0.00793
Br35 -0.00016 0.00033 0.00028
Br36 -0.00032 0.00118 -0.00049
Te1 -0.00109 0.00145 -0.00041
Te2 -0.00170 -0.00023 0.00153
Te3 -0.04270 0.00870 -0.09244
Te4 0.00340 0.00019 0.00432
Te5 0.00090 0.00188 -0.00062
Te6 0.00112 0.00412 0.00098
Er1 -0.00029 0.00044 -0.00002
Er2 -0.00076 -0.00158 0.00270
Er3 0.00392 -0.00613 -0.00075
Er4 0.00022 0.00067 0.00119
Er5 0.00166 -0.00148 -0.00121
Er6 -0.00052 -0.00160 -0.00083

Br13 moved by 0.01500 0.00000 0.00003
Cl1 -0.00029 0.00000 0.00068
Cl2 -0.00086 -0.00069 0.00103
Cl3 -0.00061 -0.00035 0.00079
Cl4 -0.00009 0.00081 0.00113
Cl5 0.00085 0.00089 0.00052
Cl6 0.00052 -0.00143 -0.00102
Cl7 -0.00112 -0.00088 0.00097
Cl8 -0.00020 0.00063 -0.00039
K1 0.00042 0.00054 -0.00022
K2 0.00063 -0.00019 -0.00014
Br1 0.00049 0.00006 -0.00028
Br2 -0.00049 0.00241 -0.00072
Br3 0.00140 -0.00184 -0.00372
Br4 -0.00009 -0.00054 0.00018
Br5 -0.00061 0.00088 0.00002
Br6 -0.00041 -0.00198 -0.00007
Br7 -0.00047 0.00037 0.00193
Br8 0.00022 0.00033 -0.00004
Br9 -0.00021 0.00019 0.00184
Br10 -0.00048 0.00011 -0.00023
Br11 -0.00013 0.00062 0.00019
Br12 -0.00013 -0.00034 0.00013
Br13 -0.03247 -0.00135 0.04664
Br14 0.00124 -0.00041 -0.00319
Br15 -0.00042 -0.00003 0.00111
Br16 0.00047 0.00014 0.00028
Br17 -0.00156 -0.00024 0.00019
Br18 -0.00040 0.00001 0.00114
Br19 -0.00050 0.00080 -0.00005
Br20 -0.00020 -0.00171 0.00047
Br21 0.00089 0.00052 -0.00098
Br22 0.00547 0.00065 -0.00549
Br23 -0.00107 -0.00025 0.00081
Br24 0.00032 0.00043 0.00089
Br25 -0.00093 -0.00130 -0.00009
Br26 -0.00082 0.00007 -0.00036
Br27 -0.00100 0.00091 -0.00219
Br28 -0.00093 -0.00080 -0.00098
Br29 0.00063 0.00034 -0.00183
Br30 0.00420 0.00145 -0.00492
Br31 -0.00267 0.00014 0.00369
Br32 -0.00018 -0.00102 0.00048
Br33 -0.00012 -0.00046 -0.00017
Br34 -0.00017 0.00019 0.00020
Br35 0.00014 0.00007 -0.00017
Br36 0.00007 0.00129 -0.00060
Te1 -0.00224 0.00179 0.00366
Te2 0.02578 0.00222 -0.03713
Te3 0.00169 -0.00102 0.00020
Te4 0.00264 0.00119 0.00005
Te5 0.00151 -0.00014 -0.00165
Te6 0.00238 0.00130 -0.00081
Er1 0.00058 0.00004 0.00143
Er2 -0.00325 -0.00246 0.00065
Er3 0.00101 -0.00108 -0.00072
Er4 -0.00013 0.00045 -0.00082
Er5 0.00200 -0.00039 -0.00108
Er6 -0.00032 -0.00095 -0.00125

Br13 moved by -0.01500 0.00000 -0.00003
Cl1 -0.00002 -0.00049 0.00110
Cl2 0.00024 -0.00081 0.00063
Cl3 -0.00058 -0.00039 0.00037
Cl4 -0.00029 0.00060 0.00172
Cl5 0.00056 0.00055 0.00076
Cl6 0.00078 -0.00184 -0.00083
Cl7 -0.00141 -0.00100 0.00159
Cl8 -0.00022 -0.00072 0.00018
K1 0.00049 0.00030 -0.00060
K2 0.00020 -0.00093 -0.00032
Br1 0.00071 -0.00020 -0.00036
Br2 -0.00054 0.00194 -0.00071
Br3 -0.00249 0.00404 0.00389
Br4 -0.00017 -0.00057 0.00027
Br5 -0.00050 0.00090 -0.00010
Br6 -0.00033 -0.00160 0.00014
Br7 -0.00008 0.00023 0.00114
Br8 0.00056 0.00027 0.00031
Br9 0.00159 -0.00147 -0.00156
Br10 -0.00051 -0.00024 0.00000
Br11 -0.00016 0.00067 -0.00011
Br12 -0.00006 -0.00036 0.00045
Br13 0.03351 0.00042 -0.04847
Br14 -0.00043 -0.00030 -0.00020
Br15 -0.00054 -0.00001 0.00164
Br16 0.00026 0.00041 0.00048
Br17 0.00013 0.00086 0.00012
Br18 -0.00027 0.00008 0.00029
Br19 -0.00053 0.00106 0.00020
Br20 -0.00041 -0.00078 0.00069
Br21 0.00092 0.00045 -0.00036
Br22 -0.00353 -0.00241 0.00338
Br23 -0.00098 -0.00012 0.00091
Br24 0.00058 0.00061 0.00073
Br25 -0.00015 -0.00078 -0.00008
Br26 -0.00090 0.00022 -0.00024
Br27 -0.00069 0.00069 -0.00176
Br28 -0.00127 -0.00109 -0.00149
Br29 0.00024 0.00018 0.00198
Br30 -0.00477 -0.00140 0.00444
Br31 0.00241 0.00242 -0.00195
Br32 0.00011 -0.00095 0.00076
Br33 -0.00009 -0.00023 -0.00018
Br34 -0.00020 0.00036 0.00027
Br35 -0.00033 -0.00012 0.00015
Br36 -0.00072 0.00013 0.00050
Te1 0.00050 0.00087 -0.00256
Te2 -0.02952 -0.00279 0.03726
Te3 0.00171 -0.00125 -0.00090
Te4 0.00242 0.00064 0.00128
Te5 0.00176 -0.00070 -0.00281
Te6 0.00033 -0.00020 0.00022
Er1 -0.00111 0.00097 0.00004
Er2 0.00177 0.00006 0.00294
Er3 0.00085 -0.00015 -0.00181
Er4 0.00056 0.00223 0.00037
Er5 0.00079 0.00079 -0.00112
Er6 -0.00016 0.00096 -0.00268

Br13 moved by 0.00295 0.01471 0.00000
Cl1 -0.00023 -0.00009 0.00079
Cl2 -0.00140 0.00491 -0.00068
Cl3 -0.00055 -0.00057 0.00064
Cl4 -0.00012 0.00078 0.00126
Cl5 0.00078 0.00086 0.00049
Cl6 0.00058 -0.00148 -0.00097
Cl7 -0.00118 -0.00089 0.00110
Cl8 -0.00026 0.00023 -0.00021
K1 0.00045 0.00047 -0.00025
K2 0.00035 -0.00058 -0.00035
Br1 0.00059 -0.00007 -0.00035
Br2 -0.00059 0.00233 -0.00078
Br3 -0.00294 -0.00004 0.00570
Br4 -0.00012 -0.00054 0.00020
Br5 -0.00062 0.00093 -0.00001
Br6 -0.00039 -0.00180 0.00002
Br7 -0.00034 0.00031 0.00160
Br8 0.00033 0.00028 0.00008
Br9 0.00120 0.00039 -0.00372
Br10 -0.00051 -0.00012 -0.00013
Br11 -0.00011 0.00066 0.00009
Br12 -0.00011 -0.00035 0.00021
Br13 -0.00678 -0.02185 0.01698
Br14 0.00067 -0.00035 -0.00213
Br15 -0.00048 -0.00002 0.00141
Br16 0.00041 0.00021 0.00039
Br17 -0.00112 0.00225 0.00123
Br18 -0.00042 -0.00004 0.00093
Br19 -0.00049 0.00087 -0.00005
Br20 -0.00037 -0.00100 0.00068
Br21 0.00090 0.00050 -0.00076
Br22 0.00253 -0.00069 -0.00432
Br23 -0.00102 -0.00019 0.00084
Br24 0.00037 0.00022 0.00089
Br25 -0.00072 -0.00116 -0.00009
Br26 -0.00085 0.00014 -0.00028
Br27 -0.00094 0.00091 -0.00208
Br28 -0.00103 -0.00086 -0.00116
Br29 0.00044 0.00027 -0.00031
Br30 0.00174 0.00038 -0.00267
Br31 -0.00166 -0.00018 0.00278
Br32 -0.00009 -0.00095 0.00055
Br33 -0.00006 -0.00029 -0.00020
Br34 -0.00017 0.00024 0.00021
Br35 -0.00006 0.00000 0.00000
Br36 -0.00021 0.00087 -0.00041
Te1 -0.00120 0.00150 0.00143
Te2 0.00680 0.01359 -0.01491
Te3 0.00169 -0.00111 -0.00008
Te4 0.00250 0.00067 0.00056
Te5 0.00160 -0.00032 -0.00236
Te6 0.00185 0.00118 -0.00049
Er1 -0.00003 0.00043 0.00069
Er2 -0.00105 -0.00087 0.00166
Er3 0.00093 -0.00097 -0.00092
Er4 -0.00007 0.00109 -0.00036
Er5 0.00180 0.00045 -0.00087
Er6 -0.00021 -0.00054 -0.00153

Br13 moved by -0.00295 -0.01471 0.00000
Cl1 -0.00009 -0.00039 0.00099
Cl2 0.00083 -0.00669 0.00243
Cl3 -0.00064 -0.00018 0.00051
Cl4 -0.00025 0.00063 0.00159
Cl5 0.00062 0.00058 0.00079
Cl6 0.00072 -0.00179 -0.00089
Cl7 -0.00135 -0.00100 0.00145
Cl8 -0.00016 -0.00032 0.00000
K1 0.00046 0.00037 -0.00055
K2 0.00047 -0.00054 -0.00011
Br1 0.00061 -0.00007 -0.00029
Br2 -0.00043 0.00201 -0.00065
Br3 0.00192 0.00225 -0.00549
Br4 -0.00015 -0.00057 0.00024
Br5 -0.00050 0.00086 -0.00007
Br6 -0.00034 -0.00177 0.00005
Br7 -0.00020 0.00028 0.00146
Br8 0.00046 0.00032 0.00019
Br9 0.00015 -0.00160 0.00386
Br10 -0.00049 -0.00002 -0.00010
Br11 -0.00017 0.00063 -0.00002
Br12 -0.00008 -0.00035 0.00038
Br13 0.00800 0.02136 -0.02033
Br14 0.00013 -0.00036 -0.00125
Br15 -0.00048 -0.00001 0.00134
Br16 0.00032 0.00033 0.00037
Br17 -0.00034 -0.00156 -0.00086
Br18 -0.00026 0.00013 0.00050
Br19 -0.00053 0.00098 0.00019
Br20 -0.00024 -0.00148 0.00048
Br21 0.00091 0.00047 -0.00058
Br22 -0.00063 -0.00115 0.00235
Br23 -0.00102 -0.00018 0.00088
Br24 0.00052 0.00082 0.00074
Br25 -0.00038 -0.00093 -0.00009
Br26 -0.00086 0.00015 -0.00032
Br27 -0.00075 0.00069 -0.00187
Br28 -0.00117 -0.00103 -0.00130
Br29 0.00042 0.00024 0.00048
Br30 -0.00233 -0.00034 0.00223
Br31 0.00143 0.00277 -0.00102
Br32 0.00002 -0.00102 0.00070
Br33 -0.00015 -0.00041 -0.00014
Br34 -0.00020 0.00031 0.00026
Br35 -0.00014 -0.00005 -0.00003
Br36 -0.00044 0.00055 0.00031
Te1 -0.00052 0.00115 -0.00036
Te2 -0.01077 -0.01444 0.01633
Te3 0.00171 -0.00116 -0.00062
Te4 0.00256 0.00116 0.00076
Te5 0.00167 -0.00052 -0.00210
Te6 0.00091 -0.00006 -0.00009
Er1 -0.00050 0.00058 0.00076
Er2 -0.00041 -0.00152 0.00192
Er3 0.00092 -0.00026 -0.00160
Er4 0.00050 0.00160 -0.00008
Er5 0.00099 -0.00004 -0.00133
Er6 -0.00027 0.00055 -0.00240

Br13 moved by 0.00295 0.00002 0.01471
Cl1 0.00012 -0.00086 0.00128
Cl2 0.00031 -0.00430 0.00086
Cl3 -0.00062 -0.00061 0.00006
Cl4 -0.00041 0.00041 0.00204
Cl5 0.00038 0.00027 0.00096
Cl6 0.00093 -0.00215 -0.00076
Cl7 -0.00161 -0.00113 0.00200
Cl8 -0.00016 -0.00132 0.00013
K1 0.00047 0.00031 -0.00101
K2 0.00031 -0.00128 -0.00016
Br1 0.00087 -0.00045 -0.00029
Br2 -0.00060 0.00149 -0.00063
Br3 -0.00334 0.00659 -0.00029
Br4 -0.00024 -0.00060 0.00032
Br5 -0.00040 0.00086 -0.00019
Br6 -0.00025 -0.00157 0.00015
Br7 0.00019 0.00014 0.00066
Br8 0.00083 0.00050 0.00064
Br9 0.00104 -0.00406 0.00142
Br10 -0.00074 -0.00016 0.00056
Br11 -0.00021 0.00067 -0.00037
Br12 0.00000 -0.00038 0.00072
Br13 0.03959 0.00845 -0.11504
Br14 -0.00089 -0.00032 0.00064
Br15 -0.00054 0.00010 0.00184
Br16 0.00012 0.00060 0.00050
Br17 0.00074 0.00272 0.00075
Br18 -0.00018 0.00012 -0.00006
Br19 -0.00058 0.00119 0.00054
Br20 -0.00031 -0.00070 0.00044
Br21 0.00076 0.00050 0.00002
Br22 -0.00258 -0.00344 -0.00489
Br23 -0.00064 0.00041 0.00083
Br24 0.00044 0.00064 0.00041
Br25 0.00029 -0.00046 -0.00005
Br26 -0.00106 0.00039 -0.00026
Br27 -0.00045 0.00052 -0.00146
Br28 -0.00154 -0.00135 -0.00182
Br29 -0.00083 0.00065 0.00440
Br30 -0.01016 -0.00298 0.00865
Br31 0.00096 0.00181 0.00421
Br32 0.00042 -0.00084 0.00106
Br33 -0.00010 -0.00015 -0.00019
Br34 -0.00024 0.00050 0.00034
Br35 -0.00089 -0.00081 0.00180
Br36 -0.00103 -0.00080 0.00068
Te1 0.00048 0.00056 -0.00384
Te2 -0.03013 -0.00737 0.09661
Te3 0.00173 -0.00139 -0.00175
Te4 0.00238 0.00060 0.00207
Te5 0.00173 -0.00155 -0.00277
Te6 -0.00086 -0.00135 0.00056
Er1 0.00036 -0.00023 -0.00227
Er2 0.00416 0.00289 0.00609
Er3 0.00079 0.00060 -0.00250
Er4 0.00102 0.00336 0.00110
Er5 0.00045 0.00250 -0.00148
Er6 -0.00026 0.00227 -0.00326

Br13 moved by -0.00295 -0.00002 -0.01471
Cl1 -0.00045 0.00039 0.00049
Cl2 -0.00094 0.00279 0.00079
Cl3 -0.00057 -0.00014 0.00109
Cl4 0.00004 0.00100 0.00080
Cl5 0.00103 0.00118 0.00032
Cl6 0.00036 -0.00111 -0.00109
Cl7 -0.00091 -0.00075 0.00055
Cl8 -0.00025 0.00124 -0.00033
K1 0.00043 0.00054 0.00020
K2 0.00052 0.00016 -0.00031
Br1 0.00033 0.00032 -0.00035
Br2 -0.00043 0.00286 -0.00080
Br3 0.00228 -0.00441 0.00057
Br4 -0.00002 -0.00051 0.00012
Br5 -0.00072 0.00093 0.00011
Br6 -0.00048 -0.00201 -0.00008
Br7 -0.00074 0.00046 0.00241
Br8 -0.00005 0.00010 -0.00037
Br9 0.00035 0.00286 -0.00119
Br10 -0.00025 0.00004 -0.00079
Br11 -0.00007 0.00062 0.00044
Br12 -0.00019 -0.00032 -0.00014
Br13 -0.04124 -0.00970 0.11747
Br14 0.00171 -0.00039 -0.00404
Br15 -0.00042 -0.00014 0.00090
Br16 0.00061 -0.00006 0.00027
Br17 -0.00218 -0.00209 -0.00043
Br18 -0.00049 -0.00003 0.00149
Br19 -0.00045 0.00066 -0.00040
Br20 -0.00029 -0.00179 0.00073
Br21 0.00105 0.00047 -0.00137
Br22 0.00446 0.00164 0.00310
Br23 -0.00142 -0.00078 0.00088
Br24 0.00045 0.00040 0.00122
Br25 -0.00138 -0.00163 -0.00013
Br26 -0.00066 -0.00010 -0.00034
Br27 -0.00124 0.00108 -0.00249
Br28 -0.00065 -0.00053 -0.00064
Br29 0.00166 -0.00011 -0.00416
Br30 0.00984 0.00311 -0.00942
Br31 -0.00118 0.00075 -0.00261
Br32 -0.00049 -0.00113 0.00018
Br33 -0.00011 -0.00055 -0.00016
Br34 -0.00013 0.00005 0.00012
Br35 0.00070 0.00075 -0.00183
Br36 0.00039 0.00224 -0.00078
Te1 -0.00223 0.00210 0.00499
Te2 0.02895 0.00706 -0.10065
Te3 0.00167 -0.00089 0.00106
Te4 0.00268 0.00123 -0.00075
Te5 0.00154 0.00072 -0.00168
Te6 0.00359 0.00246 -0.00115
Er1 -0.00084 0.00122 0.00375
Er2 -0.00576 -0.00535 -0.00266
Er3 0.00106 -0.00184 -0.00002
Er4 -0.00059 -0.00070 -0.00155
Er5 0.00235 -0.00210 -0.00070
Er6 -0.00023 -0.00228 -0.00066

Br14 moved by 0.01500 0.00000 0.00003
Cl1 -0.00063 -0.00005 0.00121
Cl2 -0.00045 -0.00094 0.00064
Cl3 -0.00050 -0.00047 0.00030
Cl4 -0.00019 0.00068 0.00165
Cl5 0.00058 0.00057 0.00069
Cl6 0.00068 -0.00188 -0.00091
Cl7 -0.00146 -0.00099 0.00172
Cl8 -0.00022 -0.00026 -0.00019
K1 0.00067 0.00006 -0.00032
K2 0.00038 -0.00070 -0.00005
Br1 0.00072 -0.00019 -0.00044
Br2 -0.00063 0.00200 -0.00081
Br3 -0.00058 0.00129 0.00003
Br4 -0.00017 -0.00052 0.00028
Br5 -0.00051 0.00087 -0.00009
Br6 0.00164 0.00129 -0.00384
Br7 -0.00013 0.00025 0.00126
Br8 -0.00049 -0.00053 0.00185
Br9 0.00050 -0.00068 -0.00005
Br10 -0.00052 -0.00071 -0.00036
Br11 -0.00017 0.00063 -0.00013
Br12 -0.00008 -0.00032 0.00045
Br13 0.00140 -0.00032 -0.00295
Br14 -0.03328 -0.00003 0.04711
Br15 -0.00055 0.00003 0.00175
Br16 -0.00043 0.00070 0.00044
Br17 -0.00059 0.00046 0.00005
Br18 -0.00027 0.00004 0.00040
Br19 -0.00039 0.00142 -0.00005
Br20 -0.00029 -0.00111 0.00048
Br21 0.00571 -0.00110 -0.00528
Br22 0.00090 -0.00095 -0.00130
Br23 -0.00115 -0.00007 0.00096
Br24 0.00043 0.00055 0.00077
Br25 -0.00049 -0.00097 -0.00015
Br26 -0.00125 0.00042 -0.00030
Br27 -0.00065 0.00067 -0.00172
Br28 -0.00123 -0.00103 -0.00144
Br29 0.00489 -0.00101 -0.00463
Br30 -0.00020 -0.00005 -0.00206
Br31 -0.00026 0.00132 0.00076
Br32 -0.00242 0.00006 0.00365
Br33 -0.00009 -0.00026 -0.00020
Br34 -0.00021 0.00042 0.00025
Br35 0.00027 -0.00062 -0.00057
Br36 0.00003 0.00044 -0.00043
Te1 0.02691 -0.00061 -0.03793
Te2 -0.00331 -0.00088 0.00367
Te3 0.00179 -0.00149 -0.00102
Te4 0.00249 0.00081 0.00118
Te5 0.00263 -0.00120 -0.00268
Te6 0.00119 0.00029 0.00034
Er1 -0.00277 0.00176 -0.00031
Er2 0.00019 -0.00069 0.00240
Er3 0.00059 0.00026 -0.00191
Er4 0.00026 0.00171 0.00030
Er5 0.00135 0.00106 -0.00039
Er6 0.00034 0.00057 -0.00205

Br14 moved by -0.01500 0.00000 -0.00003
Cl1 0.00031 -0.00045 0.00055
Cl2 -0.00017 -0.00058 0.00103
Cl3 -0.00069 -0.00028 0.00086
Cl4 -0.00018 0.00072 0.00120
Cl5 0.00083 0.00087 0.00058
Cl6 0.00061 -0.00138 -0.00094
Cl7 -0.00107 -0.00089 0.00083
Cl8 -0.00019 0.00018 -0.00002
K1 0.00024 0.00079 -0.00049
K2 0.00045 -0.00041 -0.00041
Br1 0.00048 0.00006 -0.00019
Br2 -0.00040 0.00235 -0.00062
Br3 -0.00051 0.00093 0.00024
Br4 -0.00009 -0.00059 0.00016
Br5 -0.00060 0.00091 0.00001
Br6 -0.00236 -0.00484 0.00381
Br7 -0.00042 0.00035 0.00182
Br8 0.00129 0.00114 -0.00157
Br9 0.00086 -0.00059 0.00033
Br10 -0.00046 0.00059 0.00012
Br11 -0.00012 0.00066 0.00020
Br12 -0.00012 -0.00038 0.00014
Br13 -0.00027 -0.00053 0.00004
Br14 0.03400 -0.00062 -0.04938
Br15 -0.00041 -0.00007 0.00099
Br16 0.00117 -0.00015 0.00032
Br17 -0.00086 0.00016 0.00027
Br18 -0.00040 0.00005 0.00104
Br19 -0.00063 0.00043 0.00019
Br20 -0.00032 -0.00138 0.00068
Br21 -0.00381 0.00200 0.00371
Br22 0.00095 -0.00088 -0.00059
Br23 -0.00090 -0.00030 0.00075
Br24 0.00046 0.00049 0.00085
Br25 -0.00060 -0.00112 -0.00002
Br26 -0.00047 -0.00013 -0.00029
Br27 -0.00104 0.00093 -0.00223
Br28 -0.00096 -0.00085 -0.00102
Br29 -0.00410 0.00155 0.00479
Br30 -0.00030 0.00012 0.00155
Br31 0.00003 0.00125 0.00101
Br32 0.00233 -0.00201 -0.00243
Br33 -0.00012 -0.00043 -0.00014
Br34 -0.00016 0.00014 0.00022
Br35 -0.00046 0.00059 0.00053
Br36 -0.00069 0.00100 0.00035
Te1 -0.02862 0.00321 0.03819
Te2 -0.00044 0.00024 -0.00273
Te3 0.00161 -0.00078 0.00033
Te4 0.00257 0.00102 0.00013
Te5 0.00062 0.00037 -0.00177
Te6 0.00154 0.00083 -0.00094
Er1 0.00229 -0.00078 0.00184
Er2 -0.00173 -0.00175 0.00114
Er3 0.00126 -0.00150 -0.00061
Er4 0.00017 0.00096 -0.00076
Er5 0.00144 -0.00067 -0.00181
Er6 -0.00082 -0.00058 -0.00186

Br14 moved by 0.00295 0.01471 0.00000
Cl1 0.00094 0.00534 0.00263
Cl2 -0.00030 -0.00072 0.00084
Cl3 -0.00061 -0.00035 0.00060
Cl4 -0.00024 0.00049 0.00148
Cl5 0.00066 0.00065 0.00071
Cl6 0.00077 -0.00155 -0.00087
Cl7 -0.00129 -0.00094 0.00141
Cl8 -0.00019 -0.00020 -0.00013
K1 0.00060 0.00022 -0.00024
K2 0.00040 -0.00055 -0.00030
Br1 0.00058 -0.00001 -0.00021
Br2 -0.00051 0.00224 -0.00072
Br3 -0.00055 0.00119 0.00011
Br4 -0.00010 -0.00051 0.00023
Br5 -0.00056 0.00090 -0.00004
Br6 0.00304 -0.00142 -0.00719
Br7 -0.00030 0.00032 0.00157
Br8 -0.00047 0.00085 0.00460
Br9 0.00065 -0.00067 0.00009
Br10 -0.00046 -0.00011 -0.00016
Br11 -0.00014 0.00064 0.00005
Br12 -0.00011 -0.00032 0.00031
Br13 0.00067 -0.00039 -0.00170
Br14 -0.00585 -0.02126 -0.00036
Br15 -0.00043 -0.00007 0.00137
Br16 0.00022 0.00219 -0.00038
Br17 -0.00072 0.00030 0.00010
Br18 -0.00031 0.00004 0.00053
Br19 -0.00037 0.00140 -0.00011
Br20 -0.00032 -0.00125 0.00065
Br21 0.00118 0.00003 0.00097
Br22 0.00093 -0.00092 -0.00102
Br23 -0.00101 -0.00048 0.00082
Br24 0.00042 0.00056 0.00081
Br25 -0.00052 -0.00101 -0.00014
Br26 -0.00091 0.00018 -0.00031
Br27 -0.00083 0.00082 -0.00192
Br28 -0.00108 -0.00088 -0.00122
Br29 0.00038 -0.00002 0.00042
Br30 -0.00019 -0.00003 -0.00057
Br31 -0.00014 0.00136 0.00090
Br32 0.00046 -0.00205 -0.00035
Br33 -0.00011 -0.00034 -0.00016
Br34 -0.00023 0.00040 0.00026
Br35 -0.00003 -0.00012 0.00009
Br36 -0.00037 0.00062 -0.00015
Te1 0.00156 0.01431 0.00037
Te2 -0.00218 -0.00041 0.00102
Te3 0.00179 -0.00152 -0.00056
Te4 0.00254 0.00089 0.00064
Te5 0.00173 -0.00013 -0.00228
Te6 0.00135 0.00053 0.00013
Er1 -0.00103 0.00148 0.00038
Er2 -0.00062 -0.00108 0.00220
Er3 0.00107 -0.00050 -0.00142
Er4 0.00026 0.00120 -0.00032
Er5 0.00132 0.00009 -0.00118
Er6 -0.00045 0.00055 -0.00226

Br14 moved by -0.00295 -0.01471 0.00000
Cl1 -0.00122 -0.00556 -0.00077
Cl2 -0.00032 -0.00081 0.00083
Cl3 -0.00058 -0.00040 0.00056
Cl4 -0.00013 0.00092 0.00136
Cl5 0.00075 0.00079 0.00057
Cl6 0.00052 -0.00170 -0.00099
Cl7 -0.00124 -0.00094 0.00114
Cl8 -0.00023 0.00013 -0.00008
K1 0.00031 0.00063 -0.00056
K2 0.00042 -0.00056 -0.00016
Br1 0.00062 -0.00013 -0.00043
Br2 -0.00051 0.00212 -0.00070
Br3 -0.00055 0.00103 0.00016
Br4 -0.00017 -0.00060 0.00021
Br5 -0.00056 0.00089 -0.00004
Br6 -0.00365 -0.00208 0.00710
Br7 -0.00025 0.00027 0.00151
Br8 0.00124 -0.00032 -0.00448
Br9 0.00071 -0.00060 0.00019
Br10 -0.00053 -0.00001 -0.00007
Br11 -0.00015 0.00065 0.00003
Br12 -0.00008 -0.00038 0.00027
Br13 0.00045 -0.00046 -0.00120
Br14 0.00681 0.02033 -0.00361
Br15 -0.00053 0.00004 0.00137
Br16 0.00052 -0.00174 0.00118
Br17 -0.00073 0.00031 0.00022
Br18 -0.00036 0.00005 0.00091
Br19 -0.00065 0.00045 0.00025
Br20 -0.00029 -0.00124 0.00051
Br21 0.00060 0.00097 -0.00234
Br22 0.00092 -0.00091 -0.00086
Br23 -0.00104 0.00011 0.00089
Br24 0.00048 0.00048 0.00081
Br25 -0.00056 -0.00107 -0.00004
Br26 -0.00080 0.00011 -0.00029
Br27 -0.00086 0.00079 -0.00203
Br28 -0.00112 -0.00100 -0.00123
Br29 0.00037 0.00057 -0.00019
Br30 -0.00031 0.00010 0.00009
Br31 -0.00009 0.00121 0.00087
Br32 -0.00052 0.00006 0.00159
Br33 -0.00010 -0.00035 -0.00018
Br34 -0.00013 0.00015 0.00020
Br35 -0.00016 0.00009 -0.00012
Br36 -0.00029 0.00083 0.00005
Te1 -0.00356 -0.01164 0.00138
Te2 -0.00157 -0.00022 -0.00010
Te3 0.00162 -0.00075 -0.00013
Te4 0.00252 0.00094 0.00067
Te5 0.00154 -0.00071 -0.00216
Te6 0.00138 0.00059 -0.00072
Er1 0.00058 -0.00052 0.00113
Er2 -0.00092 -0.00137 0.00132
Er3 0.00078 -0.00073 -0.00109
Er4 0.00017 0.00147 -0.00014
Er5 0.00147 0.00029 -0.00102
Er6 -0.00003 -0.00057 -0.00165

Br14 moved by 0.00295 0.00002 0.01471
Cl1 0.00052 0.00328 0.00086
Cl2 -0.00003 -0.00028 0.00119
Cl3 -0.00081 -0.00012 0.00114
Cl4 -0.00023 0.00094 0.00085
Cl5 0.00102 0.00116 0.00063
Cl6 0.00053 -0.00085 -0.00089
Cl7 -0.00082 -0.00081 0.00031
Cl8 -0.00045 0.00009 0.00061
K1 0.00035 0.00112 -0.00029
K2 0.00043 -0.00041 -0.00081
Br1 0.00032 0.00030 0.00003
Br2 -0.00027 0.00261 -0.00055
Br3 -0.00045 0.00092 0.00024
Br4 -0.00001 -0.00056 0.00008
Br5 -0.00069 0.00096 0.00009
Br6 -0.00315 -0.00716 -0.00050
Br7 -0.00063 0.00046 0.00218
Br8 0.00083 0.00378 0.00160
Br9 0.00110 -0.00079 0.00061
Br10 -0.00038 0.00113 0.00001
Br11 -0.00006 0.00068 0.00049
Br12 -0.00018 -0.00039 -0.00012
Br13 -0.00074 -0.00055 0.00089
Br14 0.03997 -0.00808 -0.11692
Br15 -0.00034 -0.00012 0.00071
Br16 0.00187 -0.00187 0.00085
Br17 -0.00102 -0.00006 0.00028
Br18 -0.00040 -0.00005 0.00125
Br19 -0.00051 0.00036 -0.00013
Br20 -0.00038 -0.00152 0.00101
Br21 -0.00248 0.00304 -0.00454
Br22 0.00081 -0.00093 -0.00023
Br23 -0.00104 -0.00033 0.00042
Br24 0.00084 -0.00011 0.00080
Br25 -0.00078 -0.00130 -0.00005
Br26 0.00000 -0.00048 -0.00025
Br27 -0.00134 0.00119 -0.00256
Br28 -0.00077 -0.00070 -0.00072
Br29 -0.00935 0.00297 0.00887
Br30 -0.00141 -0.00026 0.00477
Br31 0.00034 0.00116 0.00130
Br32 0.00107 -0.00155 0.00418
Br33 -0.00017 -0.00058 -0.00007
Br34 -0.00015 0.00002 0.00019
Br35 -0.00071 0.00149 0.00072
Br36 -0.00141 0.00153 0.00175
Te1 -0.02987 0.00698 0.09753
Te2 -0.00047 0.00052 -0.00395
Te3 0.00162 -0.00065 0.00118
Te4 0.00264 0.00115 -0.00070
Te5 -0.00055 0.00150 -0.00150
Te6 0.00153 0.00174 -0.00086
Er1 0.00441 -0.00366 0.00496
Er2 -0.00020 -0.00050 -0.00123
Er3 0.00176 -0.00263 0.00019
Er4 0.00018 0.00035 -0.00142
Er5 0.00129 -0.00184 -0.00234
Er6 -0.00117 -0.00229 -0.00214

Br14 moved by -0.00295 -0.00002 -0.01471
Cl1 -0.00085 -0.00376 0.00090
Cl2 -0.00059 -0.00125 0.00048
Cl3 -0.00037 -0.00063 0.00002
Cl4 -0.00014 0.00047 0.00199
Cl5 0.00039 0.00028 0.00064
Cl6 0.00077 -0.00242 -0.00097
Cl7 -0.00171 -0.00108 0.00224
Cl8 0.00003 -0.00017 -0.00082
K1 0.00055 -0.00027 -0.00053
K2 0.00039 -0.00070 0.00035
Br1 0.00088 -0.00043 -0.00067
Br2 -0.00075 0.00174 -0.00087
Br3 -0.00064 0.00130 0.00002
Br4 -0.00026 -0.00055 0.00036
Br5 -0.00043 0.00083 -0.00016
Br6 0.00244 0.00363 0.00059
Br7 0.00009 0.00013 0.00089
Br8 -0.00002 -0.00325 -0.00139
Br9 0.00025 -0.00047 -0.00034
Br10 -0.00061 -0.00126 -0.00024
Br11 -0.00023 0.00061 -0.00041
Br12 -0.00002 -0.00031 0.00070
Br13 0.00188 -0.00030 -0.00380
Br14 -0.04196 0.00765 0.11889
Br15 -0.00062 0.00009 0.00203
Br16 -0.00114 0.00241 -0.00009
Br17 -0.00043 0.00069 0.00004
Br18 -0.00027 0.00014 0.00018
Br19 -0.00051 0.00150 0.00028
Br20 -0.00023 -0.00096 0.00015
Br21 0.00431 -0.00210 0.00330
Br22 0.00105 -0.00090 -0.00167
Br23 -0.00101 -0.00004 0.00129
Br24 0.00005 0.00116 0.00082
Br25 -0.00031 -0.00079 -0.00012
Br26 -0.00171 0.00077 -0.00035
Br27 -0.00035 0.00041 -0.00139
Br28 -0.00143 -0.00118 -0.00174
Br29 0.01038 -0.00250 -0.00898
Br30 0.00089 0.00032 -0.00516
Br31 -0.00058 0.00141 0.00047
Br32 -0.00113 -0.00041 -0.00312
Br33 -0.00005 -0.00011 -0.00028
Br34 -0.00022 0.00053 0.00027
Br35 0.00053 -0.00154 -0.00075
Br36 0.00075 -0.00008 -0.00183
Te1 0.03075 -0.00456 -0.10144
Te2 -0.00329 -0.00115 0.00494
Te3 0.00179 -0.00162 -0.00188
Te4 0.00242 0.00068 0.00203
Te5 0.00382 -0.00235 -0.00295
Te6 0.00120 -0.00065 0.00026
Er1 -0.00499 0.00469 -0.00359
Er2 -0.00130 -0.00192 0.00478
Er3 0.00010 0.00141 -0.00271
Er4 0.00025 0.00234 0.00097
Er5 0.00151 0.00225 0.00014
Er6 0.00069 0.00229 -0.00177

Br15 moved by 0.01500 0.00000 0.00003
Cl1 -0.00016 -0.00023 0.00093
Cl2 -0.00034 -0.00073 0.00080
Cl3 -0.00057 -0.00035 0.00016
Cl4 -0.00018 0.00078 0.00152
Cl5 0.00068 0.00073 0.00071
Cl6 0.00069 -0.00168 -0.00089
Cl7 -0.00146 -0.00100 0.00151
Cl8 -0.00020 -0.00010 -0.00004
K1 0.00045 0.00047 -0.00036
K2 0.00014 -0.00086 -0.00015
Br1 0.00054 -0.00003 -0.00059
Br2 -0.00056 0.00226 -0.00082
Br3 -0.00052 0.00091 0.00016
Br4 -0.00016 -0.00086 0.00029
Br5 -0.00072 0.00106 0.00009
Br6 -0.00039 -0.00171 0.00001
Br7 -0.00028 0.00038 0.00132
Br8 0.00062 0.00003 0.00031
Br9 0.00076 -0.00075 0.00016
Br10 -0.00066 -0.00011 -0.00085
Br11 -0.00007 0.00088 0.00029
Br12 -0.00011 -0.00039 0.00036
Br13 0.00063 -0.00044 -0.00154
Br14 0.00033 -0.00029 -0.00155
Br15 -0.02129 0.00473 0.01499
Br16 0.00490 -0.00223 -0.00744
Br17 -0.00076 0.00027 0.00011
Br18 -0.00029 0.00002 0.00043
Br19 -0.00041 0.00040 -0.00052
Br20 -0.00064 -0.00080 -0.00275
Br21 0.00059 0.00098 -0.00090
Br22 0.00089 -0.00094 -0.00096
Br23 -0.00223 0.00031 0.00499
Br24 0.00046 0.00050 0.00072
Br25 -0.00058 -0.00107 -0.00016
Br26 -0.00036 -0.00163 0.00763
Br27 -0.00080 0.00245 -0.00209
Br28 -0.00114 -0.00087 -0.00138
Br29 0.00043 0.00022 0.00003
Br30 -0.00029 -0.00002 -0.00030
Br31 -0.00003 0.00131 0.00096
Br32 -0.00012 -0.00099 0.00057
Br33 0.00005 0.00013 -0.00022
Br34 0.00096 -0.00086 0.00013
Br35 -0.00011 -0.00007 -0.00015
Br36 -0.00033 0.00066 0.00001
Te1 -0.00050 0.00112 0.00047
Te2 -0.00210 0.00010 0.00062
Te3 0.00258 -0.00055 -0.00072
Te4 0.00241 -0.00085 0.00092
Te5 0.01684 -0.00131 -0.01598
Te6 0.00141 0.00056 0.00040
Er1 -0.00004 0.00079 0.00117
Er2 -0.00073 -0.00111 0.00171
Er3 0.00123 -0.00066 -0.00153
Er4 0.00024 0.00123 0.00036
Er5 0.00159 0.00009 -0.00082
Er6 -0.00030 0.00008 -0.00215

Br15 moved by -0.01500 0.00000 -0.00003
Cl1 -0.00016 -0.00025 0.00085
Cl2 -0.00028 -0.00080 0.00086
Cl3 -0.00061 -0.00040 0.00098
Cl4 -0.00020 0.00063 0.00133
Cl5 0.00072 0.00071 0.00057
Cl6 0.00061 -0.00158 -0.00096
Cl7 -0.00108 -0.00089 0.00104
Cl8 -0.00021 0.00002 -0.00016
K1 0.00046 0.00037 -0.00044
K2 0.00069 -0.00025 -0.00031
Br1 0.00066 -0.00011 -0.00006
Br2 -0.00047 0.00209 -0.00062
Br3 -0.00057 0.00131 0.00011
Br4 -0.00011 -0.00026 0.00016
Br5 -0.00040 0.00074 -0.00017
Br6 -0.00034 -0.00187 0.00006
Br7 -0.00027 0.00021 0.00174
Br8 0.00015 0.00057 -0.00005
Br9 0.00060 -0.00052 0.00012
Br10 -0.00030 0.00000 0.00059
Br11 -0.00022 0.00042 -0.00022
Br12 -0.00008 -0.00031 0.00022
Br13 0.00051 -0.00041 -0.00139
Br14 0.00048 -0.00042 -0.00186
Br15 0.02018 -0.00477 -0.01199
Br16 -0.00427 0.00286 0.00841
Br17 -0.00069 0.00035 0.00021
Br18 -0.00038 0.00007 0.00099
Br19 -0.00061 0.00143 0.00064
Br20 0.00003 -0.00167 0.00381
Br21 0.00121 -0.00001 -0.00044
Br22 0.00096 -0.00089 -0.00094
Br23 0.00016 -0.00068 -0.00330
Br24 0.00043 0.00054 0.00090
Br25 -0.00051 -0.00102 -0.00002
Br26 -0.00133 0.00186 -0.00812
Br27 -0.00088 -0.00085 -0.00186
Br28 -0.00106 -0.00101 -0.00109
Br29 0.00042 0.00030 0.00011
Br30 -0.00021 0.00008 -0.00021
Br31 -0.00021 0.00125 0.00081
Br32 0.00005 -0.00098 0.00068
Br33 -0.00025 -0.00081 -0.00013
Br34 -0.00131 0.00135 0.00032
Br35 -0.00007 0.00004 0.00010
Br36 -0.00032 0.00077 -0.00011
Te1 -0.00124 0.00154 0.00067
Te2 -0.00167 -0.00073 0.00036
Te3 0.00085 -0.00172 0.00001
Te4 0.00264 0.00262 0.00044
Te5 -0.01336 0.00054 0.01113
Te6 0.00132 0.00055 -0.00096
Er1 -0.00050 0.00018 0.00029
Er2 -0.00080 -0.00132 0.00183
Er3 0.00063 -0.00057 -0.00101
Er4 0.00019 0.00146 -0.00078
Er5 0.00119 0.00032 -0.00133
Er6 -0.00019 -0.00009 -0.00177

Br15 moved by 0.00295 0.01471 0.00000
Cl1 -0.00022 -0.00004 0.00089
Cl2 -0.00028 -0.00079 0.00089
Cl3 -0.00067 -0.00037 0.00040
Cl4 -0.00008 0.00104 0.00147
Cl5 0.00074 0.00086 0.00059
Cl6 0.00062 -0.00154 -0.00093
Cl7 -0.00147 -0.00103 0.00156
Cl8 -0.00022 0.00013 -0.00017
K1 0.00046 0.00040 -0.00038
K2 0.00028 -0.00001 -0.00073
Br1 0.00052 -0.00001 -0.00046
Br2 -0.00052 0.00229 -0.00076
Br3 -0.00053 0.00102 0.00019
Br4 -0.00089 -0.00049 0.00116
Br5 -0.00062 0.00093 -0.00003
Br6 -0.00046 -0.00160 -0.00005
Br7 -0.00023 0.00028 0.00145
Br8 0.00002 0.00034 -0.00001
Br9 0.00075 -0.00061 0.00016
Br10 -0.00090 -0.00021 -0.00059
Br11 -0.00012 0.00073 -0.00004
Br12 -0.00014 -0.00047 0.00035
Br13 0.00057 -0.00043 -0.00136
Br14 0.00044 -0.00041 -0.00179
Br15 0.00002 -0.02103 0.00569
Br16 -0.00153 -0.00028 0.00466
Br17 -0.00070 0.00034 0.00014
Br18 -0.00031 0.00004 0.00058
Br19 -0.00054 0.00083 -0.00003
Br20 -0.00051 -0.00132 -0.00233
Br21 0.00092 0.00345 -0.00162
Br22 0.00105 -0.00083 -0.00090
Br23 -0.00090 0.00052 0.00979
Br24 0.00042 0.00058 0.00079
Br25 -0.00053 -0.00103 -0.00014
Br26 -0.00203 0.00030 -0.00272
Br27 0.00010 0.00558 -0.00276
Br28 -0.00117 -0.00089 -0.00139
Br29 0.00048 0.00017 -0.00005
Br30 -0.00024 0.00007 -0.00018
Br31 0.00017 0.00164 0.00116
Br32 -0.00020 -0.00099 0.00046
Br33 0.00002 -0.00005 -0.00023
Br34 -0.00080 0.00121 0.00057
Br35 -0.00017 -0.00025 -0.00009
Br36 -0.00035 0.00087 -0.00010
Te1 -0.00014 0.00119 0.00108
Te2 -0.00235 -0.00025 0.00013
Te3 0.00188 -0.00054 -0.00133
Te4 0.00232 0.00001 0.00113
Te5 0.00412 0.01055 -0.01268
Te6 0.00134 0.00044 -0.00001
Er1 0.00001 0.00167 0.00134
Er2 -0.00076 -0.00162 0.00182
Er3 0.00163 -0.00134 -0.00142
Er4 0.00029 0.00129 0.00011
Er5 0.00173 0.00012 -0.00146
Er6 -0.00035 -0.00045 -0.00185

Br15 moved by -0.00295 -0.01471 0.00000
Cl1 -0.00010 -0.00044 0.00089
Cl2 -0.00035 -0.00074 0.00077
Cl3 -0.00052 -0.00038 0.00074
Cl4 -0.00029 0.00036 0.00138
Cl5 0.00067 0.00059 0.00069
Cl6 0.00067 -0.00172 -0.00092
Cl7 -0.00106 -0.00086 0.00099
Cl8 -0.00020 -0.00021 -0.00004
K1 0.00045 0.00044 -0.00043
K2 0.00054 -0.00110 0.00027
Br1 0.00069 -0.00013 -0.00019
Br2 -0.00051 0.00206 -0.00068
Br3 -0.00056 0.00120 0.00007
Br4 0.00064 -0.00062 -0.00074
Br5 -0.00050 0.00086 -0.00005
Br6 -0.00028 -0.00196 0.00012
Br7 -0.00031 0.00032 0.00162
Br8 0.00076 0.00026 0.00028
Br9 0.00061 -0.00066 0.00011
Br10 -0.00007 0.00011 0.00034
Br11 -0.00016 0.00057 0.00011
Br12 -0.00005 -0.00023 0.00023
Br13 0.00056 -0.00042 -0.00157
Br14 0.00037 -0.00030 -0.00162
Br15 -0.00111 0.02080 -0.00243
Br16 0.00226 0.00078 -0.00389
Br17 -0.00075 0.00029 0.00018
Br18 -0.00035 0.00005 0.00085
Br19 -0.00048 0.00102 0.00017
Br20 -0.00010 -0.00115 0.00341
Br21 0.00090 -0.00232 0.00024
Br22 0.00080 -0.00099 -0.00100
Br23 -0.00110 -0.00081 -0.00793
Br24 0.00047 0.00047 0.00083
Br25 -0.00056 -0.00105 -0.00004
Br26 0.00031 0.00002 0.00214
Br27 -0.00184 -0.00418 -0.00114
Br28 -0.00103 -0.00099 -0.00108
Br29 0.00037 0.00035 0.00019
Br30 -0.00026 -0.00001 -0.00033
Br31 -0.00040 0.00093 0.00060
Br32 0.00013 -0.00098 0.00078
Br33 -0.00023 -0.00063 -0.00012
Br34 0.00044 -0.00067 -0.00012
Br35 -0.00001 0.00021 0.00004
Br36 -0.00030 0.00056 0.00000
Te1 -0.00160 0.00146 0.00006
Te2 -0.00142 -0.00037 0.00085
Te3 0.00151 -0.00174 0.00066
Te4 0.00273 0.00177 0.00022
Te5 -0.00073 -0.01124 0.00764
Te6 0.00138 0.00066 -0.00057
Er1 -0.00052 -0.00068 0.00013
Er2 -0.00077 -0.00081 0.00171
Er3 0.00020 0.00010 -0.00112
Er4 0.00014 0.00140 -0.00053
Er5 0.00106 0.00030 -0.00070
Er6 -0.00014 0.00045 -0.00208

Br15 moved by 0.00295 0.00002 0.01471
Cl1 -0.00053 -0.00011 0.00044
Cl2 0.00021 -0.00055 0.00160
Cl3 -0.00104 -0.00028 0.00285
Cl4 -0.00001 0.00086 0.00081
Cl5 0.00085 0.00079 -0.00020
Cl6 0.00035 -0.00199 -0.00155
Cl7 -0.00067 -0.00048 0.00043
Cl8 -0.00019 0.00021 -0.00056
K1 0.00044 0.00031 -0.00078
K2 0.00003 -0.00095 -0.00029
Br1 0.00036 0.00002 0.00078
Br2 -0.00007 0.00211 0.00001
Br3 -0.00059 0.00180 -0.00005
Br4 0.00031 0.00075 0.00037
Br5 -0.00023 0.00056 0.00016
Br6 -0.00045 -0.00247 0.00002
Br7 -0.00078 0.00028 0.00300
Br8 0.00073 -0.00087 0.00040
Br9 0.00040 -0.00015 0.00001
Br10 -0.00185 -0.00140 0.00575
Br11 -0.00027 0.00039 0.00089
Br12 0.00011 -0.00006 0.00067
Br13 0.00032 -0.00034 -0.00096
Br14 0.00077 -0.00042 -0.00241
Br15 0.00955 0.00233 -0.14324
Br16 -0.00434 0.00369 -0.00043
Br17 -0.00065 0.00041 0.00043
Br18 -0.00056 0.00016 0.00218
Br19 -0.00079 0.00231 0.00194
Br20 0.00013 -0.00270 0.01236
Br21 0.00162 -0.00031 0.00007
Br22 0.00139 -0.00060 -0.00086
Br23 0.00197 0.00659 0.00880
Br24 0.00052 0.00045 0.00113
Br25 -0.00035 -0.00096 0.00027
Br26 0.00407 -0.00387 0.00477
Br27 -0.00176 0.00069 -0.00308
Br28 -0.00048 -0.00097 0.00009
Br29 0.00079 0.00001 0.00035
Br30 -0.00024 0.00013 -0.00033
Br31 0.00034 0.00209 0.00141
Br32 0.00021 -0.00136 0.00087
Br33 -0.00099 -0.00259 0.00029
Br34 0.00079 0.00259 0.00137
Br35 -0.00031 0.00019 0.00093
Br36 -0.00026 0.00097 -0.00056
Te1 -0.00192 0.00357 0.00120
Te2 -0.00229 -0.00214 -0.00046
Te3 0.00124 -0.00643 -0.00181
Te4 0.00373 0.00714 -0.00308
Te5 -0.01284 -0.00824 0.11369
Te6 0.00119 0.00062 -0.00346
Er1 -0.00045 0.00145 -0.00135
Er2 -0.00053 -0.00207 0.00258
Er3 0.00147 -0.00163 0.00111
Er4 -0.00017 0.00081 -0.00373
Er5 0.00200 -0.00033 -0.00448
Er6 -0.00027 -0.00001 -0.00037

Br15 moved by -0.00295 -0.00002 -0.01471
Cl1 0.00020 -0.00036 0.00133
Cl2 -0.00083 -0.00098 0.00007
Cl3 -0.00015 -0.00047 -0.00168
Cl4 -0.00036 0.00055 0.00203
Cl5 0.00056 0.00066 0.00147
Cl6 0.00094 -0.00128 -0.00031
Cl7 -0.00186 -0.00141 0.00211
Cl8 -0.00022 -0.00029 0.00034
K1 0.00047 0.00054 -0.00004
K2 0.00079 -0.00017 -0.00017
Br1 0.00084 -0.00015 -0.00140
Br2 -0.00095 0.00224 -0.00143
Br3 -0.00050 0.00042 0.00031
Br4 -0.00061 -0.00190 0.00006
Br5 -0.00088 0.00123 -0.00024
Br6 -0.00029 -0.00111 0.00005
Br7 0.00023 0.00031 0.00009
Br8 0.00004 0.00147 -0.00013
Br9 0.00096 -0.00111 0.00026
Br10 0.00090 0.00134 -0.00616
Br11 -0.00002 0.00090 -0.00081
Br12 -0.00030 -0.00064 -0.00008
Br13 0.00082 -0.00051 -0.00197
Br14 0.00005 -0.00029 -0.00100
Br15 -0.00936 -0.00224 0.13803
Br16 0.00502 -0.00311 0.00117
Br17 -0.00080 0.00021 -0.00011
Br18 -0.00011 -0.00007 -0.00073
Br19 -0.00023 -0.00045 -0.00178
Br20 -0.00074 0.00020 -0.01089
Br21 0.00021 0.00126 -0.00140
Br22 0.00047 -0.00122 -0.00103
Br23 -0.00395 -0.00678 -0.00687
Br24 0.00038 0.00059 0.00050
Br25 -0.00074 -0.00113 -0.00044
Br26 -0.00567 0.00404 -0.00516
Br27 0.00007 0.00096 -0.00088
Br28 -0.00172 -0.00091 -0.00254
Br29 0.00007 0.00051 -0.00020
Br30 -0.00027 -0.00007 -0.00019
Br31 -0.00057 0.00049 0.00037
Br32 -0.00027 -0.00062 0.00038
Br33 0.00077 0.00187 -0.00063
Br34 -0.00118 -0.00199 -0.00091
Br35 0.00012 -0.00023 -0.00096
Br36 -0.00038 0.00046 0.00045
Te1 0.00014 -0.00089 -0.00007
Te2 -0.00149 0.00149 0.00143
Te3 0.00219 0.00410 0.00107
Te4 0.00134 -0.00523 0.00438
Te5 0.01480 0.00711 -0.11065
Te6 0.00154 0.00049 0.00284
Er1 -0.00005 -0.00044 0.00280
Er2 -0.00099 -0.00037 0.00097
Er3 0.00040 0.00036 -0.00361
Er4 0.00059 0.00187 0.00325
Er5 0.00081 0.00072 0.00224
Er6 -0.00022 0.00001 -0.00353

Br16 moved by 0.01500 0.00000 0.00003
Cl1 -0.00013 -0.00092 0.00084
Cl2 -0.00021 -0.00046 0.00089
Cl3 -0.00073 -0.00018 0.00081
Cl4 -0.00039 0.00031 0.00136
Cl5 0.00053 0.00041 0.00065
Cl6 0.00072 -0.00256 -0.00102
Cl7 -0.00124 -0.00120 0.00110
Cl8 -0.00017 -0.00059 0.00007
K1 0.00042 0.00077 -0.00046
K2 0.00083 -0.00125 -0.00347
Br1 0.00048 0.00010 -0.00019
Br2 -0.00043 0.00239 -0.00069
Br3 -0.00046 0.00083 -0.00008
Br4 -0.00011 -0.00067 0.00018
Br5 -0.00053 0.00103 0.00016
Br6 -0.00070 -0.00244 0.00021
Br7 -0.00061 0.00074 0.00154
Br8 0.00066 -0.00026 0.00068
Br9 0.00066 -0.00084 0.00007
Br10 -0.00031 0.00050 0.00000
Br11 -0.00006 0.00121 0.00122
Br12 -0.00021 -0.00040 -0.00001
Br13 0.00068 -0.00040 -0.00174
Br14 -0.00040 -0.00036 0.00000
Br15 0.00416 -0.00291 -0.00438
Br16 -0.08289 0.03682 -0.00230
Br17 -0.00090 0.00010 0.00017
Br18 -0.00036 0.00003 0.00082
Br19 -0.00047 0.00050 -0.00010
Br20 -0.00063 -0.00055 0.00269
Br21 0.00065 0.00055 -0.00045
Br22 0.00082 -0.00100 -0.00104
Br23 0.02417 0.00214 0.00406
Br24 0.00058 0.00026 0.00079
Br25 -0.00075 -0.00124 -0.00008
Br26 0.01835 -0.00216 0.00046
Br27 -0.00084 0.00002 -0.00247
Br28 -0.00069 -0.00078 -0.00069
Br29 0.00014 0.00033 0.00057
Br30 -0.00050 -0.00024 -0.00081
Br31 -0.00011 0.00121 0.00093
Br32 0.00023 -0.00106 0.00090
Br33 -0.00023 -0.00065 0.00011
Br34 -0.00042 -0.00027 0.00005
Br35 -0.00005 0.00036 0.00033
Br36 -0.00025 0.00022 0.00002
Te1 0.00043 0.00228 -0.00188
Te2 -0.00229 0.00008 0.00135
Te3 0.00207 -0.00023 0.00071
Te4 0.00259 0.00065 -0.00136
Te5 0.03635 -0.03371 0.00328
Te6 0.00159 0.00122 -0.00034
Er1 -0.00087 -0.00007 -0.00022
Er2 -0.00030 -0.00037 0.00195
Er3 0.00103 0.00100 -0.00106
Er4 0.00002 0.00061 -0.00061
Er5 0.00143 -0.00061 -0.00142
Er6 -0.00035 0.00165 -0.00209

Br16 moved by -0.01500 0.00000 -0.00003
Cl1 -0.00019 0.00043 0.00094
Cl2 -0.00041 -0.00107 0.00078
Cl3 -0.00046 -0.00057 0.00035
Cl4 0.00002 0.00109 0.00149
Cl5 0.00087 0.00103 0.00063
Cl6 0.00058 -0.00071 -0.00083
Cl7 -0.00129 -0.00068 0.00144
Cl8 -0.00024 0.00050 -0.00028
K1 0.00048 0.00008 -0.00035
K2 -0.00003 0.00010 0.00310
Br1 0.00071 -0.00023 -0.00044
Br2 -0.00059 0.00196 -0.00074
Br3 -0.00063 0.00139 0.00035
Br4 -0.00016 -0.00044 0.00026
Br5 -0.00059 0.00076 -0.00023
Br6 -0.00003 -0.00114 -0.00014
Br7 0.00005 -0.00015 0.00153
Br8 0.00012 0.00085 -0.00041
Br9 0.00070 -0.00043 0.00020
Br10 -0.00068 -0.00062 -0.00023
Br11 -0.00024 0.00009 -0.00114
Br12 0.00002 -0.00030 0.00059
Br13 0.00046 -0.00045 -0.00119
Br14 0.00121 -0.00037 -0.00339
Br15 -0.00501 0.00278 0.00700
Br16 0.08072 -0.03410 0.00252
Br17 -0.00055 0.00052 0.00015
Br18 -0.00031 0.00007 0.00062
Br19 -0.00055 0.00134 0.00024
Br20 0.00002 -0.00192 -0.00153
Br21 0.00117 0.00042 -0.00089
Br22 0.00103 -0.00083 -0.00085
Br23 -0.02588 -0.00237 -0.00215
Br24 0.00031 0.00078 0.00083
Br25 -0.00034 -0.00085 -0.00009
Br26 -0.01986 0.00230 -0.00102
Br27 -0.00085 0.00157 -0.00149
Br28 -0.00150 -0.00110 -0.00176
Br29 0.00072 0.00019 -0.00043
Br30 0.00000 0.00030 0.00029
Br31 -0.00012 0.00136 0.00084
Br32 -0.00030 -0.00092 0.00035
Br33 0.00002 -0.00005 -0.00045
Br34 0.00005 0.00082 0.00041
Br35 -0.00014 -0.00040 -0.00037
Br36 -0.00040 0.00120 -0.00012
Te1 -0.00218 0.00040 0.00300
Te2 -0.00149 -0.00071 -0.00037
Te3 0.00134 -0.00204 -0.00139
Te4 0.00247 0.00117 0.00268
Te5 -0.03081 0.03085 -0.00741
Te6 0.00114 -0.00010 -0.00025
Er1 0.00035 0.00107 0.00168
Er2 -0.00121 -0.00205 0.00159
Er3 0.00082 -0.00222 -0.00146
Er4 0.00041 0.00206 0.00016
Er5 0.00136 0.00100 -0.00078
Er6 -0.00013 -0.00164 -0.00183

Br16 moved by 0.00295 0.01471 0.00000
Cl1 -0.00019 0.00033 0.00092
Cl2 -0.00042 -0.00106 0.00076
Cl3 -0.00045 -0.00056 0.00036
Cl4 -0.00001 0.00104 0.00148
Cl5 0.00086 0.00101 0.00065
Cl6 0.00056 -0.00081 -0.00084
Cl7 -0.00128 -0.00072 0.00142
Cl8 -0.00023 0.00049 -0.00028
K1 0.00047 0.00012 -0.00035
K2 0.00291 0.00218 -0.00570
Br1 0.00072 -0.00023 -0.00046
Br2 -0.00060 0.00198 -0.00078
Br3 -0.00060 0.00122 0.00025
Br4 -0.00021 -0.00052 0.00028
Br5 -0.00058 0.00077 -0.00022
Br6 -0.00007 -0.00126 -0.00010
Br7 -0.00001 0.00008 0.00124
Br8 0.00016 0.00067 -0.00032
Br9 0.00074 -0.00045 0.00021
Br10 -0.00063 -0.00053 -0.00024
Br11 -0.00016 -0.00004 -0.00062
Br12 0.00000 -0.00028 0.00061
Br13 0.00045 -0.00045 -0.00116
Br14 0.00067 0.00157 -0.00363
Br15 -0.00209 -0.00059 0.00415
Br16 0.01873 -0.03275 0.00911
Br17 -0.00056 0.00050 0.00015
Br18 -0.00031 0.00007 0.00063
Br19 -0.00056 0.00130 0.00022
Br20 0.00003 -0.00201 -0.00078
Br21 0.00082 0.00038 -0.00073
Br22 0.00108 -0.00082 -0.00083
Br23 0.00404 -0.00744 0.00271
Br24 0.00032 0.00077 0.00083
Br25 -0.00035 -0.00086 -0.00010
Br26 -0.00670 0.00712 -0.00130
Br27 -0.00068 0.00121 -0.00155
Br28 -0.00142 -0.00106 -0.00171
Br29 0.00060 0.00021 -0.00029
Br30 0.00002 0.00033 0.00029
Br31 -0.00005 0.00142 0.00084
Br32 -0.00036 -0.00091 0.00029
Br33 -0.00002 -0.00014 -0.00042
Br34 -0.00030 0.00066 0.00017
Br35 -0.00012 -0.00036 -0.00034
Br36 -0.00039 0.00116 -0.00015
Te1 -0.00161 0.00053 0.00254
Te2 -0.00175 -0.00056 -0.00053
Te3 0.00165 -0.00197 -0.00133
Te4 0.00260 0.00115 0.00245
Te5 -0.01702 0.02984 -0.00706
Te6 0.00115 -0.00007 -0.00026
Er1 0.00008 0.00106 0.00163
Er2 -0.00123 -0.00215 0.00161
Er3 0.00079 -0.00202 -0.00149
Er4 0.00027 0.00202 0.00033
Er5 0.00134 0.00096 -0.00073
Er6 -0.00014 -0.00153 -0.00182

Br16 moved by -0.00295 -0.01471 0.00000
Cl1 -0.00014 -0.00080 0.00085
Cl2 -0.00020 -0.00047 0.00091
Cl3 -0.00074 -0.00019 0.00080
Cl4 -0.00036 0.00037 0.00137
Cl5 0.00055 0.00043 0.00063
Cl6 0.00073 -0.00245 -0.00102
Cl7 -0.00125 -0.00116 0.00113
Cl8 -0.00018 -0.00057 0.00007
K1 0.00043 0.00072 -0.00046
K2 -0.00210 -0.00324 0.00529
Br1 0.00048 0.00009 -0.00017
Br2 -0.00042 0.00237 -0.00065
Br3 -0.00050 0.00100 0.00002
Br4 -0.00006 -0.00059 0.00016
Br5 -0.00054 0.00102 0.00014
Br6 -0.00066 -0.00231 0.00017
Br7 -0.00054 0.00052 0.00182
Br8 0.00062 -0.00007 0.00058
Br9 0.00063 -0.00081 0.00007
Br10 -0.00036 0.00039 0.00001
Br11 -0.00014 0.00134 0.00068
Br12 -0.00019 -0.00041 -0.00002
Br13 0.00068 -0.00040 -0.00177
Br14 0.00014 -0.00220 0.00016
Br15 0.00111 0.00058 -0.00141
Br16 -0.01851 0.03323 -0.00848
Br17 -0.00089 0.00012 0.00017
Br18 -0.00036 0.00003 0.00081
Br19 -0.00047 0.00057 -0.00008
Br20 -0.00064 -0.00048 0.00194
Br21 0.00099 0.00059 -0.00062
Br22 0.00078 -0.00101 -0.00106
Br23 -0.00601 0.00706 -0.00098
Br24 0.00057 0.00028 0.00080
Br25 -0.00073 -0.00122 -0.00008
Br26 0.00490 -0.00699 0.00072
Br27 -0.00101 0.00040 -0.00240
Br28 -0.00078 -0.00083 -0.00075
Br29 0.00026 0.00031 0.00043
Br30 -0.00052 -0.00025 -0.00079
Br31 -0.00018 0.00115 0.00093
Br32 0.00028 -0.00106 0.00094
Br33 -0.00019 -0.00056 0.00007
Br34 -0.00008 -0.00010 0.00029
Br35 -0.00007 0.00031 0.00030
Br36 -0.00026 0.00027 0.00005
Te1 -0.00015 0.00213 -0.00137
Te2 -0.00202 -0.00008 0.00150
Te3 0.00176 -0.00033 0.00063
Te4 0.00246 0.00067 -0.00111
Te5 0.02086 -0.03063 0.00269
Te6 0.00158 0.00117 -0.00034
Er1 -0.00059 -0.00004 -0.00014
Er2 -0.00030 -0.00029 0.00193
Er3 0.00106 0.00076 -0.00103
Er4 0.00015 0.00066 -0.00078
Er5 0.00145 -0.00055 -0.00146
Er6 -0.00034 0.00151 -0.00209

Br16 moved by 0.00295 0.00002 0.01471
Cl1 -0.00023 -0.00044 0.00077
Cl2 -0.00017 -0.00064 0.00103
Cl3 -0.00072 -0.00029 0.00082
Cl4 -0.00022 0.00060 0.00127
Cl5 0.00068 0.00063 0.00046
Cl6 0.00060 -0.00195 -0.00108
Cl7 -0.00115 -0.00095 0.00106
Cl8 -0.00019 -0.00009 -0.00018
K1 0.00044 0.00054 -0.00051
K2 -0.00459 -0.00424 0.01046
Br1 0.00050 0.00002 -0.00004
Br2 -0.00038 0.00225 -0.00053
Br3 -0.00065 0.00154 0.00006
Br4 -0.00016 -0.00053 0.00016
Br5 -0.00042 0.00084 0.00003
Br6 -0.00057 -0.00220 0.00009
Br7 -0.00042 0.00023 0.00217
Br8 0.00071 -0.00048 0.00130
Br9 0.00058 -0.00053 0.00009
Br10 -0.00044 0.00020 0.00002
Br11 -0.00004 0.00089 0.00055
Br12 -0.00011 -0.00027 0.00029
Br13 0.00049 -0.00039 -0.00138
Br14 0.00031 -0.00114 -0.00092
Br15 -0.00730 0.00524 0.00098
Br16 -0.01792 0.01656 -0.02412
Br17 -0.00076 0.00027 0.00022
Br18 -0.00039 0.00006 0.00105
Br19 -0.00056 0.00105 0.00041
Br20 0.00052 -0.00234 -0.00015
Br21 0.00096 0.00064 -0.00057
Br22 0.00100 -0.00085 -0.00096
Br23 0.00640 0.00108 -0.00010
Br24 0.00051 0.00042 0.00087
Br25 -0.00057 -0.00109 -0.00002
Br26 0.00467 -0.00140 -0.00064
Br27 -0.00099 0.00061 -0.00238
Br28 -0.00090 -0.00092 -0.00083
Br29 0.00041 0.00022 0.00035
Br30 -0.00024 0.00010 -0.00031
Br31 -0.00011 0.00134 0.00084
Br32 0.00013 -0.00110 0.00078
Br33 -0.00023 -0.00072 -0.00001
Br34 -0.00035 0.00046 0.00028
Br35 -0.00010 0.00018 0.00036
Br36 -0.00026 0.00062 -0.00019
Te1 -0.00035 0.00234 -0.00037
Te2 -0.00171 -0.00103 0.00038
Te3 0.00203 -0.00183 -0.00031
Te4 0.00248 0.00159 -0.00058
Te5 0.01735 -0.01607 0.01342
Te6 0.00140 0.00078 -0.00096
Er1 -0.00073 0.00046 -0.00010
Er2 -0.00071 -0.00125 0.00204
Er3 0.00103 -0.00025 -0.00074
Er4 0.00033 0.00095 -0.00119
Er5 0.00138 -0.00020 -0.00185
Er6 -0.00027 0.00048 -0.00161

Br16 moved by -0.00295 -0.00002 -0.01471
Cl1 -0.00009 -0.00003 0.00101
Cl2 -0.00045 -0.00089 0.00064
Cl3 -0.00047 -0.00047 0.00034
Cl4 -0.00015 0.00081 0.00158
Cl5 0.00073 0.00082 0.00081
Cl6 0.00069 -0.00131 -0.00078
Cl7 -0.00138 -0.00093 0.00149
Cl8 -0.00023 0.00001 -0.00003
K1 0.00047 0.00031 -0.00030
K2 0.00515 0.00298 -0.01050
Br1 0.00070 -0.00016 -0.00060
Br2 -0.00064 0.00210 -0.00090
Br3 -0.00044 0.00068 0.00020
Br4 -0.00011 -0.00058 0.00028
Br5 -0.00069 0.00095 -0.00011
Br6 -0.00016 -0.00136 -0.00002
Br7 -0.00013 0.00036 0.00089
Br8 0.00006 0.00111 -0.00110
Br9 0.00078 -0.00073 0.00019
Br10 -0.00055 -0.00033 -0.00026
Br11 -0.00025 0.00039 -0.00049
Br12 -0.00008 -0.00042 0.00030
Br13 0.00065 -0.00046 -0.00155
Br14 0.00051 0.00044 -0.00250
Br15 0.00644 -0.00531 0.00171
Br16 0.01871 -0.01578 0.02478
Br17 -0.00068 0.00035 0.00010
Br18 -0.00028 0.00003 0.00038
Br19 -0.00046 0.00080 -0.00027
Br20 -0.00108 -0.00019 0.00132
Br21 0.00085 0.00033 -0.00077
Br22 0.00086 -0.00098 -0.00093
Br23 -0.00845 -0.00149 0.00176
Br24 0.00038 0.00062 0.00076
Br25 -0.00051 -0.00099 -0.00016
Br26 -0.00648 0.00175 0.00004
Br27 -0.00070 0.00099 -0.00157
Br28 -0.00130 -0.00097 -0.00163
Br29 0.00045 0.00031 -0.00022
Br30 -0.00026 -0.00003 -0.00020
Br31 -0.00013 0.00122 0.00093
Br32 -0.00021 -0.00088 0.00046
Br33 0.00001 0.00003 -0.00034
Br34 -0.00001 0.00009 0.00019
Br35 -0.00009 -0.00022 -0.00041
Br36 -0.00038 0.00081 0.00009
Te1 -0.00141 0.00030 0.00153
Te2 -0.00206 0.00040 0.00061
Te3 0.00137 -0.00044 -0.00039
Te4 0.00259 0.00026 0.00192
Te5 -0.01394 0.01518 -0.01804
Te6 0.00133 0.00032 0.00037
Er1 0.00022 0.00055 0.00159
Er2 -0.00081 -0.00118 0.00149
Er3 0.00082 -0.00100 -0.00179
Er4 0.00009 0.00173 0.00075
Er5 0.00142 0.00061 -0.00034
Er6 -0.00022 -0.00050 -0.00231

Br17 moved by 0.01500 0.00000 0.00003
Cl1 -0.00007 -0.00056 0.00093
Cl2 -0.00028 -0.00007 0.00076
Cl3 -0.00081 0.00002 0.00053
Cl4 -0.00031 0.00050 0.00166
Cl5 0.00058 0.00052 0.00073
Cl6 0.00073 -0.00187 -0.00092
Cl7 -0.00152 -0.00139 0.00121
Cl8 -0.00005 -0.00059 0.00003
K1 0.00057 0.00116 -0.00294
K2 0.00038 -0.00089 -0.00028
Br1 0.00044 0.00020 -0.00027
Br2 -0.00051 0.00305 -0.00083
Br3 -0.00087 0.00172 0.00033
Br4 -0.00010 -0.00067 0.00037
Br5 -0.00055 0.00101 -0.00007
Br6 -0.00028 -0.00151 -0.00019
Br7 -0.00026 0.00052 0.00139
Br8 0.00036 0.00054 0.00007
Br9 0.00088 -0.00023 0.00058
Br10 -0.00046 0.00050 0.00008
Br11 -0.00025 0.00070 -0.00027
Br12 -0.00005 -0.00098 0.00114
Br13 -0.00028 -0.00064 0.00021
Br14 0.00055 -0.00038 -0.00204
Br15 -0.00051 0.00001 0.00145
Br16 0.00019 0.00048 0.00038
Br17 -0.08627 -0.03746 -0.00141
Br18 0.00353 0.00244 -0.00488
Br19 -0.00066 0.00043 0.00228
Br20 -0.00027 -0.00082 0.00039
Br21 0.00078 0.00058 -0.00077
Br22 0.00063 -0.00101 -0.00078
Br23 -0.00089 0.00008 0.00084
Br24 0.02667 -0.00151 0.00361
Br25 0.01933 0.00094 0.00062
Br26 -0.00106 0.00036 -0.00029
Br27 -0.00043 0.00065 -0.00147
Br28 -0.00106 -0.00016 -0.00167
Br29 0.00008 0.00061 -0.00063
Br30 -0.00057 -0.00005 0.00022
Br31 0.00013 0.00135 0.00114
Br32 -0.00003 -0.00091 0.00068
Br33 -0.00028 0.00020 -0.00034
Br34 -0.00029 0.00058 0.00050
Br35 -0.00003 0.00054 0.00010
Br36 -0.00029 0.00036 0.00026
Te1 -0.00139 0.00091 0.00162
Te2 -0.00063 -0.00101 -0.00197
Te3 0.00165 -0.00097 -0.00209
Te4 0.00285 0.00002 0.00164
Te5 0.00187 -0.00110 -0.00220
Te6 0.03787 0.03560 0.00382
Er1 0.00033 -0.00047 0.00091
Er2 -0.00123 -0.00064 0.00096
Er3 0.00067 0.00015 -0.00154
Er4 0.00036 -0.00021 -0.00007
Er5 0.00127 -0.00148 -0.00128
Er6 -0.00017 0.00085 -0.00224

Br17 moved by -0.01500 0.00000 -0.00003
Cl1 -0.00025 0.00008 0.00085
Cl2 -0.00034 -0.00145 0.00091
Cl3 -0.00038 -0.00076 0.00063
Cl4 -0.00007 0.00090 0.00119
Cl5 0.00082 0.00092 0.00055
Cl6 0.00057 -0.00140 -0.00094
Cl7 -0.00102 -0.00050 0.00134
Cl8 -0.00036 0.00050 -0.00024
K1 0.00030 -0.00028 0.00221
K2 0.00044 -0.00022 -0.00018
Br1 0.00076 -0.00033 -0.00037
Br2 -0.00052 0.00131 -0.00059
Br3 -0.00022 0.00051 -0.00007
Br4 -0.00017 -0.00044 0.00007
Br5 -0.00057 0.00078 -0.00001
Br6 -0.00045 -0.00206 0.00026
Br7 -0.00028 0.00008 0.00169
Br8 0.00042 0.00006 0.00020
Br9 0.00048 -0.00103 -0.00030
Br10 -0.00053 -0.00062 -0.00031
Br11 -0.00004 0.00060 0.00034
Br12 -0.00015 0.00028 -0.00056
Br13 0.00141 -0.00019 -0.00311
Br14 0.00027 -0.00033 -0.00138
Br15 -0.00045 -0.00005 0.00129
Br16 0.00055 0.00006 0.00038
Br17 0.08186 0.03581 0.00134
Br18 -0.00412 -0.00226 0.00621
Br19 -0.00036 0.00141 -0.00214
Br20 -0.00034 -0.00165 0.00076
Br21 0.00103 0.00039 -0.00057
Br22 0.00122 -0.00082 -0.00110
Br23 -0.00115 -0.00045 0.00088
Br24 -0.02543 0.00239 -0.00181
Br25 -0.02019 -0.00285 -0.00076
Br26 -0.00066 -0.00006 -0.00030
Br27 -0.00126 0.00095 -0.00248
Br28 -0.00114 -0.00171 -0.00080
Br29 0.00077 -0.00008 0.00076
Br30 0.00006 0.00012 -0.00073
Br31 -0.00036 0.00122 0.00063
Br32 -0.00004 -0.00107 0.00056
Br33 0.00006 -0.00089 -0.00001
Br34 -0.00008 -0.00002 -0.00003
Br35 -0.00016 -0.00058 -0.00014
Br36 -0.00036 0.00106 -0.00036
Te1 -0.00037 0.00175 -0.00047
Te2 -0.00313 0.00035 0.00292
Te3 0.00175 -0.00129 0.00139
Te4 0.00222 0.00180 -0.00031
Te5 0.00140 0.00025 -0.00225
Te6 -0.03278 -0.03238 -0.00422
Er1 -0.00083 0.00146 0.00056
Er2 -0.00030 -0.00179 0.00257
Er3 0.00118 -0.00138 -0.00099
Er4 0.00006 0.00287 -0.00039
Er5 0.00152 0.00186 -0.00092
Er6 -0.00032 -0.00084 -0.00167

Br17 moved by 0.00295 0.01471 0.00000
Cl1 -0.00002 -0.00067 0.00098
Cl2 -0.00028 0.00009 0.00074
Cl3 -0.00086 0.00012 0.00050
Cl4 -0.00037 0.00043 0.00175
Cl5 0.00052 0.00046 0.00080
Cl6 0.00078 -0.00194 -0.00086
Cl7 -0.00158 -0.00133 0.00156
Cl8 -0.00004 -0.00072 0.00013
K1 -0.00189 0.00373 0.00369
K2 0.00038 -0.00099 -0.00030
Br1 0.00039 0.00028 -0.00028
Br2 -0.00050 0.00329 -0.00088
Br3 -0.00098 0.00187 0.00038
Br4 -0.00010 -0.00073 0.00042
Br5 -0.00048 0.00096 -0.00010
Br6 -0.00029 -0.00161 -0.00017
Br7 -0.00026 0.00056 0.00134
Br8 0.00032 0.00058 0.00003
Br9 0.00094 -0.00020 0.00066
Br10 -0.00045 0.00070 0.00014
Br11 -0.00026 0.00072 -0.00038
Br12 -0.00004 -0.00130 0.00110
Br13 -0.00014 0.00150 0.00134
Br14 0.00059 -0.00040 -0.00217
Br15 -0.00052 0.00002 0.00149
Br16 0.00013 0.00054 0.00038
Br17 -0.05432 -0.04990 -0.00804
Br18 0.00252 0.00029 -0.00432
Br19 -0.00083 0.00005 0.00225
Br20 -0.00026 -0.00073 0.00037
Br21 0.00070 0.00062 -0.00083
Br22 0.00088 -0.00107 -0.00088
Br23 -0.00085 0.00016 0.00083
Br24 0.00566 -0.00769 0.00031
Br25 0.01318 0.00725 0.00099
Br26 -0.00113 0.00042 -0.00029
Br27 -0.00033 0.00064 -0.00130
Br28 -0.00121 -0.00021 -0.00179
Br29 -0.00007 0.00102 -0.00102
Br30 -0.00056 -0.00006 0.00028
Br31 0.00027 0.00137 0.00130
Br32 -0.00009 -0.00082 0.00073
Br33 -0.00009 0.00021 -0.00017
Br34 -0.00029 0.00060 0.00058
Br35 -0.00001 0.00069 0.00016
Br36 -0.00029 0.00026 0.00037
Te1 -0.00127 0.00097 0.00211
Te2 -0.00060 -0.00117 -0.00249
Te3 0.00146 -0.00086 -0.00269
Te4 0.00271 -0.00016 0.00195
Te5 0.00194 -0.00131 -0.00223
Te6 0.03629 0.04584 0.00549
Er1 0.00055 -0.00090 0.00097
Er2 -0.00122 -0.00044 0.00066
Er3 0.00073 0.00039 -0.00189
Er4 0.00045 -0.00058 0.00006
Er5 0.00125 -0.00199 -0.00133
Er6 -0.00014 0.00112 -0.00244

Br17 moved by -0.00295 -0.01471 0.00000
Cl1 -0.00030 0.00020 0.00080
Cl2 -0.00034 -0.00162 0.00093
Cl3 -0.00033 -0.00087 0.00066
Cl4 0.00000 0.00097 0.00109
Cl5 0.00088 0.00098 0.00047
Cl6 0.00052 -0.00133 -0.00100
Cl7 -0.00095 -0.00055 0.00098
Cl8 -0.00037 0.00064 -0.00034
K1 0.00278 -0.00292 -0.00447
K2 0.00045 -0.00013 -0.00016
Br1 0.00081 -0.00042 -0.00036
Br2 -0.00053 0.00107 -0.00055
Br3 -0.00010 0.00035 -0.00012
Br4 -0.00017 -0.00038 0.00001
Br5 -0.00063 0.00082 0.00002
Br6 -0.00044 -0.00196 0.00024
Br7 -0.00029 0.00003 0.00174
Br8 0.00047 0.00001 0.00024
Br9 0.00042 -0.00105 -0.00039
Br10 -0.00054 -0.00083 -0.00038
Br11 -0.00002 0.00057 0.00046
Br12 -0.00017 0.00059 -0.00053
Br13 0.00128 -0.00244 -0.00434
Br14 0.00023 -0.00031 -0.00124
Br15 -0.00044 -0.00006 0.00125
Br16 0.00060 0.00000 0.00038
Br17 0.05059 0.04953 0.00820
Br18 -0.00316 -0.00020 0.00569
Br19 -0.00020 0.00180 -0.00210
Br20 -0.00035 -0.00176 0.00080
Br21 0.00111 0.00035 -0.00051
Br22 0.00098 -0.00076 -0.00101
Br23 -0.00120 -0.00053 0.00088
Br24 -0.00488 0.00872 0.00132
Br25 -0.01400 -0.00915 -0.00113
Br26 -0.00059 -0.00013 -0.00031
Br27 -0.00136 0.00097 -0.00265
Br28 -0.00099 -0.00168 -0.00067
Br29 0.00093 -0.00052 0.00118
Br30 0.00006 0.00013 -0.00080
Br31 -0.00051 0.00120 0.00046
Br32 0.00002 -0.00115 0.00051
Br33 -0.00013 -0.00091 -0.00017
Br34 -0.00008 -0.00005 -0.00012
Br35 -0.00018 -0.00074 -0.00020
Br36 -0.00036 0.00117 -0.00047
Te1 -0.00048 0.00168 -0.00099
Te2 -0.00319 0.00051 0.00350
Te3 0.00195 -0.00140 0.00201
Te4 0.00236 0.00201 -0.00064
Te5 0.00133 0.00048 -0.00222
Te6 -0.03144 -0.04374 -0.00587
Er1 -0.00107 0.00191 0.00049
Er2 -0.00031 -0.00200 0.00288
Er3 0.00113 -0.00164 -0.00063
Er4 -0.00002 0.00327 -0.00051
Er5 0.00155 0.00240 -0.00087
Er6 -0.00035 -0.00113 -0.00147

Br17 moved by 0.00295 0.00002 0.01471
Cl1 -0.00003 -0.00036 0.00107
Cl2 -0.00039 -0.00057 0.00071
Cl3 -0.00062 -0.00029 0.00043
Cl4 -0.00031 0.00062 0.00165
Cl5 0.00060 0.00063 0.00091
Cl6 0.00078 -0.00171 -0.00074
Cl7 -0.00139 -0.00087 0.00194
Cl8 -0.00019 -0.00027 0.00017
K1 -0.00352 0.00402 0.00824
K2 0.00039 -0.00067 -0.00034
Br1 0.00058 0.00000 -0.00047
Br2 -0.00058 0.00243 -0.00085
Br3 -0.00075 0.00151 0.00021
Br4 -0.00002 -0.00048 0.00029
Br5 -0.00055 0.00085 -0.00008
Br6 -0.00048 -0.00221 -0.00006
Br7 -0.00015 0.00028 0.00135
Br8 0.00029 0.00020 0.00009
Br9 0.00089 -0.00001 0.00106
Br10 -0.00047 -0.00004 -0.00017
Br11 -0.00013 0.00058 0.00006
Br12 0.00005 -0.00055 0.00069
Br13 0.00043 0.00056 -0.00056
Br14 0.00033 -0.00040 -0.00163
Br15 -0.00053 -0.00002 0.00167
Br16 0.00034 0.00030 0.00044
Br17 -0.01852 -0.01488 -0.02106
Br18 -0.00689 -0.00525 0.00039
Br19 0.00056 0.00229 -0.00045
Br20 -0.00035 -0.00136 0.00090
Br21 0.00098 0.00042 -0.00068
Br22 0.00096 -0.00108 -0.00091
Br23 -0.00097 -0.00009 0.00091
Br24 0.00730 -0.00044 -0.00063
Br25 0.00458 0.00010 -0.00054
Br26 -0.00088 0.00020 -0.00023
Br27 -0.00065 0.00080 -0.00161
Br28 -0.00120 -0.00080 -0.00157
Br29 0.00046 0.00001 0.00011
Br30 -0.00028 0.00007 0.00001
Br31 0.00004 0.00138 0.00104
Br32 -0.00002 -0.00102 0.00055
Br33 -0.00026 -0.00057 -0.00015
Br34 -0.00029 0.00065 0.00038
Br35 -0.00004 0.00007 -0.00015
Br36 -0.00034 0.00054 0.00031
Te1 -0.00068 0.00204 0.00047
Te2 -0.00133 -0.00118 -0.00047
Te3 0.00165 -0.00192 -0.00152
Te4 0.00272 0.00164 0.00063
Te5 0.00166 -0.00063 -0.00285
Te6 0.01616 0.01517 0.01453
Er1 -0.00023 0.00055 0.00099
Er2 -0.00118 -0.00120 0.00099
Er3 0.00103 -0.00027 -0.00219
Er4 0.00032 0.00107 0.00026
Er5 0.00139 -0.00023 -0.00077
Er6 -0.00025 0.00040 -0.00271

Br17 moved by -0.00295 -0.00002 -0.01471
Cl1 -0.00029 -0.00011 0.00071
Cl2 -0.00023 -0.00096 0.00096
Cl3 -0.00057 -0.00047 0.00073
Cl4 -0.00006 0.00079 0.00119
Cl5 0.00081 0.00081 0.00036
Cl6 0.00052 -0.00156 -0.00111
Cl7 -0.00113 -0.00101 0.00060
Cl8 -0.00022 0.00019 -0.00038
K1 0.00421 -0.00303 -0.00870
K2 0.00043 -0.00045 -0.00012
Br1 0.00062 -0.00013 -0.00016
Br2 -0.00045 0.00192 -0.00057
Br3 -0.00034 0.00071 0.00006
Br4 -0.00025 -0.00063 0.00015
Br5 -0.00056 0.00094 0.00001
Br6 -0.00026 -0.00136 0.00012
Br7 -0.00040 0.00031 0.00173
Br8 0.00049 0.00040 0.00018
Br9 0.00046 -0.00128 -0.00084
Br10 -0.00051 -0.00009 -0.00006
Br11 -0.00015 0.00072 0.00002
Br12 -0.00024 -0.00014 -0.00011
Br13 0.00070 -0.00142 -0.00238
Br14 0.00049 -0.00031 -0.00179
Br15 -0.00043 -0.00001 0.00107
Br16 0.00039 0.00024 0.00032
Br17 0.01718 0.01532 0.02136
Br18 0.00634 0.00539 0.00097
Br19 -0.00153 -0.00038 0.00062
Br20 -0.00026 -0.00112 0.00026
Br21 0.00083 0.00055 -0.00066
Br22 0.00090 -0.00074 -0.00099
Br23 -0.00108 -0.00028 0.00080
Br24 -0.00642 0.00154 0.00219
Br25 -0.00578 -0.00225 0.00037
Br26 -0.00084 0.00010 -0.00037
Br27 -0.00105 0.00081 -0.00235
Br28 -0.00099 -0.00109 -0.00089
Br29 0.00039 0.00051 0.00003
Br30 -0.00022 0.00000 -0.00052
Br31 -0.00027 0.00119 0.00073
Br32 -0.00005 -0.00095 0.00069
Br33 0.00005 -0.00013 -0.00019
Br34 -0.00008 -0.00010 0.00008
Br35 -0.00015 -0.00012 0.00011
Br36 -0.00031 0.00089 -0.00042
Te1 -0.00107 0.00062 0.00068
Te2 -0.00245 0.00056 0.00147
Te3 0.00177 -0.00037 0.00085
Te4 0.00234 0.00019 0.00068
Te5 0.00160 -0.00021 -0.00160
Te6 -0.01337 -0.01409 -0.01529
Er1 -0.00028 0.00046 0.00048
Er2 -0.00033 -0.00123 0.00257
Er3 0.00082 -0.00097 -0.00032
Er4 0.00011 0.00162 -0.00072
Er5 0.00141 0.00064 -0.00143
Er6 -0.00024 -0.00041 -0.00119

Br18 moved by 0.01500 0.00000 0.00003
Cl1 -0.00018 -0.00025 0.00084
Cl2 -0.00032 -0.00078 0.00088
Cl3 -0.00058 -0.00045 0.00066
Cl4 -0.00019 0.00067 0.00104
Cl5 0.00062 0.00067 0.00037
Cl6 0.00062 -0.00171 -0.00102
Cl7 -0.00125 -0.00102 0.00106
Cl8 -0.00027 0.00016 -0.00039
K1 0.00020 0.00075 -0.00032
K2 0.00041 -0.00058 -0.00018
Br1 0.00059 -0.00007 -0.00025
Br2 -0.00049 0.00222 -0.00069
Br3 -0.00056 0.00096 0.00011
Br4 -0.00024 -0.00071 0.00031
Br5 -0.00062 0.00122 0.00000
Br6 -0.00034 -0.00159 0.00006
Br7 -0.00046 0.00034 0.00174
Br8 0.00046 0.00041 0.00015
Br9 0.00134 -0.00002 0.00067
Br10 -0.00049 0.00001 -0.00007
Br11 -0.00017 0.00069 0.00010
Br12 -0.00008 -0.00062 0.00050
Br13 0.00050 -0.00049 -0.00129
Br14 0.00048 -0.00034 -0.00179
Br15 -0.00044 0.00000 0.00113
Br16 0.00034 0.00030 0.00033
Br17 0.00307 0.00239 -0.00726
Br18 -0.02022 -0.00425 0.00973
Br19 -0.00079 0.00048 -0.00300
Br20 -0.00024 -0.00082 0.00010
Br21 0.00087 0.00051 -0.00068
Br22 0.00061 -0.00181 -0.00126
Br23 -0.00102 -0.00017 0.00078
Br24 -0.00063 0.00013 0.00494
Br25 0.00031 0.00082 0.00800
Br26 -0.00089 0.00017 -0.00036
Br27 -0.00088 0.00073 -0.00210
Br28 -0.00107 -0.00252 -0.00133
Br29 0.00037 0.00032 0.00000
Br30 -0.00024 0.00005 -0.00030
Br31 -0.00022 0.00130 0.00081
Br32 0.00007 -0.00104 0.00073
Br33 0.00108 0.00055 -0.00012
Br34 -0.00005 -0.00016 0.00020
Br35 -0.00010 0.00004 0.00005
Br36 -0.00035 0.00081 -0.00017
Te1 -0.00112 0.00093 0.00072
Te2 -0.00150 0.00003 0.00041
Te3 0.00155 0.00048 -0.00007
Te4 0.00345 0.00033 0.00021
Te5 0.00168 -0.00042 -0.00163
Te6 0.01541 0.00140 -0.01118
Er1 -0.00020 0.00038 0.00068
Er2 -0.00051 -0.00160 0.00234
Er3 0.00095 -0.00050 -0.00073
Er4 0.00051 0.00143 -0.00045
Er5 0.00133 0.00012 -0.00127
Er6 -0.00009 0.00011 -0.00176

Br18 moved by -0.01500 0.00000 -0.00003
Cl1 -0.00015 -0.00022 0.00093
Cl2 -0.00030 -0.00074 0.00079
Cl3 -0.00061 -0.00030 0.00050
Cl4 -0.00018 0.00074 0.00178
Cl5 0.00079 0.00077 0.00090
Cl6 0.00067 -0.00155 -0.00084
Cl7 -0.00127 -0.00086 0.00147
Cl8 -0.00012 -0.00025 0.00016
K1 0.00070 0.00009 -0.00049
K2 0.00041 -0.00053 -0.00028
Br1 0.00061 -0.00006 -0.00038
Br2 -0.00053 0.00214 -0.00073
Br3 -0.00053 0.00126 0.00016
Br4 -0.00003 -0.00041 0.00013
Br5 -0.00051 0.00057 -0.00007
Br6 -0.00039 -0.00198 0.00001
Br7 -0.00009 0.00025 0.00134
Br8 0.00032 0.00019 0.00012
Br9 0.00000 -0.00127 -0.00042
Br10 -0.00050 -0.00013 -0.00016
Br11 -0.00012 0.00061 -0.00003
Br12 -0.00011 -0.00009 0.00008
Br13 0.00063 -0.00036 -0.00163
Br14 0.00034 -0.00037 -0.00163
Br15 -0.00052 -0.00003 0.00160
Br16 0.00039 0.00024 0.00043
Br17 -0.00459 -0.00185 0.00777
Br18 0.01945 0.00436 -0.00797
Br19 -0.00023 0.00136 0.00304
Br20 -0.00037 -0.00165 0.00104
Br21 0.00094 0.00046 -0.00067
Br22 0.00122 -0.00002 -0.00064
Br23 -0.00103 -0.00020 0.00093
Br24 0.00150 0.00091 -0.00333
Br25 -0.00136 -0.00284 -0.00805
Br26 -0.00083 0.00013 -0.00024
Br27 -0.00082 0.00087 -0.00187
Br28 -0.00112 0.00064 -0.00112
Br29 0.00048 0.00020 0.00014
Br30 -0.00026 0.00001 -0.00021
Br31 -0.00001 0.00127 0.00096
Br32 -0.00014 -0.00093 0.00051
Br33 -0.00128 -0.00119 -0.00024
Br34 -0.00031 0.00069 0.00026
Br35 -0.00009 -0.00008 -0.00008
Br36 -0.00029 0.00062 0.00006
Te1 -0.00063 0.00171 0.00043
Te2 -0.00225 -0.00067 0.00057
Te3 0.00185 -0.00270 -0.00059
Te4 0.00166 0.00149 0.00109
Te5 0.00160 -0.00042 -0.00280
Te6 -0.01251 -0.00035 0.01012
Er1 -0.00031 0.00061 0.00079
Er2 -0.00103 -0.00081 0.00121
Er3 0.00091 -0.00074 -0.00177
Er4 -0.00009 0.00124 -0.00002
Er5 0.00146 0.00028 -0.00093
Er6 -0.00041 -0.00012 -0.00211

Br18 moved by 0.00295 0.01471 0.00000
Cl1 -0.00017 -0.00030 0.00087
Cl2 -0.00026 -0.00058 0.00083
Cl3 -0.00069 -0.00010 0.00057
Cl4 -0.00016 0.00068 0.00154
Cl5 0.00074 0.00075 0.00071
Cl6 0.00065 -0.00159 -0.00089
Cl7 -0.00132 -0.00100 0.00134
Cl8 0.00005 -0.00009 -0.00030
K1 0.00045 0.00109 0.00002
K2 0.00041 -0.00059 -0.00025
Br1 0.00056 0.00003 -0.00027
Br2 -0.00049 0.00229 -0.00071
Br3 -0.00045 0.00124 0.00021
Br4 -0.00011 -0.00058 0.00027
Br5 0.00033 0.00093 -0.00104
Br6 -0.00037 -0.00182 -0.00002
Br7 -0.00009 0.00018 0.00131
Br8 0.00035 0.00035 0.00012
Br9 0.00158 -0.00012 0.00071
Br10 -0.00048 0.00011 -0.00004
Br11 -0.00008 0.00055 0.00000
Br12 -0.00012 -0.00041 0.00052
Br13 0.00052 -0.00051 -0.00134
Br14 0.00041 -0.00035 -0.00182
Br15 -0.00049 -0.00001 0.00144
Br16 0.00034 0.00030 0.00039
Br17 0.00231 0.00051 -0.00705
Br18 -0.00851 -0.02249 0.00123
Br19 -0.00045 0.00077 0.00193
Br20 -0.00025 -0.00119 0.00052
Br21 0.00079 0.00057 -0.00072
Br22 0.00049 0.00224 -0.00002
Br23 -0.00100 -0.00013 0.00086
Br24 -0.00015 0.00067 -0.00581
Br25 0.00119 -0.00015 0.00542
Br26 -0.00087 0.00015 -0.00026
Br27 -0.00075 0.00082 -0.00182
Br28 -0.00205 0.00323 -0.00057
Br29 0.00039 0.00032 -0.00003
Br30 -0.00027 -0.00003 -0.00018
Br31 -0.00004 0.00131 0.00099
Br32 -0.00027 -0.00063 0.00036
Br33 0.00084 0.00083 -0.00054
Br34 -0.00026 0.00044 0.00029
Br35 -0.00007 0.00015 0.00005
Br36 -0.00029 0.00057 -0.00001
Te1 -0.00051 0.00126 0.00093
Te2 -0.00248 -0.00026 0.00002
Te3 0.00184 -0.00146 -0.00085
Te4 0.00233 0.00142 0.00155
Te5 0.00165 -0.00052 -0.00234
Te6 0.00476 0.01160 0.00425
Er1 -0.00025 0.00006 0.00066
Er2 -0.00085 -0.00038 0.00156
Er3 0.00084 -0.00056 -0.00147
Er4 -0.00034 0.00067 -0.00011
Er5 0.00146 -0.00025 -0.00124
Er6 -0.00032 0.00002 -0.00177

Br18 moved by -0.00295 -0.01471 0.00000
Cl1 -0.00016 -0.00018 0.00090
Cl2 -0.00036 -0.00095 0.00084
Cl3 -0.00050 -0.00065 0.00060
Cl4 -0.00020 0.00073 0.00128
Cl5 0.00067 0.00069 0.00056
Cl6 0.00064 -0.00168 -0.00097
Cl7 -0.00121 -0.00088 0.00120
Cl8 -0.00044 -0.00002 0.00007
K1 0.00046 -0.00024 -0.00083
K2 0.00042 -0.00053 -0.00021
Br1 0.00064 -0.00016 -0.00036
Br2 -0.00053 0.00206 -0.00071
Br3 -0.00064 0.00098 0.00005
Br4 -0.00016 -0.00053 0.00017
Br5 -0.00144 0.00086 0.00094
Br6 -0.00036 -0.00175 0.00009
Br7 -0.00046 0.00041 0.00176
Br8 0.00043 0.00024 0.00015
Br9 -0.00024 -0.00117 -0.00046
Br10 -0.00051 -0.00023 -0.00019
Br11 -0.00020 0.00074 0.00007
Br12 -0.00007 -0.00030 0.00006
Br13 0.00062 -0.00033 -0.00158
Br14 0.00040 -0.00036 -0.00160
Br15 -0.00047 -0.00002 0.00129
Br16 0.00039 0.00024 0.00037
Br17 -0.00383 0.00012 0.00748
Br18 0.00774 0.02269 0.00069
Br19 -0.00058 0.00108 -0.00188
Br20 -0.00035 -0.00129 0.00063
Br21 0.00102 0.00041 -0.00063
Br22 0.00140 -0.00421 -0.00192
Br23 -0.00105 -0.00024 0.00085
Br24 0.00108 0.00035 0.00752
Br25 -0.00224 -0.00195 -0.00549
Br26 -0.00085 0.00014 -0.00034
Br27 -0.00095 0.00079 -0.00214
Br28 -0.00019 -0.00498 -0.00185
Br29 0.00047 0.00020 0.00016
Br30 -0.00023 0.00009 -0.00033
Br31 -0.00019 0.00125 0.00077
Br32 0.00020 -0.00134 0.00088
Br33 -0.00101 -0.00149 0.00017
Br34 -0.00010 0.00009 0.00017
Br35 -0.00012 -0.00019 -0.00009
Br36 -0.00035 0.00085 -0.00010
Te1 -0.00124 0.00140 0.00022
Te2 -0.00128 -0.00037 0.00095
Te3 0.00156 -0.00077 0.00019
Te4 0.00274 0.00039 -0.00021
Te5 0.00162 -0.00032 -0.00210
Te6 -0.00194 -0.01056 -0.00545
Er1 -0.00027 0.00094 0.00080
Er2 -0.00068 -0.00203 0.00198
Er3 0.00102 -0.00068 -0.00103
Er4 0.00076 0.00200 -0.00036
Er5 0.00133 0.00065 -0.00097
Er6 -0.00018 -0.00004 -0.00210

Br18 moved by 0.00295 0.00002 0.01471
Cl1 0.00038 -0.00050 0.00166
Cl2 -0.00073 -0.00084 0.00032
Cl3 -0.00040 -0.00050 -0.00009
Cl4 -0.00062 0.00062 0.00392
Cl5 0.00041 0.00064 0.00197
Cl6 0.00114 -0.00163 -0.00009
Cl7 -0.00178 -0.00093 0.00291
Cl8 -0.00132 0.00041 0.00376
K1 0.00008 0.00078 -0.00056
K2 0.00038 -0.00052 -0.00067
Br1 0.00071 -0.00016 -0.00114
Br2 -0.00084 0.00260 -0.00132
Br3 -0.00066 0.00199 0.00013
Br4 0.00021 -0.00019 0.00049
Br5 0.00001 -0.00056 0.00029
Br6 -0.00041 -0.00258 -0.00021
Br7 0.00046 -0.00020 0.00064
Br8 0.00008 -0.00024 0.00000
Br9 0.00152 0.00130 0.00074
Br10 -0.00050 -0.00038 -0.00048
Br11 0.00015 0.00033 0.00051
Br12 -0.00017 -0.00010 0.00117
Br13 0.00097 -0.00031 -0.00229
Br14 0.00011 -0.00049 -0.00112
Br15 -0.00075 -0.00009 0.00284
Br16 0.00046 0.00017 0.00068
Br17 -0.00543 -0.00320 -0.00053
Br18 0.00519 -0.00236 -0.14338
Br19 -0.00011 0.00259 0.01258
Br20 -0.00055 -0.00260 0.00248
Br21 0.00141 0.00015 -0.00057
Br22 0.00171 0.00032 -0.00026
Br23 -0.00094 -0.00009 0.00118
Br24 0.00375 -0.00597 0.00786
Br25 0.00513 0.00306 0.00469
Br26 -0.00065 0.00008 0.00007
Br27 -0.00009 0.00091 -0.00054
Br28 -0.00198 -0.00093 -0.00235
Br29 0.00044 0.00014 0.00002
Br30 0.00021 0.00037 0.00008
Br31 0.00017 0.00179 0.00120
Br32 0.00046 -0.00187 0.00120
Br33 0.00083 -0.00295 0.00094
Br34 -0.00108 0.00267 0.00072
Br35 -0.00003 -0.00028 -0.00055
Br36 -0.00057 0.00045 0.00110
Te1 -0.00129 0.00338 -0.00050
Te2 -0.00302 -0.00321 0.00117
Te3 0.00290 -0.00781 -0.00460
Te4 0.00175 0.00656 -0.00081
Te5 0.00145 -0.00053 -0.00555
Te6 -0.01077 0.00855 0.11786
Er1 0.00000 0.00151 0.00156
Er2 -0.00094 -0.00254 -0.00079
Er3 0.00045 -0.00010 -0.00496
Er4 0.00079 0.00241 0.00225
Er5 0.00140 0.00013 0.00048
Er6 0.00051 0.00076 -0.00611

Br18 moved by -0.00295 -0.00002 -0.01471
Cl1 -0.00070 0.00002 0.00012
Cl2 0.00010 -0.00069 0.00135
Cl3 -0.00079 -0.00025 0.00124
Cl4 0.00026 0.00078 -0.00106
Cl5 0.00100 0.00080 -0.00068
Cl6 0.00016 -0.00164 -0.00176
Cl7 -0.00075 -0.00095 -0.00036
Cl8 0.00095 -0.00054 -0.00407
K1 0.00082 0.00007 -0.00024
K2 0.00044 -0.00060 0.00020
Br1 0.00049 0.00002 0.00050
Br2 -0.00018 0.00175 -0.00011
Br3 -0.00043 0.00024 0.00014
Br4 -0.00047 -0.00092 -0.00005
Br5 -0.00115 0.00239 -0.00038
Br6 -0.00032 -0.00100 0.00027
Br7 -0.00101 0.00079 0.00243
Br8 0.00070 0.00083 0.00027
Br9 -0.00018 -0.00259 -0.00047
Br10 -0.00049 0.00025 0.00024
Br11 -0.00044 0.00096 -0.00043
Br12 -0.00002 -0.00060 -0.00057
Br13 0.00016 -0.00054 -0.00064
Br14 0.00070 -0.00023 -0.00229
Br15 -0.00021 0.00006 -0.00009
Br16 0.00027 0.00037 0.00008
Br17 0.00393 0.00379 0.00083
Br18 -0.00494 0.00237 0.13657
Br19 -0.00092 -0.00071 -0.01215
Br20 -0.00006 0.00012 -0.00131
Br21 0.00041 0.00082 -0.00078
Br22 0.00016 -0.00212 -0.00162
Br23 -0.00111 -0.00028 0.00053
Br24 -0.00279 0.00685 -0.00604
Br25 -0.00610 -0.00503 -0.00466
Br26 -0.00107 0.00021 -0.00067
Br27 -0.00160 0.00070 -0.00340
Br28 -0.00021 -0.00100 -0.00012
Br29 0.00041 0.00038 0.00011
Br30 -0.00072 -0.00031 -0.00058
Br31 -0.00040 0.00078 0.00057
Br32 -0.00052 -0.00011 0.00005
Br33 -0.00108 0.00221 -0.00129
Br34 0.00070 -0.00209 -0.00025
Br35 -0.00016 0.00024 0.00051
Br36 -0.00008 0.00097 -0.00119
Te1 -0.00047 -0.00070 0.00164
Te2 -0.00078 0.00256 -0.00021
Te3 0.00052 0.00547 0.00389
Te4 0.00335 -0.00468 0.00209
Te5 0.00181 -0.00032 0.00108
Te6 0.01244 -0.00722 -0.11072
Er1 -0.00051 -0.00050 -0.00008
Er2 -0.00058 0.00013 0.00430
Er3 0.00140 -0.00114 0.00242
Er4 -0.00035 0.00030 -0.00269
Er5 0.00139 0.00028 -0.00266
Er6 -0.00100 -0.00076 0.00218

Br19 moved by 0.01500 0.00000 0.00003
Cl1 -0.00022 -0.00012 0.00088
Cl2 -0.00030 -0.00083 0.00088
Cl3 -0.00057 -0.00040 0.00064
Cl4 -0.00050 0.00075 0.00211
Cl5 0.00081 0.00084 0.00060
Cl6 0.00060 -0.00149 -0.00090
Cl7 0.00022 -0.00074 0.00113
Cl8 -0.00022 -0.00002 -0.00008
K1 0.00804 -0.00031 -0.00128
K2 0.00042 -0.00052 -0.00015
Br1 0.00060 -0.00016 -0.00014
Br2 -0.00037 0.00203 -0.00052
Br3 -0.00053 0.00102 0.00012
Br4 -0.00123 0.00205 0.00127
Br5 -0.00053 0.00092 -0.00004
Br6 0.00079 -0.00020 -0.00010
Br7 -0.00031 0.00032 0.00160
Br8 0.00070 0.00043 0.00027
Br9 0.00069 -0.00066 0.00014
Br10 -0.00053 -0.00023 -0.00008
Br11 -0.00019 0.00069 -0.00009
Br12 0.00438 -0.00952 0.00144
Br13 0.00058 -0.00040 -0.00153
Br14 0.00053 -0.00024 -0.00173
Br15 -0.00038 -0.00007 0.00107
Br16 0.00041 0.00022 0.00032
Br17 -0.00087 0.00003 0.00123
Br18 -0.00063 0.00019 0.00125
Br19 -0.02772 0.01134 0.00238
Br20 -0.00027 -0.00116 0.00036
Br21 0.00112 0.00038 -0.00056
Br22 0.00080 -0.00098 -0.00104
Br23 -0.00107 -0.00027 0.00082
Br24 0.00088 -0.00157 -0.00296
Br25 0.00023 -0.00001 -0.00402
Br26 -0.00084 0.00008 -0.00037
Br27 -0.00157 0.00094 -0.00284
Br28 -0.00109 -0.00080 -0.00123
Br29 0.00038 0.00017 0.00019
Br30 -0.00026 0.00002 -0.00032
Br31 -0.00020 0.00123 0.00082
Br32 0.00031 -0.00150 0.00078
Br33 0.00003 -0.00005 -0.00025
Br34 0.00057 -0.00198 -0.00017
Br35 -0.00013 -0.00016 -0.00001
Br36 -0.00032 0.00072 -0.00007
Te1 -0.00180 0.00126 -0.00048
Te2 -0.00171 -0.00009 0.00067
Te3 0.00816 -0.00206 -0.00054
Te4 0.00244 0.00044 0.00093
Te5 0.00160 -0.00019 -0.00169
Te6 0.00775 0.00081 0.00415
Er1 -0.00022 0.00113 0.00066
Er2 -0.00080 -0.00123 0.00190
Er3 0.00094 -0.00158 -0.00150
Er4 0.00017 0.00121 -0.00051
Er5 0.00134 0.00053 -0.00126
Er6 -0.00012 -0.00018 -0.00216

Br19 moved by -0.01500 0.00000 -0.00003
Cl1 -0.00010 -0.00036 0.00090
Cl2 -0.00033 -0.00070 0.00078
Cl3 -0.00062 -0.00035 0.00052
Cl4 0.00013 0.00066 0.00073
Cl5 0.00059 0.00060 0.00068
Cl6 0.00070 -0.00177 -0.00095
Cl7 -0.00275 -0.00111 0.00146
Cl8 -0.00020 -0.00006 -0.00012
K1 -0.00687 0.00104 0.00038
K2 0.00040 -0.00060 -0.00032
Br1 0.00060 0.00002 -0.00050
Br2 -0.00066 0.00232 -0.00091
Br3 -0.00057 0.00120 0.00015
Br4 0.00096 -0.00314 -0.00084
Br5 -0.00058 0.00087 -0.00004
Br6 -0.00153 -0.00342 0.00018
Br7 -0.00024 0.00027 0.00147
Br8 0.00007 0.00016 0.00000
Br9 0.00067 -0.00061 0.00013
Br10 -0.00046 0.00010 -0.00015
Br11 -0.00009 0.00060 0.00017
Br12 -0.00462 0.00901 -0.00090
Br13 0.00055 -0.00044 -0.00140
Br14 0.00028 -0.00048 -0.00168
Br15 -0.00058 0.00003 0.00167
Br16 0.00033 0.00032 0.00044
Br17 -0.00057 0.00060 -0.00095
Br18 -0.00006 -0.00007 0.00026
Br19 0.02644 -0.00956 -0.00210
Br20 -0.00033 -0.00132 0.00080
Br21 0.00070 0.00059 -0.00079
Br22 0.00105 -0.00085 -0.00085
Br23 -0.00098 -0.00010 0.00090
Br24 0.00000 0.00260 0.00455
Br25 -0.00130 -0.00205 0.00376
Br26 -0.00088 0.00021 -0.00023
Br27 -0.00013 0.00067 -0.00112
Br28 -0.00111 -0.00109 -0.00123
Br29 0.00048 0.00035 -0.00006
Br30 -0.00024 0.00005 -0.00019
Br31 -0.00003 0.00135 0.00095
Br32 -0.00038 -0.00048 0.00046
Br33 -0.00025 -0.00065 -0.00009
Br34 -0.00092 0.00249 0.00064
Br35 -0.00006 0.00012 -0.00003
Br36 -0.00033 0.00071 -0.00003
Te1 0.00005 0.00143 0.00162
Te2 -0.00207 -0.00055 0.00031
Te3 -0.00477 -0.00016 -0.00012
Te4 0.00262 0.00140 0.00039
Te5 0.00166 -0.00065 -0.00276
Te6 -0.00495 0.00022 -0.00473
Er1 -0.00029 -0.00011 0.00082
Er2 -0.00072 -0.00120 0.00163
Er3 0.00091 0.00033 -0.00104
Er4 0.00026 0.00148 0.00007
Er5 0.00146 -0.00013 -0.00093
Er6 -0.00036 0.00018 -0.00178

Br19 moved by 0.00295 0.01471 0.00000
Cl1 0.00012 -0.00102 0.00104
Cl2 -0.00035 -0.00038 0.00071
Cl3 -0.00072 -0.00018 0.00043
Cl4 -0.00072 -0.00016 0.00069
Cl5 0.00036 0.00024 0.00092
Cl6 0.00092 -0.00220 -0.00070
Cl7 -0.00219 -0.00265 0.00161
Cl8 -0.00030 -0.00031 0.00031
K1 0.00147 0.00210 0.00039
K2 0.00036 -0.00080 -0.00053
Br1 0.00037 0.00018 -0.00076
Br2 -0.00071 0.00266 -0.00106
Br3 -0.00065 0.00154 0.00018
Br4 0.00169 0.00446 0.00107
Br5 -0.00050 0.00082 -0.00008
Br6 0.00153 0.00249 -0.00004
Br7 -0.00023 0.00030 0.00140
Br8 0.00117 0.00187 0.00042
Br9 0.00067 -0.00041 0.00022
Br10 -0.00016 0.00101 0.00005
Br11 0.00002 0.00059 0.00033
Br12 -0.00723 0.00659 -0.00177
Br13 0.00044 -0.00045 -0.00119
Br14 0.00092 0.00004 -0.00238
Br15 -0.00097 -0.00002 0.00280
Br16 -0.00004 0.00071 0.00058
Br17 -0.00124 -0.00051 0.00179
Br18 -0.00084 0.00002 0.00260
Br19 0.00458 -0.03485 0.00208
Br20 -0.00038 -0.00135 0.00131
Br21 0.00014 0.00094 -0.00074
Br22 0.00129 -0.00074 -0.00068
Br23 -0.00076 0.00035 0.00112
Br24 -0.00196 0.00292 0.00756
Br25 -0.00172 -0.00209 -0.00267
Br26 -0.00115 0.00050 -0.00006
Br27 0.00097 -0.00009 -0.00004
Br28 -0.00114 -0.00136 -0.00121
Br29 0.00006 0.00055 0.00009
Br30 -0.00027 0.00006 -0.00008
Br31 0.00017 0.00151 0.00113
Br32 -0.00044 0.00003 0.00039
Br33 -0.00020 -0.00079 -0.00006
Br34 -0.00277 0.00789 0.00094
Br35 0.00000 0.00075 0.00026
Br36 -0.00029 0.00039 0.00014
Te1 -0.00080 -0.00262 0.00042
Te2 -0.00223 -0.00135 -0.00025
Te3 0.00232 0.00327 0.00118
Te4 0.00245 0.00184 -0.00007
Te5 0.00215 -0.00167 -0.00456
Te6 0.00559 0.00865 -0.01152
Er1 -0.00059 -0.00177 0.00002
Er2 -0.00071 -0.00111 0.00123
Er3 0.00078 0.00244 -0.00249
Er4 0.00044 0.00119 0.00065
Er5 0.00157 -0.00147 -0.00081
Er6 -0.00029 0.00143 -0.00233

Br19 moved by -0.00295 -0.01471 0.00000
Cl1 -0.00043 0.00054 0.00074
Cl2 -0.00027 -0.00115 0.00095
Cl3 -0.00046 -0.00058 0.00073
Cl4 0.00035 0.00156 0.00216
Cl5 0.00104 0.00120 0.00036
Cl6 0.00038 -0.00106 -0.00115
Cl7 -0.00035 0.00075 0.00094
Cl8 -0.00012 0.00023 -0.00051
K1 -0.00059 -0.00126 -0.00118
K2 0.00046 -0.00031 0.00006
Br1 0.00083 -0.00032 0.00012
Br2 -0.00032 0.00169 -0.00037
Br3 -0.00044 0.00069 0.00009
Br4 -0.00190 -0.00536 -0.00060
Br5 -0.00062 0.00097 0.00000
Br6 -0.00232 -0.00615 0.00014
Br7 -0.00032 0.00029 0.00167
Br8 -0.00040 -0.00129 -0.00016
Br9 0.00069 -0.00085 0.00006
Br10 -0.00082 -0.00114 -0.00029
Br11 -0.00031 0.00070 -0.00025
Br12 0.00686 -0.00717 0.00230
Br13 0.00069 -0.00040 -0.00174
Br14 -0.00011 -0.00076 -0.00103
Br15 0.00001 -0.00002 -0.00004
Br16 0.00077 -0.00017 0.00019
Br17 -0.00020 0.00115 -0.00151
Br18 0.00015 0.00010 -0.00106
Br19 -0.00523 0.03604 -0.00220
Br20 -0.00023 -0.00114 -0.00014
Br21 0.00168 0.00003 -0.00061
Br22 0.00057 -0.00108 -0.00121
Br23 -0.00128 -0.00072 0.00060
Br24 0.00291 -0.00191 -0.00605
Br25 0.00063 -0.00001 0.00247
Br26 -0.00057 -0.00021 -0.00053
Br27 -0.00265 0.00169 -0.00390
Br28 -0.00105 -0.00054 -0.00124
Br29 0.00080 -0.00002 0.00004
Br30 -0.00023 0.00001 -0.00043
Br31 -0.00040 0.00107 0.00064
Br32 0.00037 -0.00202 0.00086
Br33 -0.00002 0.00009 -0.00028
Br34 0.00235 -0.00721 -0.00045
Br35 -0.00019 -0.00079 -0.00031
Br36 -0.00036 0.00103 -0.00024
Te1 -0.00096 0.00529 0.00075
Te2 -0.00155 0.00070 0.00122
Te3 0.00094 -0.00505 -0.00154
Te4 0.00261 0.00002 0.00137
Te5 0.00111 0.00083 0.00007
Te6 -0.00286 -0.00770 0.01085
Er1 0.00008 0.00277 0.00147
Er2 -0.00081 -0.00133 0.00230
Er3 0.00107 -0.00367 -0.00004
Er4 -0.00001 0.00151 -0.00109
Er5 0.00122 0.00187 -0.00137
Er6 -0.00019 -0.00143 -0.00162

Br19 moved by 0.00295 0.00002 0.01471
Cl1 0.00038 -0.00092 0.00155
Cl2 -0.00057 -0.00086 0.00052
Cl3 -0.00045 -0.00056 0.00021
Cl4 -0.00062 -0.00030 0.01045
Cl5 0.00043 0.00057 0.00221
Cl6 0.00119 -0.00180 -0.00005
Cl7 -0.00159 -0.00120 0.00277
Cl8 -0.00094 -0.00024 0.00219
K1 0.00151 0.00162 0.00312
K2 0.00035 -0.00067 -0.00084
Br1 0.00056 -0.00010 -0.00110
Br2 -0.00070 0.00207 -0.00113
Br3 -0.00069 0.00174 0.00021
Br4 0.00130 0.00093 -0.00074
Br5 -0.00047 0.00064 -0.00013
Br6 -0.00074 -0.00285 -0.00041
Br7 -0.00014 0.00007 0.00142
Br8 -0.00028 -0.00002 -0.00020
Br9 0.00083 0.00003 0.00043
Br10 -0.00033 0.00012 -0.00063
Br11 0.00028 0.00040 0.00100
Br12 0.00325 -0.00593 -0.00166
Br13 0.00045 -0.00052 -0.00098
Br14 0.00032 -0.00048 -0.00190
Br15 -0.00103 -0.00001 0.00328
Br16 0.00021 0.00044 0.00074
Br17 0.00139 0.00198 -0.00059
Br18 -0.00334 0.00254 0.01361
Br19 -0.00352 0.00455 -0.03690
Br20 -0.00049 -0.00196 0.00221
Br21 0.00078 0.00058 -0.00094
Br22 0.00157 -0.00060 -0.00029
Br23 -0.00080 0.00022 0.00119
Br24 -0.00256 0.00472 0.00510
Br25 -0.00536 -0.00364 -0.00044
Br26 -0.00091 0.00031 0.00008
Br27 0.00021 0.00059 -0.00055
Br28 -0.00121 -0.00238 -0.00091
Br29 0.00038 0.00042 -0.00063
Br30 -0.00022 0.00014 0.00037
Br31 0.00039 0.00161 0.00136
Br32 -0.00049 -0.00075 0.00036
Br33 -0.00033 -0.00183 0.00025
Br34 -0.00348 0.00935 0.00076
Br35 0.00008 0.00011 -0.00054
Br36 -0.00052 0.00009 0.00116
Te1 -0.00008 0.00233 0.00196
Te2 -0.00251 -0.00214 -0.00090
Te3 0.00404 -0.00974 0.00662
Te4 0.00232 0.00399 -0.00186
Te5 0.00181 -0.00122 -0.00588
Te6 0.00781 -0.00435 0.00397
Er1 0.00015 -0.00030 0.00194
Er2 -0.00068 -0.00160 -0.00052
Er3 -0.00005 0.00036 -0.00524
Er4 0.00051 0.00268 0.00113
Er5 0.00164 0.00009 0.00032
Er6 0.00100 0.00168 -0.00652

Br19 moved by -0.00295 -0.00002 -0.01471
Cl1 -0.00072 0.00045 0.00021
Cl2 -0.00004 -0.00067 0.00116
Cl3 -0.00074 -0.00019 0.00096
Cl4 0.00027 0.00166 -0.00728
Cl5 0.00099 0.00088 -0.00094
Cl6 0.00010 -0.00146 -0.00181
Cl7 -0.00091 -0.00067 -0.00025
Cl8 0.00054 0.00015 -0.00242
K1 -0.00065 -0.00079 -0.00396
K2 0.00048 -0.00044 0.00038
Br1 0.00064 -0.00004 0.00047
Br2 -0.00031 0.00228 -0.00029
Br3 -0.00040 0.00048 0.00005
Br4 -0.00156 -0.00207 0.00116
Br5 -0.00065 0.00115 0.00006
Br6 0.00002 -0.00068 0.00048
Br7 -0.00041 0.00053 0.00166
Br8 0.00107 0.00062 0.00048
Br9 0.00053 -0.00131 -0.00015
Br10 -0.00066 -0.00024 0.00041
Br11 -0.00056 0.00089 -0.00094
Br12 -0.00347 0.00523 0.00223
Br13 0.00069 -0.00033 -0.00194
Br14 0.00050 -0.00022 -0.00152
Br15 0.00007 -0.00002 -0.00056
Br16 0.00052 0.00010 0.00002
Br17 -0.00288 -0.00138 0.00092
Br18 0.00274 -0.00251 -0.01251
Br19 0.00254 -0.00285 0.03800
Br20 -0.00012 -0.00051 -0.00107
Br21 0.00102 0.00039 -0.00040
Br22 0.00027 -0.00123 -0.00160
Br23 -0.00125 -0.00059 0.00052
Br24 0.00355 -0.00381 -0.00358
Br25 0.00434 0.00159 0.00031
Br26 -0.00081 -0.00002 -0.00068
Br27 -0.00193 0.00101 -0.00344
Br28 -0.00098 0.00052 -0.00154
Br29 0.00047 0.00010 0.00077
Br30 -0.00028 -0.00008 -0.00089
Br31 -0.00063 0.00096 0.00040
Br32 0.00041 -0.00121 0.00088
Br33 0.00012 0.00115 -0.00060
Br34 0.00309 -0.00878 -0.00029
Br35 -0.00027 -0.00015 0.00051
Br36 -0.00013 0.00134 -0.00128
Te1 -0.00168 0.00029 -0.00082
Te2 -0.00125 0.00153 0.00188
Te3 -0.00067 0.00774 -0.00710
Te4 0.00275 -0.00220 0.00320
Te5 0.00146 0.00038 0.00146
Te6 -0.00519 0.00558 -0.00558
Er1 -0.00067 0.00130 -0.00048
Er2 -0.00085 -0.00081 0.00408
Er3 0.00189 -0.00164 0.00278
Er4 -0.00009 -0.00001 -0.00161
Er5 0.00115 0.00031 -0.00254
Er6 -0.00148 -0.00169 0.00263

Br20 moved by 0.01500 0.00000 0.00003
Cl1 -0.00014 -0.00019 0.00093
Cl2 -0.00036 -0.00088 0.00083
Cl3 -0.00079 -0.00042 0.00109
Cl4 -0.00017 0.00072 0.00148
Cl5 0.00065 0.00084 0.00084
Cl6 0.00083 -0.00156 -0.00072
Cl7 -0.00130 -0.00097 0.00134
Cl8 -0.00022 0.00012 -0.00006
K1 0.00046 0.00040 -0.00033
K2 0.00578 -0.00009 -0.00092
Br1 0.00071 -0.00017 -0.00039
Br2 -0.00057 0.00207 -0.00066
Br3 0.00038 -0.00015 0.00011
Br4 -0.00010 -0.00057 0.00021
Br5 -0.00148 -0.00102 0.00088
Br6 -0.00035 -0.00171 0.00002
Br7 0.00208 0.00021 0.00092
Br8 0.00040 0.00031 0.00014
Br9 0.00096 -0.00077 0.00025
Br10 -0.00051 -0.00010 -0.00008
Br11 0.00347 0.00909 0.00123
Br12 -0.00014 -0.00040 0.00017
Br13 0.00067 -0.00051 -0.00149
Br14 0.00043 -0.00037 -0.00178
Br15 -0.00083 -0.00017 0.00194
Br16 0.00005 0.00067 0.00124
Br17 -0.00069 0.00035 0.00011
Br18 -0.00027 0.00009 0.00045
Br19 -0.00048 0.00085 -0.00012
Br20 -0.02497 -0.01140 0.00364
Br21 0.00079 0.00054 -0.00076
Br22 0.00109 -0.00083 -0.00085
Br23 -0.00055 0.00198 -0.00299
Br24 0.00041 0.00059 0.00078
Br25 -0.00053 -0.00100 -0.00015
Br26 0.00006 -0.00111 -0.00464
Br27 -0.00085 0.00068 -0.00198
Br28 -0.00163 -0.00105 -0.00203
Br29 0.00042 0.00027 0.00001
Br30 -0.00028 0.00010 -0.00015
Br31 0.00014 0.00163 0.00102
Br32 -0.00012 -0.00094 0.00056
Br33 0.00054 0.00154 -0.00052
Br34 -0.00004 -0.00002 0.00016
Br35 -0.00009 -0.00003 -0.00004
Br36 -0.00036 0.00083 -0.00003
Te1 -0.00071 0.00114 0.00075
Te2 -0.00268 -0.00025 -0.00037
Te3 0.00159 -0.00069 -0.00011
Te4 0.00855 0.00212 0.00063
Te5 0.00814 -0.00072 0.00201
Te6 0.00135 0.00036 0.00016
Er1 -0.00028 0.00054 0.00088
Er2 -0.00075 -0.00175 0.00168
Er3 0.00093 -0.00047 -0.00156
Er4 0.00022 0.00223 -0.00028
Er5 0.00150 0.00033 -0.00129
Er6 -0.00032 -0.00031 -0.00218

Br20 moved by -0.01500 0.00000 -0.00003
Cl1 -0.00018 -0.00029 0.00084
Cl2 -0.00025 -0.00065 0.00084
Cl3 -0.00040 -0.00033 0.00007
Cl4 -0.00020 0.00069 0.00136
Cl5 0.00076 0.00060 0.00043
Cl6 0.00046 -0.00171 -0.00113
Cl7 -0.00123 -0.00091 0.00121
Cl8 -0.00019 -0.00020 -0.00015
K1 0.00045 0.00045 -0.00048
K2 -0.00481 -0.00091 0.00037
Br1 0.00049 0.00003 -0.00024
Br2 -0.00046 0.00228 -0.00076
Br3 -0.00148 0.00241 0.00016
Br4 -0.00017 -0.00054 0.00022
Br5 0.00037 0.00279 -0.00096
Br6 -0.00038 -0.00186 0.00005
Br7 -0.00264 0.00034 0.00222
Br8 0.00038 0.00028 0.00013
Br9 0.00039 -0.00049 0.00002
Br10 -0.00048 -0.00003 -0.00014
Br11 -0.00378 -0.00796 -0.00120
Br12 -0.00005 -0.00030 0.00041
Br13 0.00046 -0.00033 -0.00143
Br14 0.00039 -0.00034 -0.00163
Br15 -0.00015 0.00012 0.00087
Br16 0.00070 -0.00014 -0.00051
Br17 -0.00075 0.00027 0.00021
Br18 -0.00040 0.00001 0.00098
Br19 -0.00054 0.00101 0.00027
Br20 0.02419 0.00898 -0.00238
Br21 0.00102 0.00043 -0.00059
Br22 0.00077 -0.00099 -0.00104
Br23 -0.00152 -0.00234 0.00467
Br24 0.00049 0.00046 0.00084
Br25 -0.00055 -0.00108 -0.00003
Br26 -0.00176 0.00137 0.00396
Br27 -0.00084 0.00092 -0.00198
Br28 -0.00058 -0.00084 -0.00044
Br29 0.00044 0.00025 0.00014
Br30 -0.00022 -0.00004 -0.00036
Br31 -0.00037 0.00095 0.00075
Br32 0.00005 -0.00104 0.00068
Br33 -0.00073 -0.00219 0.00018
Br34 -0.00033 0.00057 0.00030
Br35 -0.00010 -0.00001 0.00001
Br36 -0.00029 0.00060 -0.00008
Te1 -0.00105 0.00152 0.00039
Te2 -0.00109 -0.00041 0.00135
Te3 0.00182 -0.00160 -0.00059
Te4 -0.00350 -0.00034 0.00072
Te5 -0.00482 -0.00004 -0.00643
Te6 0.00138 0.00074 -0.00075
Er1 -0.00023 0.00047 0.00059
Er2 -0.00077 -0.00070 0.00187
Er3 0.00093 -0.00078 -0.00096
Er4 0.00021 0.00047 -0.00020
Er5 0.00130 0.00007 -0.00093
Er6 -0.00016 0.00030 -0.00174

Br20 moved by 0.00295 0.01471 0.00000
Cl1 -0.00012 0.00017 0.00101
Cl2 -0.00062 -0.00158 0.00065
Cl3 -0.00016 -0.00118 0.00149
Cl4 -0.00006 0.00089 0.00158
Cl5 0.00087 0.00113 0.00126
Cl6 0.00091 -0.00112 -0.00042
Cl7 -0.00133 -0.00092 0.00143
Cl8 -0.00052 0.00125 -0.00023
K1 0.00050 0.00019 -0.00010
K2 0.00181 0.00135 -0.00126
Br1 0.00095 -0.00053 -0.00063
Br2 -0.00079 0.00164 -0.00087
Br3 -0.00180 0.00467 -0.00002
Br4 -0.00015 -0.00062 0.00027
Br5 -0.00235 0.00331 -0.00011
Br6 -0.00027 -0.00135 0.00000
Br7 0.00163 -0.00136 0.00076
Br8 0.00040 0.00050 0.00006
Br9 -0.00006 0.00098 -0.00010
Br10 -0.00037 -0.00026 -0.00055
Br11 0.00772 0.01090 0.00287
Br12 -0.00024 -0.00041 0.00000
Br13 0.00013 -0.00011 -0.00083
Br14 0.00055 -0.00039 -0.00202
Br15 -0.00013 -0.00023 -0.00001
Br16 0.00099 -0.00056 -0.00066
Br17 -0.00031 0.00075 -0.00005
Br18 0.00008 0.00002 -0.00076
Br19 -0.00043 0.00080 -0.00070
Br20 -0.01494 -0.03846 -0.00099
Br21 0.00051 0.00065 -0.00096
Br22 0.00171 -0.00045 -0.00085
Br23 0.00177 0.00317 -0.00793
Br24 0.00018 0.00106 0.00056
Br25 -0.00026 -0.00072 -0.00034
Br26 0.00035 -0.00128 0.00090
Br27 -0.00080 0.00039 -0.00196
Br28 -0.00304 -0.00200 -0.00345
Br29 0.00044 0.00029 -0.00013
Br30 0.00009 0.00034 -0.00025
Br31 0.00024 0.00219 0.00115
Br32 -0.00035 -0.00076 0.00036
Br33 0.00302 0.00818 -0.00110
Br34 -0.00007 -0.00021 0.00012
Br35 -0.00011 -0.00033 -0.00021
Br36 -0.00043 0.00148 -0.00031
Te1 -0.00046 0.00028 0.00136
Te2 -0.00206 -0.00437 0.00031
Te3 0.00167 -0.00016 0.00038
Te4 0.00362 0.00476 -0.00025
Te5 -0.00009 0.00829 0.01036
Te6 0.00089 -0.00072 0.00213
Er1 -0.00032 0.00059 0.00128
Er2 -0.00048 -0.00369 0.00242
Er3 0.00076 -0.00080 -0.00232
Er4 0.00029 0.00461 0.00098
Er5 0.00147 0.00158 -0.00086
Er6 -0.00043 -0.00186 -0.00247

Br20 moved by -0.00295 -0.01471 0.00000
Cl1 -0.00021 -0.00065 0.00076
Cl2 0.00000 0.00006 0.00102
Cl3 -0.00104 0.00043 -0.00032
Cl4 -0.00030 0.00052 0.00126
Cl5 0.00054 0.00031 0.00001
Cl6 0.00038 -0.00214 -0.00145
Cl7 -0.00120 -0.00096 0.00111
Cl8 0.00011 -0.00133 0.00002
K1 0.00041 0.00065 -0.00072
K2 -0.00095 -0.00246 0.00082
Br1 0.00025 0.00040 0.00000
Br2 -0.00023 0.00271 -0.00056
Br3 0.00068 -0.00241 0.00030
Br4 -0.00012 -0.00049 0.00017
Br5 0.00129 -0.00161 0.00004
Br6 -0.00047 -0.00223 0.00007
Br7 -0.00220 0.00197 0.00232
Br8 0.00038 0.00008 0.00021
Br9 0.00142 -0.00224 0.00038
Br10 -0.00063 0.00013 0.00034
Br11 -0.00830 -0.00995 -0.00292
Br12 0.00005 -0.00029 0.00059
Br13 0.00100 -0.00074 -0.00209
Br14 0.00027 -0.00032 -0.00139
Br15 -0.00086 0.00017 0.00285
Br16 -0.00024 0.00108 0.00141
Br17 -0.00114 -0.00013 0.00037
Br18 -0.00076 0.00007 0.00222
Br19 -0.00060 0.00107 0.00086
Br20 0.01473 0.03692 0.00199
Br21 0.00131 0.00032 -0.00038
Br22 0.00015 -0.00138 -0.00104
Br23 -0.00373 -0.00345 0.00945
Br24 0.00072 -0.00002 0.00107
Br25 -0.00082 -0.00136 0.00017
Br26 -0.00209 0.00160 -0.00149
Br27 -0.00089 0.00123 -0.00199
Br28 0.00087 0.00013 0.00102
Br29 0.00041 0.00023 0.00027
Br30 -0.00059 -0.00028 -0.00027
Br31 -0.00047 0.00039 0.00062
Br32 0.00028 -0.00122 0.00088
Br33 -0.00332 -0.00907 0.00079
Br34 -0.00030 0.00078 0.00035
Br35 -0.00008 0.00029 0.00018
Br36 -0.00022 -0.00005 0.00020
Te1 -0.00129 0.00240 -0.00023
Te2 -0.00172 0.00374 0.00068
Te3 0.00173 -0.00215 -0.00110
Te4 0.00127 -0.00357 0.00196
Te5 0.00342 -0.00897 -0.01494
Te6 0.00184 0.00183 -0.00277
Er1 -0.00019 0.00043 0.00018
Er2 -0.00104 0.00126 0.00113
Er3 0.00110 -0.00046 -0.00019
Er4 0.00012 -0.00195 -0.00145
Er5 0.00133 -0.00119 -0.00137
Er6 -0.00006 0.00186 -0.00142

Br20 moved by 0.00295 0.00002 0.01471
Cl1 -0.00043 -0.00012 0.00057
Cl2 0.00032 -0.00009 0.00166
Cl3 -0.00123 0.00068 0.00869
Cl4 -0.00003 0.00093 0.00106
Cl5 0.00070 0.00073 -0.00022
Cl6 0.00042 -0.00143 -0.00141
Cl7 -0.00116 -0.00071 0.00117
Cl8 -0.00006 -0.00030 -0.00076
K1 0.00040 0.00050 -0.00098
K2 0.00117 -0.00179 0.00351
Br1 0.00031 0.00014 0.00118
Br2 0.00004 0.00233 0.00014
Br3 -0.00074 0.00184 -0.00028
Br4 -0.00014 -0.00036 0.00010
Br5 0.00111 -0.00033 -0.00108
Br6 -0.00050 -0.00238 0.00009
Br7 -0.00055 0.00024 0.00342
Br8 0.00048 -0.00029 0.00036
Br9 0.00006 -0.00038 -0.00018
Br10 -0.00160 -0.00033 0.00255
Br11 0.00280 0.00626 -0.00195
Br12 0.00027 -0.00011 0.00121
Br13 0.00048 -0.00033 -0.00160
Br14 0.00031 -0.00027 -0.00127
Br15 -0.00375 -0.00224 0.01358
Br16 0.00235 -0.00141 -0.00059
Br17 -0.00090 0.00014 0.00050
Br18 -0.00078 0.00009 0.00264
Br19 -0.00072 0.00167 0.00170
Br20 -0.00212 -0.00530 -0.03680
Br21 0.00153 0.00024 -0.00009
Br22 0.00082 -0.00100 -0.00119
Br23 -0.00403 -0.00441 0.00523
Br24 0.00067 0.00013 0.00114
Br25 -0.00058 -0.00117 0.00029
Br26 -0.00575 0.00282 -0.00048
Br27 -0.00092 0.00226 -0.00165
Br28 -0.00022 -0.00060 0.00011
Br29 0.00050 0.00010 0.00064
Br30 -0.00029 -0.00010 -0.00087
Br31 -0.00054 0.00103 0.00063
Br32 0.00041 -0.00133 0.00104
Br33 -0.00353 -0.00929 0.00049
Br34 -0.00036 0.00167 0.00065
Br35 -0.00036 0.00049 0.00118
Br36 -0.00016 0.00063 -0.00060
Te1 -0.00150 0.00302 -0.00062
Te2 -0.00116 -0.00119 0.00162
Te3 0.00163 -0.00417 -0.00289
Te4 0.00479 0.00988 0.00760
Te5 0.00812 0.00466 0.00328
Te6 0.00151 0.00133 -0.00392
Er1 -0.00005 0.00124 -0.00115
Er2 -0.00037 -0.00043 0.00298
Er3 0.00124 -0.00199 0.00017
Er4 -0.00067 0.00026 -0.00447
Er5 0.00280 -0.00152 -0.00579
Er6 -0.00003 0.00002 -0.00035

Br20 moved by -0.00295 -0.00002 -0.01471
Cl1 0.00012 -0.00036 0.00121
Cl2 -0.00095 -0.00144 0.00000
Cl3 0.00005 -0.00139 -0.00725
Cl4 -0.00035 0.00047 0.00179
Cl5 0.00071 0.00071 0.00151
Cl6 0.00088 -0.00183 -0.00044
Cl7 -0.00137 -0.00118 0.00139
Cl8 -0.00036 0.00022 0.00056
K1 0.00051 0.00035 0.00017
K2 -0.00039 0.00069 -0.00400
Br1 0.00090 -0.00029 -0.00183
Br2 -0.00108 0.00202 -0.00158
Br3 -0.00034 0.00034 0.00055
Br4 -0.00013 -0.00076 0.00034
Br5 -0.00222 0.00214 0.00099
Br6 -0.00023 -0.00119 -0.00002
Br7 0.00004 0.00034 -0.00036
Br8 0.00031 0.00090 -0.00009
Br9 0.00131 -0.00089 0.00046
Br10 0.00063 0.00021 -0.00280
Br11 -0.00312 -0.00498 0.00200
Br12 -0.00047 -0.00059 -0.00063
Br13 0.00066 -0.00053 -0.00134
Br14 0.00051 -0.00044 -0.00214
Br15 0.00287 0.00226 -0.01117
Br16 -0.00165 0.00198 0.00136
Br17 -0.00055 0.00048 -0.00019
Br18 0.00012 0.00000 -0.00123
Br19 -0.00030 0.00017 -0.00158
Br20 0.00151 0.00298 0.03904
Br21 0.00027 0.00073 -0.00126
Br22 0.00103 -0.00083 -0.00070
Br23 0.00207 0.00416 -0.00362
Br24 0.00022 0.00092 0.00048
Br25 -0.00051 -0.00092 -0.00047
Br26 0.00410 -0.00256 -0.00009
Br27 -0.00077 -0.00067 -0.00230
Br28 -0.00200 -0.00129 -0.00261
Br29 0.00035 0.00043 -0.00051
Br30 -0.00021 0.00017 0.00037
Br31 0.00031 0.00153 0.00113
Br32 -0.00049 -0.00064 0.00020
Br33 0.00330 0.00859 -0.00082
Br34 -0.00001 -0.00113 -0.00019
Br35 0.00017 -0.00053 -0.00123
Br36 -0.00049 0.00079 0.00050
Te1 -0.00024 -0.00038 0.00176
Te2 -0.00262 0.00059 -0.00064
Te3 0.00179 0.00193 0.00222
Te4 0.00024 -0.00829 -0.00609
Te5 -0.00495 -0.00564 -0.00882
Te6 0.00122 -0.00023 0.00336
Er1 -0.00047 -0.00026 0.00263
Er2 -0.00116 -0.00200 0.00055
Er3 0.00061 0.00076 -0.00272
Er4 0.00108 0.00246 0.00407
Er5 0.00000 0.00193 0.00363
Er6 -0.00045 -0.00003 -0.00358

Br21 moved by 0.01500 0.00000 0.00003
Cl1 -0.00026 -0.00057 0.00070
Cl2 -0.00048 -0.00083 0.00065
Cl3 -0.00037 -0.00062 0.00034
Cl4 -0.00031 0.00038 0.00106
Cl5 0.00066 0.00060 0.00046
Cl6 0.00060 -0.00190 -0.00105
Cl7 -0.00135 -0.00126 0.00115
Cl8 -0.00023 0.00003 -0.00024
K1 0.00059 0.00123 -0.00069
K2 0.00032 -0.00056 -0.00047
Br1 0.00077 -0.00023 -0.00038
Br2 -0.00062 0.00181 -0.00081
Br3 -0.00064 0.00143 0.00013
Br4 -0.00030 -0.00070 0.00024
Br5 -0.00046 0.00081 -0.00005
Br6 -0.00257 -0.00332 -0.00079
Br7 -0.00019 0.00020 0.00149
Br8 0.01025 0.00109 -0.00074
Br9 0.00059 -0.00046 0.00009
Br10 -0.00022 -0.00065 -0.00136
Br11 -0.00015 0.00062 0.00016
Br12 -0.00007 -0.00048 0.00016
Br13 0.00055 -0.00043 -0.00161
Br14 0.00512 -0.00098 -0.00609
Br15 -0.00079 0.00007 0.00214
Br16 0.00011 0.00024 0.00048
Br17 -0.00085 0.00013 0.00026
Br18 -0.00037 -0.00007 0.00123
Br19 -0.00030 0.00010 -0.00009
Br20 -0.00042 -0.00163 0.00124
Br21 -0.05997 0.02394 -0.00904
Br22 0.00109 -0.00083 -0.00099
Br23 -0.00156 -0.00111 0.00145
Br24 0.00092 -0.00044 0.00091
Br25 -0.00085 -0.00137 -0.00006
Br26 -0.00056 -0.00016 -0.00022
Br27 -0.00079 0.00030 -0.00210
Br28 -0.00113 -0.00124 -0.00116
Br29 -0.00181 0.00215 0.00074
Br30 -0.00021 0.00008 -0.00050
Br31 -0.00002 0.00149 0.00095
Br32 0.02081 0.00028 0.00567
Br33 -0.00023 -0.00072 -0.00010
Br34 -0.00002 -0.00032 0.00011
Br35 0.00191 -0.00027 -0.00445
Br36 -0.00031 0.00079 -0.00025
Te1 0.02755 -0.01459 0.01570
Te2 -0.00209 -0.00104 0.00066
Te3 0.00168 0.00052 0.00031
Te4 0.00254 0.00181 0.00033
Te5 0.00197 0.00090 -0.00364
Te6 0.00130 0.00187 -0.00085
Er1 -0.00043 -0.00825 -0.00083
Er2 -0.00060 -0.00147 0.00200
Er3 0.00088 0.00031 -0.00090
Er4 0.00017 0.00183 -0.00005
Er5 0.00126 0.00119 -0.00003
Er6 -0.00009 0.00026 -0.00128

Br21 moved by -0.01500 0.00000 -0.00003
Cl1 -0.00006 0.00009 0.00107
Cl2 -0.00014 -0.00070 0.00102
Cl3 -0.00082 -0.00013 0.00082
Cl4 -0.00006 0.00103 0.00179
Cl5 0.00074 0.00084 0.00081
Cl6 0.00069 -0.00136 -0.00080
Cl7 -0.00118 -0.00062 0.00140
Cl8 -0.00018 -0.00012 0.00003
K1 0.00031 -0.00039 -0.00012
K2 0.00050 -0.00056 0.00001
Br1 0.00043 0.00009 -0.00026
Br2 -0.00040 0.00254 -0.00062
Br3 -0.00045 0.00079 0.00014
Br4 0.00003 -0.00041 0.00020
Br5 -0.00066 0.00098 -0.00003
Br6 0.00189 -0.00023 0.00088
Br7 -0.00035 0.00039 0.00158
Br8 -0.00936 -0.00056 0.00089
Br9 0.00077 -0.00081 0.00018
Br10 -0.00080 0.00053 0.00117
Br11 -0.00013 0.00067 -0.00009
Br12 -0.00012 -0.00022 0.00043
Br13 0.00059 -0.00042 -0.00133
Br14 -0.00440 0.00034 0.00275
Br15 -0.00016 -0.00007 0.00058
Br16 0.00062 0.00031 0.00027
Br17 -0.00060 0.00050 0.00006
Br18 -0.00030 0.00016 0.00020
Br19 -0.00072 0.00176 0.00024
Br20 -0.00018 -0.00085 -0.00009
Br21 0.06383 -0.02438 0.00910
Br22 0.00076 -0.00100 -0.00091
Br23 -0.00050 0.00075 0.00024
Br24 -0.00003 0.00149 0.00072
Br25 -0.00023 -0.00071 -0.00012
Br26 -0.00117 0.00046 -0.00039
Br27 -0.00090 0.00131 -0.00184
Br28 -0.00107 -0.00064 -0.00131
Br29 0.00267 -0.00164 -0.00059
Br30 -0.00029 -0.00001 -0.00002
Br31 -0.00022 0.00108 0.00082
Br32 -0.02116 -0.00214 -0.00465
Br33 0.00002 0.00004 -0.00025
Br34 -0.00035 0.00088 0.00036
Br35 -0.00208 0.00023 0.00443
Br36 -0.00033 0.00064 0.00015
Te1 -0.03123 0.01842 -0.01540
Te2 -0.00168 0.00041 0.00033
Te3 0.00172 -0.00282 -0.00102
Te4 0.00252 0.00001 0.00100
Te5 0.00130 -0.00175 -0.00078
Te6 0.00143 -0.00078 0.00027
Er1 0.00002 0.00932 0.00194
Er2 -0.00092 -0.00096 0.00154
Er3 0.00097 -0.00156 -0.00162
Er4 0.00026 0.00085 -0.00040
Er5 0.00154 -0.00079 -0.00218
Er6 -0.00039 -0.00027 -0.00264

Br21 moved by 0.00295 0.01471 0.00000
Cl1 -0.00012 -0.00018 0.00100
Cl2 -0.00017 -0.00076 0.00100
Cl3 -0.00083 -0.00022 0.00089
Cl4 -0.00022 0.00072 0.00153
Cl5 0.00069 0.00074 0.00072
Cl6 0.00069 -0.00158 -0.00086
Cl7 -0.00126 -0.00068 0.00145
Cl8 -0.00018 -0.00011 -0.00007
K1 0.00048 -0.00012 -0.00008
K2 0.00043 -0.00054 -0.00021
Br1 0.00044 0.00002 -0.00022
Br2 -0.00041 0.00246 -0.00053
Br3 -0.00051 0.00099 0.00013
Br4 -0.00003 -0.00050 0.00020
Br5 -0.00060 0.00093 -0.00002
Br6 -0.00451 0.00195 -0.00217
Br7 -0.00036 0.00035 0.00165
Br8 -0.00086 -0.00239 0.00131
Br9 0.00070 -0.00070 0.00013
Br10 -0.00154 0.00186 0.00333
Br11 -0.00014 0.00066 0.00003
Br12 -0.00010 -0.00030 0.00033
Br13 0.00060 -0.00042 -0.00148
Br14 -0.00018 -0.00065 0.00029
Br15 -0.00006 0.00271 0.00065
Br16 0.00037 0.00015 0.00054
Br17 -0.00065 0.00039 0.00010
Br18 -0.00032 0.00010 0.00048
Br19 -0.00057 0.00124 0.00015
Br20 -0.00028 -0.00117 0.00046
Br21 0.01245 -0.02527 0.01205
Br22 0.00088 -0.00094 -0.00097
Br23 -0.00139 0.00027 -0.00070
Br24 0.00027 0.00088 0.00086
Br25 -0.00040 -0.00089 -0.00012
Br26 -0.00095 0.00019 -0.00033
Br27 -0.00087 0.00102 -0.00192
Br28 -0.00104 -0.00076 -0.00121
Br29 0.00033 -0.00101 -0.00052
Br30 -0.00024 0.00003 -0.00024
Br31 -0.00015 0.00124 0.00084
Br32 -0.00021 0.00064 -0.00324
Br33 -0.00007 -0.00023 -0.00018
Br34 -0.00025 0.00053 0.00030
Br35 -0.00028 0.00030 0.00075
Br36 -0.00024 0.00059 -0.00010
Te1 -0.00799 0.01639 -0.00644
Te2 -0.00187 -0.00006 0.00057
Te3 0.00163 -0.00189 -0.00057
Te4 0.00255 0.00061 0.00065
Te5 0.00166 -0.00030 -0.00157
Te6 0.00131 -0.00002 -0.00002
Er1 0.00238 0.00473 -0.00361
Er2 -0.00084 -0.00113 0.00186
Er3 0.00103 -0.00092 -0.00158
Er4 0.00020 0.00103 -0.00051
Er5 0.00196 -0.00002 -0.00250
Er6 -0.00035 0.00006 -0.00229

Br21 moved by -0.00295 -0.01471 0.00000
Cl1 -0.00020 -0.00029 0.00078
Cl2 -0.00045 -0.00077 0.00067
Cl3 -0.00036 -0.00053 0.00027
Cl4 -0.00015 0.00068 0.00131
Cl5 0.00072 0.00070 0.00055
Cl6 0.00061 -0.00169 -0.00099
Cl7 -0.00127 -0.00120 0.00110
Cl8 -0.00023 0.00002 -0.00014
K1 0.00043 0.00097 -0.00073
K2 0.00039 -0.00057 -0.00025
Br1 0.00076 -0.00015 -0.00042
Br2 -0.00062 0.00190 -0.00090
Br3 -0.00058 0.00123 0.00014
Br4 -0.00024 -0.00061 0.00024
Br5 -0.00051 0.00085 -0.00006
Br6 0.00364 -0.00533 0.00215
Br7 -0.00019 0.00024 0.00142
Br8 0.00160 0.00301 -0.00109
Br9 0.00066 -0.00056 0.00014
Br10 0.00057 -0.00202 -0.00364
Br11 -0.00015 0.00063 0.00005
Br12 -0.00009 -0.00040 0.00025
Br13 0.00053 -0.00043 -0.00144
Br14 0.00099 -0.00006 -0.00372
Br15 -0.00092 -0.00289 0.00212
Br16 0.00036 0.00039 0.00022
Br17 -0.00080 0.00023 0.00022
Br18 -0.00035 -0.00001 0.00096
Br19 -0.00045 0.00061 -0.00001
Br20 -0.00033 -0.00132 0.00070
Br21 -0.01046 0.02642 -0.01360
Br22 0.00098 -0.00088 -0.00093
Br23 -0.00066 -0.00065 0.00243
Br24 0.00063 0.00016 0.00076
Br25 -0.00069 -0.00120 -0.00005
Br26 -0.00076 0.00010 -0.00027
Br27 -0.00082 0.00058 -0.00203
Br28 -0.00115 -0.00112 -0.00125
Br29 0.00053 0.00154 0.00065
Br30 -0.00026 0.00004 -0.00027
Br31 -0.00008 0.00134 0.00093
Br32 0.00026 -0.00258 0.00444
Br33 -0.00014 -0.00047 -0.00016
Br34 -0.00012 0.00002 0.00017
Br35 0.00008 -0.00033 -0.00074
Br36 -0.00040 0.00084 0.00000
Te1 0.00626 -0.01388 0.00766
Te2 -0.00190 -0.00058 0.00040
Te3 0.00177 -0.00037 -0.00012
Te4 0.00251 0.00122 0.00066
Te5 0.00161 -0.00053 -0.00288
Te6 0.00142 0.00114 -0.00057
Er1 -0.00301 -0.00382 0.00538
Er2 -0.00068 -0.00130 0.00168
Er3 0.00082 -0.00031 -0.00095
Er4 0.00023 0.00164 0.00006
Er5 0.00082 0.00040 0.00032
Er6 -0.00013 -0.00006 -0.00163

Br21 moved by 0.00295 0.00002 0.01471
Cl1 -0.00018 -0.00005 0.00085
Cl2 -0.00003 -0.00045 0.00104
Cl3 -0.00091 0.00007 0.00110
Cl4 -0.00016 0.00073 0.00127
Cl5 0.00078 0.00082 0.00065
Cl6 0.00060 -0.00154 -0.00093
Cl7 -0.00115 -0.00090 0.00101
Cl8 -0.00031 -0.00001 0.00016
K1 0.00063 0.00078 -0.00023
K2 0.00033 -0.00051 -0.00066
Br1 0.00032 0.00021 -0.00028
Br2 -0.00026 0.00265 -0.00054
Br3 -0.00048 0.00104 0.00020
Br4 -0.00004 -0.00057 0.00016
Br5 -0.00060 0.00092 0.00004
Br6 -0.00191 -0.00245 -0.00147
Br7 -0.00051 0.00040 0.00197
Br8 0.00092 0.00137 -0.00197
Br9 0.00087 -0.00070 0.00035
Br10 -0.00060 0.00309 0.00174
Br11 -0.00010 0.00066 0.00032
Br12 -0.00015 -0.00040 0.00003
Br13 0.00025 -0.00045 -0.00073
Br14 -0.00306 0.00206 -0.00562
Br15 -0.00077 -0.00088 0.00230
Br16 0.00053 0.00016 0.00046
Br17 -0.00085 0.00014 0.00019
Br18 -0.00035 -0.00002 0.00093
Br19 -0.00036 0.00067 -0.00025
Br20 -0.00041 -0.00159 0.00132
Br21 -0.02002 0.01962 -0.07887
Br22 0.00093 -0.00089 -0.00063
Br23 -0.00076 -0.00239 0.00412
Br24 0.00071 0.00010 0.00080
Br25 -0.00067 -0.00118 -0.00011
Br26 -0.00049 -0.00018 -0.00020
Br27 -0.00100 0.00066 -0.00223
Br28 -0.00088 -0.00074 -0.00092
Br29 0.00462 -0.00174 0.00210
Br30 -0.00052 -0.00010 0.00010
Br31 0.00016 0.00129 0.00111
Br32 0.00293 -0.00373 0.00258
Br33 -0.00020 -0.00060 -0.00007
Br34 -0.00014 0.00003 0.00018
Br35 -0.00131 0.00180 0.00525
Br36 -0.00067 0.00094 0.00052
Te1 0.03116 -0.01616 0.03318
Te2 -0.00184 -0.00010 -0.00119
Te3 0.00162 -0.00062 0.00056
Te4 0.00264 0.00132 -0.00027
Te5 0.00156 0.00092 -0.00374
Te6 0.00133 0.00129 -0.00033
Er1 -0.01286 -0.00069 0.04007
Er2 -0.00050 -0.00099 0.00053
Er3 0.00095 -0.00084 -0.00095
Er4 0.00020 0.00059 -0.00089
Er5 0.00118 -0.00215 -0.00209
Er6 -0.00018 -0.00069 -0.00203

Br21 moved by -0.00295 -0.00002 -0.01471
Cl1 -0.00014 -0.00043 0.00093
Cl2 -0.00059 -0.00107 0.00063
Cl3 -0.00028 -0.00082 0.00007
Cl4 -0.00021 0.00067 0.00157
Cl5 0.00063 0.00062 0.00062
Cl6 0.00070 -0.00173 -0.00093
Cl7 -0.00138 -0.00099 0.00154
Cl8 -0.00011 -0.00007 -0.00037
K1 0.00027 0.00008 -0.00059
K2 0.00049 -0.00060 0.00019
Br1 0.00088 -0.00035 -0.00036
Br2 -0.00076 0.00171 -0.00089
Br3 -0.00061 0.00118 0.00007
Br4 -0.00022 -0.00054 0.00027
Br5 -0.00051 0.00086 -0.00011
Br6 0.00119 -0.00115 0.00154
Br7 -0.00004 0.00019 0.00111
Br8 -0.00015 -0.00074 0.00224
Br9 0.00049 -0.00056 -0.00008
Br10 -0.00038 -0.00325 -0.00198
Br11 -0.00019 0.00063 -0.00025
Br12 -0.00004 -0.00030 0.00055
Br13 0.00088 -0.00040 -0.00219
Br14 0.00388 -0.00276 0.00220
Br15 -0.00019 0.00086 0.00043
Br16 0.00020 0.00038 0.00030
Br17 -0.00060 0.00049 0.00013
Br18 -0.00032 0.00011 0.00052
Br19 -0.00066 0.00117 0.00040
Br20 -0.00020 -0.00090 -0.00015
Br21 0.02166 -0.01897 0.07960
Br22 0.00093 -0.00094 -0.00127
Br23 -0.00129 0.00193 -0.00228
Br24 0.00018 0.00094 0.00082
Br25 -0.00042 -0.00091 -0.00007
Br26 -0.00122 0.00047 -0.00040
Br27 -0.00069 0.00094 -0.00173
Br28 -0.00132 -0.00114 -0.00153
Br29 -0.00385 0.00235 -0.00215
Br30 0.00002 0.00017 -0.00061
Br31 -0.00039 0.00129 0.00066
Br32 -0.00297 0.00177 -0.00132
Br33 -0.00002 -0.00010 -0.00027
Br34 -0.00023 0.00052 0.00029
Br35 0.00112 -0.00185 -0.00534
Br36 0.00002 0.00050 -0.00061
Te1 -0.03384 0.01936 -0.03208
Te2 -0.00194 -0.00054 0.00216
Te3 0.00178 -0.00164 -0.00125
Te4 0.00242 0.00052 0.00159
Te5 0.00171 -0.00174 -0.00071
Te6 0.00140 -0.00017 -0.00027
Er1 0.01346 0.00145 -0.04051
Er2 -0.00102 -0.00144 0.00300
Er3 0.00090 -0.00040 -0.00156
Er4 0.00022 0.00209 0.00043
Er5 0.00162 0.00255 -0.00012
Er6 -0.00030 0.00068 -0.00188

Br22 moved by 0.01500 0.00000 0.00003
Cl1 -0.00033 -0.00019 0.00073
Cl2 -0.00042 -0.00041 0.00063
Cl3 -0.00072 -0.00007 0.00022
Cl4 0.00002 0.00093 0.00119
Cl5 0.00089 0.00091 0.00057
Cl6 0.00051 -0.00130 -0.00100
Cl7 -0.00120 -0.00085 0.00124
Cl8 0.00007 0.00070 -0.00142
K1 0.00037 0.00041 -0.00063
K2 0.00055 -0.00136 -0.00052
Br1 0.00056 0.00002 -0.00047
Br2 -0.00056 0.00243 -0.00084
Br3 -0.00279 0.00262 -0.00068
Br4 -0.00006 -0.00049 0.00022
Br5 -0.00074 0.00105 0.00001
Br6 -0.00045 -0.00210 0.00002
Br7 -0.00039 0.00058 0.00144
Br8 0.00030 0.00013 0.00009
Br9 0.01069 -0.00147 -0.00070
Br10 -0.00052 -0.00015 -0.00021
Br11 -0.00012 0.00077 -0.00010
Br12 -0.00010 -0.00033 0.00041
Br13 0.00502 0.00024 -0.00593
Br14 0.00039 -0.00035 -0.00182
Br15 -0.00051 0.00012 0.00184
Br16 0.00026 0.00044 0.00047
Br17 -0.00102 0.00032 0.00025
Br18 -0.00064 -0.00037 0.00155
Br19 -0.00064 0.00131 0.00076
Br20 -0.00014 -0.00049 0.00043
Br21 0.00107 0.00040 -0.00070
Br22 -0.05947 -0.02352 -0.00902
Br23 -0.00053 0.00076 0.00090
Br24 -0.00014 0.00137 0.00131
Br25 -0.00021 -0.00075 0.00000
Br26 -0.00113 0.00047 -0.00027
Br27 -0.00087 0.00110 -0.00188
Br28 -0.00103 -0.00047 -0.00134
Br29 0.00047 0.00022 -0.00015
Br30 -0.00241 -0.00182 0.00043
Br31 0.02054 0.00002 0.00608
Br32 0.00007 -0.00119 0.00069
Br33 0.00006 0.00023 -0.00031
Br34 -0.00030 0.00065 0.00030
Br35 -0.00010 -0.00011 -0.00020
Br36 0.00176 0.00072 -0.00457
Te1 -0.00108 0.00203 0.00071
Te2 0.02607 0.01509 0.01556
Te3 0.00174 -0.00203 -0.00073
Te4 0.00257 -0.00069 0.00123
Te5 0.00152 -0.00172 -0.00269
Te6 0.00167 -0.00072 -0.00178
Er1 -0.00010 0.00076 0.00093
Er2 -0.00078 0.00782 0.00007
Er3 0.00087 -0.00112 -0.00110
Er4 0.00018 0.00047 0.00009
Er5 0.00155 -0.00004 -0.00045
Er6 -0.00031 -0.00099 -0.00089

Br22 moved by -0.01500 0.00000 -0.00003
Cl1 0.00001 -0.00029 0.00104
Cl2 -0.00020 -0.00112 0.00104
Cl3 -0.00047 -0.00068 0.00094
Cl4 -0.00039 0.00047 0.00165
Cl5 0.00052 0.00053 0.00070
Cl6 0.00078 -0.00197 -0.00085
Cl7 -0.00133 -0.00103 0.00131
Cl8 -0.00051 -0.00078 0.00123
K1 0.00054 0.00044 -0.00017
K2 0.00027 0.00026 0.00006
Br1 0.00064 -0.00016 -0.00016
Br2 -0.00046 0.00193 -0.00059
Br3 0.00175 -0.00043 0.00097
Br4 -0.00021 -0.00062 0.00022
Br5 -0.00037 0.00074 -0.00009
Br6 -0.00028 -0.00148 0.00005
Br7 -0.00016 0.00001 0.00163
Br8 0.00048 0.00047 0.00018
Br9 -0.00923 0.00028 0.00085
Br10 -0.00046 0.00002 -0.00002
Br11 -0.00017 0.00053 0.00017
Br12 -0.00010 -0.00037 0.00017
Br13 -0.00398 -0.00117 0.00307
Br14 0.00043 -0.00037 -0.00159
Br15 -0.00045 -0.00015 0.00090
Br16 0.00047 0.00010 0.00029
Br17 -0.00043 0.00030 0.00007
Br18 -0.00002 0.00043 -0.00015
Br19 -0.00038 0.00053 -0.00062
Br20 -0.00047 -0.00201 0.00073
Br21 0.00074 0.00057 -0.00064
Br22 0.06334 0.02305 0.00855
Br23 -0.00153 -0.00114 0.00082
Br24 0.00102 -0.00033 0.00029
Br25 -0.00088 -0.00135 -0.00018
Br26 -0.00059 -0.00018 -0.00033
Br27 -0.00083 0.00050 -0.00207
Br28 -0.00117 -0.00142 -0.00111
Br29 0.00038 0.00031 0.00028
Br30 0.00192 0.00190 -0.00093
Br31 -0.02106 0.00244 -0.00454
Br32 -0.00014 -0.00078 0.00055
Br33 -0.00028 -0.00093 -0.00004
Br34 -0.00006 -0.00010 0.00016
Br35 -0.00009 0.00007 0.00016
Br36 -0.00239 0.00071 0.00449
Te1 -0.00067 0.00063 0.00044
Te2 -0.03174 -0.01687 -0.01542
Te3 0.00167 -0.00024 0.00004
Te4 0.00249 0.00254 0.00008
Te5 0.00175 0.00090 -0.00175
Te6 0.00106 0.00184 0.00124
Er1 -0.00042 0.00024 0.00054
Er2 -0.00063 -0.01031 0.00310
Er3 0.00098 -0.00012 -0.00142
Er4 0.00024 0.00222 -0.00055
Er5 0.00124 0.00043 -0.00176
Er6 -0.00017 0.00098 -0.00303

Br22 moved by 0.00295 0.01471 0.00000
Cl1 -0.00036 -0.00021 0.00069
Cl2 -0.00039 -0.00055 0.00065
Cl3 -0.00063 -0.00023 0.00033
Cl4 0.00011 0.00094 0.00106
Cl5 0.00094 0.00091 0.00051
Cl6 0.00049 -0.00128 -0.00108
Cl7 -0.00117 -0.00085 0.00116
Cl8 0.00082 0.00164 -0.00335
K1 0.00040 0.00042 -0.00052
K2 0.00044 -0.00141 -0.00067
Br1 0.00059 -0.00002 -0.00045
Br2 -0.00057 0.00234 -0.00082
Br3 0.00243 0.00492 0.00189
Br4 -0.00007 -0.00050 0.00021
Br5 -0.00075 0.00102 0.00002
Br6 -0.00044 -0.00203 0.00003
Br7 -0.00036 0.00064 0.00137
Br8 0.00033 0.00016 0.00012
Br9 0.00588 -0.00365 -0.00136
Br10 -0.00053 -0.00016 -0.00017
Br11 -0.00013 0.00074 -0.00007
Br12 -0.00010 -0.00033 0.00036
Br13 0.00292 -0.00036 -0.00518
Br14 0.00037 -0.00035 -0.00174
Br15 -0.00051 0.00009 0.00178
Br16 0.00026 0.00042 0.00048
Br17 -0.00087 0.00017 0.00002
Br18 -0.00130 0.00343 0.00229
Br19 -0.00060 0.00119 0.00053
Br20 -0.00019 -0.00064 0.00045
Br21 0.00103 0.00042 -0.00067
Br22 -0.03335 -0.03464 -0.01640
Br23 -0.00065 0.00054 0.00081
Br24 0.00057 0.00120 0.00264
Br25 -0.00029 -0.00088 -0.00002
Br26 -0.00108 0.00042 -0.00026
Br27 -0.00090 0.00109 -0.00194
Br28 -0.00104 -0.00051 -0.00133
Br29 0.00045 0.00023 -0.00004
Br30 -0.00109 -0.00216 0.00054
Br31 0.00837 0.00234 0.00691
Br32 0.00004 -0.00112 0.00068
Br33 0.00003 0.00013 -0.00029
Br34 -0.00027 0.00055 0.00028
Br35 -0.00017 -0.00016 -0.00006
Br36 0.00078 0.00111 -0.00294
Te1 -0.00097 0.00188 0.00057
Te2 0.01539 0.02047 0.01285
Te3 0.00172 -0.00182 -0.00055
Te4 0.00265 -0.00048 0.00109
Te5 0.00161 -0.00150 -0.00266
Te6 0.00142 0.00030 -0.00180
Er1 -0.00012 0.00070 0.00075
Er2 -0.00304 0.00647 0.00487
Er3 0.00089 -0.00114 -0.00096
Er4 0.00011 0.00068 0.00017
Er5 0.00156 0.00013 -0.00052
Er6 -0.00066 -0.00076 -0.00025

Br22 moved by -0.00295 -0.01471 0.00000
Cl1 0.00004 -0.00027 0.00109
Cl2 -0.00023 -0.00097 0.00102
Cl3 -0.00056 -0.00052 0.00082
Cl4 -0.00048 0.00047 0.00179
Cl5 0.00047 0.00053 0.00076
Cl6 0.00081 -0.00199 -0.00078
Cl7 -0.00136 -0.00103 0.00139
Cl8 -0.00122 -0.00170 0.00307
K1 0.00051 0.00042 -0.00029
K2 0.00038 0.00030 0.00021
Br1 0.00061 -0.00012 -0.00018
Br2 -0.00046 0.00202 -0.00060
Br3 -0.00368 -0.00292 -0.00172
Br4 -0.00020 -0.00061 0.00023
Br5 -0.00037 0.00077 -0.00010
Br6 -0.00030 -0.00154 0.00004
Br7 -0.00019 -0.00005 0.00171
Br8 0.00045 0.00044 0.00015
Br9 -0.00445 0.00240 0.00160
Br10 -0.00046 0.00003 -0.00006
Br11 -0.00016 0.00055 0.00014
Br12 -0.00009 -0.00037 0.00023
Br13 -0.00186 -0.00049 0.00227
Br14 0.00045 -0.00036 -0.00167
Br15 -0.00045 -0.00013 0.00097
Br16 0.00047 0.00013 0.00028
Br17 -0.00058 0.00045 0.00029
Br18 0.00058 -0.00320 -0.00082
Br19 -0.00042 0.00067 -0.00039
Br20 -0.00041 -0.00184 0.00071
Br21 0.00079 0.00055 -0.00068
Br22 0.03642 0.03313 0.01487
Br23 -0.00140 -0.00090 0.00090
Br24 0.00032 -0.00016 -0.00099
Br25 -0.00079 -0.00121 -0.00015
Br26 -0.00064 -0.00013 -0.00034
Br27 -0.00079 0.00051 -0.00201
Br28 -0.00116 -0.00137 -0.00113
Br29 0.00041 0.00029 0.00018
Br30 0.00059 0.00224 -0.00105
Br31 -0.00870 0.00022 -0.00521
Br32 -0.00011 -0.00085 0.00056
Br33 -0.00024 -0.00082 -0.00005
Br34 -0.00010 0.00000 0.00019
Br35 -0.00001 0.00012 0.00002
Br36 -0.00143 0.00031 0.00288
Te1 -0.00078 0.00078 0.00057
Te2 -0.02005 -0.02138 -0.01219
Te3 0.00168 -0.00046 -0.00015
Te4 0.00241 0.00231 0.00023
Te5 0.00166 0.00065 -0.00180
Te6 0.00131 0.00081 0.00120
Er1 -0.00039 0.00030 0.00072
Er2 0.00149 -0.00892 -0.00120
Er3 0.00096 -0.00010 -0.00156
Er4 0.00032 0.00199 -0.00062
Er5 0.00123 0.00025 -0.00168
Er6 0.00017 0.00077 -0.00365

Br22 moved by 0.00295 0.00002 0.01471
Cl1 0.00013 -0.00059 0.00112
Cl2 -0.00032 -0.00094 0.00081
Cl3 -0.00057 -0.00041 0.00046
Cl4 -0.00049 0.00025 0.00198
Cl5 0.00037 0.00038 0.00068
Cl6 0.00094 -0.00211 -0.00078
Cl7 -0.00149 -0.00107 0.00175
Cl8 -0.00020 -0.00274 0.00107
K1 0.00037 0.00038 -0.00084
K2 0.00059 -0.00094 -0.00007
Br1 0.00066 -0.00015 -0.00030
Br2 -0.00055 0.00211 -0.00071
Br3 -0.00205 0.00182 -0.00132
Br4 -0.00016 -0.00057 0.00029
Br5 -0.00047 0.00090 -0.00010
Br6 -0.00029 -0.00171 0.00009
Br7 -0.00016 0.00026 0.00130
Br8 0.00059 0.00038 0.00036
Br9 0.00132 -0.00164 -0.00202
Br10 -0.00060 -0.00009 0.00014
Br11 -0.00020 0.00069 -0.00023
Br12 -0.00005 -0.00036 0.00056
Br13 -0.00288 -0.00276 -0.00547
Br14 0.00006 -0.00036 -0.00094
Br15 -0.00049 0.00006 0.00155
Br16 0.00025 0.00044 0.00040
Br17 -0.00062 0.00034 0.00019
Br18 -0.00070 0.00098 0.00162
Br19 -0.00064 0.00130 0.00088
Br20 -0.00018 -0.00101 0.00029
Br21 0.00090 0.00045 -0.00035
Br22 -0.01967 -0.01929 -0.08000
Br23 -0.00075 0.00025 0.00083
Br24 0.00062 0.00274 0.00440
Br25 -0.00018 -0.00074 0.00001
Br26 -0.00098 0.00029 -0.00032
Br27 -0.00059 0.00058 -0.00167
Br28 -0.00122 -0.00079 -0.00147
Br29 0.00014 0.00038 0.00046
Br30 0.00423 0.00226 0.00228
Br31 0.00270 0.00406 0.00297
Br32 0.00024 -0.00098 0.00085
Br33 -0.00006 -0.00011 -0.00022
Br34 -0.00027 0.00054 0.00034
Br35 -0.00044 -0.00023 0.00054
Br36 -0.00157 -0.00083 0.00529
Te1 -0.00080 0.00112 -0.00115
Te2 0.02998 0.01644 0.03338
Te3 0.00177 -0.00157 -0.00131
Te4 0.00244 0.00045 0.00151
Te5 0.00159 -0.00116 -0.00222
Te6 0.00136 -0.00074 -0.00193
Er1 0.00001 0.00027 -0.00048
Er2 -0.01368 -0.00129 0.04158
Er3 0.00090 0.00024 -0.00195
Er4 0.00022 0.00152 0.00004
Er5 0.00147 0.00086 -0.00121
Er6 -0.00049 0.00244 -0.00295

Br22 moved by -0.00295 -0.00002 -0.01471
Cl1 -0.00045 0.00011 0.00066
Cl2 -0.00030 -0.00058 0.00086
Cl3 -0.00062 -0.00034 0.00070
Cl4 0.00012 0.00115 0.00087
Cl5 0.00104 0.00107 0.00060
Cl6 0.00036 -0.00115 -0.00107
Cl7 -0.00104 -0.00082 0.00080
Cl8 -0.00021 0.00267 -0.00128
K1 0.00053 0.00047 0.00003
K2 0.00023 -0.00019 -0.00040
Br1 0.00054 0.00002 -0.00034
Br2 -0.00047 0.00225 -0.00072
Br3 0.00097 0.00043 0.00159
Br4 -0.00010 -0.00054 0.00015
Br5 -0.00065 0.00089 0.00002
Br6 -0.00044 -0.00187 -0.00002
Br7 -0.00039 0.00034 0.00177
Br8 0.00020 0.00021 -0.00009
Br9 0.00003 0.00034 0.00229
Br10 -0.00040 -0.00004 -0.00037
Br11 -0.00008 0.00060 0.00030
Br12 -0.00015 -0.00033 0.00003
Br13 0.00402 0.00190 0.00254
Br14 0.00076 -0.00035 -0.00247
Br15 -0.00047 -0.00010 0.00119
Br16 0.00048 0.00011 0.00036
Br17 -0.00082 0.00028 0.00014
Br18 0.00003 -0.00090 -0.00020
Br19 -0.00039 0.00057 -0.00073
Br20 -0.00043 -0.00146 0.00087
Br21 0.00092 0.00051 -0.00099
Br22 0.02138 0.01774 0.08018
Br23 -0.00129 -0.00061 0.00088
Br24 0.00028 -0.00161 -0.00264
Br25 -0.00091 -0.00134 -0.00018
Br26 -0.00074 0.00000 -0.00028
Br27 -0.00110 0.00102 -0.00228
Br28 -0.00097 -0.00109 -0.00100
Br29 0.00071 0.00014 -0.00032
Br30 -0.00483 -0.00229 -0.00301
Br31 -0.00290 -0.00150 -0.00118
Br32 -0.00031 -0.00099 0.00039
Br33 -0.00015 -0.00058 -0.00012
Br34 -0.00010 0.00002 0.00013
Br35 0.00025 0.00017 -0.00057
Br36 0.00092 0.00226 -0.00544
Te1 -0.00095 0.00155 0.00229
Te2 -0.03469 -0.01761 -0.03245
Te3 0.00164 -0.00071 0.00061
Te4 0.00262 0.00137 -0.00018
Te5 0.00168 0.00031 -0.00224
Te6 0.00137 0.00182 0.00134
Er1 -0.00052 0.00073 0.00194
Er2 0.01328 -0.00083 -0.03994
Er3 0.00095 -0.00148 -0.00058
Er4 0.00021 0.00116 -0.00049
Er5 0.00133 -0.00045 -0.00097
Er6 0.00001 -0.00245 -0.00098

Br23 moved by 0.01500 0.00000 0.00003
Cl1 -0.00033 0.00002 0.00077
Cl2 -0.00030 -0.00095 0.00090
Cl3 -0.00054 -0.00050 0.00055
Cl4 -0.00003 0.00096 0.00126
Cl5 0.00086 0.00096 0.00055
Cl6 0.00052 -0.00152 -0.00099
Cl7 -0.00120 -0.00078 0.00117
Cl8 -0.00030 0.00041 -0.00023
K1 0.00045 0.00029 -0.00043
K2 0.00210 -0.00218 0.00293
Br1 0.00064 -0.00013 -0.00026
Br2 -0.00051 0.00208 -0.00067
Br3 -0.00055 0.00100 0.00019
Br4 -0.00006 -0.00044 0.00020
Br5 -0.00069 0.00093 -0.00005
Br6 -0.00043 -0.00186 0.00003
Br7 -0.00020 0.00010 0.00160
Br8 0.00039 -0.00002 0.00018
Br9 0.00079 -0.00044 0.00019
Br10 -0.00060 -0.00030 -0.00003
Br11 -0.00032 0.00073 -0.00061
Br12 -0.00005 -0.00029 0.00047
Br13 0.00052 -0.00041 -0.00106
Br14 0.00028 -0.00032 -0.00170
Br15 -0.00166 0.00035 0.00465
Br16 0.02522 0.00025 0.00286
Br17 -0.00059 0.00046 0.00019
Br18 -0.00033 0.00007 0.00081
Br19 -0.00056 0.00120 0.00032
Br20 0.00019 0.00145 -0.00262
Br21 0.00038 0.00021 -0.00028
Br22 0.00143 -0.00063 -0.00077
Br23 -0.06127 -0.04560 -0.01197
Br24 0.00039 0.00067 0.00083
Br25 -0.00038 -0.00091 -0.00006
Br26 -0.00230 -0.00539 -0.00107
Br27 -0.00103 0.00147 -0.00180
Br28 -0.00124 -0.00100 -0.00138
Br29 0.00046 0.00020 0.00005
Br30 -0.00046 0.00007 -0.00013
Br31 0.00097 0.00259 0.00212
Br32 -0.00029 -0.00099 0.00048
Br33 0.00005 0.00018 -0.00039
Br34 -0.00027 0.00057 0.00028
Br35 -0.00014 -0.00020 0.00001
Br36 -0.00046 0.00128 -0.00012
Te1 -0.00010 0.00136 0.00082
Te2 -0.00346 -0.00067 -0.00055
Te3 0.00158 -0.00194 -0.00082
Te4 0.00262 0.00026 0.00129
Te5 0.03789 0.04877 0.00425
Te6 0.00116 0.00013 -0.00058
Er1 -0.00052 0.00111 0.00087
Er2 -0.00048 -0.00244 0.00170
Er3 0.00125 -0.00146 -0.00082
Er4 0.00032 0.00166 -0.00026
Er5 0.00135 0.00054 -0.00132
Er6 -0.00017 -0.00099 -0.00155

Br23 moved by -0.01500 0.00000 -0.00003
Cl1 0.00000 -0.00049 0.00100
Cl2 -0.00032 -0.00058 0.00077
Cl3 -0.00065 -0.00025 0.00061
Cl4 -0.00034 0.00045 0.00159
Cl5 0.00055 0.00048 0.00073
Cl6 0.00077 -0.00174 -0.00087
Cl7 -0.00133 -0.00110 0.00138
Cl8 -0.00012 -0.00049 0.00002
K1 0.00045 0.00055 -0.00038
K2 -0.00120 0.00099 -0.00327
Br1 0.00056 0.00000 -0.00037
Br2 -0.00051 0.00227 -0.00075
Br3 -0.00054 0.00122 0.00007
Br4 -0.00021 -0.00067 0.00024
Br5 -0.00042 0.00086 -0.00003
Br6 -0.00031 -0.00171 0.00004
Br7 -0.00035 0.00049 0.00148
Br8 0.00039 0.00061 0.00009
Br9 0.00057 -0.00083 0.00009
Br10 -0.00038 0.00018 -0.00020
Br11 0.00003 0.00056 0.00068
Br12 -0.00015 -0.00040 0.00012
Br13 0.00061 -0.00043 -0.00187
Br14 0.00053 -0.00040 -0.00171
Br15 0.00073 -0.00037 -0.00189
Br16 -0.02483 0.00003 -0.00226
Br17 -0.00085 0.00016 0.00013
Br18 -0.00034 0.00002 0.00063
Br19 -0.00046 0.00065 -0.00017
Br20 -0.00078 -0.00393 0.00379
Br21 0.00144 0.00075 -0.00104
Br22 0.00043 -0.00120 -0.00112
Br23 0.05991 0.04725 0.01398
Br24 0.00050 0.00037 0.00079
Br25 -0.00071 -0.00118 -0.00011
Br26 0.00062 0.00568 0.00048
Br27 -0.00066 0.00013 -0.00216
Br28 -0.00095 -0.00088 -0.00108
Br29 0.00039 0.00032 0.00009
Br30 -0.00004 -0.00001 -0.00039
Br31 -0.00119 0.00000 -0.00033
Br32 0.00022 -0.00099 0.00077
Br33 -0.00026 -0.00087 0.00005
Br34 -0.00010 -0.00001 0.00018
Br35 -0.00005 0.00016 -0.00004
Br36 -0.00019 0.00016 0.00002
Te1 -0.00165 0.00130 0.00032
Te2 -0.00034 0.00002 0.00153
Te3 0.00182 -0.00034 0.00012
Te4 0.00244 0.00157 0.00004
Te5 -0.03512 -0.05129 -0.00903
Te6 0.00156 0.00098 -0.00002
Er1 0.00000 -0.00011 0.00060
Er2 -0.00103 0.00000 0.00184
Er3 0.00060 0.00021 -0.00170
Er4 0.00011 0.00102 -0.00020
Er5 0.00144 -0.00015 -0.00088
Er6 -0.00031 0.00097 -0.00236

Br23 moved by 0.00295 0.01471 0.00000
Cl1 -0.00034 0.00048 0.00080
Cl2 -0.00036 -0.00120 0.00087
Cl3 -0.00044 -0.00066 0.00046
Cl4 0.00011 0.00123 0.00132
Cl5 0.00097 0.00116 0.00048
Cl6 0.00026 -0.00027 -0.00095
Cl7 -0.00123 -0.00059 0.00135
Cl8 -0.00032 0.00096 -0.00055
K1 0.00046 0.00004 -0.00044
K2 -0.00251 0.00334 -0.00272
Br1 0.00073 -0.00026 -0.00031
Br2 -0.00057 0.00191 -0.00069
Br3 -0.00053 0.00101 0.00021
Br4 -0.00004 -0.00034 0.00025
Br5 -0.00052 0.00071 -0.00018
Br6 -0.00034 -0.00155 -0.00002
Br7 0.00005 -0.00006 0.00134
Br8 0.00040 0.00001 0.00009
Br9 0.00083 -0.00018 0.00016
Br10 -0.00069 -0.00065 -0.00018
Br11 -0.00019 0.00070 -0.00113
Br12 0.00004 -0.00025 0.00075
Br13 0.00049 -0.00042 -0.00077
Br14 0.00049 -0.00066 -0.00188
Br15 -0.00025 0.00061 0.00854
Br16 0.00744 -0.00734 0.00175
Br17 -0.00044 0.00064 0.00021
Br18 -0.00032 0.00010 0.00083
Br19 -0.00060 0.00153 0.00054
Br20 0.00190 0.00214 -0.00470
Br21 -0.00011 0.00108 -0.00258
Br22 0.00196 -0.00032 -0.00066
Br23 -0.05639 -0.11618 -0.01061
Br24 0.00029 0.00088 0.00086
Br25 -0.00019 -0.00074 -0.00004
Br26 -0.00360 0.00714 -0.00090
Br27 -0.00100 0.00185 -0.00146
Br28 -0.00143 -0.00110 -0.00166
Br29 0.00050 0.00018 -0.00024
Br30 -0.00026 0.00022 0.00002
Br31 0.00191 0.00425 0.00368
Br32 -0.00065 -0.00084 0.00022
Br33 0.00008 0.00028 -0.00053
Br34 -0.00028 0.00089 0.00030
Br35 -0.00013 -0.00047 -0.00023
Br36 -0.00042 0.00134 -0.00048
Te1 0.00061 0.00061 0.00152
Te2 -0.00453 -0.00105 -0.00138
Te3 0.00144 -0.00269 -0.00168
Te4 0.00271 0.00054 0.00228
Te5 0.05281 0.10579 0.00839
Te6 0.00097 -0.00042 -0.00074
Er1 -0.00064 0.00178 0.00157
Er2 -0.00071 -0.00356 0.00241
Er3 0.00098 -0.00268 -0.00106
Er4 0.00031 0.00220 0.00006
Er5 0.00130 0.00118 -0.00119
Er6 -0.00003 -0.00230 -0.00128

Br23 moved by -0.00295 -0.01471 0.00000
Cl1 0.00001 -0.00095 0.00098
Cl2 -0.00026 -0.00033 0.00080
Cl3 -0.00075 -0.00009 0.00070
Cl4 -0.00048 0.00018 0.00153
Cl5 0.00044 0.00028 0.00079
Cl6 0.00103 -0.00299 -0.00090
Cl7 -0.00130 -0.00129 0.00119
Cl8 -0.00010 -0.00104 0.00034
K1 0.00044 0.00081 -0.00036
K2 0.00338 -0.00446 0.00233
Br1 0.00047 0.00012 -0.00032
Br2 -0.00046 0.00244 -0.00074
Br3 -0.00056 0.00120 0.00005
Br4 -0.00022 -0.00077 0.00019
Br5 -0.00060 0.00108 0.00010
Br6 -0.00040 -0.00203 0.00009
Br7 -0.00060 0.00066 0.00172
Br8 0.00038 0.00057 0.00017
Br9 0.00053 -0.00109 0.00011
Br10 -0.00030 0.00053 -0.00005
Br11 -0.00010 0.00059 0.00122
Br12 -0.00024 -0.00045 -0.00016
Br13 0.00064 -0.00043 -0.00215
Br14 0.00032 -0.00005 -0.00154
Br15 -0.00073 -0.00067 -0.00592
Br16 -0.00683 0.00801 -0.00097
Br17 -0.00100 -0.00001 0.00011
Br18 -0.00035 -0.00001 0.00061
Br19 -0.00042 0.00033 -0.00040
Br20 -0.00255 -0.00468 0.00598
Br21 0.00192 -0.00011 0.00122
Br22 -0.00009 -0.00150 -0.00123
Br23 0.05859 0.12285 0.01356
Br24 0.00060 0.00016 0.00077
Br25 -0.00089 -0.00134 -0.00014
Br26 0.00196 -0.00711 0.00029
Br27 -0.00069 -0.00027 -0.00251
Br28 -0.00077 -0.00078 -0.00081
Br29 0.00036 0.00034 0.00038
Br30 -0.00025 -0.00015 -0.00052
Br31 -0.00211 -0.00165 -0.00185
Br32 0.00057 -0.00113 0.00102
Br33 -0.00029 -0.00097 0.00018
Br34 -0.00009 -0.00032 0.00016
Br35 -0.00005 0.00042 0.00019
Br36 -0.00023 0.00009 0.00037
Te1 -0.00235 0.00206 -0.00037
Te2 0.00072 0.00042 0.00235
Te3 0.00198 0.00040 0.00100
Te4 0.00234 0.00127 -0.00095
Te5 -0.05371 -0.11344 -0.01419
Te6 0.00176 0.00152 0.00014
Er1 0.00012 -0.00077 -0.00010
Er2 -0.00081 0.00112 0.00113
Er3 0.00087 0.00144 -0.00146
Er4 0.00011 0.00049 -0.00050
Er5 0.00149 -0.00077 -0.00100
Er6 -0.00045 0.00228 -0.00264

Br23 moved by 0.00295 0.00002 0.01471
Cl1 -0.00026 -0.00010 0.00080
Cl2 -0.00021 -0.00069 0.00098
Cl3 -0.00068 -0.00031 0.00082
Cl4 -0.00011 0.00083 0.00131
Cl5 0.00076 0.00079 0.00044
Cl6 0.00054 -0.00153 -0.00104
Cl7 -0.00116 -0.00080 0.00114
Cl8 -0.00020 -0.00007 -0.00014
K1 0.00045 0.00034 -0.00048
K2 0.00379 -0.00358 0.00365
Br1 0.00055 -0.00004 -0.00007
Br2 -0.00041 0.00217 -0.00055
Br3 -0.00057 0.00118 0.00004
Br4 0.00008 -0.00028 0.00014
Br5 -0.00030 0.00079 -0.00019
Br6 -0.00034 -0.00186 0.00000
Br7 -0.00050 0.00032 0.00196
Br8 0.00040 0.00012 0.00003
Br9 0.00066 -0.00063 0.00014
Br10 -0.00059 -0.00017 -0.00011
Br11 -0.00018 0.00059 -0.00021
Br12 -0.00001 -0.00026 0.00048
Br13 0.00051 -0.00043 -0.00140
Br14 0.00049 -0.00041 -0.00216
Br15 0.00328 0.00797 0.00892
Br16 0.00830 0.00150 -0.00062
Br17 -0.00072 0.00032 0.00022
Br18 -0.00041 0.00007 0.00108
Br19 -0.00056 0.00125 0.00046
Br20 -0.00401 -0.00871 0.00518
Br21 0.00139 -0.00121 0.00242
Br22 0.00107 -0.00091 -0.00094
Br23 -0.02566 -0.01878 -0.03012
Br24 0.00046 0.00051 0.00089
Br25 -0.00049 -0.00102 0.00000
Br26 -0.00200 -0.00023 -0.00173
Br27 -0.00099 0.00111 -0.00205
Br28 -0.00092 -0.00089 -0.00090
Br29 0.00057 0.00019 0.00004
Br30 -0.00032 -0.00004 -0.00019
Br31 0.00049 0.00275 0.00281
Br32 -0.00012 -0.00105 0.00057
Br33 -0.00069 -0.00178 0.00005
Br34 -0.00017 0.00072 0.00031
Br35 -0.00012 -0.00005 0.00009
Br36 -0.00042 0.00085 0.00009
Te1 -0.00098 0.00145 0.00144
Te2 -0.00157 -0.00012 0.00064
Te3 0.00147 -0.00233 -0.00076
Te4 0.00296 0.00403 0.00026
Te5 0.01468 0.01802 0.01018
Te6 0.00134 0.00056 -0.00104
Er1 -0.00034 0.00087 0.00071
Er2 -0.00086 -0.00070 0.00154
Er3 0.00106 -0.00117 -0.00077
Er4 0.00025 0.00105 -0.00104
Er5 0.00145 0.00011 -0.00170
Er6 -0.00014 -0.00033 -0.00161

Br23 moved by -0.00295 -0.00002 -0.01471
Cl1 -0.00007 -0.00037 0.00097
Cl2 -0.00041 -0.00084 0.00069
Cl3 -0.00051 -0.00044 0.00034
Cl4 -0.00026 0.00058 0.00154
Cl5 0.00065 0.00065 0.00084
Cl6 0.00076 -0.00173 -0.00081
Cl7 -0.00137 -0.00109 0.00141
Cl8 -0.00021 -0.00001 -0.00007
K1 0.00046 0.00051 -0.00033
K2 -0.00278 0.00232 -0.00395
Br1 0.00065 -0.00010 -0.00056
Br2 -0.00061 0.00218 -0.00087
Br3 -0.00052 0.00104 0.00023
Br4 -0.00035 -0.00083 0.00030
Br5 -0.00081 0.00100 0.00011
Br6 -0.00040 -0.00172 0.00007
Br7 -0.00005 0.00027 0.00112
Br8 0.00038 0.00047 0.00024
Br9 0.00070 -0.00064 0.00014
Br10 -0.00040 0.00004 -0.00012
Br11 -0.00010 0.00070 0.00027
Br12 -0.00018 -0.00044 0.00010
Br13 0.00062 -0.00042 -0.00153
Br14 0.00033 -0.00031 -0.00126
Br15 -0.00435 -0.00826 -0.00640
Br16 -0.00762 -0.00099 0.00145
Br17 -0.00073 0.00030 0.00010
Br18 -0.00026 0.00003 0.00036
Br19 -0.00046 0.00061 -0.00032
Br20 0.00333 0.00609 -0.00392
Br21 0.00042 0.00226 -0.00388
Br22 0.00079 -0.00092 -0.00095
Br23 0.02358 0.01876 0.03162
Br24 0.00044 0.00053 0.00074
Br25 -0.00059 -0.00107 -0.00017
Br26 0.00026 0.00056 0.00112
Br27 -0.00071 0.00050 -0.00190
Br28 -0.00128 -0.00099 -0.00155
Br29 0.00029 0.00033 0.00010
Br30 -0.00018 0.00010 -0.00031
Br31 -0.00070 -0.00014 -0.00099
Br32 0.00005 -0.00093 0.00067
Br33 0.00046 0.00107 -0.00039
Br34 -0.00020 -0.00016 0.00015
Br35 -0.00007 0.00001 -0.00013
Br36 -0.00023 0.00058 -0.00018
Te1 -0.00079 0.00123 -0.00030
Te2 -0.00219 -0.00051 0.00034
Te3 0.00194 0.00005 0.00006
Te4 0.00211 -0.00215 0.00106
Te5 -0.01134 -0.01887 -0.01443
Te6 0.00139 0.00055 0.00045
Er1 -0.00017 0.00013 0.00075
Er2 -0.00067 -0.00171 0.00199
Er3 0.00079 -0.00008 -0.00175
Er4 0.00018 0.00163 0.00058
Er5 0.00134 0.00028 -0.00050
Er6 -0.00034 0.00032 -0.00230

Br24 moved by 0.01500 0.00000 0.00003
Cl1 -0.00015 -0.00006 0.00094
Cl2 -0.00048 -0.00100 0.00072
Cl3 -0.00043 -0.00062 0.00041
Cl4 -0.00014 0.00083 0.00136
Cl5 0.00074 0.00080 0.00070
Cl6 0.00064 -0.00153 -0.00089
Cl7 -0.00121 -0.00076 0.00131
Cl8 -0.00030 0.00020 -0.00001
K1 0.00087 0.00110 0.00137
K2 0.00041 -0.00044 -0.00026
Br1 0.00075 -0.00028 -0.00042
Br2 -0.00065 0.00206 -0.00077
Br3 -0.00061 0.00120 0.00014
Br4 -0.00026 -0.00059 0.00021
Br5 -0.00045 0.00075 -0.00006
Br6 -0.00035 -0.00162 0.00008
Br7 -0.00018 0.00014 0.00142
Br8 0.00051 0.00012 0.00019
Br9 0.00069 -0.00031 0.00020
Br10 -0.00061 -0.00047 -0.00020
Br11 -0.00009 0.00059 0.00021
Br12 -0.00027 -0.00036 -0.00027
Br13 0.00044 -0.00048 -0.00144
Br14 0.00040 -0.00039 -0.00131
Br15 -0.00047 -0.00004 0.00144
Br16 0.00050 0.00012 0.00042
Br17 0.02515 0.00058 0.00187
Br18 -0.00138 -0.00039 0.00429
Br19 -0.00006 -0.00163 -0.00312
Br20 -0.00035 -0.00151 0.00082
Br21 0.00138 0.00020 -0.00050
Br22 0.00035 -0.00066 -0.00064
Br23 -0.00108 -0.00033 0.00088
Br24 -0.06089 0.04797 -0.01040
Br25 -0.00175 0.00473 -0.00088
Br26 -0.00069 0.00000 -0.00027
Br27 -0.00099 0.00086 -0.00212
Br28 -0.00127 -0.00158 -0.00109
Br29 0.00017 0.00029 0.00013
Br30 -0.00022 0.00008 -0.00028
Br31 -0.00036 0.00128 0.00075
Br32 0.00100 -0.00242 0.00206
Br33 -0.00018 -0.00066 -0.00012
Br34 -0.00005 -0.00022 0.00004
Br35 -0.00027 -0.00070 -0.00006
Br36 -0.00036 0.00088 -0.00003
Te1 -0.00257 0.00168 -0.00040
Te2 -0.00111 -0.00038 0.00067
Te3 0.00178 -0.00044 0.00021
Te4 0.00237 0.00174 0.00026
Te5 0.00143 0.00001 -0.00251
Te6 0.03881 -0.05036 0.00642
Er1 0.00016 0.00178 0.00057
Er2 -0.00105 -0.00182 0.00185
Er3 0.00103 -0.00096 -0.00128
Er4 0.00049 0.00216 0.00023
Er5 0.00151 0.00122 -0.00071
Er6 -0.00030 -0.00036 -0.00215

Br24 moved by -0.01500 0.00000 -0.00003
Cl1 -0.00017 -0.00042 0.00084
Cl2 -0.00014 -0.00053 0.00095
Cl3 -0.00075 -0.00013 0.00075
Cl4 -0.00024 0.00058 0.00149
Cl5 0.00066 0.00065 0.00058
Cl6 0.00065 -0.00173 -0.00096
Cl7 -0.00132 -0.00112 0.00124
Cl8 -0.00011 -0.00028 -0.00020
K1 0.00007 -0.00021 -0.00211
K2 0.00041 -0.00068 -0.00021
Br1 0.00045 0.00014 -0.00022
Br2 -0.00038 0.00229 -0.00066
Br3 -0.00048 0.00102 0.00013
Br4 -0.00001 -0.00052 0.00023
Br5 -0.00066 0.00104 -0.00001
Br6 -0.00038 -0.00195 -0.00002
Br7 -0.00037 0.00045 0.00165
Br8 0.00028 0.00048 0.00008
Br9 0.00067 -0.00096 0.00008
Br10 -0.00038 0.00034 -0.00003
Br11 -0.00020 0.00070 -0.00014
Br12 0.00007 -0.00033 0.00086
Br13 0.00069 -0.00037 -0.00148
Br14 0.00042 -0.00033 -0.00211
Br15 -0.00049 0.00001 0.00130
Br16 0.00023 0.00042 0.00034
Br17 -0.02695 0.00030 -0.00169
Br18 0.00074 0.00047 -0.00284
Br19 -0.00094 0.00349 0.00327
Br20 -0.00026 -0.00097 0.00034
Br21 0.00043 0.00076 -0.00085
Br22 0.00151 -0.00116 -0.00123
Br23 -0.00097 -0.00004 0.00084
Br24 0.06259 -0.04903 0.01238
Br25 0.00070 -0.00682 0.00071
Br26 -0.00102 0.00029 -0.00033
Br27 -0.00070 0.00075 -0.00183
Br28 -0.00093 -0.00030 -0.00137
Br29 0.00069 0.00024 0.00000
Br30 -0.00028 -0.00002 -0.00023
Br31 0.00012 0.00129 0.00102
Br32 -0.00108 0.00042 -0.00080
Br33 -0.00003 -0.00003 -0.00022
Br34 -0.00031 0.00077 0.00042
Br35 0.00008 0.00065 0.00002
Br36 -0.00029 0.00054 -0.00007
Te1 0.00079 0.00100 0.00154
Te2 -0.00265 -0.00025 0.00029
Te3 0.00162 -0.00183 -0.00090
Te4 0.00269 0.00010 0.00107
Te5 0.00183 -0.00085 -0.00195
Te6 -0.03665 0.05327 -0.00735
Er1 -0.00065 -0.00077 0.00091
Er2 -0.00047 -0.00061 0.00168
Er3 0.00082 -0.00028 -0.00125
Er4 -0.00007 0.00053 -0.00068
Er5 0.00129 -0.00081 -0.00149
Er6 -0.00018 0.00036 -0.00177

Br24 moved by 0.00295 0.01471 0.00000
Cl1 -0.00011 -0.00060 0.00089
Cl2 -0.00023 -0.00015 0.00084
Cl3 -0.00081 0.00002 0.00059
Cl4 -0.00031 0.00047 0.00156
Cl5 0.00057 0.00052 0.00064
Cl6 0.00071 -0.00188 -0.00093
Cl7 -0.00150 -0.00123 0.00148
Cl8 -0.00008 -0.00056 -0.00003
K1 0.00279 0.00418 0.00206
K2 0.00040 -0.00088 -0.00019
Br1 0.00043 0.00022 -0.00018
Br2 -0.00023 0.00370 -0.00075
Br3 -0.00060 0.00138 0.00018
Br4 -0.00020 -0.00075 0.00028
Br5 -0.00062 0.00107 -0.00007
Br6 -0.00039 -0.00188 -0.00002
Br7 -0.00030 0.00053 0.00141
Br8 0.00030 0.00068 0.00015
Br9 0.00064 -0.00079 0.00018
Br10 -0.00041 0.00072 0.00026
Br11 -0.00026 0.00072 -0.00034
Br12 -0.00014 -0.00042 0.00106
Br13 0.00046 -0.00072 -0.00133
Br14 0.00044 -0.00033 -0.00226
Br15 -0.00050 0.00004 0.00132
Br16 0.00014 0.00054 0.00034
Br17 0.00249 -0.00754 -0.00008
Br18 -0.00092 0.00019 -0.00494
Br19 -0.00249 0.00325 0.00414
Br20 -0.00025 -0.00077 0.00022
Br21 0.00006 0.00098 -0.00087
Br22 0.00164 -0.00035 0.00110
Br23 -0.00089 0.00011 0.00082
Br24 0.03720 -0.10279 0.01014
Br25 0.00186 0.00914 -0.00003
Br26 -0.00113 0.00040 -0.00033
Br27 -0.00055 0.00066 -0.00162
Br28 -0.00102 -0.00024 -0.00164
Br29 0.00039 0.00047 -0.00018
Br30 -0.00029 -0.00001 0.00003
Br31 0.00035 0.00144 0.00121
Br32 -0.00173 0.00164 -0.00205
Br33 -0.00006 0.00013 -0.00023
Br34 -0.00029 0.00068 0.00047
Br35 -0.00007 0.00046 0.00041
Br36 -0.00031 0.00037 0.00017
Te1 0.00125 0.00067 0.00199
Te2 -0.00303 -0.00107 -0.00032
Te3 0.00149 -0.00131 -0.00157
Te4 0.00274 -0.00021 0.00172
Te5 0.00195 -0.00123 -0.00189
Te6 -0.04022 0.09286 -0.00957
Er1 -0.00021 -0.00144 0.00002
Er2 -0.00042 -0.00021 0.00105
Er3 0.00082 0.00015 -0.00152
Er4 0.00041 -0.00017 -0.00022
Er5 0.00117 -0.00173 -0.00159
Er6 -0.00015 0.00087 -0.00198

Br24 moved by -0.00295 -0.01471 0.00000
Cl1 -0.00022 0.00013 0.00089
Cl2 -0.00039 -0.00138 0.00083
Cl3 -0.00037 -0.00077 0.00056
Cl4 -0.00006 0.00094 0.00129
Cl5 0.00084 0.00092 0.00064
Cl6 0.00058 -0.00138 -0.00092
Cl7 -0.00103 -0.00065 0.00106
Cl8 -0.00034 0.00048 -0.00018
K1 -0.00181 -0.00329 -0.00274
K2 0.00042 -0.00023 -0.00027
Br1 0.00077 -0.00036 -0.00046
Br2 -0.00080 0.00065 -0.00068
Br3 -0.00049 0.00085 0.00008
Br4 -0.00007 -0.00036 0.00016
Br5 -0.00049 0.00072 -0.00001
Br6 -0.00034 -0.00168 0.00009
Br7 -0.00025 0.00006 0.00166
Br8 0.00049 -0.00008 0.00012
Br9 0.00072 -0.00047 0.00009
Br10 -0.00058 -0.00085 -0.00049
Br11 -0.00003 0.00057 0.00042
Br12 -0.00006 -0.00028 -0.00047
Br13 0.00068 -0.00013 -0.00161
Br14 0.00038 -0.00039 -0.00114
Br15 -0.00046 -0.00007 0.00142
Br16 0.00060 0.00000 0.00042
Br17 -0.00394 0.00804 0.00042
Br18 0.00023 -0.00011 0.00633
Br19 0.00144 -0.00139 -0.00395
Br20 -0.00036 -0.00172 0.00094
Br21 0.00176 -0.00002 -0.00047
Br22 0.00021 -0.00147 -0.00302
Br23 -0.00116 -0.00049 0.00089
Br24 -0.03355 0.09957 -0.00786
Br25 -0.00287 -0.01080 -0.00018
Br26 -0.00058 -0.00011 -0.00026
Br27 -0.00114 0.00094 -0.00234
Br28 -0.00118 -0.00164 -0.00083
Br29 0.00046 0.00004 0.00033
Br30 -0.00021 0.00008 -0.00055
Br31 -0.00059 0.00113 0.00056
Br32 0.00169 -0.00364 0.00334
Br33 -0.00016 -0.00084 -0.00012
Br34 -0.00007 -0.00014 0.00000
Br35 -0.00012 -0.00051 -0.00045
Br36 -0.00034 0.00106 -0.00028
Te1 -0.00304 0.00198 -0.00087
Te2 -0.00073 0.00042 0.00132
Te3 0.00191 -0.00095 0.00089
Te4 0.00232 0.00207 -0.00040
Te5 0.00132 0.00040 -0.00257
Te6 0.04011 -0.08786 0.00818
Er1 -0.00031 0.00246 0.00145
Er2 -0.00111 -0.00223 0.00249
Er3 0.00103 -0.00140 -0.00099
Er4 0.00001 0.00287 -0.00024
Er5 0.00163 0.00215 -0.00060
Er6 -0.00034 -0.00089 -0.00193

Br24 moved by 0.00295 0.00002 0.01471
Cl1 -0.00007 -0.00031 0.00101
Cl2 -0.00040 -0.00089 0.00075
Cl3 -0.00052 -0.00048 0.00047
Cl4 -0.00025 0.00064 0.00164
Cl5 0.00066 0.00070 0.00089
Cl6 0.00074 -0.00164 -0.00076
Cl7 -0.00146 -0.00098 0.00167
Cl8 -0.00028 0.00004 0.00002
K1 0.00210 0.00229 0.00187
K2 0.00041 -0.00049 -0.00032
Br1 0.00065 -0.00014 -0.00050
Br2 -0.00062 0.00204 -0.00080
Br3 -0.00052 0.00120 0.00011
Br4 0.00010 -0.00046 0.00011
Br5 -0.00030 0.00057 -0.00009
Br6 -0.00040 -0.00182 -0.00007
Br7 -0.00014 0.00016 0.00140
Br8 0.00038 0.00030 0.00013
Br9 0.00070 -0.00045 0.00005
Br10 -0.00049 -0.00005 -0.00013
Br11 -0.00004 0.00056 0.00023
Br12 -0.00011 -0.00026 0.00013
Br13 0.00063 -0.00038 -0.00188
Br14 0.00037 -0.00036 -0.00163
Br15 -0.00056 -0.00003 0.00172
Br16 0.00037 0.00026 0.00045
Br17 0.00703 -0.00070 -0.00140
Br18 0.00344 -0.00740 0.00745
Br19 -0.00415 0.00804 0.00457
Br20 -0.00034 -0.00154 0.00096
Br21 0.00109 0.00046 -0.00066
Br22 0.00131 0.00081 0.00246
Br23 -0.00101 -0.00017 0.00093
Br24 -0.02270 0.02100 -0.02811
Br25 -0.00160 -0.00079 -0.00164
Br26 -0.00081 0.00012 -0.00021
Br27 -0.00063 0.00076 -0.00164
Br28 -0.00123 -0.00122 -0.00132
Br29 0.00032 0.00034 0.00012
Br30 -0.00012 0.00009 -0.00027
Br31 -0.00019 0.00134 0.00085
Br32 0.00079 -0.00299 0.00337
Br33 -0.00010 -0.00080 -0.00010
Br34 -0.00073 0.00169 0.00044
Br35 -0.00021 -0.00021 0.00015
Br36 -0.00034 0.00073 0.00007
Te1 -0.00071 0.00108 0.00078
Te2 -0.00201 -0.00049 0.00129
Te3 0.00212 -0.00419 -0.00088
Te4 0.00222 0.00210 0.00030
Te5 0.00161 -0.00043 -0.00297
Te6 0.01468 -0.01827 0.01194
Er1 -0.00037 -0.00005 0.00051
Er2 -0.00087 -0.00152 0.00166
Er3 0.00094 -0.00034 -0.00202
Er4 0.00031 0.00185 0.00024
Er5 0.00153 0.00057 -0.00079
Er6 -0.00020 0.00009 -0.00254

Br24 moved by -0.00295 -0.00002 -0.01471
Cl1 -0.00025 -0.00016 0.00077
Cl2 -0.00022 -0.00064 0.00092
Cl3 -0.00067 -0.00027 0.00069
Cl4 -0.00012 0.00077 0.00121
Cl5 0.00075 0.00074 0.00039
Cl6 0.00056 -0.00163 -0.00109
Cl7 -0.00107 -0.00090 0.00088
Cl8 -0.00013 -0.00013 -0.00022
K1 -0.00108 -0.00135 -0.00257
K2 0.00042 -0.00062 -0.00015
Br1 0.00056 0.00000 -0.00014
Br2 -0.00041 0.00230 -0.00062
Br3 -0.00057 0.00102 0.00016
Br4 -0.00037 -0.00065 0.00033
Br5 -0.00082 0.00122 0.00002
Br6 -0.00034 -0.00176 0.00014
Br7 -0.00041 0.00044 0.00167
Br8 0.00040 0.00030 0.00014
Br9 0.00066 -0.00082 0.00022
Br10 -0.00050 -0.00007 -0.00010
Br11 -0.00024 0.00073 -0.00016
Br12 -0.00008 -0.00043 0.00045
Br13 0.00051 -0.00047 -0.00105
Br14 0.00045 -0.00035 -0.00178
Br15 -0.00040 -0.00001 0.00103
Br16 0.00036 0.00028 0.00032
Br17 -0.00852 0.00134 0.00179
Br18 -0.00422 0.00773 -0.00623
Br19 0.00306 -0.00605 -0.00432
Br20 -0.00026 -0.00094 0.00020
Br21 0.00073 0.00051 -0.00068
Br22 0.00055 -0.00272 -0.00448
Br23 -0.00103 -0.00020 0.00078
Br24 0.02362 -0.02021 0.02954
Br25 0.00049 -0.00134 0.00146
Br26 -0.00091 0.00017 -0.00039
Br27 -0.00106 0.00084 -0.00231
Br28 -0.00097 -0.00066 -0.00114
Br29 0.00053 0.00018 0.00003
Br30 -0.00038 -0.00002 -0.00024
Br31 -0.00004 0.00123 0.00093
Br32 -0.00083 0.00095 -0.00205
Br33 -0.00012 0.00010 -0.00025
Br34 0.00035 -0.00111 0.00003
Br35 0.00002 0.00015 -0.00018
Br36 -0.00030 0.00070 -0.00017
Te1 -0.00103 0.00157 0.00036
Te2 -0.00177 -0.00017 -0.00032
Te3 0.00130 0.00186 0.00018
Te4 0.00285 -0.00027 0.00102
Te5 0.00166 -0.00041 -0.00149
Te6 -0.01189 0.01939 -0.01233
Er1 -0.00016 0.00104 0.00094
Er2 -0.00065 -0.00090 0.00186
Er3 0.00091 -0.00089 -0.00051
Er4 0.00011 0.00083 -0.00069
Er5 0.00127 -0.00016 -0.00140
Er6 -0.00029 -0.00009 -0.00138

Br25 moved by 0.01500 0.00000 0.00003
Cl1 0.00005 -0.00066 0.00107
Cl2 -0.00052 0.00023 0.00054
Cl3 -0.00073 -0.00007 0.00023
Cl4 -0.00043 0.00037 0.00135
Cl5 0.00045 0.00039 0.00085
Cl6 0.00084 -0.00199 -0.00077
Cl7 -0.00174 -0.00139 0.00183
Cl8 -0.00031 -0.00037 0.00046
K1 0.00003 0.00194 0.00132
K2 0.00038 -0.00093 -0.00028
Br1 0.00047 0.00021 -0.00037
Br2 -0.00074 0.00642 -0.00114
Br3 -0.00082 0.00186 0.00027
Br4 0.00026 -0.00140 0.00013
Br5 -0.00013 0.00079 -0.00025
Br6 -0.00034 -0.00174 0.00010
Br7 -0.00012 0.00043 0.00099
Br8 0.00046 0.00068 0.00014
Br9 0.00075 -0.00013 0.00034
Br10 -0.00039 0.00083 0.00030
Br11 -0.00007 0.00092 -0.00022
Br12 0.00174 -0.00158 0.00431
Br13 0.00018 -0.00052 -0.00054
Br14 0.00046 -0.00035 -0.00196
Br15 -0.00051 0.00001 0.00158
Br16 0.00016 0.00051 0.00039
Br17 0.01891 0.01002 0.00145
Br18 0.00050 0.00163 0.00624
Br19 0.00026 -0.00044 -0.00501
Br20 -0.00029 -0.00096 0.00054
Br21 0.00060 0.00069 -0.00074
Br22 0.00126 -0.00073 -0.00064
Br23 -0.00086 0.00014 0.00087
Br24 -0.00073 0.00318 -0.00002
Br25 -0.07526 -0.03853 -0.00664
Br26 -0.00105 0.00038 -0.00023
Br27 0.00001 0.00055 -0.00080
Br28 -0.00053 -0.00207 -0.00058
Br29 0.00016 0.00056 -0.00035
Br30 -0.00033 0.00007 0.00014
Br31 0.00023 0.00155 0.00121
Br32 -0.00028 -0.00052 0.00042
Br33 0.00078 0.00078 -0.00086
Br34 -0.00007 -0.00010 0.00078
Br35 0.00012 0.00108 0.00021
Br36 -0.00035 0.00043 0.00036
Te1 -0.00053 0.00066 0.00133
Te2 -0.00175 -0.00186 -0.00116
Te3 0.00123 0.00327 -0.00306
Te4 0.00133 -0.00015 0.00110
Te5 0.00187 -0.00126 -0.00253
Te6 0.05306 0.02019 0.00072
Er1 -0.00009 -0.00106 0.00061
Er2 -0.00087 -0.00112 0.00071
Er3 0.00092 0.00087 -0.00213
Er4 0.00214 0.00019 0.00126
Er5 0.00041 -0.00300 -0.00123
Er6 -0.00020 0.00108 -0.00267

Br25 moved by -0.01500 0.00000 -0.00003
Cl1 -0.00037 0.00019 0.00070
Cl2 -0.00010 -0.00176 0.00113
Cl3 -0.00046 -0.00068 0.00093
Cl4 0.00006 0.00103 0.00150
Cl5 0.00096 0.00105 0.00043
Cl6 0.00045 -0.00127 -0.00108
Cl7 -0.00079 -0.00049 0.00072
Cl8 -0.00010 0.00029 -0.00067
K1 0.00091 -0.00114 -0.00210
K2 0.00044 -0.00018 -0.00018
Br1 0.00073 -0.00035 -0.00027
Br2 -0.00032 -0.00211 -0.00030
Br3 -0.00027 0.00035 -0.00001
Br4 -0.00046 0.00031 0.00029
Br5 -0.00099 0.00100 0.00018
Br6 -0.00039 -0.00184 -0.00003
Br7 -0.00043 0.00016 0.00209
Br8 0.00033 -0.00009 0.00013
Br9 0.00061 -0.00113 -0.00007
Br10 -0.00060 -0.00096 -0.00054
Br11 -0.00021 0.00037 0.00030
Br12 -0.00192 0.00085 -0.00367
Br13 0.00096 -0.00032 -0.00240
Br14 0.00035 -0.00037 -0.00146
Br15 -0.00045 -0.00004 0.00117
Br16 0.00057 0.00003 0.00037
Br17 -0.02061 -0.00976 -0.00117
Br18 -0.00117 -0.00156 -0.00489
Br19 -0.00128 0.00227 0.00518
Br20 -0.00032 -0.00153 0.00062
Br21 0.00122 0.00028 -0.00061
Br22 0.00060 -0.00110 -0.00125
Br23 -0.00119 -0.00051 0.00084
Br24 0.00172 -0.00213 0.00164
Br25 0.07735 0.03894 0.00673
Br26 -0.00066 -0.00008 -0.00036
Br27 -0.00168 0.00105 -0.00313
Br28 -0.00168 0.00021 -0.00189
Br29 0.00070 -0.00004 0.00049
Br30 -0.00017 -0.00001 -0.00065
Br31 -0.00047 0.00103 0.00056
Br32 0.00021 -0.00146 0.00082
Br33 -0.00100 -0.00149 0.00052
Br34 -0.00029 0.00066 -0.00030
Br35 -0.00031 -0.00113 -0.00025
Br36 -0.00029 0.00100 -0.00046
Te1 -0.00122 0.00201 -0.00019
Te2 -0.00203 0.00122 0.00215
Te3 0.00213 -0.00553 0.00238
Te4 0.00373 0.00201 0.00020
Te5 0.00140 0.00042 -0.00194
Te6 -0.05340 -0.02120 -0.00157
Er1 -0.00043 0.00207 0.00087
Er2 -0.00065 -0.00131 0.00283
Er3 0.00092 -0.00210 -0.00039
Er4 -0.00172 0.00254 -0.00172
Er5 0.00238 0.00342 -0.00096
Er6 -0.00029 -0.00108 -0.00125

Br25 moved by 0.00295 0.01471 0.00000
Cl1 0.00001 -0.00066 0.00100
Cl2 -0.00042 0.00014 0.00064
Cl3 -0.00076 0.00002 0.00038
Cl4 -0.00040 0.00038 0.00135
Cl5 0.00048 0.00040 0.00076
Cl6 0.00079 -0.00201 -0.00086
Cl7 -0.00168 -0.00153 0.00147
Cl8 -0.00028 -0.00039 0.00035
K1 -0.00135 0.00555 -0.00348
K2 0.00039 -0.00095 -0.00026
Br1 0.00047 0.00017 -0.00029
Br2 0.00104 0.01233 -0.00069
Br3 -0.00078 0.00180 0.00026
Br4 -0.00062 -0.00053 0.00188
Br5 -0.00012 0.00079 -0.00022
Br6 -0.00033 -0.00149 0.00002
Br7 -0.00015 0.00042 0.00122
Br8 0.00047 0.00073 0.00015
Br9 0.00073 -0.00024 0.00028
Br10 -0.00040 0.00079 0.00029
Br11 -0.00029 0.00080 -0.00056
Br12 0.00099 -0.00214 0.00290
Br13 0.00023 -0.00050 -0.00064
Br14 0.00049 -0.00034 -0.00202
Br15 -0.00051 0.00000 0.00150
Br16 0.00013 0.00054 0.00037
Br17 0.00499 0.01002 0.00121
Br18 0.00160 0.00090 0.00548
Br19 0.00065 -0.00059 -0.00375
Br20 -0.00026 -0.00087 0.00044
Br21 0.00052 0.00075 -0.00075
Br22 0.00129 -0.00077 -0.00065
Br23 -0.00086 0.00015 0.00086
Br24 0.00577 0.00965 -0.00021
Br25 -0.05249 -0.05938 -0.00148
Br26 -0.00110 0.00041 -0.00026
Br27 -0.00004 0.00048 -0.00091
Br28 -0.00205 -0.00055 -0.00217
Br29 0.00021 0.00056 -0.00033
Br30 -0.00032 0.00006 0.00009
Br31 0.00023 0.00153 0.00120
Br32 -0.00039 -0.00045 0.00042
Br33 0.00060 0.00045 -0.00091
Br34 -0.00015 -0.00010 0.00067
Br35 0.00013 0.00116 0.00026
Br36 -0.00034 0.00043 0.00030
Te1 -0.00049 0.00036 0.00146
Te2 -0.00188 -0.00175 -0.00104
Te3 0.00214 0.00318 -0.00282
Te4 0.00202 -0.00001 0.00215
Te5 0.00192 -0.00131 -0.00232
Te6 0.03853 0.02460 0.00088
Er1 -0.00013 -0.00118 0.00056
Er2 -0.00080 -0.00103 0.00081
Er3 0.00077 0.00084 -0.00175
Er4 0.00111 -0.00027 0.00061
Er5 0.00086 -0.00245 -0.00143
Er6 -0.00017 0.00108 -0.00246

Br25 moved by -0.00295 -0.01471 0.00000
Cl1 -0.00033 0.00018 0.00077
Cl2 -0.00021 -0.00166 0.00102
Cl3 -0.00043 -0.00077 0.00078
Cl4 0.00003 0.00103 0.00150
Cl5 0.00093 0.00104 0.00052
Cl6 0.00051 -0.00126 -0.00099
Cl7 -0.00085 -0.00036 0.00107
Cl8 -0.00014 0.00031 -0.00056
K1 0.00233 -0.00477 0.00282
K2 0.00044 -0.00017 -0.00020
Br1 0.00074 -0.00031 -0.00035
Br2 -0.00200 -0.00757 -0.00073
Br3 -0.00031 0.00043 0.00001
Br4 0.00036 -0.00058 -0.00142
Br5 -0.00099 0.00100 0.00014
Br6 -0.00041 -0.00207 0.00005
Br7 -0.00039 0.00017 0.00185
Br8 0.00031 -0.00013 0.00012
Br9 0.00063 -0.00102 -0.00001
Br10 -0.00059 -0.00091 -0.00052
Br11 0.00001 0.00049 0.00063
Br12 -0.00122 0.00138 -0.00231
Br13 0.00090 -0.00034 -0.00228
Br14 0.00033 -0.00037 -0.00139
Br15 -0.00045 -0.00004 0.00124
Br16 0.00060 0.00000 0.00039
Br17 -0.00650 -0.00952 -0.00089
Br18 -0.00230 -0.00080 -0.00409
Br19 -0.00167 0.00243 0.00388
Br20 -0.00035 -0.00161 0.00072
Br21 0.00129 0.00022 -0.00059
Br22 0.00057 -0.00105 -0.00124
Br23 -0.00119 -0.00052 0.00085
Br24 -0.00507 -0.00906 0.00186
Br25 0.05351 0.05823 0.00128
Br26 -0.00062 -0.00011 -0.00034
Br27 -0.00164 0.00112 -0.00303
Br28 -0.00015 -0.00133 -0.00030
Br29 0.00065 -0.00004 0.00047
Br30 -0.00018 0.00001 -0.00061
Br31 -0.00046 0.00104 0.00057
Br32 0.00032 -0.00152 0.00083
Br33 -0.00082 -0.00116 0.00056
Br34 -0.00022 0.00064 -0.00020
Br35 -0.00032 -0.00120 -0.00030
Br36 -0.00030 0.00100 -0.00040
Te1 -0.00127 0.00228 -0.00032
Te2 -0.00189 0.00110 0.00202
Te3 0.00127 -0.00541 0.00214
Te4 0.00305 0.00186 -0.00083
Te5 0.00135 0.00046 -0.00214
Te6 -0.03773 -0.02421 -0.00163
Er1 -0.00038 0.00217 0.00090
Er2 -0.00072 -0.00140 0.00272
Er3 0.00108 -0.00207 -0.00077
Er4 -0.00067 0.00296 -0.00106
Er5 0.00193 0.00285 -0.00077
Er6 -0.00032 -0.00108 -0.00146

Br25 moved by 0.00295 0.00002 0.01471
Cl1 0.00001 -0.00042 0.00109
Cl2 -0.00045 -0.00051 0.00066
Cl3 -0.00059 -0.00036 0.00035
Cl4 -0.00031 0.00059 0.00162
Cl5 0.00057 0.00060 0.00099
Cl6 0.00082 -0.00172 -0.00069
Cl7 -0.00164 -0.00101 0.00195
Cl8 -0.00029 -0.00018 0.00025
K1 0.00202 -0.00271 0.00466
K2 0.00039 -0.00062 -0.00034
Br1 0.00056 -0.00002 -0.00052
Br2 -0.00067 0.00333 -0.00143
Br3 -0.00065 0.00143 0.00017
Br4 -0.00068 0.00025 0.00220
Br5 -0.00065 0.00076 -0.00011
Br6 -0.00042 -0.00219 0.00001
Br7 -0.00010 0.00029 0.00120
Br8 0.00028 0.00025 0.00008
Br9 0.00078 -0.00027 0.00025
Br10 -0.00046 0.00012 -0.00010
Br11 0.00005 0.00044 0.00046
Br12 0.00242 0.00018 0.00295
Br13 0.00048 -0.00044 -0.00124
Br14 0.00036 -0.00039 -0.00171
Br15 -0.00055 -0.00005 0.00178
Br16 0.00033 0.00031 0.00045
Br17 0.00386 0.00323 -0.00017
Br18 0.00756 0.00415 0.00481
Br19 -0.00420 -0.00117 -0.00052
Br20 -0.00036 -0.00143 0.00097
Br21 0.00087 0.00049 -0.00071
Br22 0.00108 -0.00083 -0.00081
Br23 -0.00096 -0.00008 0.00094
Br24 -0.00055 0.00131 -0.00075
Br25 -0.02209 -0.00868 -0.02412
Br26 -0.00085 0.00019 -0.00020
Br27 -0.00044 0.00074 -0.00125
Br28 -0.00031 -0.00168 -0.00072
Br29 0.00036 0.00033 -0.00012
Br30 -0.00023 0.00008 -0.00007
Br31 0.00003 0.00141 0.00102
Br32 -0.00017 -0.00090 0.00051
Br33 -0.00103 -0.00148 0.00180
Br34 -0.00038 0.00050 0.00053
Br35 -0.00001 0.00024 -0.00009
Br36 -0.00036 0.00057 0.00025
Te1 -0.00054 0.00176 0.00082
Te2 -0.00186 -0.00110 0.00003
Te3 0.00281 -0.00013 -0.00212
Te4 0.00247 0.00217 0.00053
Te5 0.00168 -0.00064 -0.00310
Te6 0.01023 0.00322 0.01085
Er1 -0.00015 0.00015 0.00093
Er2 -0.00089 -0.00130 0.00108
Er3 0.00102 0.00001 -0.00243
Er4 0.00086 0.00140 0.00070
Er5 0.00115 -0.00063 -0.00079
Er6 -0.00023 0.00042 -0.00282

Br25 moved by -0.00295 -0.00002 -0.01471
Cl1 -0.00033 -0.00006 0.00068
Cl2 -0.00018 -0.00101 0.00101
Cl3 -0.00060 -0.00039 0.00081
Cl4 -0.00007 0.00081 0.00123
Cl5 0.00084 0.00084 0.00029
Cl6 0.00048 -0.00155 -0.00116
Cl7 -0.00090 -0.00088 0.00060
Cl8 -0.00013 0.00009 -0.00046
K1 -0.00100 0.00333 -0.00522
K2 0.00043 -0.00050 -0.00013
Br1 0.00064 -0.00011 -0.00012
Br2 -0.00037 0.00102 -0.00001
Br3 -0.00044 0.00080 0.00009
Br4 0.00040 -0.00133 -0.00171
Br5 -0.00046 0.00102 0.00004
Br6 -0.00032 -0.00139 0.00006
Br7 -0.00044 0.00030 0.00187
Br8 0.00050 0.00034 0.00019
Br9 0.00058 -0.00099 0.00003
Br10 -0.00053 -0.00024 -0.00012
Br11 -0.00033 0.00086 -0.00039
Br12 -0.00253 -0.00085 -0.00232
Br13 0.00065 -0.00041 -0.00168
Br14 0.00046 -0.00032 -0.00171
Br15 -0.00041 0.00001 0.00097
Br16 0.00040 0.00024 0.00031
Br17 -0.00525 -0.00251 0.00050
Br18 -0.00849 -0.00423 -0.00357
Br19 0.00312 0.00298 0.00070
Br20 -0.00025 -0.00105 0.00020
Br21 0.00094 0.00048 -0.00064
Br22 0.00078 -0.00100 -0.00108
Br23 -0.00108 -0.00029 0.00077
Br24 0.00147 -0.00022 0.00236
Br25 0.02098 0.00679 0.02380
Br26 -0.00087 0.00011 -0.00040
Br27 -0.00124 0.00086 -0.00269
Br28 -0.00191 -0.00020 -0.00175
Br29 0.00049 0.00019 0.00026
Br30 -0.00027 -0.00001 -0.00044
Br31 -0.00026 0.00116 0.00075
Br32 0.00009 -0.00107 0.00073
Br33 0.00085 0.00081 -0.00223
Br34 0.00001 0.00006 -0.00006
Br35 -0.00017 -0.00027 0.00005
Br36 -0.00029 0.00085 -0.00035
Te1 -0.00120 0.00091 0.00033
Te2 -0.00191 0.00046 0.00094
Te3 0.00061 -0.00211 0.00142
Te4 0.00260 -0.00033 0.00078
Te5 0.00159 -0.00020 -0.00137
Te6 -0.00745 -0.00215 -0.01137
Er1 -0.00036 0.00084 0.00054
Er2 -0.00063 -0.00112 0.00245
Er3 0.00084 -0.00124 -0.00010
Er4 -0.00043 0.00128 -0.00114
Er5 0.00164 0.00101 -0.00141
Er6 -0.00026 -0.00041 -0.00111

Br26 moved by 0.01500 0.00000 0.00003
Cl1 -0.00033 -0.00116 0.00067
Cl2 -0.00009 -0.00035 0.00105
Cl3 -0.00086 -0.00007 0.00056
Cl4 -0.00033 0.00044 0.00110
Cl5 0.00055 0.00038 0.00053
Cl6 0.00086 -0.00552 -0.00128
Cl7 -0.00115 -0.00116 0.00073
Cl8 -0.00011 -0.00089 0.00028
K1 0.00043 0.00079 -0.00045
K2 -0.00007 -0.00187 0.00163
Br1 0.00036 0.00021 -0.00008
Br2 -0.00032 0.00251 -0.00055
Br3 -0.00052 0.00109 0.00020
Br4 0.00027 -0.00053 0.00001
Br5 -0.00039 0.00184 0.00001
Br6 -0.00063 -0.00251 0.00015
Br7 -0.00087 0.00075 0.00209
Br8 0.00046 -0.00019 0.00034
Br9 0.00073 -0.00097 0.00014
Br10 -0.00065 0.00016 0.00046
Br11 0.00206 0.00123 0.00434
Br12 -0.00005 -0.00068 0.00002
Br13 0.00061 -0.00043 -0.00167
Br14 0.00002 -0.00034 -0.00076
Br15 0.00001 -0.00130 0.00621
Br16 0.01934 -0.00931 0.00222
Br17 -0.00093 0.00008 0.00018
Br18 -0.00037 0.00005 0.00094
Br19 -0.00049 0.00063 0.00002
Br20 0.00061 -0.00017 -0.00461
Br21 0.00121 0.00033 -0.00036
Br22 0.00066 -0.00109 -0.00102
Br23 -0.00243 -0.00273 0.00000
Br24 0.00061 0.00021 0.00083
Br25 -0.00074 -0.00125 -0.00003
Br26 -0.07585 0.03771 -0.00809
Br27 -0.00004 0.00206 -0.00109
Br28 -0.00037 -0.00066 -0.00012
Br29 0.00035 0.00022 0.00046
Br30 -0.00047 -0.00021 -0.00058
Br31 -0.00035 0.00088 0.00068
Br32 0.00030 -0.00124 0.00093
Br33 -0.00007 0.00002 0.00030
Br34 0.00082 -0.00106 -0.00055
Br35 -0.00014 0.00026 0.00040
Br36 -0.00013 -0.00019 0.00010
Te1 -0.00069 0.00285 -0.00104
Te2 -0.00155 0.00024 0.00114
Te3 0.00049 0.00026 0.00004
Te4 0.00282 -0.00346 -0.00219
Te5 0.05351 -0.02094 -0.00013
Te6 0.00159 0.00134 -0.00062
Er1 -0.00039 0.00048 -0.00027
Er2 -0.00061 0.00014 0.00166
Er3 0.00276 0.00091 0.00018
Er4 0.00031 -0.00006 -0.00119
Er5 0.00147 -0.00083 -0.00187
Er6 -0.00121 0.00307 -0.00204

Br26 moved by -0.01500 0.00000 -0.00003
Cl1 0.00001 0.00069 0.00111
Cl2 -0.00053 -0.00118 0.00062
Cl3 -0.00032 -0.00068 0.00060
Cl4 -0.00004 0.00097 0.00175
Cl5 0.00086 0.00107 0.00074
Cl6 0.00040 0.00228 -0.00058
Cl7 -0.00138 -0.00072 0.00183
Cl8 -0.00030 0.00081 -0.00049
K1 0.00048 0.00006 -0.00036
K2 0.00093 0.00081 -0.00206
Br1 0.00084 -0.00034 -0.00055
Br2 -0.00070 0.00184 -0.00087
Br3 -0.00057 0.00113 0.00007
Br4 -0.00054 -0.00059 0.00043
Br5 -0.00065 -0.00007 -0.00011
Br6 -0.00011 -0.00106 -0.00008
Br7 0.00033 -0.00016 0.00098
Br8 0.00032 0.00078 -0.00007
Br9 0.00063 -0.00029 0.00014
Br10 -0.00034 -0.00028 -0.00070
Br11 -0.00232 0.00007 -0.00418
Br12 -0.00014 -0.00002 0.00057
Br13 0.00052 -0.00042 -0.00125
Br14 0.00080 -0.00038 -0.00266
Br15 -0.00097 0.00129 -0.00355
Br16 -0.01886 0.01020 -0.00152
Br17 -0.00052 0.00054 0.00014
Br18 -0.00030 0.00005 0.00050
Br19 -0.00053 0.00123 0.00013
Br20 -0.00122 -0.00230 0.00581
Br21 0.00060 0.00064 -0.00098
Br22 0.00120 -0.00074 -0.00088
Br23 0.00048 0.00236 0.00172
Br24 0.00028 0.00083 0.00080
Br25 -0.00035 -0.00084 -0.00014
Br26 0.07721 -0.03988 0.00785
Br27 -0.00166 -0.00049 -0.00288
Br28 -0.00182 -0.00123 -0.00232
Br29 0.00050 0.00031 -0.00032
Br30 -0.00003 0.00027 0.00007
Br31 0.00011 0.00169 0.00109
Br32 -0.00037 -0.00074 0.00031
Br33 -0.00014 -0.00072 -0.00063
Br34 -0.00119 0.00162 0.00102
Br35 -0.00005 -0.00030 -0.00044
Br36 -0.00051 0.00163 -0.00021
Te1 -0.00107 -0.00019 0.00220
Te2 -0.00222 -0.00088 -0.00016
Te3 0.00291 -0.00256 -0.00076
Te4 0.00220 0.00527 0.00353
Te5 -0.05324 0.02222 -0.00467
Te6 0.00114 -0.00023 0.00002
Er1 -0.00012 0.00052 0.00174
Er2 -0.00091 -0.00258 0.00188
Er3 -0.00092 -0.00220 -0.00272
Er4 0.00011 0.00273 0.00073
Er5 0.00132 0.00123 -0.00033
Er6 0.00072 -0.00309 -0.00187

Br26 moved by 0.00295 0.01471 0.00000
Cl1 -0.00017 0.00027 0.00091
Cl2 -0.00040 -0.00103 0.00078
Cl3 -0.00045 -0.00057 0.00062
Cl4 -0.00005 0.00102 0.00146
Cl5 0.00085 0.00094 0.00059
Cl6 -0.00070 0.00401 -0.00102
Cl7 -0.00130 -0.00079 0.00139
Cl8 -0.00026 0.00049 -0.00035
K1 0.00046 0.00015 -0.00040
K2 0.00227 0.00471 0.00355
Br1 0.00073 -0.00024 -0.00036
Br2 -0.00057 0.00193 -0.00071
Br3 -0.00058 0.00141 0.00019
Br4 -0.00042 -0.00059 0.00034
Br5 0.00022 0.00140 -0.00207
Br6 -0.00023 -0.00138 -0.00002
Br7 0.00004 -0.00012 0.00152
Br8 0.00037 0.00051 0.00006
Br9 0.00063 -0.00035 0.00013
Br10 -0.00044 -0.00024 -0.00036
Br11 -0.00065 -0.00052 -0.00119
Br12 0.00016 -0.00029 0.00093
Br13 0.00050 -0.00042 -0.00125
Br14 0.00060 -0.00037 -0.00219
Br15 -0.00209 0.00020 -0.00127
Br16 0.00204 0.00587 -0.00040
Br17 -0.00056 0.00050 0.00017
Br18 -0.00032 0.00005 0.00069
Br19 -0.00057 0.00124 0.00024
Br20 -0.00134 -0.00222 0.00247
Br21 0.00067 0.00056 -0.00087
Br22 0.00119 -0.00074 -0.00088
Br23 -0.00681 0.00770 0.00138
Br24 0.00034 0.00074 0.00082
Br25 -0.00036 -0.00087 -0.00008
Br26 0.02220 -0.04165 -0.00061
Br27 0.00081 0.00173 -0.00037
Br28 -0.00153 -0.00120 -0.00182
Br29 0.00047 0.00028 -0.00014
Br30 -0.00015 0.00019 -0.00005
Br31 0.00014 0.00163 0.00103
Br32 -0.00025 -0.00084 0.00043
Br33 -0.00006 -0.00058 -0.00038
Br34 -0.00060 0.00073 0.00078
Br35 -0.00008 -0.00020 -0.00022
Br36 -0.00044 0.00134 -0.00020
Te1 -0.00082 0.00044 0.00148
Te2 -0.00215 -0.00103 -0.00010
Te3 0.00164 -0.00185 -0.00201
Te4 0.00155 0.00364 0.00225
Te5 -0.01590 0.01667 -0.00358
Te6 0.00116 -0.00002 -0.00036
Er1 -0.00025 0.00060 0.00128
Er2 -0.00082 -0.00223 0.00189
Er3 0.00078 -0.00218 -0.00152
Er4 0.00031 0.00220 -0.00005
Er5 0.00132 0.00087 -0.00084
Er6 -0.00009 -0.00150 -0.00169

Br26 moved by -0.00295 -0.01471 0.00000
Cl1 -0.00015 -0.00075 0.00086
Cl2 -0.00022 -0.00049 0.00089
Cl3 -0.00074 -0.00018 0.00054
Cl4 -0.00032 0.00038 0.00139
Cl5 0.00056 0.00050 0.00069
Cl6 0.00206 -0.00752 -0.00083
Cl7 -0.00123 -0.00110 0.00116
Cl8 -0.00015 -0.00058 0.00015
K1 0.00045 0.00070 -0.00041
K2 -0.00137 -0.00569 -0.00377
Br1 0.00047 0.00011 -0.00028
Br2 -0.00045 0.00243 -0.00072
Br3 -0.00052 0.00081 0.00007
Br4 0.00016 -0.00052 0.00010
Br5 -0.00135 0.00038 0.00205
Br6 -0.00050 -0.00220 0.00009
Br7 -0.00059 0.00072 0.00155
Br8 0.00041 0.00008 0.00021
Br9 0.00074 -0.00092 0.00014
Br10 -0.00055 0.00011 0.00013
Br11 0.00033 0.00185 0.00126
Br12 -0.00036 -0.00040 -0.00035
Br13 0.00063 -0.00043 -0.00168
Br14 0.00022 -0.00034 -0.00122
Br15 0.00112 -0.00025 0.00403
Br16 -0.00112 -0.00527 0.00115
Br17 -0.00089 0.00012 0.00015
Br18 -0.00035 0.00004 0.00074
Br19 -0.00045 0.00061 -0.00010
Br20 0.00074 -0.00025 -0.00135
Br21 0.00115 0.00041 -0.00047
Br22 0.00066 -0.00109 -0.00101
Br23 0.00462 -0.00773 0.00035
Br24 0.00056 0.00030 0.00080
Br25 -0.00073 -0.00122 -0.00009
Br26 -0.02369 0.04170 -0.00019
Br27 -0.00255 -0.00015 -0.00363
Br28 -0.00065 -0.00068 -0.00063
Br29 0.00039 0.00024 0.00028
Br30 -0.00036 -0.00013 -0.00046
Br31 -0.00037 0.00093 0.00074
Br32 0.00018 -0.00114 0.00082
Br33 -0.00016 -0.00011 0.00003
Br34 0.00023 -0.00017 -0.00031
Br35 -0.00011 0.00016 0.00018
Br36 -0.00020 0.00008 0.00010
Te1 -0.00093 0.00224 -0.00035
Te2 -0.00163 0.00040 0.00108
Te3 0.00178 -0.00043 0.00136
Te4 0.00353 -0.00185 -0.00094
Te5 0.01886 -0.01754 -0.00090
Te6 0.00157 0.00113 -0.00023
Er1 -0.00026 0.00040 0.00018
Er2 -0.00070 -0.00019 0.00165
Er3 0.00107 0.00096 -0.00100
Er4 0.00011 0.00047 -0.00040
Er5 0.00147 -0.00048 -0.00136
Er6 -0.00039 0.00151 -0.00223

Br26 moved by 0.00295 0.00002 0.01471
Cl1 -0.00028 -0.00047 0.00073
Cl2 -0.00013 -0.00059 0.00107
Cl3 -0.00073 -0.00027 0.00081
Cl4 -0.00019 0.00071 0.00120
Cl5 0.00067 0.00065 0.00041
Cl6 0.00056 -0.00257 -0.00142
Cl7 -0.00111 -0.00095 0.00093
Cl8 -0.00017 -0.00024 -0.00012
K1 0.00043 0.00046 -0.00049
K2 0.00187 0.00272 0.00426
Br1 0.00048 0.00005 0.00002
Br2 -0.00034 0.00225 -0.00047
Br3 -0.00059 0.00148 0.00012
Br4 -0.00027 -0.00044 0.00014
Br5 -0.00123 -0.00016 0.00211
Br6 -0.00046 -0.00207 0.00007
Br7 -0.00072 0.00035 0.00211
Br8 0.00045 0.00000 0.00022
Br9 0.00057 -0.00058 0.00008
Br10 -0.00063 0.00003 0.00020
Br11 0.00250 -0.00026 0.00228
Br12 0.00011 -0.00015 0.00074
Br13 0.00051 -0.00039 -0.00145
Br14 0.00032 -0.00036 -0.00147
Br15 0.00720 -0.00416 0.00565
Br16 0.00486 -0.00283 0.00026
Br17 -0.00076 0.00028 0.00023
Br18 -0.00040 0.00010 0.00114
Br19 -0.00058 0.00112 0.00046
Br20 -0.00437 0.00103 0.00022
Br21 0.00105 0.00041 -0.00053
Br22 0.00090 -0.00091 -0.00099
Br23 -0.00206 -0.00114 -0.00058
Br24 0.00051 0.00042 0.00090
Br25 -0.00052 -0.00106 0.00001
Br26 -0.02357 0.00894 -0.02517
Br27 0.00022 0.00166 -0.00125
Br28 -0.00077 -0.00085 -0.00056
Br29 0.00045 0.00021 0.00025
Br30 -0.00030 -0.00002 -0.00042
Br31 -0.00024 0.00122 0.00079
Br32 0.00009 -0.00111 0.00075
Br33 -0.00035 -0.00060 0.00009
Br34 -0.00120 0.00143 0.00241
Br35 -0.00014 0.00010 0.00028
Br36 -0.00025 0.00051 -0.00013
Te1 -0.00086 0.00205 0.00012
Te2 -0.00157 -0.00075 0.00069
Te3 0.00164 -0.00227 -0.00049
Te4 0.00386 0.00012 -0.00094
Te5 0.01233 -0.00435 0.00914
Te6 0.00139 0.00074 -0.00117
Er1 -0.00035 0.00064 0.00013
Er2 -0.00066 -0.00091 0.00197
Er3 0.00157 -0.00058 -0.00032
Er4 0.00034 0.00073 -0.00143
Er5 0.00143 -0.00019 -0.00198
Er6 -0.00052 0.00082 -0.00160

Br26 moved by -0.00295 -0.00002 -0.01471
Cl1 -0.00004 -0.00001 0.00104
Cl2 -0.00049 -0.00094 0.00061
Cl3 -0.00046 -0.00047 0.00035
Cl4 -0.00018 0.00069 0.00165
Cl5 0.00073 0.00080 0.00087
Cl6 0.00073 -0.00070 -0.00044
Cl7 -0.00141 -0.00093 0.00162
Cl8 -0.00024 0.00015 -0.00009
K1 0.00047 0.00038 -0.00032
K2 -0.00095 -0.00362 -0.00451
Br1 0.00072 -0.00018 -0.00066
Br2 -0.00068 0.00211 -0.00095
Br3 -0.00051 0.00075 0.00015
Br4 0.00001 -0.00067 0.00029
Br5 0.00010 0.00190 -0.00213
Br6 -0.00027 -0.00150 0.00000
Br7 0.00017 0.00024 0.00096
Br8 0.00033 0.00059 0.00005
Br9 0.00079 -0.00069 0.00019
Br10 -0.00036 -0.00015 -0.00043
Br11 -0.00271 0.00152 -0.00217
Br12 -0.00030 -0.00055 -0.00015
Br13 0.00062 -0.00045 -0.00148
Br14 0.00049 -0.00035 -0.00194
Br15 -0.00841 0.00431 -0.00310
Br16 -0.00409 0.00329 0.00051
Br17 -0.00069 0.00034 0.00009
Br18 -0.00027 0.00000 0.00030
Br19 -0.00045 0.00074 -0.00031
Br20 0.00370 -0.00347 0.00097
Br21 0.00076 0.00056 -0.00081
Br22 0.00095 -0.00092 -0.00091
Br23 0.00004 0.00073 0.00229
Br24 0.00039 0.00062 0.00073
Br25 -0.00057 -0.00103 -0.00018
Br26 0.02190 -0.00887 0.02447
Br27 -0.00194 -0.00007 -0.00271
Br28 -0.00142 -0.00103 -0.00189
Br29 0.00041 0.00031 -0.00011
Br30 -0.00020 0.00008 -0.00010
Br31 0.00000 0.00135 0.00098
Br32 -0.00016 -0.00087 0.00050
Br33 0.00013 -0.00010 -0.00043
Br34 0.00087 -0.00090 -0.00203
Br35 -0.00005 -0.00014 -0.00031
Br36 -0.00040 0.00092 0.00003
Te1 -0.00089 0.00062 0.00101
Te2 -0.00220 0.00011 0.00030
Te3 0.00177 -0.00001 -0.00022
Te4 0.00122 0.00169 0.00225
Te5 -0.00906 0.00356 -0.01350
Te6 0.00134 0.00037 0.00057
Er1 -0.00017 0.00035 0.00133
Er2 -0.00086 -0.00151 0.00157
Er3 0.00029 -0.00066 -0.00219
Er4 0.00009 0.00194 0.00096
Er5 0.00136 0.00058 -0.00023
Er6 0.00003 -0.00081 -0.00232

Br27 moved by 0.01500 0.00000 0.00003
Cl1 0.00455 -0.00562 0.00235
Cl2 -0.00024 -0.00103 0.00101
Cl3 -0.00052 -0.00054 0.00084
Cl4 -0.00214 0.00245 0.00084
Cl5 -0.00101 -0.00028 0.00194
Cl6 0.00604 -0.00075 -0.00057
Cl7 0.00522 -0.00308 -0.00582
Cl8 -0.00030 -0.00064 0.00079
K1 0.00042 0.00005 0.00048
K2 0.00039 -0.00060 -0.00036
Br1 0.00069 -0.00022 0.00003
Br2 -0.00026 0.00163 -0.00034
Br3 -0.00047 0.00089 0.00018
Br4 -0.00122 -0.00043 -0.00048
Br5 -0.00093 0.00111 0.00013
Br6 -0.00063 -0.00225 0.00006
Br7 -0.00062 0.00039 0.00211
Br8 0.00017 -0.00002 -0.00002
Br9 0.00093 -0.00082 0.00036
Br10 -0.00057 -0.00045 -0.00023
Br11 -0.00025 0.00067 0.00066
Br12 0.00267 -0.00116 0.00608
Br13 0.00041 -0.00049 -0.00103
Br14 0.00060 -0.00038 -0.00225
Br15 -0.00044 0.00096 0.00042
Br16 0.00037 0.00043 0.00023
Br17 -0.00031 0.00075 0.00028
Br18 -0.00037 0.00015 0.00150
Br19 -0.00123 0.00292 0.00130
Br20 -0.00031 -0.00120 0.00050
Br21 0.00096 0.00045 -0.00084
Br22 0.00090 -0.00096 -0.00068
Br23 -0.00121 -0.00031 0.00075
Br24 0.00030 0.00085 0.00106
Br25 0.00031 -0.00039 0.00015
Br26 -0.00004 0.00171 0.00065
Br27 -0.03376 0.03200 -0.00838
Br28 -0.00089 -0.00108 -0.00054
Br29 0.00062 0.00011 -0.00018
Br30 -0.00047 -0.00014 0.00008
Br31 0.00005 0.00111 0.00104
Br32 -0.00023 -0.00107 0.00048
Br33 -0.00010 -0.00038 -0.00013
Br34 0.00439 -0.00263 0.00439
Br35 -0.00011 -0.00031 -0.00012
Br36 -0.00011 -0.00010 0.00057
Te1 -0.00062 0.00220 0.00163
Te2 -0.00195 0.00015 -0.00047
Te3 -0.00050 -0.00324 -0.00742
Te4 0.00272 0.00051 -0.00128
Te5 0.00305 -0.00091 -0.00084
Te6 0.00070 -0.00063 -0.00216
Er1 -0.00024 0.00108 0.00113
Er2 -0.00077 -0.00030 0.00052
Er3 0.01656 -0.02370 0.00504
Er4 0.00010 0.00164 -0.00133
Er5 0.00135 0.00119 -0.00143
Er6 -0.00165 0.00069 -0.00268

Br27 moved by -0.01500 0.00000 -0.00003
Cl1 -0.00484 0.00513 -0.00057
Cl2 -0.00038 -0.00050 0.00066
Cl3 -0.00066 -0.00021 0.00031
Cl4 0.00178 -0.00101 0.00200
Cl5 0.00241 0.00176 -0.00068
Cl6 -0.00480 -0.00259 -0.00123
Cl7 -0.00769 0.00114 0.00831
Cl8 -0.00011 0.00055 -0.00100
K1 0.00049 0.00080 -0.00129
K2 0.00043 -0.00052 -0.00010
Br1 0.00051 0.00008 -0.00067
Br2 -0.00077 0.00273 -0.00108
Br3 -0.00062 0.00133 0.00009
Br4 0.00098 -0.00068 0.00096
Br5 -0.00019 0.00067 -0.00020
Br6 -0.00011 -0.00132 0.00001
Br7 0.00008 0.00020 0.00096
Br8 0.00061 0.00061 0.00029
Br9 0.00043 -0.00045 -0.00008
Br10 -0.00042 0.00032 0.00000
Br11 -0.00004 0.00062 -0.00061
Br12 -0.00290 0.00047 -0.00556
Br13 0.00073 -0.00036 -0.00190
Br14 0.00022 -0.00033 -0.00116
Br15 -0.00053 -0.00100 0.00232
Br16 0.00036 0.00011 0.00053
Br17 -0.00114 -0.00013 0.00004
Br18 -0.00030 -0.00006 -0.00007
Br19 0.00021 -0.00108 -0.00117
Br20 -0.00030 -0.00128 0.00065
Br21 0.00085 0.00052 -0.00050
Br22 0.00095 -0.00086 -0.00121
Br23 -0.00084 -0.00007 0.00096
Br24 0.00059 0.00019 0.00056
Br25 -0.00139 -0.00169 -0.00032
Br26 -0.00165 -0.00139 -0.00123
Br27 0.03197 -0.02936 0.00441
Br28 -0.00131 -0.00080 -0.00193
Br29 0.00024 0.00041 0.00032
Br30 -0.00003 0.00020 -0.00059
Br31 -0.00029 0.00146 0.00072
Br32 0.00016 -0.00091 0.00077
Br33 -0.00011 -0.00031 -0.00022
Br34 -0.00488 0.00327 -0.00405
Br35 -0.00008 0.00027 0.00008
Br36 -0.00053 0.00153 -0.00067
Te1 -0.00114 0.00047 -0.00049
Te2 -0.00182 -0.00079 0.00145
Te3 0.00377 0.00094 0.00668
Te4 0.00236 0.00132 0.00262
Te5 0.00020 0.00010 -0.00360
Te6 0.00203 0.00174 0.00158
Er1 -0.00028 -0.00007 0.00034
Er2 -0.00075 -0.00212 0.00302
Er3 -0.01438 0.02140 -0.00734
Er4 0.00033 0.00104 0.00088
Er5 0.00145 -0.00080 -0.00077
Er6 0.00113 -0.00068 -0.00123

Br27 moved by 0.00295 0.01471 0.00000
Cl1 -0.00375 0.00539 -0.00054
Cl2 -0.00029 -0.00063 0.00084
Cl3 -0.00064 -0.00030 0.00071
Cl4 0.00291 0.01084 0.00139
Cl5 0.00117 0.00300 -0.00353
Cl6 0.00007 -0.00304 -0.00273
Cl7 -0.00544 -0.00157 0.00503
Cl8 -0.00006 0.00070 -0.00135
K1 0.00041 0.00027 -0.00104
K2 0.00033 -0.00086 -0.00092
Br1 0.00056 -0.00004 -0.00029
Br2 -0.00040 0.00215 -0.00064
Br3 -0.00069 0.00171 0.00008
Br4 -0.00096 -0.00148 -0.00203
Br5 -0.00013 0.00073 -0.00005
Br6 0.00000 -0.00067 -0.00008
Br7 -0.00036 0.00030 0.00185
Br8 0.00073 0.00104 0.00029
Br9 0.00033 -0.00017 -0.00013
Br10 -0.00029 0.00032 -0.00019
Br11 0.00066 0.00081 0.00125
Br12 0.00020 -0.00116 0.00140
Br13 0.00064 -0.00035 -0.00168
Br14 0.00032 -0.00032 -0.00140
Br15 0.00119 0.00483 0.00068
Br16 -0.00040 0.00086 0.00031
Br17 -0.00079 0.00027 0.00021
Br18 -0.00041 0.00010 0.00100
Br19 -0.00053 0.00042 0.00009
Br20 -0.00043 -0.00164 0.00207
Br21 0.00042 0.00079 -0.00075
Br22 0.00122 -0.00069 -0.00117
Br23 -0.00039 0.00074 0.00101
Br24 0.00047 0.00044 0.00082
Br25 -0.00061 -0.00119 -0.00005
Br26 0.00057 0.00114 0.00051
Br27 0.02200 -0.06715 0.00493
Br28 -0.00088 -0.00111 -0.00077
Br29 0.00018 0.00051 0.00021
Br30 0.00006 0.00032 -0.00052
Br31 -0.00011 0.00180 0.00087
Br32 -0.00006 -0.00058 0.00057
Br33 -0.00030 -0.00119 0.00024
Br34 -0.00328 -0.00040 -0.00298
Br35 -0.00004 0.00023 0.00001
Br36 -0.00039 0.00177 -0.00111
Te1 -0.00082 -0.00114 0.00013
Te2 -0.00199 -0.00168 0.00098
Te3 0.00720 0.00916 0.00701
Te4 0.00139 0.00254 -0.00095
Te5 0.00130 -0.00497 -0.00562
Te6 0.00164 0.00077 -0.00083
Er1 -0.00034 -0.00045 0.00068
Er2 -0.00083 -0.00270 0.00335
Er3 -0.02070 0.04086 -0.00779
Er4 0.00014 0.00120 -0.00053
Er5 0.00143 -0.00010 -0.00100
Er6 -0.00122 -0.00043 0.00213

Br27 moved by -0.00295 -0.01471 0.00000
Cl1 0.00342 -0.00589 0.00231
Cl2 -0.00032 -0.00090 0.00083
Cl3 -0.00055 -0.00045 0.00045
Cl4 -0.00333 -0.00976 0.00142
Cl5 0.00025 -0.00157 0.00485
Cl6 0.00122 -0.00021 0.00089
Cl7 0.00292 -0.00027 -0.00250
Cl8 -0.00035 -0.00078 0.00114
K1 0.00049 0.00056 0.00022
K2 0.00050 -0.00025 0.00044
Br1 0.00064 -0.00010 -0.00035
Br2 -0.00062 0.00219 -0.00078
Br3 -0.00040 0.00052 0.00018
Br4 0.00070 0.00035 0.00251
Br5 -0.00098 0.00106 -0.00002
Br6 -0.00073 -0.00290 0.00015
Br7 -0.00020 0.00029 0.00123
Br8 0.00005 -0.00044 -0.00002
Br9 0.00103 -0.00109 0.00040
Br10 -0.00069 -0.00045 -0.00005
Br11 -0.00095 0.00049 -0.00117
Br12 -0.00036 0.00045 -0.00076
Br13 0.00049 -0.00050 -0.00124
Br14 0.00050 -0.00039 -0.00202
Br15 -0.00207 -0.00466 0.00199
Br16 0.00111 -0.00032 0.00045
Br17 -0.00065 0.00036 0.00011
Br18 -0.00026 0.00000 0.00046
Br19 -0.00050 0.00146 0.00008
Br20 -0.00018 -0.00086 -0.00088
Br21 0.00139 0.00018 -0.00060
Br22 0.00064 -0.00113 -0.00072
Br23 -0.00164 -0.00107 0.00071
Br24 0.00042 0.00061 0.00081
Br25 -0.00046 -0.00089 -0.00012
Br26 -0.00224 -0.00084 -0.00108
Br27 -0.02517 0.07053 -0.00917
Br28 -0.00131 -0.00077 -0.00167
Br29 0.00068 0.00001 -0.00007
Br30 -0.00056 -0.00025 0.00001
Br31 -0.00012 0.00078 0.00090
Br32 -0.00002 -0.00139 0.00067
Br33 0.00009 0.00048 -0.00058
Br34 0.00288 0.00094 0.00343
Br35 -0.00014 -0.00028 -0.00006
Br36 -0.00026 -0.00034 0.00101
Te1 -0.00093 0.00379 0.00102
Te2 -0.00178 0.00103 -0.00001
Te3 -0.00393 -0.01136 -0.00794
Te4 0.00366 -0.00069 0.00223
Te5 0.00194 0.00406 0.00113
Te6 0.00108 0.00032 0.00020
Er1 -0.00017 0.00145 0.00080
Er2 -0.00069 0.00026 0.00019
Er3 0.02411 -0.04375 0.00577
Er4 0.00028 0.00149 0.00005
Er5 0.00136 0.00051 -0.00119
Er6 0.00073 0.00038 -0.00605

Br27 moved by 0.00295 0.00002 0.01471
Cl1 0.00208 -0.00363 0.00189
Cl2 -0.00009 -0.00107 0.00122
Cl3 -0.00057 -0.00055 0.00121
Cl4 -0.00084 0.00164 -0.00112
Cl5 -0.00045 -0.00461 0.00375
Cl6 0.00191 -0.00292 -0.00059
Cl7 0.00042 0.00173 -0.00355
Cl8 -0.00035 -0.00080 0.00073
K1 0.00034 -0.00058 -0.00006
K2 0.00037 -0.00081 -0.00067
Br1 0.00075 -0.00029 0.00043
Br2 -0.00011 0.00115 0.00011
Br3 -0.00048 0.00099 0.00019
Br4 -0.00085 -0.00125 0.00713
Br5 -0.00099 0.00113 0.00008
Br6 -0.00043 -0.00179 0.00007
Br7 -0.00108 0.00062 0.00293
Br8 0.00026 0.00020 -0.00001
Br9 0.00094 -0.00084 0.00038
Br10 -0.00053 -0.00045 -0.00030
Br11 0.00086 0.00083 0.00429
Br12 0.00335 -0.00166 0.00770
Br13 0.00033 -0.00050 -0.00083
Br14 0.00070 -0.00035 -0.00245
Br15 -0.00058 -0.00061 0.00011
Br16 -0.00011 0.00082 0.00004
Br17 -0.00015 0.00096 0.00045
Br18 -0.00046 0.00025 0.00232
Br19 -0.00149 0.00340 0.00192
Br20 -0.00031 -0.00122 0.00089
Br21 0.00079 0.00055 -0.00093
Br22 0.00101 -0.00090 -0.00061
Br23 -0.00088 0.00028 0.00073
Br24 0.00028 0.00097 0.00122
Br25 0.00075 -0.00009 0.00045
Br26 0.00019 0.00192 0.00044
Br27 -0.01327 0.01508 -0.02864
Br28 -0.00034 -0.00116 0.00058
Br29 0.00062 0.00015 -0.00022
Br30 -0.00049 -0.00014 0.00012
Br31 0.00017 0.00121 0.00114
Br32 -0.00032 -0.00093 0.00039
Br33 -0.00013 -0.00087 0.00019
Br34 0.00402 -0.00306 0.00248
Br35 -0.00012 -0.00036 -0.00009
Br36 -0.00019 -0.00020 0.00035
Te1 -0.00072 0.00132 0.00200
Te2 -0.00212 -0.00006 -0.00088
Te3 -0.00187 0.00012 -0.00330
Te4 0.00121 0.00116 -0.00347
Te5 0.00285 -0.00416 -0.00062
Te6 0.00035 -0.00116 -0.00400
Er1 -0.00027 0.00098 0.00119
Er2 -0.00072 -0.00022 0.00055
Er3 0.00526 -0.00668 0.00826
Er4 -0.00013 0.00148 -0.00276
Er5 0.00132 0.00171 -0.00187
Er6 0.00030 0.00325 -0.00097

Br27 moved by -0.00295 -0.00002 -0.01471
Cl1 -0.00245 0.00323 -0.00012
Cl2 -0.00053 -0.00045 0.00045
Cl3 -0.00062 -0.00019 -0.00006
Cl4 0.00049 -0.00017 0.00397
Cl5 0.00185 0.00596 -0.00243
Cl6 -0.00061 -0.00036 -0.00128
Cl7 -0.00300 -0.00362 0.00618
Cl8 -0.00006 0.00072 -0.00095
K1 0.00057 0.00144 -0.00077
K2 0.00045 -0.00030 0.00021
Br1 0.00045 0.00016 -0.00107
Br2 -0.00091 0.00322 -0.00155
Br3 -0.00062 0.00124 0.00008
Br4 0.00061 0.00018 -0.00696
Br5 -0.00012 0.00066 -0.00016
Br6 -0.00030 -0.00178 0.00000
Br7 0.00053 -0.00002 0.00014
Br8 0.00053 0.00040 0.00028
Br9 0.00041 -0.00043 -0.00011
Br10 -0.00046 0.00033 0.00007
Br11 -0.00117 0.00048 -0.00412
Br12 -0.00364 0.00099 -0.00731
Br13 0.00081 -0.00035 -0.00211
Br14 0.00012 -0.00036 -0.00096
Br15 -0.00038 0.00056 0.00264
Br16 0.00085 -0.00028 0.00072
Br17 -0.00130 -0.00035 -0.00013
Br18 -0.00021 -0.00016 -0.00089
Br19 0.00049 -0.00158 -0.00179
Br20 -0.00030 -0.00126 0.00026
Br21 0.00102 0.00041 -0.00041
Br22 0.00084 -0.00092 -0.00129
Br23 -0.00116 -0.00065 0.00098
Br24 0.00062 0.00007 0.00040
Br25 -0.00186 -0.00201 -0.00063
Br26 -0.00188 -0.00161 -0.00103
Br27 0.01200 -0.01336 0.02551
Br28 -0.00186 -0.00072 -0.00305
Br29 0.00024 0.00037 0.00036
Br30 -0.00001 0.00021 -0.00064
Br31 -0.00041 0.00136 0.00062
Br32 0.00025 -0.00105 0.00085
Br33 -0.00008 0.00018 -0.00054
Br34 -0.00448 0.00369 -0.00203
Br35 -0.00007 0.00033 0.00006
Br36 -0.00045 0.00164 -0.00047
Te1 -0.00104 0.00133 -0.00088
Te2 -0.00165 -0.00059 0.00187
Te3 0.00504 -0.00255 0.00217
Te4 0.00384 0.00067 0.00484
Te5 0.00041 0.00335 -0.00380
Te6 0.00240 0.00230 0.00343
Er1 -0.00025 0.00002 0.00027
Er2 -0.00080 -0.00222 0.00301
Er3 -0.00336 0.00530 -0.01095
Er4 0.00056 0.00119 0.00232
Er5 0.00147 -0.00134 -0.00033
Er6 -0.00077 -0.00328 -0.00289

Br28 moved by 0.01500 0.00000 0.00003
Cl1 -0.00010 0.00001 0.00103
Cl2 0.00430 0.00416 0.00187
Cl3 -0.00220 -0.00195 -0.00008
Cl4 -0.00012 0.00084 0.00167
Cl5 0.00075 0.00093 0.00101
Cl6 0.00087 -0.00117 -0.00058
Cl7 -0.00155 -0.00099 0.00180
Cl8 -0.00028 0.00041 -0.00018
K1 0.00044 0.00045 -0.00051
K2 0.00042 -0.00029 0.00050
Br1 -0.00044 0.00080 0.00092
Br2 0.00551 0.00097 -0.00086
Br3 -0.00078 0.00156 0.00015
Br4 -0.00041 -0.00071 0.00032
Br5 -0.00132 0.00075 -0.00081
Br6 -0.00029 -0.00156 0.00008
Br7 0.00627 0.00246 -0.00531
Br8 0.00062 0.00051 0.00033
Br9 0.00048 -0.00032 0.00000
Br10 -0.00063 0.00039 0.00060
Br11 0.00255 0.00144 0.00560
Br12 -0.00009 -0.00032 0.00087
Br13 0.00074 -0.00039 -0.00195
Br14 0.00027 -0.00031 -0.00134
Br15 -0.00052 -0.00008 0.00201
Br16 0.00077 -0.00014 0.00050
Br17 -0.00068 0.00019 0.00005
Br18 -0.00031 -0.00090 -0.00019
Br19 -0.00050 0.00088 -0.00005
Br20 -0.00083 -0.00313 0.00159
Br21 0.00087 0.00055 -0.00044
Br22 0.00099 -0.00087 -0.00109
Br23 -0.00117 -0.00049 0.00107
Br24 0.00028 0.00064 0.00071
Br25 0.00004 -0.00214 0.00062
Br26 -0.00013 -0.00045 -0.00011
Br27 -0.00064 0.00098 -0.00124
Br28 -0.03448 -0.03343 -0.00610
Br29 0.00024 0.00041 0.00033
Br30 -0.00007 0.00017 -0.00047
Br31 -0.00028 0.00137 0.00076
Br32 0.00010 -0.00081 0.00075
Br33 0.00363 0.00219 0.00360
Br34 -0.00017 0.00028 0.00027
Br35 0.00008 0.00072 0.00054
Br36 -0.00035 0.00098 -0.00013
Te1 -0.00096 0.00083 -0.00023
Te2 -0.00166 -0.00117 0.00141
Te3 0.00168 -0.00087 -0.00202
Te4 -0.00031 0.00333 -0.00632
Te5 0.00107 0.00071 -0.00397
Te6 0.00257 0.00085 0.00102
Er1 -0.00024 -0.00030 -0.00028
Er2 -0.00075 -0.00183 0.00211
Er3 0.00088 -0.00095 -0.00229
Er4 0.01595 0.02637 0.00668
Er5 0.00020 -0.00062 -0.00188
Er6 -0.00030 -0.00097 -0.00237

Br28 moved by -0.01500 0.00000 -0.00003
Cl1 -0.00022 -0.00048 0.00075
Cl2 -0.00490 -0.00569 -0.00021
Cl3 0.00101 0.00117 0.00123
Cl4 -0.00025 0.00056 0.00118
Cl5 0.00066 0.00051 0.00026
Cl6 0.00042 -0.00210 -0.00128
Cl7 -0.00097 -0.00089 0.00075
Cl8 -0.00013 -0.00050 -0.00003
K1 0.00046 0.00040 -0.00030
K2 0.00040 -0.00083 -0.00097
Br1 0.00163 -0.00096 -0.00157
Br2 -0.00662 0.00348 -0.00048
Br3 -0.00031 0.00067 0.00012
Br4 0.00014 -0.00040 0.00011
Br5 0.00023 0.00102 0.00076
Br6 -0.00044 -0.00202 -0.00001
Br7 -0.00676 -0.00180 0.00832
Br8 0.00017 0.00008 -0.00006
Br9 0.00088 -0.00094 0.00027
Br10 -0.00035 -0.00051 -0.00083
Br11 -0.00287 -0.00015 -0.00558
Br12 -0.00011 -0.00038 -0.00030
Br13 0.00039 -0.00046 -0.00097
Br14 0.00054 -0.00040 -0.00207
Br15 -0.00044 0.00004 0.00073
Br16 -0.00004 0.00068 0.00026
Br17 -0.00077 0.00043 0.00028
Br18 -0.00036 0.00100 0.00163
Br19 -0.00052 0.00097 0.00019
Br20 0.00023 0.00066 -0.00044
Br21 0.00094 0.00042 -0.00090
Br22 0.00086 -0.00096 -0.00081
Br23 -0.00088 0.00012 0.00064
Br24 0.00062 0.00041 0.00091
Br25 -0.00111 0.00003 -0.00078
Br26 -0.00159 0.00074 -0.00049
Br27 -0.00105 0.00062 -0.00272
Br28 0.03222 0.03050 0.00356
Br29 0.00062 0.00011 -0.00019
Br30 -0.00043 -0.00011 -0.00004
Br31 0.00005 0.00120 0.00101
Br32 -0.00018 -0.00116 0.00049
Br33 -0.00394 -0.00296 -0.00406
Br34 -0.00020 0.00027 0.00019
Br35 -0.00026 -0.00076 -0.00058
Br36 -0.00030 0.00045 0.00003
Te1 -0.00079 0.00183 0.00138
Te2 -0.00211 0.00053 -0.00044
Te3 0.00174 -0.00140 0.00134
Te4 0.00527 -0.00147 0.00762
Te5 0.00220 -0.00155 -0.00048
Te6 0.00015 0.00024 -0.00161
Er1 -0.00027 0.00130 0.00175
Er2 -0.00077 -0.00060 0.00143
Er3 0.00098 -0.00029 -0.00023
Er4 -0.01525 -0.02265 -0.00691
Er5 0.00257 0.00101 -0.00031
Er6 -0.00019 0.00097 -0.00155

Br28 moved by 0.00295 0.01471 0.00000
Cl1 -0.00014 0.00000 0.00096
Cl2 0.00552 0.00700 0.00243
Cl3 -0.00429 0.00818 0.00075
Cl4 -0.00012 0.00083 0.00140
Cl5 0.00078 0.00085 0.00082
Cl6 0.00066 -0.00142 -0.00079
Cl7 -0.00135 -0.00097 0.00123
Cl8 -0.00039 0.00053 -0.00005
K1 0.00052 0.00018 0.00022
K2 0.00046 -0.00056 0.00060
Br1 -0.00029 0.00209 0.00365
Br2 0.00185 0.00051 0.00130
Br3 -0.00099 0.00235 0.00025
Br4 -0.00061 -0.00074 0.00021
Br5 0.00018 0.00001 0.00178
Br6 -0.00019 -0.00110 0.00012
Br7 0.00696 0.00035 -0.00492
Br8 0.00082 0.00088 0.00046
Br9 0.00029 0.00021 -0.00005
Br10 -0.00072 0.00077 0.00121
Br11 0.00087 0.00026 0.00168
Br12 -0.00079 -0.00013 -0.00042
Br13 0.00075 -0.00036 -0.00200
Br14 0.00029 -0.00026 -0.00137
Br15 -0.00042 0.00001 0.00147
Br16 0.00061 0.00004 0.00040
Br17 0.00004 0.00087 0.00013
Br18 -0.00185 0.00420 0.00085
Br19 -0.00037 0.00049 -0.00142
Br20 -0.00052 -0.00267 0.00116
Br21 0.00061 0.00073 -0.00037
Br22 0.00141 -0.00057 -0.00092
Br23 -0.00112 -0.00040 0.00097
Br24 -0.00020 0.00136 0.00064
Br25 -0.00154 -0.00064 -0.00046
Br26 -0.00043 -0.00030 -0.00023
Br27 -0.00094 0.00070 -0.00202
Br28 -0.04022 -0.08582 -0.01140
Br29 0.00005 0.00060 0.00036
Br30 0.00007 0.00032 -0.00047
Br31 -0.00016 0.00169 0.00089
Br32 0.00001 -0.00042 0.00069
Br33 0.00408 0.00006 0.00441
Br34 0.00001 -0.00051 -0.00010
Br35 0.00003 0.00128 0.00118
Br36 -0.00037 0.00105 -0.00011
Te1 -0.00084 -0.00024 -0.00018
Te2 -0.00187 -0.00301 0.00129
Te3 0.00265 0.00052 0.00045
Te4 -0.00474 0.01157 -0.01021
Te5 0.00111 0.00030 -0.00268
Te6 0.00221 -0.00378 0.00368
Er1 -0.00016 -0.00128 -0.00104
Er2 -0.00071 -0.00235 0.00189
Er3 0.00095 -0.00087 -0.00154
Er4 0.03114 0.05866 0.01083
Er5 0.00176 -0.00031 -0.00535
Er6 -0.00032 -0.00073 -0.00226

Br28 moved by -0.00295 -0.01471 0.00000
Cl1 -0.00018 -0.00047 0.00082
Cl2 -0.00606 -0.00841 -0.00075
Cl3 0.00304 -0.00872 0.00038
Cl4 -0.00025 0.00058 0.00145
Cl5 0.00063 0.00060 0.00046
Cl6 0.00064 -0.00183 -0.00105
Cl7 -0.00119 -0.00092 0.00133
Cl8 -0.00002 -0.00061 -0.00017
K1 0.00039 0.00066 -0.00103
K2 0.00037 -0.00054 -0.00106
Br1 0.00149 -0.00221 -0.00424
Br2 -0.00282 0.00380 -0.00273
Br3 -0.00010 -0.00013 0.00002
Br4 0.00035 -0.00037 0.00023
Br5 -0.00128 0.00179 -0.00183
Br6 -0.00054 -0.00247 -0.00005
Br7 -0.00742 0.00022 0.00791
Br8 -0.00004 -0.00029 -0.00019
Br9 0.00107 -0.00148 0.00032
Br10 -0.00027 -0.00089 -0.00143
Br11 -0.00111 0.00106 -0.00151
Br12 0.00060 -0.00057 0.00101
Br13 0.00039 -0.00049 -0.00094
Br14 0.00053 -0.00045 -0.00203
Br15 -0.00054 -0.00004 0.00130
Br16 0.00013 0.00050 0.00036
Br17 -0.00150 -0.00025 0.00019
Br18 0.00125 -0.00426 0.00053
Br19 -0.00066 0.00138 0.00158
Br20 -0.00010 0.00016 0.00003
Br21 0.00121 0.00023 -0.00097
Br22 0.00044 -0.00126 -0.00098
Br23 -0.00094 0.00002 0.00075
Br24 0.00111 -0.00034 0.00099
Br25 0.00047 -0.00144 0.00029
Br26 -0.00127 0.00058 -0.00037
Br27 -0.00075 0.00091 -0.00192
Br28 0.03563 0.08041 0.00830
Br29 0.00080 -0.00008 -0.00022
Br30 -0.00056 -0.00026 -0.00005
Br31 -0.00008 0.00088 0.00087
Br32 -0.00007 -0.00156 0.00056
Br33 -0.00441 -0.00078 -0.00486
Br34 -0.00038 0.00108 0.00057
Br35 -0.00022 -0.00132 -0.00121
Br36 -0.00027 0.00038 0.00000
Te1 -0.00091 0.00290 0.00131
Te2 -0.00189 0.00238 -0.00029
Te3 0.00075 -0.00282 -0.00117
Te4 0.00964 -0.00985 0.01135
Te5 0.00215 -0.00112 -0.00182
Te6 0.00048 0.00494 -0.00430
Er1 -0.00035 0.00229 0.00250
Er2 -0.00081 -0.00008 0.00166
Er3 0.00090 -0.00039 -0.00101
Er4 -0.02829 -0.05252 -0.01037
Er5 0.00101 0.00076 0.00313
Er6 -0.00017 0.00070 -0.00166

Br28 moved by 0.00295 0.00002 0.01471
Cl1 0.00002 0.00009 0.00122
Cl2 0.00209 0.00272 0.00161
Cl3 -0.00128 -0.00115 -0.00182
Cl4 -0.00014 0.00088 0.00204
Cl5 0.00083 0.00110 0.00145
Cl6 0.00100 -0.00072 -0.00013
Cl7 -0.00195 -0.00117 0.00259
Cl8 -0.00027 0.00051 -0.00022
K1 0.00044 0.00064 -0.00082
K2 0.00032 0.00033 0.00000
Br1 -0.00026 0.00438 0.00218
Br2 0.00046 0.00379 -0.00032
Br3 -0.00060 0.00111 0.00015
Br4 -0.00051 -0.00073 0.00031
Br5 -0.00142 0.00161 0.00529
Br6 -0.00028 -0.00160 0.00009
Br7 0.00104 -0.00251 -0.00251
Br8 0.00067 0.00059 0.00038
Br9 0.00055 -0.00051 0.00000
Br10 -0.00068 0.00056 0.00065
Br11 0.00345 0.00201 0.00761
Br12 0.00089 -0.00042 0.00340
Br13 0.00085 -0.00040 -0.00220
Br14 0.00018 -0.00030 -0.00109
Br15 -0.00063 -0.00015 0.00283
Br16 0.00097 -0.00039 0.00070
Br17 -0.00114 -0.00019 -0.00012
Br18 -0.00044 0.00054 -0.00055
Br19 -0.00051 0.00093 0.00036
Br20 -0.00118 -0.00367 0.00230
Br21 0.00097 0.00050 -0.00034
Br22 0.00083 -0.00098 -0.00119
Br23 -0.00120 -0.00064 0.00125
Br24 0.00055 0.00011 0.00068
Br25 0.00022 -0.00232 0.00044
Br26 0.00035 -0.00078 0.00019
Br27 -0.00013 0.00115 -0.00016
Br28 -0.01221 -0.01625 -0.02462
Br29 0.00019 0.00043 0.00041
Br30 -0.00006 0.00015 -0.00052
Br31 -0.00038 0.00124 0.00067
Br32 0.00024 -0.00088 0.00087
Br33 0.00363 0.00285 0.00190
Br34 -0.00018 0.00072 0.00054
Br35 0.00001 0.00090 0.00040
Br36 -0.00036 0.00105 -0.00010
Te1 -0.00114 0.00093 -0.00075
Te2 -0.00177 -0.00035 0.00188
Te3 0.00038 -0.00144 -0.00439
Te4 -0.00154 -0.00007 -0.00258
Te5 0.00070 0.00134 -0.00598
Te6 0.00241 0.00399 0.00126
Er1 -0.00019 -0.00047 -0.00038
Er2 -0.00078 -0.00181 0.00219
Er3 0.00072 -0.00094 -0.00372
Er4 0.00491 0.00809 0.00963
Er5 0.00168 -0.00282 -0.00008
Er6 -0.00031 -0.00157 -0.00287

Br28 moved by -0.00295 -0.00002 -0.01471
Cl1 -0.00034 -0.00057 0.00056
Cl2 -0.00276 -0.00432 0.00006
Cl3 0.00011 0.00035 0.00298
Cl4 -0.00023 0.00052 0.00080
Cl5 0.00058 0.00034 -0.00017
Cl6 0.00029 -0.00256 -0.00174
Cl7 -0.00057 -0.00071 -0.00005
Cl8 -0.00014 -0.00060 0.00002
K1 0.00047 0.00021 0.00001
K2 0.00050 -0.00146 -0.00047
Br1 0.00145 -0.00444 -0.00278
Br2 -0.00147 0.00057 -0.00113
Br3 -0.00049 0.00110 0.00012
Br4 0.00024 -0.00038 0.00012
Br5 0.00033 0.00014 -0.00558
Br6 -0.00046 -0.00198 -0.00002
Br7 -0.00164 0.00311 0.00567
Br8 0.00011 0.00001 -0.00012
Br9 0.00081 -0.00076 0.00028
Br10 -0.00031 -0.00070 -0.00089
Br11 -0.00384 -0.00074 -0.00775
Br12 -0.00110 -0.00029 -0.00276
Br13 0.00028 -0.00045 -0.00072
Br14 0.00064 -0.00041 -0.00234
Br15 -0.00033 0.00012 -0.00010
Br16 -0.00024 0.00094 0.00006
Br17 -0.00030 0.00081 0.00044
Br18 -0.00024 -0.00043 0.00199
Br19 -0.00051 0.00092 -0.00022
Br20 0.00059 0.00123 -0.00114
Br21 0.00084 0.00047 -0.00101
Br22 0.00103 -0.00085 -0.00071
Br23 -0.00085 0.00027 0.00046
Br24 0.00034 0.00093 0.00095
Br25 -0.00129 0.00023 -0.00061
Br26 -0.00209 0.00108 -0.00079
Br27 -0.00157 0.00045 -0.00380
Br28 0.01035 0.01428 0.02296
Br29 0.00067 0.00009 -0.00028
Br30 -0.00045 -0.00008 0.00001
Br31 0.00015 0.00133 0.00111
Br32 -0.00032 -0.00110 0.00037
Br33 -0.00393 -0.00362 -0.00227
Br34 -0.00018 -0.00017 -0.00007
Br35 -0.00020 -0.00096 -0.00045
Br36 -0.00028 0.00037 0.00000
Te1 -0.00061 0.00173 0.00190
Te2 -0.00201 -0.00027 -0.00092
Te3 0.00303 -0.00083 0.00374
Te4 0.00642 0.00202 0.00350
Te5 0.00258 -0.00221 0.00155
Te6 0.00031 -0.00292 -0.00182
Er1 -0.00032 0.00149 0.00187
Er2 -0.00074 -0.00061 0.00133
Er3 0.00114 -0.00028 0.00121
Er4 -0.00443 -0.00527 -0.01027
Er5 0.00113 0.00324 -0.00206
Er6 -0.00017 0.00160 -0.00104

Br29 moved by 0.01500 0.00000 0.00003
Cl1 -0.00017 -0.00078 0.00083
Cl2 -0.00059 -0.00093 0.00050
Cl3 -0.00031 -0.00072 0.00002
Cl4 -0.00028 0.00050 0.00149
Cl5 0.00059 0.00052 0.00060
Cl6 0.00070 -0.00195 -0.00096
Cl7 -0.00144 -0.00116 0.00151
Cl8 -0.00017 -0.00019 -0.00027
K1 0.00026 0.00074 -0.00043
K2 0.00039 -0.00070 -0.00014
Br1 0.00093 -0.00047 -0.00055
Br2 -0.00076 0.00165 -0.00092
Br3 -0.00068 0.00149 0.00007
Br4 -0.00031 -0.00063 0.00029
Br5 -0.00046 0.00082 -0.00011
Br6 -0.00094 -0.00175 0.00056
Br7 -0.00004 0.00017 0.00115
Br8 0.01166 -0.00004 0.00546
Br9 0.00048 -0.00054 -0.00006
Br10 -0.00066 -0.00347 -0.00046
Br11 -0.00017 0.00062 -0.00008
Br12 -0.00006 -0.00038 0.00037
Br13 0.00075 -0.00045 -0.00276
Br14 0.00492 -0.00125 -0.01265
Br15 -0.00048 0.00004 0.00174
Br16 0.00008 0.00050 0.00042
Br17 -0.00107 -0.00013 0.00027
Br18 -0.00039 0.00002 0.00074
Br19 -0.00056 0.00056 0.00003
Br20 -0.00031 -0.00122 0.00066
Br21 -0.00132 0.00082 0.00410
Br22 0.00097 -0.00090 -0.00124
Br23 -0.00099 -0.00012 0.00099
Br24 0.00019 0.00054 0.00076
Br25 -0.00082 -0.00121 -0.00010
Br26 -0.00093 0.00020 -0.00026
Br27 -0.00066 0.00051 -0.00182
Br28 -0.00129 -0.00128 -0.00144
Br29 -0.06343 0.02904 -0.01520
Br30 -0.00037 -0.00004 -0.00119
Br31 -0.00023 0.00141 0.00077
Br32 0.00887 0.00085 0.00307
Br33 -0.00015 -0.00045 -0.00018
Br34 -0.00007 0.00000 0.00015
Br35 0.00566 -0.00320 -0.00369
Br36 -0.00015 0.00045 -0.00039
Te1 0.00020 -0.00086 0.00322
Te2 -0.00221 -0.00103 0.00218
Te3 0.00172 -0.00035 -0.00056
Te4 0.00248 0.00127 0.00110
Te5 0.00196 -0.00077 -0.00287
Te6 0.00216 0.00100 -0.00022
Er1 0.03539 -0.02141 0.01478
Er2 -0.00044 -0.00112 0.00270
Er3 0.00073 0.00034 -0.00156
Er4 0.00015 0.00214 0.00060
Er5 0.00166 0.00243 0.00076
Er6 0.00000 0.00091 -0.00178

Br29 moved by -0.01500 0.00000 -0.00003
Cl1 -0.00015 0.00029 0.00094
Cl2 -0.00003 -0.00059 0.00117
Cl3 -0.00088 -0.00003 0.00114
Cl4 -0.00009 0.00091 0.00136
Cl5 0.00082 0.00092 0.00068
Cl6 0.00060 -0.00131 -0.00089
Cl7 -0.00109 -0.00072 0.00104
Cl8 -0.00025 0.00010 0.00007
K1 0.00065 0.00011 -0.00037
K2 0.00043 -0.00042 -0.00032
Br1 0.00027 0.00033 -0.00009
Br2 -0.00026 0.00270 -0.00051
Br3 -0.00042 0.00074 0.00019
Br4 0.00004 -0.00048 0.00015
Br5 -0.00066 0.00096 0.00003
Br6 0.00023 -0.00182 -0.00053
Br7 -0.00051 0.00042 0.00192
Br8 -0.01077 0.00062 -0.00509
Br9 0.00088 -0.00072 0.00033
Br10 -0.00037 0.00334 0.00022
Br11 -0.00011 0.00067 0.00016
Br12 -0.00013 -0.00032 0.00021
Br13 0.00037 -0.00039 -0.00015
Br14 -0.00410 0.00054 0.00924
Br15 -0.00048 -0.00007 0.00101
Br16 0.00065 0.00004 0.00034
Br17 -0.00038 0.00075 0.00005
Br18 -0.00028 0.00007 0.00069
Br19 -0.00046 0.00129 0.00011
Br20 -0.00029 -0.00126 0.00050
Br21 0.00317 0.00013 -0.00544
Br22 0.00088 -0.00092 -0.00065
Br23 -0.00106 -0.00025 0.00072
Br24 0.00071 0.00050 0.00086
Br25 -0.00027 -0.00088 -0.00008
Br26 -0.00078 0.00009 -0.00033
Br27 -0.00103 0.00109 -0.00213
Br28 -0.00091 -0.00060 -0.00102
Br29 0.06205 -0.02689 0.01380
Br30 -0.00014 0.00010 0.00067
Br31 -0.00001 0.00116 0.00100
Br32 -0.00891 -0.00278 -0.00165
Br33 -0.00006 -0.00025 -0.00017
Br34 -0.00029 0.00055 0.00032
Br35 -0.00577 0.00304 0.00355
Br36 -0.00050 0.00098 0.00029
Te1 -0.00222 0.00353 -0.00193
Te2 -0.00155 0.00039 -0.00120
Te3 0.00168 -0.00192 -0.00013
Te4 0.00258 0.00056 0.00022
Te5 0.00130 -0.00007 -0.00159
Te6 0.00057 0.00012 -0.00037
Er1 -0.03366 0.02086 -0.01205
Er2 -0.00108 -0.00131 0.00084
Er3 0.00112 -0.00158 -0.00097
Er4 0.00027 0.00054 -0.00105
Er5 0.00115 -0.00200 -0.00296
Er6 -0.00048 -0.00090 -0.00214

Br29 moved by 0.00295 0.01471 0.00000
Cl1 -0.00023 0.00009 0.00112
Cl2 -0.00010 -0.00065 0.00111
Cl3 -0.00078 -0.00029 0.00091
Cl4 -0.00010 0.00085 0.00149
Cl5 0.00074 0.00082 0.00071
Cl6 0.00066 -0.00147 -0.00088
Cl7 -0.00117 -0.00073 0.00123
Cl8 -0.00021 -0.00004 -0.00003
K1 0.00061 -0.00007 -0.00034
K2 0.00042 -0.00050 -0.00023
Br1 0.00031 0.00004 -0.00003
Br2 -0.00037 0.00244 -0.00054
Br3 -0.00047 0.00089 0.00013
Br4 0.00001 -0.00050 0.00017
Br5 -0.00062 0.00095 0.00000
Br6 -0.00208 -0.00060 0.00518
Br7 -0.00042 0.00038 0.00177
Br8 -0.00200 0.00033 -0.00328
Br9 0.00074 -0.00071 0.00018
Br10 -0.00301 0.00439 -0.00021
Br11 -0.00013 0.00066 0.00007
Br12 -0.00011 -0.00031 0.00030
Br13 0.00069 -0.00043 -0.00136
Br14 0.00005 -0.00058 -0.00091
Br15 -0.00052 -0.00009 0.00120
Br16 0.00038 0.00025 0.00033
Br17 -0.00045 0.00094 -0.00014
Br18 -0.00028 0.00009 0.00059
Br19 -0.00061 0.00116 0.00025
Br20 -0.00029 -0.00121 0.00043
Br21 0.00234 -0.00109 -0.00214
Br22 0.00089 -0.00093 -0.00088
Br23 -0.00107 -0.00024 0.00083
Br24 0.00042 0.00074 0.00087
Br25 -0.00030 -0.00084 -0.00008
Br26 -0.00092 0.00018 -0.00033
Br27 -0.00095 0.00102 -0.00202
Br28 -0.00099 -0.00069 -0.00113
Br29 0.01537 -0.02219 0.00832
Br30 -0.00019 0.00003 -0.00024
Br31 -0.00013 0.00121 0.00085
Br32 0.00229 -0.00263 0.00266
Br33 -0.00006 -0.00023 -0.00018
Br34 -0.00032 0.00060 0.00035
Br35 -0.00114 0.00004 0.00124
Br36 -0.00034 0.00071 0.00005
Te1 0.00072 0.01101 -0.00520
Te2 -0.00208 0.00002 0.00052
Te3 0.00169 -0.00199 -0.00041
Te4 0.00256 0.00058 0.00052
Te5 0.00172 -0.00039 -0.00176
Te6 0.00090 -0.00025 -0.00020
Er1 -0.01300 0.01140 -0.00486
Er2 -0.00081 -0.00116 0.00158
Er3 0.00102 -0.00122 -0.00129
Er4 0.00019 0.00083 -0.00085
Er5 0.00196 -0.00029 -0.00312
Er6 -0.00040 -0.00033 -0.00230

Br29 moved by -0.00295 -0.01471 0.00000
Cl1 -0.00009 -0.00057 0.00066
Cl2 -0.00052 -0.00088 0.00056
Cl3 -0.00041 -0.00046 0.00025
Cl4 -0.00027 0.00056 0.00136
Cl5 0.00067 0.00062 0.00057
Cl6 0.00064 -0.00180 -0.00098
Cl7 -0.00136 -0.00116 0.00132
Cl8 -0.00021 -0.00005 -0.00019
K1 0.00030 0.00091 -0.00047
K2 0.00041 -0.00062 -0.00023
Br1 0.00089 -0.00017 -0.00061
Br2 -0.00066 0.00191 -0.00089
Br3 -0.00062 0.00133 0.00014
Br4 -0.00027 -0.00061 0.00027
Br5 -0.00049 0.00084 -0.00007
Br6 0.00132 -0.00292 -0.00496
Br7 -0.00012 0.00021 0.00130
Br8 0.00270 0.00024 0.00357
Br9 0.00061 -0.00056 0.00009
Br10 0.00209 -0.00463 0.00000
Br11 -0.00016 0.00063 0.00001
Br12 -0.00008 -0.00039 0.00029
Br13 0.00046 -0.00041 -0.00157
Br14 0.00080 -0.00014 -0.00258
Br15 -0.00044 0.00006 0.00154
Br16 0.00035 0.00030 0.00043
Br17 -0.00099 -0.00029 0.00045
Br18 -0.00039 0.00000 0.00084
Br19 -0.00041 0.00070 -0.00010
Br20 -0.00031 -0.00127 0.00073
Br21 -0.00051 0.00207 0.00081
Br22 0.00096 -0.00089 -0.00102
Br23 -0.00097 -0.00013 0.00089
Br24 0.00048 0.00031 0.00075
Br25 -0.00078 -0.00125 -0.00009
Br26 -0.00080 0.00011 -0.00027
Br27 -0.00074 0.00058 -0.00193
Br28 -0.00121 -0.00119 -0.00133
Br29 -0.01469 0.02250 -0.00816
Br30 -0.00030 0.00003 -0.00028
Br31 -0.00011 0.00137 0.00091
Br32 -0.00233 0.00064 -0.00139
Br33 -0.00015 -0.00047 -0.00017
Br34 -0.00005 -0.00005 0.00012
Br35 0.00094 -0.00007 -0.00127
Br36 -0.00031 0.00071 -0.00016
Te1 -0.00243 -0.00826 0.00616
Te2 -0.00171 -0.00066 0.00049
Te3 0.00171 -0.00029 -0.00029
Te4 0.00250 0.00125 0.00081
Te5 0.00156 -0.00046 -0.00269
Te6 0.00182 0.00134 -0.00039
Er1 0.01257 -0.01018 0.00632
Er2 -0.00071 -0.00127 0.00198
Er3 0.00083 -0.00001 -0.00124
Er4 0.00024 0.00185 0.00040
Er5 0.00083 0.00068 0.00093
Er6 -0.00008 0.00033 -0.00162

Br29 moved by 0.00295 0.00002 0.01471
Cl1 -0.00006 0.00037 0.00117
Cl2 -0.00029 0.00017 0.00090
Cl3 -0.00065 -0.00012 0.00069
Cl4 -0.00012 0.00090 0.00150
Cl5 0.00077 0.00087 0.00085
Cl6 0.00068 -0.00140 -0.00081
Cl7 -0.00113 -0.00072 0.00102
Cl8 -0.00027 -0.00022 0.00046
K1 0.00039 0.00060 0.00041
K2 0.00037 -0.00060 -0.00069
Br1 0.00046 0.00022 -0.00060
Br2 -0.00043 0.00251 -0.00087
Br3 -0.00053 0.00119 0.00019
Br4 -0.00006 -0.00050 0.00017
Br5 -0.00064 0.00094 0.00003
Br6 -0.00017 0.00223 0.00164
Br7 -0.00047 0.00047 0.00189
Br8 0.00269 -0.00142 0.00101
Br9 0.00101 -0.00081 0.00051
Br10 -0.00063 -0.00121 -0.00176
Br11 -0.00008 0.00066 0.00033
Br12 -0.00017 -0.00032 0.00000
Br13 -0.00126 -0.00045 0.00287
Br14 -0.00337 0.00071 0.00607
Br15 -0.00052 -0.00012 0.00172
Br16 0.00080 -0.00015 0.00058
Br17 -0.00147 -0.00073 0.00036
Br18 -0.00041 -0.00004 0.00069
Br19 -0.00040 0.00086 -0.00066
Br20 -0.00037 -0.00142 0.00118
Br21 0.00112 -0.00019 0.00235
Br22 0.00073 -0.00097 -0.00057
Br23 -0.00104 -0.00048 0.00085
Br24 0.00046 0.00026 0.00083
Br25 -0.00100 -0.00139 -0.00020
Br26 -0.00049 -0.00013 -0.00019
Br27 -0.00106 0.00093 -0.00219
Br28 -0.00088 -0.00077 -0.00098
Br29 -0.02612 0.01704 -0.06720
Br30 -0.00120 -0.00024 0.00224
Br31 0.00027 0.00122 0.00139
Br32 0.00120 0.00022 -0.00165
Br33 -0.00019 -0.00055 -0.00009
Br34 -0.00009 0.00006 0.00011
Br35 -0.00159 0.00273 -0.00117
Br36 -0.00069 0.00078 0.00083
Te1 -0.00571 -0.00113 0.03064
Te2 0.00044 0.00011 -0.00338
Te3 0.00159 -0.00089 0.00055
Te4 0.00266 0.00117 -0.00021
Te5 0.00103 0.00060 -0.00307
Te6 0.00244 0.00212 0.00025
Er1 0.03334 -0.01812 0.02462
Er2 -0.00069 -0.00061 -0.00005
Er3 0.00114 -0.00151 -0.00121
Er4 -0.00008 0.00020 -0.00049
Er5 0.00131 -0.00227 -0.00004
Er6 -0.00055 -0.00066 -0.00283

Br29 moved by -0.00295 -0.00002 -0.01471
Cl1 -0.00026 -0.00084 0.00060
Cl2 -0.00032 -0.00171 0.00077
Cl3 -0.00054 -0.00063 0.00048
Cl4 -0.00026 0.00050 0.00134
Cl5 0.00065 0.00058 0.00043
Cl6 0.00061 -0.00187 -0.00105
Cl7 -0.00140 -0.00116 0.00152
Cl8 -0.00014 0.00014 -0.00067
K1 0.00051 0.00026 -0.00123
K2 0.00045 -0.00051 0.00023
Br1 0.00074 -0.00035 -0.00003
Br2 -0.00058 0.00185 -0.00055
Br3 -0.00057 0.00102 0.00008
Br4 -0.00020 -0.00061 0.00027
Br5 -0.00048 0.00085 -0.00011
Br6 -0.00057 -0.00574 -0.00153
Br7 -0.00008 0.00012 0.00119
Br8 -0.00195 0.00203 -0.00077
Br9 0.00035 -0.00045 -0.00024
Br10 -0.00038 0.00114 0.00155
Br11 -0.00021 0.00064 -0.00026
Br12 -0.00002 -0.00037 0.00059
Br13 0.00242 -0.00040 -0.00593
Br14 0.00413 -0.00141 -0.00934
Br15 -0.00044 0.00008 0.00101
Br16 -0.00007 0.00069 0.00018
Br17 0.00003 0.00136 -0.00003
Br18 -0.00026 0.00013 0.00075
Br19 -0.00063 0.00099 0.00081
Br20 -0.00024 -0.00106 -0.00003
Br21 0.00070 0.00112 -0.00351
Br22 0.00114 -0.00085 -0.00132
Br23 -0.00101 0.00011 0.00086
Br24 0.00044 0.00078 0.00079
Br25 -0.00008 -0.00069 0.00003
Br26 -0.00123 0.00042 -0.00041
Br27 -0.00064 0.00067 -0.00177
Br28 -0.00132 -0.00111 -0.00148
Br29 0.02658 -0.01603 0.06589
Br30 0.00072 0.00031 -0.00279
Br31 -0.00051 0.00136 0.00037
Br32 -0.00128 -0.00219 0.00283
Br33 -0.00003 -0.00014 -0.00026
Br34 -0.00028 0.00050 0.00035
Br35 0.00138 -0.00278 0.00117
Br36 0.00005 0.00065 -0.00094
Te1 0.00338 0.00388 -0.02823
Te2 -0.00426 -0.00074 0.00435
Te3 0.00181 -0.00139 -0.00124
Te4 0.00240 0.00066 0.00153
Te5 0.00224 -0.00143 -0.00136
Te6 0.00027 -0.00102 -0.00087
Er1 -0.03276 0.01845 -0.02310
Er2 -0.00084 -0.00185 0.00360
Er3 0.00072 0.00026 -0.00130
Er4 0.00051 0.00249 0.00002
Er5 0.00149 0.00267 -0.00220
Er6 0.00007 0.00065 -0.00106

Br30 moved by 0.01500 0.00000 0.00003
Cl1 -0.00045 -0.00002 0.00053
Cl2 -0.00033 -0.00021 0.00076
Cl3 -0.00069 -0.00018 0.00062
Cl4 0.00010 0.00107 0.00080
Cl5 0.00111 0.00120 0.00041
Cl6 0.00033 -0.00106 -0.00115
Cl7 -0.00103 -0.00081 0.00084
Cl8 -0.00023 0.00363 -0.00078
K1 0.00043 0.00055 -0.00029
K2 0.00022 -0.00085 -0.00026
Br1 0.00050 0.00010 -0.00036
Br2 -0.00048 0.00246 -0.00076
Br3 -0.00114 0.00111 0.00073
Br4 -0.00005 -0.00050 0.00017
Br5 -0.00076 0.00099 0.00006
Br6 -0.00050 -0.00218 -0.00004
Br7 -0.00048 0.00051 0.00176
Br8 0.00019 0.00021 -0.00006
Br9 0.01208 -0.00060 0.00541
Br10 -0.00045 0.00006 -0.00027
Br11 -0.00010 0.00068 0.00012
Br12 -0.00013 -0.00033 0.00017
Br13 0.00506 0.00075 -0.01255
Br14 0.00045 -0.00031 -0.00287
Br15 -0.00052 0.00001 0.00140
Br16 0.00012 0.00060 0.00044
Br17 -0.00104 0.00006 0.00020
Br18 -0.00033 0.00003 0.00119
Br19 -0.00053 0.00091 0.00011
Br20 -0.00034 -0.00089 0.00054
Br21 0.00095 0.00049 -0.00096
Br22 -0.00123 -0.00132 0.00411
Br23 -0.00123 -0.00015 0.00083
Br24 0.00047 0.00048 0.00094
Br25 -0.00062 -0.00110 -0.00005
Br26 -0.00108 0.00030 -0.00031
Br27 -0.00106 0.00116 -0.00218
Br28 -0.00092 -0.00066 -0.00107
Br29 0.00031 0.00034 -0.00088
Br30 -0.06537 -0.02838 -0.01522
Br31 0.00874 -0.00054 0.00325
Br32 -0.00014 -0.00111 0.00052
Br33 0.00001 -0.00006 -0.00026
Br34 -0.00022 0.00036 0.00022
Br35 0.00005 0.00023 -0.00035
Br36 0.00585 0.00373 -0.00376
Te1 -0.00115 0.00203 0.00233
Te2 -0.00046 0.00189 0.00263
Te3 0.00170 -0.00145 0.00012
Te4 0.00260 0.00010 0.00043
Te5 0.00225 -0.00083 -0.00216
Te6 0.00174 0.00092 -0.00097
Er1 0.00008 0.00038 0.00164
Er2 0.03519 0.02037 0.01592
Er3 0.00091 -0.00154 -0.00040
Er4 0.00005 0.00042 -0.00051
Er5 0.00164 -0.00067 -0.00087
Er6 -0.00007 -0.00238 0.00015

Br30 moved by -0.01500 0.00000 -0.00003
Cl1 0.00013 -0.00046 0.00124
Cl2 -0.00029 -0.00131 0.00091
Cl3 -0.00050 -0.00057 0.00054
Cl4 -0.00047 0.00034 0.00204
Cl5 0.00030 0.00024 0.00087
Cl6 0.00096 -0.00220 -0.00071
Cl7 -0.00150 -0.00107 0.00171
Cl8 -0.00022 -0.00370 0.00057
K1 0.00048 0.00030 -0.00052
K2 0.00060 -0.00027 -0.00020
Br1 0.00070 -0.00023 -0.00028
Br2 -0.00054 0.00189 -0.00067
Br3 0.00007 0.00111 -0.00050
Br4 -0.00021 -0.00061 0.00027
Br5 -0.00036 0.00080 -0.00013
Br6 -0.00024 -0.00140 0.00011
Br7 -0.00007 0.00009 0.00131
Br8 0.00059 0.00039 0.00033
Br9 -0.01061 -0.00066 -0.00503
Br10 -0.00054 -0.00019 0.00004
Br11 -0.00019 0.00061 -0.00005
Br12 -0.00006 -0.00037 0.00041
Br13 -0.00393 -0.00159 0.00962
Br14 0.00035 -0.00041 -0.00052
Br15 -0.00044 -0.00004 0.00135
Br16 0.00061 -0.00005 0.00032
Br17 -0.00041 0.00056 0.00013
Br18 -0.00034 0.00007 0.00025
Br19 -0.00050 0.00095 0.00004
Br20 -0.00027 -0.00159 0.00061
Br21 0.00086 0.00048 -0.00039
Br22 0.00312 -0.00048 -0.00600
Br23 -0.00081 -0.00022 0.00089
Br24 0.00042 0.00056 0.00068
Br25 -0.00046 -0.00099 -0.00012
Br26 -0.00064 0.00000 -0.00029
Br27 -0.00063 0.00044 -0.00177
Br28 -0.00127 -0.00123 -0.00139
Br29 0.00054 0.00018 0.00102
Br30 0.06260 0.02683 0.01314
Br31 -0.00894 0.00306 -0.00130
Br32 0.00007 -0.00087 0.00073
Br33 -0.00023 -0.00063 -0.00008
Br34 -0.00015 0.00019 0.00025
Br35 -0.00024 -0.00027 0.00031
Br36 -0.00642 -0.00219 0.00355
Te1 -0.00059 0.00065 -0.00120
Te2 -0.00357 -0.00254 -0.00150
Te3 0.00171 -0.00083 -0.00081
Te4 0.00246 0.00172 0.00089
Te5 0.00102 -0.00003 -0.00230
Te6 0.00099 0.00018 0.00036
Er1 -0.00060 0.00062 -0.00016
Er2 -0.03444 -0.02126 -0.01112
Er3 0.00094 0.00030 -0.00212
Er4 0.00038 0.00225 0.00005
Er5 0.00115 0.00106 -0.00132
Er6 -0.00040 0.00235 -0.00406

Br30 moved by 0.00295 0.01471 0.00000
Cl1 -0.00047 0.00029 0.00023
Cl2 -0.00026 -0.00022 0.00058
Cl3 -0.00073 -0.00015 0.00052
Cl4 0.00012 0.00094 0.00084
Cl5 0.00117 0.00108 0.00028
Cl6 0.00036 -0.00112 -0.00118
Cl7 -0.00103 -0.00079 0.00084
Cl8 0.00238 0.00537 -0.00066
K1 0.00044 0.00052 -0.00034
K2 0.00018 -0.00114 -0.00032
Br1 0.00053 0.00008 -0.00040
Br2 -0.00051 0.00243 -0.00078
Br3 0.00091 0.00229 -0.00446
Br4 -0.00005 -0.00050 0.00017
Br5 -0.00079 0.00100 0.00007
Br6 -0.00049 -0.00216 0.00000
Br7 -0.00048 0.00057 0.00168
Br8 0.00024 0.00018 0.00000
Br9 0.00735 -0.00068 0.00592
Br10 -0.00047 -0.00001 -0.00025
Br11 -0.00010 0.00070 0.00008
Br12 -0.00012 -0.00033 0.00021
Br13 0.00287 -0.00011 -0.00701
Br14 0.00034 -0.00039 -0.00221
Br15 -0.00054 0.00003 0.00149
Br16 0.00006 0.00067 0.00051
Br17 -0.00087 0.00018 0.00022
Br18 -0.00031 -0.00002 0.00115
Br19 -0.00053 0.00095 0.00019
Br20 -0.00024 -0.00088 0.00042
Br21 0.00096 0.00047 -0.00087
Br22 -0.00132 -0.00284 0.00270
Br23 -0.00103 0.00000 0.00077
Br24 0.00050 0.00045 0.00089
Br25 -0.00052 -0.00104 -0.00004
Br26 -0.00114 0.00038 -0.00031
Br27 -0.00106 0.00119 -0.00216
Br28 -0.00092 -0.00062 -0.00111
Br29 0.00034 0.00029 -0.00039
Br30 -0.04058 -0.03191 -0.01286
Br31 0.00108 -0.00100 -0.00021
Br32 -0.00008 -0.00111 0.00060
Br33 0.00008 0.00008 -0.00032
Br34 -0.00024 0.00041 0.00023
Br35 -0.00002 0.00008 -0.00027
Br36 0.00313 0.00195 -0.00281
Te1 -0.00083 0.00195 0.00140
Te2 -0.00256 0.01022 0.00621
Te3 0.00170 -0.00155 0.00000
Te4 0.00261 -0.00023 0.00058
Te5 0.00220 -0.00127 -0.00229
Te6 0.00146 0.00076 -0.00100
Er1 -0.00007 0.00052 0.00132
Er2 0.02545 0.01728 0.01245
Er3 0.00098 -0.00158 -0.00031
Er4 0.00008 0.00041 -0.00033
Er5 0.00164 -0.00046 -0.00066
Er6 -0.00078 -0.00165 0.00099

Br30 moved by -0.00295 -0.01471 0.00000
Cl1 0.00015 -0.00076 0.00153
Cl2 -0.00037 -0.00131 0.00109
Cl3 -0.00046 -0.00060 0.00064
Cl4 -0.00049 0.00047 0.00201
Cl5 0.00024 0.00036 0.00099
Cl6 0.00094 -0.00215 -0.00067
Cl7 -0.00150 -0.00109 0.00171
Cl8 -0.00271 -0.00531 0.00047
K1 0.00047 0.00032 -0.00047
K2 0.00065 0.00002 -0.00014
Br1 0.00067 -0.00021 -0.00024
Br2 -0.00051 0.00192 -0.00065
Br3 -0.00202 -0.00013 0.00489
Br4 -0.00021 -0.00061 0.00027
Br5 -0.00032 0.00079 -0.00014
Br6 -0.00025 -0.00142 0.00007
Br7 -0.00007 0.00002 0.00139
Br8 0.00054 0.00041 0.00026
Br9 -0.00598 -0.00055 -0.00561
Br10 -0.00051 -0.00011 0.00002
Br11 -0.00019 0.00060 0.00000
Br12 -0.00007 -0.00037 0.00038
Br13 -0.00171 -0.00073 0.00401
Br14 0.00048 -0.00032 -0.00120
Br15 -0.00042 -0.00007 0.00126
Br16 0.00068 -0.00014 0.00025
Br17 -0.00058 0.00044 0.00010
Br18 -0.00036 0.00012 0.00029
Br19 -0.00049 0.00090 -0.00005
Br20 -0.00037 -0.00160 0.00074
Br21 0.00085 0.00050 -0.00048
Br22 0.00319 0.00100 -0.00457
Br23 -0.00102 -0.00037 0.00094
Br24 0.00039 0.00059 0.00074
Br25 -0.00057 -0.00105 -0.00013
Br26 -0.00058 -0.00009 -0.00029
Br27 -0.00063 0.00041 -0.00180
Br28 -0.00127 -0.00126 -0.00135
Br29 0.00052 0.00023 0.00051
Br30 0.03870 0.03165 0.01170
Br31 -0.00136 0.00357 0.00202
Br32 0.00000 -0.00086 0.00064
Br33 -0.00029 -0.00077 -0.00003
Br34 -0.00013 0.00014 0.00024
Br35 -0.00017 -0.00012 0.00022
Br36 -0.00372 -0.00052 0.00268
Te1 -0.00093 0.00072 -0.00023
Te2 -0.00122 -0.01093 -0.00534
Te3 0.00171 -0.00072 -0.00069
Te4 0.00245 0.00206 0.00074
Te5 0.00107 0.00043 -0.00217
Te6 0.00127 0.00036 0.00041
Er1 -0.00045 0.00049 0.00016
Er2 -0.02571 -0.01944 -0.00835
Er3 0.00087 0.00035 -0.00221
Er4 0.00034 0.00227 -0.00013
Er5 0.00115 0.00085 -0.00154
Er6 0.00030 0.00164 -0.00488

Br30 moved by 0.00295 0.00002 0.01471
Cl1 -0.00017 -0.00159 0.00127
Cl2 -0.00019 -0.00138 0.00112
Cl3 -0.00053 -0.00056 0.00069
Cl4 -0.00023 0.00043 0.00160
Cl5 0.00055 0.00037 0.00037
Cl6 0.00074 -0.00207 -0.00108
Cl7 -0.00148 -0.00117 0.00173
Cl8 -0.00044 0.00117 -0.00196
K1 0.00042 0.00047 -0.00088
K2 0.00034 -0.00076 0.00053
Br1 0.00065 -0.00019 -0.00011
Br2 -0.00048 0.00198 -0.00059
Br3 -0.00023 -0.00275 0.00126
Br4 -0.00020 -0.00060 0.00028
Br5 -0.00047 0.00083 -0.00010
Br6 -0.00032 -0.00182 0.00007
Br7 -0.00012 0.00011 0.00131
Br8 0.00072 0.00050 0.00051
Br9 0.00288 0.00097 0.00111
Br10 -0.00056 0.00009 0.00038
Br11 -0.00022 0.00064 -0.00027
Br12 -0.00003 -0.00037 0.00058
Br13 -0.00319 -0.00173 0.00639
Br14 -0.00135 -0.00032 0.00330
Br15 -0.00053 0.00007 0.00132
Br16 -0.00021 0.00097 0.00044
Br17 -0.00032 0.00071 0.00034
Br18 -0.00038 0.00013 0.00114
Br19 -0.00058 0.00111 0.00072
Br20 -0.00021 -0.00118 -0.00007
Br21 0.00069 0.00055 -0.00033
Br22 0.00117 -0.00031 0.00267
Br23 -0.00094 0.00007 0.00088
Br24 0.00043 0.00081 0.00083
Br25 -0.00017 -0.00078 0.00003
Br26 -0.00122 0.00045 -0.00040
Br27 -0.00056 0.00054 -0.00170
Br28 -0.00127 -0.00105 -0.00142
Br29 -0.00050 0.00048 0.00256
Br30 -0.02679 -0.01514 -0.07024
Br31 0.00099 0.00006 -0.00163
Br32 0.00035 -0.00091 0.00114
Br33 0.00000 -0.00013 -0.00029
Br34 -0.00025 0.00046 0.00032
Br35 -0.00043 -0.00008 0.00083
Br36 -0.00187 -0.00200 -0.00124
Te1 0.00154 0.00099 -0.00319
Te2 -0.00717 0.00164 0.03218
Te3 0.00179 -0.00136 -0.00126
Te4 0.00237 0.00069 0.00153
Te5 0.00241 -0.00178 -0.00168
Te6 0.00077 -0.00042 -0.00122
Er1 -0.00023 -0.00007 -0.00103
Er2 0.03321 0.01695 0.02594
Er3 0.00049 0.00081 -0.00166
Er4 0.00039 0.00216 -0.00021
Er5 0.00111 0.00085 -0.00199
Er6 -0.00017 0.00248 -0.00081

Br30 moved by -0.00295 -0.00002 -0.01471
Cl1 -0.00015 0.00114 0.00051
Cl2 -0.00043 -0.00015 0.00055
Cl3 -0.00066 -0.00019 0.00047
Cl4 -0.00014 0.00097 0.00125
Cl5 0.00085 0.00107 0.00091
Cl6 0.00056 -0.00120 -0.00077
Cl7 -0.00105 -0.00071 0.00082
Cl8 0.00001 -0.00131 0.00178
K1 0.00049 0.00037 0.00008
K2 0.00048 -0.00036 -0.00100
Br1 0.00055 0.00005 -0.00053
Br2 -0.00055 0.00237 -0.00084
Br3 -0.00087 0.00492 -0.00097
Br4 -0.00007 -0.00051 0.00016
Br5 -0.00065 0.00096 0.00002
Br6 -0.00042 -0.00175 0.00000
Br7 -0.00042 0.00048 0.00176
Br8 0.00006 0.00009 -0.00025
Br9 -0.00156 -0.00225 -0.00087
Br10 -0.00043 -0.00023 -0.00061
Br11 -0.00007 0.00066 0.00035
Br12 -0.00016 -0.00033 0.00001
Br13 0.00426 0.00087 -0.00916
Br14 0.00219 -0.00039 -0.00687
Br15 -0.00043 -0.00011 0.00143
Br16 0.00095 -0.00044 0.00032
Br17 -0.00113 -0.00009 -0.00002
Br18 -0.00029 -0.00003 0.00028
Br19 -0.00044 0.00075 -0.00058
Br20 -0.00040 -0.00130 0.00123
Br21 0.00113 0.00042 -0.00101
Br22 0.00071 -0.00147 -0.00435
Br23 -0.00111 -0.00044 0.00083
Br24 0.00046 0.00024 0.00080
Br25 -0.00092 -0.00130 -0.00020
Br26 -0.00049 -0.00016 -0.00020
Br27 -0.00113 0.00106 -0.00225
Br28 -0.00093 -0.00083 -0.00104
Br29 0.00138 0.00004 -0.00245
Br30 0.02591 0.01475 0.06826
Br31 -0.00123 0.00251 0.00334
Br32 -0.00042 -0.00107 0.00009
Br33 -0.00022 -0.00056 -0.00005
Br34 -0.00012 0.00009 0.00014
Br35 0.00025 0.00003 -0.00088
Br36 0.00120 0.00344 0.00117
Te1 -0.00334 0.00167 0.00433
Te2 0.00280 -0.00241 -0.02989
Te3 0.00161 -0.00092 0.00056
Te4 0.00269 0.00115 -0.00020
Te5 0.00085 0.00094 -0.00279
Te6 0.00195 0.00152 0.00065
Er1 -0.00030 0.00110 0.00251
Er2 -0.03361 -0.01872 -0.02233
Er3 0.00137 -0.00205 -0.00088
Er4 0.00004 0.00053 -0.00023
Er5 0.00169 -0.00044 -0.00019
Er6 -0.00031 -0.00249 -0.00315

Br31 moved by 0.01500 0.00000 0.00003
Cl1 0.00004 -0.00035 0.00107
Cl2 -0.00031 -0.00106 0.00087
Cl3 -0.00048 -0.00058 0.00059
Cl4 -0.00034 0.00051 0.00178
Cl5 0.00050 0.00054 0.00066
Cl6 0.00088 -0.00193 -0.00073
Cl7 -0.00141 -0.00098 0.00161
Cl8 0.00158 -0.00507 0.00037
K1 0.00042 0.00035 -0.00073
K2 0.00114 -0.00112 0.00015
Br1 0.00066 -0.00016 -0.00027
Br2 -0.00053 0.00207 -0.00069
Br3 0.00452 -0.00183 0.00031
Br4 -0.00015 -0.00055 0.00027
Br5 -0.00046 0.00088 -0.00012
Br6 -0.00033 -0.00174 0.00008
Br7 -0.00016 0.00015 0.00131
Br8 0.00053 0.00028 0.00029
Br9 -0.00152 -0.00061 -0.00213
Br10 -0.00059 -0.00013 0.00012
Br11 -0.00017 0.00069 -0.00024
Br12 -0.00004 -0.00035 0.00054
Br13 -0.00200 -0.00150 0.00016
Br14 0.00026 -0.00035 -0.00121
Br15 -0.00039 0.00026 0.00182
Br16 0.00037 0.00034 0.00039
Br17 -0.00048 0.00066 0.00027
Br18 -0.00044 0.00014 0.00103
Br19 -0.00060 0.00123 0.00061
Br20 -0.00005 -0.00093 0.00009
Br21 0.00100 0.00043 -0.00041
Br22 0.02187 0.00373 -0.00222
Br23 0.00007 0.00166 0.00125
Br24 0.00020 0.00105 0.00078
Br25 -0.00019 -0.00076 -0.00001
Br26 -0.00109 0.00046 -0.00037
Br27 -0.00067 0.00078 -0.00171
Br28 -0.00126 -0.00095 -0.00147
Br29 0.00032 0.00027 0.00049
Br30 0.00856 -0.00045 -0.00093
Br31 -0.05710 -0.00554 -0.01974
Br32 0.00019 -0.00102 0.00080
Br33 0.00000 -0.00007 -0.00026
Br34 -0.00025 0.00053 0.00031
Br35 -0.00031 -0.00022 0.00044
Br36 -0.00006 -0.00071 0.00051
Te1 -0.00098 0.00131 -0.00067
Te2 0.02213 0.01240 0.01294
Te3 0.00173 -0.00161 -0.00118
Te4 0.00233 0.00042 0.00159
Te5 0.00077 -0.00203 -0.00187
Te6 0.00106 -0.00066 -0.00086
Er1 -0.00019 0.00051 -0.00020
Er2 -0.00079 -0.00181 0.01057
Er3 0.00086 -0.00030 -0.00176
Er4 0.00027 0.00174 -0.00002
Er5 0.00135 0.00077 -0.00141
Er6 -0.00025 0.00120 -0.00291

Br31 moved by -0.01500 0.00000 -0.00003
Cl1 -0.00036 -0.00013 0.00070
Cl2 -0.00031 -0.00047 0.00079
Cl3 -0.00071 -0.00017 0.00057
Cl4 -0.00003 0.00090 0.00106
Cl5 0.00091 0.00090 0.00062
Cl6 0.00042 -0.00134 -0.00113
Cl7 -0.00112 -0.00090 0.00094
Cl8 -0.00201 0.00498 -0.00059
K1 0.00049 0.00050 -0.00008
K2 -0.00030 -0.00003 -0.00061
Br1 0.00054 0.00002 -0.00037
Br2 -0.00049 0.00228 -0.00074
Br3 -0.00556 0.00400 0.00004
Br4 -0.00011 -0.00056 0.00017
Br5 -0.00065 0.00091 0.00004
Br6 -0.00040 -0.00184 -0.00001
Br7 -0.00039 0.00045 0.00176
Br8 0.00025 0.00031 -0.00002
Br9 0.00288 -0.00067 0.00239
Br10 -0.00040 0.00000 -0.00035
Br11 -0.00012 0.00060 0.00031
Br12 -0.00015 -0.00035 0.00005
Br13 0.00307 0.00062 -0.00305
Br14 0.00056 -0.00036 -0.00220
Br15 -0.00057 -0.00029 0.00093
Br16 0.00036 0.00020 0.00037
Br17 -0.00097 -0.00004 0.00005
Br18 -0.00023 -0.00005 0.00041
Br19 -0.00043 0.00062 -0.00046
Br20 -0.00056 -0.00155 0.00106
Br21 0.00081 0.00054 -0.00093
Br22 -0.01975 -0.00535 0.00041
Br23 -0.00210 -0.00201 0.00046
Br24 0.00069 0.00000 0.00084
Br25 -0.00089 -0.00132 -0.00016
Br26 -0.00063 -0.00016 -0.00023
Br27 -0.00102 0.00083 -0.00224
Br28 -0.00094 -0.00093 -0.00099
Br29 0.00054 0.00025 -0.00035
Br30 -0.00913 0.00062 0.00036
Br31 0.05525 0.00689 0.02040
Br32 -0.00026 -0.00095 0.00044
Br33 -0.00021 -0.00061 -0.00009
Br34 -0.00012 0.00003 0.00015
Br35 0.00012 0.00018 -0.00048
Br36 -0.00056 0.00211 -0.00061
Te1 -0.00077 0.00136 0.00180
Te2 -0.02440 -0.01231 -0.01105
Te3 0.00168 -0.00068 0.00048
Te4 0.00273 0.00140 -0.00026
Te5 0.00250 0.00116 -0.00258
Te6 0.00167 0.00175 0.00026
Er1 -0.00032 0.00050 0.00167
Er2 -0.00083 -0.00029 -0.00698
Er3 0.00100 -0.00094 -0.00077
Er4 0.00016 0.00094 -0.00043
Er5 0.00145 -0.00037 -0.00079
Er6 -0.00025 -0.00119 -0.00100

Br31 moved by 0.00295 0.01471 0.00000
Cl1 -0.00052 -0.00003 0.00054
Cl2 -0.00038 -0.00066 0.00071
Cl3 -0.00065 -0.00020 0.00020
Cl4 0.00016 0.00104 0.00092
Cl5 0.00107 0.00107 0.00034
Cl6 0.00031 -0.00094 -0.00124
Cl7 -0.00108 -0.00077 0.00100
Cl8 -0.00129 0.00647 -0.00231
K1 0.00043 0.00040 -0.00051
K2 0.00102 -0.00234 -0.00055
Br1 0.00058 -0.00002 -0.00049
Br2 -0.00057 0.00234 -0.00085
Br3 -0.00302 -0.00359 -0.00246
Br4 -0.00004 -0.00046 0.00020
Br5 -0.00086 0.00105 0.00005
Br6 -0.00048 -0.00212 0.00004
Br7 -0.00046 0.00057 0.00137
Br8 0.00031 0.00004 0.00010
Br9 0.00498 0.00142 0.00210
Br10 -0.00055 -0.00024 -0.00019
Br11 -0.00010 0.00081 -0.00015
Br12 -0.00009 -0.00031 0.00038
Br13 -0.00106 -0.00189 -0.00040
Br14 0.00041 -0.00029 -0.00174
Br15 -0.00044 0.00038 0.00225
Br16 0.00029 0.00043 0.00046
Br17 -0.00062 0.00045 0.00026
Br18 -0.00035 0.00009 0.00128
Br19 -0.00059 0.00121 0.00051
Br20 0.00007 -0.00036 0.00017
Br21 0.00112 0.00038 -0.00066
Br22 0.00382 0.00127 0.00182
Br23 0.00044 0.00284 0.00210
Br24 0.00040 0.00078 0.00086
Br25 -0.00022 -0.00080 0.00001
Br26 -0.00130 0.00063 -0.00030
Br27 -0.00099 0.00134 -0.00197
Br28 -0.00105 -0.00056 -0.00134
Br29 0.00052 0.00016 0.00006
Br30 -0.00026 -0.00201 -0.00124
Br31 -0.01715 -0.07243 -0.01358
Br32 0.00004 -0.00118 0.00068
Br33 0.00022 0.00045 -0.00042
Br34 -0.00029 0.00065 0.00028
Br35 -0.00016 -0.00025 -0.00007
Br36 -0.00031 0.00240 -0.00312
Te1 -0.00100 0.00213 0.00056
Te2 0.02474 0.03231 0.01462
Te3 0.00169 -0.00208 -0.00055
Te4 0.00260 -0.00116 0.00137
Te5 0.00140 -0.00260 -0.00205
Te6 0.00109 -0.00018 -0.00129
Er1 -0.00026 0.00093 0.00075
Er2 -0.01366 0.03582 0.00150
Er3 0.00098 -0.00165 -0.00055
Er4 0.00033 0.00062 0.00030
Er5 0.00139 0.00023 -0.00039
Er6 -0.00063 -0.00164 0.00059

Br31 moved by -0.00295 -0.01471 0.00000
Cl1 0.00020 -0.00045 0.00124
Cl2 -0.00024 -0.00086 0.00096
Cl3 -0.00055 -0.00055 0.00096
Cl4 -0.00053 0.00036 0.00192
Cl5 0.00034 0.00036 0.00093
Cl6 0.00099 -0.00234 -0.00061
Cl7 -0.00145 -0.00112 0.00154
Cl8 0.00088 -0.00650 0.00210
K1 0.00048 0.00045 -0.00030
K2 -0.00020 0.00123 0.00009
Br1 0.00062 -0.00012 -0.00014
Br2 -0.00045 0.00201 -0.00058
Br3 0.00192 0.00583 0.00274
Br4 -0.00022 -0.00065 0.00024
Br5 -0.00025 0.00074 -0.00012
Br6 -0.00026 -0.00145 0.00003
Br7 -0.00009 0.00002 0.00171
Br8 0.00048 0.00055 0.00017
Br9 -0.00354 -0.00250 -0.00175
Br10 -0.00043 0.00012 -0.00005
Br11 -0.00019 0.00048 0.00022
Br12 -0.00010 -0.00039 0.00020
Br13 0.00218 0.00104 -0.00255
Br14 0.00040 -0.00042 -0.00167
Br15 -0.00053 -0.00043 0.00048
Br16 0.00044 0.00011 0.00030
Br17 -0.00084 0.00016 0.00006
Br18 -0.00032 0.00000 0.00015
Br19 -0.00043 0.00064 -0.00037
Br20 -0.00069 -0.00214 0.00099
Br21 0.00069 0.00059 -0.00068
Br22 -0.00198 -0.00312 -0.00370
Br23 -0.00252 -0.00327 -0.00043
Br24 0.00050 0.00026 0.00076
Br25 -0.00087 -0.00129 -0.00018
Br26 -0.00041 -0.00035 -0.00030
Br27 -0.00070 0.00026 -0.00199
Br28 -0.00115 -0.00133 -0.00112
Br29 0.00033 0.00037 0.00008
Br30 -0.00022 0.00206 0.00075
Br31 0.01710 0.07285 0.01513
Br32 -0.00011 -0.00079 0.00056
Br33 -0.00043 -0.00116 0.00007
Br34 -0.00008 -0.00010 0.00019
Br35 -0.00002 0.00021 0.00003
Br36 -0.00035 -0.00097 0.00300
Te1 -0.00075 0.00053 0.00058
Te2 -0.02765 -0.03281 -0.01310
Te3 0.00172 -0.00019 -0.00014
Te4 0.00246 0.00301 -0.00006
Te5 0.00187 0.00178 -0.00241
Te6 0.00164 0.00131 0.00070
Er1 -0.00026 0.00007 0.00073
Er2 0.01108 -0.03641 0.00170
Er3 0.00088 0.00042 -0.00198
Er4 0.00010 0.00205 -0.00077
Er5 0.00141 0.00015 -0.00182
Er6 0.00014 0.00166 -0.00450

Br31 moved by 0.00295 0.00002 0.01471
Cl1 0.00010 -0.00042 0.00105
Cl2 -0.00033 -0.00101 0.00081
Cl3 -0.00049 -0.00044 0.00045
Cl4 -0.00038 0.00036 0.00184
Cl5 0.00047 0.00049 0.00058
Cl6 0.00098 -0.00206 -0.00075
Cl7 -0.00143 -0.00099 0.00164
Cl8 0.00068 -0.00292 0.00032
K1 0.00042 0.00034 -0.00076
K2 0.00080 -0.00100 0.00013
Br1 0.00066 -0.00016 -0.00029
Br2 -0.00053 0.00208 -0.00070
Br3 0.00157 -0.00213 -0.00020
Br4 -0.00015 -0.00055 0.00027
Br5 -0.00050 0.00089 -0.00010
Br6 -0.00032 -0.00170 0.00008
Br7 -0.00018 0.00021 0.00130
Br8 0.00055 0.00028 0.00030
Br9 -0.00017 -0.00007 -0.00227
Br10 -0.00058 -0.00015 0.00010
Br11 -0.00018 0.00071 -0.00026
Br12 -0.00004 -0.00035 0.00056
Br13 0.00289 0.00075 0.00179
Br14 0.00025 -0.00032 -0.00117
Br15 -0.00039 0.00030 0.00196
Br16 0.00041 0.00023 0.00033
Br17 -0.00043 0.00075 0.00029
Br18 -0.00043 0.00019 0.00110
Br19 -0.00059 0.00124 0.00067
Br20 -0.00012 -0.00094 0.00021
Br21 0.00099 0.00042 -0.00041
Br22 0.01028 0.00503 -0.00017
Br23 0.00037 0.00266 0.00255
Br24 0.00027 0.00098 0.00079
Br25 -0.00016 -0.00073 0.00000
Br26 -0.00110 0.00039 -0.00037
Br27 -0.00066 0.00075 -0.00169
Br28 -0.00125 -0.00091 -0.00147
Br29 0.00029 0.00025 0.00069
Br30 0.00369 -0.00162 -0.00332
Br31 -0.03125 -0.01062 -0.02858
Br32 0.00019 -0.00102 0.00080
Br33 0.00001 -0.00003 -0.00027
Br34 -0.00025 0.00053 0.00032
Br35 -0.00027 -0.00024 0.00036
Br36 0.00082 -0.00337 0.00168
Te1 -0.00088 0.00121 -0.00094
Te2 0.01101 0.01033 0.01756
Te3 0.00172 -0.00161 -0.00124
Te4 0.00237 0.00030 0.00162
Te5 0.00126 -0.00139 -0.00153
Te6 0.00094 -0.00070 -0.00105
Er1 -0.00028 0.00058 -0.00023
Er2 -0.00243 0.00089 0.01094
Er3 0.00089 -0.00020 -0.00174
Er4 0.00031 0.00170 0.00003
Er5 0.00132 0.00080 -0.00130
Er6 -0.00074 0.00198 -0.00233

Br31 moved by -0.00295 -0.00002 -0.01471
Cl1 -0.00042 -0.00006 0.00073
Cl2 -0.00030 -0.00051 0.00086
Cl3 -0.00070 -0.00031 0.00071
Cl4 0.00001 0.00105 0.00101
Cl5 0.00094 0.00095 0.00070
Cl6 0.00032 -0.00121 -0.00110
Cl7 -0.00110 -0.00089 0.00091
Cl8 -0.00108 0.00278 -0.00052
K1 0.00048 0.00051 -0.00005
K2 0.00002 -0.00011 -0.00060
Br1 0.00054 0.00002 -0.00035
Br2 -0.00049 0.00228 -0.00073
Br3 -0.00259 0.00435 0.00047
Br4 -0.00011 -0.00056 0.00017
Br5 -0.00062 0.00090 0.00002
Br6 -0.00042 -0.00187 -0.00002
Br7 -0.00037 0.00039 0.00177
Br8 0.00024 0.00031 -0.00003
Br9 0.00154 -0.00119 0.00254
Br10 -0.00040 0.00003 -0.00033
Br11 -0.00011 0.00058 0.00033
Br12 -0.00015 -0.00035 0.00002
Br13 -0.00162 -0.00152 -0.00455
Br14 0.00056 -0.00040 -0.00225
Br15 -0.00057 -0.00034 0.00077
Br16 0.00032 0.00032 0.00043
Br17 -0.00102 -0.00013 0.00003
Br18 -0.00024 -0.00010 0.00033
Br19 -0.00043 0.00061 -0.00053
Br20 -0.00049 -0.00154 0.00096
Br21 0.00082 0.00055 -0.00094
Br22 -0.00830 -0.00679 -0.00172
Br23 -0.00245 -0.00312 -0.00091
Br24 0.00063 0.00006 0.00083
Br25 -0.00093 -0.00135 -0.00018
Br26 -0.00061 -0.00010 -0.00023
Br27 -0.00104 0.00085 -0.00226
Br28 -0.00095 -0.00097 -0.00099
Br29 0.00057 0.00027 -0.00055
Br30 -0.00425 0.00172 0.00280
Br31 0.03006 0.01282 0.03003
Br32 -0.00026 -0.00096 0.00044
Br33 -0.00023 -0.00066 -0.00007
Br34 -0.00011 0.00002 0.00015
Br35 0.00009 0.00020 -0.00041
Br36 -0.00148 0.00488 -0.00182
Te1 -0.00087 0.00145 0.00208
Te2 -0.01408 -0.01066 -0.01631
Te3 0.00168 -0.00066 0.00055
Te4 0.00269 0.00153 -0.00031
Te5 0.00201 0.00054 -0.00296
Te6 0.00179 0.00181 0.00046
Er1 -0.00024 0.00043 0.00171
Er2 0.00092 -0.00337 -0.00736
Er3 0.00096 -0.00104 -0.00079
Er4 0.00012 0.00098 -0.00048
Er5 0.00147 -0.00041 -0.00089
Er6 0.00027 -0.00199 -0.00161

Br32 moved by 0.01500 0.00000 0.00003
Cl1 -0.00017 0.00006 0.00092
Cl2 -0.00013 -0.00066 0.00100
Cl3 -0.00073 -0.00022 0.00088
Cl4 -0.00006 0.00092 0.00140
Cl5 0.00077 0.00083 0.00069
Cl6 0.00062 -0.00150 -0.00090
Cl7 -0.00117 -0.00077 0.00103
Cl8 -0.00029 0.00002 0.00014
K1 0.00116 0.00095 0.00000
K2 0.00037 -0.00048 -0.00055
Br1 0.00047 0.00007 -0.00029
Br2 -0.00033 0.00242 -0.00053
Br3 -0.00051 0.00107 0.00018
Br4 -0.00005 -0.00056 0.00014
Br5 -0.00058 0.00089 0.00001
Br6 0.00484 0.00101 0.00025
Br7 -0.00042 0.00033 0.00183
Br8 -0.00190 0.00033 -0.00216
Br9 0.00082 -0.00061 0.00030
Br10 0.00148 0.00442 -0.00009
Br11 -0.00009 0.00064 0.00030
Br12 -0.00011 -0.00040 0.00004
Br13 0.00042 -0.00045 -0.00097
Br14 -0.00200 0.00063 -0.00009
Br15 -0.00057 -0.00017 0.00164
Br16 0.00064 -0.00011 0.00050
Br17 -0.00072 0.00025 0.00017
Br18 -0.00023 -0.00022 0.00120
Br19 -0.00017 0.00044 -0.00046
Br20 -0.00039 -0.00155 0.00106
Br21 0.02204 -0.00408 -0.00181
Br22 0.00103 -0.00086 -0.00068
Br23 -0.00128 -0.00076 0.00082
Br24 0.00150 -0.00145 0.00144
Br25 -0.00079 -0.00136 -0.00017
Br26 -0.00052 -0.00015 -0.00024
Br27 -0.00104 0.00082 -0.00223
Br28 -0.00096 -0.00093 -0.00097
Br29 0.00929 0.00078 -0.00048
Br30 -0.00036 0.00001 0.00016
Br31 0.00011 0.00132 0.00107
Br32 -0.05728 0.00619 -0.02023
Br33 -0.00018 -0.00060 -0.00010
Br34 -0.00008 -0.00001 0.00014
Br35 0.00013 0.00126 0.00054
Br36 -0.00055 0.00092 0.00042
Te1 0.02294 -0.01170 0.01255
Te2 -0.00199 -0.00030 -0.00074
Te3 0.00152 -0.00058 0.00065
Te4 0.00258 0.00136 -0.00013
Te5 0.00133 0.00087 -0.00269
Te6 0.00042 0.00220 0.00003
Er1 -0.00039 0.00206 0.01002
Er2 -0.00071 -0.00121 0.00080
Er3 0.00102 -0.00107 -0.00103
Er4 0.00015 0.00109 -0.00070
Er5 0.00138 -0.00085 -0.00186
Er6 -0.00031 -0.00061 -0.00223

Br32 moved by -0.01500 0.00000 -0.00003
Cl1 -0.00015 -0.00053 0.00086
Cl2 -0.00049 -0.00086 0.00067
Cl3 -0.00046 -0.00053 0.00028
Cl4 -0.00031 0.00049 0.00144
Cl5 0.00064 0.00061 0.00059
Cl6 0.00067 -0.00176 -0.00095
Cl7 -0.00136 -0.00112 0.00151
Cl8 -0.00013 -0.00010 -0.00035
K1 -0.00025 -0.00007 -0.00081
K2 0.00045 -0.00064 0.00008
Br1 0.00073 -0.00020 -0.00035
Br2 -0.00069 0.00193 -0.00090
Br3 -0.00058 0.00115 0.00008
Br4 -0.00022 -0.00055 0.00030
Br5 -0.00053 0.00090 -0.00009
Br6 -0.00551 -0.00453 -0.00009
Br7 -0.00013 0.00026 0.00124
Br8 0.00268 0.00028 0.00241
Br9 0.00054 -0.00066 -0.00002
Br10 -0.00248 -0.00453 -0.00014
Br11 -0.00019 0.00065 -0.00022
Br12 -0.00008 -0.00030 0.00055
Br13 0.00071 -0.00040 -0.00195
Br14 0.00275 -0.00131 -0.00329
Br15 -0.00040 0.00013 0.00111
Br16 0.00010 0.00065 0.00026
Br17 -0.00073 0.00037 0.00015
Br18 -0.00044 0.00031 0.00024
Br19 -0.00085 0.00141 0.00060
Br20 -0.00022 -0.00094 0.00011
Br21 -0.01996 0.00485 0.00056
Br22 0.00082 -0.00097 -0.00121
Br23 -0.00077 0.00038 0.00089
Br24 -0.00058 0.00246 0.00019
Br25 -0.00030 -0.00073 0.00000
Br26 -0.00119 0.00044 -0.00036
Br27 -0.00065 0.00078 -0.00172
Br28 -0.00124 -0.00095 -0.00149
Br29 -0.00850 -0.00037 0.00056
Br30 -0.00014 0.00005 -0.00067
Br31 -0.00034 0.00125 0.00070
Br32 0.05558 -0.00689 0.02040
Br33 -0.00004 -0.00010 -0.00025
Br34 -0.00029 0.00056 0.00032
Br35 -0.00030 -0.00128 -0.00058
Br36 -0.00010 0.00051 -0.00052
Te1 -0.02319 0.01360 -0.01052
Te2 -0.00179 -0.00034 0.00171
Te3 0.00189 -0.00168 -0.00133
Te4 0.00248 0.00048 0.00144
Te5 0.00194 -0.00170 -0.00178
Te6 0.00230 -0.00107 -0.00062
Er1 -0.00023 -0.00141 -0.00851
Er2 -0.00081 -0.00123 0.00273
Er3 0.00083 -0.00017 -0.00148
Er4 0.00028 0.00159 0.00024
Er5 0.00141 0.00124 -0.00034
Er6 -0.00017 0.00060 -0.00169

Br32 moved by 0.00295 0.01471 0.00000
Cl1 -0.00009 -0.00003 0.00103
Cl2 0.00010 -0.00052 0.00125
Cl3 -0.00097 -0.00001 0.00116
Cl4 -0.00010 0.00099 0.00182
Cl5 0.00075 0.00084 0.00086
Cl6 0.00070 -0.00140 -0.00078
Cl7 -0.00107 -0.00056 0.00140
Cl8 -0.00020 -0.00019 0.00011
K1 0.00014 -0.00113 0.00006
K2 0.00042 -0.00053 -0.00023
Br1 0.00026 0.00025 0.00000
Br2 -0.00017 0.00298 -0.00032
Br3 -0.00042 0.00076 0.00015
Br4 0.00018 -0.00042 0.00014
Br5 -0.00069 0.00102 0.00002
Br6 0.00412 -0.00548 0.00261
Br7 -0.00053 0.00048 0.00191
Br8 -0.00468 0.00218 -0.00254
Br9 0.00082 -0.00088 0.00023
Br10 0.00159 0.00746 0.00146
Br11 -0.00012 0.00069 0.00005
Br12 -0.00014 -0.00018 0.00037
Br13 0.00050 -0.00039 -0.00122
Br14 0.00096 -0.00142 -0.00218
Br15 -0.00050 -0.00005 0.00105
Br16 0.00035 0.00029 0.00031
Br17 -0.00064 0.00045 0.00011
Br18 -0.00037 0.00036 -0.00006
Br19 -0.00095 0.00197 0.00030
Br20 -0.00027 -0.00108 0.00031
Br21 0.00611 0.00100 -0.00388
Br22 0.00075 -0.00100 -0.00085
Br23 -0.00107 -0.00015 0.00079
Br24 -0.00075 0.00307 -0.00078
Br25 -0.00013 -0.00066 -0.00011
Br26 -0.00104 0.00029 -0.00036
Br27 -0.00096 0.00122 -0.00195
Br28 -0.00090 -0.00040 -0.00111
Br29 0.00393 -0.00161 0.00083
Br30 -0.00039 -0.00007 -0.00008
Br31 -0.00011 0.00111 0.00090
Br32 -0.00421 -0.07229 0.00671
Br33 -0.00002 -0.00006 -0.00019
Br34 -0.00045 0.00096 0.00043
Br35 -0.00012 0.00185 0.00291
Br36 -0.00035 0.00057 0.00020
Te1 -0.01867 0.02978 -0.00848
Te2 -0.00179 0.00050 0.00000
Te3 0.00162 -0.00304 -0.00078
Te4 0.00261 0.00012 0.00051
Te5 0.00180 -0.00071 -0.00146
Te6 0.00127 -0.00113 -0.00035
Er1 0.01210 0.03817 0.00588
Er2 -0.00072 -0.00079 0.00136
Er3 0.00084 -0.00158 -0.00178
Er4 0.00016 0.00030 -0.00115
Er5 0.00179 -0.00167 -0.00375
Er6 -0.00024 -0.00022 -0.00286

Br32 moved by -0.00295 -0.01471 0.00000
Cl1 -0.00023 -0.00045 0.00075
Cl2 -0.00072 -0.00101 0.00041
Cl3 -0.00022 -0.00074 -0.00001
Cl4 -0.00027 0.00042 0.00104
Cl5 0.00066 0.00060 0.00042
Cl6 0.00060 -0.00187 -0.00107
Cl7 -0.00146 -0.00133 0.00116
Cl8 -0.00022 0.00011 -0.00032
K1 0.00077 0.00200 -0.00088
K2 0.00040 -0.00058 -0.00022
Br1 0.00094 -0.00039 -0.00064
Br2 -0.00086 0.00137 -0.00111
Br3 -0.00067 0.00146 0.00012
Br4 -0.00045 -0.00069 0.00030
Br5 -0.00042 0.00077 -0.00010
Br6 -0.00472 0.00186 -0.00248
Br7 -0.00001 0.00011 0.00116
Br8 0.00554 -0.00174 0.00288
Br9 0.00054 -0.00039 0.00004
Br10 -0.00261 -0.00771 -0.00170
Br11 -0.00017 0.00061 0.00002
Br12 -0.00005 -0.00052 0.00022
Br13 0.00063 -0.00046 -0.00171
Br14 -0.00014 0.00071 -0.00126
Br15 -0.00046 0.00002 0.00169
Br16 0.00038 0.00026 0.00045
Br17 -0.00081 0.00017 0.00021
Br18 -0.00030 -0.00026 0.00148
Br19 -0.00009 -0.00009 -0.00015
Br20 -0.00034 -0.00140 0.00084
Br21 -0.00455 0.00002 0.00257
Br22 0.00111 -0.00083 -0.00105
Br23 -0.00097 -0.00021 0.00093
Br24 0.00162 -0.00200 0.00237
Br25 -0.00095 -0.00143 -0.00006
Br26 -0.00069 0.00001 -0.00024
Br27 -0.00073 0.00038 -0.00200
Br28 -0.00130 -0.00148 -0.00135
Br29 -0.00312 0.00215 -0.00067
Br30 -0.00011 0.00014 -0.00044
Br31 -0.00013 0.00147 0.00087
Br32 0.00529 0.07310 -0.00504
Br33 -0.00019 -0.00063 -0.00016
Br34 0.00008 -0.00040 0.00004
Br35 -0.00007 -0.00191 -0.00298
Br36 -0.00030 0.00086 -0.00030
Te1 0.01723 -0.02697 0.00976
Te2 -0.00198 -0.00113 0.00099
Te3 0.00178 0.00075 0.00007
Te4 0.00245 0.00170 0.00082
Te5 0.00147 -0.00016 -0.00300
Te6 0.00146 0.00222 -0.00025
Er1 -0.01393 -0.03990 -0.00507
Er2 -0.00080 -0.00163 0.00219
Er3 0.00101 0.00035 -0.00076
Er4 0.00027 0.00238 0.00070
Er5 0.00100 0.00207 0.00158
Er6 -0.00024 0.00023 -0.00107

Br32 moved by 0.00295 0.00002 0.01471
Cl1 -0.00018 0.00002 0.00085
Cl2 -0.00007 -0.00060 0.00099
Cl3 -0.00077 -0.00010 0.00092
Cl4 -0.00007 0.00077 0.00127
Cl5 0.00077 0.00083 0.00066
Cl6 0.00062 -0.00151 -0.00092
Cl7 -0.00118 -0.00083 0.00102
Cl8 -0.00028 0.00005 0.00011
K1 0.00078 0.00073 -0.00003
K2 0.00038 -0.00047 -0.00057
Br1 0.00042 0.00012 -0.00037
Br2 -0.00024 0.00258 -0.00053
Br3 -0.00050 0.00103 0.00019
Br4 -0.00007 -0.00056 0.00016
Br5 -0.00058 0.00089 0.00002
Br6 0.00183 0.00124 -0.00014
Br7 -0.00043 0.00034 0.00186
Br8 -0.00063 -0.00018 -0.00233
Br9 0.00083 -0.00061 0.00030
Br10 0.00061 0.00286 0.00017
Br11 -0.00009 0.00065 0.00031
Br12 -0.00012 -0.00041 0.00002
Br13 0.00040 -0.00047 -0.00090
Br14 0.00298 -0.00178 0.00175
Br15 -0.00055 -0.00019 0.00168
Br16 0.00069 -0.00018 0.00051
Br17 -0.00067 0.00040 0.00008
Br18 -0.00021 -0.00028 0.00136
Br19 -0.00029 0.00057 -0.00032
Br20 -0.00038 -0.00155 0.00110
Br21 0.01014 -0.00528 0.00004
Br22 0.00101 -0.00086 -0.00068
Br23 -0.00122 -0.00066 0.00083
Br24 0.00203 -0.00279 0.00332
Br25 -0.00078 -0.00127 -0.00017
Br26 -0.00049 -0.00017 -0.00022
Br27 -0.00103 0.00078 -0.00223
Br28 -0.00094 -0.00090 -0.00096
Br29 0.00447 0.00192 -0.00275
Br30 -0.00038 0.00003 0.00037
Br31 0.00010 0.00131 0.00106
Br32 -0.03141 0.01026 -0.02897
Br33 -0.00018 -0.00059 -0.00009
Br34 -0.00009 -0.00001 0.00014
Br35 0.00089 0.00356 0.00154
Br36 -0.00050 0.00092 0.00031
Te1 0.01141 -0.00881 0.01670
Te2 -0.00186 -0.00018 -0.00100
Te3 0.00156 -0.00055 0.00064
Te4 0.00258 0.00135 -0.00017
Te5 0.00121 0.00087 -0.00284
Te6 0.00090 0.00147 0.00051
Er1 -0.00150 -0.00013 0.00989
Er2 -0.00081 -0.00129 0.00081
Er3 0.00105 -0.00103 -0.00099
Er4 0.00016 0.00099 -0.00068
Er5 0.00099 -0.00166 -0.00150
Er6 -0.00035 -0.00062 -0.00212

Br32 moved by -0.00295 -0.00002 -0.01471
Cl1 -0.00014 -0.00050 0.00092
Cl2 -0.00055 -0.00093 0.00068
Cl3 -0.00042 -0.00066 0.00024
Cl4 -0.00030 0.00064 0.00157
Cl5 0.00063 0.00061 0.00061
Cl6 0.00068 -0.00176 -0.00094
Cl7 -0.00135 -0.00106 0.00153
Cl8 -0.00013 -0.00013 -0.00032
K1 0.00012 0.00011 -0.00079
K2 0.00044 -0.00065 0.00011
Br1 0.00078 -0.00025 -0.00027
Br2 -0.00078 0.00177 -0.00089
Br3 -0.00059 0.00119 0.00008
Br4 -0.00020 -0.00055 0.00028
Br5 -0.00053 0.00090 -0.00009
Br6 -0.00249 -0.00481 0.00022
Br7 -0.00012 0.00025 0.00122
Br8 0.00141 0.00078 0.00259
Br9 0.00053 -0.00065 -0.00003
Br10 -0.00159 -0.00294 -0.00040
Br11 -0.00019 0.00065 -0.00023
Br12 -0.00007 -0.00029 0.00056
Br13 0.00073 -0.00037 -0.00203
Br14 -0.00203 0.00098 -0.00499
Br15 -0.00041 0.00016 0.00106
Br16 0.00005 0.00072 0.00025
Br17 -0.00079 0.00022 0.00024
Br18 -0.00046 0.00038 0.00006
Br19 -0.00073 0.00129 0.00047
Br20 -0.00023 -0.00093 0.00006
Br21 -0.00822 0.00618 -0.00138
Br22 0.00084 -0.00097 -0.00122
Br23 -0.00083 0.00029 0.00089
Br24 -0.00117 0.00393 -0.00179
Br25 -0.00030 -0.00082 0.00000
Br26 -0.00123 0.00046 -0.00037
Br27 -0.00066 0.00082 -0.00172
Br28 -0.00126 -0.00098 -0.00150
Br29 -0.00367 -0.00143 0.00287
Br30 -0.00012 0.00003 -0.00088
Br31 -0.00034 0.00126 0.00070
Br32 0.03045 -0.01187 0.02994
Br33 -0.00004 -0.00010 -0.00025
Br34 -0.00028 0.00057 0.00033
Br35 -0.00109 -0.00368 -0.00161
Br36 -0.00015 0.00051 -0.00041
Te1 -0.01251 0.01117 -0.01533
Te2 -0.00190 -0.00045 0.00198
Te3 0.00185 -0.00172 -0.00134
Te4 0.00249 0.00048 0.00150
Te5 0.00206 -0.00171 -0.00161
Te6 0.00183 -0.00035 -0.00114
Er1 0.00098 0.00117 -0.00835
Er2 -0.00072 -0.00115 0.00274
Er3 0.00080 -0.00020 -0.00153
Er4 0.00026 0.00169 0.00022
Er5 0.00182 0.00207 -0.00072
Er6 -0.00014 0.00062 -0.00179

Br33 moved by 0.01500 0.00000 0.00003
Cl1 -0.00011 -0.00029 0.00099
Cl2 -0.00021 -0.00065 0.00080
Cl3 -0.00065 -0.00035 0.00071
Cl4 -0.00023 0.00066 0.00154
Cl5 0.00064 0.00058 0.00087
Cl6 0.00069 -0.00191 -0.00093
Cl7 -0.00132 -0.00101 0.00130
Cl8 -0.00017 0.00059 0.00030
K1 0.00048 0.00038 -0.00019
K2 0.00023 -0.00068 -0.00047
Br1 0.00057 0.00001 -0.00024
Br2 -0.00042 0.00208 -0.00062
Br3 -0.00074 0.00181 0.00002
Br4 -0.00014 -0.00059 0.00021
Br5 0.00765 0.00514 -0.00513
Br6 -0.00033 -0.00163 0.00003
Br7 -0.00042 -0.00160 0.00195
Br8 0.00041 0.00043 0.00013
Br9 0.00055 0.00018 0.00009
Br10 -0.00044 0.00001 -0.00022
Br11 -0.00214 -0.00185 0.00139
Br12 -0.00009 -0.00035 0.00017
Br13 0.00055 -0.00038 -0.00146
Br14 0.00043 -0.00036 -0.00177
Br15 -0.00033 0.00008 0.00045
Br16 0.00025 0.00038 0.00028
Br17 -0.00089 0.00037 0.00003
Br18 0.00084 0.00073 0.00144
Br19 -0.00037 0.00080 -0.00019
Br20 0.00034 0.00187 -0.00303
Br21 0.00078 0.00055 -0.00074
Br22 0.00110 -0.00081 -0.00093
Br23 -0.00087 -0.00003 0.00024
Br24 0.00037 0.00059 0.00084
Br25 0.00034 -0.00051 -0.00121
Br26 -0.00083 0.00019 -0.00055
Br27 -0.00084 0.00060 -0.00200
Br28 0.00274 0.00269 0.00191
Br29 0.00038 0.00031 0.00000
Br30 -0.00013 0.00020 -0.00017
Br31 -0.00001 0.00159 0.00098
Br32 -0.00011 -0.00089 0.00057
Br33 -0.04293 -0.05151 0.01669
Br34 -0.00011 0.00001 0.00018
Br35 -0.00007 0.00004 -0.00005
Br36 -0.00036 0.00079 0.00008
Te1 -0.00079 0.00092 0.00073
Te2 -0.00157 -0.00196 0.00058
Te3 0.00165 -0.00058 0.00005
Te4 0.03328 0.04391 -0.01214
Te5 0.00183 -0.00001 0.00059
Te6 0.00107 0.00018 -0.00115
Er1 -0.00024 0.00029 0.00085
Er2 -0.00097 -0.00213 0.00156
Er3 0.00111 -0.00022 -0.00152
Er4 -0.00068 0.00096 0.00009
Er5 0.00162 0.00027 -0.00113
Er6 -0.00040 0.00008 -0.00278

Br33 moved by -0.01500 0.00000 -0.00003
Cl1 -0.00022 -0.00019 0.00078
Cl2 -0.00041 -0.00087 0.00087
Cl3 -0.00054 -0.00040 0.00045
Cl4 -0.00015 0.00074 0.00130
Cl5 0.00077 0.00086 0.00041
Cl6 0.00060 -0.00136 -0.00093
Cl7 -0.00121 -0.00088 0.00124
Cl8 -0.00024 -0.00069 -0.00052
K1 0.00042 0.00047 -0.00062
K2 0.00059 -0.00044 0.00001
Br1 0.00063 -0.00014 -0.00039
Br2 -0.00060 0.00228 -0.00081
Br3 -0.00035 0.00041 0.00025
Br4 -0.00012 -0.00052 0.00023
Br5 -0.00860 -0.00317 0.00493
Br6 -0.00041 -0.00195 0.00004
Br7 -0.00013 0.00221 0.00112
Br8 0.00037 0.00016 0.00014
Br9 0.00081 -0.00145 0.00019
Br10 -0.00055 -0.00013 0.00000
Br11 0.00186 0.00309 -0.00128
Br12 -0.00010 -0.00035 0.00042
Br13 0.00058 -0.00047 -0.00147
Br14 0.00039 -0.00035 -0.00164
Br15 -0.00063 -0.00011 0.00230
Br16 0.00049 0.00016 0.00048
Br17 -0.00056 0.00025 0.00028
Br18 -0.00152 -0.00067 -0.00004
Br19 -0.00065 0.00105 0.00032
Br20 -0.00095 -0.00433 0.00419
Br21 0.00103 0.00042 -0.00061
Br22 0.00076 -0.00102 -0.00096
Br23 -0.00118 -0.00034 0.00147
Br24 0.00052 0.00046 0.00078
Br25 -0.00145 -0.00159 0.00105
Br26 -0.00090 0.00011 -0.00005
Br27 -0.00085 0.00100 -0.00195
Br28 -0.00484 -0.00447 -0.00427
Br29 0.00047 0.00021 0.00014
Br30 -0.00037 -0.00013 -0.00034
Br31 -0.00022 0.00098 0.00079
Br32 0.00003 -0.00108 0.00068
Br33 0.04232 0.04939 -0.01657
Br34 -0.00026 0.00054 0.00029
Br35 -0.00012 -0.00008 0.00001
Br36 -0.00028 0.00063 -0.00018
Te1 -0.00096 0.00174 0.00041
Te2 -0.00220 0.00132 0.00040
Te3 0.00176 -0.00169 -0.00074
Te4 -0.02808 -0.04087 0.01295
Te5 0.00144 -0.00084 -0.00506
Te6 0.00170 0.00095 0.00064
Er1 -0.00027 0.00071 0.00062
Er2 -0.00056 -0.00028 0.00197
Er3 0.00075 -0.00102 -0.00100
Er4 0.00111 0.00170 -0.00054
Er5 0.00118 0.00012 -0.00107
Er6 -0.00009 -0.00008 -0.00113

Br33 moved by 0.00295 0.01471 0.00000
Cl1 -0.00003 -0.00032 0.00111
Cl2 -0.00021 -0.00081 0.00106
Cl3 -0.00066 -0.00054 0.00120
Cl4 -0.00026 0.00061 0.00165
Cl5 0.00047 0.00056 0.00170
Cl6 0.00079 -0.00223 -0.00098
Cl7 -0.00135 -0.00113 0.00123
Cl8 -0.00038 0.00145 0.00062
K1 0.00057 0.00027 0.00029
K2 0.00013 -0.00100 -0.00049
Br1 0.00058 -0.00015 -0.00009
Br2 -0.00039 0.00162 -0.00051
Br3 -0.00100 0.00281 -0.00007
Br4 -0.00019 -0.00066 0.00012
Br5 0.00569 -0.00432 -0.00428
Br6 -0.00025 -0.00128 0.00002
Br7 -0.00195 0.00229 0.00298
Br8 0.00047 0.00070 0.00011
Br9 0.00024 0.00068 -0.00006
Br10 -0.00033 0.00014 -0.00035
Br11 -0.00070 0.00335 -0.00568
Br12 -0.00018 -0.00034 -0.00026
Br13 0.00045 -0.00033 -0.00124
Br14 0.00050 -0.00037 -0.00197
Br15 0.00002 0.00020 -0.00115
Br16 0.00005 0.00056 0.00004
Br17 -0.00022 0.00078 -0.00019
Br18 0.00073 0.00115 -0.00188
Br19 -0.00018 0.00040 -0.00153
Br20 0.00169 0.00774 -0.00953
Br21 0.00051 0.00069 -0.00086
Br22 0.00153 -0.00053 -0.00082
Br23 -0.00048 0.00037 -0.00080
Br24 0.00013 0.00108 0.00043
Br25 0.00076 -0.00034 -0.00168
Br26 -0.00049 -0.00016 -0.00067
Br27 -0.00088 -0.00007 -0.00251
Br28 0.00220 -0.00032 0.00214
Br29 0.00032 0.00041 -0.00013
Br30 0.00005 0.00044 -0.00008
Br31 0.00017 0.00210 0.00116
Br32 -0.00029 -0.00063 0.00041
Br33 -0.05992 -0.12220 0.04329
Br34 0.00008 -0.00063 0.00001
Br35 -0.00004 0.00012 -0.00005
Br36 -0.00045 0.00106 0.00013
Te1 -0.00057 0.00006 0.00118
Te2 -0.00153 -0.00413 0.00017
Te3 0.00170 0.00083 0.00145
Te4 0.05028 0.11018 -0.02761
Te5 0.00118 0.00046 0.00600
Te6 0.00026 -0.00058 0.00354
Er1 -0.00026 -0.00013 0.00099
Er2 -0.00076 -0.00357 0.00161
Er3 0.00134 0.00056 -0.00200
Er4 0.00015 0.00252 -0.00188
Er5 0.00169 0.00060 -0.00161
Er6 -0.00081 -0.00004 -0.00373

Br33 moved by -0.00295 -0.01471 0.00000
Cl1 -0.00029 -0.00016 0.00066
Cl2 -0.00041 -0.00072 0.00061
Cl3 -0.00053 -0.00021 -0.00003
Cl4 -0.00011 0.00080 0.00119
Cl5 0.00094 0.00089 -0.00042
Cl6 0.00051 -0.00103 -0.00088
Cl7 -0.00118 -0.00076 0.00132
Cl8 -0.00004 -0.00156 -0.00085
K1 0.00034 0.00057 -0.00110
K2 0.00069 -0.00011 0.00002
Br1 0.00062 0.00001 -0.00055
Br2 -0.00064 0.00272 -0.00092
Br3 -0.00009 -0.00059 0.00033
Br4 -0.00008 -0.00045 0.00032
Br5 -0.00672 0.00598 0.00416
Br6 -0.00048 -0.00229 0.00004
Br7 0.00136 -0.00163 0.00011
Br8 0.00031 -0.00010 0.00015
Br9 0.00112 -0.00196 0.00033
Br10 -0.00066 -0.00027 0.00011
Br11 0.00040 -0.00204 0.00563
Br12 -0.00001 -0.00036 0.00084
Br13 0.00068 -0.00052 -0.00169
Br14 0.00032 -0.00034 -0.00145
Br15 -0.00097 -0.00023 0.00387
Br16 0.00068 -0.00002 0.00072
Br17 -0.00123 -0.00015 0.00051
Br18 -0.00145 -0.00109 0.00333
Br19 -0.00084 0.00145 0.00167
Br20 -0.00226 -0.00999 0.01053
Br21 0.00130 0.00028 -0.00048
Br22 0.00033 -0.00130 -0.00107
Br23 -0.00157 -0.00074 0.00250
Br24 0.00077 -0.00003 0.00119
Br25 -0.00182 -0.00172 0.00150
Br26 -0.00122 0.00044 0.00007
Br27 -0.00082 0.00167 -0.00145
Br28 -0.00432 -0.00155 -0.00454
Br29 0.00053 0.00011 0.00027
Br30 -0.00056 -0.00037 -0.00043
Br31 -0.00040 0.00047 0.00061
Br32 0.00022 -0.00134 0.00083
Br33 0.05607 0.11523 -0.04082
Br34 -0.00045 0.00118 0.00045
Br35 -0.00015 -0.00017 0.00001
Br36 -0.00020 0.00037 -0.00023
Te1 -0.00118 0.00260 -0.00004
Te2 -0.00226 0.00350 0.00079
Te3 0.00171 -0.00310 -0.00213
Te4 -0.04169 -0.10226 0.02635
Te5 0.00207 -0.00129 -0.01038
Te6 0.00244 0.00165 -0.00412
Er1 -0.00026 0.00114 0.00049
Er2 -0.00077 0.00115 0.00193
Er3 0.00051 -0.00180 -0.00052
Er4 0.00026 0.00020 0.00143
Er5 0.00111 -0.00018 -0.00059
Er6 0.00031 0.00002 -0.00018

Br33 moved by 0.00295 0.00002 0.01471
Cl1 -0.00025 -0.00011 0.00080
Cl2 -0.00004 -0.00044 0.00091
Cl3 -0.00073 -0.00013 0.00058
Cl4 -0.00008 0.00081 0.00140
Cl5 0.00076 0.00097 0.00098
Cl6 0.00051 -0.00148 -0.00107
Cl7 -0.00132 -0.00089 0.00137
Cl8 0.00009 -0.00021 -0.00048
K1 0.00045 0.00039 -0.00045
K2 0.00033 -0.00017 0.00014
Br1 0.00053 0.00008 -0.00016
Br2 -0.00032 0.00222 -0.00074
Br3 -0.00047 0.00081 0.00017
Br4 -0.00016 -0.00055 0.00023
Br5 -0.00352 -0.00079 0.00056
Br6 -0.00037 -0.00181 0.00004
Br7 0.00021 0.00031 0.00064
Br8 0.00043 0.00027 0.00018
Br9 0.00079 -0.00100 0.00021
Br10 -0.00055 0.00000 0.00006
Br11 -0.00231 -0.01063 0.00848
Br12 0.00003 -0.00030 0.00047
Br13 0.00057 -0.00044 -0.00148
Br14 0.00038 -0.00034 -0.00161
Br15 -0.00050 -0.00004 0.00167
Br16 0.00062 0.00000 0.00047
Br17 -0.00092 0.00036 0.00019
Br18 -0.00006 -0.00018 0.00200
Br19 -0.00056 0.00103 0.00047
Br20 -0.00052 -0.00153 0.00062
Br21 0.00096 0.00047 -0.00060
Br22 0.00083 -0.00099 -0.00097
Br23 -0.00121 -0.00046 0.00100
Br24 0.00049 0.00047 0.00089
Br25 -0.00105 -0.00154 0.00188
Br26 -0.00040 -0.00014 -0.00018
Br27 -0.00080 0.00116 -0.00162
Br28 0.00346 0.00369 0.00073
Br29 0.00041 0.00027 0.00014
Br30 -0.00032 -0.00006 -0.00034
Br31 -0.00018 0.00112 0.00082
Br32 0.00003 -0.00100 0.00068
Br33 0.00780 0.02825 -0.03141
Br34 -0.00022 0.00044 0.00027
Br35 -0.00010 0.00008 0.00011
Br36 -0.00026 0.00071 -0.00022
Te1 -0.00094 0.00143 0.00036
Te2 -0.00196 0.00039 0.00053
Te3 0.00156 -0.00151 -0.00102
Te4 -0.00416 -0.01810 0.01884
Te5 0.00167 0.00049 -0.00332
Te6 0.00086 0.00053 -0.00158
Er1 -0.00026 0.00045 0.00048
Er2 -0.00081 -0.00050 0.00195
Er3 0.00106 -0.00110 -0.00134
Er4 -0.00031 -0.00005 -0.00007
Er5 0.00138 -0.00016 -0.00136
Er6 -0.00053 -0.00052 -0.00130

Br33 moved by -0.00295 -0.00002 -0.01471
Cl1 -0.00007 -0.00037 0.00098
Cl2 -0.00058 -0.00108 0.00076
Cl3 -0.00046 -0.00062 0.00057
Cl4 -0.00030 0.00060 0.00145
Cl5 0.00065 0.00047 0.00028
Cl6 0.00079 -0.00179 -0.00078
Cl7 -0.00121 -0.00100 0.00118
Cl8 -0.00051 0.00014 0.00027
K1 0.00046 0.00046 -0.00036
K2 0.00050 -0.00095 -0.00060
Br1 0.00067 -0.00021 -0.00048
Br2 -0.00070 0.00214 -0.00068
Br3 -0.00062 0.00140 0.00010
Br4 -0.00010 -0.00056 0.00021
Br5 0.00239 0.00261 -0.00061
Br6 -0.00036 -0.00177 0.00003
Br7 -0.00074 0.00027 0.00241
Br8 0.00036 0.00033 0.00009
Br9 0.00057 -0.00028 0.00006
Br10 -0.00044 -0.00013 -0.00029
Br11 0.00203 0.01223 -0.00872
Br12 -0.00022 -0.00039 0.00012
Br13 0.00057 -0.00041 -0.00145
Br14 0.00044 -0.00037 -0.00180
Br15 -0.00047 0.00001 0.00109
Br16 0.00012 0.00055 0.00029
Br17 -0.00053 0.00027 0.00014
Br18 -0.00063 0.00027 -0.00049
Br19 -0.00046 0.00083 -0.00031
Br20 -0.00009 -0.00101 0.00061
Br21 0.00086 0.00050 -0.00074
Br22 0.00102 -0.00084 -0.00093
Br23 -0.00084 0.00009 0.00073
Br24 0.00041 0.00057 0.00074
Br25 -0.00005 -0.00056 -0.00198
Br26 -0.00133 0.00044 -0.00041
Br27 -0.00089 0.00044 -0.00232
Br28 -0.00554 -0.00547 -0.00314
Br29 0.00044 0.00025 0.00000
Br30 -0.00018 0.00013 -0.00017
Br31 -0.00006 0.00145 0.00095
Br32 -0.00010 -0.00098 0.00057
Br33 -0.00808 -0.02911 0.03096
Br34 -0.00014 0.00012 0.00020
Br35 -0.00009 -0.00013 -0.00015
Br36 -0.00039 0.00072 0.00011
Te1 -0.00081 0.00124 0.00077
Te2 -0.00181 -0.00100 0.00045
Te3 0.00184 -0.00077 0.00032
Te4 0.00922 0.01981 -0.01728
Te5 0.00160 -0.00135 -0.00119
Te6 0.00184 0.00056 0.00090
Er1 -0.00026 0.00056 0.00099
Er2 -0.00071 -0.00193 0.00160
Er3 0.00079 -0.00014 -0.00120
Er4 0.00073 0.00271 -0.00037
Er5 0.00141 0.00055 -0.00083
Er6 0.00005 0.00051 -0.00263

Br34 moved by 0.01500 0.00000 0.00003
Cl1 -0.00003 -0.00036 0.00090
Cl2 -0.00028 -0.00073 0.00093
Cl3 -0.00061 -0.00035 0.00070
Cl4 -0.00022 0.00066 0.00159
Cl5 0.00066 0.00064 0.00073
Cl6 0.00073 -0.00144 -0.00089
Cl7 -0.00129 0.00076 0.00154
Cl8 -0.00018 -0.00008 -0.00016
K1 0.00021 0.00047 -0.00063
K2 0.00043 -0.00049 -0.00002
Br1 0.00065 0.00008 -0.00025
Br2 -0.00054 0.00240 -0.00073
Br3 -0.00050 0.00095 0.00012
Br4 0.00747 -0.00513 -0.00468
Br5 -0.00058 0.00094 -0.00004
Br6 -0.00053 -0.00239 -0.00009
Br7 -0.00034 0.00036 0.00157
Br8 0.00029 -0.00040 0.00009
Br9 0.00070 -0.00076 0.00013
Br10 -0.00058 -0.00048 0.00012
Br11 -0.00013 0.00065 -0.00008
Br12 -0.00204 0.00236 0.00208
Br13 0.00059 -0.00042 -0.00152
Br14 0.00038 -0.00040 -0.00167
Br15 0.00065 -0.00086 0.00213
Br16 0.00014 0.00021 0.00025
Br17 -0.00083 0.00022 0.00007
Br18 -0.00020 -0.00006 -0.00022
Br19 0.00024 -0.00185 -0.00343
Br20 -0.00016 -0.00115 0.00037
Br21 0.00107 0.00038 -0.00066
Br22 0.00081 -0.00098 -0.00101
Br23 -0.00111 -0.00026 0.00089
Br24 0.00058 0.00038 0.00023
Br25 -0.00044 -0.00103 -0.00031
Br26 0.00013 -0.00047 -0.00154
Br27 0.00385 -0.00333 0.00150
Br28 -0.00108 -0.00075 -0.00123
Br29 0.00054 0.00010 0.00015
Br30 -0.00029 -0.00001 -0.00032
Br31 -0.00018 0.00119 0.00083
Br32 0.00007 -0.00128 0.00070
Br33 -0.00003 -0.00009 -0.00023
Br34 -0.04340 0.05245 0.01673
Br35 -0.00013 -0.00012 0.00007
Br36 -0.00031 0.00067 -0.00006
Te1 -0.00063 0.00276 0.00061
Te2 -0.00180 0.00008 0.00065
Te3 0.03245 -0.04446 -0.01325
Te4 0.00249 0.00040 0.00100
Te5 0.00140 -0.00003 -0.00338
Te6 0.00153 0.00011 0.00237
Er1 -0.00042 0.00132 0.00061
Er2 -0.00074 -0.00105 0.00187
Er3 -0.00010 -0.00038 -0.00083
Er4 0.00041 0.00100 -0.00054
Er5 0.00120 0.00020 -0.00172
Er6 0.00003 -0.00013 -0.00206

Br34 moved by -0.01500 0.00000 -0.00003
Cl1 -0.00028 -0.00012 0.00087
Cl2 -0.00034 -0.00079 0.00074
Cl3 -0.00058 -0.00040 0.00046
Cl4 -0.00015 0.00074 0.00126
Cl5 0.00074 0.00080 0.00055
Cl6 0.00057 -0.00183 -0.00096
Cl7 -0.00124 -0.00266 0.00101
Cl8 -0.00024 0.00000 -0.00004
K1 0.00069 0.00038 -0.00018
K2 0.00039 -0.00063 -0.00044
Br1 0.00055 -0.00022 -0.00039
Br2 -0.00049 0.00196 -0.00070
Br3 -0.00059 0.00127 0.00014
Br4 -0.00759 0.00385 0.00501
Br5 -0.00053 0.00085 -0.00003
Br6 -0.00021 -0.00118 0.00016
Br7 -0.00021 0.00024 0.00150
Br8 0.00049 0.00100 0.00018
Br9 0.00066 -0.00050 0.00014
Br10 -0.00041 0.00036 -0.00035
Br11 -0.00015 0.00065 0.00015
Br12 0.00185 -0.00300 -0.00145
Br13 0.00055 -0.00043 -0.00141
Br14 0.00044 -0.00031 -0.00174
Br15 -0.00162 0.00086 0.00057
Br16 0.00060 0.00034 0.00050
Br17 -0.00062 0.00040 0.00025
Br18 -0.00047 0.00015 0.00165
Br19 -0.00126 0.00368 0.00357
Br20 -0.00045 -0.00133 0.00078
Br21 0.00074 0.00059 -0.00068
Br22 0.00105 -0.00085 -0.00088
Br23 -0.00094 -0.00011 0.00082
Br24 0.00031 0.00066 0.00139
Br25 -0.00065 -0.00106 0.00013
Br26 -0.00187 0.00078 0.00096
Br27 -0.00542 0.00482 -0.00533
Br28 -0.00112 -0.00113 -0.00123
Br29 0.00032 0.00042 -0.00001
Br30 -0.00021 0.00008 -0.00020
Br31 -0.00005 0.00138 0.00094
Br32 -0.00014 -0.00070 0.00054
Br33 -0.00018 -0.00060 -0.00012
Br34 0.04262 -0.05044 -0.01584
Br35 -0.00006 0.00008 -0.00011
Br36 -0.00034 0.00076 -0.00004
Te1 -0.00113 -0.00010 0.00053
Te2 -0.00197 -0.00072 0.00033
Te3 -0.02891 0.04096 0.01205
Te4 0.00257 0.00143 0.00032
Te5 0.00191 -0.00084 -0.00098
Te6 0.00120 0.00100 -0.00298
Er1 -0.00010 -0.00032 0.00086
Er2 -0.00078 -0.00138 0.00166
Er3 0.00196 -0.00084 -0.00170
Er4 0.00002 0.00168 0.00009
Er5 0.00159 0.00019 -0.00047
Er6 -0.00051 0.00014 -0.00186

Br34 moved by 0.00295 0.01471 0.00000
Cl1 -0.00019 -0.00039 0.00071
Cl2 -0.00037 -0.00080 0.00064
Cl3 -0.00058 -0.00043 0.00036
Cl4 -0.00021 0.00052 0.00077
Cl5 0.00070 0.00054 0.00044
Cl6 0.00060 -0.00223 -0.00103
Cl7 0.00002 0.00076 -0.00011
Cl8 -0.00029 0.00006 0.00000
K1 0.00069 0.00011 -0.00015
K2 0.00031 -0.00075 -0.00084
Br1 0.00073 -0.00010 -0.00145
Br2 -0.00057 0.00171 -0.00055
Br3 -0.00065 0.00156 0.00016
Br4 -0.00346 -0.00710 0.00266
Br5 -0.00048 0.00078 0.00003
Br6 -0.00005 -0.00051 0.00022
Br7 -0.00018 0.00015 0.00158
Br8 0.00072 0.00111 0.00031
Br9 0.00062 -0.00029 0.00016
Br10 -0.00018 0.00082 -0.00041
Br11 -0.00005 0.00064 0.00054
Br12 -0.00043 0.00372 0.00667
Br13 0.00049 -0.00044 -0.00123
Br14 0.00054 -0.00027 -0.00198
Br15 -0.00136 0.00098 0.00405
Br16 -0.00021 0.00075 0.00065
Br17 -0.00045 0.00056 0.00046
Br18 -0.00073 0.00028 0.00299
Br19 -0.00256 0.00831 0.00884
Br20 -0.00057 -0.00166 0.00200
Br21 0.00035 0.00083 -0.00080
Br22 0.00127 -0.00072 -0.00077
Br23 -0.00075 0.00035 0.00125
Br24 -0.00002 0.00100 0.00220
Br25 -0.00089 -0.00134 0.00017
Br26 -0.00197 0.00073 0.00088
Br27 -0.00281 -0.00008 -0.00410
Br28 -0.00109 -0.00170 -0.00078
Br29 0.00018 0.00061 -0.00008
Br30 -0.00017 0.00014 -0.00010
Br31 0.00011 0.00159 0.00108
Br32 -0.00030 -0.00030 0.00040
Br33 -0.00035 -0.00115 0.00003
Br34 0.04058 -0.09691 -0.03465
Br35 0.00001 0.00032 -0.00010
Br36 -0.00035 0.00080 -0.00006
Te1 -0.00096 -0.00160 0.00099
Te2 -0.00215 -0.00143 -0.00007
Te3 -0.03046 0.08731 0.02060
Te4 0.00251 0.00262 -0.00088
Te5 0.00272 -0.00144 -0.00607
Te6 0.00182 0.00123 -0.00734
Er1 -0.00037 -0.00137 0.00075
Er2 -0.00076 -0.00167 0.00154
Er3 0.00078 0.00091 0.00034
Er4 -0.00025 0.00235 0.00044
Er5 0.00201 0.00006 0.00004
Er6 -0.00054 0.00047 -0.00139

Br34 moved by -0.00295 -0.01471 0.00000
Cl1 -0.00014 -0.00007 0.00106
Cl2 -0.00025 -0.00073 0.00102
Cl3 -0.00060 -0.00032 0.00080
Cl4 -0.00016 0.00089 0.00208
Cl5 0.00071 0.00090 0.00083
Cl6 0.00069 -0.00102 -0.00083
Cl7 -0.00258 -0.00273 0.00267
Cl8 -0.00012 -0.00014 -0.00022
K1 0.00022 0.00073 -0.00066
K2 0.00052 -0.00037 0.00037
Br1 0.00047 -0.00004 0.00081
Br2 -0.00045 0.00263 -0.00088
Br3 -0.00044 0.00066 0.00011
Br4 0.00322 0.00613 -0.00225
Br5 -0.00063 0.00100 -0.00011
Br6 -0.00067 -0.00305 -0.00016
Br7 -0.00036 0.00045 0.00149
Br8 0.00006 -0.00051 -0.00004
Br9 0.00074 -0.00097 0.00011
Br10 -0.00081 -0.00093 0.00017
Br11 -0.00023 0.00066 -0.00046
Br12 0.00026 -0.00447 -0.00623
Br13 0.00065 -0.00041 -0.00170
Br14 0.00027 -0.00044 -0.00143
Br15 0.00038 -0.00100 -0.00126
Br16 0.00094 -0.00021 0.00012
Br17 -0.00100 0.00006 -0.00014
Br18 0.00006 -0.00019 -0.00157
Br19 0.00156 -0.00658 -0.00878
Br20 -0.00004 -0.00083 -0.00084
Br21 0.00146 0.00014 -0.00055
Br22 0.00058 -0.00110 -0.00112
Br23 -0.00129 -0.00072 0.00047
Br24 0.00091 0.00004 -0.00057
Br25 -0.00019 -0.00075 -0.00034
Br26 0.00027 -0.00046 -0.00148
Br27 0.00113 0.00171 0.00015
Br28 -0.00110 -0.00018 -0.00168
Br29 0.00067 -0.00009 0.00022
Br30 -0.00033 -0.00008 -0.00041
Br31 -0.00035 0.00098 0.00069
Br32 0.00022 -0.00167 0.00084
Br33 0.00014 0.00046 -0.00038
Br34 -0.04351 0.10127 0.03698
Br35 -0.00019 -0.00036 0.00005
Br36 -0.00030 0.00063 -0.00005
Te1 -0.00080 0.00425 0.00015
Te2 -0.00162 0.00079 0.00105
Te3 0.03642 -0.09328 -0.02291
Te4 0.00256 -0.00078 0.00221
Te5 0.00052 0.00063 0.00156
Te6 0.00090 -0.00013 0.00676
Er1 -0.00014 0.00236 0.00073
Er2 -0.00076 -0.00077 0.00200
Er3 0.00106 -0.00220 -0.00286
Er4 0.00067 0.00034 -0.00089
Er5 0.00078 0.00034 -0.00222
Er6 0.00006 -0.00050 -0.00252

Br34 moved by 0.00295 0.00002 0.01471
Cl1 0.00011 -0.00062 0.00100
Cl2 -0.00039 -0.00088 0.00077
Cl3 -0.00050 -0.00047 0.00059
Cl4 -0.00034 0.00041 0.00143
Cl5 0.00060 0.00055 0.00084
Cl6 0.00086 -0.00172 -0.00087
Cl7 -0.00086 -0.00110 0.00033
Cl8 -0.00024 -0.00014 0.00010
K1 0.00035 -0.00001 0.00003
K2 0.00041 -0.00052 -0.00027
Br1 0.00053 -0.00038 0.00042
Br2 -0.00067 0.00209 -0.00090
Br3 -0.00055 0.00113 0.00014
Br4 -0.00315 0.00134 0.00088
Br5 -0.00059 0.00090 -0.00004
Br6 -0.00031 -0.00153 0.00008
Br7 -0.00033 0.00026 0.00164
Br8 0.00046 0.00062 0.00018
Br9 0.00072 -0.00060 0.00018
Br10 -0.00028 0.00017 -0.00040
Br11 -0.00001 0.00060 0.00019
Br12 -0.00204 0.01126 0.00910
Br13 0.00053 -0.00044 -0.00136
Br14 0.00042 -0.00034 -0.00174
Br15 -0.00037 0.00019 0.00272
Br16 0.00014 0.00023 0.00044
Br17 -0.00048 0.00059 0.00024
Br18 -0.00034 0.00009 0.00103
Br19 -0.00077 0.00119 0.00004
Br20 -0.00035 -0.00133 0.00098
Br21 0.00081 0.00055 -0.00070
Br22 0.00098 -0.00090 -0.00087
Br23 -0.00099 -0.00014 0.00094
Br24 0.00029 0.00077 0.00095
Br25 0.00000 -0.00071 0.00006
Br26 -0.00144 0.00073 0.00187
Br27 0.00426 -0.00408 0.00015
Br28 -0.00105 -0.00125 -0.00093
Br29 0.00037 0.00036 -0.00002
Br30 -0.00027 0.00002 -0.00017
Br31 -0.00005 0.00130 0.00094
Br32 -0.00010 -0.00083 0.00056
Br33 -0.00015 -0.00051 -0.00014
Br34 0.00743 -0.02868 -0.03233
Br35 -0.00003 -0.00003 -0.00017
Br36 -0.00032 0.00059 0.00009
Te1 -0.00092 0.00072 0.00064
Te2 -0.00194 -0.00041 0.00025
Te3 -0.00478 0.01793 0.01795
Te4 0.00242 0.00125 0.00003
Te5 0.00105 -0.00035 -0.00361
Te6 0.00132 -0.00034 -0.00130
Er1 -0.00030 -0.00008 0.00091
Er2 -0.00077 -0.00113 0.00148
Er3 0.00047 0.00089 -0.00117
Er4 0.00033 0.00172 -0.00032
Er5 0.00113 0.00061 -0.00058
Er6 -0.00028 0.00044 -0.00227

Br34 moved by -0.00295 -0.00002 -0.01471
Cl1 -0.00043 0.00013 0.00078
Cl2 -0.00023 -0.00065 0.00090
Cl3 -0.00069 -0.00028 0.00058
Cl4 -0.00003 0.00099 0.00142
Cl5 0.00081 0.00089 0.00044
Cl6 0.00044 -0.00155 -0.00098
Cl7 -0.00165 -0.00077 0.00220
Cl8 -0.00017 0.00006 -0.00030
K1 0.00056 0.00086 -0.00084
K2 0.00042 -0.00059 -0.00019
Br1 0.00069 0.00026 -0.00109
Br2 -0.00035 0.00226 -0.00052
Br3 -0.00054 0.00109 0.00013
Br4 0.00287 -0.00248 -0.00041
Br5 -0.00052 0.00089 -0.00004
Br6 -0.00042 -0.00203 -0.00001
Br7 -0.00022 0.00033 0.00144
Br8 0.00032 -0.00001 0.00009
Br9 0.00064 -0.00066 0.00009
Br10 -0.00071 -0.00031 0.00017
Br11 -0.00027 0.00070 -0.00011
Br12 0.00185 -0.01229 -0.00883
Br13 0.00060 -0.00041 -0.00157
Br14 0.00040 -0.00037 -0.00167
Br15 -0.00062 -0.00021 0.00009
Br16 0.00059 0.00031 0.00033
Br17 -0.00096 0.00003 0.00008
Br18 -0.00033 0.00001 0.00042
Br19 -0.00026 0.00071 0.00018
Br20 -0.00026 -0.00116 0.00019
Br21 0.00100 0.00042 -0.00065
Br22 0.00088 -0.00093 -0.00102
Br23 -0.00105 -0.00023 0.00078
Br24 0.00061 0.00027 0.00069
Br25 -0.00110 -0.00138 -0.00023
Br26 -0.00029 -0.00043 -0.00240
Br27 -0.00582 0.00559 -0.00405
Br28 -0.00114 -0.00064 -0.00153
Br29 0.00049 0.00016 0.00016
Br30 -0.00023 0.00005 -0.00034
Br31 -0.00018 0.00128 0.00083
Br32 0.00003 -0.00114 0.00068
Br33 -0.00007 -0.00019 -0.00021
Br34 -0.00785 0.02940 0.03272
Br35 -0.00015 -0.00002 0.00013
Br36 -0.00033 0.00084 -0.00019
Te1 -0.00083 0.00192 0.00051
Te2 -0.00183 -0.00024 0.00072
Te3 0.00819 -0.02007 -0.01841
Te4 0.00264 0.00059 0.00128
Te5 0.00218 -0.00047 -0.00094
Te6 0.00140 0.00147 0.00065
Er1 -0.00021 0.00109 0.00057
Er2 -0.00076 -0.00131 0.00206
Er3 0.00138 -0.00211 -0.00134
Er4 0.00009 0.00096 -0.00014
Er5 0.00167 -0.00021 -0.00163
Er6 -0.00021 -0.00043 -0.00165

Br35 moved by 0.01500 0.00000 0.00003
Cl1 -0.00020 -0.00024 0.00083
Cl2 0.00313 0.00141 0.00240
Cl3 -0.00082 -0.00179 0.00031
Cl4 -0.00016 0.00072 0.00137
Cl5 0.00073 0.00075 0.00058
Cl6 0.00062 -0.00160 -0.00096
Cl7 -0.00123 -0.00092 0.00124
Cl8 -0.00020 0.00012 -0.00027
K1 0.00042 0.00044 -0.00051
K2 0.00044 -0.00044 -0.00014
Br1 0.00065 -0.00218 -0.00043
Br2 0.00111 0.00345 -0.00054
Br3 -0.00059 0.00110 0.00003
Br4 -0.00003 -0.00059 0.00023
Br5 -0.00058 0.00090 -0.00003
Br6 -0.00035 -0.00182 0.00001
Br7 -0.00032 0.00032 0.00169
Br8 0.00022 0.00046 0.00228
Br9 0.00062 -0.00055 0.00006
Br10 0.00109 0.00354 -0.00372
Br11 -0.00015 0.00065 0.00002
Br12 -0.00008 -0.00041 0.00036
Br13 0.00080 -0.00043 -0.00233
Br14 0.00077 -0.00036 -0.00241
Br15 -0.00050 -0.00010 0.00115
Br16 0.00041 0.00024 0.00036
Br17 -0.00066 0.00039 0.00021
Br18 -0.00034 0.00007 0.00078
Br19 -0.00055 0.00103 0.00025
Br20 -0.00030 -0.00126 0.00031
Br21 0.00291 -0.00010 -0.00232
Br22 0.00092 -0.00099 -0.00130
Br23 -0.00107 -0.00022 0.00084
Br24 0.00027 0.00059 0.00073
Br25 -0.00033 -0.00085 -0.00005
Br26 -0.00090 0.00017 -0.00034
Br27 -0.00086 0.00086 -0.00200
Br28 -0.00093 -0.00085 -0.00116
Br29 0.00612 -0.00191 -0.00253
Br30 -0.00010 0.00008 -0.00063
Br31 -0.00033 0.00126 0.00074
Br32 0.00018 -0.00105 0.00159
Br33 -0.00008 -0.00029 -0.00018
Br34 -0.00022 0.00038 0.00030
Br35 -0.03403 -0.01964 0.02855
Br36 -0.00026 0.00079 -0.00028
Te1 -0.00302 0.00143 0.00134
Te2 -0.00154 -0.00024 0.00171
Te3 0.00163 -0.00134 -0.00048
Te4 0.00259 0.00085 0.00067
Te5 0.00165 -0.00036 -0.00165
Te6 0.00130 0.00004 -0.00044
Er1 0.01255 0.00140 -0.02293
Er2 -0.00088 -0.00151 0.00237
Er3 0.00092 -0.00069 -0.00115
Er4 -0.00151 0.00116 -0.00038
Er5 0.01132 0.01824 -0.00247
Er6 -0.00023 -0.00012 -0.00171

Br35 moved by -0.01500 0.00000 -0.00003
Cl1 -0.00012 -0.00024 0.00095
Cl2 -0.00379 -0.00301 -0.00076
Cl3 -0.00038 0.00104 0.00086
Cl4 -0.00021 0.00069 0.00148
Cl5 0.00068 0.00069 0.00070
Cl6 0.00068 -0.00167 -0.00090
Cl7 -0.00130 -0.00096 0.00130
Cl8 -0.00021 -0.00020 0.00006
K1 0.00048 0.00041 -0.00030
K2 0.00039 -0.00067 -0.00032
Br1 0.00055 0.00203 -0.00020
Br2 -0.00211 0.00094 -0.00088
Br3 -0.00050 0.00112 0.00024
Br4 -0.00024 -0.00053 0.00021
Br5 -0.00054 0.00089 -0.00005
Br6 -0.00039 -0.00175 0.00006
Br7 -0.00023 0.00027 0.00139
Br8 0.00055 0.00013 -0.00201
Br9 0.00074 -0.00072 0.00021
Br10 -0.00207 -0.00371 0.00354
Br11 -0.00013 0.00065 0.00005
Br12 -0.00011 -0.00029 0.00023
Br13 0.00033 -0.00041 -0.00062
Br14 0.00004 -0.00035 -0.00100
Br15 -0.00046 0.00006 0.00159
Br16 0.00032 0.00031 0.00040
Br17 -0.00079 0.00024 0.00012
Br18 -0.00033 0.00002 0.00065
Br19 -0.00048 0.00083 -0.00011
Br20 -0.00031 -0.00122 0.00085
Br21 -0.00107 0.00106 0.00094
Br22 0.00094 -0.00084 -0.00060
Br23 -0.00098 -0.00015 0.00088
Br24 0.00062 0.00046 0.00089
Br25 -0.00076 -0.00123 -0.00012
Br26 -0.00082 0.00012 -0.00026
Br27 -0.00083 0.00075 -0.00195
Br28 -0.00127 -0.00103 -0.00130
Br29 -0.00530 0.00250 0.00278
Br30 -0.00039 -0.00001 0.00012
Br31 0.00010 0.00131 0.00102
Br32 -0.00025 -0.00093 -0.00035
Br33 -0.00013 -0.00040 -0.00016
Br34 -0.00015 0.00017 0.00017
Br35 0.03361 0.01979 -0.02901
Br36 -0.00038 0.00064 0.00018
Te1 0.00126 0.00125 -0.00023
Te2 -0.00222 -0.00039 -0.00072
Te3 0.00178 -0.00093 -0.00021
Te4 0.00247 0.00098 0.00064
Te5 0.00162 -0.00048 -0.00280
Te6 0.00143 0.00106 -0.00016
Er1 -0.01290 -0.00032 0.02481
Er2 -0.00064 -0.00093 0.00118
Er3 0.00093 -0.00055 -0.00137
Er4 0.00193 0.00153 -0.00009
Er5 -0.00838 -0.01809 0.00023
Er6 -0.00026 0.00012 -0.00221

Br35 moved by 0.00295 0.01471 0.00000
Cl1 -0.00020 0.00025 0.00094
Cl2 0.00387 -0.00029 0.00276
Cl3 -0.00225 0.00227 0.00443
Cl4 -0.00002 0.00103 0.00150
Cl5 0.00087 0.00100 0.00071
Cl6 0.00059 -0.00125 -0.00086
Cl7 -0.00095 -0.00050 0.00104
Cl8 -0.00026 0.00031 -0.00013
K1 0.00042 -0.00043 -0.00023
K2 0.00044 -0.00013 -0.00055
Br1 -0.00201 0.00347 -0.00083
Br2 0.00455 0.00900 -0.00048
Br3 -0.00037 0.00042 -0.00004
Br4 0.00038 -0.00029 0.00018
Br5 -0.00081 0.00109 0.00019
Br6 -0.00026 -0.00157 0.00009
Br7 -0.00101 0.00055 0.00285
Br8 0.00078 -0.00124 0.00074
Br9 0.00084 -0.00069 0.00018
Br10 0.00323 0.00012 -0.00735
Br11 -0.00005 0.00073 0.00048
Br12 -0.00026 -0.00036 -0.00001
Br13 0.00071 -0.00042 -0.00244
Br14 -0.00011 -0.00034 -0.00021
Br15 -0.00054 -0.00025 0.00154
Br16 0.00075 -0.00015 0.00050
Br17 -0.00017 0.00093 0.00016
Br18 -0.00028 0.00021 0.00046
Br19 -0.00066 0.00174 0.00027
Br20 -0.00031 -0.00155 0.00103
Br21 0.00108 0.00072 0.00085
Br22 0.00084 -0.00105 -0.00120
Br23 -0.00121 -0.00060 0.00086
Br24 -0.00025 0.00114 0.00075
Br25 0.00058 -0.00005 -0.00004
Br26 -0.00059 -0.00009 -0.00025
Br27 -0.00113 0.00113 -0.00227
Br28 -0.00034 0.00023 -0.00044
Br29 -0.00148 0.00048 0.00291
Br30 0.00002 0.00009 -0.00044
Br31 -0.00035 0.00109 0.00068
Br32 0.00125 0.00064 0.00423
Br33 -0.00004 -0.00020 -0.00008
Br34 -0.00029 0.00066 0.00026
Br35 -0.02548 -0.06791 0.00259
Br36 -0.00039 0.00102 -0.00002
Te1 -0.00212 0.00216 -0.00372
Te2 -0.00198 0.00094 0.00231
Te3 0.00148 -0.00260 0.00041
Te4 0.00270 0.00024 -0.00106
Te5 0.00128 0.00072 -0.00262
Te6 0.00040 -0.00214 0.00001
Er1 0.00516 0.00991 -0.00695
Er2 -0.00107 -0.00166 0.00184
Er3 0.00098 -0.00178 -0.00111
Er4 -0.00055 -0.00003 -0.00341
Er5 0.01496 0.04431 0.00114
Er6 -0.00036 -0.00107 -0.00214

Br35 moved by -0.00295 -0.01471 0.00000
Cl1 -0.00012 -0.00073 0.00084
Cl2 -0.00454 -0.00122 -0.00111
Cl3 0.00108 -0.00306 -0.00334
Cl4 -0.00036 0.00037 0.00135
Cl5 0.00053 0.00044 0.00056
Cl6 0.00071 -0.00202 -0.00100
Cl7 -0.00158 -0.00139 0.00151
Cl8 -0.00016 -0.00039 -0.00008
K1 0.00049 0.00128 -0.00059
K2 0.00038 -0.00099 0.00009
Br1 0.00325 -0.00367 0.00022
Br2 -0.00567 -0.00477 -0.00094
Br3 -0.00072 0.00181 0.00031
Br4 -0.00065 -0.00082 0.00026
Br5 -0.00030 0.00069 -0.00027
Br6 -0.00048 -0.00203 -0.00003
Br7 0.00047 0.00004 0.00022
Br8 -0.00003 0.00183 -0.00053
Br9 0.00052 -0.00058 0.00009
Br10 -0.00427 -0.00025 0.00721
Br11 -0.00024 0.00056 -0.00041
Br12 0.00007 -0.00033 0.00060
Br13 0.00043 -0.00043 -0.00050
Br14 0.00094 -0.00038 -0.00321
Br15 -0.00042 0.00022 0.00119
Br16 -0.00002 0.00069 0.00026
Br17 -0.00129 -0.00031 0.00017
Br18 -0.00039 -0.00012 0.00098
Br19 -0.00037 0.00011 -0.00012
Br20 -0.00029 -0.00093 0.00011
Br21 0.00079 0.00023 -0.00226
Br22 0.00101 -0.00077 -0.00070
Br23 -0.00084 0.00023 0.00086
Br24 0.00114 -0.00012 0.00088
Br25 -0.00167 -0.00204 -0.00013
Br26 -0.00113 0.00038 -0.00035
Br27 -0.00056 0.00048 -0.00168
Br28 -0.00186 -0.00212 -0.00203
Br29 0.00240 0.00001 -0.00278
Br30 -0.00052 -0.00003 -0.00008
Br31 0.00012 0.00148 0.00109
Br32 -0.00131 -0.00260 -0.00290
Br33 -0.00017 -0.00049 -0.00026
Br34 -0.00008 -0.00010 0.00021
Br35 0.02655 0.07155 -0.00201
Br36 -0.00025 0.00040 -0.00009
Te1 0.00033 0.00058 0.00486
Te2 -0.00178 -0.00158 -0.00132
Te3 0.00193 0.00032 -0.00112
Te4 0.00236 0.00159 0.00240
Te5 0.00199 -0.00158 -0.00182
Te6 0.00235 0.00327 -0.00061
Er1 -0.00560 -0.00885 0.00822
Er2 -0.00046 -0.00077 0.00171
Er3 0.00088 0.00054 -0.00141
Er4 0.00100 0.00268 0.00298
Er5 -0.01346 -0.04742 -0.00374
Er6 -0.00013 0.00107 -0.00178

Br35 moved by 0.00295 0.00002 0.01471
Cl1 -0.00004 0.00007 0.00112
Cl2 0.00283 0.00225 0.00143
Cl3 -0.00200 0.00450 0.00297
Cl4 -0.00012 0.00090 0.00174
Cl5 0.00073 0.00082 0.00094
Cl6 0.00073 -0.00148 -0.00073
Cl7 -0.00120 -0.00070 0.00130
Cl8 -0.00023 -0.00029 0.00038
K1 0.00047 -0.00023 0.00011
K2 0.00036 -0.00058 -0.00093
Br1 0.00010 -0.00017 -0.00191
Br2 0.00118 0.00504 -0.00062
Br3 -0.00019 0.00042 0.00016
Br4 -0.00001 -0.00041 0.00029
Br5 -0.00075 0.00107 0.00013
Br6 0.00004 -0.00059 0.00006
Br7 -0.00082 0.00072 0.00231
Br8 0.00324 -0.00006 0.00508
Br9 0.00107 -0.00107 0.00046
Br10 -0.00346 -0.00586 -0.00097
Br11 -0.00004 0.00073 0.00047
Br12 -0.00022 -0.00037 0.00003
Br13 0.00045 -0.00038 0.00021
Br14 -0.00006 -0.00014 -0.00100
Br15 -0.00060 -0.00007 0.00230
Br16 0.00072 -0.00012 0.00069
Br17 -0.00059 0.00049 0.00001
Br18 -0.00027 0.00011 0.00019
Br19 -0.00051 0.00123 -0.00042
Br20 -0.00033 -0.00144 0.00173
Br21 -0.00309 0.00200 0.00522
Br22 0.00075 -0.00093 -0.00042
Br23 -0.00101 -0.00041 0.00096
Br24 0.00037 0.00098 0.00097
Br25 -0.00027 -0.00077 -0.00019
Br26 -0.00045 -0.00013 -0.00009
Br27 -0.00095 0.00087 -0.00203
Br28 -0.00052 0.00016 -0.00090
Br29 -0.00199 0.00179 -0.00094
Br30 -0.00054 -0.00014 0.00059
Br31 0.00029 0.00114 0.00115
Br32 0.00055 0.00186 0.00229
Br33 -0.00013 -0.00036 -0.00004
Br34 -0.00010 0.00021 0.00008
Br35 0.02233 -0.00756 -0.07230
Br36 -0.00054 0.00065 0.00064
Te1 -0.00062 -0.00243 -0.00001
Te2 -0.00229 0.00127 -0.00225
Te3 0.00162 -0.00133 0.00025
Te4 0.00275 0.00045 -0.00086
Te5 0.00111 0.00052 -0.00443
Te6 0.00100 -0.00019 0.00071
Er1 -0.01812 0.00405 0.05089
Er2 -0.00073 -0.00060 0.00021
Er3 0.00095 -0.00117 -0.00171
Er4 0.00029 -0.00210 0.00000
Er5 -0.00075 -0.00190 0.00766
Er6 -0.00034 -0.00032 -0.00299

Br35 moved by -0.00295 -0.00002 -0.01471
Cl1 -0.00028 -0.00054 0.00065
Cl2 -0.00346 -0.00381 0.00025
Cl3 0.00083 -0.00535 -0.00184
Cl4 -0.00025 0.00051 0.00111
Cl5 0.00068 0.00063 0.00034
Cl6 0.00056 -0.00179 -0.00112
Cl7 -0.00133 -0.00118 0.00124
Cl8 -0.00018 0.00021 -0.00059
K1 0.00043 0.00107 -0.00091
K2 0.00046 -0.00053 0.00047
Br1 0.00108 0.00007 0.00128
Br2 -0.00216 -0.00064 -0.00081
Br3 -0.00090 0.00180 0.00010
Br4 -0.00025 -0.00070 0.00015
Br5 -0.00037 0.00072 -0.00020
Br6 -0.00077 -0.00298 0.00000
Br7 0.00027 -0.00012 0.00077
Br8 -0.00242 0.00063 -0.00469
Br9 0.00029 -0.00020 -0.00019
Br10 0.00245 0.00570 0.00070
Br11 -0.00024 0.00057 -0.00039
Br12 0.00003 -0.00032 0.00055
Br13 0.00068 -0.00047 -0.00315
Br14 0.00088 -0.00057 -0.00242
Br15 -0.00036 0.00004 0.00044
Br16 0.00002 0.00066 0.00007
Br17 -0.00085 0.00014 0.00031
Br18 -0.00040 -0.00001 0.00125
Br19 -0.00052 0.00062 0.00057
Br20 -0.00028 -0.00104 -0.00057
Br21 0.00485 -0.00101 -0.00648
Br22 0.00111 -0.00089 -0.00148
Br23 -0.00104 0.00004 0.00075
Br24 0.00052 0.00007 0.00066
Br25 -0.00081 -0.00131 0.00002
Br26 -0.00126 0.00042 -0.00050
Br27 -0.00074 0.00074 -0.00192
Br28 -0.00168 -0.00204 -0.00155
Br29 0.00286 -0.00127 0.00102
Br30 0.00004 0.00020 -0.00110
Br31 -0.00052 0.00143 0.00062
Br32 -0.00062 -0.00379 -0.00102
Br33 -0.00008 -0.00034 -0.00031
Br34 -0.00026 0.00035 0.00038
Br35 -0.02109 0.00710 0.06938
Br36 -0.00011 0.00078 -0.00075
Te1 -0.00111 0.00506 0.00119
Te2 -0.00148 -0.00191 0.00324
Te3 0.00179 -0.00096 -0.00094
Te4 0.00231 0.00138 0.00217
Te5 0.00215 -0.00135 -0.00002
Te6 0.00172 0.00129 -0.00131
Er1 0.01615 -0.00270 -0.04667
Er2 -0.00080 -0.00184 0.00334
Er3 0.00091 -0.00008 -0.00081
Er4 0.00012 0.00478 -0.00051
Er5 0.00356 0.00241 -0.00984
Er6 -0.00014 0.00031 -0.00093

Br36 moved by 0.01500 0.00000 0.00003
Cl1 0.00426 -0.00269 0.00258
Cl2 -0.00035 -0.00075 0.00077
Cl3 -0.00057 -0.00039 0.00052
Cl4 -0.00051 0.00227 0.00102
Cl5 0.00053 0.00280 0.00040
Cl6 0.00251 -0.00290 -0.00059
Cl7 -0.00132 -0.00097 0.00149
Cl8 0.00131 -0.00393 -0.00407
K1 0.00047 0.00031 -0.00033
K2 0.00038 -0.00057 -0.00034
Br1 0.00063 -0.00009 -0.00038
Br2 -0.00054 0.00214 -0.00075
Br3 -0.00053 0.00116 0.00012
Br4 -0.00014 -0.00056 0.00023
Br5 -0.00046 0.00090 -0.00004
Br6 -0.00040 -0.00177 -0.00006
Br7 -0.00022 0.00027 0.00150
Br8 0.00032 0.00021 0.00006
Br9 0.00043 -0.00084 0.00221
Br10 -0.00049 -0.00021 -0.00027
Br11 -0.00014 0.00069 0.00008
Br12 -0.00010 -0.00034 0.00029
Br13 0.00096 -0.00038 -0.00226
Br14 0.00077 -0.00047 -0.00290
Br15 -0.00049 -0.00004 0.00143
Br16 0.00044 0.00019 0.00043
Br17 -0.00069 0.00034 0.00014
Br18 -0.00036 0.00008 0.00047
Br19 -0.00051 0.00096 -0.00013
Br20 -0.00034 -0.00134 0.00075
Br21 0.00092 0.00057 -0.00103
Br22 0.00301 -0.00020 -0.00264
Br23 -0.00116 -0.00026 0.00079
Br24 0.00041 0.00054 0.00080
Br25 -0.00057 -0.00106 -0.00012
Br26 -0.00067 -0.00002 -0.00026
Br27 -0.00064 0.00069 -0.00188
Br28 -0.00112 -0.00099 -0.00127
Br29 0.00060 0.00021 -0.00035
Br30 0.00586 0.00225 -0.00300
Br31 0.00013 0.00126 0.00201
Br32 -0.00026 -0.00097 0.00049
Br33 -0.00015 -0.00047 -0.00010
Br34 -0.00017 0.00025 0.00023
Br35 -0.00003 -0.00010 -0.00025
Br36 -0.03629 0.02108 0.03090
Te1 -0.00054 0.00116 0.00185
Te2 -0.00412 -0.00053 0.00136
Te3 0.00177 -0.00115 -0.00039
Te4 0.00246 0.00116 0.00057
Te5 0.00156 0.00006 -0.00240
Te6 0.00138 0.00052 0.00020
Er1 -0.00037 0.00080 0.00133
Er2 0.01259 -0.00274 -0.02288
Er3 -0.00092 -0.00034 -0.00154
Er4 0.00020 0.00140 -0.00010
Er5 0.00141 0.00030 -0.00084
Er6 0.00988 -0.01748 -0.00388

Br36 moved by -0.01500 0.00000 -0.00003
Cl1 -0.00462 0.00230 -0.00084
Cl2 -0.00027 -0.00077 0.00090
Cl3 -0.00062 -0.00036 0.00064
Cl4 0.00012 -0.00087 0.00184
Cl5 0.00087 -0.00134 0.00088
Cl6 -0.00118 -0.00041 -0.00126
Cl7 -0.00121 -0.00091 0.00107
Cl8 -0.00171 0.00389 0.00391
K1 0.00043 0.00054 -0.00048
K2 0.00045 -0.00055 -0.00013
Br1 0.00057 -0.00004 -0.00026
Br2 -0.00048 0.00221 -0.00068
Br3 -0.00056 0.00107 0.00015
Br4 -0.00012 -0.00055 0.00021
Br5 -0.00066 0.00088 -0.00004
Br6 -0.00033 -0.00180 0.00013
Br7 -0.00032 0.00032 0.00158
Br8 0.00046 0.00038 0.00021
Br9 0.00092 -0.00042 -0.00193
Br10 -0.00050 0.00008 0.00003
Br11 -0.00015 0.00060 -0.00001
Br12 -0.00009 -0.00035 0.00029
Br13 0.00017 -0.00046 -0.00066
Br14 0.00006 -0.00025 -0.00055
Br15 -0.00047 0.00001 0.00131
Br16 0.00029 0.00035 0.00033
Br17 -0.00076 0.00028 0.00018
Br18 -0.00031 0.00001 0.00096
Br19 -0.00052 0.00089 0.00027
Br20 -0.00027 -0.00114 0.00041
Br21 0.00090 0.00040 -0.00032
Br22 -0.00113 -0.00161 0.00071
Br23 -0.00089 -0.00011 0.00093
Br24 0.00048 0.00050 0.00082
Br25 -0.00051 -0.00103 -0.00006
Br26 -0.00105 0.00031 -0.00034
Br27 -0.00106 0.00091 -0.00207
Br28 -0.00107 -0.00090 -0.00119
Br29 0.00026 0.00031 0.00048
Br30 -0.00640 -0.00226 0.00260
Br31 -0.00037 0.00133 -0.00025
Br32 0.00019 -0.00101 0.00075
Br33 -0.00006 -0.00023 -0.00025
Br34 -0.00020 0.00030 0.00023
Br35 -0.00016 0.00006 0.00021
Br36 0.03541 -0.01989 -0.03145
Te1 -0.00121 0.00149 -0.00069
Te2 0.00034 -0.00012 -0.00041
Te3 0.00164 -0.00112 -0.00031
Te4 0.00260 0.00068 0.00075
Te5 0.00171 -0.00090 -0.00206
Te6 0.00135 0.00059 -0.00079
Er1 -0.00015 0.00021 0.00015
Er2 -0.01394 0.00024 0.02685
Er3 0.00276 -0.00091 -0.00099
Er4 0.00023 0.00129 -0.00035
Er5 0.00139 0.00010 -0.00136
Er6 -0.01024 0.01776 -0.00008

Br36 moved by 0.00295 0.01471 0.00000
Cl1 -0.00302 -0.00076 -0.00041
Cl2 -0.00029 -0.00028 0.00075
Cl3 -0.00076 -0.00007 0.00047
Cl4 0.00145 0.00456 -0.00347
Cl5 0.00366 0.00536 0.00082
Cl6 -0.00506 0.00520 -0.00172
Cl7 -0.00053 -0.00071 -0.00019
Cl8 -0.00396 -0.00131 0.00692
K1 0.00043 0.00080 0.00000
K2 0.00043 -0.00139 -0.00047
Br1 0.00046 0.00014 -0.00040
Br2 -0.00048 0.00252 -0.00080
Br3 -0.00067 0.00135 0.00009
Br4 0.00006 -0.00042 0.00003
Br5 -0.00109 0.00119 0.00009
Br6 -0.00055 -0.00248 0.00016
Br7 -0.00062 0.00070 0.00177
Br8 0.00020 0.00020 0.00006
Br9 0.00025 -0.00220 0.00047
Br10 -0.00044 0.00018 -0.00014
Br11 0.00005 0.00064 0.00038
Br12 -0.00021 -0.00027 -0.00016
Br13 0.00122 -0.00037 -0.00326
Br14 0.00020 -0.00043 -0.00108
Br15 -0.00054 0.00014 0.00165
Br16 -0.00010 0.00080 0.00039
Br17 -0.00106 -0.00007 0.00005
Br18 -0.00025 -0.00011 0.00039
Br19 -0.00051 0.00061 -0.00060
Br20 -0.00020 -0.00052 0.00051
Br21 0.00098 0.00036 -0.00054
Br22 0.00137 -0.00037 -0.00286
Br23 -0.00050 0.00032 0.00087
Br24 0.00061 0.00014 0.00079
Br25 -0.00083 -0.00128 -0.00017
Br26 -0.00172 0.00092 -0.00032
Br27 -0.00161 0.00199 -0.00272
Br28 -0.00085 -0.00066 -0.00095
Br29 0.00020 0.00031 0.00010
Br30 0.00385 0.00114 -0.00409
Br31 -0.00143 0.00323 -0.00270
Br32 0.00012 -0.00117 0.00076
Br33 -0.00004 -0.00004 -0.00018
Br34 -0.00023 0.00037 0.00011
Br35 0.00000 0.00026 -0.00015
Br36 0.01323 -0.06215 0.00865
Te1 -0.00069 0.00263 -0.00070
Te2 -0.00130 0.00043 0.00509
Te3 0.00170 -0.00171 0.00151
Te4 0.00285 -0.00042 -0.00026
Te5 0.00244 -0.00273 -0.00254
Te6 0.00169 0.00160 0.00046
Er1 0.00000 0.00019 0.00090
Er2 -0.00085 0.00814 -0.00070
Er3 0.00109 -0.00192 0.00220
Er4 0.00021 0.00031 -0.00034
Er5 0.00151 -0.00075 -0.00081
Er6 -0.00986 0.03783 -0.00370

Br36 moved by -0.00295 -0.01471 0.00000
Cl1 0.00270 0.00024 0.00219
Cl2 -0.00033 -0.00125 0.00092
Cl3 -0.00043 -0.00068 0.00069
Cl4 -0.00180 -0.00308 0.00622
Cl5 -0.00220 -0.00379 0.00048
Cl6 0.00628 -0.00836 -0.00014
Cl7 -0.00200 -0.00117 0.00274
Cl8 0.00351 0.00119 -0.00709
K1 0.00048 0.00005 -0.00081
K2 0.00039 0.00027 0.00000
Br1 0.00074 -0.00028 -0.00024
Br2 -0.00054 0.00184 -0.00063
Br3 -0.00043 0.00089 0.00017
Br4 -0.00032 -0.00070 0.00041
Br5 -0.00003 0.00060 -0.00016
Br6 -0.00019 -0.00109 -0.00009
Br7 0.00007 -0.00010 0.00131
Br8 0.00058 0.00039 0.00021
Br9 0.00109 0.00094 -0.00024
Br10 -0.00055 -0.00030 -0.00009
Br11 -0.00033 0.00065 -0.00030
Br12 0.00001 -0.00043 0.00074
Br13 -0.00008 -0.00047 0.00033
Br14 0.00061 -0.00029 -0.00234
Br15 -0.00042 -0.00018 0.00110
Br16 0.00083 -0.00025 0.00037
Br17 -0.00039 0.00069 0.00027
Br18 -0.00042 0.00020 0.00104
Br19 -0.00052 0.00124 0.00073
Br20 -0.00041 -0.00196 0.00065
Br21 0.00083 0.00060 -0.00081
Br22 0.00054 -0.00144 0.00090
Br23 -0.00155 -0.00068 0.00085
Br24 0.00029 0.00090 0.00083
Br25 -0.00026 -0.00081 0.00000
Br26 -0.00001 -0.00063 -0.00028
Br27 -0.00009 -0.00039 -0.00124
Br28 -0.00135 -0.00122 -0.00151
Br29 0.00065 0.00022 0.00003
Br30 -0.00438 -0.00106 0.00362
Br31 0.00122 -0.00068 0.00455
Br32 -0.00019 -0.00081 0.00048
Br33 -0.00018 -0.00065 -0.00017
Br34 -0.00014 0.00018 0.00035
Br35 -0.00018 -0.00030 0.00010
Br36 -0.01280 0.06094 -0.00830
Te1 -0.00106 0.00004 0.00185
Te2 -0.00250 -0.00113 -0.00412
Te3 0.00171 -0.00057 -0.00219
Te4 0.00221 0.00225 0.00157
Te5 0.00084 0.00188 -0.00192
Te6 0.00105 -0.00048 -0.00104
Er1 -0.00051 0.00081 0.00058
Er2 -0.00061 -0.01055 0.00408
Er3 0.00077 0.00071 -0.00470
Er4 0.00022 0.00236 -0.00011
Er5 0.00128 0.00115 -0.00139
Er6 0.00830 -0.03545 -0.00047

Br36 moved by 0.00295 0.00002 0.01471
Cl1 0.00322 -0.00332 0.00150
Cl2 -0.00018 -0.00109 0.00109
Cl3 -0.00053 -0.00057 0.00091
Cl4 -0.00166 -0.00501 0.00464
Cl5 0.00009 0.00066 -0.00098
Cl6 0.00248 -0.00434 -0.00067
Cl7 -0.00183 -0.00140 0.00219
Cl8 -0.00371 0.00675 -0.00106
K1 0.00041 0.00043 -0.00114
K2 0.00043 0.00010 0.00029
Br1 0.00063 -0.00014 -0.00002
Br2 -0.00043 0.00203 -0.00052
Br3 -0.00012 -0.00011 0.00013
Br4 -0.00029 -0.00070 0.00036
Br5 -0.00041 0.00073 -0.00002
Br6 0.00001 -0.00105 0.00005
Br7 -0.00020 0.00009 0.00157
Br8 0.00080 0.00074 0.00046
Br9 0.00354 -0.00041 0.00493
Br10 -0.00052 0.00018 0.00031
Br11 -0.00029 0.00068 -0.00026
Br12 0.00001 -0.00044 0.00071
Br13 0.00010 -0.00067 -0.00079
Br14 0.00009 -0.00041 -0.00008
Br15 -0.00042 -0.00008 0.00086
Br16 0.00045 0.00014 0.00023
Br17 -0.00041 0.00068 0.00046
Br18 -0.00045 0.00012 0.00183
Br19 -0.00053 0.00113 0.00126
Br20 -0.00029 -0.00152 0.00006
Br21 0.00071 0.00049 -0.00014
Br22 -0.00315 -0.00280 0.00502
Br23 -0.00112 -0.00061 0.00099
Br24 0.00046 0.00075 0.00092
Br25 -0.00014 -0.00078 0.00013
Br26 -0.00067 -0.00007 -0.00040
Br27 -0.00020 -0.00040 -0.00166
Br28 -0.00118 -0.00099 -0.00127
Br29 0.00013 0.00042 0.00094
Br30 -0.00262 -0.00155 -0.00132
Br31 0.00047 -0.00191 0.00276
Br32 0.00038 -0.00083 0.00086
Br33 0.00002 -0.00021 -0.00035
Br34 -0.00019 0.00027 0.00037
Br35 -0.00031 0.00004 0.00068
Br36 0.02414 0.00715 -0.07610
Te1 -0.00140 -0.00025 -0.00211
Te2 -0.00163 0.00352 0.00010
Te3 0.00177 -0.00061 -0.00195
Te4 0.00238 0.00101 0.00136
Te5 0.00138 0.00028 -0.00120
Te6 0.00088 -0.00034 -0.00263
Er1 -0.00023 -0.00011 -0.00082
Er2 -0.01981 -0.00343 0.05429
Er3 0.00111 0.00302 -0.00120
Er4 0.00021 0.00185 -0.00069
Er5 0.00131 0.00053 -0.00213
Er6 -0.00269 0.00239 0.00724

Br36 moved by -0.00295 -0.00002 -0.01471
Cl1 -0.00356 0.00287 0.00029
Cl2 -0.00044 -0.00043 0.00058
Cl3 -0.00065 -0.00018 0.00024
Cl4 0.00132 0.00653 -0.00183
Cl5 0.00129 0.00075 0.00227
Cl6 -0.00113 0.00101 -0.00118
Cl7 -0.00071 -0.00048 0.00037
Cl8 0.00326 -0.00678 0.00081
K1 0.00050 0.00041 0.00033
K2 0.00039 -0.00121 -0.00075
Br1 0.00057 0.00001 -0.00062
Br2 -0.00060 0.00233 -0.00091
Br3 -0.00097 0.00233 0.00013
Br4 0.00002 -0.00041 0.00009
Br5 -0.00070 0.00106 -0.00006
Br6 -0.00075 -0.00252 0.00001
Br7 -0.00035 0.00050 0.00150
Br8 -0.00002 -0.00015 -0.00020
Br9 -0.00214 -0.00083 -0.00454
Br10 -0.00047 -0.00031 -0.00054
Br11 0.00001 0.00062 0.00033
Br12 -0.00020 -0.00026 -0.00012
Br13 0.00103 -0.00018 -0.00214
Br14 0.00073 -0.00031 -0.00335
Br15 -0.00054 0.00005 0.00188
Br16 0.00028 0.00040 0.00053
Br17 -0.00103 -0.00005 -0.00014
Br18 -0.00022 -0.00002 -0.00040
Br19 -0.00049 0.00073 -0.00111
Br20 -0.00032 -0.00096 0.00110
Br21 0.00110 0.00048 -0.00121
Br22 0.00495 0.00095 -0.00683
Br23 -0.00093 0.00024 0.00072
Br24 0.00043 0.00030 0.00070
Br25 -0.00094 -0.00130 -0.00030
Br26 -0.00105 0.00036 -0.00019
Br27 -0.00149 0.00200 -0.00228
Br28 -0.00102 -0.00090 -0.00119
Br29 0.00073 0.00010 -0.00080
Br30 0.00214 0.00161 0.00075
Br31 -0.00071 0.00443 -0.00097
Br32 -0.00045 -0.00115 0.00038
Br33 -0.00023 -0.00048 0.00000
Br34 -0.00018 0.00028 0.00009
Br35 0.00012 -0.00008 -0.00071
Br36 -0.02329 -0.00537 0.07305
Te1 -0.00034 0.00292 0.00326
Te2 -0.00212 -0.00412 0.00093
Te3 0.00163 -0.00167 0.00125
Te4 0.00268 0.00082 -0.00003
Te5 0.00188 -0.00111 -0.00326
Te6 0.00185 0.00144 0.00204
Er1 -0.00028 0.00112 0.00229
Er2 0.01677 0.00069 -0.04790
Er3 0.00073 -0.00425 -0.00138
Er4 0.00022 0.00084 0.00024
Er5 0.00149 -0.00013 -0.00006
Er6 0.00220 -0.00250 -0.01115

Te1 moved by 0.01500 0.00000 0.00003
Cl1 0.00051 0.00024 0.00005
Cl2 -0.00040 -0.00044 0.00083
Cl3 -0.00070 -0.00033 0.00048
Cl4 -0.00068 0.00055 0.00113
Cl5 0.00087 0.00075 0.00031
Cl6 0.00051 -0.00146 -0.00112
Cl7 -0.00091 -0.00210 0.00066
Cl8 -0.00011 0.00025 -0.00043
K1 -0.00221 0.00003 -0.00228
K2 0.00063 -0.00051 -0.00006
Br1 0.00051 -0.00016 -0.00104
Br2 -0.00056 0.00222 -0.00068
Br3 -0.00057 0.00100 0.00021
Br4 -0.00020 -0.00068 0.00029
Br5 -0.00056 0.00092 -0.00006
Br6 0.02866 0.02932 0.00578
Br7 -0.00016 0.00030 0.00134
Br8 0.00115 0.00727 -0.00137
Br9 0.00077 -0.00064 0.00023
Br10 -0.00290 -0.00030 0.00101
Br11 -0.00020 0.00070 -0.00017
Br12 -0.00014 -0.00034 0.00052
Br13 -0.00080 -0.00049 0.00020
Br14 0.02812 -0.00330 -0.03746
Br15 -0.00010 0.00066 0.00024
Br16 0.00167 -0.00074 0.00066
Br17 -0.00123 0.00001 0.00046
Br18 -0.00058 0.00047 0.00034
Br19 -0.00144 0.00120 0.00107
Br20 -0.00013 -0.00085 -0.00011
Br21 0.03142 -0.01331 0.02715
Br22 0.00073 -0.00097 -0.00083
Br23 -0.00025 0.00118 0.00060
Br24 -0.00123 0.00303 0.00132
Br25 -0.00020 -0.00071 0.00018
Br26 -0.00068 0.00017 -0.00032
Br27 -0.00059 0.00081 -0.00187
Br28 -0.00118 -0.00089 -0.00149
Br29 0.00176 0.00158 -0.00490
Br30 -0.00054 0.00014 0.00228
Br31 -0.00023 0.00118 0.00090
Br32 0.02212 -0.02356 0.00782
Br33 -0.00002 -0.00005 -0.00026
Br34 0.00007 0.00015 0.00014
Br35 -0.00223 -0.00084 0.00067
Br36 0.00001 0.00084 -0.00066
Te1 -0.15105 -0.00739 0.01237
Te2 0.00074 0.00043 -0.00284
Te3 0.00175 -0.00059 -0.00112
Te4 0.00252 0.00030 0.00128
Te5 -0.00085 -0.00146 -0.00068
Te6 0.00316 -0.00197 -0.00153
Er1 0.04500 0.00971 -0.01000
Er2 -0.00196 -0.00190 0.00191
Er3 0.00090 -0.00065 0.00004
Er4 -0.00033 0.00113 0.00048
Er5 0.00297 0.00021 -0.00121
Er6 -0.00063 -0.00010 -0.00048

Te1 moved by -0.01500 0.00000 -0.00003
Cl1 -0.00083 -0.00071 0.00172
Cl2 -0.00022 -0.00108 0.00084
Cl3 -0.00049 -0.00042 0.00068
Cl4 0.00032 0.00087 0.00173
Cl5 0.00054 0.00070 0.00097
Cl6 0.00079 -0.00180 -0.00073
Cl7 -0.00161 0.00022 0.00188
Cl8 -0.00031 -0.00033 0.00022
K1 0.00313 0.00083 0.00148
K2 0.00020 -0.00060 -0.00040
Br1 0.00069 0.00003 0.00041
Br2 -0.00046 0.00214 -0.00074
Br3 -0.00052 0.00122 0.00006
Br4 -0.00007 -0.00043 0.00014
Br5 -0.00055 0.00087 -0.00002
Br6 -0.02923 -0.03194 -0.00567
Br7 -0.00039 0.00029 0.00173
Br8 -0.00062 -0.00701 0.00155
Br9 0.00059 -0.00063 0.00005
Br10 0.00189 0.00020 -0.00122
Br11 -0.00008 0.00060 0.00024
Br12 -0.00005 -0.00036 0.00007
Br13 0.00193 -0.00036 -0.00310
Br14 -0.02741 0.00262 0.03502
Br15 -0.00085 -0.00068 0.00248
Br16 -0.00093 0.00128 0.00010
Br17 -0.00022 0.00061 -0.00014
Br18 -0.00009 -0.00038 0.00109
Br19 0.00042 0.00066 -0.00094
Br20 -0.00048 -0.00163 0.00126
Br21 -0.02730 0.01308 -0.02758
Br22 0.00113 -0.00085 -0.00106
Br23 -0.00180 -0.00153 0.00110
Br24 0.00214 -0.00203 0.00032
Br25 -0.00089 -0.00138 -0.00036
Br26 -0.00104 0.00013 -0.00028
Br27 -0.00111 0.00080 -0.00209
Br28 -0.00101 -0.00099 -0.00097
Br29 -0.00069 -0.00111 0.00474
Br30 0.00003 -0.00008 -0.00280
Br31 -0.00001 0.00139 0.00087
Br32 -0.02403 0.02239 -0.00749
Br33 -0.00019 -0.00064 -0.00009
Br34 -0.00043 0.00041 0.00033
Br35 0.00205 0.00081 -0.00069
Br36 -0.00066 0.00059 0.00056
Te1 0.14878 0.00996 -0.01169
Te2 -0.00450 -0.00106 0.00379
Te3 0.00166 -0.00170 0.00043
Te4 0.00254 0.00153 0.00003
Te5 0.00410 0.00062 -0.00375
Te6 -0.00044 0.00311 0.00095
Er1 -0.04552 -0.00890 0.01126
Er2 0.00044 -0.00053 0.00162
Er3 0.00095 -0.00061 -0.00256
Er4 0.00075 0.00155 -0.00093
Er5 -0.00018 0.00018 -0.00100
Er6 0.00014 0.00009 -0.00345

Te1 moved by 0.00295 0.01471 0.00000
Cl1 0.00000 -0.00210 -0.00150
Cl2 -0.00108 -0.00127 -0.00022
Cl3 0.00006 -0.00088 -0.00067
Cl4 -0.00146 -0.00151 -0.00125
Cl5 0.00068 0.00005 -0.00095
Cl6 0.00009 -0.00299 -0.00194
Cl7 -0.00175 -0.00404 0.00044
Cl8 -0.00025 0.00107 -0.00168
K1 -0.00210 0.00513 -0.00528
K2 0.00041 -0.00051 -0.00076
Br1 0.00126 -0.00100 -0.00234
Br2 -0.00093 0.00066 -0.00104
Br3 -0.00089 0.00218 0.00009
Br4 -0.00105 -0.00147 0.00050
Br5 -0.00002 0.00050 -0.00019
Br6 0.04315 0.09600 0.00984
Br7 0.00050 -0.00028 0.00066
Br8 -0.00058 0.03600 -0.00620
Br9 0.00013 0.00030 -0.00028
Br10 -0.00209 -0.00078 -0.00428
Br11 -0.00031 0.00060 0.00009
Br12 0.00003 -0.00109 0.00019
Br13 0.00075 -0.00036 -0.00200
Br14 0.00408 0.01240 -0.00295
Br15 -0.00062 0.00003 0.00341
Br16 0.00154 -0.00090 0.00127
Br17 -0.00124 -0.00002 0.00102
Br18 -0.00077 0.00014 0.00276
Br19 -0.00078 -0.00296 0.00131
Br20 -0.00046 -0.00219 0.00218
Br21 -0.00934 0.01628 -0.00983
Br22 0.00158 -0.00051 -0.00128
Br23 -0.00085 -0.00066 0.00091
Br24 0.00045 0.00030 0.00060
Br25 -0.00113 -0.00180 0.00053
Br26 0.00067 -0.00105 0.00011
Br27 0.00006 -0.00183 -0.00213
Br28 -0.00160 -0.00241 -0.00158
Br29 -0.00145 0.01057 -0.00295
Br30 0.00037 0.00054 -0.00023
Br31 -0.00016 0.00207 0.00077
Br32 -0.00797 0.02529 -0.00546
Br33 -0.00049 -0.00148 -0.00002
Br34 0.00127 -0.00295 -0.00066
Br35 -0.00041 0.00058 -0.00365
Br36 -0.00042 0.00207 -0.00173
Te1 -0.04006 -0.17480 0.00470
Te2 -0.00196 -0.00297 0.00148
Te3 0.00130 0.00814 0.00117
Te4 0.00241 0.00388 0.00073
Te5 -0.00093 0.00311 -0.00635
Te6 0.00270 0.00167 -0.00492
Er1 0.01841 -0.02465 0.02112
Er2 -0.00136 -0.00370 0.00393
Er3 0.00074 0.00545 0.00197
Er4 -0.00053 0.00409 0.00267
Er5 0.00175 0.00291 0.00489
Er6 0.00069 0.00115 0.00497

Te1 moved by -0.00295 -0.01471 0.00000
Cl1 -0.00032 0.00160 0.00323
Cl2 0.00046 -0.00026 0.00189
Cl3 -0.00125 0.00013 0.00183
Cl4 0.00109 0.00292 0.00409
Cl5 0.00073 0.00139 0.00222
Cl6 0.00120 -0.00028 0.00008
Cl7 -0.00078 0.00214 0.00210
Cl8 -0.00016 -0.00114 0.00147
K1 0.00300 -0.00425 0.00444
K2 0.00041 -0.00060 0.00030
Br1 -0.00006 0.00087 0.00172
Br2 -0.00009 0.00369 -0.00038
Br3 -0.00020 0.00004 0.00017
Br4 0.00078 0.00036 -0.00006
Br5 -0.00109 0.00128 0.00011
Br6 -0.04085 -0.09344 -0.00937
Br7 -0.00105 0.00088 0.00242
Br8 0.00041 -0.03752 0.00622
Br9 0.00123 -0.00156 0.00055
Br10 0.00109 0.00063 0.00405
Br11 0.00002 0.00069 -0.00001
Br12 -0.00022 0.00039 0.00040
Br13 0.00039 -0.00049 -0.00092
Br14 -0.00310 -0.01314 -0.00092
Br15 -0.00034 -0.00006 -0.00069
Br16 -0.00081 0.00146 -0.00052
Br17 -0.00021 0.00064 -0.00069
Br18 0.00010 -0.00004 -0.00133
Br19 -0.00025 0.00481 -0.00116
Br20 -0.00015 -0.00030 -0.00103
Br21 0.01139 -0.01529 0.00851
Br22 0.00028 -0.00131 -0.00062
Br23 -0.00121 0.00028 0.00080
Br24 0.00044 0.00075 0.00103
Br25 0.00005 -0.00028 -0.00070
Br26 -0.00238 0.00134 -0.00071
Br27 -0.00174 0.00343 -0.00183
Br28 -0.00060 0.00052 -0.00088
Br29 0.00235 -0.01009 0.00313
Br30 -0.00087 -0.00047 -0.00028
Br31 -0.00007 0.00050 0.00100
Br32 0.00770 -0.02740 0.00664
Br33 0.00028 0.00079 -0.00033
Br34 -0.00164 0.00352 0.00113
Br35 0.00024 -0.00065 0.00361
Br36 -0.00023 -0.00063 0.00162
Te1 0.03618 0.17338 -0.00315
Te2 -0.00181 0.00234 -0.00051
Te3 0.00211 -0.01043 -0.00187
Te4 0.00265 -0.00205 0.00059
Te5 0.00421 -0.00394 0.00192
Te6 0.00004 -0.00057 0.00432
Er1 -0.01914 0.02591 -0.01968
Er2 -0.00017 0.00125 -0.00039
Er3 0.00110 -0.00667 -0.00448
Er4 0.00096 -0.00141 -0.00314
Er5 0.00104 -0.00249 -0.00710
Er6 -0.00115 -0.00116 -0.00885

Te1 moved by 0.00295 0.00002 0.01471
Cl1 -0.00077 -0.00360 0.00095
Cl2 -0.00101 -0.00215 -0.00003
Cl3 -0.00010 -0.00106 -0.00077
Cl4 0.00011 0.00051 0.00286
Cl5 0.00013 -0.00022 0.00058
Cl6 0.00093 -0.00308 -0.00099
Cl7 -0.00205 -0.00165 0.00296
Cl8 0.00017 -0.00048 -0.00158
K1 -0.00080 -0.00189 -0.00181
K2 0.00046 -0.00097 0.00109
Br1 0.00130 -0.00094 -0.00095
Br2 -0.00113 0.00103 -0.00103
Br3 -0.00075 0.00160 -0.00028
Br4 -0.00046 -0.00068 0.00051
Br5 -0.00027 0.00075 -0.00033
Br6 0.00957 0.01038 0.01451
Br7 0.00059 -0.00010 -0.00004
Br8 0.00111 0.00040 0.00934
Br9 -0.00043 -0.00039 -0.00113
Br10 -0.00130 -0.00399 0.00074
Br11 -0.00035 0.00061 -0.00104
Br12 0.00009 -0.00028 0.00128
Br13 0.00336 -0.00016 -0.00614
Br14 -0.03303 0.00624 0.10073
Br15 -0.00051 0.00065 0.00181
Br16 -0.00177 0.00252 -0.00004
Br17 0.00020 0.00159 -0.00009
Br18 -0.00024 0.00046 -0.00046
Br19 -0.00173 0.00102 0.00186
Br20 -0.00009 -0.00041 -0.00078
Br21 0.02226 -0.01240 0.03431
Br22 0.00103 -0.00095 -0.00267
Br23 -0.00063 0.00098 0.00163
Br24 -0.00084 0.00263 0.00131
Br25 0.00027 -0.00024 0.00006
Br26 -0.00241 0.00139 -0.00043
Br27 0.00025 0.00014 -0.00072
Br28 -0.00190 -0.00152 -0.00245
Br29 0.00341 -0.00568 0.02734
Br30 0.00144 0.00052 -0.00387
Br31 -0.00135 0.00150 -0.00038
Br32 0.01530 -0.01663 0.01571
Br33 0.00007 0.00029 -0.00042
Br34 -0.00009 0.00066 0.00027
Br35 0.00026 -0.00461 -0.00064
Br36 0.00100 -0.00080 -0.00311
Te1 -0.01696 0.00098 -0.18048
Te2 -0.00460 -0.00197 0.01163
Te3 0.00169 -0.00156 -0.00365
Te4 0.00224 0.00012 0.00396
Te5 0.00466 -0.00522 -0.00223
Te6 0.00094 -0.00390 -0.00016
Er1 0.00051 0.02406 -0.02421
Er2 -0.00074 -0.00183 0.00857
Er3 -0.00076 0.00350 -0.00373
Er4 0.00037 0.00389 0.00258
Er5 0.00190 0.00598 0.00145
Er6 0.00146 0.00496 -0.00140

Te1 moved by -0.00295 -0.00002 -0.01471
Cl1 0.00044 0.00309 0.00083
Cl2 0.00039 0.00063 0.00170
Cl3 -0.00109 0.00031 0.00193
Cl4 -0.00048 0.00090 0.00000
Cl5 0.00128 0.00166 0.00071
Cl6 0.00037 -0.00019 -0.00086
Cl7 -0.00048 -0.00022 -0.00041
Cl8 -0.00059 0.00040 0.00137
K1 0.00171 0.00274 0.00102
K2 0.00037 -0.00015 -0.00155
Br1 -0.00010 0.00081 0.00031
Br2 0.00011 0.00332 -0.00040
Br3 -0.00034 0.00062 0.00054
Br4 0.00019 -0.00043 -0.00007
Br5 -0.00085 0.00103 0.00026
Br6 -0.01041 -0.01421 -0.01460
Br7 -0.00114 0.00069 0.00311
Br8 -0.00042 0.00018 -0.00913
Br9 0.00179 -0.00088 0.00140
Br10 0.00030 0.00388 -0.00098
Br11 0.00006 0.00068 0.00111
Br12 -0.00028 -0.00041 -0.00070
Br13 -0.00223 -0.00069 0.00326
Br14 0.03117 -0.00664 -0.09896
Br15 -0.00046 -0.00068 0.00093
Br16 0.00249 -0.00195 0.00079
Br17 -0.00166 -0.00098 0.00041
Br18 -0.00043 -0.00036 0.00188
Br19 0.00071 0.00083 -0.00172
Br20 -0.00052 -0.00208 0.00194
Br21 -0.01956 0.01293 -0.03558
Br22 0.00083 -0.00087 0.00078
Br23 -0.00142 -0.00134 0.00009
Br24 0.00173 -0.00160 0.00032
Br25 -0.00136 -0.00184 -0.00024
Br26 0.00069 -0.00109 -0.00017
Br27 -0.00194 0.00146 -0.00322
Br28 -0.00029 -0.00036 -0.00001
Br29 -0.00198 0.00612 -0.02864
Br30 -0.00193 -0.00045 0.00335
Br31 0.00111 0.00108 0.00215
Br32 -0.01628 0.01509 -0.01480
Br33 -0.00028 -0.00098 0.00008
Br34 -0.00028 -0.00010 0.00019
Br35 -0.00044 0.00460 0.00060
Br36 -0.00164 0.00221 0.00299
Te1 0.01754 0.00177 0.17816
Te2 0.00084 0.00133 -0.01068
Te3 0.00172 -0.00073 0.00295
Te4 0.00283 0.00171 -0.00263
Te5 -0.00138 0.00436 -0.00223
Te6 0.00180 0.00502 -0.00043
Er1 -0.00104 -0.02314 0.02587
Er2 -0.00079 -0.00060 -0.00501
Er3 0.00261 -0.00473 0.00118
Er4 0.00005 -0.00122 -0.00303
Er5 0.00090 -0.00561 -0.00364
Er6 -0.00194 -0.00494 -0.00253

Te2 moved by 0.01500 0.00000 0.00003
Cl1 -0.00029 -0.00069 0.00092
Cl2 0.00036 -0.00133 0.00016
Cl3 -0.00107 -0.00016 0.00021
Cl4 -0.00023 0.00071 0.00128
Cl5 0.00063 0.00084 0.00000
Cl6 0.00055 -0.00164 -0.00098
Cl7 -0.00117 -0.00098 0.00111
Cl8 -0.00260 0.00036 0.00074
K1 0.00065 0.00040 -0.00024
K2 -0.00227 -0.00006 -0.00206
Br1 0.00072 -0.00011 -0.00061
Br2 -0.00062 0.00200 -0.00087
Br3 0.02817 -0.02948 0.00506
Br4 -0.00015 -0.00058 0.00021
Br5 -0.00066 0.00105 0.00007
Br6 -0.00039 -0.00167 0.00012
Br7 -0.00011 0.00126 0.00107
Br8 0.00048 0.00031 0.00023
Br9 0.00140 -0.00734 -0.00161
Br10 -0.00039 -0.00029 -0.00037
Br11 -0.00016 0.00066 0.00027
Br12 -0.00014 -0.00039 0.00011
Br13 0.02816 0.00294 -0.03643
Br14 -0.00103 -0.00038 0.00002
Br15 -0.00070 -0.00045 0.00101
Br16 -0.00003 0.00049 0.00064
Br17 0.00052 0.00138 0.00048
Br18 0.00004 -0.00065 -0.00051
Br19 -0.00033 0.00054 -0.00061
Br20 -0.00110 -0.00126 0.00148
Br21 0.00070 0.00054 -0.00058
Br22 0.03095 0.01196 0.02677
Br23 -0.00258 -0.00253 0.00149
Br24 0.00122 -0.00082 0.00053
Br25 -0.00041 -0.00107 -0.00009
Br26 -0.00052 -0.00019 -0.00005
Br27 -0.00092 0.00071 -0.00220
Br28 -0.00087 -0.00098 -0.00115
Br29 0.00009 0.00014 0.00252
Br30 0.00142 -0.00092 -0.00574
Br31 0.02224 0.02297 0.00856
Br32 -0.00014 -0.00087 0.00066
Br33 0.00021 -0.00004 -0.00031
Br34 -0.00010 -0.00001 0.00016
Br35 0.00025 -0.00019 -0.00051
Br36 -0.00255 0.00177 0.00066
Te1 0.00175 0.00072 -0.00272
Te2 -0.15080 0.00778 0.01268
Te3 0.00170 -0.00050 0.00025
Te4 0.00255 0.00011 0.00002
Te5 0.00322 0.00208 -0.00348
Te6 -0.00102 0.00155 0.00132
Er1 -0.00142 0.00110 0.00074
Er2 0.04382 -0.01029 -0.00913
Er3 0.00039 -0.00030 -0.00066
Er4 0.00042 0.00152 0.00089
Er5 0.00081 0.00035 0.00030
Er6 0.00132 -0.00009 -0.00185

Te2 moved by -0.01500 0.00000 -0.00003
Cl1 -0.00003 0.00021 0.00086
Cl2 -0.00097 -0.00020 0.00150
Cl3 -0.00011 -0.00060 0.00096
Cl4 -0.00014 0.00069 0.00157
Cl5 0.00077 0.00060 0.00128
Cl6 0.00075 -0.00163 -0.00087
Cl7 -0.00136 -0.00091 0.00144
Cl8 0.00218 -0.00047 -0.00094
K1 0.00026 0.00044 -0.00056
K2 0.00310 -0.00106 0.00159
Br1 0.00048 -0.00003 -0.00003
Br2 -0.00040 0.00235 -0.00056
Br3 -0.02911 0.03077 -0.00477
Br4 -0.00012 -0.00053 0.00023
Br5 -0.00045 0.00074 -0.00015
Br6 -0.00034 -0.00190 -0.00005
Br7 -0.00044 -0.00067 0.00199
Br8 0.00030 0.00029 0.00004
Br9 -0.00028 0.00639 0.00181
Br10 -0.00060 0.00016 0.00014
Br11 -0.00013 0.00064 -0.00020
Br12 -0.00005 -0.00031 0.00047
Br13 -0.02713 -0.00383 0.03444
Br14 0.00184 -0.00033 -0.00341
Br15 -0.00026 0.00041 0.00174
Br16 0.00077 0.00006 0.00012
Br17 -0.00196 -0.00075 -0.00016
Br18 -0.00071 0.00072 0.00192
Br19 -0.00069 0.00131 0.00075
Br20 0.00050 -0.00123 -0.00034
Br21 0.00111 0.00043 -0.00076
Br22 -0.02682 -0.01263 -0.02773
Br23 0.00055 0.00220 0.00023
Br24 -0.00032 0.00185 0.00108
Br25 -0.00068 -0.00102 -0.00009
Br26 -0.00120 0.00048 -0.00055
Br27 -0.00078 0.00089 -0.00175
Br28 -0.00132 -0.00091 -0.00131
Br29 0.00076 0.00038 -0.00238
Br30 -0.00172 0.00105 0.00493
Br31 -0.02431 -0.02117 -0.00773
Br32 0.00007 -0.00111 0.00058
Br33 -0.00043 -0.00066 -0.00003
Br34 -0.00027 0.00056 0.00031
Br35 -0.00044 0.00015 0.00047
Br36 0.00191 -0.00036 -0.00073
Te1 -0.00349 0.00193 0.00383
Te2 0.14652 -0.00834 -0.01209
Te3 0.00171 -0.00177 -0.00094
Te4 0.00252 0.00174 0.00130
Te5 0.00004 -0.00295 -0.00096
Te6 0.00373 -0.00043 -0.00188
Er1 0.00090 -0.00010 0.00073
Er2 -0.04533 0.00805 0.01246
Er3 0.00147 -0.00093 -0.00187
Er4 0.00000 0.00118 -0.00134
Er5 0.00198 0.00005 -0.00251
Er6 -0.00181 0.00009 -0.00207

Te2 moved by 0.00295 0.01471 0.00000
Cl1 0.00056 -0.00094 0.00189
Cl2 -0.00019 -0.00285 0.00281
Cl3 0.00047 -0.00246 0.00314
Cl4 -0.00085 0.00017 0.00257
Cl5 -0.00004 -0.00045 0.00226
Cl6 0.00115 -0.00319 -0.00058
Cl7 -0.00188 -0.00153 0.00208
Cl8 0.00053 -0.00095 0.00491
K1 0.00054 0.00053 0.00015
K2 0.00197 0.00413 0.00384
Br1 0.00074 -0.00060 0.00099
Br2 -0.00007 0.00088 0.00018
Br3 -0.02934 0.08109 -0.00566
Br4 -0.00054 -0.00087 0.00026
Br5 0.00053 -0.00008 -0.00048
Br6 -0.00002 -0.00067 0.00013
Br7 0.00069 -0.00199 0.00188
Br8 0.00098 0.00125 0.00060
Br9 0.00145 0.03367 0.00607
Br10 -0.00043 0.00084 0.00105
Br11 -0.00034 -0.00008 0.00024
Br12 0.00001 -0.00039 0.00014
Br13 0.00855 0.01385 -0.01632
Br14 -0.00042 -0.00034 -0.00042
Br15 -0.00011 -0.00012 -0.00060
Br16 0.00067 0.00000 -0.00036
Br17 -0.00114 -0.00019 -0.00052
Br18 0.00009 -0.00010 -0.00249
Br19 -0.00025 -0.00022 -0.00194
Br20 -0.00038 -0.00531 -0.00014
Br21 0.00015 0.00090 -0.00029
Br22 0.02283 0.01948 0.01852
Br23 -0.00167 -0.00132 0.00125
Br24 0.00053 -0.00047 0.00061
Br25 -0.00203 -0.00217 -0.00057
Br26 -0.00024 -0.00075 -0.00079
Br27 -0.00040 -0.00067 -0.00184
Br28 -0.00188 -0.00348 -0.00108
Br29 -0.00033 0.00072 0.00112
Br30 0.00226 0.01000 0.00027
Br31 0.01613 0.03567 0.01029
Br32 -0.00004 -0.00015 0.00076
Br33 -0.00166 -0.00379 0.00082
Br34 0.00022 -0.00097 0.00006
Br35 0.00005 0.00119 0.00145
Br36 -0.00096 0.00175 0.00395
Te1 0.00038 -0.00159 -0.00188
Te2 -0.02427 -0.16892 0.00173
Te3 0.00165 0.00204 0.00008
Te4 0.00268 0.01024 -0.00103
Te5 0.00103 0.00171 0.00162
Te6 0.00270 0.00412 0.00513
Er1 -0.00017 -0.00169 -0.00127
Er2 -0.00175 -0.02899 -0.02302
Er3 0.00126 0.00244 -0.00371
Er4 0.00011 0.00706 -0.00256
Er5 0.00052 0.00140 -0.00726
Er6 0.00000 0.00316 -0.00805

Te2 moved by -0.00295 -0.01471 0.00000
Cl1 -0.00088 0.00047 -0.00011
Cl2 -0.00043 0.00134 -0.00116
Cl3 -0.00166 0.00172 -0.00199
Cl4 0.00048 0.00124 0.00028
Cl5 0.00145 0.00189 -0.00098
Cl6 0.00015 -0.00008 -0.00127
Cl7 -0.00065 -0.00035 0.00047
Cl8 -0.00096 0.00087 -0.00510
K1 0.00037 0.00032 -0.00096
K2 -0.00115 -0.00527 -0.00433
Br1 0.00047 0.00047 -0.00163
Br2 -0.00096 0.00348 -0.00161
Br3 0.03046 -0.08293 0.00609
Br4 0.00028 -0.00024 0.00018
Br5 -0.00165 0.00187 0.00040
Br6 -0.00071 -0.00290 -0.00006
Br7 -0.00124 0.00259 0.00119
Br8 -0.00020 -0.00066 -0.00033
Br9 -0.00078 -0.03345 -0.00597
Br10 -0.00056 -0.00097 -0.00128
Br11 0.00006 0.00137 -0.00016
Br12 -0.00020 -0.00031 0.00044
Br13 -0.00730 -0.01453 0.01311
Br14 0.00124 -0.00037 -0.00298
Br15 -0.00085 0.00009 0.00334
Br16 0.00006 0.00055 0.00113
Br17 -0.00031 0.00080 0.00082
Br18 -0.00076 0.00019 0.00390
Br19 -0.00078 0.00208 0.00208
Br20 -0.00023 0.00283 0.00130
Br21 0.00166 0.00007 -0.00105
Br22 -0.01982 -0.02092 -0.01994
Br23 -0.00038 0.00095 0.00047
Br24 0.00036 0.00152 0.00101
Br25 0.00094 0.00008 0.00039
Br26 -0.00148 0.00104 0.00019
Br27 -0.00129 0.00227 -0.00211
Br28 -0.00031 0.00159 -0.00137
Br29 0.00119 -0.00020 -0.00097
Br30 -0.00269 -0.00989 -0.00079
Br31 -0.01724 -0.03328 -0.00898
Br32 -0.00003 -0.00182 0.00048
Br33 0.00144 0.00308 -0.00116
Br34 -0.00059 0.00152 0.00041
Br35 -0.00024 -0.00124 -0.00150
Br36 0.00033 -0.00031 -0.00404
Te1 -0.00213 0.00425 0.00300
Te2 0.01846 0.17063 -0.00039
Te3 0.00176 -0.00432 -0.00077
Te4 0.00239 -0.00840 0.00235
Te5 0.00224 -0.00255 -0.00608
Te6 0.00004 -0.00301 -0.00569
Er1 -0.00035 0.00271 0.00274
Er2 0.00027 0.02640 0.02651
Er3 0.00059 -0.00369 0.00119
Er4 0.00031 -0.00440 0.00212
Er5 0.00229 -0.00099 0.00508
Er6 -0.00049 -0.00317 0.00412

Te2 moved by 0.00295 0.00002 0.01471
Cl1 -0.00087 0.00149 -0.00010
Cl2 -0.00092 0.00265 0.00071
Cl3 -0.00032 -0.00023 0.00196
Cl4 0.00033 0.00148 -0.00009
Cl5 0.00152 0.00184 0.00005
Cl6 -0.00010 -0.00027 -0.00129
Cl7 -0.00042 -0.00049 -0.00051
Cl8 -0.00065 0.00418 0.00050
K1 0.00049 0.00078 0.00099
K2 -0.00082 0.00193 -0.00143
Br1 0.00010 0.00073 -0.00040
Br2 -0.00029 0.00340 -0.00082
Br3 0.00826 -0.00898 0.01462
Br4 0.00010 -0.00047 -0.00003
Br5 -0.00094 0.00107 0.00029
Br6 -0.00060 -0.00234 -0.00037
Br7 -0.00114 0.00091 0.00309
Br8 -0.00072 -0.00001 -0.00114
Br9 0.00141 -0.00017 0.00959
Br10 -0.00007 0.00036 -0.00148
Br11 0.00005 0.00060 0.00104
Br12 -0.00033 -0.00031 -0.00075
Br13 -0.03201 -0.00824 0.10008
Br14 0.00327 -0.00043 -0.00643
Br15 -0.00039 -0.00048 0.00032
Br16 0.00113 -0.00086 0.00015
Br17 -0.00288 -0.00201 -0.00027
Br18 -0.00034 -0.00054 0.00119
Br19 -0.00029 0.00008 -0.00149
Br20 -0.00131 -0.00126 0.00205
Br21 0.00103 0.00055 -0.00236
Br22 0.02219 0.01121 0.03433
Br23 -0.00235 -0.00231 0.00134
Br24 0.00078 -0.00060 0.00152
Br25 -0.00214 -0.00226 -0.00021
Br26 -0.00015 -0.00063 -0.00018
Br27 -0.00180 0.00147 -0.00321
Br28 -0.00015 -0.00034 0.00000
Br29 0.00203 -0.00008 -0.00364
Br30 0.00233 0.00529 0.02858
Br31 0.01572 0.01694 0.01687
Br32 -0.00125 -0.00122 -0.00062
Br33 0.00004 -0.00062 -0.00018
Br34 -0.00001 -0.00038 -0.00004
Br35 0.00118 0.00153 -0.00311
Br36 0.00011 0.00534 -0.00051
Te1 -0.00363 0.00285 0.01172
Te2 -0.01738 -0.00038 -0.18135
Te3 0.00158 -0.00021 0.00310
Te4 0.00263 0.00110 -0.00240
Te5 0.00148 0.00387 -0.00210
Te6 0.00454 0.00537 -0.00023
Er1 -0.00025 0.00104 0.00741
Er2 -0.00080 -0.02481 -0.02425
Er3 0.00135 -0.00370 0.00166
Er4 -0.00133 -0.00249 -0.00254
Er5 0.00306 -0.00469 -0.00031
Er6 -0.00004 -0.00628 0.00069

Te2 moved by -0.00295 -0.00002 -0.01471
Cl1 0.00055 -0.00197 0.00188
Cl2 0.00029 -0.00414 0.00096
Cl3 -0.00087 -0.00052 -0.00078
Cl4 -0.00071 -0.00008 0.00294
Cl5 -0.00011 -0.00040 0.00122
Cl6 0.00139 -0.00300 -0.00057
Cl7 -0.00211 -0.00140 0.00306
Cl8 0.00022 -0.00427 -0.00073
K1 0.00041 0.00006 -0.00180
K2 0.00164 -0.00305 0.00098
Br1 0.00110 -0.00087 -0.00023
Br2 -0.00073 0.00095 -0.00060
Br3 -0.00947 0.01148 -0.01448
Br4 -0.00037 -0.00065 0.00047
Br5 -0.00017 0.00071 -0.00036
Br6 -0.00013 -0.00123 0.00044
Br7 0.00059 -0.00032 -0.00001
Br8 0.00150 0.00060 0.00141
Br9 -0.00012 -0.00111 -0.00938
Br10 -0.00092 -0.00048 0.00125
Br11 -0.00033 0.00069 -0.00097
Br12 0.00013 -0.00039 0.00133
Br13 0.03051 0.00698 -0.09787
Br14 -0.00246 -0.00028 0.00305
Br15 -0.00057 0.00045 0.00241
Br16 -0.00040 0.00142 0.00061
Br17 0.00142 0.00260 0.00058
Br18 -0.00033 0.00063 0.00025
Br19 -0.00073 0.00177 0.00163
Br20 0.00070 -0.00122 -0.00090
Br21 0.00078 0.00042 0.00102
Br22 -0.01944 -0.01260 -0.03613
Br23 0.00030 0.00195 0.00038
Br24 0.00011 0.00164 0.00010
Br25 0.00105 0.00017 0.00004
Br26 -0.00157 0.00093 -0.00042
Br27 0.00011 0.00013 -0.00074
Br28 -0.00205 -0.00154 -0.00246
Br29 -0.00117 0.00060 0.00378
Br30 -0.00222 -0.00509 -0.03057
Br31 -0.01691 -0.01481 -0.01548
Br32 0.00118 -0.00076 0.00186
Br33 -0.00025 -0.00008 -0.00017
Br34 -0.00035 0.00093 0.00051
Br35 -0.00136 -0.00156 0.00305
Br36 -0.00075 -0.00394 0.00040
Te1 0.00189 -0.00019 -0.01060
Te2 0.01589 -0.00030 0.17895
Te3 0.00183 -0.00206 -0.00379
Te4 0.00243 0.00074 0.00372
Te5 0.00180 -0.00472 -0.00234
Te6 -0.00180 -0.00424 -0.00038
Er1 -0.00027 -0.00004 -0.00591
Er2 -0.00075 0.02246 0.02798
Er3 0.00051 0.00247 -0.00418
Er4 0.00175 0.00516 0.00206
Er5 -0.00026 0.00506 -0.00190
Er6 -0.00045 0.00629 -0.00460

Te3 moved by 0.01500 0.00000 0.00003
Cl1 -0.00006 -0.00024 0.00201
Cl2 0.00001 -0.00069 0.00086
Cl3 -0.00079 -0.00031 0.00073
Cl4 -0.00022 0.00145 0.00144
Cl5 0.00007 0.00152 0.00121
Cl6 0.00112 -0.00166 0.00031
Cl7 -0.00642 -0.00204 0.01001
Cl8 -0.00019 -0.00013 0.00015
K1 0.00250 0.00306 0.00128
K2 0.00040 -0.00053 -0.00032
Br1 0.00121 0.00005 -0.00043
Br2 -0.00078 0.00131 -0.00017
Br3 -0.00055 0.00113 0.00014
Br4 0.09886 0.04730 -0.04666
Br5 -0.00062 0.00084 -0.00018
Br6 -0.00055 -0.00170 0.00042
Br7 -0.00001 0.00029 0.00142
Br8 0.00034 0.00069 0.00011
Br9 0.00070 -0.00059 0.00016
Br10 -0.00058 -0.00018 -0.00024
Br11 -0.00099 0.00065 -0.00091
Br12 0.03479 -0.00742 0.03981
Br13 0.00056 -0.00043 -0.00144
Br14 0.00050 -0.00029 -0.00181
Br15 0.00038 -0.00001 0.00071
Br16 0.00073 0.00014 0.00064
Br17 -0.00079 0.00006 0.00011
Br18 -0.00049 0.00022 0.00194
Br19 0.00597 0.00027 0.00114
Br20 -0.00042 -0.00125 0.00052
Br21 0.00089 0.00042 -0.00075
Br22 0.00096 -0.00090 -0.00089
Br23 -0.00114 -0.00044 0.00064
Br24 0.00053 0.00028 0.00120
Br25 -0.00101 -0.00052 0.00113
Br26 -0.00206 0.00031 -0.00012
Br27 -0.00287 0.00693 -0.00498
Br28 -0.00113 0.00004 -0.00259
Br29 0.00045 0.00025 -0.00004
Br30 -0.00025 0.00003 -0.00017
Br31 -0.00010 0.00127 0.00090
Br32 -0.00021 -0.00103 0.00051
Br33 -0.00016 -0.00034 -0.00031
Br34 0.03039 -0.03933 -0.01221
Br35 -0.00017 -0.00023 -0.00009
Br36 -0.00026 0.00070 0.00000
Te1 -0.00084 0.00089 0.00053
Te2 -0.00189 -0.00038 0.00037
Te3 -0.17436 -0.00537 0.01926
Te4 0.00391 0.00092 0.00239
Te5 0.00194 0.00085 -0.00110
Te6 -0.00009 0.00236 -0.00376
Er1 0.00013 0.00063 0.00120
Er2 -0.00084 -0.00116 0.00156
Er3 0.01486 -0.00925 -0.01115
Er4 -0.00090 0.00098 -0.00095
Er5 0.00177 0.00061 -0.00100
Er6 -0.00223 -0.00007 -0.00255

Te3 moved by -0.01500 0.00000 -0.00003
Cl1 -0.00027 -0.00021 -0.00027
Cl2 -0.00063 -0.00083 0.00081
Cl3 -0.00040 -0.00044 0.00043
Cl4 -0.00013 -0.00004 0.00141
Cl5 0.00136 -0.00007 0.00003
Cl6 0.00016 -0.00161 -0.00220
Cl7 0.00358 0.00008 -0.00755
Cl8 -0.00022 0.00005 -0.00038
K1 -0.00159 -0.00225 -0.00216
K2 0.00042 -0.00059 -0.00014
Br1 0.00000 -0.00021 -0.00019
Br2 -0.00025 0.00306 -0.00127
Br3 -0.00054 0.00110 0.00012
Br4 -0.09385 -0.04521 0.04399
Br5 -0.00049 0.00095 0.00011
Br6 -0.00017 -0.00185 -0.00036
Br7 -0.00053 0.00030 0.00164
Br8 0.00045 -0.00009 0.00017
Br9 0.00065 -0.00067 0.00010
Br10 -0.00041 0.00006 0.00002
Br11 0.00069 0.00065 0.00097
Br12 -0.03564 0.00679 -0.04098
Br13 0.00058 -0.00042 -0.00150
Br14 0.00032 -0.00042 -0.00160
Br15 -0.00135 -0.00003 0.00203
Br16 0.00000 0.00040 0.00012
Br17 -0.00068 0.00055 0.00021
Br18 -0.00018 -0.00013 -0.00054
Br19 -0.00695 0.00145 -0.00110
Br20 -0.00019 -0.00124 0.00064
Br21 0.00093 0.00055 -0.00060
Br22 0.00089 -0.00093 -0.00101
Br23 -0.00090 0.00007 0.00107
Br24 0.00037 0.00074 0.00040
Br25 -0.00009 -0.00158 -0.00129
Br26 0.00035 -0.00002 -0.00047
Br27 0.00141 -0.00530 0.00124
Br28 -0.00107 -0.00192 0.00012
Br29 0.00041 0.00028 0.00019
Br30 -0.00025 0.00004 -0.00035
Br31 -0.00014 0.00131 0.00087
Br32 0.00015 -0.00094 0.00073
Br33 -0.00005 -0.00036 -0.00004
Br34 -0.03097 0.04111 0.01314
Br35 -0.00002 0.00019 0.00005
Br36 -0.00039 0.00074 -0.00011
Te1 -0.00093 0.00174 0.00059
Te2 -0.00188 -0.00026 0.00062
Te3 0.17355 -0.00119 -0.01572
Te4 0.00116 0.00091 -0.00104
Te5 0.00132 -0.00169 -0.00335
Te6 0.00282 -0.00124 0.00326
Er1 -0.00064 0.00036 0.00027
Er2 -0.00068 -0.00129 0.00200
Er3 -0.01316 0.00802 0.00889
Er4 0.00134 0.00170 0.00050
Er5 0.00101 -0.00023 -0.00120
Er6 0.00176 0.00004 -0.00133

Te3 moved by 0.00295 0.01471 0.00000
Cl1 -0.00025 0.00043 0.00185
Cl2 0.00001 -0.00100 0.00140
Cl3 -0.00060 -0.00043 0.00138
Cl4 -0.00013 0.00204 0.00512
Cl5 0.00049 0.00202 0.00202
Cl6 0.00088 0.00025 0.00054
Cl7 -0.00534 0.00246 0.01006
Cl8 -0.00006 -0.00057 0.00025
K1 0.00079 0.00123 0.00174
K2 0.00060 -0.00008 0.00098
Br1 0.00136 -0.00026 0.00202
Br2 -0.00106 0.00301 -0.00133
Br3 -0.00024 -0.00015 0.00009
Br4 0.06880 0.04872 -0.03664
Br5 -0.00096 0.00124 -0.00008
Br6 -0.00142 -0.00569 -0.00052
Br7 -0.00062 0.00064 0.00182
Br8 -0.00088 -0.00286 -0.00035
Br9 0.00100 -0.00153 0.00022
Br10 -0.00134 -0.00237 0.00009
Br11 -0.00057 0.00075 -0.00099
Br12 0.00072 0.01188 -0.00036
Br13 0.00068 -0.00042 -0.00173
Br14 0.00008 -0.00066 -0.00117
Br15 0.00027 0.00046 -0.00415
Br16 0.00133 -0.00075 -0.00044
Br17 -0.00058 0.00050 -0.00066
Br18 0.00121 -0.00058 -0.00599
Br19 -0.00009 0.00482 -0.00844
Br20 0.00013 -0.00034 -0.00257
Br21 0.00254 -0.00062 -0.00051
Br22 0.00006 -0.00142 -0.00119
Br23 -0.00183 -0.00162 -0.00022
Br24 0.00116 0.00014 -0.00227
Br25 0.00367 0.00248 0.00029
Br26 0.00030 -0.00081 -0.00168
Br27 -0.00326 0.01267 -0.00079
Br28 -0.00084 0.00087 -0.00186
Br29 0.00120 -0.00075 0.00015
Br30 -0.00056 -0.00032 -0.00040
Br31 -0.00057 0.00043 0.00050
Br32 0.00047 -0.00300 0.00108
Br33 0.00043 0.00151 -0.00068
Br34 -0.03731 0.09303 0.02583
Br35 -0.00031 -0.00148 -0.00018
Br36 -0.00032 0.00015 0.00049
Te1 -0.00033 0.01040 0.00003
Te2 -0.00127 0.00272 0.00126
Te3 -0.03484 -0.16749 0.00795
Te4 0.00298 -0.00314 0.00353
Te5 -0.00004 0.00178 0.00726
Te6 -0.00274 -0.00377 0.02057
Er1 0.00012 0.00586 0.00160
Er2 -0.00077 0.00030 0.00150
Er3 0.00658 -0.01133 -0.01311
Er4 0.00104 -0.00036 -0.00340
Er5 -0.00046 0.00217 -0.00356
Er6 0.00073 -0.00119 -0.00636

Te3 moved by -0.00295 -0.01471 0.00000
Cl1 -0.00007 -0.00091 -0.00008
Cl2 -0.00063 -0.00052 0.00027
Cl3 -0.00059 -0.00032 -0.00022
Cl4 -0.00025 -0.00067 -0.00231
Cl5 0.00092 -0.00059 -0.00076
Cl6 0.00041 -0.00353 -0.00241
Cl7 0.00269 -0.00444 -0.00756
Cl8 -0.00035 0.00049 -0.00046
K1 0.00011 -0.00039 -0.00259
K2 0.00022 -0.00104 -0.00144
Br1 -0.00016 0.00013 -0.00264
Br2 0.00003 0.00136 -0.00011
Br3 -0.00086 0.00238 0.00017
Br4 -0.06633 -0.04910 0.03563
Br5 -0.00015 0.00054 0.00000
Br6 0.00071 0.00215 0.00059
Br7 0.00008 -0.00004 0.00125
Br8 0.00167 0.00346 0.00062
Br9 0.00036 0.00026 0.00005
Br10 0.00036 0.00225 -0.00031
Br11 0.00029 0.00055 0.00106
Br12 -0.00067 -0.01264 0.00133
Br13 0.00045 -0.00042 -0.00120
Br14 0.00074 -0.00005 -0.00224
Br15 -0.00124 -0.00051 0.00688
Br16 -0.00060 0.00130 0.00120
Br17 -0.00088 0.00011 0.00098
Br18 -0.00188 0.00067 0.00743
Br19 -0.00081 -0.00364 0.00824
Br20 -0.00073 -0.00214 0.00373
Br21 -0.00073 0.00159 -0.00084
Br22 0.00180 -0.00041 -0.00070
Br23 -0.00022 0.00125 0.00193
Br24 -0.00025 0.00087 0.00390
Br25 -0.00478 -0.00459 -0.00043
Br26 -0.00200 0.00110 0.00107
Br27 0.00169 -0.01108 -0.00302
Br28 -0.00136 -0.00275 -0.00060
Br29 -0.00034 0.00127 0.00000
Br30 0.00006 0.00039 -0.00012
Br31 0.00033 0.00215 0.00126
Br32 -0.00054 0.00104 0.00016
Br33 -0.00064 -0.00221 0.00034
Br34 0.03446 -0.08855 -0.02375
Br35 0.00012 0.00145 0.00014
Br36 -0.00032 0.00128 -0.00060
Te1 -0.00144 -0.00779 0.00111
Te2 -0.00251 -0.00337 -0.00028
Te3 0.03775 0.16135 -0.00891
Te4 0.00208 0.00498 -0.00220
Te5 0.00330 -0.00264 -0.01172
Te6 0.00548 0.00493 -0.02122
Er1 -0.00064 -0.00488 -0.00014
Er2 -0.00075 -0.00274 0.00205
Er3 -0.00480 0.01023 0.01068
Er4 -0.00059 0.00302 0.00295
Er5 0.00324 -0.00180 0.00135
Er6 -0.00123 0.00120 0.00249

Te3 moved by 0.00295 0.00002 0.01471
Cl1 -0.00189 0.00320 0.00034
Cl2 -0.00044 0.00021 0.00028
Cl3 -0.00099 0.00024 -0.00052
Cl4 0.00159 0.00434 0.00097
Cl5 0.00179 0.00310 -0.00166
Cl6 -0.00050 0.00051 -0.00251
Cl7 -0.00364 0.00115 0.01021
Cl8 0.00021 0.00144 -0.00251
K1 0.00184 0.00496 -0.00350
K2 0.00054 -0.00024 0.00122
Br1 0.00002 0.00130 -0.00189
Br2 -0.00140 0.00309 -0.00044
Br3 -0.00062 0.00107 0.00001
Br4 -0.02745 -0.01933 0.02614
Br5 0.00017 0.00056 -0.00061
Br6 -0.00016 -0.00238 -0.00045
Br7 0.00115 0.00003 -0.00095
Br8 0.00065 -0.00029 0.00049
Br9 0.00013 -0.00065 -0.00044
Br10 -0.00083 0.00024 0.00103
Br11 -0.00227 0.00090 -0.00361
Br12 0.04913 -0.01188 0.09135
Br13 0.00111 -0.00026 -0.00298
Br14 -0.00024 -0.00043 -0.00006
Br15 -0.00067 -0.00094 -0.00012
Br16 0.00147 -0.00094 0.00027
Br17 -0.00244 -0.00175 -0.00069
Br18 -0.00010 -0.00049 -0.00336
Br19 0.00056 0.00210 0.00708
Br20 -0.00008 -0.00055 -0.00204
Br21 0.00155 0.00011 0.00009
Br22 0.00056 -0.00103 -0.00182
Br23 -0.00150 -0.00148 0.00050
Br24 0.00101 -0.00087 0.00024
Br25 -0.00329 -0.00289 -0.00108
Br26 -0.00069 -0.00160 -0.00048
Br27 -0.00802 0.01105 -0.00363
Br28 -0.00275 0.00039 -0.00523
Br29 0.00022 0.00024 0.00099
Br30 0.00021 0.00029 -0.00124
Br31 -0.00092 0.00124 0.00015
Br32 0.00090 -0.00161 0.00139
Br33 0.00027 0.00137 -0.00095
Br34 -0.00663 0.01667 0.01829
Br35 -0.00024 0.00072 0.00059
Br36 -0.00035 0.00257 -0.00164
Te1 -0.00162 0.00293 -0.00259
Te2 -0.00131 -0.00002 0.00380
Te3 -0.01338 0.00314 -0.15249
Te4 0.00419 -0.00135 0.01031
Te5 0.00014 0.00653 0.00227
Te6 0.00314 0.00789 0.01023
Er1 -0.00029 0.00089 -0.00102
Er2 -0.00080 -0.00270 0.00494
Er3 0.01194 -0.02033 0.00080
Er4 0.00000 -0.00039 0.00455
Er5 0.00247 -0.00345 -0.00077
Er6 -0.00142 -0.00660 0.00273

Te3 moved by -0.00295 -0.00002 -0.01471
Cl1 0.00156 -0.00365 0.00144
Cl2 -0.00019 -0.00173 0.00139
Cl3 -0.00020 -0.00099 0.00168
Cl4 -0.00196 -0.00289 0.00187
Cl5 -0.00038 -0.00164 0.00292
Cl6 0.00180 -0.00376 0.00065
Cl7 0.00099 -0.00306 -0.00756
Cl8 -0.00062 -0.00152 0.00229
K1 -0.00095 -0.00414 0.00271
K2 0.00028 -0.00088 -0.00168
Br1 0.00117 -0.00146 0.00125
Br2 0.00038 0.00127 -0.00099
Br3 -0.00048 0.00116 0.00025
Br4 0.02737 0.01825 -0.02533
Br5 -0.00127 0.00122 0.00053
Br6 -0.00056 -0.00118 0.00051
Br7 -0.00170 0.00056 0.00402
Br8 0.00013 0.00088 -0.00022
Br9 0.00123 -0.00061 0.00071
Br10 -0.00015 -0.00037 -0.00127
Br11 0.00197 0.00039 0.00365
Br12 -0.05325 0.01157 -0.09670
Br13 0.00002 -0.00058 0.00004
Br14 0.00105 -0.00028 -0.00334
Br15 -0.00030 0.00089 0.00289
Br16 -0.00073 0.00148 0.00050
Br17 0.00098 0.00237 0.00101
Br18 -0.00057 0.00059 0.00477
Br19 -0.00153 -0.00048 -0.00713
Br20 -0.00052 -0.00194 0.00320
Br21 0.00026 0.00085 -0.00143
Br22 0.00130 -0.00079 -0.00008
Br23 -0.00054 0.00112 0.00122
Br24 -0.00011 0.00189 0.00137
Br25 0.00220 0.00079 0.00092
Br26 -0.00101 0.00187 -0.00012
Br27 0.00662 -0.00911 0.00031
Br28 0.00055 -0.00228 0.00277
Br29 0.00063 0.00029 -0.00085
Br30 -0.00071 -0.00022 0.00073
Br31 0.00069 0.00133 0.00161
Br32 -0.00097 -0.00036 -0.00015
Br33 -0.00049 -0.00207 0.00061
Br34 0.00629 -0.01624 -0.01806
Br35 0.00006 -0.00077 -0.00063
Br36 -0.00030 -0.00113 0.00153
Te1 -0.00013 -0.00027 0.00372
Te2 -0.00246 -0.00062 -0.00281
Te3 0.02016 -0.00558 0.15707
Te4 0.00089 0.00319 -0.00894
Te5 0.00310 -0.00734 -0.00677
Te6 -0.00041 -0.00680 -0.01076
Er1 -0.00023 0.00010 0.00250
Er2 -0.00072 0.00025 -0.00138
Er3 -0.00991 0.01890 -0.00338
Er4 0.00044 0.00309 -0.00499
Er5 0.00031 0.00385 -0.00142
Er6 0.00091 0.00654 -0.00661

Te4 moved by 0.01500 0.00000 0.00003
Cl1 0.00016 -0.00018 0.00102
Cl2 0.00000 -0.00053 0.00243
Cl3 -0.00091 -0.00099 0.00088
Cl4 -0.00032 0.00066 0.00170
Cl5 0.00201 0.00074 0.00084
Cl6 -0.00021 -0.00059 0.00008
Cl7 -0.00114 -0.00103 0.00141
Cl8 -0.00048 0.00040 -0.00038
K1 0.00044 0.00041 -0.00048
K2 0.00171 -0.00279 0.00178
Br1 0.00000 -0.00063 0.00062
Br2 -0.00007 0.00200 0.00057
Br3 -0.00075 0.00114 0.00053
Br4 -0.00025 -0.00052 0.00002
Br5 0.09351 -0.04477 -0.04182
Br6 -0.00035 -0.00172 0.00005
Br7 -0.00333 0.00054 0.00959
Br8 0.00047 0.00032 0.00020
Br9 0.00060 -0.00097 0.00008
Br10 -0.00056 0.00012 0.00036
Br11 0.03373 0.00788 0.04084
Br12 -0.00076 -0.00032 -0.00047
Br13 0.00068 -0.00048 -0.00163
Br14 0.00037 -0.00034 -0.00159
Br15 -0.00059 -0.00020 0.00259
Br16 0.00042 0.00034 0.00031
Br17 -0.00041 0.00043 0.00029
Br18 0.00056 -0.00033 -0.00029
Br19 -0.00060 0.00086 -0.00014
Br20 0.00574 -0.00119 0.00166
Br21 0.00091 0.00050 -0.00057
Br22 0.00097 -0.00080 -0.00104
Br23 -0.00093 0.00000 0.00126
Br24 0.00028 0.00077 0.00052
Br25 -0.00174 -0.00132 0.00009
Br26 -0.00056 -0.00092 0.00099
Br27 -0.00067 -0.00040 -0.00336
Br28 -0.00380 -0.00774 -0.00464
Br29 0.00038 0.00030 0.00021
Br30 -0.00018 0.00010 -0.00043
Br31 -0.00031 0.00140 0.00076
Br32 0.00001 -0.00091 0.00066
Br33 0.03047 0.03967 -0.01293
Br34 -0.00022 0.00025 0.00013
Br35 -0.00004 0.00013 0.00018
Br36 -0.00039 0.00105 -0.00019
Te1 -0.00088 0.00121 0.00029
Te2 -0.00188 -0.00016 0.00057
Te3 0.00308 -0.00095 0.00110
Te4 -0.16768 0.00373 0.01483
Te5 -0.00047 -0.00185 -0.00559
Te6 0.00187 -0.00019 0.00141
Er1 -0.00033 0.00025 0.00032
Er2 -0.00035 -0.00165 0.00243
Er3 -0.00048 -0.00026 -0.00302
Er4 0.01324 0.01031 -0.01079
Er5 -0.00024 0.00005 -0.00232
Er6 0.00028 -0.00085 -0.00193

Te4 moved by -0.01500 0.00000 -0.00003
Cl1 -0.00049 -0.00031 0.00076
Cl2 -0.00064 -0.00102 -0.00080
Cl3 -0.00027 0.00023 0.00028
Cl4 -0.00005 0.00074 0.00115
Cl5 -0.00059 0.00071 0.00045
Cl6 0.00149 -0.00270 -0.00194
Cl7 -0.00139 -0.00085 0.00113
Cl8 0.00007 -0.00049 0.00017
K1 0.00047 0.00044 -0.00032
K2 -0.00089 0.00170 -0.00231
Br1 0.00121 0.00048 -0.00129
Br2 -0.00097 0.00236 -0.00203
Br3 -0.00032 0.00106 -0.00027
Br4 -0.00001 -0.00059 0.00042
Br5 -0.08945 0.04339 0.03892
Br6 -0.00039 -0.00186 0.00002
Br7 0.00230 0.00022 -0.00653
Br8 0.00031 0.00027 0.00006
Br9 0.00076 -0.00031 0.00020
Br10 -0.00042 -0.00026 -0.00061
Br11 -0.03456 -0.00665 -0.04245
Br12 0.00056 -0.00038 0.00104
Br13 0.00046 -0.00037 -0.00128
Br14 0.00045 -0.00038 -0.00183
Br15 -0.00036 0.00017 0.00012
Br16 0.00030 0.00021 0.00045
Br17 -0.00104 0.00019 0.00003
Br18 -0.00124 0.00044 0.00171
Br19 -0.00043 0.00099 0.00028
Br20 -0.00631 -0.00115 -0.00060
Br21 0.00090 0.00046 -0.00078
Br22 0.00088 -0.00103 -0.00085
Br23 -0.00111 -0.00035 0.00044
Br24 0.00061 0.00027 0.00110
Br25 0.00066 -0.00077 -0.00026
Br26 -0.00117 0.00121 -0.00157
Br27 -0.00103 0.00200 -0.00060
Br28 0.00180 0.00585 0.00235
Br29 0.00048 0.00022 -0.00008
Br30 -0.00033 -0.00004 -0.00008
Br31 0.00008 0.00117 0.00101
Br32 -0.00008 -0.00106 0.00058
Br33 -0.03090 -0.04159 0.01304
Br34 -0.00015 0.00030 0.00034
Br35 -0.00015 -0.00019 -0.00023
Br36 -0.00025 0.00037 0.00009
Te1 -0.00087 0.00146 0.00087
Te2 -0.00191 -0.00044 0.00039
Te3 0.00033 -0.00132 -0.00176
Te4 0.16872 0.00226 -0.00965
Te5 0.00373 0.00098 0.00123
Te6 0.00086 0.00131 -0.00201
Er1 -0.00018 0.00077 0.00117
Er2 -0.00117 -0.00077 0.00110
Er3 0.00235 -0.00098 0.00050
Er4 -0.01295 -0.00765 0.01057
Er5 0.00306 0.00038 0.00016
Er6 -0.00078 0.00087 -0.00198

Te4 moved by 0.00295 0.01471 0.00000
Cl1 -0.00046 -0.00054 0.00033
Cl2 -0.00027 -0.00028 0.00028
Cl3 -0.00042 0.00015 -0.00287
Cl4 -0.00020 0.00064 0.00066
Cl5 0.00035 0.00022 -0.00215
Cl6 0.00096 -0.00079 -0.00083
Cl7 -0.00080 -0.00059 0.00077
Cl8 0.00053 -0.00279 -0.00064
K1 0.00027 0.00077 -0.00156
K2 0.00094 -0.00019 -0.00169
Br1 0.00069 0.00053 -0.00153
Br2 -0.00074 0.00368 -0.00193
Br3 0.00053 -0.00300 0.00072
Br4 0.00017 -0.00025 0.00025
Br5 -0.02939 0.03145 0.01687
Br6 -0.00067 -0.00305 0.00004
Br7 0.00103 0.00353 -0.00365
Br8 0.00007 -0.00064 0.00004
Br9 0.00201 -0.00411 0.00060
Br10 -0.00078 -0.00077 -0.00006
Br11 0.01319 0.01601 0.01723
Br12 -0.00007 -0.00030 0.00085
Br13 0.00086 -0.00073 -0.00188
Br14 0.00030 -0.00036 -0.00143
Br15 -0.00222 -0.00059 0.00815
Br16 0.00012 0.00058 0.00108
Br17 -0.00154 -0.00058 0.00108
Br18 -0.00074 0.00060 0.00625
Br19 -0.00101 0.00192 0.00322
Br20 0.00217 0.00309 0.00943
Br21 0.00179 0.00000 -0.00043
Br22 -0.00065 -0.00197 -0.00111
Br23 -0.00164 -0.00037 0.00416
Br24 0.00122 -0.00073 0.00178
Br25 -0.00183 -0.00182 0.00140
Br26 -0.00509 0.00355 0.00003
Br27 -0.00121 0.00226 -0.00192
Br28 0.00075 0.00798 -0.00341
Br29 0.00077 -0.00014 0.00028
Br30 -0.00103 -0.00094 -0.00036
Br31 -0.00064 -0.00068 0.00034
Br32 0.00041 -0.00185 0.00098
Br33 0.04588 0.10239 -0.02892
Br34 -0.00070 0.00208 0.00064
Br35 -0.00014 -0.00065 -0.00043
Br36 -0.00010 -0.00060 -0.00002
Te1 -0.00148 0.00439 -0.00017
Te2 -0.00268 0.00921 0.00084
Te3 0.00198 -0.00516 -0.00234
Te4 -0.02856 -0.15857 -0.00122
Te5 0.00522 -0.00569 -0.02436
Te6 0.00283 0.00202 -0.00966
Er1 -0.00023 0.00225 0.00092
Er2 -0.00086 0.00433 0.00126
Er3 -0.00008 -0.00210 0.00206
Er4 -0.00023 -0.00446 0.00830
Er5 -0.00012 -0.00044 0.00251
Er6 0.00155 0.00208 0.00123

Te4 moved by -0.00295 -0.01471 0.00000
Cl1 0.00014 0.00006 0.00145
Cl2 -0.00035 -0.00123 0.00140
Cl3 -0.00079 -0.00086 0.00399
Cl4 -0.00017 0.00076 0.00219
Cl5 0.00106 0.00121 0.00345
Cl6 0.00034 -0.00251 -0.00104
Cl7 -0.00173 -0.00130 0.00177
Cl8 -0.00094 0.00270 0.00044
K1 0.00064 0.00008 0.00076
K2 -0.00011 -0.00093 0.00122
Br1 0.00050 -0.00065 0.00090
Br2 -0.00027 0.00068 0.00050
Br3 -0.00161 0.00519 -0.00046
Br4 -0.00043 -0.00087 0.00019
Br5 0.02855 -0.02942 -0.01706
Br6 -0.00006 -0.00053 0.00003
Br7 -0.00163 -0.00290 0.00672
Br8 0.00072 0.00123 0.00023
Br9 -0.00064 0.00285 -0.00032
Br10 -0.00021 0.00064 -0.00017
Br11 -0.01327 -0.01449 -0.01689
Br12 -0.00012 -0.00040 -0.00026
Br13 0.00028 -0.00012 -0.00106
Br14 0.00052 -0.00035 -0.00198
Br15 0.00125 0.00055 -0.00540
Br16 0.00061 -0.00003 -0.00032
Br17 0.00008 0.00120 -0.00076
Br18 0.00006 -0.00050 -0.00483
Br19 -0.00002 -0.00007 -0.00308
Br20 -0.00259 -0.00475 -0.00868
Br21 0.00002 0.00096 -0.00091
Br22 0.00250 0.00014 -0.00078
Br23 -0.00039 0.00004 -0.00244
Br24 -0.00032 0.00177 -0.00016
Br25 0.00076 -0.00026 -0.00160
Br26 0.00335 -0.00324 -0.00060
Br27 -0.00048 -0.00066 -0.00204
Br28 -0.00287 -0.00982 0.00103
Br29 0.00009 0.00066 -0.00014
Br30 0.00053 0.00100 -0.00015
Br31 0.00040 0.00324 0.00142
Br32 -0.00048 -0.00012 0.00026
Br33 -0.04955 -0.10936 0.03110
Br34 0.00033 -0.00152 -0.00017
Br35 -0.00005 0.00061 0.00039
Br36 -0.00054 0.00202 -0.00007
Te1 -0.00027 -0.00172 0.00130
Te2 -0.00109 -0.00981 0.00015
Te3 0.00142 0.00288 0.00164
Te4 0.03642 0.16533 0.00029
Te5 -0.00194 0.00479 0.01981
Te6 -0.00012 -0.00089 0.00907
Er1 -0.00029 -0.00125 0.00055
Er2 -0.00067 -0.00675 0.00227
Er3 0.00196 0.00089 -0.00458
Er4 0.00065 0.00701 -0.00876
Er5 0.00290 0.00081 -0.00468
Er6 -0.00206 -0.00205 -0.00516

Te4 moved by 0.00295 0.00002 0.01471
Cl1 -0.00021 -0.00135 0.00046
Cl2 -0.00206 -0.00389 0.00043
Cl3 0.00126 -0.00388 -0.00014
Cl4 -0.00063 0.00001 0.00027
Cl5 0.00032 -0.00126 -0.00111
Cl6 -0.00044 -0.00330 -0.00144
Cl7 0.00004 -0.00084 -0.00130
Cl8 -0.00044 -0.00054 0.00137
K1 0.00055 0.00022 0.00102
K2 0.00147 -0.00430 -0.00323
Br1 0.00153 -0.00218 -0.00234
Br2 -0.00180 0.00035 -0.00183
Br3 -0.00035 0.00166 -0.00027
Br4 0.00052 -0.00034 -0.00027
Br5 -0.02469 0.01797 0.02342
Br6 -0.00048 -0.00186 -0.00007
Br7 -0.00212 -0.00189 0.00875
Br8 -0.00016 0.00020 -0.00041
Br9 0.00090 0.00000 0.00049
Br10 0.00005 -0.00125 -0.00232
Br11 0.04955 0.01287 0.09544
Br12 -0.00201 -0.00057 -0.00318
Br13 -0.00002 -0.00041 0.00004
Br14 0.00092 -0.00047 -0.00315
Br15 -0.00026 0.00035 -0.00217
Br16 -0.00160 0.00247 -0.00049
Br17 0.00029 0.00144 -0.00002
Br18 -0.00060 0.00095 -0.00082
Br19 -0.00026 0.00014 -0.00255
Br20 0.00084 -0.00222 0.00758
Br21 0.00058 0.00055 -0.00152
Br22 0.00149 -0.00057 -0.00023
Br23 -0.00039 0.00135 0.00041
Br24 0.00002 0.00171 0.00048
Br25 -0.00033 0.00031 -0.00027
Br26 -0.00360 0.00210 -0.00108
Br27 -0.00272 -0.00063 -0.00601
Br28 -0.00836 -0.01183 -0.00328
Br29 0.00085 0.00004 -0.00086
Br30 -0.00047 0.00001 0.00062
Br31 0.00075 0.00184 0.00164
Br32 -0.00079 -0.00098 -0.00005
Br33 -0.00636 -0.01665 0.01768
Br34 0.00014 -0.00134 -0.00048
Br35 -0.00007 -0.00173 -0.00150
Br36 -0.00042 -0.00012 0.00063
Te1 -0.00027 0.00126 0.00369
Te2 -0.00251 -0.00184 -0.00243
Te3 0.00364 0.00141 0.00924
Te4 -0.01646 -0.00231 -0.15147
Te5 0.00353 -0.00853 0.00786
Te6 0.00004 -0.00571 0.00424
Er1 -0.00029 0.00180 0.00357
Er2 -0.00082 -0.00141 -0.00017
Er3 0.00063 0.00156 0.00371
Er4 0.01091 0.02095 0.00224
Er5 0.00023 0.00602 0.00291
Er6 0.00090 0.00462 -0.00174

Te4 moved by -0.00295 -0.00002 -0.01471
Cl1 -0.00012 0.00087 0.00132
Cl2 0.00143 0.00234 0.00125
Cl3 -0.00244 0.00308 0.00130
Cl4 0.00026 0.00140 0.00257
Cl5 0.00109 0.00272 0.00239
Cl6 0.00174 0.00002 -0.00043
Cl7 -0.00257 -0.00104 0.00385
Cl8 0.00003 0.00045 -0.00159
K1 0.00035 0.00062 -0.00183
K2 -0.00067 0.00321 0.00278
Br1 -0.00033 0.00202 0.00170
Br2 0.00078 0.00398 0.00040
Br3 -0.00073 0.00055 0.00053
Br4 -0.00078 -0.00077 0.00071
Br5 0.02365 -0.01617 -0.02312
Br6 -0.00026 -0.00171 0.00013
Br7 0.00147 0.00249 -0.00559
Br8 0.00094 0.00039 0.00068
Br9 0.00046 -0.00127 -0.00021
Br10 -0.00104 0.00111 0.00208
Br11 -0.05383 -0.01200 -0.10175
Br12 0.00180 -0.00012 0.00373
Br13 0.00115 -0.00043 -0.00296
Br14 -0.00010 -0.00024 -0.00027
Br15 -0.00070 -0.00039 0.00488
Br16 0.00233 -0.00192 0.00125
Br17 -0.00174 -0.00081 0.00035
Br18 -0.00009 -0.00084 0.00229
Br19 -0.00076 0.00172 0.00270
Br20 -0.00141 -0.00004 -0.00659
Br21 0.00123 0.00042 0.00017
Br22 0.00036 -0.00125 -0.00166
Br23 -0.00165 -0.00170 0.00128
Br24 0.00088 -0.00067 0.00115
Br25 -0.00074 -0.00238 0.00009
Br26 0.00190 -0.00181 0.00049
Br27 0.00102 0.00224 0.00206
Br28 0.00639 0.00963 0.00140
Br29 0.00001 0.00048 0.00100
Br30 -0.00004 0.00005 -0.00113
Br31 -0.00099 0.00073 0.00013
Br32 0.00072 -0.00100 0.00129
Br33 0.00616 0.01608 -0.01826
Br34 -0.00051 0.00189 0.00095
Br35 -0.00012 0.00167 0.00146
Br36 -0.00022 0.00155 -0.00074
Te1 -0.00148 0.00141 -0.00254
Te2 -0.00127 0.00121 0.00340
Te3 -0.00022 -0.00370 -0.00989
Te4 0.02512 0.00429 0.15852
Te5 -0.00027 0.00771 -0.01224
Te6 0.00266 0.00679 -0.00487
Er1 -0.00023 -0.00079 -0.00209
Er2 -0.00070 -0.00101 0.00371
Er3 0.00125 -0.00282 -0.00622
Er4 -0.01031 -0.01805 -0.00276
Er5 0.00254 -0.00557 -0.00509
Er6 -0.00140 -0.00463 -0.00216

Te5 moved by 0.01500 0.00000 0.00003
Cl1 0.00015 0.00094 0.00119
Cl2 -0.00054 -0.00122 0.00062
Cl3 -0.00040 -0.00068 0.00088
Cl4 -0.00003 0.00111 0.00187
Cl5 0.00089 0.00109 0.00066
Cl6 0.00019 0.00186 -0.00062
Cl7 -0.00128 -0.00057 0.00191
Cl8 -0.00023 0.00087 -0.00060
K1 0.00050 -0.00013 -0.00037
K2 0.00827 0.00413 -0.00165
Br1 0.00087 -0.00040 -0.00046
Br2 -0.00066 0.00173 -0.00077
Br3 -0.00070 0.00175 0.00035
Br4 -0.00040 -0.00034 0.00038
Br5 0.00073 -0.00015 -0.00101
Br6 0.00024 -0.00056 -0.00019
Br7 0.00065 -0.00036 0.00111
Br8 0.00006 0.00139 -0.00037
Br9 0.00052 -0.00026 0.00012
Br10 -0.00041 -0.00024 -0.00126
Br11 0.00162 -0.00098 -0.00051
Br12 0.00014 -0.00011 0.00099
Br13 0.00045 -0.00043 -0.00134
Br14 0.00142 -0.00047 -0.00413
Br15 0.01455 -0.00060 -0.01532
Br16 0.03274 -0.02493 0.00953
Br17 -0.00049 0.00058 0.00014
Br18 -0.00029 0.00005 0.00052
Br19 -0.00054 0.00146 0.00025
Br20 0.00615 -0.00433 0.00596
Br21 0.00124 0.00045 -0.00082
Br22 0.00082 -0.00091 -0.00097
Br23 0.03577 0.04768 0.00692
Br24 0.00025 0.00088 0.00083
Br25 -0.00031 -0.00080 -0.00009
Br26 0.05406 -0.02931 0.00014
Br27 0.00059 0.00018 -0.00101
Br28 -0.00166 -0.00136 -0.00208
Br29 0.00076 0.00028 -0.00062
Br30 0.00036 0.00048 0.00041
Br31 -0.00098 0.00122 0.00068
Br32 -0.00034 -0.00075 0.00024
Br33 0.00009 -0.00084 -0.00018
Br34 -0.00045 0.00146 -0.00028
Br35 -0.00008 -0.00039 -0.00056
Br36 -0.00040 0.00155 -0.00029
Te1 -0.00335 -0.00081 0.00414
Te2 -0.00030 -0.00124 0.00001
Te3 0.00203 -0.00290 -0.00192
Te4 0.00043 0.00498 0.00306
Te5 -0.15347 0.00474 -0.00401
Te6 0.00113 -0.00029 -0.00015
Er1 0.00067 0.00041 0.00190
Er2 -0.00159 -0.00226 0.00191
Er3 -0.00150 -0.00330 -0.00319
Er4 0.00006 0.00281 0.00034
Er5 0.00131 0.00148 -0.00045
Er6 0.00074 -0.00363 -0.00188

Te5 moved by -0.01500 0.00000 -0.00003
Cl1 -0.00047 -0.00141 0.00058
Cl2 -0.00009 -0.00031 0.00104
Cl3 -0.00078 -0.00007 0.00028
Cl4 -0.00034 0.00030 0.00098
Cl5 0.00052 0.00035 0.00062
Cl6 0.00110 -0.00509 -0.00123
Cl7 -0.00125 -0.00131 0.00064
Cl8 -0.00019 -0.00095 0.00039
K1 0.00041 0.00098 -0.00044
K2 -0.00744 -0.00520 0.00128
Br1 0.00033 0.00026 -0.00018
Br2 -0.00036 0.00262 -0.00066
Br3 -0.00039 0.00047 -0.00009
Br4 0.00012 -0.00077 0.00006
Br5 -0.00181 0.00194 0.00092
Br6 -0.00097 -0.00301 0.00025
Br7 -0.00120 0.00096 0.00195
Br8 0.00073 -0.00081 0.00065
Br9 0.00084 -0.00100 0.00015
Br10 -0.00058 0.00012 0.00102
Br11 -0.00196 0.00230 0.00054
Br12 -0.00033 -0.00058 -0.00040
Br13 0.00069 -0.00041 -0.00159
Br14 -0.00061 -0.00026 0.00073
Br15 -0.01567 0.00056 0.01842
Br16 -0.03441 0.02727 -0.00908
Br17 -0.00096 0.00004 0.00018
Br18 -0.00038 0.00004 0.00092
Br19 -0.00048 0.00039 -0.00011
Br20 -0.00680 0.00180 -0.00481
Br21 0.00057 0.00052 -0.00052
Br22 0.00104 -0.00091 -0.00093
Br23 -0.03724 -0.04621 -0.00492
Br24 0.00065 0.00016 0.00080
Br25 -0.00078 -0.00128 -0.00009
Br26 -0.05270 0.02762 -0.00043
Br27 -0.00226 0.00142 -0.00294
Br28 -0.00053 -0.00052 -0.00038
Br29 0.00010 0.00024 0.00076
Br30 -0.00087 -0.00042 -0.00093
Br31 0.00075 0.00135 0.00109
Br32 0.00027 -0.00122 0.00100
Br33 -0.00031 0.00012 -0.00017
Br34 0.00006 -0.00088 0.00077
Br35 -0.00011 0.00035 0.00052
Br36 -0.00025 -0.00011 0.00019
Te1 0.00162 0.00346 -0.00301
Te2 -0.00348 0.00061 0.00098
Te3 0.00141 0.00060 0.00121
Te4 0.00465 -0.00309 -0.00169
Te5 0.15570 -0.00726 -0.00117
Te6 0.00160 0.00140 -0.00045
Er1 -0.00119 0.00058 -0.00043
Er2 0.00007 -0.00018 0.00163
Er3 0.00333 0.00205 0.00065
Er4 0.00036 -0.00013 -0.00078
Er5 0.00148 -0.00108 -0.00173
Er6 -0.00122 0.00360 -0.00203

Te5 moved by 0.00295 0.01471 0.00000
Cl1 0.00044 -0.00242 0.00108
Cl2 -0.00007 0.00023 0.00093
Cl3 -0.00100 0.00023 0.00121
Cl4 -0.00115 -0.00121 0.00161
Cl5 -0.00006 -0.00063 0.00107
Cl6 0.00131 -0.00391 -0.00081
Cl7 -0.00079 -0.00179 0.00048
Cl8 0.00001 -0.00222 0.00081
K1 0.00043 0.00147 -0.00034
K2 0.00171 -0.00758 0.00391
Br1 0.00025 0.00043 -0.00003
Br2 -0.00031 0.00288 -0.00066
Br3 -0.00047 0.00098 -0.00029
Br4 0.00052 -0.00021 -0.00028
Br5 -0.00081 0.00151 0.00082
Br6 -0.00073 -0.00316 0.00027
Br7 -0.00115 0.00130 0.00213
Br8 0.00053 -0.00008 0.00053
Br9 0.00042 -0.00144 -0.00003
Br10 0.00010 0.00142 -0.00049
Br11 0.00109 0.00218 0.00398
Br12 -0.00082 -0.00037 -0.00172
Br13 0.00082 -0.00038 -0.00263
Br14 -0.00017 0.00007 -0.00010
Br15 0.00158 0.01092 -0.00921
Br16 -0.02493 0.03174 -0.00715
Br17 -0.00134 -0.00040 0.00008
Br18 -0.00033 -0.00005 0.00058
Br19 -0.00029 -0.00026 -0.00074
Br20 0.00061 0.00681 0.00680
Br21 0.00227 0.00033 0.00038
Br22 -0.00038 -0.00173 -0.00143
Br23 0.05747 0.11241 0.01116
Br24 0.00083 -0.00031 0.00072
Br25 -0.00132 -0.00172 -0.00014
Br26 -0.01135 0.01593 0.00004
Br27 -0.00106 -0.00371 -0.00542
Br28 -0.00010 -0.00054 0.00016
Br29 0.00014 0.00037 0.00102
Br30 -0.00052 -0.00065 -0.00141
Br31 -0.00185 -0.00061 0.00019
Br32 0.00116 -0.00147 0.00159
Br33 0.00033 0.00033 0.00067
Br34 0.00016 -0.00062 0.00012
Br35 -0.00003 0.00105 0.00080
Br36 0.00013 -0.00152 0.00050
Te1 -0.00238 0.00464 -0.00333
Te2 0.00089 0.00113 0.00420
Te3 0.00298 0.00050 0.00600
Te4 0.00076 -0.00323 -0.00669
Te5 -0.02503 -0.17037 -0.00232
Te6 0.00218 0.00277 0.00039
Er1 -0.00026 -0.00167 -0.00209
Er2 -0.00054 0.00330 0.00156
Er3 -0.00093 0.00637 -0.00181
Er4 -0.00011 -0.00080 -0.00137
Er5 0.00158 -0.00218 -0.00182
Er6 -0.00041 0.00594 -0.00351

Te5 moved by -0.00295 -0.01471 0.00000
Cl1 -0.00076 0.00195 0.00069
Cl2 -0.00055 -0.00176 0.00073
Cl3 -0.00019 -0.00098 -0.00005
Cl4 0.00078 0.00264 0.00123
Cl5 0.00148 0.00207 0.00020
Cl6 -0.00002 0.00064 -0.00105
Cl7 -0.00175 -0.00010 0.00209
Cl8 -0.00042 0.00214 -0.00103
K1 0.00048 -0.00062 -0.00047
K2 -0.00086 0.00643 -0.00436
Br1 0.00096 -0.00056 -0.00060
Br2 -0.00071 0.00147 -0.00076
Br3 -0.00062 0.00124 0.00055
Br4 -0.00080 -0.00090 0.00073
Br5 -0.00030 0.00028 -0.00091
Br6 0.00001 -0.00041 -0.00020
Br7 0.00061 -0.00070 0.00094
Br8 0.00026 0.00069 -0.00026
Br9 0.00093 0.00018 0.00030
Br10 -0.00108 -0.00153 0.00025
Br11 -0.00142 -0.00089 -0.00391
Br12 0.00063 -0.00033 0.00232
Br13 0.00032 -0.00046 -0.00030
Br14 0.00098 -0.00078 -0.00330
Br15 -0.00260 -0.01100 0.01248
Br16 0.02506 -0.03117 0.00787
Br17 -0.00011 0.00102 0.00024
Br18 -0.00034 0.00014 0.00086
Br19 -0.00073 0.00211 0.00088
Br20 -0.00126 -0.00938 -0.00573
Br21 -0.00045 0.00063 -0.00170
Br22 0.00223 -0.00009 -0.00046
Br23 -0.05511 -0.10559 -0.00819
Br24 0.00007 0.00135 0.00090
Br25 0.00023 -0.00037 -0.00003
Br26 0.00992 -0.01557 -0.00057
Br27 -0.00064 0.00536 0.00150
Br28 -0.00209 -0.00135 -0.00262
Br29 0.00071 0.00015 -0.00088
Br30 0.00002 0.00071 0.00089
Br31 0.00161 0.00317 0.00157
Br32 -0.00123 -0.00050 -0.00035
Br33 -0.00056 -0.00106 -0.00101
Br34 -0.00053 0.00115 0.00036
Br35 -0.00015 -0.00108 -0.00084
Br36 -0.00078 0.00295 -0.00061
Te1 0.00061 -0.00199 0.00445
Te2 -0.00466 -0.00177 -0.00320
Te3 0.00040 -0.00273 -0.00675
Te4 0.00433 0.00510 0.00805
Te5 0.02429 0.16243 -0.00393
Te6 0.00055 -0.00166 -0.00099
Er1 -0.00026 0.00264 0.00355
Er2 -0.00097 -0.00573 0.00198
Er3 0.00284 -0.00767 -0.00070
Er4 0.00053 0.00348 0.00092
Er5 0.00121 0.00258 -0.00036
Er6 -0.00008 -0.00596 -0.00039

Te5 moved by 0.00295 0.00002 0.01471
Cl1 0.00082 -0.00035 0.00197
Cl2 -0.00172 -0.00172 -0.00117
Cl3 0.00064 -0.00090 -0.00470
Cl4 -0.00065 0.00000 0.00284
Cl5 0.00049 0.00075 0.00287
Cl6 0.00135 -0.00007 0.00067
Cl7 -0.00212 -0.00176 0.00272
Cl8 -0.00035 0.00010 0.00086
K1 0.00054 0.00045 0.00057
K2 0.00268 0.00353 -0.00220
Br1 0.00129 -0.00054 -0.00342
Br2 -0.00172 0.00198 -0.00263
Br3 -0.00036 -0.00069 0.00094
Br4 -0.00092 -0.00164 0.00102
Br5 -0.00168 0.00200 -0.00027
Br6 0.00001 -0.00010 0.00000
Br7 0.00147 -0.00005 -0.00249
Br8 0.00033 0.00248 -0.00013
Br9 0.00162 -0.00151 0.00055
Br10 0.00116 0.00033 -0.00343
Br11 0.00086 0.00185 -0.00141
Br12 -0.00073 -0.00091 -0.00105
Br13 0.00111 -0.00067 -0.00209
Br14 0.00016 -0.00035 -0.00137
Br15 -0.01041 -0.00743 0.10912
Br16 0.01206 -0.01067 0.01695
Br17 -0.00065 0.00035 -0.00047
Br18 0.00026 -0.00019 -0.00276
Br19 0.00001 -0.00139 -0.00367
Br20 0.00516 0.01008 0.00755
Br21 -0.00042 0.00140 -0.00192
Br22 0.00044 -0.00125 -0.00085
Br23 0.01269 0.01912 0.01293
Br24 0.00013 0.00099 0.00013
Br25 -0.00078 -0.00103 -0.00090
Br26 0.01183 -0.00722 0.01062
Br27 0.00078 -0.00296 -0.00048
Br28 -0.00291 -0.00111 -0.00482
Br29 -0.00013 0.00086 -0.00080
Br30 -0.00007 0.00005 0.00042
Br31 0.00006 0.00138 0.00149
Br32 -0.00054 -0.00008 0.00002
Br33 0.00270 0.00720 -0.00179
Br34 -0.00144 -0.00304 -0.00094
Br35 0.00048 -0.00061 -0.00244
Br36 -0.00051 0.00060 0.00097
Te1 0.00014 -0.00351 0.00099
Te2 -0.00282 0.00361 0.00075
Te3 0.00287 0.00776 0.00364
Te4 -0.00126 -0.01978 0.01190
Te5 -0.03043 0.00135 -0.16050
Te6 0.00145 -0.00034 0.00689
Er1 -0.00017 -0.00251 0.00483
Er2 -0.00146 -0.00115 0.00006
Er3 -0.00195 0.00210 -0.00711
Er4 0.00110 0.00369 0.00898
Er5 -0.00052 0.00265 0.00841
Er6 0.00000 -0.00113 -0.00581

Te5 moved by -0.00295 -0.00002 -0.01471
Cl1 -0.00114 -0.00013 -0.00020
Cl2 0.00109 0.00018 0.00283
Cl3 -0.00182 0.00015 0.00584
Cl4 0.00028 0.00141 0.00000
Cl5 0.00092 0.00069 -0.00158
Cl6 -0.00006 -0.00320 -0.00253
Cl7 -0.00041 -0.00012 -0.00017
Cl8 -0.00006 -0.00018 -0.00107
K1 0.00037 0.00040 -0.00137
K2 -0.00183 -0.00461 0.00168
Br1 -0.00008 0.00040 0.00278
Br2 0.00069 0.00237 0.00120
Br3 -0.00072 0.00287 -0.00068
Br4 0.00066 0.00054 -0.00058
Br5 0.00056 -0.00020 0.00019
Br6 -0.00074 -0.00348 0.00006
Br7 -0.00201 0.00064 0.00555
Br8 0.00046 -0.00191 0.00040
Br9 -0.00025 0.00024 -0.00027
Br10 -0.00212 -0.00044 0.00316
Br11 -0.00114 -0.00052 0.00149
Br12 0.00053 0.00022 0.00163
Br13 0.00002 -0.00018 -0.00083
Br14 0.00067 -0.00037 -0.00206
Br15 0.01073 0.00772 -0.11392
Br16 -0.01145 0.01131 -0.01605
Br17 -0.00080 0.00027 0.00079
Br18 -0.00092 0.00029 0.00418
Br19 -0.00104 0.00324 0.00381
Br20 -0.00564 -0.01238 -0.00500
Br21 0.00224 -0.00046 0.00060
Br22 0.00141 -0.00057 -0.00104
Br23 -0.01475 -0.01949 -0.01141
Br24 0.00076 0.00006 0.00150
Br25 -0.00030 -0.00106 0.00072
Br26 -0.01347 0.00747 -0.01125
Br27 -0.00247 0.00458 -0.00350
Br28 0.00071 -0.00077 0.00235
Br29 0.00099 -0.00034 0.00093
Br30 -0.00044 0.00002 -0.00092
Br31 -0.00029 0.00119 0.00028
Br32 0.00046 -0.00189 0.00122
Br33 -0.00292 -0.00788 0.00146
Br34 0.00101 0.00367 0.00145
Br35 -0.00066 0.00056 0.00240
Br36 -0.00014 0.00084 -0.00107
Te1 -0.00190 0.00619 0.00018
Te2 -0.00098 -0.00422 0.00021
Te3 0.00056 -0.01009 -0.00433
Te4 0.00630 0.02147 -0.01051
Te5 0.03233 -0.00271 0.16230
Te6 0.00127 0.00144 -0.00747
Er1 -0.00035 0.00351 -0.00337
Er2 -0.00006 -0.00129 0.00346
Er3 0.00381 -0.00334 0.00459
Er4 -0.00067 -0.00100 -0.00940
Er5 0.00330 -0.00223 -0.01057
Er6 -0.00049 0.00112 0.00188

Te6 moved by 0.01500 0.00000 0.00003
Cl1 -0.00038 0.00022 0.00072
Cl2 0.00005 -0.00202 0.00123
Cl3 -0.00045 -0.00081 0.00106
Cl4 -0.00002 0.00102 0.00175
Cl5 0.00101 0.00113 0.00054
Cl6 0.00047 -0.00116 -0.00099
Cl7 -0.00056 -0.00030 0.00095
Cl8 -0.00008 0.00026 -0.00105
K1 0.00786 -0.00428 -0.00139
K2 0.00046 -0.00002 -0.00020
Br1 0.00071 -0.00039 -0.00033
Br2 -0.00057 -0.00098 -0.00028
Br3 0.00006 -0.00010 -0.00014
Br4 0.00090 0.00043 -0.00052
Br5 -0.00087 0.00077 0.00017
Br6 -0.00053 -0.00245 0.00025
Br7 -0.00036 0.00006 0.00218
Br8 0.00023 -0.00015 0.00012
Br9 0.00049 -0.00152 -0.00031
Br10 -0.00050 -0.00108 -0.00067
Br11 0.00002 0.00044 0.00066
Br12 0.00167 0.00152 0.00014
Br13 0.00159 -0.00014 -0.00393
Br14 0.00023 -0.00033 -0.00151
Br15 -0.00044 -0.00005 0.00118
Br16 0.00059 0.00001 0.00037
Br17 0.03334 0.02682 0.00805
Br18 0.01357 0.00068 -0.01346
Br19 0.00581 0.00396 0.00543
Br20 -0.00032 -0.00171 0.00072
Br21 0.00084 0.00044 -0.00070
Br22 0.00123 -0.00092 -0.00102
Br23 -0.00122 -0.00055 0.00087
Br24 0.03850 -0.04901 0.00705
Br25 0.05426 0.02816 -0.00162
Br26 -0.00064 -0.00010 -0.00032
Br27 -0.00151 0.00122 -0.00289
Br28 0.00012 -0.00029 -0.00040
Br29 0.00122 -0.00036 0.00102
Br30 0.00012 0.00005 -0.00093
Br31 -0.00042 0.00106 0.00051
Br32 -0.00097 -0.00089 0.00034
Br33 -0.00043 -0.00141 -0.00060
Br34 -0.00002 0.00071 0.00016
Br35 -0.00016 -0.00101 -0.00037
Br36 -0.00030 0.00104 -0.00055
Te1 0.00091 0.00232 -0.00022
Te2 -0.00426 0.00153 0.00419
Te3 0.00025 -0.00502 0.00181
Te4 0.00306 0.00231 -0.00077
Te5 0.00140 0.00046 -0.00207
Te6 -0.15530 -0.00418 -0.00278
Er1 -0.00134 0.00180 0.00096
Er2 0.00001 -0.00109 0.00285
Er3 0.00090 -0.00220 -0.00078
Er4 -0.00221 0.00351 -0.00216
Er5 0.00231 0.00393 -0.00101
Er6 -0.00031 -0.00135 -0.00131

Te6 moved by -0.01500 0.00000 -0.00003
Cl1 0.00006 -0.00070 0.00106
Cl2 -0.00066 0.00048 0.00045
Cl3 -0.00074 0.00006 0.00010
Cl4 -0.00034 0.00038 0.00110
Cl5 0.00040 0.00032 0.00073
Cl6 0.00082 -0.00210 -0.00087
Cl7 -0.00196 -0.00158 0.00159
Cl8 -0.00032 -0.00036 0.00082
K1 -0.00694 0.00509 0.00068
K2 0.00036 -0.00109 -0.00027
Br1 0.00049 0.00025 -0.00030
Br2 -0.00046 0.00530 -0.00115
Br3 -0.00116 0.00231 0.00041
Br4 -0.00114 -0.00153 0.00094
Br5 -0.00025 0.00103 -0.00025
Br6 -0.00020 -0.00112 -0.00019
Br7 -0.00019 0.00054 0.00090
Br8 0.00055 0.00074 0.00014
Br9 0.00088 0.00026 0.00059
Br10 -0.00049 0.00095 0.00043
Br11 -0.00030 0.00085 -0.00059
Br12 -0.00191 -0.00224 0.00039
Br13 -0.00046 -0.00069 0.00102
Br14 0.00059 -0.00038 -0.00191
Br15 -0.00052 0.00001 0.00157
Br16 0.00014 0.00053 0.00039
Br17 -0.03729 -0.02808 -0.00792
Br18 -0.01436 -0.00057 0.01531
Br19 -0.00689 -0.00206 -0.00529
Br20 -0.00029 -0.00077 0.00044
Br21 0.00097 0.00052 -0.00065
Br22 0.00062 -0.00091 -0.00087
Br23 -0.00082 0.00018 0.00085
Br24 -0.03696 0.04812 -0.00512
Br25 -0.05221 -0.02827 0.00167
Br26 -0.00108 0.00040 -0.00028
Br27 -0.00017 0.00038 -0.00106
Br28 -0.00231 -0.00159 -0.00206
Br29 -0.00037 0.00089 -0.00089
Br30 -0.00063 0.00001 0.00042
Br31 0.00018 0.00150 0.00126
Br32 0.00090 -0.00108 0.00090
Br33 0.00019 0.00068 0.00027
Br34 -0.00036 -0.00013 0.00031
Br35 -0.00003 0.00095 0.00033
Br36 -0.00034 0.00039 0.00045
Te1 -0.00268 0.00035 0.00137
Te2 0.00051 -0.00216 -0.00323
Te3 0.00318 0.00268 -0.00245
Te4 0.00204 -0.00046 0.00208
Te5 0.00187 -0.00130 -0.00238
Te6 0.15694 0.00714 0.00135
Er1 0.00083 -0.00078 0.00052
Er2 -0.00154 -0.00133 0.00069
Er3 0.00094 0.00096 -0.00173
Er4 0.00261 -0.00082 0.00169
Er5 0.00050 -0.00350 -0.00119
Er6 -0.00018 0.00134 -0.00260

Te6 moved by 0.00295 0.01471 0.00000
Cl1 -0.00048 0.00093 0.00071
Cl2 -0.00074 -0.00337 0.00088
Cl3 0.00040 -0.00234 0.00057
Cl4 0.00025 0.00143 0.00084
Cl5 0.00119 0.00146 0.00037
Cl6 0.00036 -0.00072 -0.00100
Cl7 -0.00031 0.00029 0.00056
Cl8 -0.00059 0.00153 -0.00061
K1 0.00233 -0.00826 -0.00419
K2 0.00046 0.00065 -0.00028
Br1 0.00134 -0.00132 -0.00078
Br2 -0.00104 -0.00106 -0.00058
Br3 0.00006 -0.00065 -0.00023
Br4 0.00049 0.00044 -0.00085
Br5 -0.00144 0.00133 0.00044
Br6 -0.00047 -0.00202 0.00053
Br7 -0.00076 -0.00046 0.00253
Br8 0.00059 -0.00071 0.00029
Br9 0.00059 -0.00120 -0.00038
Br10 -0.00075 -0.00252 -0.00114
Br11 0.00055 0.00056 0.00218
Br12 -0.00045 0.00199 -0.00317
Br13 0.00151 0.00010 -0.00400
Br14 0.00011 -0.00033 -0.00042
Br15 -0.00046 -0.00014 0.00140
Br16 0.00106 -0.00053 0.00048
Br17 0.03841 0.04328 0.00954
Br18 0.00325 0.01108 0.00583
Br19 0.00103 0.00967 -0.00394
Br20 -0.00049 -0.00257 0.00143
Br21 0.00220 -0.00037 -0.00021
Br22 -0.00027 -0.00092 -0.00197
Br23 -0.00148 -0.00114 0.00095
Br24 -0.04141 0.08941 -0.00640
Br25 0.03122 0.02519 -0.00173
Br26 -0.00005 -0.00063 -0.00027
Br27 -0.00214 0.00135 -0.00365
Br28 -0.00056 -0.00524 0.00235
Br29 0.00101 -0.00074 0.00173
Br30 0.00019 0.00016 -0.00142
Br31 -0.00136 0.00073 -0.00021
Br32 0.00138 -0.00296 0.00115
Br33 -0.00056 -0.00159 -0.00018
Br34 -0.00059 0.00114 -0.00059
Br35 -0.00060 -0.00282 -0.00072
Br36 -0.00035 0.00182 -0.00103
Te1 -0.00301 0.00315 -0.00354
Te2 -0.00139 0.00342 0.00581
Te3 0.00317 -0.00663 0.00708
Te4 0.00191 0.00278 -0.00575
Te5 0.00076 0.00213 -0.00293
Te6 -0.03625 -0.16707 -0.00007
Er1 -0.00087 0.00573 0.00088
Er2 -0.00063 -0.00332 0.00475
Er3 0.00138 -0.00347 -0.00006
Er4 0.00089 0.00884 -0.00044
Er5 0.00200 0.00753 0.00039
Er6 -0.00056 -0.00301 -0.00096

Te6 moved by -0.00295 -0.01471 0.00000
Cl1 0.00016 -0.00141 0.00107
Cl2 0.00012 0.00184 0.00079
Cl3 -0.00159 0.00158 0.00058
Cl4 -0.00062 -0.00002 0.00201
Cl5 0.00022 -0.00002 0.00091
Cl6 0.00094 -0.00255 -0.00085
Cl7 -0.00222 -0.00217 0.00199
Cl8 0.00018 -0.00163 0.00039
K1 -0.00143 0.00913 0.00342
K2 0.00036 -0.00176 -0.00019
Br1 -0.00014 0.00118 0.00013
Br2 0.00001 0.00541 -0.00086
Br3 -0.00115 0.00287 0.00050
Br4 -0.00073 -0.00155 0.00127
Br5 0.00031 0.00046 -0.00050
Br6 -0.00026 -0.00155 -0.00047
Br7 0.00020 0.00105 0.00055
Br8 0.00019 0.00130 -0.00002
Br9 0.00078 -0.00007 0.00067
Br10 -0.00024 0.00240 0.00090
Br11 -0.00083 0.00074 -0.00210
Br12 0.00021 -0.00271 0.00374
Br13 -0.00038 -0.00094 0.00109
Br14 0.00071 -0.00038 -0.00300
Br15 -0.00050 0.00010 0.00135
Br16 -0.00033 0.00107 0.00028
Br17 -0.04211 -0.04373 -0.00943
Br18 -0.00395 -0.01098 -0.00387
Br19 -0.00207 -0.00775 0.00403
Br20 -0.00012 0.00009 -0.00027
Br21 -0.00038 0.00134 -0.00114
Br22 0.00212 -0.00091 0.00010
Br23 -0.00057 0.00077 0.00077
Br24 0.04529 -0.09259 0.00882
Br25 -0.03032 -0.02657 0.00172
Br26 -0.00167 0.00093 -0.00033
Br27 0.00045 0.00026 -0.00029
Br28 -0.00162 0.00333 -0.00478
Br29 -0.00015 0.00127 -0.00161
Br30 -0.00069 -0.00010 0.00092
Br31 0.00113 0.00184 0.00198
Br32 -0.00145 0.00100 0.00008
Br33 0.00033 0.00090 -0.00015
Br34 0.00021 -0.00055 0.00107
Br35 0.00042 0.00278 0.00068
Br36 -0.00029 -0.00040 0.00093
Te1 0.00125 -0.00049 0.00471
Te2 -0.00238 -0.00405 -0.00487
Te3 0.00024 0.00430 -0.00776
Te4 0.00315 -0.00097 0.00703
Te5 0.00251 -0.00298 -0.00154
Te6 0.03633 0.17268 -0.00181
Er1 0.00036 -0.00473 0.00060
Er2 -0.00089 0.00092 -0.00123
Er3 0.00047 0.00223 -0.00247
Er4 -0.00043 -0.00611 -0.00001
Er5 0.00079 -0.00712 -0.00258
Er6 0.00007 0.00301 -0.00295

Te6 moved by 0.00295 0.00002 0.01471
Cl1 -0.00143 0.00069 -0.00087
Cl2 0.00071 -0.00068 0.00198
Cl3 -0.00108 0.00022 0.00204
Cl4 0.00087 0.00113 -0.00390
Cl5 0.00140 0.00111 -0.00260
Cl6 -0.00054 -0.00142 -0.00292
Cl7 0.00028 -0.00063 -0.00276
Cl8 0.00133 -0.00021 -0.00441
K1 0.00266 -0.00314 -0.00189
K2 0.00052 -0.00050 0.00081
Br1 0.00047 0.00002 0.00170
Br2 0.00028 0.00082 0.00073
Br3 -0.00014 -0.00073 0.00006
Br4 -0.00111 -0.00176 -0.00027
Br5 -0.00164 0.00217 0.00070
Br6 -0.00016 0.00020 0.00096
Br7 -0.00135 0.00119 0.00301
Br8 0.00135 0.00126 0.00056
Br9 0.00052 -0.00313 -0.00028
Br10 -0.00060 -0.00001 0.00061
Br11 -0.00094 0.00126 -0.00149
Br12 0.00065 -0.00172 -0.00110
Br13 0.00027 -0.00047 -0.00101
Br14 0.00100 -0.00005 -0.00235
Br15 0.00020 0.00012 -0.00196
Br16 0.00037 0.00027 -0.00028
Br17 0.01015 0.01062 0.01592
Br18 -0.00775 0.00700 0.11036
Br19 0.00514 -0.01062 0.00571
Br20 0.00015 0.00102 -0.00313
Br21 0.00035 0.00086 -0.00059
Br22 -0.00049 -0.00210 -0.00229
Br23 -0.00133 -0.00064 0.00017
Br24 0.01451 -0.01910 0.01269
Br25 0.01105 0.00556 0.01046
Br26 -0.00112 0.00009 -0.00111
Br27 -0.00281 0.00074 -0.00551
Br28 0.00043 0.00290 0.00020
Br29 0.00066 0.00022 0.00081
Br30 -0.00082 -0.00054 -0.00120
Br31 -0.00073 0.00035 0.00016
Br32 0.00010 -0.00108 0.00133
Br33 -0.00107 0.00341 -0.00131
Br34 0.00247 -0.00722 -0.00126
Br35 -0.00025 0.00012 0.00095
Br36 0.00017 0.00143 -0.00259
Te1 -0.00176 -0.00286 0.00078
Te2 -0.00078 0.00513 0.00100
Te3 -0.00205 0.01975 0.01128
Te4 0.00431 -0.00848 0.00461
Te5 0.00172 0.00042 0.00496
Te6 -0.03157 0.00069 -0.15802
Er1 -0.00103 0.00022 -0.00090
Er2 -0.00045 0.00160 0.00667
Er3 0.00196 -0.00262 0.00761
Er4 -0.00250 -0.00168 -0.00591
Er5 0.00149 0.00121 -0.00463
Er6 -0.00201 -0.00244 0.00771

Te6 moved by -0.00295 -0.00002 -0.01471
Cl1 0.00111 -0.00116 0.00264
Cl2 -0.00134 -0.00084 -0.00032
Cl3 -0.00011 -0.00097 -0.00089
Cl4 -0.00123 0.00028 0.00674
Cl5 0.00001 0.00034 0.00387
Cl6 0.00183 -0.00185 0.00106
Cl7 -0.00281 -0.00126 0.00529
Cl8 -0.00174 0.00012 0.00419
K1 -0.00173 0.00395 0.00103
K2 0.00031 -0.00062 -0.00127
Br1 0.00073 -0.00017 -0.00233
Br2 -0.00131 0.00354 -0.00215
Br3 -0.00095 0.00295 0.00020
Br4 0.00085 0.00063 0.00070
Br5 0.00054 -0.00040 -0.00078
Br6 -0.00055 -0.00373 -0.00089
Br7 0.00081 -0.00060 0.00006
Br8 -0.00056 -0.00067 -0.00029
Br9 0.00085 0.00189 0.00056
Br10 -0.00039 -0.00013 -0.00084
Br11 0.00065 0.00003 0.00155
Br12 -0.00084 0.00098 0.00169
Br13 0.00087 -0.00038 -0.00194
Br14 -0.00019 -0.00066 -0.00105
Br15 -0.00116 -0.00016 0.00469
Br16 0.00036 0.00027 0.00104
Br17 -0.01162 -0.01003 -0.01546
Br18 0.00814 -0.00721 -0.11674
Br19 -0.00603 0.01229 -0.00423
Br20 -0.00076 -0.00350 0.00428
Br21 0.00147 0.00011 -0.00075
Br22 0.00235 0.00031 0.00041
Br23 -0.00071 0.00027 0.00154
Br24 -0.01363 0.02014 -0.01127
Br25 -0.01210 -0.00763 -0.01065
Br26 -0.00059 0.00020 0.00051
Br27 0.00111 0.00087 0.00155
Br28 -0.00263 -0.00480 -0.00269
Br29 0.00020 0.00031 -0.00066
Br30 0.00033 0.00060 0.00068
Br31 0.00049 0.00222 0.00160
Br32 -0.00017 -0.00089 -0.00009
Br33 0.00081 -0.00418 0.00100
Br34 -0.00285 0.00776 0.00174
Br35 0.00006 -0.00017 -0.00098
Br36 -0.00082 0.00000 0.00248
Te1 -0.00002 0.00550 0.00033
Te2 -0.00300 -0.00579 0.00002
Te3 0.00544 -0.02189 -0.01190
Te4 0.00078 0.01037 -0.00328
Te5 0.00154 -0.00126 -0.00940
Te6 0.03311 0.00086 0.16398
Er1 0.00051 0.00079 0.00236
Er2 -0.00108 -0.00403 -0.00314
Er3 -0.00010 0.00137 -0.01010
Er4 0.00294 0.00436 0.00546
Er5 0.00130 -0.00081 0.00243
Er6 0.00151 0.00242 -0.01160

Er1 moved by 0.01500 0.00000 0.00003
Cl1 -0.00029 -0.00020 0.00083
Cl2 -0.00003 -0.00076 0.00025
Cl3 -0.00030 0.00028 0.00028
Cl4 -0.00023 0.00060 0.00109
Cl5 0.00074 0.00077 0.00050
Cl6 0.00057 -0.00159 -0.00101
Cl7 -0.00128 -0.00109 0.00116
Cl8 -0.00024 0.00013 -0.00018
K1 0.00087 0.00077 -0.00097
K2 0.00035 -0.00052 -0.00016
Br1 0.00088 0.00036 -0.00036
Br2 -0.00032 0.00239 -0.00143
Br3 -0.00035 0.00079 0.00017
Br4 -0.00035 -0.00051 0.00032
Br5 -0.00054 0.00088 -0.00004
Br6 -0.00302 -0.00750 0.00032
Br7 -0.00028 0.00026 0.00146
Br8 0.03091 -0.02817 0.01865
Br9 0.00073 -0.00063 0.00015
Br10 0.01343 0.02146 -0.00261
Br11 -0.00014 0.00063 0.00003
Br12 -0.00008 -0.00037 0.00033
Br13 0.00140 -0.00036 -0.00102
Br14 -0.00214 -0.00067 0.00362
Br15 -0.00025 0.00021 0.00112
Br16 -0.00025 0.00074 0.00001
Br17 -0.00015 0.00101 0.00007
Br18 -0.00028 0.00005 0.00097
Br19 -0.00048 0.00058 0.00049
Br20 -0.00033 -0.00130 0.00079
Br21 0.00072 0.00327 -0.01384
Br22 0.00109 -0.00081 -0.00072
Br23 -0.00128 -0.00052 0.00082
Br24 0.00085 0.00048 0.00063
Br25 -0.00037 -0.00095 -0.00001
Br26 -0.00100 0.00018 -0.00037
Br27 -0.00082 0.00071 -0.00199
Br28 -0.00108 -0.00086 -0.00117
Br29 0.03374 -0.01898 0.02629
Br30 0.00009 0.00016 -0.00029
Br31 -0.00006 0.00128 0.00085
Br32 -0.00010 0.01243 -0.00060
Br33 -0.00009 -0.00035 -0.00018
Br34 -0.00035 0.00019 0.00022
Br35 0.01260 0.00287 -0.02010
Br36 -0.00043 0.00099 -0.00001
Te1 0.04438 0.01155 -0.00764
Te2 -0.00304 0.00000 0.00074
Te3 0.00209 -0.00083 -0.00046
Te4 0.00245 0.00096 0.00066
Te5 0.00257 -0.00062 -0.00231
Te6 0.00029 0.00015 -0.00087
Er1 -0.12493 0.00822 -0.00869
Er2 -0.00083 -0.00146 0.00143
Er3 0.00102 -0.00053 -0.00086
Er4 0.00133 0.00132 -0.00026
Er5 -0.00714 -0.00664 0.00532
Er6 -0.00023 -0.00047 -0.00141

Er1 moved by -0.01500 0.00000 -0.00003
Cl1 -0.00004 -0.00029 0.00095
Cl2 -0.00060 -0.00077 0.00141
Cl3 -0.00088 -0.00104 0.00087
Cl4 -0.00014 0.00081 0.00176
Cl5 0.00067 0.00067 0.00078
Cl6 0.00073 -0.00168 -0.00084
Cl7 -0.00126 -0.00079 0.00139
Cl8 -0.00017 -0.00021 -0.00004
K1 0.00004 0.00008 0.00016
K2 0.00048 -0.00060 -0.00030
Br1 0.00032 -0.00050 -0.00027
Br2 -0.00072 0.00194 -0.00001
Br3 -0.00074 0.00144 0.00010
Br4 0.00008 -0.00060 0.00012
Br5 -0.00057 0.00091 -0.00004
Br6 0.00230 0.00394 -0.00026
Br7 -0.00026 0.00033 0.00161
Br8 -0.02809 0.02747 -0.01700
Br9 0.00063 -0.00063 0.00012
Br10 -0.01437 -0.02196 0.00233
Br11 -0.00014 0.00066 0.00004
Br12 -0.00011 -0.00033 0.00026
Br13 -0.00028 -0.00049 -0.00190
Br14 0.00295 -0.00004 -0.00701
Br15 -0.00071 -0.00024 0.00163
Br16 0.00097 -0.00019 0.00074
Br17 -0.00131 -0.00040 0.00025
Br18 -0.00039 0.00005 0.00046
Br19 -0.00054 0.00127 -0.00034
Br20 -0.00028 -0.00118 0.00036
Br21 0.00112 -0.00228 0.01275
Br22 0.00077 -0.00102 -0.00118
Br23 -0.00077 0.00015 0.00089
Br24 0.00004 0.00055 0.00100
Br25 -0.00072 -0.00114 -0.00016
Br26 -0.00072 0.00011 -0.00023
Br27 -0.00087 0.00089 -0.00196
Br28 -0.00111 -0.00103 -0.00129
Br29 -0.03527 0.02102 -0.02749
Br30 -0.00059 -0.00009 -0.00022
Br31 -0.00018 0.00130 0.00092
Br32 0.00001 -0.01412 0.00190
Br33 -0.00012 -0.00034 -0.00017
Br34 -0.00002 0.00036 0.00025
Br35 -0.01284 -0.00296 0.01973
Br36 -0.00022 0.00043 -0.00009
Te1 -0.04613 -0.00866 0.00904
Te2 -0.00072 -0.00064 0.00023
Te3 0.00132 -0.00144 -0.00024
Te4 0.00261 0.00087 0.00067
Te5 0.00071 -0.00023 -0.00214
Te6 0.00245 0.00097 0.00028
Er1 0.12478 -0.00762 0.00987
Er2 -0.00069 -0.00097 0.00211
Er3 0.00083 -0.00071 -0.00166
Er4 -0.00090 0.00137 -0.00019
Er5 0.00993 0.00713 -0.00744
Er6 -0.00025 0.00047 -0.00250

Er1 moved by 0.00295 0.01471 0.00000
Cl1 -0.00020 -0.00131 0.00059
Cl2 -0.00195 -0.00063 -0.00200
Cl3 0.00120 -0.00059 -0.00251
Cl4 -0.00041 -0.00006 0.00094
Cl5 0.00041 0.00019 0.00034
Cl6 0.00070 -0.00247 -0.00114
Cl7 -0.00194 -0.00211 0.00147
Cl8 -0.00014 -0.00023 -0.00046
K1 0.00104 0.00347 -0.00110
K2 0.00039 -0.00103 0.00007
Br1 0.00227 -0.00087 -0.00281
Br2 -0.00142 0.00005 -0.00269
Br3 -0.00090 0.00232 0.00013
Br4 -0.00124 -0.00086 0.00062
Br5 -0.00015 0.00056 -0.00031
Br6 0.00061 0.00270 -0.00009
Br7 0.00078 -0.00022 -0.00020
Br8 -0.00741 0.01821 -0.00502
Br9 0.00026 -0.00022 -0.00013
Br10 0.02709 0.05742 -0.00180
Br11 -0.00022 0.00051 -0.00029
Br12 0.00010 -0.00066 0.00032
Br13 0.00028 -0.00040 -0.00201
Br14 0.00115 0.00034 -0.00507
Br15 -0.00014 0.00114 0.00219
Br16 -0.00031 0.00102 0.00038
Br17 -0.00155 -0.00076 0.00038
Br18 -0.00044 -0.00037 0.00180
Br19 0.00010 -0.00153 -0.00077
Br20 -0.00027 -0.00118 0.00136
Br21 -0.00771 0.00703 -0.00284
Br22 0.00122 -0.00075 -0.00118
Br23 -0.00048 0.00090 0.00109
Br24 0.00178 -0.00170 -0.00001
Br25 -0.00205 -0.00239 -0.00010
Br26 -0.00091 0.00026 -0.00016
Br27 -0.00028 -0.00028 -0.00161
Br28 -0.00188 -0.00255 -0.00204
Br29 -0.01348 0.01115 -0.00879
Br30 -0.00029 0.00010 -0.00083
Br31 -0.00010 0.00171 0.00095
Br32 0.00227 0.04176 -0.00044
Br33 -0.00031 -0.00094 -0.00019
Br34 0.00059 -0.00176 -0.00051
Br35 0.00315 0.00975 -0.00052
Br36 -0.00005 0.00040 -0.00072
Te1 0.01726 -0.02393 0.02078
Te2 -0.00153 -0.00257 0.00097
Te3 0.00191 0.00425 -0.00001
Te4 0.00226 0.00272 0.00200
Te5 0.00173 -0.00259 -0.00522
Te6 0.00241 0.00545 -0.00096
Er1 -0.01680 -0.12829 -0.01094
Er2 -0.00053 -0.00140 0.00309
Er3 0.00078 0.00223 -0.00113
Er4 0.00066 0.00424 0.00457
Er5 -0.00731 0.00285 0.02331
Er6 -0.00003 0.00189 -0.00076

Er1 moved by -0.00295 -0.01471 0.00000
Cl1 -0.00013 0.00084 0.00119
Cl2 0.00133 -0.00091 0.00369
Cl3 -0.00240 -0.00016 0.00369
Cl4 0.00004 0.00147 0.00191
Cl5 0.00100 0.00125 0.00094
Cl6 0.00059 -0.00080 -0.00071
Cl7 -0.00059 0.00023 0.00108
Cl8 -0.00027 0.00015 0.00025
K1 -0.00013 -0.00263 0.00029
K2 0.00043 -0.00008 -0.00054
Br1 -0.00108 0.00074 0.00220
Br2 0.00039 0.00430 0.00127
Br3 -0.00019 -0.00010 0.00013
Br4 0.00097 -0.00025 -0.00019
Br5 -0.00096 0.00123 0.00023
Br6 -0.00131 -0.00622 0.00018
Br7 -0.00134 0.00081 0.00328
Br8 0.00805 -0.01741 0.00518
Br9 0.00110 -0.00104 0.00041
Br10 -0.03001 -0.06194 0.00113
Br11 -0.00006 0.00078 0.00036
Br12 -0.00029 -0.00004 0.00026
Br13 0.00085 -0.00046 -0.00092
Br14 -0.00036 -0.00104 0.00169
Br15 -0.00082 -0.00118 0.00051
Br16 0.00105 -0.00049 0.00039
Br17 0.00011 0.00138 -0.00006
Br18 -0.00023 0.00046 -0.00036
Br19 -0.00112 0.00339 0.00091
Br20 -0.00033 -0.00130 -0.00021
Br21 0.00959 -0.00608 0.00112
Br22 0.00064 -0.00108 -0.00071
Br23 -0.00158 -0.00128 0.00062
Br24 -0.00088 0.00272 0.00164
Br25 0.00096 0.00031 -0.00007
Br26 -0.00081 0.00003 -0.00044
Br27 -0.00141 0.00189 -0.00234
Br28 -0.00032 0.00067 -0.00042
Br29 0.01429 -0.01087 0.00895
Br30 -0.00020 -0.00003 0.00031
Br31 -0.00013 0.00086 0.00082
Br32 -0.00116 -0.04085 0.00213
Br33 0.00009 0.00025 -0.00016
Br34 -0.00096 0.00232 0.00098
Br35 -0.00355 -0.00983 0.00095
Br36 -0.00059 0.00103 0.00062
Te1 -0.01870 0.02631 -0.01957
Te2 -0.00225 0.00193 0.00002
Te3 0.00150 -0.00655 -0.00069
Te4 0.00280 -0.00090 -0.00068
Te5 0.00153 0.00176 0.00080
Te6 0.00030 -0.00434 0.00036
Er1 0.01696 0.13115 0.01247
Er2 -0.00100 -0.00104 0.00046
Er3 0.00107 -0.00348 -0.00139
Er4 -0.00023 -0.00156 -0.00504
Er5 0.01020 -0.00246 -0.02578
Er6 -0.00046 -0.00190 -0.00315

Er1 moved by 0.00295 0.00002 0.01471
Cl1 -0.00040 -0.00094 0.00044
Cl2 -0.00207 -0.00353 0.00001
Cl3 0.00072 -0.00289 -0.00136
Cl4 -0.00041 0.00017 0.00074
Cl5 0.00062 0.00049 0.00003
Cl6 0.00050 -0.00196 -0.00130
Cl7 -0.00155 -0.00165 0.00140
Cl8 -0.00010 0.00050 -0.00122
K1 0.00053 0.00178 -0.00195
K2 0.00053 -0.00053 0.00121
Br1 0.00229 -0.00232 0.00050
Br2 -0.00203 -0.00105 -0.00076
Br3 -0.00099 0.00186 -0.00015
Br4 -0.00076 -0.00083 0.00041
Br5 -0.00023 0.00061 -0.00035
Br6 -0.00164 -0.00748 0.00114
Br7 0.00075 -0.00044 -0.00013
Br8 0.02680 -0.02080 0.01896
Br9 -0.00004 0.00007 -0.00059
Br10 0.00121 0.00696 0.00778
Br11 -0.00033 0.00052 -0.00086
Br12 0.00017 -0.00042 0.00100
Br13 0.00141 -0.00058 -0.00452
Br14 -0.00117 -0.00057 0.00385
Br15 0.00000 0.00055 -0.00084
Br16 -0.00068 0.00144 -0.00035
Br17 -0.00044 0.00065 0.00036
Br18 -0.00038 -0.00001 0.00160
Br19 -0.00059 0.00014 0.00138
Br20 -0.00016 -0.00073 -0.00130
Br21 -0.00103 -0.00310 0.03826
Br22 0.00115 -0.00092 -0.00215
Br23 -0.00094 0.00056 0.00080
Br24 0.00036 -0.00017 0.00060
Br25 -0.00064 -0.00117 0.00015
Br26 -0.00187 0.00090 -0.00072
Br27 -0.00045 0.00064 -0.00160
Br28 -0.00209 -0.00250 -0.00215
Br29 0.01985 -0.01163 0.02650
Br30 0.00070 0.00046 -0.00221
Br31 -0.00102 0.00147 0.00009
Br32 0.00902 0.00524 0.00762
Br33 0.00001 -0.00012 -0.00045
Br34 -0.00033 0.00029 0.00042
Br35 -0.02040 -0.00247 0.04810
Br36 0.00024 0.00081 -0.00171
Te1 -0.00238 0.02583 -0.02414
Te2 -0.00212 -0.00226 0.00719
Te3 0.00224 -0.00029 -0.00222
Te4 0.00210 0.00120 0.00357
Te5 0.00295 -0.00351 0.00163
Te6 0.00137 0.00058 -0.00208
Er1 -0.03404 -0.00790 -0.13085
Er2 -0.00114 -0.00261 0.00536
Er3 0.00094 0.00075 -0.00054
Er4 0.00047 0.00645 0.00192
Er5 0.00565 0.02366 0.00317
Er6 -0.00013 0.00080 0.00031

Er1 moved by -0.00295 -0.00002 -0.01471
Cl1 0.00008 0.00046 0.00134
Cl2 0.00145 0.00203 0.00165
Cl3 -0.00190 0.00215 0.00251
Cl4 0.00004 0.00124 0.00211
Cl5 0.00079 0.00095 0.00124
Cl6 0.00080 -0.00131 -0.00056
Cl7 -0.00098 -0.00023 0.00115
Cl8 -0.00031 -0.00059 0.00102
K1 0.00037 -0.00094 0.00115
K2 0.00029 -0.00059 -0.00167
Br1 -0.00109 0.00219 -0.00115
Br2 0.00101 0.00542 -0.00067
Br3 -0.00010 0.00037 0.00042
Br4 0.00049 -0.00028 0.00003
Br5 -0.00088 0.00118 0.00027
Br6 0.00092 0.00391 -0.00106
Br7 -0.00130 0.00104 0.00320
Br8 -0.02481 0.02071 -0.01835
Br9 0.00140 -0.00134 0.00087
Br10 -0.00203 -0.00675 -0.00798
Br11 0.00004 0.00078 0.00093
Br12 -0.00036 -0.00028 -0.00041
Br13 -0.00029 -0.00027 0.00161
Br14 0.00195 -0.00013 -0.00721
Br15 -0.00096 -0.00057 0.00357
Br16 0.00141 -0.00089 0.00111
Br17 -0.00101 -0.00003 -0.00004
Br18 -0.00029 0.00011 -0.00016
Br19 -0.00044 0.00171 -0.00123
Br20 -0.00044 -0.00175 0.00246
Br21 0.00197 0.00422 -0.03766
Br22 0.00070 -0.00091 0.00025
Br23 -0.00111 -0.00093 0.00091
Br24 0.00054 0.00120 0.00103
Br25 -0.00045 -0.00092 -0.00032
Br26 0.00015 -0.00061 0.00012
Br27 -0.00124 0.00096 -0.00235
Br28 -0.00011 0.00062 -0.00031
Br29 -0.01984 0.01264 -0.02650
Br30 -0.00121 -0.00039 0.00170
Br31 0.00079 0.00110 0.00168
Br32 -0.00910 -0.00736 -0.00648
Br33 -0.00022 -0.00058 0.00010
Br34 -0.00003 0.00026 0.00004
Br35 0.02163 0.00211 -0.05103
Br36 -0.00088 0.00061 0.00161
Te1 0.00056 -0.02303 0.02505
Te2 -0.00165 0.00162 -0.00623
Te3 0.00117 -0.00198 0.00153
Te4 0.00297 0.00063 -0.00225
Te5 0.00032 0.00266 -0.00608
Te6 0.00136 0.00053 0.00149
Er1 0.03257 0.00910 0.13335
Er2 -0.00038 0.00019 -0.00182
Er3 0.00092 -0.00198 -0.00199
Er4 -0.00005 -0.00378 -0.00236
Er5 -0.00287 -0.02347 -0.00537
Er6 -0.00036 -0.00080 -0.00423

Er2 moved by 0.01500 0.00000 0.00003
Cl1 0.00007 -0.00009 0.00023
Cl2 -0.00043 -0.00083 0.00078
Cl3 -0.00062 -0.00031 0.00027
Cl4 0.00011 -0.00007 0.00116
Cl5 0.00104 0.00020 0.00071
Cl6 0.00094 -0.00190 -0.00149
Cl7 -0.00128 -0.00087 0.00118
Cl8 0.01368 -0.02134 -0.00305
K1 0.00040 0.00037 -0.00033
K2 0.00081 -0.00085 -0.00077
Br1 0.00064 -0.00013 -0.00044
Br2 -0.00058 0.00212 -0.00078
Br3 -0.00314 0.00678 0.00057
Br4 -0.00013 -0.00055 0.00022
Br5 -0.00076 0.00086 0.00005
Br6 -0.00018 -0.00145 0.00007
Br7 -0.00029 0.00040 0.00144
Br8 0.00044 0.00029 0.00015
Br9 0.03182 0.02756 0.01961
Br10 -0.00053 -0.00023 -0.00015
Br11 -0.00012 0.00066 0.00010
Br12 -0.00010 -0.00034 0.00029
Br13 -0.00196 -0.00024 0.00411
Br14 0.00136 -0.00040 -0.00134
Br15 -0.00045 -0.00002 0.00160
Br16 0.00082 -0.00029 0.00034
Br17 -0.00120 -0.00007 -0.00018
Br18 -0.00007 -0.00009 0.00048
Br19 -0.00055 0.00099 0.00016
Br20 -0.00029 -0.00095 0.00098
Br21 0.00106 0.00037 -0.00045
Br22 0.00089 -0.00322 -0.01446
Br23 -0.00075 -0.00018 0.00070
Br24 0.00016 0.00093 0.00076
Br25 -0.00066 -0.00107 -0.00020
Br26 -0.00071 0.00006 -0.00023
Br27 -0.00086 0.00074 -0.00193
Br28 -0.00109 -0.00089 -0.00125
Br29 0.00075 0.00015 0.00008
Br30 0.03333 0.01841 0.02621
Br31 -0.00010 -0.01146 -0.00078
Br32 0.00002 -0.00096 0.00056
Br33 -0.00031 -0.00030 -0.00018
Br34 -0.00017 0.00027 0.00022
Br35 -0.00021 -0.00031 0.00004
Br36 0.01291 -0.00205 -0.02142
Te1 -0.00207 0.00098 0.00085
Te2 0.04269 -0.01045 -0.00837
Te3 0.00162 -0.00113 -0.00036
Te4 0.00294 0.00073 0.00051
Te5 0.00081 -0.00004 -0.00278
Te6 0.00215 0.00054 -0.00012
Er1 -0.00033 0.00076 0.00037
Er2 -0.12601 -0.00869 -0.00726
Er3 0.00219 -0.00077 -0.00129
Er4 0.00031 0.00134 0.00014
Er5 0.00140 0.00072 -0.00063
Er6 -0.00941 0.00632 0.00530

Er2 moved by -0.01500 0.00000 -0.00003
Cl1 -0.00040 -0.00039 0.00154
Cl2 -0.00019 -0.00069 0.00088
Cl3 -0.00057 -0.00044 0.00089
Cl4 -0.00047 0.00149 0.00167
Cl5 0.00038 0.00125 0.00057
Cl6 0.00034 -0.00135 -0.00037
Cl7 -0.00124 -0.00101 0.00136
Cl8 -0.01399 0.02155 0.00278
K1 0.00051 0.00048 -0.00048
K2 0.00001 -0.00027 0.00030
Br1 0.00056 -0.00001 -0.00020
Br2 -0.00044 0.00224 -0.00065
Br3 0.00206 -0.00456 -0.00031
Br4 -0.00014 -0.00056 0.00021
Br5 -0.00036 0.00093 -0.00013
Br6 -0.00056 -0.00213 0.00000
Br7 -0.00026 0.00020 0.00164
Br8 0.00034 0.00031 0.00012
Br9 -0.02836 -0.02757 -0.01791
Br10 -0.00045 0.00010 -0.00008
Br11 -0.00016 0.00064 -0.00002
Br12 -0.00010 -0.00036 0.00030
Br13 0.00309 -0.00060 -0.00703
Br14 -0.00056 -0.00032 -0.00207
Br15 -0.00051 -0.00002 0.00115
Br16 -0.00009 0.00084 0.00042
Br17 -0.00026 0.00068 0.00050
Br18 -0.00059 0.00019 0.00096
Br19 -0.00048 0.00087 -0.00002
Br20 -0.00031 -0.00153 0.00018
Br21 0.00075 0.00060 -0.00090
Br22 0.00099 0.00136 0.01282
Br23 -0.00130 -0.00018 0.00101
Br24 0.00074 0.00011 0.00086
Br25 -0.00043 -0.00102 0.00002
Br26 -0.00101 0.00023 -0.00037
Br27 -0.00083 0.00087 -0.00202
Br28 -0.00111 -0.00099 -0.00120
Br29 0.00011 0.00038 0.00006
Br30 -0.03625 -0.01985 -0.02807
Br31 -0.00018 0.01378 0.00259
Br32 -0.00009 -0.00101 0.00068
Br33 0.00010 -0.00039 -0.00016
Br34 -0.00020 0.00029 0.00024
Br35 0.00002 0.00027 -0.00008
Br36 -0.01361 0.00352 0.02096
Te1 0.00033 0.00169 0.00029
Te2 -0.04645 0.00959 0.00961
Te3 0.00179 -0.00115 -0.00032
Te4 0.00212 0.00109 0.00081
Te5 0.00247 -0.00081 -0.00168
Te6 0.00059 0.00058 -0.00047
Er1 -0.00018 0.00024 0.00110
Er2 0.12478 0.00676 0.01050
Er3 -0.00033 -0.00048 -0.00122
Er4 0.00012 0.00133 -0.00059
Er5 0.00139 -0.00033 -0.00157
Er6 0.00891 -0.00642 -0.00910

Er2 moved by 0.00295 0.01471 0.00000
Cl1 0.00195 0.00009 0.00369
Cl2 -0.00032 -0.00192 0.00112
Cl3 -0.00032 -0.00109 0.00092
Cl4 -0.00215 0.00033 0.00481
Cl5 -0.00156 -0.00072 0.00332
Cl6 0.00196 -0.00393 0.00105
Cl7 -0.00231 -0.00145 0.00324
Cl8 -0.02478 0.06201 0.00013
K1 0.00045 -0.00003 -0.00079
K2 -0.00001 0.00238 0.00030
Br1 0.00089 -0.00053 -0.00013
Br2 -0.00058 0.00141 -0.00053
Br3 -0.00244 0.00754 0.00053
Br4 -0.00042 -0.00079 0.00044
Br5 0.00067 0.00049 -0.00056
Br6 0.00007 -0.00041 0.00007
Br7 0.00061 -0.00082 0.00116
Br8 0.00083 0.00070 0.00041
Br9 0.01992 0.02751 0.01254
Br10 -0.00057 -0.00027 0.00015
Br11 -0.00037 0.00033 0.00000
Br12 -0.00001 -0.00046 0.00064
Br13 -0.00118 0.00018 0.00401
Br14 0.00111 -0.00032 -0.00103
Br15 -0.00037 -0.00045 0.00054
Br16 0.00128 -0.00093 0.00018
Br17 -0.00025 0.00091 0.00000
Br18 -0.00066 0.00092 -0.00060
Br19 -0.00053 0.00105 -0.00030
Br20 -0.00082 -0.00356 0.00155
Br21 0.00069 0.00060 -0.00036
Br22 0.00983 0.00459 -0.00577
Br23 -0.00217 -0.00228 0.00158
Br24 -0.00020 0.00173 0.00061
Br25 -0.00047 -0.00088 -0.00022
Br26 0.00051 -0.00116 -0.00025
Br27 0.00004 -0.00087 -0.00114
Br28 -0.00170 -0.00194 -0.00172
Br29 0.00058 0.00028 0.00067
Br30 0.02635 0.01791 0.01851
Br31 -0.00045 0.03414 0.00290
Br32 -0.00002 -0.00057 0.00054
Br33 -0.00106 -0.00252 0.00072
Br34 -0.00002 -0.00020 0.00029
Br35 -0.00040 -0.00046 0.00067
Br36 0.00075 0.00981 -0.00583
Te1 -0.00178 -0.00108 0.00016
Te2 -0.00202 -0.02806 -0.02303
Te3 0.00176 0.00037 -0.00184
Te4 0.00219 0.00652 0.00051
Te5 0.00045 0.00437 -0.00207
Te6 0.00163 -0.00160 0.00254
Er1 -0.00051 0.00042 -0.00069
Er2 -0.03238 -0.14256 0.01315
Er3 0.00077 0.00258 -0.00637
Er4 0.00031 0.00406 -0.00001
Er5 0.00117 0.00224 -0.00207
Er6 0.00607 0.00640 -0.02833

Er2 moved by -0.00295 -0.01471 0.00000
Cl1 -0.00226 -0.00055 -0.00190
Cl2 -0.00031 0.00039 0.00054
Cl3 -0.00087 0.00034 0.00023
Cl4 0.00177 0.00109 -0.00195
Cl5 0.00296 0.00216 -0.00201
Cl6 -0.00067 0.00068 -0.00290
Cl7 -0.00022 -0.00043 -0.00068
Cl8 0.02267 -0.05827 -0.00087
K1 0.00046 0.00087 -0.00002
K2 0.00083 -0.00349 -0.00076
Br1 0.00031 0.00039 -0.00050
Br2 -0.00044 0.00294 -0.00090
Br3 0.00139 -0.00536 -0.00026
Br4 0.00015 -0.00032 0.00000
Br5 -0.00178 0.00129 0.00048
Br6 -0.00080 -0.00316 0.00000
Br7 -0.00116 0.00141 0.00191
Br8 -0.00005 -0.00011 -0.00014
Br9 -0.01772 -0.02859 -0.01175
Br10 -0.00042 0.00014 -0.00039
Br11 0.00008 0.00097 0.00008
Br12 -0.00018 -0.00024 -0.00005
Br13 0.00230 -0.00104 -0.00693
Br14 -0.00030 -0.00039 -0.00238
Br15 -0.00059 0.00041 0.00220
Br16 -0.00055 0.00148 0.00059
Br17 -0.00120 -0.00028 0.00032
Br18 0.00000 -0.00083 0.00201
Br19 -0.00049 0.00080 0.00044
Br20 0.00021 0.00107 -0.00039
Br21 0.00113 0.00037 -0.00099
Br22 -0.00793 -0.00633 0.00365
Br23 0.00012 0.00192 0.00014
Br24 0.00109 -0.00069 0.00101
Br25 -0.00062 -0.00120 0.00004
Br26 -0.00222 0.00145 -0.00035
Br27 -0.00173 0.00247 -0.00280
Br28 -0.00050 0.00006 -0.00074
Br29 0.00028 0.00024 -0.00054
Br30 -0.02809 -0.01815 -0.01964
Br31 0.00105 -0.03343 -0.00089
Br32 -0.00006 -0.00141 0.00070
Br33 0.00084 0.00181 -0.00107
Br34 -0.00035 0.00076 0.00018
Br35 0.00022 0.00042 -0.00071
Br36 -0.00157 -0.00837 0.00609
Te1 0.00003 0.00374 0.00100
Te2 -0.00167 0.02765 0.02412
Te3 0.00165 -0.00265 0.00115
Te4 0.00288 -0.00467 0.00081
Te5 0.00281 -0.00522 -0.00239
Te6 0.00110 0.00270 -0.00311
Er1 0.00000 0.00058 0.00216
Er2 0.03214 0.13797 -0.00927
Er3 0.00109 -0.00383 0.00383
Er4 0.00011 -0.00137 -0.00044
Er5 0.00162 -0.00183 -0.00012
Er6 -0.00652 -0.00638 0.02414

Er2 moved by 0.00295 0.00002 0.01471
Cl1 -0.00211 0.00276 -0.00023
Cl2 -0.00057 -0.00005 0.00035
Cl3 -0.00080 0.00012 -0.00015
Cl4 0.00120 0.00337 -0.00102
Cl5 0.00275 0.00338 0.00134
Cl6 -0.00126 0.00198 -0.00118
Cl7 -0.00017 -0.00006 -0.00080
Cl8 0.00226 -0.00996 0.00963
K1 0.00057 0.00039 0.00117
K2 0.00047 -0.00187 -0.00176
Br1 0.00052 0.00011 -0.00091
Br2 -0.00066 0.00245 -0.00108
Br3 -0.00191 0.00695 0.00135
Br4 0.00013 -0.00033 -0.00005
Br5 -0.00126 0.00120 0.00023
Br6 -0.00088 -0.00267 -0.00022
Br7 -0.00063 0.00091 0.00168
Br8 -0.00038 -0.00048 -0.00062
Br9 0.02797 0.02062 0.02007
Br10 -0.00040 -0.00061 -0.00111
Br11 0.00018 0.00067 0.00083
Br12 -0.00030 -0.00020 -0.00060
Br13 -0.00108 -0.00030 0.00426
Br14 0.00122 -0.00004 -0.00476
Br15 -0.00053 0.00005 0.00223
Br16 0.00063 -0.00004 0.00061
Br17 -0.00160 -0.00071 -0.00054
Br18 0.00028 -0.00031 -0.00199
Br19 -0.00038 0.00037 -0.00224
Br20 -0.00040 -0.00052 0.00189
Br21 0.00117 0.00051 -0.00190
Br22 -0.00109 0.00187 0.03839
Br23 -0.00104 0.00047 0.00062
Br24 0.00047 -0.00014 0.00068
Br25 -0.00161 -0.00179 -0.00058
Br26 -0.00094 0.00027 -0.00007
Br27 -0.00207 0.00261 -0.00296
Br28 -0.00076 -0.00089 -0.00087
Br29 0.00141 -0.00014 -0.00193
Br30 0.01937 0.01130 0.02649
Br31 0.00846 -0.00287 0.00795
Br32 -0.00097 -0.00121 -0.00017
Br33 -0.00035 -0.00046 0.00004
Br34 -0.00008 0.00003 -0.00008
Br35 0.00047 -0.00013 -0.00169
Br36 -0.02148 0.00283 0.05027
Te1 -0.00098 0.00339 0.00737
Te2 -0.00371 -0.02502 -0.02538
Te3 0.00147 -0.00136 0.00285
Te4 0.00327 0.00025 -0.00144
Te5 0.00161 -0.00058 -0.00406
Te6 0.00257 0.00333 0.00443
Er1 -0.00061 0.00193 0.00431
Er2 -0.03430 0.00993 -0.13506
Er3 0.00135 -0.00662 0.00145
Er4 0.00030 0.00016 0.00050
Er5 0.00148 -0.00056 0.00117
Er6 0.00376 -0.02428 0.00327

Er2 moved by -0.00295 -0.00002 -0.01471
Cl1 0.00179 -0.00326 0.00200
Cl2 -0.00005 -0.00148 0.00131
Cl3 -0.00039 -0.00087 0.00131
Cl4 -0.00157 -0.00197 0.00386
Cl5 -0.00134 -0.00194 -0.00007
Cl6 0.00256 -0.00525 -0.00068
Cl7 -0.00235 -0.00183 0.00335
Cl8 -0.00250 0.00954 -0.00979
K1 0.00034 0.00046 -0.00198
K2 0.00035 0.00076 0.00130
Br1 0.00068 -0.00024 0.00028
Br2 -0.00036 0.00191 -0.00034
Br3 0.00083 -0.00473 -0.00107
Br4 -0.00039 -0.00079 0.00049
Br5 0.00014 0.00059 -0.00031
Br6 0.00015 -0.00090 0.00029
Br7 0.00008 -0.00031 0.00139
Br8 0.00116 0.00108 0.00089
Br9 -0.02533 -0.02120 -0.01942
Br10 -0.00059 0.00048 0.00088
Br11 -0.00046 0.00063 -0.00076
Br12 0.00011 -0.00050 0.00119
Br13 0.00218 -0.00056 -0.00713
Br14 -0.00041 -0.00067 0.00136
Br15 -0.00043 -0.00009 0.00051
Br16 0.00010 0.00058 0.00015
Br17 0.00015 0.00133 0.00086
Br18 -0.00094 0.00039 0.00342
Br19 -0.00065 0.00148 0.00238
Br20 -0.00021 -0.00195 -0.00073
Br21 0.00065 0.00046 0.00056
Br22 0.00206 -0.00391 -0.03836
Br23 -0.00101 -0.00083 0.00110
Br24 0.00042 0.00118 0.00094
Br25 0.00052 -0.00030 0.00041
Br26 -0.00078 0.00002 -0.00053
Br27 0.00038 -0.00101 -0.00100
Br28 -0.00143 -0.00100 -0.00159
Br29 -0.00055 0.00067 0.00207
Br30 -0.02074 -0.01172 -0.02715
Br31 -0.00873 0.00564 -0.00626
Br32 0.00090 -0.00077 0.00141
Br33 0.00014 -0.00023 -0.00039
Br34 -0.00029 0.00053 0.00055
Br35 -0.00066 0.00009 0.00165
Br36 0.02231 -0.00113 -0.05336
Te1 -0.00077 -0.00073 -0.00625
Te2 -0.00012 0.02425 0.02614
Te3 0.00194 -0.00091 -0.00354
Te4 0.00180 0.00157 0.00276
Te5 0.00165 -0.00027 -0.00039
Te6 0.00017 -0.00221 -0.00503
Er1 0.00010 -0.00093 -0.00285
Er2 0.03174 -0.01253 0.13962
Er3 0.00049 0.00540 -0.00396
Er4 0.00013 0.00251 -0.00096
Er5 0.00132 0.00095 -0.00337
Er6 -0.00428 0.02451 -0.00716

Er3 moved by 0.01500 0.00000 0.00003
Cl1 0.00471 -0.01569 0.00150
Cl2 -0.00032 -0.00073 0.00081
Cl3 -0.00059 -0.00036 0.00058
Cl4 0.02169 0.01708 0.02094
Cl5 0.00611 0.00126 -0.01524
Cl6 0.03359 0.02159 0.01912
Cl7 0.01506 0.00083 -0.02601
Cl8 -0.00224 0.00074 -0.00017
K1 0.00024 -0.00072 -0.00261
K2 0.00046 -0.00054 -0.00023
Br1 0.00060 -0.00008 -0.00033
Br2 -0.00059 0.00228 -0.00077
Br3 -0.00047 0.00100 0.00009
Br4 -0.00100 -0.00140 -0.00017
Br5 0.00017 0.00103 0.00091
Br6 0.00025 -0.00138 0.00076
Br7 -0.00004 0.00022 0.00146
Br8 0.00036 0.00031 0.00023
Br9 0.00062 -0.00103 0.00008
Br10 -0.00046 0.00002 -0.00012
Br11 0.00063 0.00160 -0.00009
Br12 -0.00226 -0.00018 -0.00236
Br13 0.00065 -0.00043 -0.00162
Br14 0.00007 -0.00014 -0.00079
Br15 -0.00018 0.00065 0.00186
Br16 0.00047 0.00011 0.00047
Br17 -0.00098 0.00016 0.00032
Br18 -0.00031 -0.00005 0.00022
Br19 -0.00049 0.00077 -0.00092
Br20 -0.00031 -0.00142 0.00091
Br21 0.00086 0.00060 -0.00064
Br22 0.00087 -0.00094 -0.00097
Br23 -0.00069 -0.00019 0.00093
Br24 0.00055 0.00039 0.00080
Br25 -0.00055 -0.00120 0.00000
Br26 0.00099 -0.00038 -0.00001
Br27 0.01444 -0.02470 -0.00072
Br28 -0.00115 -0.00090 -0.00144
Br29 0.00023 0.00040 0.00032
Br30 -0.00026 0.00010 -0.00070
Br31 -0.00019 0.00135 0.00086
Br32 0.00006 -0.00109 0.00073
Br33 0.00008 0.00004 -0.00007
Br34 -0.00121 0.00034 -0.00002
Br35 -0.00010 0.00003 0.00000
Br36 -0.00217 0.00126 0.00050
Te1 -0.00089 0.00116 -0.00116
Te2 -0.00243 0.00012 0.00103
Te3 0.01565 0.00183 0.00801
Te4 0.00111 0.00017 0.00065
Te5 -0.00079 -0.00186 -0.00470
Te6 0.00135 0.00103 0.00078
Er1 -0.00016 0.00033 0.00073
Er2 0.00050 -0.00165 0.00197
Er3 -0.15478 0.00458 0.00365
Er4 0.00026 0.00133 -0.00007
Er5 0.00135 0.00008 -0.00106
Er6 0.05167 -0.00772 -0.00823

Er3 moved by -0.01500 0.00000 -0.00003
Cl1 -0.00481 0.01481 0.00039
Cl2 -0.00030 -0.00080 0.00086
Cl3 -0.00060 -0.00039 0.00058
Cl4 -0.02417 -0.01708 -0.01905
Cl5 -0.00494 0.00007 0.01700
Cl6 -0.02965 -0.02379 -0.01931
Cl7 -0.01726 -0.00259 0.02753
Cl8 0.00183 -0.00080 -0.00006
K1 0.00067 0.00158 0.00181
K2 0.00036 -0.00058 -0.00023
Br1 0.00060 -0.00005 -0.00031
Br2 -0.00044 0.00207 -0.00066
Br3 -0.00062 0.00123 0.00017
Br4 0.00076 0.00031 0.00060
Br5 -0.00127 0.00075 -0.00100
Br6 -0.00098 -0.00219 -0.00069
Br7 -0.00050 0.00037 0.00161
Br8 0.00043 0.00028 0.00004
Br9 0.00074 -0.00023 0.00019
Br10 -0.00053 -0.00014 -0.00011
Br11 -0.00092 -0.00031 0.00016
Br12 0.00206 -0.00051 0.00293
Br13 0.00049 -0.00041 -0.00131
Br14 0.00074 -0.00057 -0.00262
Br15 -0.00078 -0.00068 0.00089
Br16 0.00026 0.00043 0.00029
Br17 -0.00047 0.00046 0.00000
Br18 -0.00036 0.00015 0.00121
Br19 -0.00053 0.00108 0.00108
Br20 -0.00030 -0.00106 0.00025
Br21 0.00095 0.00037 -0.00071
Br22 0.00098 -0.00089 -0.00093
Br23 -0.00135 -0.00017 0.00078
Br24 0.00034 0.00065 0.00082
Br25 -0.00054 -0.00089 -0.00018
Br26 -0.00270 0.00066 -0.00059
Br27 -0.01652 0.02726 -0.00342
Br28 -0.00105 -0.00098 -0.00102
Br29 0.00062 0.00013 -0.00018
Br30 -0.00024 -0.00003 0.00019
Br31 -0.00005 0.00122 0.00091
Br32 -0.00013 -0.00088 0.00051
Br33 -0.00029 -0.00073 -0.00027
Br34 0.00084 0.00021 0.00049
Br35 -0.00009 -0.00007 -0.00004
Br36 0.00152 0.00019 -0.00062
Te1 -0.00085 0.00150 0.00229
Te2 -0.00134 -0.00076 -0.00005
Te3 -0.01230 -0.00412 -0.00869
Te4 0.00394 0.00167 0.00069
Te5 0.00404 0.00101 0.00023
Te6 0.00139 0.00008 -0.00137
Er1 -0.00036 0.00067 0.00074
Er2 -0.00202 -0.00079 0.00158
Er3 0.15622 -0.00570 -0.00653
Er4 0.00017 0.00135 -0.00038
Er5 0.00145 0.00032 -0.00113
Er6 -0.05218 0.00734 0.00464

Er3 moved by 0.00295 0.01471 0.00000
Cl1 -0.00817 0.04740 -0.00088
Cl2 -0.00039 -0.00167 0.00091
Cl3 -0.00023 -0.00093 0.00059
Cl4 0.02371 0.02462 0.01705
Cl5 0.00759 0.00874 -0.00742
Cl6 0.01822 0.02499 0.01140
Cl7 0.00557 0.00614 -0.00958
Cl8 -0.00051 -0.00038 0.00425
K1 0.00020 -0.00163 -0.00001
K2 0.00060 0.00049 0.00068
Br1 0.00100 -0.00059 -0.00006
Br2 -0.00052 0.00123 -0.00041
Br3 -0.00016 -0.00037 0.00032
Br4 -0.00021 -0.00022 0.00132
Br5 -0.00036 0.00098 0.00047
Br6 -0.00109 -0.00443 0.00019
Br7 0.00000 -0.00004 0.00127
Br8 -0.00063 -0.00160 -0.00051
Br9 0.00174 -0.00149 0.00108
Br10 -0.00090 -0.00151 -0.00048
Br11 -0.00115 0.00136 -0.00052
Br12 0.00181 -0.00028 0.00482
Br13 0.00012 -0.00069 -0.00018
Br14 0.00121 -0.00037 -0.00371
Br15 -0.00046 -0.00060 0.00048
Br16 0.00197 -0.00147 0.00046
Br17 -0.00003 0.00114 0.00039
Br18 -0.00021 0.00006 0.00112
Br19 -0.00144 0.00414 0.00106
Br20 -0.00015 -0.00147 -0.00076
Br21 0.00181 0.00002 -0.00107
Br22 0.00042 -0.00134 0.00001
Br23 -0.00178 -0.00208 0.00049
Br24 0.00013 0.00133 0.00115
Br25 0.00091 0.00009 0.00026
Br26 0.00103 -0.00185 -0.00051
Br27 -0.02065 0.04334 -0.00356
Br28 -0.00143 -0.00111 -0.00154
Br29 0.00133 -0.00050 -0.00095
Br30 -0.00116 -0.00074 0.00126
Br31 0.00018 0.00020 0.00124
Br32 -0.00046 -0.00188 0.00032
Br33 0.00033 0.00083 -0.00071
Br34 -0.00017 0.00181 0.00164
Br35 -0.00016 -0.00116 -0.00054
Br36 -0.00041 -0.00056 0.00363
Te1 -0.00090 0.00735 0.00432
Te2 -0.00168 0.00277 -0.00255
Te3 -0.00399 -0.00967 -0.01659
Te4 0.00260 -0.00080 0.00278
Te5 -0.00149 0.00685 0.00052
Te6 -0.00019 -0.00189 -0.00176
Er1 -0.00015 0.00330 0.00208
Er2 -0.00065 0.00194 -0.00417
Er3 -0.02419 -0.13197 0.01391
Er4 0.00012 0.00288 -0.00045
Er5 0.00116 0.00287 -0.00104
Er6 0.00232 -0.02162 -0.02151

Er3 moved by -0.00295 -0.01471 0.00000
Cl1 0.00925 -0.05020 0.00309
Cl2 -0.00023 0.00015 0.00076
Cl3 -0.00096 0.00018 0.00056
Cl4 -0.02551 -0.02374 -0.01488
Cl5 -0.00612 -0.00719 0.00847
Cl6 -0.01610 -0.02827 -0.01279
Cl7 -0.00828 -0.00818 0.01246
Cl8 0.00009 0.00029 -0.00449
K1 0.00071 0.00250 -0.00079
K2 0.00023 -0.00161 -0.00113
Br1 0.00020 0.00045 -0.00058
Br2 -0.00050 0.00313 -0.00102
Br3 -0.00093 0.00259 -0.00006
Br4 -0.00004 -0.00088 -0.00088
Br5 -0.00075 0.00081 -0.00055
Br6 0.00036 0.00087 -0.00010
Br7 -0.00055 0.00063 0.00180
Br8 0.00141 0.00220 0.00078
Br9 -0.00038 0.00022 -0.00081
Br10 -0.00009 0.00139 0.00025
Br11 0.00086 -0.00008 0.00059
Br12 -0.00202 -0.00041 -0.00427
Br13 0.00101 -0.00016 -0.00275
Br14 -0.00040 -0.00033 0.00032
Br15 -0.00049 0.00056 0.00226
Br16 -0.00123 0.00201 0.00031
Br17 -0.00142 -0.00053 -0.00007
Br18 -0.00046 0.00003 0.00031
Br19 0.00042 -0.00229 -0.00091
Br20 -0.00046 -0.00100 0.00192
Br21 0.00000 0.00095 -0.00028
Br22 0.00143 -0.00049 -0.00191
Br23 -0.00027 0.00171 0.00122
Br24 0.00076 -0.00030 0.00047
Br25 -0.00200 -0.00218 -0.00044
Br26 -0.00274 0.00211 -0.00010
Br27 0.01746 -0.03993 -0.00084
Br28 -0.00077 -0.00077 -0.00092
Br29 -0.00048 0.00103 0.00110
Br30 0.00066 0.00081 -0.00178
Br31 -0.00041 0.00237 0.00052
Br32 0.00039 -0.00009 0.00093
Br33 -0.00054 -0.00152 0.00036
Br34 -0.00021 -0.00123 -0.00117
Br35 -0.00003 0.00112 0.00051
Br36 -0.00022 0.00197 -0.00375
Te1 -0.00084 -0.00471 -0.00322
Te2 -0.00209 -0.00341 0.00354
Te3 0.00736 0.00733 0.01595
Te4 0.00246 0.00263 -0.00145
Te5 0.00472 -0.00769 -0.00498
Te6 0.00292 0.00301 0.00118
Er1 -0.00036 -0.00231 -0.00061
Er2 -0.00088 -0.00436 0.00773
Er3 0.02699 0.13164 -0.01643
Er4 0.00031 -0.00021 0.00000
Er5 0.00164 -0.00249 -0.00116
Er6 -0.00287 0.02185 0.01772

Er3 moved by 0.00295 0.00002 0.01471
Cl1 0.00557 -0.00740 0.00819
Cl2 -0.00076 -0.00054 0.00012
Cl3 -0.00047 -0.00027 -0.00038
Cl4 0.01284 0.01229 0.02812
Cl5 -0.00768 -0.00002 0.04415
Cl6 0.03004 0.01526 0.02290
Cl7 -0.02237 -0.00325 0.05309
Cl8 -0.00021 0.00399 -0.00145
K1 0.00035 0.00316 0.00402
K2 0.00034 -0.00034 -0.00058
Br1 0.00057 0.00010 -0.00158
Br2 -0.00093 0.00299 -0.00176
Br3 -0.00088 0.00210 -0.00003
Br4 0.00182 0.00126 -0.00070
Br5 0.00199 -0.00023 -0.00060
Br6 -0.00111 -0.00344 0.00082
Br7 0.00119 -0.00047 -0.00036
Br8 -0.00007 -0.00021 0.00007
Br9 -0.00022 0.00079 -0.00051
Br10 -0.00042 0.00005 -0.00042
Br11 -0.00018 0.00090 -0.00155
Br12 0.00020 0.00010 -0.00089
Br13 0.00112 -0.00019 -0.00284
Br14 -0.00029 -0.00035 0.00005
Br15 -0.00068 0.00002 0.00388
Br16 0.00058 -0.00003 0.00089
Br17 -0.00104 -0.00030 -0.00069
Br18 0.00019 -0.00030 -0.00318
Br19 -0.00072 -0.00028 -0.00409
Br20 -0.00060 -0.00228 0.00215
Br21 0.00125 0.00012 -0.00043
Br22 0.00107 -0.00065 -0.00167
Br23 -0.00053 -0.00007 0.00127
Br24 0.00045 0.00023 0.00006
Br25 -0.00140 -0.00140 -0.00106
Br26 0.00093 -0.00051 0.00041
Br27 0.00824 -0.01226 0.00677
Br28 -0.00211 -0.00100 -0.00354
Br29 0.00010 0.00032 0.00022
Br30 0.00059 0.00083 -0.00090
Br31 -0.00062 0.00211 0.00051
Br32 0.00020 -0.00156 0.00087
Br33 -0.00033 -0.00096 -0.00017
Br34 0.00004 0.00180 0.00018
Br35 0.00001 0.00012 -0.00049
Br36 -0.00095 0.00433 0.00021
Te1 0.00040 0.00427 -0.00247
Te2 -0.00141 -0.00280 0.00339
Te3 -0.00543 -0.01048 0.00538
Te4 0.00050 0.00445 0.00598
Te5 -0.00072 -0.00088 -0.00819
Te6 0.00181 0.00176 0.00868
Er1 0.00015 0.00052 0.00138
Er2 -0.00055 -0.00639 0.00451
Er3 -0.02507 0.01425 -0.14679
Er4 0.00040 0.00177 0.00357
Er5 0.00162 -0.00094 0.00091
Er6 0.00316 -0.02008 -0.02545

Er3 moved by -0.00295 -0.00002 -0.01471
Cl1 -0.00595 0.00719 -0.00652
Cl2 0.00014 -0.00099 0.00154
Cl3 -0.00072 -0.00048 0.00154
Cl4 -0.01399 -0.01137 -0.02537
Cl5 0.00778 0.00107 -0.04087
Cl6 -0.02721 -0.01791 -0.02429
Cl7 0.02193 0.00171 -0.05342
Cl8 -0.00022 -0.00406 0.00126
K1 0.00057 -0.00232 -0.00486
K2 0.00048 -0.00077 0.00012
Br1 0.00063 -0.00023 0.00094
Br2 -0.00009 0.00136 0.00033
Br3 -0.00021 0.00012 0.00029
Br4 -0.00205 -0.00234 0.00110
Br5 -0.00308 0.00200 0.00051
Br6 0.00037 -0.00012 -0.00075
Br7 -0.00173 0.00106 0.00342
Br8 0.00085 0.00080 0.00020
Br9 0.00157 -0.00205 0.00078
Br10 -0.00057 -0.00018 0.00018
Br11 -0.00010 0.00038 0.00161
Br12 -0.00041 -0.00079 0.00143
Br13 0.00001 -0.00065 -0.00009
Br14 0.00111 -0.00036 -0.00347
Br15 -0.00028 -0.00005 -0.00113
Br16 0.00015 0.00058 -0.00013
Br17 -0.00041 0.00092 0.00101
Br18 -0.00085 0.00039 0.00460
Br19 -0.00029 0.00213 0.00423
Br20 -0.00001 -0.00020 -0.00098
Br21 0.00056 0.00085 -0.00091
Br22 0.00078 -0.00118 -0.00022
Br23 -0.00152 -0.00029 0.00044
Br24 0.00044 0.00081 0.00156
Br25 0.00031 -0.00069 0.00089
Br26 -0.00264 0.00079 -0.00101
Br27 -0.00987 0.01380 -0.01056
Br28 -0.00009 -0.00089 0.00107
Br29 0.00075 0.00020 -0.00008
Br30 -0.00109 -0.00076 0.00039
Br31 0.00038 0.00046 0.00126
Br32 -0.00027 -0.00041 0.00037
Br33 0.00012 0.00026 -0.00017
Br34 -0.00041 -0.00125 0.00029
Br35 -0.00020 -0.00016 0.00045
Br36 0.00031 -0.00289 -0.00031
Te1 -0.00215 -0.00161 0.00362
Te2 -0.00236 0.00215 -0.00242
Te3 0.00877 0.00821 -0.00599
Te4 0.00453 -0.00259 -0.00463
Te5 0.00397 0.00002 0.00371
Te6 0.00092 -0.00065 -0.00926
Er1 -0.00067 0.00048 0.00009
Er2 -0.00097 0.00395 -0.00098
Er3 0.02533 -0.01569 0.14492
Er4 0.00003 0.00091 -0.00401
Er5 0.00118 0.00134 -0.00310
Er6 -0.00359 0.01999 0.02135

Er4 moved by 0.01500 0.00000 0.00003
Cl1 -0.00018 -0.00022 0.00087
Cl2 0.00421 0.01502 0.00073
Cl3 0.02374 -0.01847 0.02183
Cl4 -0.00016 0.00073 0.00141
Cl5 0.00073 0.00076 0.00062
Cl6 0.00057 -0.00169 -0.00098
Cl7 -0.00101 -0.00083 0.00116
Cl8 -0.00019 -0.00006 -0.00015
K1 0.00050 0.00034 -0.00040
K2 0.00029 0.00046 -0.00187
Br1 0.00449 -0.00116 -0.01339
Br2 0.03119 -0.01963 0.01853
Br3 -0.00019 0.00091 0.00089
Br4 0.00042 -0.00092 0.00148
Br5 -0.00164 0.00199 -0.00013
Br6 -0.00026 -0.00157 0.00002
Br7 0.01250 -0.00201 -0.02185
Br8 0.00039 0.00081 0.00012
Br9 0.00058 -0.00057 0.00020
Br10 -0.00221 -0.00076 0.00000
Br11 -0.00221 0.00049 -0.00243
Br12 0.00044 -0.00143 0.00018
Br13 0.00022 -0.00065 -0.00057
Br14 0.00046 -0.00032 -0.00176
Br15 -0.00045 0.00005 0.00097
Br16 0.00017 0.00037 0.00054
Br17 -0.00057 0.00052 0.00024
Br18 -0.00003 -0.00058 0.00125
Br19 -0.00056 0.00117 0.00039
Br20 -0.00030 -0.00115 -0.00032
Br21 0.00086 0.00048 -0.00068
Br22 0.00090 -0.00102 -0.00094
Br23 -0.00092 -0.00010 0.00087
Br24 0.00073 0.00067 0.00086
Br25 0.00140 -0.00051 0.00019
Br26 -0.00076 0.00023 -0.00019
Br27 -0.00096 0.00076 -0.00231
Br28 0.01435 0.02574 0.00029
Br29 0.00037 0.00025 -0.00023
Br30 -0.00042 -0.00007 -0.00005
Br31 -0.00006 0.00139 0.00097
Br32 -0.00010 -0.00103 0.00058
Br33 -0.00100 -0.00023 -0.00053
Br34 0.00001 -0.00023 0.00031
Br35 -0.00182 -0.00048 0.00040
Br36 -0.00033 0.00071 -0.00006
Te1 -0.00142 0.00068 0.00085
Te2 -0.00167 -0.00047 -0.00113
Te3 0.00058 -0.00009 -0.00033
Te4 0.01557 -0.00213 0.00889
Te5 0.00148 -0.00072 -0.00127
Te6 -0.00106 0.00171 -0.00261
Er1 0.00086 0.00074 0.00078
Er2 -0.00067 -0.00113 0.00184
Er3 0.00097 -0.00073 -0.00107
Er4 -0.14496 -0.00239 -0.00272
Er5 0.04744 0.00633 -0.00841
Er6 -0.00029 0.00000 -0.00189

Er4 moved by -0.01500 0.00000 -0.00003
Cl1 -0.00014 -0.00026 0.00091
Cl2 -0.00463 -0.01614 0.00103
Cl3 -0.02706 0.01925 -0.02168
Cl4 -0.00021 0.00068 0.00143
Cl5 0.00067 0.00068 0.00066
Cl6 0.00072 -0.00158 -0.00088
Cl7 -0.00152 -0.00105 0.00139
Cl8 -0.00022 -0.00002 -0.00006
K1 0.00041 0.00050 -0.00041
K2 0.00054 -0.00158 0.00140
Br1 -0.00343 0.00111 0.01304
Br2 -0.03002 0.02299 -0.01855
Br3 -0.00090 0.00131 -0.00062
Br4 -0.00067 -0.00019 -0.00104
Br5 0.00055 -0.00021 0.00004
Br6 -0.00047 -0.00201 0.00005
Br7 -0.01278 0.00248 0.02413
Br8 0.00039 -0.00021 0.00015
Br9 0.00078 -0.00070 0.00008
Br10 0.00122 0.00061 -0.00025
Br11 0.00192 0.00080 0.00247
Br12 -0.00063 0.00074 0.00040
Br13 0.00091 -0.00020 -0.00236
Br14 0.00036 -0.00039 -0.00166
Br15 -0.00051 -0.00009 0.00177
Br16 0.00056 0.00017 0.00022
Br17 -0.00087 0.00010 0.00008
Br18 -0.00063 0.00067 0.00019
Br19 -0.00046 0.00069 -0.00025
Br20 -0.00030 -0.00133 0.00149
Br21 0.00095 0.00049 -0.00067
Br22 0.00096 -0.00081 -0.00096
Br23 -0.00113 -0.00027 0.00085
Br24 0.00017 0.00037 0.00077
Br25 -0.00247 -0.00155 -0.00036
Br26 -0.00096 0.00006 -0.00041
Br27 -0.00073 0.00085 -0.00164
Br28 -0.01688 -0.02859 -0.00295
Br29 0.00048 0.00027 0.00036
Br30 -0.00009 0.00013 -0.00046
Br31 -0.00017 0.00118 0.00080
Br32 0.00003 -0.00095 0.00066
Br33 0.00079 -0.00047 0.00018
Br34 -0.00038 0.00078 0.00015
Br35 0.00163 0.00042 -0.00046
Br36 -0.00031 0.00071 -0.00005
Te1 -0.00034 0.00198 0.00029
Te2 -0.00210 -0.00016 0.00211
Te3 0.00281 -0.00219 -0.00035
Te4 -0.01054 0.00397 -0.00753
Te5 0.00179 -0.00013 -0.00318
Te6 0.00376 -0.00060 0.00200
Er1 -0.00137 0.00027 0.00070
Er2 -0.00086 -0.00130 0.00170
Er3 0.00089 -0.00051 -0.00144
Er4 0.14533 0.00477 0.00225
Er5 -0.04465 -0.00555 0.00650
Er6 -0.00019 0.00001 -0.00203

Er4 moved by 0.00295 0.01471 0.00000
Cl1 -0.00009 -0.00110 0.00083
Cl2 0.01028 0.05330 0.00005
Cl3 -0.01757 0.01749 -0.00862
Cl4 -0.00050 0.00019 0.00143
Cl5 0.00032 0.00010 0.00027
Cl6 0.00065 -0.00258 -0.00130
Cl7 -0.00135 -0.00124 0.00144
Cl8 0.00014 -0.00158 0.00026
K1 0.00033 0.00130 -0.00123
K2 0.00056 -0.00204 -0.00120
Br1 -0.00348 0.00658 0.00151
Br2 -0.00639 0.01829 -0.00605
Br3 0.00024 -0.00147 0.00028
Br4 -0.00004 -0.00039 -0.00007
Br5 -0.00083 0.00150 -0.00113
Br6 -0.00069 -0.00310 -0.00018
Br7 -0.00235 0.00521 0.00338
Br8 -0.00058 -0.00035 -0.00071
Br9 0.00158 -0.00243 0.00073
Br10 -0.00050 -0.00039 -0.00396
Br11 -0.00300 0.00054 -0.00561
Br12 0.00098 -0.00007 0.00075
Br13 -0.00039 -0.00055 0.00092
Br14 0.00079 -0.00055 -0.00279
Br15 -0.00058 -0.00003 0.00078
Br16 -0.00038 0.00111 0.00016
Br17 -0.00220 -0.00127 0.00020
Br18 -0.00018 -0.00076 0.00186
Br19 -0.00065 0.00084 0.00150
Br20 0.00056 0.00189 -0.00088
Br21 0.00138 0.00008 -0.00152
Br22 0.00006 -0.00142 -0.00059
Br23 -0.00069 0.00062 0.00050
Br24 0.00130 -0.00113 0.00117
Br25 -0.00132 -0.00231 0.00026
Br26 -0.00220 0.00130 -0.00061
Br27 -0.00057 0.00059 -0.00196
Br28 0.02479 0.05332 0.00050
Br29 0.00120 -0.00041 -0.00129
Br30 -0.00118 -0.00074 0.00079
Br31 0.00028 0.00051 0.00118
Br32 -0.00029 -0.00199 0.00031
Br33 -0.00065 0.00090 -0.00155
Br34 -0.00048 0.00124 0.00069
Br35 -0.00060 -0.00141 -0.00335
Br36 -0.00027 -0.00032 0.00045
Te1 -0.00119 0.00399 0.00322
Te2 -0.00167 0.00536 -0.00371
Te3 0.00113 -0.00255 -0.00201
Te4 0.01382 -0.00715 0.02003
Te5 0.00304 -0.00291 0.00002
Te6 0.00301 0.00783 -0.00420
Er1 -0.00007 0.00345 0.00587
Er2 -0.00073 0.00152 0.00060
Er3 0.00093 0.00091 -0.00079
Er4 -0.03144 -0.13399 -0.01208
Er5 0.01777 -0.01639 0.01733
Er6 -0.00001 0.00269 -0.00191

Er4 moved by -0.00295 -0.01471 0.00000
Cl1 -0.00023 0.00062 0.00095
Cl2 -0.00899 -0.05118 0.00208
Cl3 0.01609 -0.01840 0.00967
Cl4 0.00013 0.00121 0.00142
Cl5 0.00109 0.00134 0.00101
Cl6 0.00065 -0.00069 -0.00056
Cl7 -0.00118 -0.00064 0.00111
Cl8 -0.00055 0.00149 -0.00047
K1 0.00058 -0.00046 0.00043
K2 0.00026 0.00091 0.00074
Br1 0.00477 -0.00680 -0.00251
Br2 0.00522 -0.01371 0.00449
Br3 -0.00133 0.00368 0.00000
Br4 -0.00024 -0.00072 0.00051
Br5 -0.00026 0.00026 0.00104
Br6 -0.00005 -0.00047 0.00024
Br7 0.00157 -0.00457 0.00013
Br8 0.00136 0.00095 0.00097
Br9 -0.00021 0.00116 -0.00046
Br10 -0.00050 0.00029 0.00371
Br11 0.00270 0.00075 0.00565
Br12 -0.00117 -0.00062 -0.00017
Br13 0.00151 -0.00031 -0.00383
Br14 0.00003 -0.00016 -0.00063
Br15 -0.00038 0.00000 0.00196
Br16 0.00111 -0.00057 0.00060
Br17 0.00075 0.00189 0.00012
Br18 -0.00048 0.00086 -0.00043
Br19 -0.00037 0.00101 -0.00137
Br20 -0.00117 -0.00437 0.00203
Br21 0.00043 0.00089 0.00017
Br22 0.00180 -0.00041 -0.00130
Br23 -0.00136 -0.00099 0.00121
Br24 -0.00040 0.00217 0.00045
Br25 0.00023 0.00024 -0.00044
Br26 0.00049 -0.00101 0.00001
Br27 -0.00112 0.00101 -0.00199
Br28 -0.02947 -0.05891 -0.00376
Br29 -0.00035 0.00093 0.00142
Br30 0.00068 0.00080 -0.00129
Br31 -0.00051 0.00206 0.00059
Br32 0.00022 0.00002 0.00093
Br33 0.00042 -0.00162 0.00120
Br34 0.00011 -0.00070 -0.00023
Br35 0.00042 0.00140 0.00330
Br36 -0.00037 0.00175 -0.00054
Te1 -0.00056 -0.00134 -0.00207
Te2 -0.00210 -0.00598 0.00466
Te3 0.00228 0.00029 0.00133
Te4 -0.00885 0.00906 -0.01871
Te5 0.00023 0.00206 -0.00446
Te6 -0.00030 -0.00673 0.00362
Er1 -0.00044 -0.00245 -0.00438
Er2 -0.00079 -0.00394 0.00293
Er3 0.00093 -0.00214 -0.00173
Er4 0.03287 0.13691 0.01211
Er5 -0.01470 0.01655 -0.01943
Er6 -0.00047 -0.00268 -0.00201

Er4 moved by 0.00295 0.00002 0.01471
Cl1 -0.00057 -0.00048 0.00025
Cl2 0.00432 0.00387 0.00695
Cl3 0.01421 -0.01284 0.02711
Cl4 -0.00010 0.00060 0.00047
Cl5 0.00069 0.00041 -0.00072
Cl6 0.00026 -0.00240 -0.00203
Cl7 -0.00003 -0.00033 -0.00057
Cl8 -0.00008 -0.00035 -0.00054
K1 0.00038 0.00018 -0.00071
K2 0.00037 -0.00298 0.00331
Br1 -0.00829 0.00175 0.04336
Br2 0.02808 -0.01428 0.02065
Br3 -0.00123 0.00261 0.00087
Br4 0.00178 0.00019 -0.00002
Br5 0.00228 -0.00162 -0.00165
Br6 -0.00074 -0.00286 -0.00014
Br7 -0.01638 0.00246 0.04170
Br8 -0.00050 -0.00126 -0.00047
Br9 0.00026 -0.00022 0.00007
Br10 -0.00021 -0.00348 -0.00091
Br11 0.00003 0.00024 -0.00134
Br12 -0.00023 -0.00074 -0.00112
Br13 -0.00009 -0.00049 0.00016
Br14 0.00094 -0.00054 -0.00301
Br15 0.00009 0.00020 -0.00231
Br16 -0.00005 0.00092 -0.00048
Br17 -0.00054 0.00060 0.00063
Br18 -0.00049 0.00009 0.00334
Br19 -0.00081 0.00190 0.00157
Br20 -0.00032 0.00001 -0.00387
Br21 0.00107 0.00016 -0.00137
Br22 0.00124 -0.00060 -0.00074
Br23 -0.00103 0.00012 0.00005
Br24 0.00095 0.00046 0.00120
Br25 0.00130 -0.00039 0.00060
Br26 -0.00178 0.00053 -0.00129
Br27 -0.00195 0.00072 -0.00437
Br28 0.00868 0.01375 0.00779
Br29 0.00123 -0.00053 -0.00040
Br30 -0.00056 -0.00003 -0.00015
Br31 0.00009 0.00180 0.00112
Br32 -0.00051 -0.00183 0.00025
Br33 0.00002 -0.00204 -0.00015
Br34 -0.00045 0.00091 0.00022
Br35 -0.00057 -0.00329 0.00035
Br36 -0.00020 0.00057 -0.00055
Te1 -0.00030 0.00398 0.00329
Te2 -0.00075 -0.00290 -0.00235
Te3 0.00075 -0.00398 0.00458
Te4 -0.00540 0.01093 0.00691
Te5 0.00214 -0.00173 0.00705
Te6 -0.00099 0.00096 -0.00607
Er1 -0.00007 0.00537 0.00289
Er2 -0.00039 -0.00105 0.00245
Er3 0.00108 -0.00089 0.00254
Er4 -0.03092 -0.01107 -0.13072
Er5 0.00434 0.01768 -0.02394
Er6 -0.00006 0.00123 0.00025

Er4 moved by -0.00295 -0.00002 -0.01471
Cl1 0.00025 0.00000 0.00153
Cl2 -0.00503 -0.00574 -0.00534
Cl3 -0.01618 0.01260 -0.02602
Cl4 -0.00027 0.00080 0.00238
Cl5 0.00072 0.00104 0.00200
Cl6 0.00103 -0.00087 0.00017
Cl7 -0.00249 -0.00155 0.00311
Cl8 -0.00033 0.00027 0.00033
K1 0.00053 0.00066 -0.00011
K2 0.00046 0.00186 -0.00379
Br1 0.00836 -0.00147 -0.04198
Br2 -0.02782 0.01805 -0.02170
Br3 0.00013 -0.00039 -0.00060
Br4 -0.00203 -0.00129 0.00045
Br5 -0.00336 0.00338 0.00154
Br6 0.00000 -0.00072 0.00021
Br7 0.01743 -0.00220 -0.04076
Br8 0.00128 0.00184 0.00074
Br9 0.00110 -0.00105 0.00020
Br10 -0.00079 0.00334 0.00070
Br11 -0.00032 0.00104 0.00137
Br12 0.00004 0.00006 0.00169
Br13 0.00122 -0.00036 -0.00309
Br14 -0.00012 -0.00017 -0.00040
Br15 -0.00105 -0.00024 0.00504
Br16 0.00078 -0.00038 0.00125
Br17 -0.00091 0.00002 -0.00031
Br18 -0.00018 0.00000 -0.00190
Br19 -0.00022 -0.00004 -0.00142
Br20 -0.00027 -0.00248 0.00503
Br21 0.00074 0.00080 0.00002
Br22 0.00062 -0.00122 -0.00115
Br23 -0.00102 -0.00049 0.00166
Br24 -0.00005 0.00057 0.00043
Br25 -0.00237 -0.00168 -0.00077
Br26 0.00006 -0.00023 0.00069
Br27 0.00026 0.00089 0.00041
Br28 -0.01080 -0.01555 -0.01005
Br29 -0.00037 0.00105 0.00054
Br30 0.00006 0.00010 -0.00037
Br31 -0.00033 0.00077 0.00065
Br32 0.00044 -0.00014 0.00099
Br33 -0.00024 0.00135 -0.00019
Br34 0.00008 -0.00035 0.00024
Br35 0.00039 0.00323 -0.00039
Br36 -0.00045 0.00085 0.00044
Te1 -0.00146 -0.00131 -0.00215
Te2 -0.00302 0.00226 0.00333
Te3 0.00264 0.00168 -0.00525
Te4 0.01040 -0.00910 -0.00553
Te5 0.00113 0.00089 -0.01149
Te6 0.00370 0.00017 0.00545
Er1 -0.00044 -0.00435 -0.00142
Er2 -0.00113 -0.00138 0.00110
Er3 0.00077 -0.00035 -0.00505
Er4 0.03036 0.01391 0.13014
Er5 -0.00150 -0.01719 0.02156
Er6 -0.00043 -0.00123 -0.00416

Er5 moved by 0.01500 0.00000 0.00003
Cl1 -0.00021 -0.00014 0.00084
Cl2 0.04307 -0.02758 0.02281
Cl3 0.01283 -0.00095 -0.02595
Cl4 -0.00014 0.00076 0.00137
Cl5 0.00075 0.00078 0.00057
Cl6 0.00061 -0.00155 -0.00096
Cl7 -0.00123 -0.00082 0.00111
Cl8 -0.00023 0.00010 -0.00019
K1 0.00042 0.00029 -0.00053
K2 0.00049 -0.00046 0.00004
Br1 0.02987 -0.01517 0.02471
Br2 0.00728 0.02086 -0.00060
Br3 -0.00086 0.00158 -0.00044
Br4 -0.00021 0.00022 -0.00080
Br5 -0.00057 0.00090 0.00008
Br6 -0.00045 -0.00178 0.00007
Br7 -0.00156 -0.00059 0.00083
Br8 0.00068 0.00020 -0.00017
Br9 0.00060 -0.00051 -0.00005
Br10 0.01125 0.00332 -0.01441
Br11 0.00008 0.00076 0.00025
Br12 -0.00029 0.00060 0.00004
Br13 0.00117 -0.00014 -0.00255
Br14 0.00036 -0.00042 -0.00181
Br15 -0.00028 0.00029 0.00193
Br16 0.00040 0.00021 0.00035
Br17 -0.00085 0.00018 0.00018
Br18 -0.00040 0.00013 0.00073
Br19 -0.00057 0.00112 0.00034
Br20 -0.00021 -0.00119 0.00199
Br21 0.00076 0.00109 -0.00087
Br22 0.00108 -0.00078 -0.00091
Br23 -0.00107 -0.00027 0.00092
Br24 0.00056 0.00026 0.00092
Br25 -0.00153 -0.00139 -0.00014
Br26 -0.00078 0.00005 -0.00028
Br27 -0.00090 0.00085 -0.00204
Br28 -0.00228 -0.00031 -0.00069
Br29 0.00068 0.00078 -0.00007
Br30 0.00000 0.00023 -0.00060
Br31 -0.00016 0.00129 0.00082
Br32 -0.00005 -0.00058 0.00020
Br33 0.00011 -0.00010 -0.00023
Br34 -0.00038 0.00095 0.00000
Br35 0.00974 0.01256 -0.00418
Br36 -0.00031 0.00083 -0.00015
Te1 0.00070 0.00138 0.00076
Te2 -0.00247 -0.00111 0.00230
Te3 0.00209 -0.00311 0.00069
Te4 0.00088 -0.00028 -0.00019
Te5 0.00155 -0.00021 -0.00415
Te6 0.00227 0.00099 -0.00039
Er1 -0.00879 -0.00671 0.00675
Er2 -0.00076 -0.00145 0.00185
Er3 0.00088 -0.00086 -0.00102
Er4 0.04625 0.00850 -0.00669
Er5 -0.14967 0.00667 -0.00062
Er6 -0.00023 -0.00028 -0.00176

Er5 moved by -0.01500 0.00000 -0.00003
Cl1 -0.00011 -0.00033 0.00094
Cl2 -0.04724 0.02744 -0.02303
Cl3 -0.01365 0.00005 0.02614
Cl4 -0.00023 0.00065 0.00148
Cl5 0.00065 0.00066 0.00071
Cl6 0.00069 -0.00172 -0.00090
Cl7 -0.00130 -0.00106 0.00144
Cl8 -0.00018 -0.00018 -0.00001
K1 0.00049 0.00055 -0.00028
K2 0.00033 -0.00065 -0.00051
Br1 -0.02649 0.01383 -0.02411
Br2 -0.00837 -0.01688 -0.00087
Br3 -0.00023 0.00062 0.00072
Br4 -0.00006 -0.00133 0.00123
Br5 -0.00055 0.00089 -0.00015
Br6 -0.00028 -0.00179 -0.00001
Br7 0.00099 0.00121 0.00228
Br8 0.00010 0.00039 0.00045
Br9 0.00076 -0.00076 0.00032
Br10 -0.01230 -0.00340 0.01453
Br11 -0.00036 0.00054 -0.00017
Br12 0.00009 -0.00129 0.00053
Br13 -0.00004 -0.00072 -0.00037
Br14 0.00045 -0.00029 -0.00160
Br15 -0.00068 -0.00031 0.00081
Br16 0.00033 0.00033 0.00041
Br17 -0.00060 0.00044 0.00015
Br18 -0.00027 -0.00003 0.00070
Br19 -0.00045 0.00074 -0.00019
Br20 -0.00040 -0.00130 -0.00082
Br21 0.00104 -0.00012 -0.00046
Br22 0.00077 -0.00105 -0.00099
Br23 -0.00098 -0.00010 0.00079
Br24 0.00033 0.00078 0.00070
Br25 0.00044 -0.00069 -0.00004
Br26 -0.00093 0.00024 -0.00032
Br27 -0.00079 0.00075 -0.00191
Br28 0.00010 -0.00154 -0.00174
Br29 0.00017 -0.00026 0.00021
Br30 -0.00050 -0.00017 0.00009
Br31 -0.00007 0.00128 0.00095
Br32 -0.00002 -0.00138 0.00105
Br33 -0.00033 -0.00060 -0.00011
Br34 0.00001 -0.00039 0.00046
Br35 -0.00997 -0.01243 0.00417
Br36 -0.00034 0.00060 0.00005
Te1 -0.00245 0.00127 0.00037
Te2 -0.00130 0.00049 -0.00133
Te3 0.00133 0.00083 -0.00137
Te4 0.00419 0.00212 0.00149
Te5 0.00171 -0.00063 -0.00032
Te6 0.00046 0.00011 -0.00020
Er1 0.00828 0.00763 -0.00538
Er2 -0.00077 -0.00098 0.00168
Er3 0.00098 -0.00038 -0.00150
Er4 -0.04584 -0.00621 0.00592
Er5 0.15364 -0.00573 0.00004
Er6 -0.00026 0.00027 -0.00216

Er5 moved by 0.00295 0.01471 0.00000
Cl1 0.00005 -0.00140 0.00094
Cl2 -0.00449 0.01440 -0.00261
Cl3 -0.00296 0.00663 -0.00194
Cl4 -0.00066 -0.00005 0.00155
Cl5 0.00024 0.00004 0.00069
Cl6 0.00088 -0.00247 -0.00093
Cl7 -0.00228 -0.00202 0.00228
Cl8 -0.00001 -0.00123 0.00024
K1 0.00041 0.00222 -0.00096
K2 0.00032 -0.00190 0.00026
Br1 -0.01286 0.01105 -0.00801
Br2 0.01348 0.05657 -0.00443
Br3 -0.00015 0.00100 0.00046
Br4 -0.00152 -0.00088 -0.00077
Br5 -0.00008 0.00060 -0.00061
Br6 -0.00080 -0.00336 -0.00026
Br7 0.00020 0.00154 -0.00232
Br8 -0.00148 0.00078 -0.00245
Br9 0.00086 -0.00137 0.00036
Br10 0.00248 0.00972 0.00020
Br11 -0.00045 0.00058 -0.00137
Br12 0.00064 0.00067 0.00176
Br13 0.00010 -0.00001 0.00075
Br14 0.00126 -0.00064 -0.00394
Br15 -0.00055 -0.00002 0.00098
Br16 -0.00041 0.00118 0.00012
Br17 -0.00238 -0.00158 0.00006
Br18 -0.00043 -0.00037 0.00067
Br19 -0.00020 -0.00077 -0.00005
Br20 -0.00015 0.00013 -0.00090
Br21 0.00186 0.00019 -0.00327
Br22 0.00073 -0.00090 -0.00024
Br23 -0.00069 0.00071 0.00071
Br24 0.00147 -0.00168 0.00100
Br25 -0.00389 -0.00313 -0.00028
Br26 -0.00185 0.00100 -0.00048
Br27 0.00012 0.00031 -0.00066
Br28 -0.00214 -0.00121 -0.00399
Br29 0.00266 -0.00056 -0.00288
Br30 -0.00105 -0.00041 0.00049
Br31 0.00043 0.00122 0.00136
Br32 -0.00106 -0.00257 -0.00112
Br33 0.00001 0.00008 -0.00055
Br34 -0.00021 0.00027 0.00059
Br35 0.02037 0.04654 -0.00644
Br36 -0.00022 -0.00023 0.00024
Te1 -0.00056 0.00404 0.00641
Te2 -0.00184 0.00068 -0.00407
Te3 0.00220 0.00038 -0.00387
Te4 0.00203 0.00010 0.00632
Te5 0.00287 -0.00302 -0.00040
Te6 0.00518 0.00724 -0.00005
Er1 -0.00877 0.00312 0.02699
Er2 -0.00024 0.00067 0.00092
Er3 0.00080 0.00204 -0.00234
Er4 0.01493 -0.01473 0.01480
Er5 -0.02220 -0.13186 -0.00671
Er6 0.00004 0.00268 -0.00222

Er5 moved by -0.00295 -0.01471 0.00000
Cl1 -0.00037 0.00092 0.00083
Cl2 0.00429 -0.01622 0.00451
Cl3 0.00156 -0.00741 0.00354
Cl4 0.00029 0.00145 0.00130
Cl5 0.00117 0.00140 0.00059
Cl6 0.00042 -0.00080 -0.00092
Cl7 -0.00025 0.00014 0.00026
Cl8 -0.00040 0.00114 -0.00045
K1 0.00050 -0.00137 0.00015
K2 0.00050 0.00078 -0.00072
Br1 0.01401 -0.01093 0.00732
Br2 -0.01642 -0.05611 0.00302
Br3 -0.00094 0.00123 -0.00018
Br4 0.00126 -0.00022 0.00120
Br5 -0.00103 0.00119 0.00053
Br6 0.00007 -0.00021 0.00032
Br7 -0.00071 -0.00098 0.00541
Br8 0.00226 -0.00018 0.00269
Br9 0.00050 0.00011 -0.00008
Br10 -0.00328 -0.00990 -0.00087
Br11 0.00016 0.00071 0.00145
Br12 -0.00085 -0.00137 -0.00119
Br13 0.00103 -0.00084 -0.00366
Br14 -0.00044 -0.00007 0.00052
Br15 -0.00040 -0.00001 0.00175
Br16 0.00114 -0.00063 0.00064
Br17 0.00093 0.00220 0.00026
Br18 -0.00024 0.00046 0.00077
Br19 -0.00082 0.00262 0.00019
Br20 -0.00046 -0.00261 0.00205
Br21 -0.00004 0.00077 0.00190
Br22 0.00113 -0.00093 -0.00165
Br23 -0.00135 -0.00107 0.00100
Br24 -0.00057 0.00270 0.00063
Br25 0.00280 0.00105 0.00011
Br26 0.00013 -0.00071 -0.00012
Br27 -0.00181 0.00129 -0.00329
Br28 -0.00008 -0.00071 0.00154
Br29 -0.00179 0.00108 0.00299
Br30 0.00055 0.00048 -0.00100
Br31 -0.00066 0.00136 0.00041
Br32 0.00099 0.00059 0.00236
Br33 -0.00022 -0.00078 0.00021
Br34 -0.00015 0.00028 -0.00013
Br35 -0.01920 -0.04295 0.00675
Br36 -0.00042 0.00166 -0.00035
Te1 -0.00120 -0.00137 -0.00525
Te2 -0.00193 -0.00134 0.00503
Te3 0.00120 -0.00265 0.00321
Te4 0.00303 0.00176 -0.00501
Te5 0.00040 0.00217 -0.00404
Te6 -0.00245 -0.00612 -0.00055
Er1 0.00819 -0.00207 -0.02525
Er2 -0.00128 -0.00310 0.00262
Er3 0.00105 -0.00327 -0.00018
Er4 -0.01478 0.01766 -0.01532
Er5 0.02550 0.13239 0.00383
Er6 -0.00052 -0.00268 -0.00170

Er5 moved by 0.00295 0.00002 0.01471
Cl1 -0.00050 -0.00048 0.00033
Cl2 0.03267 -0.01879 0.02165
Cl3 -0.01674 -0.00271 0.04973
Cl4 -0.00015 0.00057 0.00067
Cl5 0.00077 0.00065 -0.00024
Cl6 0.00034 -0.00187 -0.00154
Cl7 -0.00084 -0.00085 0.00051
Cl8 -0.00022 0.00045 -0.00099
K1 0.00034 0.00095 -0.00115
K2 0.00045 -0.00074 0.00200
Br1 0.02294 -0.01248 0.02950
Br2 0.00404 0.00368 0.00578
Br3 -0.00189 0.00431 0.00106
Br4 0.00032 -0.00051 -0.00078
Br5 0.00018 0.00012 -0.00054
Br6 -0.00113 -0.00412 -0.00019
Br7 0.00047 -0.00217 0.00059
Br8 -0.00171 -0.00278 -0.00085
Br9 -0.00054 0.00081 -0.00055
Br10 -0.01946 -0.00196 0.03844
Br11 -0.00033 0.00036 -0.00098
Br12 0.00001 0.00021 0.00032
Br13 0.00071 -0.00014 -0.00207
Br14 0.00110 -0.00059 -0.00311
Br15 -0.00018 -0.00039 -0.00195
Br16 0.00006 0.00069 -0.00032
Br17 -0.00093 0.00008 0.00053
Br18 -0.00052 -0.00004 0.00232
Br19 -0.00069 0.00128 0.00159
Br20 -0.00045 -0.00093 -0.00382
Br21 0.00194 -0.00102 -0.00191
Br22 0.00160 -0.00044 -0.00119
Br23 -0.00125 -0.00025 0.00031
Br24 0.00085 -0.00011 0.00106
Br25 -0.00088 -0.00142 0.00024
Br26 -0.00160 0.00054 -0.00102
Br27 -0.00118 0.00097 -0.00269
Br28 -0.00211 -0.00490 0.00001
Br29 0.00230 -0.00204 0.00076
Br30 0.00002 0.00047 -0.00127
Br31 -0.00043 0.00206 0.00073
Br32 -0.00079 -0.00343 0.00030
Br33 -0.00009 -0.00080 -0.00044
Br34 -0.00083 0.00167 0.00083
Br35 0.00046 0.00503 0.00815
Br36 -0.00007 0.00097 -0.00116
Te1 -0.00067 0.00738 0.00317
Te2 -0.00064 -0.00690 0.00138
Te3 0.00188 -0.00400 0.00015
Te4 0.00099 0.00451 0.00475
Te5 0.00223 -0.00124 0.00678
Te6 0.00165 0.00213 -0.00386
Er1 0.00432 0.02250 0.00496
Er2 -0.00030 -0.00232 0.00397
Er3 0.00095 -0.00060 0.00078
Er4 0.00198 0.02260 -0.02270
Er5 -0.02841 -0.00413 -0.13833
Er6 -0.00006 0.00018 0.00027

Er5 moved by -0.00295 -0.00002 -0.01471
Cl1 0.00018 0.00000 0.00145
Cl2 -0.03482 0.01779 -0.02023
Cl3 0.01732 0.00166 -0.05089
Cl4 -0.00022 0.00083 0.00218
Cl5 0.00064 0.00079 0.00152
Cl6 0.00096 -0.00140 -0.00031
Cl7 -0.00169 -0.00104 0.00204
Cl8 -0.00019 -0.00053 0.00078
K1 0.00056 -0.00010 0.00034
K2 0.00037 -0.00038 -0.00247
Br1 -0.02072 0.01183 -0.02990
Br2 -0.00492 0.00106 -0.00719
Br3 0.00082 -0.00211 -0.00079
Br4 -0.00059 -0.00060 0.00121
Br5 -0.00129 0.00167 0.00046
Br6 0.00039 0.00054 0.00025
Br7 -0.00098 0.00278 0.00248
Br8 0.00248 0.00335 0.00111
Br9 0.00191 -0.00209 0.00082
Br10 0.01725 0.00215 -0.03647
Br11 0.00005 0.00094 0.00104
Br12 -0.00020 -0.00090 0.00026
Br13 0.00043 -0.00071 -0.00087
Br14 -0.00028 -0.00012 -0.00030
Br15 -0.00077 0.00036 0.00465
Br16 0.00067 -0.00015 0.00108
Br17 -0.00052 0.00053 -0.00021
Br18 -0.00015 0.00013 -0.00089
Br19 -0.00034 0.00057 -0.00144
Br20 -0.00016 -0.00154 0.00498
Br21 -0.00012 0.00198 0.00057
Br22 0.00025 -0.00139 -0.00071
Br23 -0.00080 -0.00012 0.00140
Br24 0.00004 0.00114 0.00056
Br25 -0.00022 -0.00067 -0.00041
Br26 -0.00012 -0.00024 0.00042
Br27 -0.00051 0.00063 -0.00126
Br28 -0.00009 0.00302 -0.00248
Br29 -0.00145 0.00255 -0.00061
Br30 -0.00052 -0.00041 0.00075
Br31 0.00019 0.00051 0.00104
Br32 0.00071 0.00144 0.00094
Br33 -0.00012 0.00011 0.00010
Br34 0.00046 -0.00110 -0.00036
Br35 -0.00078 -0.00538 -0.00823
Br36 -0.00058 0.00045 0.00105
Te1 -0.00107 -0.00468 -0.00203
Te2 -0.00315 0.00630 -0.00037
Te3 0.00153 0.00171 -0.00086
Te4 0.00408 -0.00269 -0.00341
Te5 0.00104 0.00039 -0.01121
Te6 0.00109 -0.00100 0.00327
Er1 -0.00482 -0.02125 -0.00347
Er2 -0.00122 -0.00010 -0.00043
Er3 0.00090 -0.00063 -0.00331
Er4 -0.00160 -0.01993 0.02236
Er5 0.03114 0.00423 0.13614
Er6 -0.00043 -0.00018 -0.00418

Er6 moved by 0.01500 0.00000 0.00003
Cl1 0.03891 0.02674 0.01822
Cl2 -0.00036 -0.00086 0.00079
Cl3 -0.00054 -0.00043 0.00053
Cl4 0.01313 0.00017 -0.02358
Cl5 0.03747 0.01983 0.02898
Cl6 0.01271 -0.02543 -0.00095
Cl7 -0.00321 0.00018 0.00028
Cl8 0.01179 -0.00460 -0.01370
K1 0.00057 0.00033 -0.00005
K2 0.00037 -0.00045 -0.00036
Br1 0.00065 -0.00013 -0.00039
Br2 -0.00054 0.00208 -0.00073
Br3 -0.00063 0.00109 0.00021
Br4 -0.00013 -0.00057 0.00037
Br5 -0.00071 0.00023 -0.00096
Br6 -0.00084 -0.00241 -0.00049
Br7 -0.00026 0.00019 0.00139
Br8 0.00027 0.00012 -0.00008
Br9 0.00107 -0.00055 -0.00014
Br10 -0.00052 -0.00020 -0.00020
Br11 -0.00050 -0.00023 -0.00023
Br12 0.00014 -0.00047 0.00053
Br13 0.00049 -0.00038 -0.00147
Br14 0.00099 -0.00068 -0.00277
Br15 -0.00054 -0.00011 0.00136
Br16 0.00026 0.00039 0.00038
Br17 -0.00065 0.00040 0.00014
Br18 -0.00018 -0.00006 0.00145
Br19 -0.00040 0.00085 0.00131
Br20 -0.00038 -0.00142 0.00081
Br21 0.00106 0.00034 -0.00064
Br22 0.00086 -0.00132 -0.00119
Br23 -0.00096 0.00002 0.00094
Br24 0.00039 0.00063 0.00087
Br25 -0.00050 -0.00097 -0.00008
Br26 -0.00183 0.00049 -0.00039
Br27 -0.00223 0.00007 -0.00113
Br28 -0.00115 -0.00101 -0.00129
Br29 0.00067 0.00005 -0.00029
Br30 -0.00008 -0.00055 -0.00022
Br31 -0.00011 0.00089 0.00037
Br32 -0.00011 -0.00097 0.00053
Br33 -0.00026 -0.00089 -0.00044
Br34 0.00008 -0.00008 0.00014
Br35 -0.00008 -0.00014 -0.00012
Br36 0.00975 -0.01067 -0.00451
Te1 -0.00126 0.00235 0.00238
Te2 -0.00032 -0.00039 0.00038
Te3 -0.00029 0.00025 -0.00114
Te4 0.00306 0.00266 0.00174
Te5 0.00262 -0.00078 -0.00218
Te6 0.00130 0.00025 -0.00207
Er1 -0.00025 0.00072 0.00085
Er2 -0.00992 0.00705 0.00765
Er3 0.05285 -0.00823 -0.00842
Er4 0.00016 0.00158 -0.00003
Er5 0.00141 0.00048 -0.00091
Er6 -0.16326 -0.00546 -0.00146

Er6 moved by -0.01500 0.00000 -0.00003
Cl1 -0.04268 -0.02868 -0.01805
Cl2 -0.00026 -0.00067 0.00088
Cl3 -0.00065 -0.00032 0.00063
Cl4 -0.01317 0.00136 0.02555
Cl5 -0.03307 -0.01678 -0.02628
Cl6 -0.01167 0.02293 -0.00099
Cl7 0.00066 -0.00210 0.00231
Cl8 -0.01222 0.00446 0.01376
K1 0.00034 0.00051 -0.00077
K2 0.00045 -0.00066 -0.00010
Br1 0.00055 -0.00001 -0.00024
Br2 -0.00048 0.00227 -0.00070
Br3 -0.00046 0.00113 0.00006
Br4 -0.00014 -0.00054 0.00007
Br5 -0.00041 0.00155 0.00088
Br6 0.00011 -0.00114 0.00057
Br7 -0.00029 0.00040 0.00168
Br8 0.00052 0.00047 0.00035
Br9 0.00030 -0.00071 0.00043
Br10 -0.00047 0.00007 -0.00003
Br11 0.00021 0.00151 0.00029
Br12 -0.00033 -0.00023 0.00006
Br13 0.00064 -0.00047 -0.00145
Br14 -0.00017 -0.00002 -0.00064
Br15 -0.00042 0.00008 0.00138
Br16 0.00048 0.00015 0.00038
Br17 -0.00080 0.00022 0.00018
Br18 -0.00049 0.00015 -0.00001
Br19 -0.00063 0.00101 -0.00116
Br20 -0.00022 -0.00107 0.00034
Br21 0.00075 0.00063 -0.00070
Br22 0.00099 -0.00051 -0.00069
Br23 -0.00110 -0.00039 0.00077
Br24 0.00051 0.00041 0.00076
Br25 -0.00058 -0.00111 -0.00009
Br26 0.00011 -0.00020 -0.00021
Br27 0.00056 0.00149 -0.00278
Br28 -0.00105 -0.00088 -0.00117
Br29 0.00018 0.00048 0.00044
Br30 -0.00043 0.00061 -0.00030
Br31 -0.00011 0.00167 0.00141
Br32 0.00004 -0.00100 0.00071
Br33 0.00005 0.00019 0.00009
Br34 -0.00045 0.00063 0.00033
Br35 -0.00011 0.00010 0.00009
Br36 -0.01038 0.01190 0.00444
Te1 -0.00049 0.00029 -0.00125
Te2 -0.00345 -0.00024 0.00058
Te3 0.00370 -0.00253 0.00042
Te4 0.00201 -0.00082 -0.00040
Te5 0.00066 -0.00005 -0.00227
Te6 0.00142 0.00086 0.00146
Er1 -0.00027 0.00028 0.00061
Er2 0.00840 -0.00936 -0.00422
Er3 -0.05101 0.00739 0.00556
Er4 0.00026 0.00110 -0.00043
Er5 0.00138 -0.00008 -0.00129
Er6 0.16318 0.00426 -0.00126

Er6 moved by 0.00295 0.01471 0.00000
Cl1 0.02187 0.02848 0.01143
Cl2 -0.00054 -0.00203 0.00078
Cl3 -0.00004 -0.00117 0.00048
Cl4 0.00560 0.00796 -0.00292
Cl5 0.03061 0.02067 0.02008
Cl6 -0.01460 0.05203 0.00239
Cl7 -0.00229 0.00117 0.00566
Cl8 0.00249 0.01022 -0.00957
K1 0.00057 -0.00104 -0.00085
K2 0.00047 0.00138 0.00032
Br1 0.00106 -0.00068 -0.00044
Br2 -0.00073 0.00131 -0.00071
Br3 -0.00006 -0.00066 0.00042
Br4 -0.00049 -0.00073 0.00084
Br5 0.00106 -0.00010 0.00004
Br6 -0.00096 -0.00218 -0.00039
Br7 0.00095 -0.00085 0.00040
Br8 0.00012 -0.00054 -0.00019
Br9 0.00289 -0.00036 0.00266
Br10 -0.00074 -0.00124 -0.00044
Br11 -0.00115 0.00146 -0.00180
Br12 0.00035 -0.00043 0.00186
Br13 -0.00039 -0.00077 0.00100
Br14 0.00109 0.00002 -0.00431
Br15 -0.00041 -0.00050 0.00134
Br16 0.00196 -0.00155 0.00055
Br17 0.00011 0.00129 0.00039
Br18 -0.00019 0.00003 0.00159
Br19 -0.00067 0.00238 0.00203
Br20 -0.00062 -0.00307 0.00071
Br21 0.00120 0.00046 -0.00140
Br22 -0.00006 -0.00156 0.00164
Br23 -0.00197 -0.00223 0.00074
Br24 0.00008 0.00149 0.00098
Br25 0.00053 -0.00016 0.00011
Br26 0.00197 -0.00190 -0.00010
Br27 -0.00048 0.00012 0.00134
Br28 -0.00206 -0.00148 -0.00264
Br29 0.00136 -0.00029 -0.00083
Br30 -0.00254 -0.00126 0.00269
Br31 0.00105 -0.00067 0.00253
Br32 -0.00064 -0.00109 0.00010
Br33 -0.00006 -0.00050 -0.00075
Br34 -0.00027 0.00072 0.00068
Br35 -0.00021 -0.00109 -0.00033
Br36 -0.01508 0.03738 0.00502
Te1 -0.00105 0.00271 0.00588
Te2 -0.00166 0.00286 -0.00579
Te3 0.00126 -0.00207 -0.00707
Te4 0.00178 0.00349 0.00568
Te5 -0.00172 0.00617 -0.00264
Te6 0.00004 -0.00225 -0.00280
Er1 -0.00071 0.00254 0.00165
Er2 0.00372 0.00552 -0.02259
Er3 0.00382 -0.02250 -0.02119
Er4 0.00020 0.00408 0.00104
Er5 0.00113 0.00299 -0.00083
Er6 -0.03697 -0.14198 0.00552

Er6 moved by -0.00295 -0.01471 0.00000
Cl1 -0.02311 -0.02899 -0.01004
Cl2 -0.00008 0.00050 0.00089
Cl3 -0.00115 0.00043 0.00067
Cl4 -0.00611 -0.00659 0.00609
Cl5 -0.02789 -0.01902 -0.01819
Cl6 0.01412 -0.05270 -0.00437
Cl7 -0.00022 -0.00304 -0.00311
Cl8 -0.00279 -0.01021 0.00913
K1 0.00033 0.00188 0.00005
K2 0.00036 -0.00250 -0.00079
Br1 0.00014 0.00055 -0.00020
Br2 -0.00029 0.00305 -0.00072
Br3 -0.00103 0.00288 -0.00015
Br4 0.00023 -0.00038 -0.00041
Br5 -0.00218 0.00188 -0.00013
Br6 0.00023 -0.00139 0.00048
Br7 -0.00150 0.00144 0.00267
Br8 0.00066 0.00113 0.00046
Br9 -0.00153 -0.00092 -0.00240
Br10 -0.00025 0.00112 0.00021
Br11 0.00085 -0.00016 0.00186
Br12 -0.00054 -0.00026 -0.00128
Br13 0.00153 -0.00008 -0.00393
Br14 -0.00028 -0.00073 0.00092
Br15 -0.00055 0.00047 0.00140
Br16 -0.00123 0.00210 0.00021
Br17 -0.00157 -0.00067 -0.00007
Br18 -0.00048 0.00006 -0.00017
Br19 -0.00035 -0.00052 -0.00189
Br20 0.00001 0.00059 0.00045
Br21 0.00062 0.00051 0.00006
Br22 0.00192 -0.00026 -0.00355
Br23 -0.00008 0.00188 0.00097
Br24 0.00082 -0.00045 0.00064
Br25 -0.00161 -0.00192 -0.00029
Br26 -0.00369 0.00219 -0.00050
Br27 -0.00126 0.00148 -0.00526
Br28 -0.00014 -0.00040 0.00017
Br29 -0.00051 0.00081 0.00097
Br30 0.00205 0.00133 -0.00323
Br31 -0.00128 0.00324 -0.00077
Br32 0.00057 -0.00089 0.00114
Br33 -0.00016 -0.00019 0.00041
Br34 -0.00010 -0.00016 -0.00021
Br35 0.00002 0.00105 0.00029
Br36 0.01553 -0.03840 -0.00492
Te1 -0.00070 -0.00004 -0.00477
Te2 -0.00213 -0.00348 0.00679
Te3 0.00213 -0.00025 0.00636
Te4 0.00329 -0.00167 -0.00433
Te5 0.00499 -0.00701 -0.00181
Te6 0.00269 0.00337 0.00222
Er1 0.00020 -0.00153 -0.00018
Er2 -0.00527 -0.00799 0.02640
Er3 -0.00193 0.02108 0.01862
Er4 0.00023 -0.00140 -0.00149
Er5 0.00166 -0.00259 -0.00137
Er6 0.03681 0.14180 -0.01004

Er6 moved by 0.00295 0.00002 0.01471
Cl1 0.02857 0.01625 0.01842
Cl2 -0.00070 -0.00049 0.00021
Cl3 -0.00054 -0.00024 -0.00024
Cl4 -0.01492 0.00422 0.04934
Cl5 0.02476 0.01431 0.03146
Cl6 0.00723 -0.00620 0.00686
Cl7 -0.00103 0.00180 0.00013
Cl8 -0.01978 0.00234 0.04689
K1 0.00045 0.00069 0.00197
K2 0.00028 -0.00109 -0.00106
Br1 0.00065 -0.00005 -0.00122
Br2 -0.00084 0.00247 -0.00135
Br3 -0.00133 0.00346 -0.00004
Br4 0.00050 0.00009 -0.00014
Br5 0.00001 0.00086 -0.00094
Br6 -0.00170 -0.00506 0.00108
Br7 0.00032 0.00006 0.00068
Br8 -0.00088 -0.00120 -0.00057
Br9 -0.00186 0.00263 -0.00106
Br10 -0.00053 -0.00057 -0.00086
Br11 -0.00008 0.00011 0.00005
Br12 -0.00033 -0.00001 -0.00074
Br13 0.00125 -0.00012 -0.00290
Br14 0.00043 -0.00070 -0.00209
Br15 -0.00068 0.00012 0.00298
Br16 0.00022 0.00046 0.00076
Br17 -0.00099 -0.00010 -0.00055
Br18 -0.00012 0.00015 -0.00333
Br19 -0.00067 0.00059 -0.00422
Br20 -0.00054 -0.00176 0.00229
Br21 0.00160 -0.00001 -0.00088
Br22 0.00196 0.00049 -0.00219
Br23 -0.00062 0.00045 0.00114
Br24 0.00025 0.00056 0.00028
Br25 -0.00123 -0.00139 -0.00080
Br26 -0.00114 0.00050 0.00006
Br27 -0.00184 0.00489 -0.00072
Br28 -0.00151 -0.00117 -0.00208
Br29 0.00066 -0.00015 -0.00093
Br30 0.00184 0.00244 0.00052
Br31 -0.00106 0.00395 0.00061
Br32 -0.00031 -0.00182 0.00049
Br33 -0.00096 -0.00208 0.00061
Br34 -0.00022 0.00079 -0.00008
Br35 0.00015 -0.00027 -0.00112
Br36 -0.00032 -0.00251 0.00864
Te1 0.00049 0.00813 0.00121
Te2 -0.00147 -0.00645 0.00309
Te3 0.00070 -0.00516 0.00430
Te4 0.00266 0.00446 0.00107
Te5 0.00191 -0.00207 -0.00608
Te6 0.00196 0.00137 0.00890
Er1 0.00027 0.00164 0.00292
Er2 0.00450 -0.02737 0.00675
Er3 0.00484 -0.02052 -0.02469
Er4 0.00027 0.00142 0.00201
Er5 0.00159 -0.00004 0.00113
Er6 -0.03216 0.00691 -0.14596

Er6 moved by -0.00295 -0.00002 -0.01471
Cl1 -0.03009 -0.01719 -0.01674
Cl2 0.00008 -0.00103 0.00146
Cl3 -0.00065 -0.00051 0.00139
Cl4 0.01629 -0.00262 -0.04888
Cl5 -0.02229 -0.01236 -0.03007
Cl6 -0.00579 0.00258 -0.00865
Cl7 -0.00145 -0.00370 0.00240
Cl8 0.01796 -0.00298 -0.04415
K1 0.00046 0.00016 -0.00278
K2 0.00054 -0.00003 0.00059
Br1 0.00055 -0.00009 0.00058
Br2 -0.00018 0.00189 -0.00008
Br3 0.00023 -0.00123 0.00031
Br4 -0.00076 -0.00120 0.00058
Br5 -0.00113 0.00093 0.00085
Br6 0.00100 0.00152 -0.00101
Br7 -0.00087 0.00054 0.00240
Br8 0.00167 0.00180 0.00084
Br9 0.00320 -0.00386 0.00133
Br10 -0.00046 0.00044 0.00063
Br11 -0.00021 0.00118 0.00003
Br12 0.00013 -0.00069 0.00132
Br13 -0.00012 -0.00072 -0.00002
Br14 0.00039 0.00000 -0.00133
Br15 -0.00028 -0.00015 -0.00024
Br16 0.00051 0.00009 0.00000
Br17 -0.00046 0.00072 0.00087
Br18 -0.00054 -0.00007 0.00473
Br19 -0.00035 0.00125 0.00436
Br20 -0.00007 -0.00072 -0.00112
Br21 0.00021 0.00098 -0.00047
Br22 -0.00011 -0.00232 0.00030
Br23 -0.00143 -0.00082 0.00058
Br24 0.00065 0.00048 0.00134
Br25 0.00014 -0.00070 0.00063
Br26 -0.00059 -0.00021 -0.00066
Br27 0.00013 -0.00329 -0.00324
Br28 -0.00069 -0.00071 -0.00038
Br29 0.00020 0.00068 0.00106
Br30 -0.00234 -0.00236 -0.00102
Br31 0.00082 -0.00136 0.00116
Br32 0.00024 -0.00015 0.00075
Br33 0.00073 0.00136 -0.00095
Br34 -0.00014 -0.00024 0.00054
Br35 -0.00034 0.00023 0.00108
Br36 -0.00046 0.00429 -0.00876
Te1 -0.00226 -0.00551 -0.00004
Te2 -0.00229 0.00578 -0.00212
Te3 0.00271 0.00290 -0.00497
Te4 0.00241 -0.00261 0.00023
Te5 0.00137 0.00121 0.00162
Te6 0.00076 -0.00025 -0.00946
Er1 -0.00079 -0.00064 -0.00145
Er2 -0.00601 0.02468 -0.00319
Er3 -0.00300 0.01930 0.02233
Er4 0.00016 0.00125 -0.00246
Er5 0.00121 0.00044 -0.00332
Er6 0.03145 -0.00637 0.14125
```

### The modes' shifts

Each relaxed mode's eigenvector was applied to the two cells' dynamical matrices, which gives its frequency in each to first order and keeps the modes paired. The bulk modulus from the two cells is 0.2485/0.02400 = 10.4 GPa. For the highest mode the slope is (268.70 − 266.78)/0.2485 = 7.74 cm⁻¹ per GPa, and its Grüneisen parameter, the modulus times the slope over the frequency, is 10.4 × 7.74/267.7 = 0.30. An error bar is half the difference between the slopes from squeezing and from stretching, so it holds both the noise and the curvature.

| cm⁻¹ | Symmetry | Squeezed | Stretched | Slope (cm⁻¹ per GPa) | Grüneisen parameter | Kinetic energy and motion |
| --- | --- | --- | --- | --- | --- | --- |
| 10.83 | A | 11.17 | 10.57 | 2.44 ± 0.27 | 2.33 | Br 66%, Er 16%, Te 16% |
| 11.24 | A | 11.57 | 11.00 | 2.29 ± 0.27 | 2.11 | Br 66%, Te 17% |
| 16.75 | A | 17.30 | 16.26 | 4.19 ± 0.13 | 2.59 | Br 64%, Te 18% |
| 17.60 | A | 18.01 | 17.26 | 2.99 ± 0.20 | 1.76 | Br 66%, Er 19% |
| 18.65 | A | 19.24 | 18.15 | 4.38 ± 0.23 | 2.43 | Br 66% |
| 19.70 | A | 20.18 | 19.29 | 3.61 ± 0.17 | 1.90 | Br 61%, Er 17% |
| 20.97 | A | 21.59 | 20.40 | 4.78 ± 0.04 | 2.36 | Br 58%, Er 24% |
| 21.35 | A | 22.17 | 20.63 | 6.20 ± 0.25 | 3.01 | Br 63%, Er 16% |
| 21.87 | A | 22.65 | 21.19 | 5.85 ± 0.19 | 2.77 | Br 62% |
| 23.79 | A | 24.53 | 23.14 | 5.61 ± 0.15 | 2.44 | Br 75% |
| 24.75 | A | 25.47 | 24.10 | 5.50 ± 0.09 | 2.30 | Br 46%, Er 34% |
| 25.97 | A | 26.63 | 25.37 | 5.06 ± 0.11 | 2.02 | Br 65%, Er 17% |
| 27.60 | A | 28.49 | 26.84 | 6.64 ± 0.33 | 2.49 | Br 68%, Te 17% |
| 29.81 | A | 30.95 | 28.78 | 8.74 ± 0.12 | 3.03 | Br 75% |
| 30.16 | A | 30.84 | 29.53 | 5.25 ± 0.08 | 1.80 | Br 76% |
| 31.41 | A | 32.31 | 30.59 | 6.90 ± 0.11 | 2.28 | Br 76% |
| 32.72 | A | 33.60 | 31.91 | 6.84 ± 0.05 | 2.16 | Br 76% |
| 33.85 | A | 34.45 | 33.29 | 4.68 ± 0.05 | 1.43 | Br 74% |
| 34.41 | A | 35.44 | 33.45 | 8.03 ± 0.01 | 2.42 | Br 72%, Te 19% |
| 35.69 | A | 36.30 | 35.15 | 4.64 ± 0.12 | 1.35 | Br 67%, Er 18% |
| 37.34 | A | 38.23 | 36.53 | 6.85 ± 0.11 | 1.90 | Br 80% |
| 38.14 | A | 38.80 | 37.55 | 5.00 ± 0.10 | 1.36 | Br 79% |
| 39.01 | A | 40.15 | 37.95 | 8.87 ± 0.04 | 2.35 | Br 68%, Er 16% |
| 39.29 | A | 40.13 | 38.54 | 6.37 ± 0.13 | 1.68 | Br 84% |
| 40.81 | A | 41.78 | 39.92 | 7.47 ± 0.07 | 1.90 | Br 80% |
| 41.82 | A | 42.59 | 41.13 | 5.87 ± 0.15 | 1.45 | Br 77% |
| 43.21 | A | 43.84 | 42.65 | 4.79 ± 0.18 | 1.15 | Br 63%, Er 27% |
| 43.64 | A | 44.66 | 42.71 | 7.83 ± 0.09 | 1.86 | Br 75% |
| 44.27 | A | 44.94 | 43.67 | 5.13 ± 0.15 | 1.20 | Br 57%, Er 30% |
| 44.48 | A | 45.48 | 43.55 | 7.78 ± 0.07 | 1.81 | Br 77% |
| 44.66 | A | 45.70 | 43.70 | 8.04 ± 0.09 | 1.86 | Br 81% |
| 46.06 | A | 46.90 | 45.29 | 6.45 ± 0.09 | 1.45 | Br 82% |
| 47.32 | A | 48.24 | 46.48 | 7.11 ± 0.07 | 1.56 | Br 85% |
| 47.64 | A | 48.39 | 46.96 | 5.76 ± 0.11 | 1.25 | Br 80% |
| 48.05 | A | 48.61 | 47.54 | 4.31 ± 0.04 | 0.93 | Br 84% |
| 48.55 | A | 49.40 | 47.77 | 6.56 ± 0.05 | 1.40 | Br 79% |
| 49.48 | A | 50.42 | 48.65 | 7.11 ± 0.16 | 1.49 | Br 80% |
| 50.61 | A | 51.21 | 50.07 | 4.57 ± 0.08 | 0.94 | Br 65%, Er 20% |
| 51.39 | A | 52.27 | 50.57 | 6.82 ± 0.05 | 1.37 | Br 77% |
| 52.07 | A | 52.73 | 51.48 | 5.06 ± 0.13 | 1.01 | Br 77% |
| 52.65 | A | 53.64 | 51.75 | 7.61 ± 0.08 | 1.50 | Br 76% |
| 54.13 | A | 54.93 | 53.39 | 6.17 ± 0.03 | 1.18 | Br 78% |
| 55.14 | A | 55.98 | 54.39 | 6.37 ± 0.14 | 1.20 | Br 85% |
| 55.27 | A | 56.14 | 54.47 | 6.71 ± 0.04 | 1.26 | Br 73% |
| 55.97 | A | 57.46 | 54.58 | 11.59 ± 0.01 | 2.15 | Br 77% |
| 56.60 | A | 57.36 | 55.91 | 5.82 ± 0.08 | 1.07 | Br 79% |
| 57.74 | A | 58.56 | 57.01 | 6.23 ± 0.12 | 1.12 | Br 76% |
| 59.25 | A | 60.20 | 58.35 | 7.43 ± 0.02 | 1.30 | Br 74% |
| 59.41 | A | 60.36 | 58.52 | 7.38 ± 0.01 | 1.29 | Br 83% |
| 61.39 | A | 62.59 | 60.29 | 9.24 ± 0.13 | 1.56 | Br 79% |
| 61.91 | A | 62.72 | 61.17 | 6.26 ± 0.11 | 1.05 | Br 64% |
| 63.92 | A | 64.76 | 63.15 | 6.47 ± 0.10 | 1.05 | Br 66% |
| 64.39 | A | 65.07 | 63.76 | 5.24 ± 0.07 | 0.84 | Br 74% |
| 65.16 | A | 66.05 | 64.34 | 6.89 ± 0.10 | 1.09 | Br 72% |
| 66.54 | A | 67.09 | 66.04 | 4.25 ± 0.07 | 0.66 | Br 69% |
| 67.16 | A | 67.73 | 66.65 | 4.35 ± 0.06 | 0.67 | Br 71% |
| 67.52 | A | 68.46 | 66.64 | 7.29 ± 0.04 | 1.12 | Br 81% |
| 69.31 | A | 70.07 | 68.61 | 5.86 ± 0.04 | 0.88 | Br 71%, Er 17% |
| 69.77 | A | 70.44 | 69.16 | 5.19 ± 0.10 | 0.77 | Br 70% |
| 70.14 | A | 70.75 | 69.57 | 4.73 ± 0.07 | 0.70 | Br 62% |
| 71.52 | A | 72.18 | 70.92 | 5.09 ± 0.07 | 0.74 | Br 60% |
| 72.35 | A | 73.24 | 71.52 | 6.94 ± 0.03 | 0.99 | Br 77% |
| 73.22 | A | 74.00 | 72.49 | 6.06 ± 0.06 | 0.86 | Br 82% |
| 74.89 | A | 75.66 | 74.16 | 6.01 ± 0.01 | 0.83 | Br 81% |
| 75.25 | A | 75.86 | 74.70 | 4.67 ± 0.07 | 0.64 | Br 63%, Cl 20% |
| 75.82 | A | 76.72 | 74.99 | 6.96 ± 0.06 | 0.95 | Br 66% |
| 77.50 | A | 78.45 | 76.60 | 7.44 ± 0.04 | 0.99 | Br 80% |
| 77.95 | A | 78.74 | 77.23 | 6.10 ± 0.07 | 0.81 | Br 75%, Te 17% |
| 78.18 | A | 78.84 | 77.58 | 5.07 ± 0.09 | 0.67 | Br 67% |
| 79.08 | A | 79.86 | 78.37 | 6.00 ± 0.11 | 0.79 | Br 76% |
| 79.94 | A | 80.70 | 79.24 | 5.88 ± 0.02 | 0.76 | Br 81% |
| 82.69 | A | 83.13 | 82.31 | 3.27 ± 0.14 | 0.41 | Br 52%, Cl 26% |
| 83.74 | A | 84.37 | 83.17 | 4.83 ± 0.07 | 0.60 | Br 61% |
| 85.16 | A | 85.99 | 84.37 | 6.49 ± 0.01 | 0.79 | Br 58%, K 18% |
| 85.57 | A | 86.26 | 84.93 | 5.36 ± 0.04 | 0.65 | Br 61% |
| 86.93 | A | 87.78 | 86.14 | 6.60 ± 0.01 | 0.79 | Br 63% |
| 87.03 | A | 87.73 | 86.39 | 5.39 ± 0.05 | 0.64 | Br 69% |
| 87.72 | A | 88.41 | 87.08 | 5.33 ± 0.02 | 0.63 | Br 60% |
| 87.95 | A | 88.66 | 87.29 | 5.52 ± 0.05 | 0.65 | Br 66% |
| 89.12 | A | 89.76 | 88.53 | 4.92 ± 0.01 | 0.57 | Br 69% |
| 89.52 | A | 90.06 | 89.01 | 4.21 ± 0.02 | 0.49 | Br 71% |
| 90.26 | A | 90.91 | 89.65 | 5.10 ± 0.01 | 0.58 | Br 73% |
| 91.14 | A | 91.88 | 90.42 | 5.88 ± 0.07 | 0.67 | Br 82% |
| 91.86 | A | 92.48 | 91.29 | 4.78 ± 0.04 | 0.54 | Br 73%, Te 16% |
| 92.42 | A | 93.15 | 91.74 | 5.64 ± 0.03 | 0.63 | Br 58%, Cl 24% |
| 92.59 | A | 93.29 | 91.94 | 5.41 ± 0.01 | 0.60 | Br 68%, Te 15% |
| 94.27 | A | 94.93 | 93.65 | 5.13 ± 0.04 | 0.56 | Br 53%, Cl 21% |
| 95.46 | A | 96.15 | 94.81 | 5.41 ± 0.01 | 0.59 | Br 64% |
| 97.23 | A | 97.79 | 96.73 | 4.27 ± 0.08 | 0.45 | Br 35%, Er 30%, Cl 27% |
| 97.41 | A | 98.11 | 96.76 | 5.41 ± 0.08 | 0.57 | Br 40%, Cl 37% |
| 98.74 | A | 99.36 | 98.17 | 4.78 ± 0.06 | 0.50 | Cl 45%, Br 36% |
| 100.74 | A | 101.25 | 100.27 | 3.95 ± 0.04 | 0.41 | Br 53%, Cl 24% |
| 101.50 | A | 102.30 | 100.72 | 6.34 ± 0.08 | 0.65 | Br 64%, Er 15% |
| 102.62 | A | 103.17 | 102.10 | 4.34 ± 0.04 | 0.44 | Br 44%, Er 25%, Cl 17% |
| 104.01 | A | 105.10 | 102.95 | 8.66 ± 0.19 | 0.86 | Br 47%, K 24%, Cl 16% |
| 104.38 | A | 105.42 | 103.38 | 8.21 ± 0.13 | 0.81 | Br 52%, Cl 23%, K 17% |
| 105.86 | A | 107.12 | 104.65 | 9.95 ± 0.12 | 0.97 | Br 57%, K 21% |
| 107.52 | A | 108.50 | 106.58 | 7.75 ± 0.10 | 0.75 | Br 45%, Cl 28%, K 17% |
| 109.75 | A | 110.62 | 108.94 | 6.77 ± 0.01 | 0.64 | Br 58%, Cl 23% |
| 111.20 | A | 111.93 | 110.52 | 5.71 ± 0.01 | 0.53 | Br 57%, Cl 20% |
| 111.82 | A | 112.82 | 110.87 | 7.84 ± 0.02 | 0.73 | Br 44%, Cl 36% |
| 113.07 | A | 113.75 | 112.38 | 5.51 ± 0.19 | 0.50 | Br 79% |
| 113.49 | A | 114.18 | 112.82 | 5.46 ± 0.11 | 0.50 | Br 62%, Er 17% |
| 113.61 | A | 114.23 | 113.00 | 4.95 ± 0.15 | 0.45 | Br 64%, Er 18% |
| 114.36 | A | 115.02 | 113.71 | 5.25 ± 0.11 | 0.48 | Br 70% |
| 117.20 | A | 118.42 | 116.01 | 9.69 ± 0.20 | 0.86 | Br 85% |
| 117.81 | A | 118.36 | 117.24 | 4.48 ± 0.19 | 0.39 | Br 77%, Te 19%; stretches Te–Br |
| 118.18 | A | 119.26 | 117.13 | 8.56 ± 0.15 | 0.75 | Br 77% |
| 119.88 | A | 120.81 | 118.97 | 7.43 ± 0.14 | 0.64 | Br 71% |
| 121.59 | A | 122.23 | 120.96 | 5.11 ± 0.14 | 0.44 | Br 64%, Cl 15% |
| 124.52 | A | 125.10 | 123.93 | 4.69 ± 0.22 | 0.39 | Br 84% |
| 124.89 | A | 126.19 | 123.68 | 10.12 ± 0.02 | 0.84 | Cl 67%, Br 26% |
| 126.18 | A | 126.93 | 125.44 | 6.00 ± 0.19 | 0.49 | Br 70%, Cl 16% |
| 132.38 | A | 133.30 | 131.45 | 7.45 ± 0.26 | 0.58 | Br 89% |
| 136.57 | A | 137.21 | 135.94 | 5.14 ± 0.17 | 0.39 | Br 85% |
| 141.24 | A | 141.71 | 140.78 | 3.75 ± 0.14 | 0.27 | Br 64%, Er 16% |
| 142.98 | A | 143.43 | 142.53 | 3.60 ± 0.11 | 0.26 | K 38%, Br 38% |
| 144.70 | A | 145.48 | 143.93 | 6.23 ± 0.20 | 0.45 | Br 57%, K 30% |
| 145.51 | A | 146.37 | 144.64 | 6.95 ± 0.23 | 0.49 | Br 78% |
| 146.40 | A | 147.29 | 145.52 | 7.15 ± 0.22 | 0.51 | Br 78% |
| 149.23 | A | 149.89 | 148.58 | 5.27 ± 0.21 | 0.37 | Br 84% |
| 151.10 | A | 151.76 | 150.44 | 5.29 ± 0.17 | 0.36 | Br 93%; stretches Te–Br |
| 152.33 | A | 152.99 | 151.68 | 5.27 ± 0.18 | 0.36 | Br 82% |
| 155.37 | A | 156.17 | 154.57 | 6.44 ± 0.23 | 0.43 | Br 79% |
| 158.83 | A | 159.31 | 158.33 | 3.95 ± 0.18 | 0.26 | Br 82% |
| 159.67 | A | 160.14 | 159.20 | 3.77 ± 0.16 | 0.24 | Br 83% |
| 161.36 | A | 162.25 | 160.47 | 7.17 ± 0.26 | 0.46 | Br 75%, Er 19% |
| 162.81 | A | 163.47 | 162.12 | 5.43 ± 0.25 | 0.35 | Br 80% |
| 165.44 | A | 166.06 | 164.82 | 4.96 ± 0.17 | 0.31 | Br 84% |
| 166.61 | A | 167.30 | 165.92 | 5.55 ± 0.18 | 0.35 | Br 85% |
| 167.36 | A | 167.95 | 166.76 | 4.75 ± 0.19 | 0.29 | Br 78%, Er 16% |
| 168.41 | A | 168.96 | 167.86 | 4.43 ± 0.14 | 0.27 | Br 71%, Er 21% |
| 169.25 | A | 169.80 | 168.68 | 4.52 ± 0.23 | 0.28 | Br 67%, Er 28% |
| 171.20 | A | 171.84 | 170.54 | 5.24 ± 0.21 | 0.32 | Br 68%, Er 29% |
| 172.03 | A | 172.70 | 171.36 | 5.41 ± 0.21 | 0.33 | Br 64%, Er 29% |
| 175.37 | A | 175.92 | 174.81 | 4.48 ± 0.16 | 0.26 | Br 69%, Er 26% |
| 179.66 | A | 180.33 | 178.97 | 5.48 ± 0.22 | 0.32 | Br 62%, Er 30% |
| 183.09 | A | 183.84 | 182.33 | 6.05 ± 0.22 | 0.34 | Br 66%, Er 27% |
| 191.51 | A | 192.24 | 190.78 | 5.88 ± 0.22 | 0.32 | Br 47%, Te 35%, Er 16%; stretches Te–Br |
| 192.30 | A | 192.72 | 191.87 | 3.45 ± 0.14 | 0.19 | Te 51%, Br 43%; stretches Te–Br |
| 194.92 | A | 195.47 | 194.36 | 4.48 ± 0.20 | 0.24 | Te 44%, Br 44%; stretches Te–Br |
| 197.25 | A | 197.90 | 196.59 | 5.25 ± 0.21 | 0.28 | Br 46%, Te 39%; stretches Te–Br |
| 198.96 | A | 199.89 | 197.99 | 7.63 ± 0.40 | 0.40 | Cl 83%; stretches Er–Cl |
| 204.78 | A | 206.07 | 203.50 | 10.35 ± 0.32 | 0.52 | Cl 88%; stretches Er–Cl |
| 207.17 | A | 208.53 | 205.78 | 11.06 ± 0.44 | 0.55 | Cl 84%; stretches Er–Cl |
| 211.78 | A | 212.35 | 211.21 | 4.61 ± 0.17 | 0.23 | Br 63%, Te 29%; stretches Te–Br |
| 212.48 | A | 214.14 | 210.79 | 13.49 ± 0.53 | 0.66 | Cl 83%; stretches Er–Cl |
| 215.63 | A | 216.46 | 214.79 | 6.73 ± 0.28 | 0.32 | Cl 55%, Br 26%; stretches Er–Cl and Te–Br |
| 219.66 | A | 220.54 | 218.77 | 7.12 ± 0.26 | 0.34 | Br 48%, Te 30%, Cl 21%; stretches Te–Br |
| 221.45 | A | 222.06 | 220.82 | 5.01 ± 0.22 | 0.23 | Br 54%, Te 34%; stretches Te–Br |
| 222.02 | A | 222.59 | 221.45 | 4.60 ± 0.17 | 0.21 | Br 54%, Te 33%; stretches Te–Br |
| 222.90 | A | 223.63 | 222.16 | 5.89 ± 0.23 | 0.27 | Br 52%, Te 32%; stretches Te–Br |
| 223.87 | A | 224.93 | 222.83 | 8.46 ± 0.26 | 0.39 | Cl 39%, Br 36%, Te 22%; stretches Te–Br |
| 228.07 | A | 228.46 | 227.63 | 3.32 ± 0.30 | 0.15 | Br 54%, Te 39%; stretches Te–Br |
| 230.56 | A | 230.64 | 230.46 | 0.74 ± 0.12 | 0.03 | Br 48%, Te 30%, Cl 19%; stretches Te–Br |
| 230.81 | A | 231.02 | 230.60 | 1.69 ± 0.12 | 0.08 | Br 54%, Te 38%; stretches Te–Br |
| 232.86 | A | 232.93 | 232.76 | 0.71 ± 0.14 | 0.03 | Br 49%, Te 33%; stretches Te–Br |
| 233.37 | A | 233.72 | 233.00 | 2.91 ± 0.17 | 0.13 | Br 49%, Te 31%, Cl 17%; stretches Te–Br |
| 236.41 | A | 236.95 | 235.84 | 4.45 ± 0.23 | 0.20 | Br 42%, Te 30%, Cl 22%; stretches Te–Br |
| 238.46 | A | 239.00 | 237.90 | 4.44 ± 0.20 | 0.19 | Br 40%, Cl 29%, Te 26%; stretches Te–Br |
| 238.98 | A | 239.82 | 238.14 | 6.76 ± 0.22 | 0.29 | Cl 48%, Br 28%, Te 16%; stretches Er–Cl and Te–Br |
| 242.80 | A | 243.79 | 241.80 | 8.02 ± 0.30 | 0.34 | Cl 56%, Br 21%, Te 15%; stretches Er–Cl |
| 244.49 | A | 245.03 | 243.95 | 4.35 ± 0.17 | 0.18 | Cl 37%, Br 35%, Te 22%; stretches Te–Br and Er–Cl |
| 245.71 | A | 246.60 | 244.81 | 7.20 ± 0.26 | 0.30 | Cl 58%, Br 18%; stretches Er–Cl |
| 246.95 | A | 248.00 | 245.90 | 8.46 ± 0.33 | 0.35 | Cl 50%, Br 23%, Te 16%; stretches Er–Cl and Te–Br |
| 250.82 | A | 251.43 | 250.22 | 4.86 ± 0.19 | 0.20 | Cl 43%, Br 30%, Te 19%; stretches Er–Cl and Te–Br |
| 254.47 | A | 255.40 | 253.55 | 7.45 ± 0.26 | 0.30 | Cl 76%; stretches Er–Cl |
| 255.23 | A | 256.23 | 254.22 | 8.11 ± 0.31 | 0.33 | Cl 76%; stretches Er–Cl |
| 260.28 | A | 261.23 | 259.32 | 7.70 ± 0.27 | 0.31 | Cl 70%, Er 16%; stretches Er–Cl |
| 265.83 | A | 267.23 | 264.43 | 11.29 ± 0.35 | 0.44 | Cl 91%; stretches Er–Cl |
| 267.75 | A | 268.70 | 266.78 | 7.74 ± 0.33 | 0.30 | Cl 89%; stretches Er–Cl |

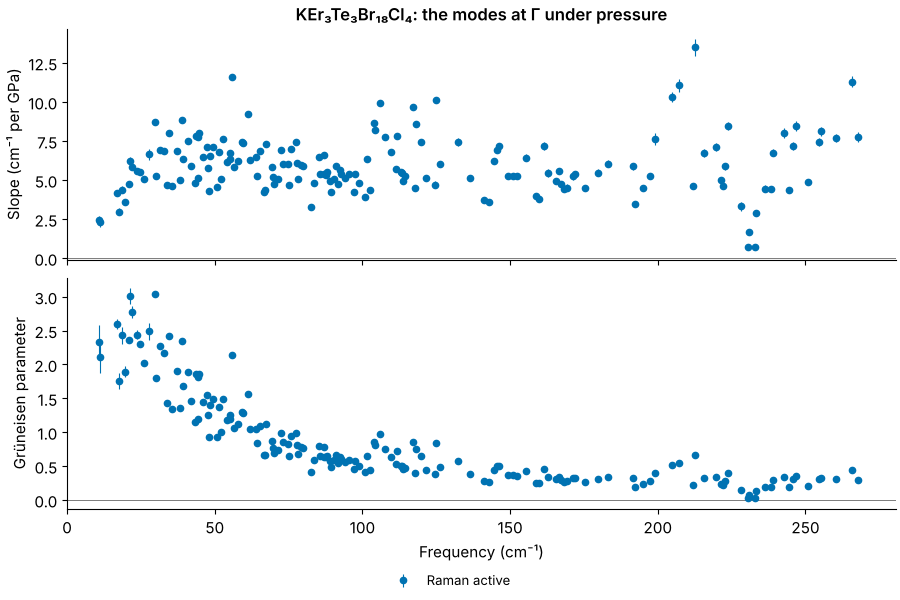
The slope with pressure (top) and the Grüneisen parameter (bottom) of each mode at Γ of ordering F1-117 (P1). An error bar is half the difference between the slopes from squeezing and from stretching.

The error bars are numerical, and rounded up. They leave out the functional's own error, which is usually the larger, and all effects of temperature.
